# Simulated properties of Rb3Li2Tl2Ag2Sb9O27, polymorph F1 (part 1 of 4)

The nominal charges in Rb3Li2Tl2Ag2Sb9O27 are Rb +1, Li +1, Tl +1, Ag +1, Sb +5 and O -2. A structure search gave the polymorphs and their orderings their names. “The learned potential” is the interatomic potential of that search. PET-MAD and PET-OMat are open learned potentials, and are named wherever they're used. Our DFT code, like VASP, is a plane-wave DFT code. These logs supplement a report on the compound, whose other calculations supply the inputs that aren't derived here.

F1-1, one ordering of polymorph F1, as relaxed in r²SCAN+rVV10 with no U, in fractional coordinates:
P1; a 8.043, b 8.228, c 10.565, α 72.9, β 85.2, γ 73.6
Rb 0.494 0.606 0.494
Rb 0.296 0.203 0.713
Rb 0.749 0.471 0.236
Li 0.689 0.994 0.562
Li 0.333 0.175 0.393
Tl 0.013 0.343 0.969
Tl 0.767 0.953 0.252
Ag 0.979 0.844 0.039
Ag 0.191 0.750 0.821
Sb 0.451 0.875 0.034
Sb 0.686 0.751 0.823
Sb 0.917 0.630 0.604
Sb 0.123 0.531 0.374
Sb 0.343 0.430 0.144
Sb 0.574 0.311 0.930
Sb 0.805 0.191 0.716
Sb 0.017 0.080 0.487
Sb 0.220 0.982 0.251
O 0.196 0.987 0.062
O 0.468 0.863 0.225
O 0.465 0.117 0.959
O 0.432 0.848 0.853
O 0.708 0.777 0.004
O 0.689 0.000 0.735
O 0.665 0.740 0.637
O 0.943 0.663 0.782
O 0.910 0.884 0.512
O 0.873 0.611 0.424
O 0.163 0.550 0.554
O 0.131 0.775 0.298
O 0.092 0.540 0.182
O 0.371 0.411 0.340
O 0.420 0.639 0.107
O 0.329 0.459 0.950
O 0.586 0.285 0.123
O 0.685 0.505 0.906
O 0.572 0.350 0.736
O 0.815 0.146 0.913
O 0.920 0.382 0.696
O 0.778 0.224 0.519
O 0.038 0.033 0.684
O 0.117 0.282 0.456
O 0.984 0.124 0.291
O 0.258 0.953 0.447
O 0.292 0.200 0.214
Rb has 8 or 9 O at 2.76–3.36 Å (uncounted ones from 3.43); Li has 4 O at 1.85–2.12 Å; Tl has 6 O at 2.64–2.94 Å; Ag has 4 O at 2.37–2.49 Å; Sb has 6 O at 1.92–2.05 Å.
By those neighbours, the Rb polyhedra share edges and faces with one another and form isolated groups; no two Li share an anion; no two Tl share an anion; no two Ag share an anion; the Sb polyhedra share corners and edges with one another and form sheets. All the bonds between cations and anions together form a three-dimensional network.

F1-12, an ordering of polymorph F1, as relaxed in r²SCAN+rVV10 with no U, in fractional coordinates:
P1; a 8.210, b 8.220, c 10.363, α 72.7, β 85.4, γ 74.0
Rb 0.743 0.951 0.231
Rb 0.281 0.712 0.733
Rb 0.531 0.570 0.472
Li 0.099 0.798 0.082
Li 0.319 0.184 0.402
Tl 0.591 0.047 0.540
Tl 0.270 0.221 0.722
Ag 0.043 0.325 0.935
Ag 0.830 0.427 0.146
Sb 0.445 0.870 0.039
Sb 0.704 0.742 0.843
Sb 0.911 0.638 0.609
Sb 0.101 0.544 0.369
Sb 0.329 0.430 0.143
Sb 0.584 0.302 0.945
Sb 0.819 0.189 0.733
Sb 0.002 0.094 0.488
Sb 0.203 0.990 0.251
O 0.196 0.018 0.051
O 0.437 0.841 0.236
O 0.517 0.084 0.997
O 0.458 0.866 0.848
O 0.695 0.741 0.037
O 0.722 0.986 0.755
O 0.669 0.722 0.656
O 0.950 0.652 0.797
O 0.894 0.896 0.517
O 0.863 0.618 0.428
O 0.151 0.569 0.549
O 0.097 0.794 0.272
O 0.076 0.534 0.177
O 0.345 0.439 0.333
O 0.333 0.678 0.067
O 0.333 0.421 0.954
O 0.577 0.313 0.138
O 0.691 0.498 0.918
O 0.583 0.337 0.748
O 0.827 0.152 0.931
O 0.928 0.384 0.702
O 0.781 0.241 0.531
O 0.043 0.043 0.687
O 0.109 0.291 0.459
O 0.973 0.142 0.286
O 0.231 0.952 0.450
O 0.299 0.192 0.224
Rb has 7 or 9 O at 2.71–3.23 Å; Li has 4 O at 1.85–2.15 Å; Tl has 4 or 6 O at 2.41–3.03 Å; Ag has 5 or 6 O at 2.38–2.84 Å; Sb has 6 O at 1.92–2.09 Å.
By those neighbours, the Rb polyhedra share edges with one another and form isolated groups; no two Li share an anion; no two Tl share an anion; the Ag polyhedra share corners with one another and form isolated groups; the Sb polyhedra share corners and edges with one another and form sheets. All the bonds between cations and anions together form a three-dimensional network.

A calculation below may use another cell or other axes, or relax the structure again.

## Charges and bonding of Rb3Li2Tl2Ag2Sb9O27 in polymorph F1

Values are weighted means over 2 orderings of this polymorph, ordering F1-1 (P1) (78%) and ordering F1-12 (P1) (22%), which together stand for 100% of its weight at 300 K. Each one's share includes the orderings that it stands for, which have no DFT of their own.

Bader's analysis divides space at the surfaces across which the electron density has no gradient, so that each nucleus has a basin. The basins were found in the density of all electrons, rebuilt from the projector-augmented waves, with the weights of Yu and Trinkle in critic2. The smooth valence density was then added up in them, since a grid can't resolve the cusps at the nuclei.

### Ordering F1-1 (P1)

The cell has 45 atoms, and these vectors in Å, which fix the axes x, y and z and all fractional coordinates: a₁ = (8.0427, -0.0003, -0.0045); a₂ = (2.3185, 7.8946, -0.0004); a₃ = (0.8855, 2.9856, 10.0961). The density is that of r²SCAN+rVV10 in VASP at 600 eV, on a 2×3×2 mesh of k-points, and is tabulated on a grid of 144×144×180 points.

```
       N       E                     dE             d eps       ncg     rms          rms(c)
DAV:   1    -0.650642129315E+03   -0.65064E+03   -0.20961E+01  7152   0.600E+01    0.420E+01
DAV:   2    -0.650136761929E+03    0.50537E+00   -0.30099E+00  6888   0.270E+01    0.278E+01
DAV:   3    -0.650242379721E+03   -0.10562E+00   -0.22840E+00  7352   0.163E+01    0.459E+00
DAV:   4    -0.650130630838E+03    0.11175E+00   -0.75166E-01  7496   0.147E+01    0.560E+00
DAV:   5    -0.650154293219E+03   -0.23662E-01   -0.24346E-01  7600   0.435E+00    0.146E+00
DAV:   6    -0.650150618473E+03    0.36747E-02   -0.43604E-02  7520   0.300E+00    0.209E+00
DAV:   7    -0.650152248858E+03   -0.16304E-02   -0.16260E-02  7680   0.921E-01    0.320E+00
DAV:   8    -0.650152964550E+03   -0.71569E-03   -0.71408E-03  7680   0.550E-01    0.425E+00
DAV:   9    -0.650153499427E+03   -0.53488E-03   -0.45585E-03  7680   0.461E-01    0.516E+00
DAV:  10    -0.650153797745E+03   -0.29832E-03   -0.50878E-03  7600   0.106E+00    0.628E+00
DAV:  11    -0.650155509880E+03   -0.17121E-02   -0.65572E-03  7376   0.147E+00    0.761E+00
DAV:  12    -0.650155308038E+03    0.20184E-03   -0.30444E-03  7496   0.673E-01    0.779E+00
DAV:  13    -0.650155531141E+03   -0.22310E-03   -0.15593E-03  7680   0.289E-01    0.802E+00
DAV:  14    -0.650155665574E+03   -0.13443E-03   -0.88875E-04  7656   0.191E-01    0.837E+00
DAV:  15    -0.650155670791E+03   -0.52164E-05   -0.54378E-04  6656   0.154E-01    0.839E+00
DAV:  16    -0.650155677342E+03   -0.65515E-05   -0.41235E-04  6040   0.250E-01    0.898E+00
DAV:  17    -0.650155688314E+03   -0.10971E-04   -0.13819E-03  7472   0.594E-01    0.105E+01
DAV:  18    -0.650155362067E+03    0.32625E-03   -0.25995E-03  7032   0.945E-01    0.113E+01
DAV:  19    -0.650154612789E+03    0.74928E-03   -0.13941E-03  7288   0.560E-01    0.101E+01
DAV:  20    -0.650154336319E+03    0.27647E-03   -0.51265E-04  6584   0.259E-01    0.931E+00
DAV:  21    -0.650154193085E+03    0.14323E-03   -0.12265E-04  4784   0.120E-01    0.894E+00
DAV:  22    -0.650154111666E+03    0.81420E-04   -0.36253E-05  3096   0.851E-02    0.870E+00
DAV:  23    -0.650153615251E+03    0.49641E-03   -0.29188E-04  4288   0.127E-01    0.721E+00
DAV:  24    -0.650153411582E+03    0.20367E-03   -0.26126E-04  3504   0.117E-01    0.621E+00
DAV:  25    -0.650153377128E+03    0.34454E-04   -0.16611E-04  3480   0.861E-02    0.592E+00
DAV:  26    -0.650152999964E+03    0.37716E-03   -0.63296E-04  5264   0.192E-01    0.402E+00
DAV:  27    -0.650152830359E+03    0.16960E-03   -0.60666E-04  6104   0.189E-01    0.278E+00
DAV:  28    -0.650152796718E+03    0.33641E-04   -0.43557E-04  4848   0.127E-01    0.205E+00
DAV:  29    -0.650152778362E+03    0.18355E-04   -0.49577E-04  4664   0.118E-01    0.103E+00
DAV:  30    -0.650152800788E+03   -0.22426E-04   -0.40314E-04  3752   0.112E-01    0.352E-01
DAV:  31    -0.650152827624E+03   -0.26836E-04   -0.29044E-04  3440   0.893E-02    0.374E-02
DAV:  32    -0.650152847887E+03   -0.20263E-04   -0.20478E-04  3120   0.782E-02    0.110E-01
DAV:  33    -0.650152861318E+03   -0.13431E-04   -0.14464E-04  2808   0.678E-02    0.219E-01
DAV:  34    -0.650152875079E+03   -0.13761E-04   -0.12314E-04  2792   0.544E-02    0.381E-01
DAV:  35    -0.650152881675E+03   -0.65957E-05   -0.80590E-05  2688   0.702E-02
   1 F= -.65015288E+03 E0= -.65015288E+03  d E =-.803811E-44
```

This is critic2's table, with the atoms in order of atomic number. Volumes are in bohr³, each of 0.14818 Å³. The last column has the valence electrons in each basin, and the columns cp, ncp and mult, which label the sites, aren't used. Nor are Pop and Lap, the sums of the whole density and its Laplacian, which the cusps spoil.

```
* Integrated atomic properties
# Integrable properties 1 to 4
# Id   cp   ncp   Name  Z   mult     Volume            Pop             Lap          electrons
  1    1    1      Li   3   --   2.61621665E+01  2.10925252E+00  6.34339307E-02  2.10905358E+00
  2    2    2      Li   3   --   2.49306459E+01  2.11462130E+00  4.59389186E-02  2.11401496E+00
  3    3    3      O    8   --   9.08675626E+01  9.27119611E+00  4.05685505E+00  7.23561212E+00
  4    4    4      O    8   --   9.66163752E+01  9.23603778E+00 -5.59383704E+00  7.25770616E+00
  5    5    5      O    8   --   9.15142749E+01  9.29369133E+00 -7.57891972E+00  7.29622243E+00
  6    6    6      O    8   --   9.38542401E+01  9.24113856E+00  1.29843412E+01  7.24700331E+00
  7    7    7      O    8   --   9.35257083E+01  9.24848015E+00  6.60338000E+00  7.24903265E+00
  8    8    8      O    8   --   9.38819961E+01  9.34726666E+00 -9.72964996E-01  7.34213382E+00
  9    9    9      O    8   --   1.12465716E+02  9.29061463E+00 -2.37862692E+00  7.30077543E+00
  10   10   10     O    8   --   8.99523396E+01  9.23961206E+00 -3.84219879E-02  7.24265767E+00
  11   11   11     O    8   --   8.84680574E+01  9.35291844E+00 -6.15057206E-01  7.33300316E+00
  12   12   12     O    8   --   9.50698023E+01  9.27399866E+00  2.65614512E+00  7.26539929E+00
  13   13   13     O    8   --   1.02141190E+02  9.25397974E+00  7.72075633E-01  7.26149802E+00
  14   14   14     O    8   --   8.57767546E+01  9.28442044E+00 -7.71473065E-01  7.29712506E+00
  15   15   15     O    8   --   9.33176554E+01  9.24129829E+00  2.12461042E-01  7.23852094E+00
  16   16   16     O    8   --   1.13770942E+02  9.31067783E+00  3.45220598E+00  7.31604582E+00
  17   17   17     O    8   --   8.81985197E+01  9.30049309E+00 -6.92837027E+00  7.30969774E+00
  18   18   18     O    8   --   9.42100710E+01  9.24164764E+00  7.66494616E-01  7.23472754E+00
  19   19   19     O    8   --   9.39382218E+01  9.26323660E+00 -1.90848104E-01  7.25207100E+00
  20   20   20     O    8   --   8.92567063E+01  9.28512304E+00 -6.54379384E-01  7.28230678E+00
  21   21   21     O    8   --   1.00802598E+02  9.23273688E+00 -7.88784974E-01  7.25398627E+00
  22   22   22     O    8   --   9.11146021E+01  9.23134108E+00 -7.96137421E-01  7.23777880E+00
  23   23   23     O    8   --   9.19068785E+01  9.28111795E+00 -7.67853058E-01  7.28477337E+00
  24   24   24     O    8   --   1.12615406E+02  9.28826670E+00  1.23453151E+00  7.29691614E+00
  25   25   25     O    8   --   9.37086971E+01  9.23469619E+00 -5.60680389E-01  7.23749006E+00
  26   26   26     O    8   --   9.04337689E+01  9.34402548E+00 -9.99583110E-01  7.34458016E+00
  27   27   27     O    8   --   9.28004690E+01  9.25312566E+00  8.91662223E-02  7.25671376E+00
  28   28   28     O    8   --   1.17737994E+02  9.29052168E+00  1.43724367E+00  7.30597863E+00
  29   29   29     O    8   --   9.01882640E+01  9.34581994E+00 -1.73352750E+00  7.35107077E+00
  30   30   30     Rb   37  --   1.62649479E+02  3.63927728E+01 -1.20827919E+00  8.12118628E+00
  31   31   31     Rb   37  --   1.66471104E+02  3.48826187E+01  5.04669281E-01  8.13790029E+00
  32   32   32     Rb   37  --   1.56247018E+02  3.51144420E+01 -1.23528229E+00  8.12967199E+00
  33   33   33     Ag   47  --   1.28623002E+02  4.52809485E+01 -6.29307088E+00  1.83403636E+01
  34   34   34     Ag   47  --   1.48663478E+02  4.49014809E+01  1.79584285E-01  1.83067805E+01
  35   35   35     Sb   51  --   6.11919259E+01  7.84404397E+01  7.27184903E+00  1.19600041E+01
  36   36   36     Sb   51  --   6.20921648E+01  4.91375861E+01 -7.85081277E-01  1.19760156E+01
  37   37   37     Sb   51  --   6.25126250E+01  4.65297794E+01 -2.42483053E+00  1.19838911E+01
  38   38   38     Sb   51  --   6.17278561E+01  4.63071940E+01 -1.46771687E+00  1.19827501E+01
  39   39   39     Sb   51  --   6.12824412E+01  4.72094527E+01 -4.93459828E-01  1.19634003E+01
  40   40   40     Sb   51  --   6.26872812E+01  4.63217464E+01  3.73494405E-01  1.19736653E+01
  41   41   41     Sb   51  --   6.34382250E+01  4.65861222E+01 -3.33716924E-01  1.19943003E+01
  42   42   42     Sb   51  --   6.28836643E+01  4.62926944E+01  7.08465588E-01  1.19926280E+01
  43   43   43     Sb   51  --   6.13438260E+01  4.63806109E+01  8.15675968E-01  1.19711779E+01
  44   44   44     Tl   81  --   1.77661420E+02  7.70967916E+01  4.59909213E-03  1.41951293E+01
  45   45   45     Tl   81  --   1.87358130E+02  7.58043144E+01  1.37829240E+00  1.42172399E+01
------------------------------------------------------------------------------------------------
  Sum                            4.32606126E+03  1.05738035E+03 -1.69799730E-11  3.98000000E+02
```

critic2 took 9.4 s, reading the grids included, with 16 threads (Intel(R) Xeon(R) Processor).

The basins hold 398.000 of the cell's 398 valence electrons, and fill 641.06 of its 641.06 Å³. An atom's charge is the valence count that the calculation gives it, less the electrons N in its basin. Its radius is that of a sphere of the basin's volume.

| Site | Atoms | Fractional position | Valence | N | Charge (e) | Volume (Å³) | Radius (Å) |
| --- | --- | --- | --- | --- | --- | --- | --- |
| Rb1 | 1 | 0.494 0.606 0.494 | 9 | 8.121 | +0.879 | 24.10 | 1.79 |
| Rb2 | 1 | 0.296 0.203 0.713 | 9 | 8.138 | +0.862 | 24.67 | 1.81 |
| Rb3 | 1 | 0.749 0.471 0.236 | 9 | 8.130 | +0.870 | 23.15 | 1.77 |
| Li1 | 1 | 0.689 0.994 0.562 | 3 | 2.109 | +0.891 | 3.88 | 0.97 |
| Li2 | 1 | 0.333 0.175 0.393 | 3 | 2.114 | +0.886 | 3.69 | 0.96 |
| Tl1 | 1 | 0.013 0.343 0.969 | 15 | 14.195 | +0.805 | 26.33 | 1.85 |
| Tl2 | 1 | 0.767 0.953 0.252 | 15 | 14.217 | +0.783 | 27.76 | 1.88 |
| Ag1 | 1 | 0.979 0.844 0.039 | 19 | 18.340 | +0.660 | 19.06 | 1.66 |
| Ag2 | 1 | 0.191 0.750 0.821 | 19 | 18.307 | +0.693 | 22.03 | 1.74 |
| Sb1 | 1 | 0.451 0.875 0.034 | 15 | 11.960 | +3.040 | 9.07 | 1.29 |
| Sb2 | 1 | 0.686 0.751 0.823 | 15 | 11.976 | +3.024 | 9.20 | 1.30 |
| Sb3 | 1 | 0.917 0.630 0.604 | 15 | 11.984 | +3.016 | 9.26 | 1.30 |
| Sb4 | 1 | 0.123 0.531 0.374 | 15 | 11.983 | +3.017 | 9.15 | 1.30 |
| Sb5 | 1 | 0.343 0.430 0.144 | 15 | 11.963 | +3.037 | 9.08 | 1.29 |
| Sb6 | 1 | 0.574 0.311 0.930 | 15 | 11.974 | +3.026 | 9.29 | 1.30 |
| Sb7 | 1 | 0.805 0.191 0.716 | 15 | 11.994 | +3.006 | 9.40 | 1.31 |
| Sb8 | 1 | 0.017 0.080 0.487 | 15 | 11.993 | +3.007 | 9.32 | 1.31 |
| Sb9 | 1 | 0.220 0.982 0.251 | 15 | 11.971 | +3.029 | 9.09 | 1.29 |
| O1 | 1 | 0.196 0.987 0.062 | 6 | 7.236 | -1.236 | 13.47 | 1.48 |
| O2 | 1 | 0.468 0.863 0.225 | 6 | 7.258 | -1.258 | 14.32 | 1.51 |
| O3 | 1 | 0.465 0.117 0.959 | 6 | 7.296 | -1.296 | 13.56 | 1.48 |
| O4 | 1 | 0.432 0.848 0.853 | 6 | 7.247 | -1.247 | 13.91 | 1.49 |
| O5 | 1 | 0.708 0.777 0.004 | 6 | 7.249 | -1.249 | 13.86 | 1.49 |
| O6 | 1 | 0.689 0.000 0.735 | 6 | 7.342 | -1.342 | 13.91 | 1.49 |
| O7 | 1 | 0.665 0.740 0.637 | 6 | 7.301 | -1.301 | 16.67 | 1.58 |
| O8 | 1 | 0.943 0.663 0.782 | 6 | 7.243 | -1.243 | 13.33 | 1.47 |
| O9 | 1 | 0.910 0.884 0.512 | 6 | 7.333 | -1.333 | 13.11 | 1.46 |
| O10 | 1 | 0.873 0.611 0.424 | 6 | 7.265 | -1.265 | 14.09 | 1.50 |
| O11 | 1 | 0.163 0.550 0.554 | 6 | 7.261 | -1.261 | 15.14 | 1.53 |
| O12 | 1 | 0.131 0.775 0.298 | 6 | 7.297 | -1.297 | 12.71 | 1.45 |
| O13 | 1 | 0.092 0.540 0.182 | 6 | 7.239 | -1.239 | 13.83 | 1.49 |
| O14 | 1 | 0.371 0.411 0.340 | 6 | 7.316 | -1.316 | 16.86 | 1.59 |
| O15 | 1 | 0.420 0.639 0.107 | 6 | 7.310 | -1.310 | 13.07 | 1.46 |
| O16 | 1 | 0.329 0.459 0.950 | 6 | 7.235 | -1.235 | 13.96 | 1.49 |
| O17 | 1 | 0.586 0.285 0.123 | 6 | 7.252 | -1.252 | 13.92 | 1.49 |
| O18 | 1 | 0.685 0.505 0.906 | 6 | 7.282 | -1.282 | 13.23 | 1.47 |
| O19 | 1 | 0.572 0.350 0.736 | 6 | 7.254 | -1.254 | 14.94 | 1.53 |
| O20 | 1 | 0.815 0.146 0.913 | 6 | 7.238 | -1.238 | 13.50 | 1.48 |
| O21 | 1 | 0.920 0.382 0.696 | 6 | 7.285 | -1.285 | 13.62 | 1.48 |
| O22 | 1 | 0.778 0.224 0.519 | 6 | 7.297 | -1.297 | 16.69 | 1.59 |
| O23 | 1 | 0.038 0.033 0.684 | 6 | 7.237 | -1.237 | 13.89 | 1.49 |
| O24 | 1 | 0.117 0.282 0.456 | 6 | 7.345 | -1.345 | 13.40 | 1.47 |
| O25 | 1 | 0.984 0.124 0.291 | 6 | 7.257 | -1.257 | 13.75 | 1.49 |
| O26 | 1 | 0.258 0.953 0.447 | 6 | 7.306 | -1.306 | 17.45 | 1.61 |
| O27 | 1 | 0.292 0.200 0.214 | 6 | 7.351 | -1.351 | 13.36 | 1.47 |

For an error bar the charges were found again in r²SCAN with lighter settings: 500 eV, a 2×2×1 mesh, a grid of 120×120×150 points and no rVV10.

```
* Integrated atomic properties
# Integrable properties 1 to 4
# Id   cp   ncp   Name  Z   mult     Volume            Pop             Lap          electrons
  1    1    1      Li   3   --   2.63330253E+01  2.10848004E+00  5.53781931E-01  2.10890726E+00
  2    2    2      Li   3   --   2.51271586E+01  2.11847401E+00 -1.85316133E-01  2.11412385E+00
  3    3    3      O    8   --   9.08093608E+01  9.20055760E+00  1.34504486E+00  7.23644465E+00
  4    4    4      O    8   --   9.65644041E+01  9.23829627E+00 -8.40242874E+00  7.25780482E+00
  5    5    5      O    8   --   9.14984920E+01  9.36891205E+00  2.61091192E+00  7.29693778E+00
  6    6    6      O    8   --   9.38057928E+01  9.25991374E+00 -6.14747506E+00  7.24854700E+00
  7    7    7      O    8   --   9.35040637E+01  9.24234659E+00  3.71297032E+00  7.24954546E+00
  8    8    8      O    8   --   9.37338585E+01  9.34897250E+00  2.08923112E-02  7.34247014E+00
  9    9    9      O    8   --   1.12415744E+02  9.28176119E+00 -3.22310009E-01  7.30153672E+00
  10   10   10     O    8   --   8.99604694E+01  9.22572313E+00  3.02471487E+00  7.24338617E+00
  11   11   11     O    8   --   8.84079793E+01  9.39206841E+00  4.92240250E-01  7.33308193E+00
  12   12   12     O    8   --   9.50779986E+01  9.24562756E+00 -6.08191358E-01  7.26595070E+00
  13   13   13     O    8   --   1.02038066E+02  9.26778642E+00 -9.99013172E+00  7.26200933E+00
  14   14   14     O    8   --   8.56952005E+01  9.29484325E+00  1.21638707E+00  7.29682074E+00
  15   15   15     O    8   --   9.33268109E+01  9.27116945E+00 -1.87243925E+00  7.23870627E+00
  16   16   16     O    8   --   1.13771665E+02  9.30339593E+00  1.46077663E+00  7.31716737E+00
  17   17   17     O    8   --   8.82112117E+01  9.31747811E+00 -1.19752955E+00  7.31038286E+00
  18   18   18     O    8   --   9.41108579E+01  9.19663878E+00 -9.60893050E-01  7.23545378E+00
  19   19   19     O    8   --   9.39008300E+01  9.21754230E+00  7.28002837E-01  7.25216237E+00
  20   20   20     O    8   --   8.91572469E+01  9.28002645E+00  5.52868301E-01  7.28291560E+00
  21   21   21     O    8   --   1.00806522E+02  9.23598621E+00 -2.99223233E-01  7.25519524E+00
  22   22   22     O    8   --   9.11105035E+01  9.22694852E+00 -9.77855273E-01  7.23775898E+00
  23   23   23     O    8   --   9.18061303E+01  9.25667481E+00 -1.13077888E-01  7.28435050E+00
  24   24   24     O    8   --   1.12561497E+02  9.33325766E+00  6.85633374E-01  7.29744769E+00
  25   25   25     O    8   --   9.36947230E+01  9.20911963E+00 -9.38613545E-01  7.23798526E+00
  26   26   26     O    8   --   9.03224296E+01  9.34269405E+00  6.31033395E-01  7.34462817E+00
  27   27   27     O    8   --   9.28267098E+01  9.25406745E+00  1.12390242E+00  7.25718926E+00
  28   28   28     O    8   --   1.17634133E+02  9.32372414E+00 -5.13639764E-01  7.30716006E+00
  29   29   29     O    8   --   9.01046328E+01  9.49006864E+00 -3.45969698E-01  7.35179384E+00
  30   30   30     Rb   37  --   1.62724520E+02  3.61424744E+01  5.84980480E-01  8.12066937E+00
  31   31   31     Rb   37  --   1.66674292E+02  3.47971510E+01  8.62571209E-01  8.13769690E+00
  32   32   32     Rb   37  --   1.56231412E+02  3.46414912E+01 -4.33711540E+00  8.12870184E+00
  33   33   33     Ag   47  --   1.28648451E+02  4.48255924E+01 -5.74472693E+00  1.83406558E+01
  34   34   34     Ag   47  --   1.48677956E+02  6.13973896E+01 -2.02463376E-01  1.83041633E+01
  35   35   35     Sb   51  --   6.12938117E+01  7.68165934E+01  1.13322129E+01  1.19597793E+01
  36   36   36     Sb   51  --   6.22129428E+01  4.60390504E+01  4.79422143E-02  1.19763972E+01
  37   37   37     Sb   51  --   6.26176020E+01  4.61696063E+01  1.67952435E+00  1.19830097E+01
  38   38   38     Sb   51  --   6.18580833E+01  4.68773701E+01  5.05452006E+00  1.19839703E+01
  39   39   39     Sb   51  --   6.13743154E+01  4.61125916E+01  3.49547239E-01  1.19628677E+01
  40   40   40     Sb   51  --   6.28198164E+01  4.62816905E+01 -8.31018836E-01  1.19736983E+01
  41   41   41     Sb   51  --   6.35635179E+01  4.61428480E+01 -9.50672046E-01  1.19941975E+01
  42   42   42     Sb   51  --   6.29985016E+01  4.69093361E+01  8.74919540E-01  1.19923209E+01
  43   43   43     Sb   51  --   6.14682585E+01  4.61816656E+01  2.63372486E+00  1.19715453E+01
  44   44   44     Tl   81  --   1.77542649E+02  7.58693952E+01  2.21448845E+00  1.41913421E+01
  45   45   45     Tl   81  --   1.87037617E+02  7.89548285E+01  1.14749904E+00  1.42111186E+01
------------------------------------------------------------------------------------------------
  Sum                            4.32606126E+03  1.06901163E+03  2.66058287E-11  3.97999998E+02
```

critic2 took 5.9 s, reading the grids included, with 16 threads (AMD EPYC).

Then they were found with those settings in the hybrid HSE06.

```
       N       E                     dE             d eps       ncg     rms          rms(c)
DAV:   1    -0.314804256304E+03   -0.31480E+03   -0.58242E+00  3036   0.171E+01    0.412E+00
DAV:   2    -0.314894907903E+03   -0.90652E-01   -0.72659E-01  3352   0.674E+00    0.537E+00
DAV:   3    -0.314898379781E+03   -0.34719E-02   -0.11496E-01  2832   0.242E+00    0.430E+00
DAV:   4    -0.314900379710E+03   -0.19999E-02   -0.54913E-02  2592   0.152E+00    0.409E+00
DAV:   5    -0.314902486298E+03   -0.21066E-02   -0.26346E-02  2192   0.113E+00    0.321E+00
DAV:   6    -0.314903204881E+03   -0.71858E-03   -0.10947E-02  1772   0.812E-01    0.283E+00
DAV:   7    -0.314903319810E+03   -0.11493E-03   -0.45322E-03  1088   0.688E-01    0.227E+00
DAV:   8    -0.314903391809E+03   -0.72000E-04   -0.31654E-03  1076   0.595E-01    0.195E+00
DAV:   9    -0.314903469837E+03   -0.78028E-04   -0.23654E-03  1076   0.592E-01    0.155E+00
DAV:  10    -0.314903549266E+03   -0.79429E-04   -0.18264E-03  1064   0.521E-01    0.131E+00
DAV:  11    -0.314903629819E+03   -0.80553E-04   -0.14546E-03  1064   0.546E-01    0.104E+00
DAV:  12    -0.314903706890E+03   -0.77071E-04   -0.11773E-03  1040   0.483E-01    0.868E-01
DAV:  13    -0.314903780892E+03   -0.74002E-04   -0.98348E-04  1040   0.496E-01    0.684E-01
DAV:  14    -0.314903824966E+03   -0.44074E-04   -0.58289E-04   980   0.457E-01
   1 F= -.31490382E+03 E0= -.31490382E+03  d E =-.159481E-18
```

```
* Integrated atomic properties
# Integrable properties 1 to 4
# Id   cp   ncp   Name  Z   mult     Volume            Pop             Lap          electrons
  1    1    1      Li   3   --   2.67997909E+01  2.11185654E+00  4.91275941E-01  2.11215812E+00
  2    2    2      Li   3   --   2.54994105E+01  2.12186405E+00 -1.92626534E-01  2.11739166E+00
  3    3    3      O    8   --   9.12302089E+01  9.21378436E+00  1.92446009E+00  7.24911424E+00
  4    4    4      O    8   --   9.68133055E+01  9.24746743E+00 -6.49642369E+00  7.26742158E+00
  5    5    5      O    8   --   9.15453411E+01  9.37423000E+00  2.31652399E+00  7.30211514E+00
  6    6    6      O    8   --   9.39958429E+01  9.26754102E+00 -4.99713891E+00  7.25664436E+00
  7    7    7      O    8   --   9.37541154E+01  9.25203783E+00  3.96527572E+00  7.25917749E+00
  8    8    8      O    8   --   9.36209358E+01  9.35219977E+00  1.26612811E-01  7.34604362E+00
  9    9    9      O    8   --   1.12519824E+02  9.28657529E+00 -2.32654481E-01  7.30712644E+00
  10   10   10     O    8   --   9.03420177E+01  9.23831450E+00  2.60804634E+00  7.25528970E+00
  11   11   11     O    8   --   8.85519652E+01  9.39863033E+00  7.33224944E-01  7.33972449E+00
  12   12   12     O    8   --   9.52872925E+01  9.25480743E+00 -4.10136941E-01  7.27510326E+00
  13   13   13     O    8   --   1.02238153E+02  9.27342483E+00 -8.75833659E+00  7.26763957E+00
  14   14   14     O    8   --   8.58566721E+01  9.30264251E+00  8.95748214E-01  7.30425965E+00
  15   15   15     O    8   --   9.36885851E+01  9.28369206E+00 -1.59398984E+00  7.25052666E+00
  16   16   16     O    8   --   1.13781843E+02  9.30785512E+00  1.59567866E+00  7.32246875E+00
  17   17   17     O    8   --   8.83186554E+01  9.32191786E+00 -1.49387085E+00  7.31513501E+00
  18   18   18     O    8   --   9.44807012E+01  9.20835387E+00 -1.01004027E+00  7.24700733E+00
  19   19   19     O    8   --   9.41498545E+01  9.22694364E+00  6.93889278E-01  7.26190531E+00
  20   20   20     O    8   --   8.93267580E+01  9.28842735E+00  6.03729826E-01  7.29105217E+00
  21   21   21     O    8   --   1.00916782E+02  9.24106201E+00 -2.64458160E-01  7.26062749E+00
  22   22   22     O    8   --   9.14721696E+01  9.23987260E+00 -9.27498878E-01  7.24976092E+00
  23   23   23     O    8   --   9.19509333E+01  9.26465392E+00  5.79742661E-02  7.29191291E+00
  24   24   24     O    8   --   1.12596827E+02  9.33844261E+00  7.79074909E-01  7.30311983E+00
  25   25   25     O    8   --   9.39575063E+01  9.21818567E+00 -1.19019777E+00  7.24674256E+00
  26   26   26     O    8   --   9.02313379E+01  9.34638385E+00  6.17768659E-01  7.34799543E+00
  27   27   27     O    8   --   9.30783874E+01  9.26531155E+00  1.21462544E+00  7.26761733E+00
  28   28   28     O    8   --   1.17802816E+02  9.32853507E+00  7.91332494E-02  7.31253551E+00
  29   29   29     O    8   --   9.00766804E+01  9.49420541E+00 -4.05967984E-01  7.35583782E+00
  30   30   30     Rb   37  --   1.62948334E+02  3.61386861E+01  5.57415787E-01  8.11738349E+00
  31   31   31     Rb   37  --   1.67133425E+02  3.47932277E+01  1.24617011E+00  8.13409317E+00
  32   32   32     Rb   37  --   1.56361344E+02  3.46381362E+01 -4.32857715E+00  8.12570415E+00
  33   33   33     Ag   47  --   1.27819210E+02  4.48134553E+01 -5.63821549E+00  1.83282385E+01
  34   34   34     Ag   47  --   1.47456911E+02  6.13853837E+01 -1.43049825E+00  1.82917322E+01
  35   35   35     Sb   51  --   6.10250967E+01  7.68040572E+01  7.81353441E+00  1.19471015E+01
  36   36   36     Sb   51  --   6.19118655E+01  4.60253821E+01 -1.46916046E-02  1.19624173E+01
  37   37   37     Sb   51  --   6.23148137E+01  4.61560571E+01  1.56874347E+00  1.19693574E+01
  38   38   38     Sb   51  --   6.15634322E+01  4.68638657E+01  4.65919305E+00  1.19702159E+01
  39   39   39     Sb   51  --   6.11130939E+01  4.61006272E+01  9.21479023E-02  1.19504181E+01
  40   40   40     Sb   51  --   6.25240219E+01  4.62684237E+01 -8.89555947E-01  1.19602899E+01
  41   41   41     Sb   51  --   6.32620056E+01  4.61287984E+01 -1.16348720E+00  1.19800161E+01
  42   42   42     Sb   51  --   6.27025519E+01  4.68958848E+01  7.57074618E-01  1.19784968E+01
  43   43   43     Sb   51  --   6.12070462E+01  4.61697903E+01  2.53419690E+00  1.19597268E+01
  44   44   44     Tl   81  --   1.76875388E+02  7.58418992E+01  2.18945498E+00  1.41651646E+01
  45   45   45     Tl   81  --   1.85958011E+02  7.89180977E+01  1.31739297E+00  1.41761875E+01
------------------------------------------------------------------------------------------------
  Sum                            4.32606126E+03  1.06901099E+03 -1.31052946E-11  3.97999998E+02
```

The error bar is the root of the sum of the squares of the two changes in each element's mean. It covers the settings and the choice between these two functionals, and not the choice of how to divide space.

| Element | First run (e) | Lighter settings (e) | HSE06 (e) | ± |
| --- | --- | --- | --- | --- |
| Rb | +0.870 | +0.871 | +0.874 | 0.003 |
| Li | +0.888 | +0.888 | +0.885 | 0.003 |
| Tl | +0.794 | +0.799 | +0.829 | 0.031 |
| Ag | +0.676 | +0.678 | +0.690 | 0.013 |
| Sb | +3.022 | +3.022 | +3.036 | 0.013 |
| O | -1.279 | -1.279 | -1.287 | 0.008 |

Hirshfeld's rule divides space otherwise. It shares the density at each point among the atoms in proportion to their free, neutral densities, and usually gives smaller charges. Here it was applied to the smooth valence density of the first run.

```
* Integrated atomic properties
# Integrable properties 1 to 4
# Id   cp   ncp   Name  Z   mult     Volume            Pop             Lap          electrons
  1    1    1      Li   3   --   8.68209997E+01  2.82407383E+00  1.96901966E+00  2.79691712E+00
  2    2    2      Li   3   --   8.37891438E+01  2.83267371E+00  1.95931577E+00  2.80327967E+00
  3    3    3      O    8   --   5.74235863E+01  8.34719087E+00 -2.38124538E+00  6.30499982E+00
  4    4    4      O    8   --   6.04242058E+01  8.30113785E+00 -2.42038393E+00  6.31545862E+00
  5    5    5      O    8   --   5.73356929E+01  8.35073982E+00 -2.44448096E+00  6.34456495E+00
  6    6    6      O    8   --   5.82942022E+01  8.31510309E+00 -2.37012548E+00  6.31426690E+00
  7    7    7      O    8   --   5.91715058E+01  8.32467691E+00 -2.36496740E+00  6.31875412E+00
  8    8    8      O    8   --   5.61959559E+01  8.36967104E+00 -2.49329243E+00  6.36063392E+00
  9    9    9      O    8   --   6.33107111E+01  8.32776368E+00 -2.44142509E+00  6.33284931E+00
  10   10   10     O    8   --   5.63229205E+01  8.30547592E+00 -2.41822102E+00  6.30197396E+00
  11   11   11     O    8   --   5.43202685E+01  8.37280294E+00 -2.51727672E+00  6.34861033E+00
  12   12   12     O    8   --   6.02543602E+01  8.33769824E+00 -2.43347312E+00  6.32216752E+00
  13   13   13     O    8   --   6.33726288E+01  8.33283813E+00 -2.36938324E+00  6.33318242E+00
  14   14   14     O    8   --   5.39903569E+01  8.32155535E+00 -2.51949554E+00  6.32516128E+00
  15   15   15     O    8   --   5.92751930E+01  8.31859209E+00 -2.38095739E+00  6.30971830E+00
  16   16   16     O    8   --   6.29666758E+01  8.33205285E+00 -2.47465289E+00  6.33372196E+00
  17   17   17     O    8   --   5.57412121E+01  8.34521941E+00 -2.46657051E+00  6.34496176E+00
  18   18   18     O    8   --   5.85926957E+01  8.31750888E+00 -2.38007410E+00  6.30400716E+00
  19   19   19     O    8   --   5.93174867E+01  8.34042883E+00 -2.40905140E+00  6.32172380E+00
  20   20   20     O    8   --   5.57155134E+01  8.33778120E+00 -2.49253772E+00  6.32620797E+00
  21   21   21     O    8   --   6.28301701E+01  8.31740724E+00 -2.36949755E+00  6.33126481E+00
  22   22   22     O    8   --   5.76565319E+01  8.30983918E+00 -2.39486189E+00  6.30966890E+00
  23   23   23     O    8   --   5.70981377E+01  8.33441804E+00 -2.48654193E+00  6.33023202E+00
  24   24   24     O    8   --   6.40118877E+01  8.31656903E+00 -2.48524274E+00  6.32029436E+00
  25   25   25     O    8   --   5.86579255E+01  8.31170171E+00 -2.39260106E+00  6.30815457E+00
  26   26   26     O    8   --   5.51811861E+01  8.35342327E+00 -2.54420681E+00  6.34943492E+00
  27   27   27     O    8   --   5.89320756E+01  8.32022809E+00 -2.44088932E+00  6.31663147E+00
  28   28   28     O    8   --   6.48218572E+01  8.32375463E+00 -2.44196302E+00  6.33498368E+00
  29   29   29     O    8   --   5.48899248E+01  8.35357430E+00 -2.52735542E+00  6.35331830E+00
  30   30   30     Rb   37  --   2.14229362E+02  3.69903660E+01  2.15974218E+00  8.71286519E+00
  31   31   31     Rb   37  --   2.04684698E+02  3.54699351E+01  2.16885774E+00  8.71917229E+00
  32   32   32     Rb   37  --   1.97028101E+02  3.57328103E+01  2.23423080E+00  8.73847030E+00
  33   33   33     Ag   47  --   1.46919871E+02  4.56135579E+01  8.62843918E-01  1.86693988E+01
  34   34   34     Ag   47  --   1.65112912E+02  4.52418450E+01  9.19799056E-01  1.86462691E+01
  35   35   35     Sb   51  --   1.36474012E+02  8.07857381E+01  5.66598976E+00  1.43298295E+01
  36   36   36     Sb   51  --   1.39799943E+02  5.14497072E+01  5.64135997E+00  1.43144028E+01
  37   37   37     Sb   51  --   1.38822147E+02  4.88276317E+01  5.58215161E+00  1.43079277E+01
  38   38   38     Sb   51  --   1.34736132E+02  4.86123343E+01  5.57073657E+00  1.43157131E+01
  39   39   39     Sb   51  --   1.35410211E+02  4.95419839E+01  5.67105156E+00  1.43235274E+01
  40   40   40     Sb   51  --   1.40232357E+02  4.86404547E+01  5.71542140E+00  1.43155832E+01
  41   41   41     Sb   51  --   1.39213039E+02  4.88748349E+01  5.57990827E+00  1.43092586E+01
  42   42   42     Sb   51  --   1.38497862E+02  4.85760160E+01  5.51106990E+00  1.43061584E+01
  43   43   43     Sb   51  --   1.33899348E+02  4.87053987E+01  5.65513662E+00  1.43232033E+01
  44   44   44     Tl   81  --   2.03740193E+02  7.75394612E+01  1.57369485E+00  1.46449159E+01
  45   45   45     Tl   81  --   2.00546062E+02  7.61823763E+01  1.42044443E+00  1.46061602E+01
------------------------------------------------------------------------------------------------
  Sum                            4.32606126E+03  1.05738035E+03 -3.98115407E-09  3.98000000E+02
```

critic2 took 33.8 s, reading the grids included, with 16 threads (Intel(R) Xeon(R) Processor).

| Element | Valence | Mean N | Hirshfeld charge (e) | Bader charge (e) |
| --- | --- | --- | --- | --- |
| Rb | 9 | 8.724 | +0.276 | +0.870 |
| Li | 3 | 2.800 | +0.200 | +0.888 |
| Tl | 15 | 14.626 | +0.374 | +0.794 |
| Ag | 19 | 18.658 | +0.342 | +0.676 |
| Sb | 15 | 14.316 | +0.684 | +3.022 |
| O | 6 | 6.327 | -0.327 | -1.279 |

The nominal charges are oxidation states that were assumed with the composition, and not calculated, so they need not be this structure's. Against them the mean Bader charges are Rb +0.87 for +1 (87%), Li +0.89 for +1 (89%), Tl +0.79 for +1 (79%), Ag +0.68 for +1 (68%), Sb +3.02 for +5 (60%) and O -1.28 for -2 (64%).

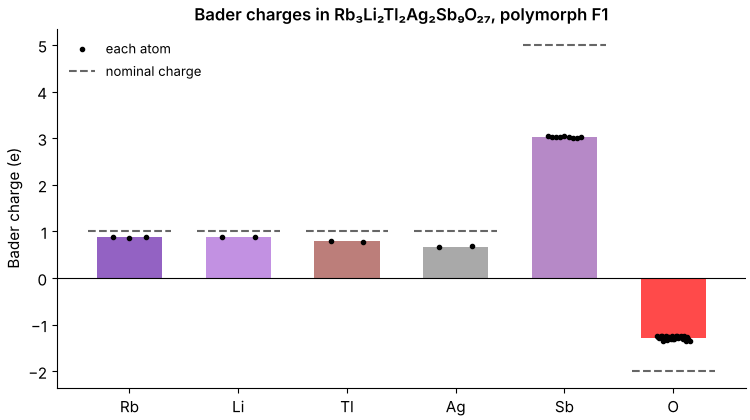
Ordering F1-1 (P1). The Bader charge of each atom (dots) and each element's mean (bars), with the assumed nominal charges (dashed).

Neighbours are pairs with no third atom in the sphere that they span, and within 1.2 times either atom's nearest distance, with each distance scaled by the two covalent radii. A contact with under a fifth of the density of the densest one between the same elements is left out, as is one whose line dips twice. Along each pair's straight line the density of all electrons was interpolated, and its least value found. That lies close to the bond critical point of an unbent bond. It is low where closed shells touch, and higher where electrons are shared. Its place divides the distance into two radii.

| Pair | Distance (Å) | In the cell | Least density (e/Å³) | First radius (Å) | Second radius (Å) |
| --- | --- | --- | --- | --- | --- |
| Sb5–O15 | 1.917 | 1 | 0.933 | 0.98 | 0.94 |
| Sb1–O15 | 1.944 | 1 | 0.875 | 0.99 | 0.95 |
| Sb9–O12 | 1.944 | 1 | 0.882 | 0.99 | 0.95 |
| Sb1–O3 | 1.946 | 1 | 0.887 | 0.99 | 0.95 |
| Sb4–O12 | 1.947 | 1 | 0.875 | 0.99 | 0.95 |
| Sb2–O18 | 1.956 | 1 | 0.874 | 1.00 | 0.96 |
| Sb9–O27 | 1.960 | 1 | 0.842 | 1.02 | 0.94 |
| Sb5–O27 | 1.963 | 1 | 0.842 | 1.00 | 0.96 |
| Sb6–O3 | 1.963 | 1 | 0.848 | 1.00 | 0.96 |
| Sb8–O9 | 1.976 | 1 | 0.832 | 1.01 | 0.97 |
| Sb8–O24 | 1.978 | 1 | 0.826 | 1.01 | 0.97 |
| Sb3–O11 | 1.980 | 1 | 0.865 | 1.01 | 0.97 |
| Sb3–O21 | 1.980 | 1 | 0.824 | 1.03 | 0.95 |
| Sb6–O19 | 1.985 | 1 | 0.850 | 1.01 | 0.97 |
| Sb7–O21 | 1.987 | 1 | 0.815 | 1.01 | 0.97 |
| Sb6–O18 | 1.988 | 1 | 0.809 | 1.01 | 0.97 |
| Sb6–O17 | 1.989 | 1 | 0.847 | 1.01 | 0.97 |
| Sb2–O6 | 1.990 | 1 | 0.808 | 1.01 | 0.98 |
| Sb4–O24 | 1.992 | 1 | 0.791 | 1.02 | 0.98 |
| Sb9–O2 | 1.994 | 1 | 0.840 | 1.02 | 0.98 |
| Sb7–O19 | 1.995 | 1 | 0.835 | 1.02 | 0.98 |
| Sb7–O6 | 1.999 | 1 | 0.793 | 1.02 | 0.98 |
| Sb2–O5 | 2.004 | 1 | 0.811 | 1.02 | 0.98 |
| Sb4–O10 | 2.004 | 1 | 0.816 | 1.02 | 0.98 |
| Sb1–O2 | 2.006 | 1 | 0.811 | 1.02 | 0.98 |
| Sb5–O16 | 2.008 | 1 | 0.807 | 1.02 | 0.98 |
| Sb7–O20 | 2.008 | 1 | 0.815 | 1.02 | 0.98 |
| Sb8–O26 | 2.008 | 1 | 0.817 | 1.02 | 0.98 |
| Sb2–O4 | 2.010 | 1 | 0.806 | 1.03 | 0.98 |
| Sb9–O25 | 2.010 | 1 | 0.806 | 1.03 | 0.98 |
| Sb4–O11 | 2.011 | 1 | 0.804 | 1.03 | 0.99 |
| Sb5–O17 | 2.013 | 1 | 0.804 | 1.03 | 0.99 |
| Sb1–O4 | 2.014 | 1 | 0.799 | 1.03 | 0.99 |
| Sb2–O7 | 2.014 | 1 | 0.797 | 1.03 | 0.99 |
| Sb3–O9 | 2.014 | 1 | 0.764 | 1.03 | 0.99 |
| Sb8–O22 | 2.015 | 1 | 0.804 | 1.03 | 0.99 |
| Sb4–O14 | 2.018 | 1 | 0.790 | 1.03 | 0.99 |
| Sb3–O7 | 2.019 | 1 | 0.795 | 1.03 | 0.99 |
| Sb8–O23 | 2.019 | 1 | 0.786 | 1.03 | 0.99 |
| Sb9–O1 | 2.019 | 1 | 0.794 | 1.03 | 0.99 |
| Sb3–O10 | 2.020 | 1 | 0.787 | 1.03 | 0.99 |
| Sb8–O25 | 2.020 | 1 | 0.792 | 1.03 | 0.99 |
| Sb3–O8 | 2.021 | 1 | 0.791 | 1.03 | 0.99 |
| Sb5–O13 | 2.025 | 1 | 0.782 | 1.03 | 0.99 |
| Sb7–O23 | 2.025 | 1 | 0.783 | 1.03 | 0.99 |
| Sb1–O1 | 2.034 | 1 | 0.760 | 1.04 | 1.00 |
| Sb7–O22 | 2.035 | 1 | 0.770 | 1.04 | 1.00 |
| Sb1–O5 | 2.036 | 1 | 0.756 | 1.04 | 1.00 |
| Sb6–O16 | 2.037 | 1 | 0.761 | 1.04 | 1.00 |
| Sb4–O13 | 2.039 | 1 | 0.759 | 1.04 | 1.00 |
| Sb2–O8 | 2.045 | 1 | 0.746 | 1.04 | 1.00 |
| Sb9–O26 | 2.045 | 1 | 0.746 | 1.04 | 1.00 |
| Sb5–O14 | 2.051 | 1 | 0.736 | 1.05 | 1.00 |
| Sb6–O20 | 2.052 | 1 | 0.735 | 1.05 | 1.01 |
| Ag2–O16 | 2.372 | 1 | 0.314 | 1.23 | 1.14 |
| Ag2–O4 | 2.377 | 1 | 0.310 | 1.24 | 1.14 |
| Ag2–O23 | 2.396 | 1 | 0.296 | 1.25 | 1.15 |
| Ag2–O8 | 2.398 | 1 | 0.295 | 1.25 | 1.15 |
| Ag1–O1 | 2.419 | 1 | 0.286 | 1.26 | 1.16 |
| Ag1–O13 | 2.465 | 1 | 0.261 | 1.28 | 1.18 |
| Ag1–O5 | 2.479 | 1 | 0.247 | 1.29 | 1.19 |
| Ag1–O20 | 2.490 | 1 | 0.241 | 1.29 | 1.20 |
| Tl2–Ag1 | 2.905 | 1 | 0.217 | 1.48 | 1.42 |
| Li1–O6 | 1.848 | 1 | 0.272 | 0.70 | 1.15 |
| Li1–O9 | 1.860 | 1 | 0.263 | 0.71 | 1.15 |
| Li2–O24 | 1.879 | 1 | 0.250 | 0.70 | 1.18 |
| Li2–O27 | 1.887 | 1 | 0.244 | 0.70 | 1.19 |
| Li2–O14 | 1.960 | 1 | 0.204 | 0.73 | 1.23 |
| Li2–O26 | 1.989 | 1 | 0.189 | 0.74 | 1.25 |
| Li1–O7 | 2.067 | 1 | 0.153 | 0.76 | 1.30 |
| Li1–O22 | 2.120 | 1 | 0.135 | 0.78 | 1.34 |
| Ag1–Ag2 | 2.912 | 1 | 0.181 | 1.46 | 1.46 |
| Rb1–O7 | 2.757 | 1 | 0.137 | 1.46 | 1.30 |
| Rb1–O19 | 2.779 | 1 | 0.130 | 1.47 | 1.31 |
| Rb2–O4 | 2.803 | 1 | 0.130 | 1.49 | 1.32 |
| Rb2–O11 | 2.804 | 1 | 0.130 | 1.49 | 1.32 |
| Rb3–O17 | 2.824 | 1 | 0.122 | 1.50 | 1.33 |
| Rb1–O11 | 2.825 | 1 | 0.118 | 1.50 | 1.33 |
| Rb2–O3 | 2.839 | 1 | 0.122 | 1.50 | 1.33 |
| Rb2–O19 | 2.863 | 1 | 0.115 | 1.52 | 1.35 |
| Rb3–O15 | 2.866 | 1 | 0.117 | 1.49 | 1.38 |
| Rb3–O25 | 2.868 | 1 | 0.108 | 1.52 | 1.35 |
| Rb1–O26 | 2.878 | 1 | 0.106 | 1.53 | 1.35 |
| Rb2–O23 | 2.885 | 1 | 0.109 | 1.53 | 1.36 |
| Rb3–O5 | 2.915 | 1 | 0.102 | 1.54 | 1.37 |
| Rb3–O10 | 2.928 | 1 | 0.097 | 1.55 | 1.38 |
| Rb3–O13 | 2.949 | 1 | 0.092 | 1.56 | 1.39 |
| Rb2–O21 | 2.960 | 1 | 0.094 | 1.54 | 1.42 |
| Rb1–O2 | 2.983 | 1 | 0.088 | 1.58 | 1.40 |
| Rb1–O14 | 2.984 | 1 | 0.088 | 1.58 | 1.40 |
| Rb2–O24 | 2.990 | 1 | 0.090 | 1.55 | 1.44 |
| Rb3–O22 | 3.067 | 1 | 0.072 | 1.63 | 1.44 |
| Rb1–O10 | 3.083 | 1 | 0.069 | 1.63 | 1.45 |
| Rb2–O6 | 3.123 | 1 | 0.067 | 1.62 | 1.50 |
| Rb3–O14 | 3.269 | 1 | 0.049 | 1.70 | 1.57 |
| Rb1–O22 | 3.271 | 1 | 0.047 | 1.70 | 1.57 |
| Rb3–Tl1 | 3.619 | 1 | 0.046 | 1.74 | 1.88 |
| Rb2–Tl1 | 3.623 | 1 | 0.044 | 1.74 | 1.88 |
| Rb1–Rb3 | 3.523 | 1 | 0.038 | 1.76 | 1.76 |
| Rb2–Li2 | 3.435 | 1 | 0.029 | 1.96 | 1.48 |
| Rb1–Ag2 | 4.324 | 1 | 0.010 | 2.12 | 2.21 |

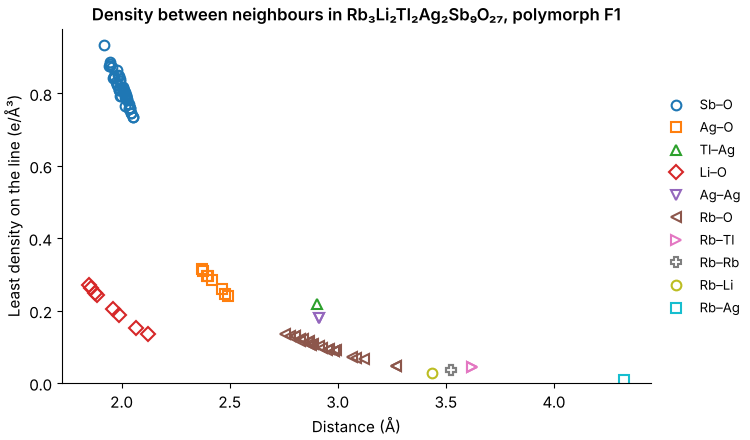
Ordering F1-1 (P1). The least electron density on the straight line between each pair of neighbours, against their distance.

This is the density in e/Å³ along the densest contact of each pair of elements, against the share of the way from the first atom to the second.

| Share | Sb–O, 1.92 Å | Ag–O, 2.37 Å | Tl–Ag, 2.90 Å | Li–O, 1.85 Å | Ag–Ag, 2.91 Å | Rb–O, 2.76 Å | Rb–Tl, 3.62 Å | Rb–Rb, 3.52 Å | Rb–Li, 3.43 Å | Rb–Ag, 4.32 Å |
| --- | --- | --- | --- | --- | --- | --- | --- | --- | --- | --- |
| 0.15 | 39.4 | 20.1 | 19.9 | 4.74 | 14.4 | 11.2 | 3.73 | 4.03 | 4.38 | 2.43 |
| 0.20 | 25.9 | 12.8 | 8.32 | 1.91 | 6.96 | 3.56 | 1.87 | 2 | 2.12 | 1.09 |
| 0.25 | 14.7 | 6.72 | 3.35 | 0.829 | 2.87 | 2.1 | 0.931 | 1.03 | 1.13 | 0.424 |
| 0.30 | 7.08 | 3.17 | 1.44 | 0.419 | 1.22 | 1.26 | 0.421 | 0.486 | 0.55 | 0.152 |
| 0.35 | 3.35 | 1.5 | 0.705 | 0.285 | 0.57 | 0.711 | 0.184 | 0.218 | 0.254 | 0.0542 |
| 0.40 | 1.75 | 0.758 | 0.398 | 0.282 | 0.309 | 0.387 | 0.0854 | 0.0988 | 0.118 | 0.021 |
| 0.45 | 1.12 | 0.437 | 0.265 | 0.356 | 0.207 | 0.219 | 0.0504 | 0.0503 | 0.0594 | 0.0111 |
| 0.50 | 0.938 | 0.324 | 0.219 | 0.497 | 0.181 | 0.147 | 0.0474 | 0.0376 | 0.0367 | 0.00973 |
| 0.55 | 0.981 | 0.33 | 0.237 | 0.726 | 0.214 | 0.142 | 0.0681 | 0.0501 | 0.0295 | 0.014 |
| 0.60 | 1.21 | 0.434 | 0.335 | 1.09 | 0.324 | 0.199 | 0.12 | 0.0983 | 0.0295 | 0.0269 |
| 0.65 | 1.63 | 0.672 | 0.596 | 1.66 | 0.593 | 0.338 | 0.236 | 0.217 | 0.0321 | 0.0591 |
| 0.70 | 2.28 | 1.14 | 1.25 | 2.52 | 1.25 | 0.631 | 0.502 | 0.485 | 0.0375 | 0.145 |
| 0.75 | 3.25 | 1.98 | 2.9 | 3.77 | 2.89 | 1.24 | 1.21 | 1.03 | 0.0523 | 0.394 |
| 0.80 | 4.55 | 3.4 | 7.01 | 5.46 | 6.95 | 2.4 | 3.41 | 2 | 0.123 | 1.27 |
| 0.85 | 6.19 | 5.5 | 14.4 | 7.59 | 14.3 | 4.47 | 10.5 | 4.03 | 0.498 | 4.68 |

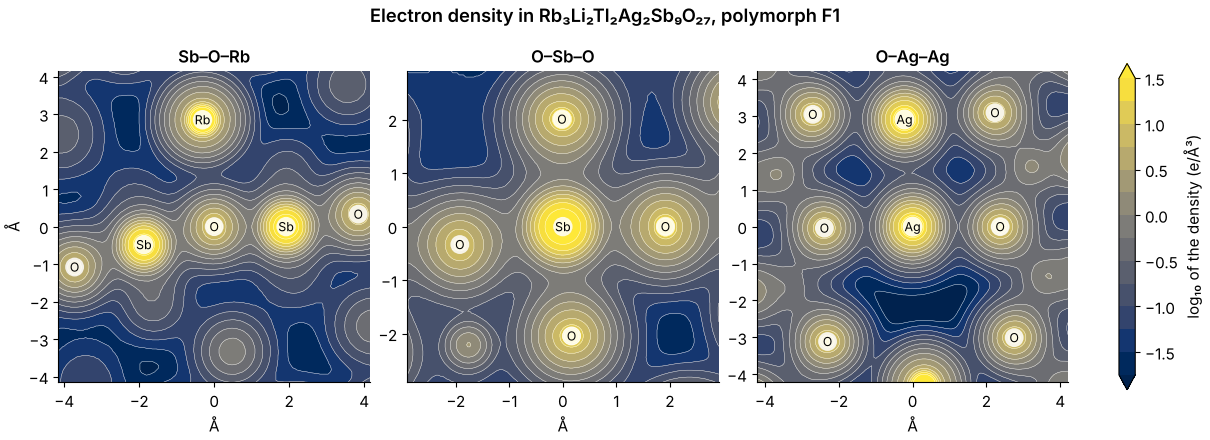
Ordering F1-1 (P1). The density of all electrons in planes through Sb–O–Rb, O–Sb–O and O–Ag–Ag, with contours a quarter of a decade apart. Atoms within 0.35 Å of a plane are labelled.

The electron localisation function, ELF, is near 1 where electrons pair, 0.5 in a uniform gas, and near 0 between closed shells. It was found from the smooth valence orbitals on a grid of 48×50×64 points, so it is only qualitative near a nucleus, and means nothing inside the cores. These are its values along the same lines.

| Share | Sb–O | Ag–O | Tl–Ag | Li–O | Ag–Ag | Rb–O | Rb–Tl | Rb–Rb | Rb–Li | Rb–Ag |
| --- | --- | --- | --- | --- | --- | --- | --- | --- | --- | --- |
| 0.25 | 0.04 | 0.61 | 0.20 | 0.45 | 0.53 | 0.89 | 0.88 | 0.88 | 0.88 | 0.82 |
| 0.30 | 0.11 | 0.54 | 0.33 | 0.10 | 0.41 | 0.88 | 0.80 | 0.82 | 0.83 | 0.62 |
| 0.35 | 0.19 | 0.41 | 0.39 | 0.02 | 0.28 | 0.83 | 0.55 | 0.66 | 0.67 | 0.24 |
| 0.40 | 0.26 | 0.24 | 0.33 | 0.12 | 0.19 | 0.62 | 0.14 | 0.28 | 0.35 | 0.03 |
| 0.45 | 0.30 | 0.12 | 0.23 | 0.33 | 0.12 | 0.24 | 0.03 | 0.04 | 0.09 | 0.00 |
| 0.50 | 0.36 | 0.09 | 0.16 | 0.60 | 0.10 | 0.06 | 0.03 | 0.01 | 0.02 | 0.00 |
| 0.55 | 0.48 | 0.14 | 0.15 | 0.81 | 0.14 | 0.05 | 0.13 | 0.03 | 0.02 | 0.02 |
| 0.60 | 0.65 | 0.38 | 0.20 | 0.87 | 0.23 | 0.22 | 0.33 | 0.28 | 0.04 | 0.06 |
| 0.65 | 0.76 | 0.69 | 0.29 | 0.87 | 0.32 | 0.58 | 0.38 | 0.66 | 0.04 | 0.13 |
| 0.70 | 0.78 | 0.84 | 0.41 | 0.87 | 0.42 | 0.80 | 0.41 | 0.82 | 0.02 | 0.19 |
| 0.75 | 0.76 | 0.87 | 0.53 | 0.85 | 0.53 | 0.86 | 0.36 | 0.88 | 0.03 | 0.29 |

| Pair | Mean ELF where the density is least |
| --- | --- |
| Sb–O | 0.39 |
| Ag–O | 0.09 |
| Tl–Ag | 0.15 |
| Li–O | 0.04 |
| Ag–Ag | 0.10 |
| Rb–O | 0.03 |
| Rb–Tl | 0.02 |
| Rb–Rb | 0.01 |
| Rb–Li | 0.02 |
| Rb–Ag | 0.00 |

Its maxima above 0.6 that lie over 0.45 Å from every nucleus mark bonding pairs, lone pairs, or the closed outer shell of an anion or a cation. One this close to a heavy atom can lie inside its core. In a void with almost no density the function is unreliable. Those over 0.5 Å beyond the nearest atom's covalent radius aren't listed. This is the highest beside each site.

| Nearest site | ELF | Fractional position | Distance (Å) | Next nearest | Its distance (Å) |
| --- | --- | --- | --- | --- | --- |
| Rb1 | 0.90 | 0.458 0.620 0.562 | 0.79 | O19 | 2.42 |
| Rb3 | 0.90 | 0.771 0.440 0.172 | 0.78 | O17 | 2.39 |
| Rb2 | 0.90 | 0.375 0.140 0.750 | 0.75 | O4 | 2.26 |
| O4 | 0.89 | 0.417 0.920 0.812 | 0.61 | Sb2 | 2.21 |
| O13 | 0.89 | 0.042 0.500 0.172 | 0.63 | Sb5 | 2.34 |
| O23 | 0.89 | 0.083 0.080 0.688 | 0.61 | Sb7 | 2.20 |
| O25 | 0.89 | 0.979 0.200 0.266 | 0.60 | Sb8 | 2.26 |
| O14 | 0.89 | 0.417 0.460 0.344 | 0.63 | Sb4 | 2.29 |
| O22 | 0.89 | 0.771 0.300 0.484 | 0.61 | Sb8 | 2.27 |
| O5 | 0.89 | 0.729 0.700 0.031 | 0.59 | Sb2 | 2.15 |
| O26 | 0.89 | 0.292 0.880 0.484 | 0.62 | Sb8 | 2.36 |
| O1 | 0.89 | 0.188 0.060 0.031 | 0.58 | Sb1 | 2.23 |
| O10 | 0.89 | 0.833 0.560 0.422 | 0.60 | Sb4 | 2.30 |
| O17 | 0.89 | 0.646 0.320 0.125 | 0.63 | Sb6 | 2.21 |
| O7 | 0.89 | 0.625 0.700 0.625 | 0.57 | Rb1 | 2.23 |
| O19 | 0.89 | 0.521 0.320 0.719 | 0.59 | Sb7 | 2.23 |
| O11 | 0.89 | 0.188 0.480 0.594 | 0.59 | Sb3 | 2.19 |
| O16 | 0.89 | 0.292 0.420 0.938 | 0.54 | Sb6 | 2.20 |
| O2 | 0.89 | 0.479 0.780 0.250 | 0.64 | Sb1 | 2.19 |
| O20 | 0.88 | 0.875 0.180 0.922 | 0.65 | Tl1 | 2.14 |
| O8 | 0.88 | 0.958 0.600 0.828 | 0.59 | Tl1 | 2.15 |
| O24 | 0.88 | 0.188 0.240 0.438 | 0.63 | Li2 | 1.25 |
| O21 | 0.88 | 0.000 0.340 0.688 | 0.65 | Sb7 | 2.20 |
| O3 | 0.88 | 0.396 0.160 0.969 | 0.59 | Sb6 | 2.09 |
| O9 | 0.88 | 0.833 0.920 0.531 | 0.65 | Li1 | 1.21 |
| O6 | 0.88 | 0.625 0.040 0.750 | 0.57 | Sb7 | 2.11 |
| O18 | 0.88 | 0.667 0.520 0.953 | 0.55 | Sb2 | 2.03 |
| O15 | 0.87 | 0.396 0.660 0.156 | 0.59 | Sb1 | 2.00 |
| O12 | 0.87 | 0.083 0.800 0.344 | 0.64 | Sb9 | 2.07 |
| O27 | 0.87 | 0.271 0.220 0.266 | 0.61 | Li2 | 1.39 |
| Ag1 | 0.63 | 0.021 0.780 0.047 | 0.53 | O13 | 2.02 |
| Ag2 | 0.63 | 0.250 0.760 0.812 | 0.50 | O4 | 1.93 |

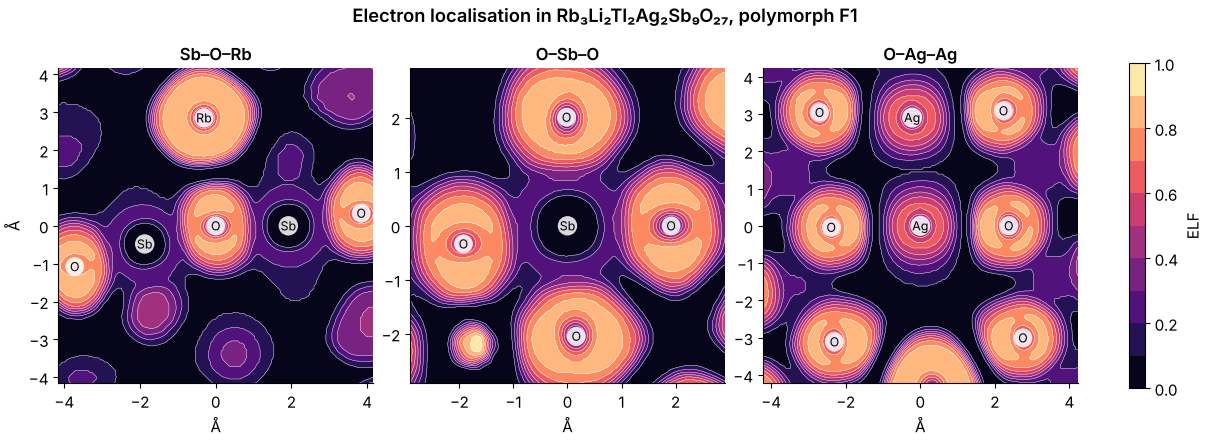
Ordering F1-1 (P1). The electron localisation function of the valence electrons in planes through Sb–O–Rb, O–Sb–O and O–Ag–Ag. Atoms within 0.35 Å of a plane are labelled, and values inside their cores mean nothing. Any specks or ragged edges where the density is low are numerical noise.

VASP averages an electron's electrostatic energy in the smooth density over a small sphere round each nucleus. Between atoms of one element, a lower energy tends to bind the core electrons more tightly. It isn't a core level, which also feels exchange and correlation, and the true shape of the atom's own shells inside its sphere. So calculated core levels can split by more or less. These are VASP's values in eV, with the atoms in order of atomic number.

```
 average (electrostatic) potential at core
       1 -40.0944       2 -39.8824       3-119.9014       4-119.6814       5-119.1424
       6-119.8384       7-119.8502       8-119.4034       9-119.8278      10-119.9889
      11-119.5909      12-119.7834      13-119.6722      14-119.4117      15-119.9569
      16-119.7742      17-119.1026      18-119.9061      19-119.6027      20-119.3355
      21-119.6222      22-119.8670      23-119.4419      24-119.8437      25-119.9713
      26-119.5075      27-119.7587      28-119.8394      29-119.3044      30 -55.6391
      31 -55.5338      32 -55.7181      33 -94.0357      34 -93.7456      35 -88.8626
      36 -88.9518      37 -89.0147      38 -89.0325      39 -88.9189      40 -88.8701
      41 -88.9848      42 -89.0446      43 -88.9713      44 -53.6324      45 -53.9148
```

| Site | Energy at the core (eV) | Below the element's mean (eV) | Madelung potential of the Bader charges (V) | Of the nominal charges (V) |
| --- | --- | --- | --- | --- |
| Rb1 | -55.639 | +0.01 | -9.71 | -13.45 |
| Rb2 | -55.534 | -0.10 | -9.26 | -12.81 |
| Rb3 | -55.718 | +0.09 | -9.13 | -12.66 |
| Li1 | -40.094 | +0.11 | -11.43 | -14.95 |
| Li2 | -39.882 | -0.11 | -11.40 | -14.75 |
| Tl1 | -53.632 | -0.14 | -8.93 | -12.60 |
| Tl2 | -53.915 | +0.14 | -8.48 | -12.37 |
| Ag1 | -94.036 | +0.15 | -8.39 | -13.09 |
| Ag2 | -93.746 | -0.15 | -9.56 | -14.51 |
| Sb1 | -88.863 | -0.10 | -30.76 | -49.21 |
| Sb2 | -88.952 | -0.01 | -30.52 | -48.98 |
| Sb3 | -89.015 | +0.05 | -30.45 | -48.91 |
| Sb4 | -89.032 | +0.07 | -30.26 | -48.62 |
| Sb5 | -88.919 | -0.04 | -30.58 | -48.97 |
| Sb6 | -88.870 | -0.09 | -30.77 | -49.48 |
| Sb7 | -88.985 | +0.02 | -30.26 | -48.80 |
| Sb8 | -89.045 | +0.08 | -30.12 | -48.51 |
| Sb9 | -88.971 | +0.01 | -30.47 | -48.85 |
| O1 | -119.901 | +0.24 | +15.24 | +25.30 |
| O2 | -119.681 | +0.02 | +15.78 | +25.49 |
| O3 | -119.142 | -0.52 | +16.55 | +26.90 |
| O4 | -119.838 | +0.17 | +15.38 | +25.29 |
| O5 | -119.850 | +0.19 | +15.54 | +25.55 |
| O6 | -119.403 | -0.26 | +17.69 | +27.41 |
| O7 | -119.828 | +0.16 | +16.39 | +25.56 |
| O8 | -119.989 | +0.32 | +15.26 | +25.31 |
| O9 | -119.591 | -0.07 | +17.57 | +27.46 |
| O10 | -119.783 | +0.12 | +15.76 | +25.50 |
| O11 | -119.672 | +0.01 | +15.53 | +25.35 |
| O12 | -119.412 | -0.25 | +16.80 | +27.59 |
| O13 | -119.957 | +0.29 | +15.64 | +25.83 |
| O14 | -119.774 | +0.11 | +16.61 | +25.41 |
| O15 | -119.103 | -0.56 | +16.98 | +27.51 |
| O16 | -119.906 | +0.24 | +15.22 | +25.26 |
| O17 | -119.603 | -0.06 | +15.45 | +25.02 |
| O18 | -119.335 | -0.33 | +16.11 | +26.36 |
| O19 | -119.622 | -0.04 | +15.47 | +25.22 |
| O20 | -119.867 | +0.20 | +15.02 | +25.02 |
| O21 | -119.442 | -0.22 | +16.06 | +26.32 |
| O22 | -119.844 | +0.18 | +16.30 | +25.49 |
| O23 | -119.971 | +0.31 | +15.37 | +25.60 |
| O24 | -119.507 | -0.16 | +17.97 | +27.86 |
| O25 | -119.759 | +0.09 | +15.66 | +25.43 |
| O26 | -119.839 | +0.18 | +16.50 | +25.69 |
| O27 | -119.304 | -0.36 | +18.23 | +28.21 |

The Madelung potentials are Ewald sums over point charges at the other nuclei. A higher one binds electrons more tightly, but it leaves out the atom's own charge and the shapes of its neighbours, so it need not follow small shifts. Their energy, E = ½ Σ qV, is -16.20 eV per atom with the Bader charges and -41.43 with the nominal ones.

### Ordering F1-12 (P1)

The cell has 45 atoms, and these vectors in Å, which fix the axes x, y and z and all fractional coordinates: a₁ = (8.2196, -0.0047, -0.0083); a₂ = (2.2722, 7.8890, -0.0196); a₃ = (3.0967, -0.0004, 9.8897). The density is that of r²SCAN+rVV10 in VASP at 600 eV, on a 3×2×2 mesh of k-points, and is tabulated on a grid of 144×144×180 points.

```
       N       E                     dE             d eps       ncg     rms          rms(c)
DAV:   1    -0.650591194115E+03   -0.65059E+03   -0.11843E+01  7600   0.811E+01    0.155E+01
DAV:   2    -0.650312566323E+03    0.27863E+00   -0.41473E+00  7624   0.228E+01    0.137E+01
DAV:   3    -0.649976258889E+03    0.33631E+00   -0.99343E-01  7536   0.177E+01    0.130E+00
DAV:   4    -0.650017533337E+03   -0.41274E-01   -0.65568E-01  7536   0.829E+00    0.299E+00
DAV:   5    -0.650022461375E+03   -0.49280E-02   -0.11548E-01  7664   0.343E+00    0.370E+00
DAV:   6    -0.650024990009E+03   -0.25286E-02   -0.39183E-02  7576   0.179E+00    0.382E+00
DAV:   7    -0.650026860362E+03   -0.18704E-02   -0.14422E-02  7680   0.104E+00    0.380E+00
DAV:   8    -0.650032550492E+03   -0.56901E-02   -0.15926E-02  7664   0.127E+00    0.914E+00
DAV:   9    -0.650039875510E+03   -0.73250E-02   -0.14024E-01  7232   0.527E+00    0.156E+01
DAV:  10    -0.650026366408E+03    0.13509E-01   -0.49247E-02  7544   0.299E+00    0.616E+00
DAV:  11    -0.650020925765E+03    0.54406E-02   -0.16673E-02  7472   0.205E+00    0.528E-01
DAV:  12    -0.650021617784E+03   -0.69202E-03   -0.98415E-03  7680   0.861E-01    0.468E-01
DAV:  13    -0.650021758899E+03   -0.14111E-03   -0.16852E-03  7680   0.323E-01    0.625E-01
DAV:  14    -0.650021888924E+03   -0.13003E-03   -0.83204E-04  7680   0.290E-01    0.159E+00
DAV:  15    -0.650021726799E+03    0.16212E-03   -0.69452E-04  7624   0.252E-01    0.121E+00
DAV:  16    -0.650021666412E+03    0.60387E-04   -0.46413E-04  6472   0.194E-01    0.964E-01
DAV:  17    -0.650021667756E+03   -0.13435E-05   -0.36523E-04  6872   0.155E-01    0.381E-01
DAV:  18    -0.650021682929E+03   -0.15174E-04   -0.17293E-04  5112   0.103E-01    0.247E-01
DAV:  19    -0.650021690885E+03   -0.79558E-05   -0.94153E-05  4248   0.976E-02
   1 F= -.65002169E+03 E0= -.65002169E+03  d E =-.171272-123
```

This is critic2's table, with the atoms in order of atomic number. Volumes are in bohr³, each of 0.14818 Å³. The last column has the valence electrons in each basin, and the columns cp, ncp and mult, which label the sites, aren't used. Nor are Pop and Lap, the sums of the whole density and its Laplacian, which the cusps spoil.

```
* Integrated atomic properties
# Integrable properties 1 to 4
# Id   cp   ncp   Name  Z   mult     Volume            Pop             Lap          electrons
  1    1    1      Li   3   --   2.79993071E+01  2.09251555E+00 -5.78587461E-01  2.09246861E+00
  2    2    2      Li   3   --   1.92677922E+01  2.12421735E+00  1.27314093E+00  2.12439451E+00
  3    3    3      O    8   --   9.98232178E+01  9.27249362E+00  1.41240271E+00  7.26716335E+00
  4    4    4      O    8   --   1.00540456E+02  9.26113815E+00  6.62817620E-01  7.25915803E+00
  5    5    5      O    8   --   8.90168834E+01  9.30093387E+00 -4.28359516E-02  7.31823997E+00
  6    6    6      O    8   --   9.17690594E+01  9.25177642E+00 -2.50353918E+00  7.25542880E+00
  7    7    7      O    8   --   1.08272612E+02  9.24217660E+00  1.67476041E-01  7.23650503E+00
  8    8    8      O    8   --   8.67937303E+01  9.34707641E+00 -1.10132487E+01  7.27481446E+00
  9    9    9      O    8   --   9.30677630E+01  9.28125746E+00  1.88543557E+00  7.26303552E+00
  10   10   10     O    8   --   1.05353156E+02  9.22523914E+00  1.90938503E+00  7.23190041E+00
  11   11   11     O    8   --   8.73848043E+01  9.31102207E+00  5.79570782E-01  7.27818164E+00
  12   12   12     O    8   --   1.01884709E+02  9.27471365E+00  8.09865247E-01  7.25690783E+00
  13   13   13     O    8   --   9.62206586E+01  9.27577525E+00 -1.13533702E+01  7.26304740E+00
  14   14   14     O    8   --   9.12600655E+01  9.34951663E+00 -1.77755824E-01  7.33255031E+00
  15   15   15     O    8   --   1.05649337E+02  9.33665231E+00  1.51563679E+00  7.27380135E+00
  16   16   16     O    8   --   1.00433889E+02  9.31397760E+00  1.66519353E+00  7.29273917E+00
  17   17   17     O    8   --   9.99350816E+01  9.34390923E+00 -1.18357509E+00  7.33572466E+00
  18   18   18     O    8   --   9.54708212E+01  9.24073878E+00  2.94100489E+00  7.24721430E+00
  19   19   19     O    8   --   9.73945392E+01  9.28499081E+00  3.31513173E+00  7.24326129E+00
  20   20   20     O    8   --   8.44395315E+01  9.26914924E+00 -6.85254714E-01  7.27690550E+00
  21   21   21     O    8   --   9.78074562E+01  9.24736760E+00 -5.02568652E+00  7.25749656E+00
  22   22   22     O    8   --   1.09661285E+02  9.25076385E+00  4.15131361E-02  7.23755091E+00
  23   23   23     O    8   --   8.28023401E+01  9.25746263E+00 -1.60711600E-02  7.27305141E+00
  24   24   24     O    8   --   9.53603309E+01  9.23174932E+00  8.46017147E+00  7.25253559E+00
  25   25   25     O    8   --   1.03304210E+02  9.25363848E+00  6.08755477E+00  7.25210993E+00
  26   26   26     O    8   --   8.72796394E+01  9.32291563E+00 -1.74832423E+00  7.33520707E+00
  27   27   27     O    8   --   9.44066497E+01  9.22274833E+00  1.11237061E+00  7.23493512E+00
  28   28   28     O    8   --   1.01914246E+02  9.30368260E+00  2.55354398E+00  7.29152482E+00
  29   29   29     O    8   --   9.12148211E+01  9.35310376E+00 -2.35673460E+00  7.34588507E+00
  30   30   30     Rb   37  --   1.60015602E+02  3.54531384E+01 -5.51242931E-01  8.13826944E+00
  31   31   31     Rb   37  --   1.60720262E+02  3.47864398E+01  1.06137078E+01  8.12337240E+00
  32   32   32     Rb   37  --   1.66441718E+02  3.53591707E+01 -1.76722292E+00  8.11648661E+00
  33   33   33     Ag   47  --   1.26178710E+02  4.55545013E+01 -5.48875459E-01  1.83335012E+01
  34   34   34     Ag   47  --   1.45401455E+02  4.46934052E+01 -1.67716113E-01  1.83107994E+01
  35   35   35     Sb   51  --   6.25531395E+01  4.73512159E+01  2.39849391E+00  1.19664078E+01
  36   36   36     Sb   51  --   6.32193864E+01  4.65018981E+01 -5.86298562E-01  1.19781124E+01
  37   37   37     Sb   51  --   6.24903548E+01  4.66638071E+01 -1.56872505E+00  1.19965056E+01
  38   38   38     Sb   51  --   6.27948127E+01  4.63081527E+01 -1.12006606E+00  1.19864912E+01
  39   39   39     Sb   51  --   6.18898204E+01  4.67201899E+01 -2.62342742E+00  1.19648970E+01
  40   40   40     Sb   51  --   6.21156192E+01  4.65462054E+01 -2.36534664E+00  1.19747822E+01
  41   41   41     Sb   51  --   6.31890414E+01  6.33612266E+01  2.14177420E+00  1.19830192E+01
  42   42   42     Sb   51  --   6.25691261E+01  4.64175949E+01 -2.51247832E+00  1.19903897E+01
  43   43   43     Sb   51  --   6.25243587E+01  4.68662384E+01 -2.10900075E+00  1.19812621E+01
  44   44   44     Tl   81  --   1.86839219E+02  8.86983017E+01 -4.08721185E-01  1.43190416E+01
  45   45   45     Tl   81  --   1.75081141E+02  1.13297353E+02  1.46791422E+00  1.42329242E+01
------------------------------------------------------------------------------------------------
  Sum                            4.32975216E+03  1.08942154E+03 -9.57323110E-12  3.98000001E+02
```

critic2 took 12.5 s, reading the grids included, with 16 threads (AMD EPYC).

The basins hold 398.000 of the cell's 398 valence electrons, and fill 641.60 of its 641.60 Å³. An atom's charge is the valence count that the calculation gives it, less the electrons N in its basin. Its radius is that of a sphere of the basin's volume.

| Site | Atoms | Fractional position | Valence | N | Charge (e) | Volume (Å³) | Radius (Å) |
| --- | --- | --- | --- | --- | --- | --- | --- |
| Rb1 | 1 | 0.049 0.257 0.769 | 9 | 8.138 | +0.862 | 23.71 | 1.78 |
| Rb2 | 1 | 0.288 0.719 0.267 | 9 | 8.123 | +0.877 | 23.82 | 1.78 |
| Rb3 | 1 | 0.430 0.469 0.528 | 9 | 8.117 | +0.883 | 24.66 | 1.81 |
| Li1 | 1 | 0.202 0.901 0.918 | 3 | 2.092 | +0.908 | 4.15 | 1.00 |
| Li2 | 1 | 0.816 0.681 0.598 | 3 | 2.124 | +0.876 | 2.86 | 0.88 |
| Tl1 | 1 | 0.953 0.409 0.460 | 15 | 14.319 | +0.681 | 27.69 | 1.88 |
| Tl2 | 1 | 0.779 0.730 0.278 | 15 | 14.233 | +0.767 | 25.94 | 1.84 |
| Ag1 | 1 | 0.675 0.957 0.065 | 19 | 18.334 | +0.666 | 18.70 | 1.65 |
| Ag2 | 1 | 0.573 0.170 0.854 | 19 | 18.311 | +0.689 | 21.55 | 1.73 |
| Sb1 | 1 | 0.130 0.555 0.961 | 15 | 11.966 | +3.034 | 9.27 | 1.30 |
| Sb2 | 1 | 0.258 0.296 0.157 | 15 | 11.978 | +3.022 | 9.37 | 1.31 |
| Sb3 | 1 | 0.362 0.089 0.391 | 15 | 11.996 | +3.004 | 9.26 | 1.30 |
| Sb4 | 1 | 0.456 0.899 0.631 | 15 | 11.986 | +3.014 | 9.31 | 1.30 |
| Sb5 | 1 | 0.570 0.671 0.857 | 15 | 11.965 | +3.035 | 9.17 | 1.30 |
| Sb6 | 1 | 0.698 0.416 0.055 | 15 | 11.975 | +3.025 | 9.20 | 1.30 |
| Sb7 | 1 | 0.811 0.181 0.267 | 15 | 11.983 | +3.017 | 9.36 | 1.31 |
| Sb8 | 1 | 0.906 0.998 0.512 | 15 | 11.990 | +3.010 | 9.27 | 1.30 |
| Sb9 | 1 | 0.010 0.797 0.749 | 15 | 11.981 | +3.019 | 9.27 | 1.30 |
| O1 | 1 | 0.982 0.804 0.949 | 6 | 7.267 | -1.267 | 14.79 | 1.52 |
| O2 | 1 | 0.159 0.563 0.764 | 6 | 7.259 | -1.259 | 14.90 | 1.53 |
| O3 | 1 | 0.916 0.483 0.003 | 6 | 7.318 | -1.318 | 13.19 | 1.47 |
| O4 | 1 | 0.134 0.542 0.152 | 6 | 7.255 | -1.255 | 13.60 | 1.48 |
| O5 | 1 | 0.259 0.305 0.963 | 6 | 7.237 | -1.237 | 16.04 | 1.56 |
| O6 | 1 | 0.014 0.278 0.245 | 6 | 7.275 | -1.275 | 12.86 | 1.45 |
| O7 | 1 | 0.278 0.331 0.344 | 6 | 7.263 | -1.263 | 13.79 | 1.49 |
| O8 | 1 | 0.348 0.050 0.203 | 6 | 7.232 | -1.232 | 15.61 | 1.55 |
| O9 | 1 | 0.104 0.106 0.483 | 6 | 7.278 | -1.278 | 12.95 | 1.46 |
| O10 | 1 | 0.382 0.137 0.572 | 6 | 7.257 | -1.257 | 15.10 | 1.53 |
| O11 | 1 | 0.431 0.849 0.451 | 6 | 7.263 | -1.263 | 14.26 | 1.50 |
| O12 | 1 | 0.206 0.903 0.728 | 6 | 7.333 | -1.333 | 13.52 | 1.48 |
| O13 | 1 | 0.466 0.924 0.823 | 6 | 7.274 | -1.274 | 15.66 | 1.55 |
| O14 | 1 | 0.561 0.655 0.667 | 6 | 7.293 | -1.293 | 14.88 | 1.53 |
| O15 | 1 | 0.322 0.667 0.933 | 6 | 7.336 | -1.336 | 14.81 | 1.52 |
| O16 | 1 | 0.579 0.667 0.046 | 6 | 7.247 | -1.247 | 14.15 | 1.50 |
| O17 | 1 | 0.687 0.423 0.862 | 6 | 7.243 | -1.243 | 14.43 | 1.51 |
| O18 | 1 | 0.502 0.309 0.082 | 6 | 7.277 | -1.277 | 12.51 | 1.44 |
| O19 | 1 | 0.663 0.417 0.252 | 6 | 7.258 | -1.258 | 14.49 | 1.51 |
| O20 | 1 | 0.848 0.173 0.069 | 6 | 7.238 | -1.238 | 16.25 | 1.57 |
| O21 | 1 | 0.616 0.071 0.298 | 6 | 7.273 | -1.273 | 12.27 | 1.43 |
| O22 | 1 | 0.759 0.219 0.469 | 6 | 7.253 | -1.253 | 14.13 | 1.50 |
| O23 | 1 | 0.957 0.957 0.313 | 6 | 7.252 | -1.252 | 15.31 | 1.54 |
| O24 | 1 | 0.709 0.891 0.541 | 6 | 7.335 | -1.335 | 12.93 | 1.46 |
| O25 | 1 | 0.858 0.027 0.714 | 6 | 7.235 | -1.235 | 13.99 | 1.49 |
| O26 | 1 | 0.048 0.769 0.550 | 6 | 7.292 | -1.292 | 15.10 | 1.53 |
| O27 | 1 | 0.808 0.701 0.776 | 6 | 7.346 | -1.346 | 13.52 | 1.48 |

For an error bar the charges were found again in r²SCAN with lighter settings: 500 eV, a 2×2×1 mesh, a grid of 120×120×144 points and no rVV10.

```
* Integrated atomic properties
# Integrable properties 1 to 4
# Id   cp   ncp   Name  Z   mult     Volume            Pop             Lap          electrons
  1    1    1      Li   3   --   2.82483444E+01  2.09303896E+00 -3.03549631E-01  2.09261850E+00
  2    2    2      Li   3   --   1.93721423E+01  2.12576256E+00  1.05193115E-01  2.12458890E+00
  3    3    3      O    8   --   9.96918977E+01  9.22158765E+00  3.78817351E+00  7.26695633E+00
  4    4    4      O    8   --   1.00396693E+02  9.27147641E+00 -3.81852383E-01  7.25881731E+00
  5    5    5      O    8   --   8.90909205E+01  9.32448098E+00 -1.29897710E+00  7.31974354E+00
  6    6    6      O    8   --   9.16434640E+01  9.36570134E+00  2.24221105E+00  7.25503721E+00
  7    7    7      O    8   --   1.08245381E+02  9.19926992E+00  5.66397125E-01  7.23695381E+00
  8    8    8      O    8   --   8.67632360E+01  9.25122729E+00  1.40053225E+00  7.27521316E+00
  9    9    9      O    8   --   9.30876309E+01  9.22562319E+00  1.22124741E+00  7.26387235E+00
  10   10   10     O    8   --   1.05355063E+02  9.27639807E+00  1.28532028E+00  7.23232538E+00
  11   11   11     O    8   --   8.74068220E+01  9.24436768E+00  5.97742173E-01  7.28027403E+00
  12   12   12     O    8   --   1.01779351E+02  9.22642518E+00 -7.44000684E-01  7.25686170E+00
  13   13   13     O    8   --   9.62081436E+01  9.30517410E+00 -4.17870847E+00  7.26354687E+00
  14   14   14     O    8   --   9.12574324E+01  9.32194976E+00  1.89602899E+00  7.33365077E+00
  15   15   15     O    8   --   1.05688591E+02  9.26191614E+00  2.79959927E+00  7.27447821E+00
  16   16   16     O    8   --   1.00389213E+02  9.28902564E+00  2.44644950E+00  7.29339788E+00
  17   17   17     O    8   --   9.99271896E+01  9.33077909E+00 -8.16947109E-02  7.33766480E+00
  18   18   18     O    8   --   9.54000518E+01  9.22797028E+00  4.22368334E+00  7.24673147E+00
  19   19   19     O    8   --   9.73556554E+01  9.22726575E+00  2.20067864E+00  7.24332740E+00
  20   20   20     O    8   --   8.44140770E+01  9.35469905E+00  1.18066917E-01  7.27749073E+00
  21   21   21     O    8   --   9.77525885E+01  9.24894211E+00  2.96002623E+00  7.25702878E+00
  22   22   22     O    8   --   1.09598868E+02  9.24037830E+00  1.60667690E-01  7.23741940E+00
  23   23   23     O    8   --   8.27530766E+01  9.27295380E+00  1.09303918E+00  7.27320835E+00
  24   24   24     O    8   --   9.53145478E+01  9.23122167E+00  1.33567270E-01  7.25257418E+00
  25   25   25     O    8   --   1.03380590E+02  9.31410167E+00 -7.68706672E-01  7.25331632E+00
  26   26   26     O    8   --   8.72023075E+01  9.54339972E+00  1.23847733E+00  7.33513960E+00
  27   27   27     O    8   --   9.43464216E+01  9.25656613E+00  2.25575325E+00  7.23478067E+00
  28   28   28     O    8   --   1.01900525E+02  9.33468072E+00  8.27854103E-01  7.29153961E+00
  29   29   29     O    8   --   9.12351981E+01  9.42603684E+00  1.23282953E+00  7.34723845E+00
  30   30   30     Rb   37  --   1.60020227E+02  3.56330773E+01  3.22146703E-01  8.13699948E+00
  31   31   31     Rb   37  --   1.60830965E+02  3.45614526E+01 -1.38780665E-01  8.12280944E+00
  32   32   32     Rb   37  --   1.66635027E+02  3.53558337E+01 -1.25730005E+00  8.11608987E+00
  33   33   33     Ag   47  --   1.26096044E+02  4.65539881E+01 -3.06579486E+00  1.83343275E+01
  34   34   34     Ag   47  --   1.45332857E+02  4.51996374E+01  1.16057393E-02  1.83086106E+01
  35   35   35     Sb   51  --   6.26882525E+01  4.58785480E+01 -2.72849323E+00  1.19666712E+01
  36   36   36     Sb   51  --   6.32225178E+01  4.59530155E+01 -1.69461782E+00  1.19774331E+01
  37   37   37     Sb   51  --   6.25402778E+01  4.60420864E+01 -2.78998574E-01  1.19960355E+01
  38   38   38     Sb   51  --   6.28169868E+01  4.73481395E+01 -2.34320636E-01  1.19855738E+01
  39   39   39     Sb   51  --   6.19531929E+01  4.58224256E+01 -3.70248655E+00  1.19642984E+01
  40   40   40     Sb   51  --   6.22355323E+01  4.73122694E+01 -4.36156002E+00  1.19752726E+01
  41   41   41     Sb   51  --   6.32611480E+01  4.58658294E+01 -2.33779000E+00  1.19836914E+01
  42   42   42     Sb   51  --   6.26404097E+01  4.63226859E+01 -2.21935209E+00  1.19905877E+01
  43   43   43     Sb   51  --   6.26209940E+01  4.67663274E+01 -7.03772120E+00  1.19811383E+01
  44   44   44     Tl   81  --   1.86694342E+02  7.59274689E+01  1.00391788E+00  1.43155516E+01
  45   45   45     Tl   81  --   1.74957962E+02  7.55505249E+01  6.83496877E-01  1.42291149E+01
------------------------------------------------------------------------------------------------
  Sum                            4.32975216E+03  1.02110573E+03  1.08667519E-11  3.98000001E+02
```

critic2 took 6.4 s, reading the grids included, with 16 threads (AMD EPYC).

Then they were found with those settings in the hybrid HSE06.

```
       N       E                     dE             d eps       ncg     rms          rms(c)
DAV:   1    -0.314655545795E+03   -0.31466E+03   -0.58100E+00  3036   0.163E+01    0.440E+00
DAV:   2    -0.314744397607E+03   -0.88852E-01   -0.69156E-01  3340   0.691E+00    0.607E+00
DAV:   3    -0.314750291589E+03   -0.58940E-02   -0.11408E-01  2836   0.254E+00    0.475E+00
DAV:   4    -0.314752706115E+03   -0.24145E-02   -0.48415E-02  2512   0.145E+00    0.423E+00
DAV:   5    -0.314754242831E+03   -0.15367E-02   -0.20999E-02  2168   0.113E+00    0.321E+00
DAV:   6    -0.314754611759E+03   -0.36893E-03   -0.83996E-03  1712   0.758E-01    0.265E+00
DAV:   7    -0.314754559739E+03    0.52020E-04   -0.31507E-03  1076   0.711E-01    0.208E+00
DAV:   8    -0.314754532873E+03    0.26866E-04   -0.22923E-03  1076   0.566E-01    0.173E+00
DAV:   9    -0.314754547148E+03   -0.14275E-04   -0.17818E-03  1076   0.623E-01    0.136E+00
DAV:  10    -0.314754586248E+03   -0.39100E-04   -0.14200E-03  1052   0.515E-01    0.112E+00
DAV:  11    -0.314754642680E+03   -0.56432E-04   -0.11986E-03  1052   0.561E-01    0.876E-01
DAV:  12    -0.314754690655E+03   -0.47975E-04   -0.86098E-04  1016   0.501E-01    0.689E-01
DAV:  13    -0.314754746465E+03   -0.55810E-04   -0.77152E-04  1012   0.498E-01    0.524E-01
DAV:  14    -0.314754796661E+03   -0.50196E-04   -0.60793E-04   980   0.490E-01
   1 F= -.31475480E+03 E0= -.31475480E+03  d E =-.401364-117
```

```
* Integrated atomic properties
# Integrable properties 1 to 4
# Id   cp   ncp   Name  Z   mult     Volume            Pop             Lap          electrons
  1    1    1      Li   3   --   2.88247068E+01  2.09644419E+00 -2.89955818E-01  2.09607053E+00
  2    2    2      Li   3   --   1.95726308E+01  2.13091468E+00  1.02411093E-01  2.12965157E+00
  3    3    3      O    8   --   9.98701727E+01  9.23219538E+00  3.65560791E+00  7.27668135E+00
  4    4    4      O    8   --   1.00455985E+02  9.27758685E+00 -4.34829452E-01  7.26446759E+00
  5    5    5      O    8   --   8.91363227E+01  9.32949729E+00 -1.35519591E+00  7.32404424E+00
  6    6    6      O    8   --   9.18319464E+01  9.37531283E+00  2.28079991E+00  7.26444924E+00
  7    7    7      O    8   --   1.08570742E+02  9.20885857E+00  5.96785017E-01  7.24603877E+00
  8    8    8      O    8   --   8.68871554E+01  9.25943386E+00  1.41008980E+00  7.28335489E+00
  9    9    9      O    8   --   9.33028637E+01  9.23567424E+00  1.31100568E+00  7.27359328E+00
  10   10   10     O    8   --   1.05815293E+02  9.28736913E+00  1.41382769E+00  7.24263986E+00
  11   11   11     O    8   --   8.76022860E+01  9.25382125E+00  5.45398807E-01  7.28934924E+00
  12   12   12     O    8   --   1.01968786E+02  9.23281563E+00 -2.48936050E-01  7.26279357E+00
  13   13   13     O    8   --   9.64149605E+01  9.31478561E+00 -3.90781553E+00  7.27270364E+00
  14   14   14     O    8   --   9.11949836E+01  9.32648531E+00  1.97314701E+00  7.33734697E+00
  15   15   15     O    8   --   1.05908848E+02  9.27175724E+00  3.02565664E+00  7.28370005E+00
  16   16   16     O    8   --   1.00493631E+02  9.29609881E+00  2.39929443E+00  7.29992578E+00
  17   17   17     O    8   --   9.98159975E+01  9.33463227E+00 -5.34593119E-02  7.34107492E+00
  18   18   18     O    8   --   9.56540102E+01  9.23812601E+00  4.32087675E+00  7.25637461E+00
  19   19   19     O    8   --   9.76105566E+01  9.23646604E+00  2.42338535E+00  7.25200655E+00
  20   20   20     O    8   --   8.46220243E+01  9.36349332E+00  8.40599265E-02  7.28562421E+00
  21   21   21     O    8   --   9.79469986E+01  9.25824593E+00  2.69673170E+00  7.26600946E+00
  22   22   22     O    8   --   1.09847018E+02  9.25024971E+00 -7.78951427E-02  7.24661762E+00
  23   23   23     O    8   --   8.29647321E+01  9.28297430E+00  1.15612815E+00  7.28237745E+00
  24   24   24     O    8   --   9.56617940E+01  9.24109043E+00  2.68406636E-01  7.26224837E+00
  25   25   25     O    8   --   1.03632331E+02  9.32301670E+00 -6.17884923E-01  7.26198304E+00
  26   26   26     O    8   --   8.72988743E+01  9.54974518E+00  1.25957596E+00  7.34111336E+00
  27   27   27     O    8   --   9.46389592E+01  9.26658669E+00  2.14752943E+00  7.24402073E+00
  28   28   28     O    8   --   1.01984658E+02  9.34176963E+00  1.01432942E+00  7.29803815E+00
  29   29   29     O    8   --   9.12538317E+01  9.42968362E+00  1.17703063E+00  7.35058729E+00
  30   30   30     Rb   37  --   1.60247753E+02  3.56290633E+01  4.85951449E-01  8.13361114E+00
  31   31   31     Rb   37  --   1.60996794E+02  3.45580309E+01 -2.74954399E-01  8.11988866E+00
  32   32   32     Rb   37  --   1.66971874E+02  3.53526740E+01 -1.25753547E+00  8.11357327E+00
  33   33   33     Ag   47  --   1.25278228E+02  4.65336215E+01 -2.79743402E+00  1.83175097E+01
  34   34   34     Ag   47  --   1.44061794E+02  4.51833804E+01 -5.38589474E-01  1.82944221E+01
  35   35   35     Sb   51  --   6.23721247E+01  4.58644642E+01 -2.69168881E+00  1.19532036E+01
  36   36   36     Sb   51  --   6.28325106E+01  4.59389740E+01 -1.79602236E+00  1.19635347E+01
  37   37   37     Sb   51  --   6.22240758E+01  4.60273018E+01 -5.20650490E-01  1.19817432E+01
  38   38   38     Sb   51  --   6.24967192E+01  4.73333999E+01 -6.02191598E-01  1.19714070E+01
  39   39   39     Sb   51  --   6.16578127E+01  4.58090732E+01 -3.70721168E+00  1.19514747E+01
  40   40   40     Sb   51  --   6.19290011E+01  4.72983189E+01 -4.47199271E+00  1.19616983E+01
  41   41   41     Sb   51  --   6.29294372E+01  4.58524551E+01 -2.34593472E+00  1.19705647E+01
  42   42   42     Sb   51  --   6.23510816E+01  4.63090906E+01 -2.35857525E+00  1.19773710E+01
  43   43   43     Sb   51  --   6.23365944E+01  4.67523850E+01 -7.12545576E+00  1.19677488E+01
  44   44   44     Tl   81  --   1.86159223E+02  7.59006270E+01  1.02339623E+00  1.42900278E+01
  45   45   45     Tl   81  --   1.74124036E+02  7.55172660E+01  7.02783260E-01  1.41973363E+01
------------------------------------------------------------------------------------------------
  Sum                            4.32975216E+03  1.02110526E+03 -9.15156839E-13  3.98000001E+02
```

The error bar is the root of the sum of the squares of the two changes in each element's mean. It covers the settings and the choice between these two functionals, and not the choice of how to divide space.

| Element | First run (e) | Lighter settings (e) | HSE06 (e) | ± |
| --- | --- | --- | --- | --- |
| Rb | +0.874 | +0.875 | +0.878 | 0.003 |
| Li | +0.892 | +0.891 | +0.887 | 0.004 |
| Tl | +0.724 | +0.728 | +0.756 | 0.029 |
| Ag | +0.678 | +0.679 | +0.694 | 0.016 |
| Sb | +3.020 | +3.020 | +3.033 | 0.014 |
| O | -1.274 | -1.274 | -1.282 | 0.008 |

Hirshfeld's rule divides space otherwise. It shares the density at each point among the atoms in proportion to their free, neutral densities, and usually gives smaller charges. Here it was applied to the smooth valence density of the first run.

```
* Integrated atomic properties
# Integrable properties 1 to 4
# Id   cp   ncp   Name  Z   mult     Volume            Pop             Lap          electrons
  1    1    1      Li   3   --   9.94566497E+01  2.81973406E+00  2.13314414E+00  2.79767640E+00
  2    2    2      Li   3   --   6.70382269E+01  2.91414609E+00  2.10257244E+00  2.87761535E+00
  3    3    3      O    8   --   5.97302601E+01  8.32414590E+00 -2.42874234E+00  6.31450155E+00
  4    4    4      O    8   --   6.22279896E+01  8.33387210E+00 -2.40494561E+00  6.32451092E+00
  5    5    5      O    8   --   5.60826111E+01  8.33848382E+00 -2.49059259E+00  6.34620948E+00
  6    6    6      O    8   --   5.87461256E+01  8.33166990E+00 -2.39344729E+00  6.32772070E+00
  7    7    7      O    8   --   6.33505590E+01  8.32108298E+00 -2.35169089E+00  6.30904139E+00
  8    8    8      O    8   --   5.38604278E+01  8.39737420E+00 -2.51399818E+00  6.31580201E+00
  9    9    9      O    8   --   5.89036077E+01  8.33850005E+00 -2.45829100E+00  6.31274793E+00
  10   10   10     O    8   --   6.31581196E+01  8.31749482E+00 -2.32865234E+00  6.31778399E+00
  11   11   11     O    8   --   5.48136631E+01  8.35832237E+00 -2.53668337E+00  6.31748955E+00
  12   12   12     O    8   --   6.33487960E+01  8.35564558E+00 -2.36534568E+00  6.33069670E+00
  13   13   13     O    8   --   6.06867926E+01  8.33969265E+00 -2.42883319E+00  6.32003045E+00
  14   14   14     O    8   --   5.58423692E+01  8.36804337E+00 -2.54109781E+00  6.34589048E+00
  15   15   15     O    8   --   6.07497302E+01  8.37840356E+00 -2.44384183E+00  6.31111022E+00
  16   16   16     O    8   --   6.11914433E+01  8.34933915E+00 -2.46670109E+00  6.32269146E+00
  17   17   17     O    8   --   5.73134441E+01  8.35972550E+00 -2.51561516E+00  6.34608512E+00
  18   18   18     O    8   --   6.04669387E+01  8.32453957E+00 -2.35602223E+00  6.32410728E+00
  19   19   19     O    8   --   6.03420788E+01  8.36351892E+00 -2.36951678E+00  6.31504005E+00
  20   20   20     O    8   --   5.33246264E+01  8.32428899E+00 -2.46432702E+00  6.32380323E+00
  21   21   21     O    8   --   6.18537484E+01  8.32071663E+00 -2.38647893E+00  6.32362571E+00
  22   22   22     O    8   --   6.35994106E+01  8.33080508E+00 -2.34611098E+00  6.31123101E+00
  23   23   23     O    8   --   5.26703011E+01  8.30894537E+00 -2.49836769E+00  6.31655577E+00
  24   24   24     O    8   --   5.98038918E+01  8.30244936E+00 -2.41561126E+00  6.31539352E+00
  25   25   25     O    8   --   6.20900881E+01  8.33402075E+00 -2.38605250E+00  6.32536803E+00
  26   26   26     O    8   --   5.40281254E+01  8.33907668E+00 -2.52095414E+00  6.34707548E+00
  27   27   27     O    8   --   5.90526907E+01  8.30129529E+00 -2.38572202E+00  6.30731568E+00
  28   28   28     O    8   --   6.20113352E+01  8.33120279E+00 -2.49246468E+00  6.31363712E+00
  29   29   29     O    8   --   5.53459817E+01  8.36031112E+00 -2.52017014E+00  6.34815534E+00
  30   30   30     Rb   37  --   2.03364429E+02  3.60481596E+01  2.17683568E+00  8.72698507E+00
  31   31   31     Rb   37  --   2.06074890E+02  3.54056001E+01  2.24952178E+00  8.73448358E+00
  32   32   32     Rb   37  --   2.15221183E+02  3.59689633E+01  2.19786963E+00  8.71874815E+00
  33   33   33     Ag   47  --   1.44644217E+02  4.58830287E+01  8.60008309E-01  1.86587828E+01
  34   34   34     Ag   47  --   1.62366436E+02  4.50313053E+01  9.19902863E-01  1.86479052E+01
  35   35   35     Sb   51  --   1.40952469E+02  4.96657187E+01  5.64555684E+00  1.43075245E+01
  36   36   36     Sb   51  --   1.40140300E+02  4.88177047E+01  5.68822623E+00  1.43170644E+01
  37   37   37     Sb   51  --   1.35182220E+02  4.89663046E+01  5.62518915E+00  1.43223656E+01
  38   38   38     Sb   51  --   1.38369283E+02  4.85899262E+01  5.51156455E+00  1.42969998E+01
  39   39   39     Sb   51  --   1.41375166E+02  4.90294944E+01  5.59187078E+00  1.43043198E+01
  40   40   40     Sb   51  --   1.36335117E+02  4.88784886E+01  5.72995150E+00  1.43315985E+01
  41   41   41     Sb   51  --   1.38955826E+02  6.56736148E+01  5.64543131E+00  1.43181942E+01
  42   42   42     Sb   51  --   1.36932337E+02  4.87172173E+01  5.59546140E+00  1.43162904E+01
  43   43   43     Sb   51  --   1.37434766E+02  4.91571659E+01  5.54872953E+00  1.43022125E+01
  44   44   44     Tl   81  --   1.93915772E+02  8.90272506E+01  1.25179388E+00  1.46681096E+01
  45   45   45     Tl   81  --   1.97397713E+02  1.13674752E+02  1.33664674E+00  1.46195047E+01
------------------------------------------------------------------------------------------------
  Sum                            4.32975216E+03  1.08942154E+03 -1.34765221E-09  3.98000001E+02
```

critic2 took 42.7 s, reading the grids included, with 16 threads (AMD EPYC).

| Element | Valence | Mean N | Hirshfeld charge (e) | Bader charge (e) |
| --- | --- | --- | --- | --- |
| Rb | 9 | 8.727 | +0.273 | +0.874 |
| Li | 3 | 2.838 | +0.162 | +0.892 |
| Tl | 15 | 14.644 | +0.356 | +0.724 |
| Ag | 19 | 18.653 | +0.347 | +0.678 |
| Sb | 15 | 14.313 | +0.687 | +3.020 |
| O | 6 | 6.323 | -0.323 | -1.274 |

The nominal charges are oxidation states that were assumed with the composition, and not calculated, so they need not be this structure's. Against them the mean Bader charges are Rb +0.87 for +1 (87%), Li +0.89 for +1 (89%), Tl +0.72 for +1 (72%), Ag +0.68 for +1 (68%), Sb +3.02 for +5 (60%) and O -1.27 for -2 (64%).

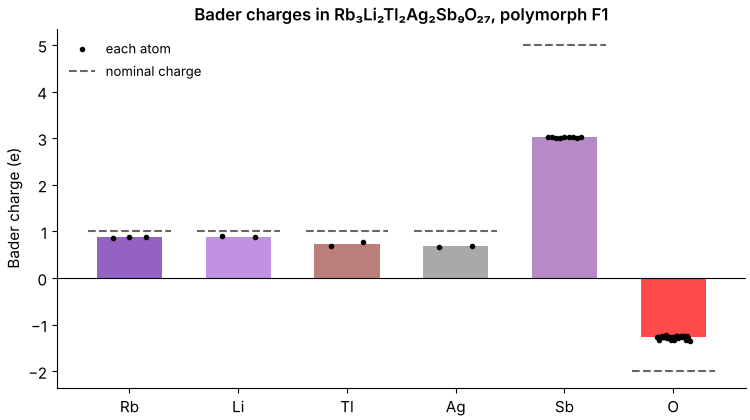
Ordering F1-12 (P1). The Bader charge of each atom (dots) and each element's mean (bars), with the assumed nominal charges (dashed).

Neighbours are pairs with no third atom in the sphere that they span, and within 1.2 times either atom's nearest distance, with each distance scaled by the two covalent radii. A contact with under a fifth of the density of the densest one between the same elements is left out, as is one whose line dips twice. Along each pair's straight line the density of all electrons was interpolated, and its least value found. That lies close to the bond critical point of an unbent bond. It is low where closed shells touch, and higher where electrons are shared. Its place divides the distance into two radii.

| Pair | Distance (Å) | In the cell | Least density (e/Å³) | First radius (Å) | Second radius (Å) |
| --- | --- | --- | --- | --- | --- |
| Sb1–O3 | 1.923 | 1 | 0.915 | 0.98 | 0.94 |
| Sb6–O3 | 1.932 | 1 | 0.895 | 0.99 | 0.95 |
| Sb2–O18 | 1.951 | 1 | 0.876 | 1.01 | 0.94 |
| Sb5–O15 | 1.959 | 1 | 0.860 | 1.02 | 0.94 |
| Sb9–O27 | 1.960 | 1 | 0.854 | 1.00 | 0.96 |
| Sb5–O27 | 1.964 | 1 | 0.844 | 1.00 | 0.96 |
| Sb1–O2 | 1.980 | 1 | 0.863 | 1.01 | 0.97 |
| Sb6–O18 | 1.980 | 1 | 0.817 | 1.01 | 0.97 |
| Sb1–O4 | 1.982 | 1 | 0.857 | 1.01 | 0.97 |
| Sb1–O15 | 1.982 | 1 | 0.818 | 1.01 | 0.97 |
| Sb8–O22 | 1.982 | 1 | 0.858 | 1.01 | 0.97 |
| Sb4–O10 | 1.983 | 1 | 0.862 | 1.01 | 0.97 |
| Sb7–O21 | 1.983 | 1 | 0.815 | 1.01 | 0.97 |
| Sb7–O6 | 1.983 | 1 | 0.815 | 1.01 | 0.97 |
| Sb2–O6 | 1.984 | 1 | 0.814 | 1.01 | 0.97 |
| Sb6–O19 | 1.984 | 1 | 0.858 | 1.01 | 0.97 |
| Sb8–O24 | 1.984 | 1 | 0.819 | 1.01 | 0.97 |
| Sb5–O16 | 1.986 | 1 | 0.851 | 1.01 | 0.97 |
| Sb9–O12 | 1.986 | 1 | 0.813 | 1.01 | 0.97 |
| Sb3–O21 | 1.989 | 1 | 0.813 | 1.01 | 0.97 |
| Sb4–O24 | 1.991 | 1 | 0.804 | 1.02 | 0.98 |
| Sb3–O7 | 1.992 | 1 | 0.837 | 1.02 | 0.98 |
| Sb7–O20 | 1.994 | 1 | 0.843 | 1.02 | 0.98 |
| Sb9–O2 | 1.995 | 1 | 0.832 | 1.02 | 0.98 |
| Sb4–O12 | 1.996 | 1 | 0.793 | 1.02 | 0.98 |
| Sb8–O9 | 1.997 | 1 | 0.798 | 1.02 | 0.98 |
| Sb3–O11 | 1.999 | 1 | 0.832 | 1.02 | 0.98 |
| Sb5–O17 | 2.000 | 1 | 0.818 | 1.02 | 0.98 |
| Sb4–O14 | 2.001 | 1 | 0.824 | 1.02 | 0.98 |
| Sb7–O23 | 2.002 | 1 | 0.825 | 1.02 | 0.98 |
| Sb8–O26 | 2.002 | 1 | 0.829 | 1.02 | 0.98 |
| Sb2–O4 | 2.005 | 1 | 0.809 | 1.02 | 0.98 |
| Sb5–O14 | 2.006 | 1 | 0.817 | 1.02 | 0.98 |
| Sb2–O5 | 2.008 | 1 | 0.813 | 1.02 | 0.98 |
| Sb7–O19 | 2.008 | 1 | 0.812 | 1.02 | 0.98 |
| Sb3–O10 | 2.011 | 1 | 0.801 | 1.03 | 0.99 |
| Sb6–O17 | 2.015 | 1 | 0.797 | 1.03 | 0.99 |
| Sb9–O26 | 2.015 | 1 | 0.798 | 1.03 | 0.99 |
| Sb2–O8 | 2.017 | 1 | 0.799 | 1.03 | 0.99 |
| Sb9–O1 | 2.017 | 1 | 0.802 | 1.03 | 0.99 |
| Sb8–O23 | 2.021 | 1 | 0.791 | 1.03 | 0.99 |
| Sb4–O11 | 2.023 | 1 | 0.785 | 1.03 | 0.99 |
| Sb3–O9 | 2.024 | 1 | 0.743 | 1.03 | 0.99 |
| Sb8–O25 | 2.026 | 1 | 0.777 | 1.03 | 0.99 |
| Sb6–O16 | 2.031 | 1 | 0.770 | 1.04 | 1.00 |
| Sb9–O25 | 2.032 | 1 | 0.771 | 1.04 | 1.00 |
| Sb3–O8 | 2.033 | 1 | 0.770 | 1.04 | 1.00 |
| Sb1–O5 | 2.037 | 1 | 0.762 | 1.04 | 1.00 |
| Sb4–O13 | 2.039 | 1 | 0.763 | 1.04 | 1.00 |
| Sb7–O22 | 2.040 | 1 | 0.755 | 1.04 | 1.00 |
| Sb2–O7 | 2.041 | 1 | 0.755 | 1.04 | 1.00 |
| Sb6–O20 | 2.049 | 1 | 0.740 | 1.04 | 1.00 |
| Sb5–O13 | 2.066 | 1 | 0.713 | 1.03 | 1.03 |
| Sb1–O1 | 2.089 | 1 | 0.678 | 1.04 | 1.04 |
| Tl1–O6 | 2.408 | 1 | 0.354 | 1.28 | 1.13 |
| Ag2–O25 | 2.384 | 1 | 0.303 | 1.24 | 1.14 |
| Ag1–O1 | 2.462 | 1 | 0.257 | 1.28 | 1.18 |
| Ag2–O5 | 2.463 | 1 | 0.260 | 1.28 | 1.18 |
| Ag2–O13 | 2.494 | 1 | 0.241 | 1.30 | 1.20 |
| Tl2–Ag1 | 2.946 | 1 | 0.196 | 1.50 | 1.44 |
| Ag1–Ag2 | 2.861 | 1 | 0.195 | 1.43 | 1.43 |
| Li2–O27 | 1.846 | 1 | 0.272 | 0.70 | 1.14 |
| Li2–O24 | 1.846 | 1 | 0.273 | 0.70 | 1.14 |
| Li1–O15 | 1.917 | 1 | 0.220 | 0.71 | 1.21 |
| Li1–O12 | 1.957 | 1 | 0.199 | 0.72 | 1.23 |
| Li2–O14 | 2.072 | 1 | 0.150 | 0.77 | 1.31 |
| Li1–O1 | 2.103 | 1 | 0.138 | 0.78 | 1.32 |
| Li2–O26 | 2.126 | 1 | 0.132 | 0.79 | 1.34 |
| Li1–O13 | 2.150 | 1 | 0.122 | 0.80 | 1.35 |
| Li2–Tl1 | 2.544 | 1 | 0.118 | 0.81 | 1.73 |
| Tl1–Tl2 | 3.360 | 1 | 0.117 | 1.68 | 1.68 |
| Rb2–O4 | 2.708 | 1 | 0.155 | 1.44 | 1.27 |
| Rb2–O16 | 2.736 | 1 | 0.147 | 1.45 | 1.29 |
| Rb3–O2 | 2.768 | 1 | 0.134 | 1.47 | 1.30 |
| Rb3–O14 | 2.784 | 1 | 0.129 | 1.48 | 1.31 |
| Rb2–O23 | 2.809 | 1 | 0.121 | 1.49 | 1.32 |
| Rb1–O17 | 2.815 | 1 | 0.125 | 1.49 | 1.32 |
| Rb3–O22 | 2.834 | 1 | 0.114 | 1.50 | 1.33 |
| Rb1–O12 | 2.841 | 1 | 0.122 | 1.51 | 1.34 |
| Rb3–O10 | 2.846 | 1 | 0.112 | 1.51 | 1.34 |
| Rb1–O10 | 2.848 | 1 | 0.118 | 1.51 | 1.34 |
| Rb1–O2 | 2.886 | 1 | 0.109 | 1.53 | 1.36 |
| Rb2–O8 | 2.891 | 1 | 0.102 | 1.53 | 1.36 |
| Rb3–O19 | 2.912 | 1 | 0.098 | 1.54 | 1.37 |
| Rb2–O11 | 2.917 | 1 | 0.099 | 1.55 | 1.37 |
| Rb1–O3 | 2.925 | 1 | 0.107 | 1.52 | 1.40 |
| Rb1–O25 | 2.950 | 1 | 0.095 | 1.53 | 1.42 |
| Rb2–O26 | 2.989 | 1 | 0.085 | 1.58 | 1.40 |
| Rb3–O7 | 3.002 | 1 | 0.082 | 1.59 | 1.41 |
| Rb1–O5 | 3.113 | 1 | 0.066 | 1.62 | 1.49 |
| Rb3–O11 | 3.156 | 1 | 0.059 | 1.67 | 1.48 |
| Rb1–O9 | 3.162 | 1 | 0.063 | 1.64 | 1.52 |
| Rb1–O20 | 3.176 | 1 | 0.058 | 1.65 | 1.52 |
| Rb2–O7 | 3.233 | 1 | 0.051 | 1.71 | 1.52 |
| Rb2–Rb3 | 3.537 | 1 | 0.037 | 1.77 | 1.77 |
| Rb1–Tl1 | 3.570 | 1 | 0.053 | 1.71 | 1.86 |
| Rb3–Tl2 | 4.192 | 1 | 0.019 | 1.97 | 2.22 |
| Rb1–Li1 | 3.303 | 1 | 0.029 | 2.01 | 1.29 |
| Rb3–Ag2 | 4.275 | 1 | 0.010 | 2.09 | 2.18 |

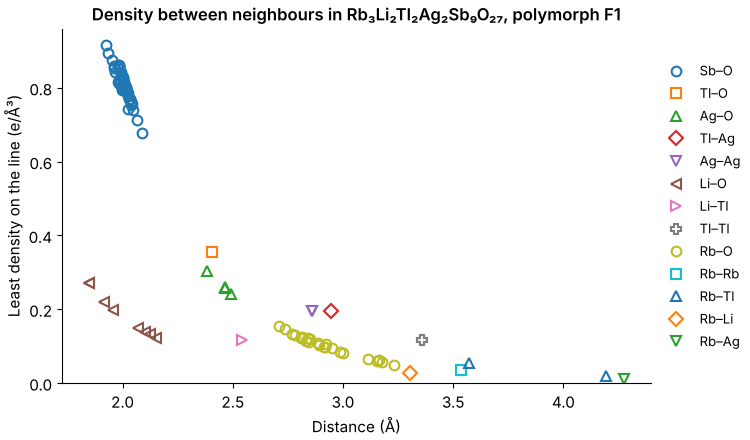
Ordering F1-12 (P1). The least electron density on the straight line between each pair of neighbours, against their distance.

This is the density in e/Å³ along the densest contact of each pair of elements, against the share of the way from the first atom to the second.

| Share | Sb–O, 1.92 Å | Tl–O, 2.41 Å | Ag–O, 2.38 Å | Tl–Ag, 2.95 Å | Ag–Ag, 2.86 Å | Li–O, 1.85 Å | Li–Tl, 2.54 Å | Tl–Tl, 3.36 Å | Rb–O, 2.71 Å | Rb–Rb, 3.54 Å | Rb–Tl, 3.57 Å | Rb–Li, 3.30 Å | Rb–Ag, 4.28 Å |
| --- | --- | --- | --- | --- | --- | --- | --- | --- | --- | --- | --- | --- | --- |
| 0.15 | 39.3 | 35.5 | 20 | 19.2 | 14.9 | 4.78 | 1.73 | 13.2 | 12.2 | 3.98 | 3.88 | 5.03 | 2.49 |
| 0.20 | 25.8 | 15.2 | 12.7 | 7.91 | 7.42 | 1.93 | 0.548 | 4.72 | 3.75 | 1.98 | 1.94 | 2.32 | 1.14 |
| 0.25 | 14.5 | 7.37 | 6.59 | 3.16 | 3.1 | 0.837 | 0.208 | 1.74 | 2.18 | 1.02 | 0.989 | 1.28 | 0.45 |
| 0.30 | 6.99 | 3.44 | 3.09 | 1.36 | 1.32 | 0.423 | 0.124 | 0.743 | 1.33 | 0.478 | 0.459 | 0.646 | 0.165 |
| 0.35 | 3.3 | 1.65 | 1.46 | 0.661 | 0.618 | 0.286 | 0.124 | 0.367 | 0.762 | 0.214 | 0.206 | 0.307 | 0.0594 |
| 0.40 | 1.72 | 0.855 | 0.731 | 0.37 | 0.333 | 0.282 | 0.159 | 0.207 | 0.423 | 0.0969 | 0.0984 | 0.146 | 0.0231 |
| 0.45 | 1.1 | 0.506 | 0.42 | 0.242 | 0.222 | 0.355 | 0.22 | 0.138 | 0.243 | 0.0492 | 0.059 | 0.0731 | 0.012 |
| 0.50 | 0.92 | 0.372 | 0.311 | 0.198 | 0.195 | 0.496 | 0.319 | 0.117 | 0.166 | 0.0367 | 0.0552 | 0.0428 | 0.0105 |
| 0.55 | 0.96 | 0.364 | 0.318 | 0.214 | 0.23 | 0.726 | 0.483 | 0.134 | 0.161 | 0.0489 | 0.0776 | 0.0317 | 0.0154 |
| 0.60 | 1.19 | 0.46 | 0.421 | 0.305 | 0.349 | 1.09 | 0.777 | 0.2 | 0.224 | 0.0961 | 0.134 | 0.0286 | 0.0291 |
| 0.65 | 1.6 | 0.687 | 0.653 | 0.547 | 0.641 | 1.67 | 1.37 | 0.356 | 0.377 | 0.213 | 0.258 | 0.0293 | 0.0637 |
| 0.70 | 2.25 | 1.14 | 1.11 | 1.16 | 1.35 | 2.53 | 2.71 | 0.73 | 0.693 | 0.477 | 0.543 | 0.0337 | 0.155 |
| 0.75 | 3.21 | 1.95 | 1.93 | 2.73 | 3.12 | 3.79 | 5.87 | 1.73 | 1.34 | 1.02 | 1.3 | 0.0521 | 0.419 |
| 0.80 | 4.52 | 3.33 | 3.34 | 6.72 | 7.39 | 5.49 | 12.8 | 4.71 | 2.56 | 1.98 | 3.64 | 0.143 | 1.34 |
| 0.85 | 6.15 | 5.41 | 5.42 | 14.2 | 14.8 | 7.64 | 29.4 | 13.2 | 4.68 | 3.98 | 11 | 0.589 | 4.9 |

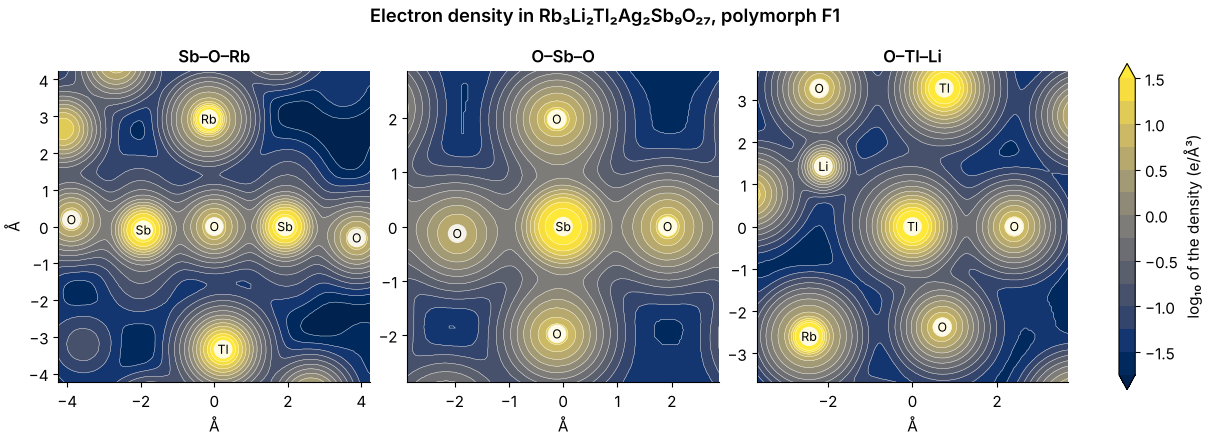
Ordering F1-12 (P1). The density of all electrons in planes through Sb–O–Rb, O–Sb–O and O–Tl–Li, with contours a quarter of a decade apart. Atoms within 0.35 Å of a plane are labelled.

The electron localisation function, ELF, is near 1 where electrons pair, 0.5 in a uniform gas, and near 0 between closed shells. It was found from the smooth valence orbitals on a grid of 50×50×64 points, so it is only qualitative near a nucleus, and means nothing inside the cores. These are its values along the same lines.

| Share | Sb–O | Tl–O | Ag–O | Tl–Ag | Ag–Ag | Li–O | Li–Tl | Tl–Tl | Rb–O | Rb–Rb | Rb–Tl | Rb–Li | Rb–Ag |
| --- | --- | --- | --- | --- | --- | --- | --- | --- | --- | --- | --- | --- | --- |
| 0.25 | 0.04 | 0.14 | 0.61 | 0.21 | 0.54 | 0.50 | 0.04 | 0.33 | 0.89 | 0.88 | 0.88 | 0.89 | 0.83 |
| 0.30 | 0.11 | 0.18 | 0.53 | 0.35 | 0.41 | 0.08 | 0.02 | 0.43 | 0.88 | 0.82 | 0.81 | 0.84 | 0.65 |
| 0.35 | 0.19 | 0.26 | 0.40 | 0.40 | 0.28 | 0.01 | 0.09 | 0.40 | 0.83 | 0.66 | 0.56 | 0.71 | 0.29 |
| 0.40 | 0.26 | 0.29 | 0.23 | 0.33 | 0.18 | 0.10 | 0.36 | 0.32 | 0.61 | 0.28 | 0.17 | 0.42 | 0.04 |
| 0.45 | 0.29 | 0.21 | 0.11 | 0.22 | 0.12 | 0.33 | 0.57 | 0.20 | 0.25 | 0.03 | 0.03 | 0.11 | 0.01 |
| 0.50 | 0.35 | 0.13 | 0.08 | 0.14 | 0.10 | 0.63 | 0.56 | 0.13 | 0.06 | 0.01 | 0.04 | 0.03 | 0.01 |
| 0.55 | 0.48 | 0.18 | 0.14 | 0.13 | 0.14 | 0.80 | 0.53 | 0.17 | 0.06 | 0.03 | 0.14 | 0.02 | 0.02 |
| 0.60 | 0.64 | 0.41 | 0.38 | 0.18 | 0.22 | 0.86 | 0.50 | 0.28 | 0.25 | 0.28 | 0.31 | 0.03 | 0.07 |
| 0.65 | 0.75 | 0.67 | 0.69 | 0.28 | 0.32 | 0.88 | 0.42 | 0.38 | 0.61 | 0.65 | 0.38 | 0.03 | 0.13 |
| 0.70 | 0.78 | 0.82 | 0.83 | 0.40 | 0.43 | 0.88 | 0.27 | 0.41 | 0.81 | 0.82 | 0.42 | 0.01 | 0.19 |
| 0.75 | 0.76 | 0.85 | 0.86 | 0.52 | 0.54 | 0.85 | 0.17 | 0.32 | 0.87 | 0.88 | 0.36 | 0.01 | 0.29 |

| Pair | Mean ELF where the density is least |
| --- | --- |
| Sb–O | 0.39 |
| Tl–O | 0.14 |
| Ag–O | 0.08 |
| Tl–Ag | 0.13 |
| Ag–Ag | 0.10 |
| Li–O | 0.02 |
| Li–Tl | 0.04 |
| Tl–Tl | 0.13 |
| Rb–O | 0.03 |
| Rb–Rb | 0.01 |
| Rb–Tl | 0.02 |
| Rb–Li | 0.03 |
| Rb–Ag | 0.01 |

Its maxima above 0.6 that lie over 0.45 Å from every nucleus mark bonding pairs, lone pairs, or the closed outer shell of an anion or a cation. One this close to a heavy atom can lie inside its core. In a void with almost no density the function is unreliable. Those over 0.5 Å beyond the nearest atom's covalent radius aren't listed. This is the highest beside each site.

| Nearest site | ELF | Fractional position | Distance (Å) | Next nearest | Its distance (Å) |
| --- | --- | --- | --- | --- | --- |
| Rb2 | 0.90 | 0.260 0.760 0.203 | 0.79 | O4 | 2.46 |
| Rb3 | 0.90 | 0.440 0.420 0.594 | 0.78 | O2 | 2.50 |
| Rb1 | 0.90 | 0.140 0.240 0.781 | 0.77 | O10 | 2.48 |
| O25 | 0.89 | 0.900 0.080 0.719 | 0.64 | Sb8 | 2.28 |
| O16 | 0.89 | 0.500 0.680 0.078 | 0.62 | Rb2 | 2.18 |
| O8 | 0.89 | 0.300 0.000 0.203 | 0.65 | Sb3 | 2.37 |
| O5 | 0.89 | 0.220 0.260 0.953 | 0.58 | Sb2 | 2.28 |
| O20 | 0.89 | 0.920 0.160 0.031 | 0.59 | Sb7 | 2.34 |
| O17 | 0.89 | 0.760 0.420 0.828 | 0.59 | Sb5 | 2.19 |
| O1 | 0.89 | 0.020 0.860 0.953 | 0.63 | Li1 | 1.56 |
| O4 | 0.89 | 0.180 0.580 0.156 | 0.56 | Rb2 | 2.19 |
| O22 | 0.89 | 0.680 0.240 0.500 | 0.61 | Rb3 | 2.33 |
| O23 | 0.89 | 0.040 0.940 0.281 | 0.64 | Rb2 | 2.30 |
| O13 | 0.89 | 0.380 0.940 0.859 | 0.67 | Li1 | 1.52 |
| O26 | 0.89 | 0.120 0.760 0.516 | 0.58 | Sb8 | 2.25 |
| O7 | 0.89 | 0.320 0.380 0.344 | 0.60 | Sb2 | 2.34 |
| O2 | 0.89 | 0.120 0.520 0.750 | 0.59 | Sb9 | 2.20 |
| O14 | 0.89 | 0.520 0.600 0.672 | 0.62 | Sb5 | 2.22 |
| O10 | 0.89 | 0.320 0.180 0.609 | 0.58 | Sb4 | 2.30 |
| O11 | 0.88 | 0.380 0.800 0.453 | 0.65 | Sb4 | 2.38 |
| O19 | 0.88 | 0.580 0.420 0.281 | 0.65 | Sb6 | 2.26 |
| O6 | 0.88 | 0.980 0.340 0.219 | 0.60 | Sb7 | 2.09 |
| O24 | 0.88 | 0.740 0.820 0.562 | 0.62 | Li2 | 1.23 |
| O9 | 0.88 | 0.100 0.100 0.547 | 0.65 | Sb8 | 2.12 |
| O12 | 0.88 | 0.220 0.880 0.781 | 0.60 | Li1 | 1.40 |
| O18 | 0.88 | 0.520 0.260 0.125 | 0.60 | Sb2 | 2.02 |
| O15 | 0.88 | 0.280 0.740 0.922 | 0.63 | Li1 | 1.30 |
| O21 | 0.87 | 0.640 0.020 0.328 | 0.53 | Sb3 | 2.10 |
| O27 | 0.87 | 0.800 0.720 0.719 | 0.62 | Li2 | 1.27 |
| O3 | 0.87 | 0.880 0.540 0.969 | 0.63 | Sb6 | 1.99 |
| Ag2 | 0.63 | 0.560 0.180 0.906 | 0.53 | O18 | 2.05 |
| Ag1 | 0.63 | 0.680 0.020 0.062 | 0.53 | O20 | 2.12 |
| Li2 | 0.61 | 0.920 0.520 0.578 | 1.36 | Tl1 | 1.50 |

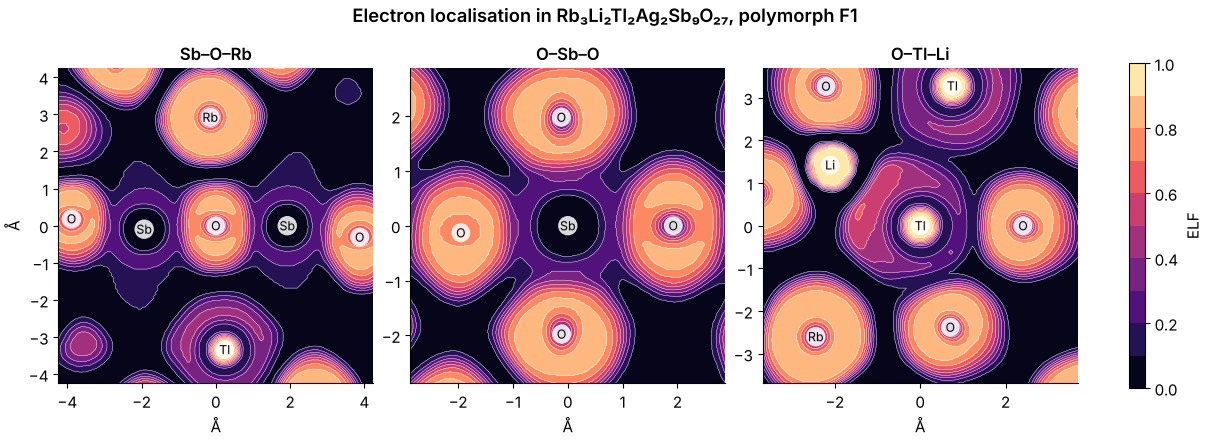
Ordering F1-12 (P1). The electron localisation function of the valence electrons in planes through Sb–O–Rb, O–Sb–O and O–Tl–Li. Atoms within 0.35 Å of a plane are labelled, and values inside their cores mean nothing. Any specks or ragged edges where the density is low are numerical noise.

VASP averages an electron's electrostatic energy in the smooth density over a small sphere round each nucleus. Between atoms of one element, a lower energy tends to bind the core electrons more tightly. It isn't a core level, which also feels exchange and correlation, and the true shape of the atom's own shells inside its sphere. So calculated core levels can split by more or less. These are VASP's values in eV, with the atoms in order of atomic number.

```
 average (electrostatic) potential at core
       1 -40.2977       2 -39.6190       3-119.9343       4-119.7021       5-119.0651
       6-119.6436       7-119.8259       8-119.5841       9-119.9318      10-119.8829
      11-119.7047      12-119.7817      13-119.8841      14-119.6466      15-119.9236
      16-119.8295      17-119.4908      18-119.7283      19-119.6944      20-119.4274
      21-119.7098      22-119.7191      23-119.6266      24-119.9441      25-119.7322
      26-119.5864      27-119.9561      28-119.9284      29-119.4597      30 -55.5926
      31 -55.6321      32 -55.7306      33 -93.8830      34 -93.5898      35 -88.9250
      36 -88.9982      37 -89.1014      38 -89.0885      39 -88.9424      40 -88.8866
      41 -88.9831      42 -89.0619      43 -89.0472      44 -54.0720      45 -54.0021
```

| Site | Energy at the core (eV) | Below the element's mean (eV) | Madelung potential of the Bader charges (V) | Of the nominal charges (V) |
| --- | --- | --- | --- | --- |
| Rb1 | -55.593 | -0.06 | -9.01 | -12.40 |
| Rb2 | -55.632 | -0.02 | -9.56 | -13.42 |
| Rb3 | -55.731 | +0.08 | -9.73 | -13.68 |
| Li1 | -40.298 | +0.34 | -11.87 | -15.48 |
| Li2 | -39.619 | -0.34 | -10.22 | -12.93 |
| Tl1 | -54.072 | +0.03 | -7.47 | -12.09 |
| Tl2 | -54.002 | -0.03 | -8.06 | -11.77 |
| Ag1 | -93.883 | +0.15 | -8.43 | -12.88 |
| Ag2 | -93.590 | -0.15 | -9.31 | -14.05 |
| Sb1 | -88.925 | -0.08 | -30.68 | -49.14 |
| Sb2 | -88.998 | -0.01 | -30.78 | -49.62 |
| Sb3 | -89.101 | +0.10 | -30.43 | -49.28 |
| Sb4 | -89.088 | +0.08 | -30.01 | -48.28 |
| Sb5 | -88.942 | -0.06 | -30.24 | -48.35 |
| Sb6 | -88.887 | -0.12 | -30.62 | -49.18 |
| Sb7 | -88.983 | -0.02 | -30.83 | -49.70 |
| Sb8 | -89.062 | +0.06 | -30.28 | -48.87 |
| Sb9 | -89.047 | +0.04 | -29.97 | -48.20 |
| O1 | -119.934 | +0.22 | +15.79 | +25.31 |
| O2 | -119.702 | -0.01 | +16.08 | +26.03 |
| O3 | -119.065 | -0.65 | +17.02 | +27.59 |
| O4 | -119.644 | -0.07 | +15.51 | +25.16 |
| O5 | -119.826 | +0.11 | +14.98 | +24.79 |
| O6 | -119.584 | -0.13 | +15.63 | +25.82 |
| O7 | -119.932 | +0.22 | +15.23 | +24.58 |
| O8 | -119.883 | +0.17 | +14.83 | +24.59 |
| O9 | -119.705 | -0.01 | +15.67 | +25.70 |
| O10 | -119.782 | +0.07 | +15.51 | +25.29 |
| O11 | -119.884 | +0.17 | +15.77 | +25.52 |
| O12 | -119.647 | -0.07 | +17.78 | +27.57 |
| O13 | -119.924 | +0.21 | +16.01 | +25.64 |
| O14 | -119.829 | +0.11 | +17.07 | +26.79 |
| O15 | -119.491 | -0.23 | +17.86 | +27.73 |
| O16 | -119.728 | +0.01 | +15.62 | +25.69 |
| O17 | -119.694 | -0.02 | +15.44 | +25.46 |
| O18 | -119.427 | -0.29 | +16.27 | +26.86 |
| O19 | -119.710 | -0.01 | +15.51 | +25.16 |
| O20 | -119.719 | 0.00 | +14.78 | +24.49 |
| O21 | -119.627 | -0.09 | +15.93 | +26.32 |
| O22 | -119.944 | +0.23 | +15.12 | +24.82 |
| O23 | -119.732 | +0.02 | +15.16 | +24.73 |
| O24 | -119.586 | -0.13 | +18.02 | +28.21 |
| O25 | -119.956 | +0.24 | +15.42 | +25.66 |
| O26 | -119.928 | +0.21 | +16.91 | +26.52 |
| O27 | -119.460 | -0.26 | +18.60 | +29.11 |

The Madelung potentials are Ewald sums over point charges at the other nuclei. A higher one binds electrons more tightly, but it leaves out the atom's own charge and the shapes of its neighbours, so it need not follow small shifts. Their energy, E = ½ Σ qV, is -16.09 eV per atom with the Bader charges and -41.38 with the nominal ones.

### Means over the orderings

The weights are scaled to add to one: 0.780 and 0.220. The spread is the weighted standard deviation.

| Element | Bader charge (e) | Spread between orderings (e) | Volume (Å³) |
| --- | --- | --- | --- |
| Rb | +0.871 | 0.001 | 23.99 |
| Li | +0.889 | 0.001 | 3.72 |
| Tl | +0.779 | 0.029 | 26.99 |
| Ag | +0.677 | 0.001 | 20.45 |
| Sb | +3.022 | 0.001 | 9.22 |
| O | -1.278 | 0.002 | 14.22 |

| Pair | Distance (Å) | Least density (e/Å³) | Orderings that have it |
| --- | --- | --- | --- |
| Sb–O | 2.001 | 0.810 | F1-1 (P1) and F1-12 (P1) |
| Ag–O | 2.430 | 0.278 | F1-1 (P1) and F1-12 (P1) |
| Tl–Ag | 2.914 | 0.213 | F1-1 (P1) and F1-12 (P1) |
| Li–O | 1.962 | 0.208 | F1-1 (P1) and F1-12 (P1) |
| Ag–Ag | 2.900 | 0.184 | F1-1 (P1) and F1-12 (P1) |
| Rb–O | 2.935 | 0.100 | F1-1 (P1) and F1-12 (P1) |
| Rb–Tl | 3.678 | 0.043 | F1-1 (P1) and F1-12 (P1) |
| Rb–Rb | 3.526 | 0.037 | F1-1 (P1) and F1-12 (P1) |
| Rb–Li | 3.406 | 0.029 | F1-1 (P1) and F1-12 (P1) |
| Rb–Ag | 4.313 | 0.010 | F1-1 (P1) and F1-12 (P1) |
| Tl–O | 2.408 | 0.354 | F1-12 (P1) |
| Li–Tl | 2.544 | 0.118 | F1-12 (P1) |
| Tl–Tl | 3.360 | 0.117 | F1-12 (P1) |

## Elastic constants of Rb3Li2Tl2Ag2Sb9O27, polymorph F1

The elastic tensor says how hard the crystal is to deform in each way, and so whether it is mechanically stable, how stiff a polycrystal or a film of it would be, and how fast sound travels in it. It is found here by straining the cell a little, relaxing the atoms and reading the stress.

This polymorph has several orderings, and the values are for one of them: F1-1, 45 atoms in P1, standing for 78% of the weight at 300 K.

### The set-up

The calculations are in VASP, with the projector augmented-wave method, plane waves up to 600 eV and r²SCAN+rVV10. The cell has 45 atoms, and its k-mesh is 3×3×2, centred on Γ. There is no spin polarisation or spin–orbit coupling. Every distorted cell keeps that mesh and the same Fourier grids, of which the finer is 216×216×270, so that the errors of the grids cancel between cells. VASP calculates one fixed geometry at a time, which is called a point, and a quasi-Newton optimiser outside it moves the atoms between points, with a first guess at the curvatures that it corrects as it goes. The first point of a run starts from rough orbitals in PBE.

These settings move the minimum a little, so the cell was relaxed again, from where an earlier relaxation had ended, and then the atoms alone. The points' volumes were 641.06, 640.98, 640.93, 640.97, 641.01, 641.03, 641.07, 641.04, 640.88, 640.97, 640.97, 640.89, 641.05, 640.98, 640.98, 640.98, 640.98, 640.98, 640.98, 640.98, 640.98, 640.98, 640.98, 640.98, 640.98, 640.98, 640.98, 640.98, 640.98, 640.98, 640.98, 640.98, 640.98, 640.98, 640.98, 640.98, 640.98, 640.98, 640.98, 640.98, 640.98, 640.98, 640.98, 640.98, 640.98 and 640.98 Å³. A soft crystal's stress depends strongly on where its atoms sit, so the limit on forces is 3 meV/Å, or 6 after eight points. A relaxation that never meets its limits ends by calculating its best geometry again. VASP's input for the last of these points was:

```
ENCUT = 600
PREC = Normal
LASPH = True
GGA_COMPAT = False
LMAXMIX = 6
LREAL = False
ISIF = 2
ALGO = Normal
EDIFF = 2.25e-06
NELM = 100
NELMIN = 14
NBANDS = 240
ISMEAR = 0
SIGMA = 0.03
NGXF = 216
NGYF = 216
NGZF = 270
NGX = 50
NGY = 54
NGZ = 72
AMIX = 0.4
AMIX_MAG = 0.6
BMIX_MAG = 0.3
AMIN = 0.1
METAGGA = R2SCAN
LUSE_VDW = True
IVDW_NL = 2
BPARAM = 11.95
CPARAM = 0.0093
```

The run was last resumed at point 35, which starts the electrons afresh. There they settled in these cycles, whose columns are the step, the energy in eV, its change, the change of the band energy, the number of evaluations, and the residuals of the orbitals and of the density:

```
DAV:   1    -0.664535585282E+03   -0.66454E+03   -0.34321E+01  9015   0.132E+02    0.461E+01
DAV:   2    -0.669054144354E+03   -0.45186E+01   -0.43998E+02  8880   0.973E+01    0.307E+01
DAV:   3    -0.656788682847E+03    0.12265E+02   -0.27438E+01  9135   0.426E+01    0.249E+01
DAV:   4    -0.650622621436E+03    0.61661E+01   -0.11713E+01  8910   0.365E+01    0.153E+01
DAV:   5    -0.649880276268E+03    0.74235E+00   -0.88300E+00  9450   0.390E+01    0.313E+00
DAV:   6    -0.650121195506E+03   -0.24092E+00   -0.36488E+00  9420   0.149E+01    0.314E+00
DAV:   7    -0.650159856584E+03   -0.38661E-01   -0.37338E-01  9600   0.497E+00    0.299E+00
DAV:   8    -0.650149735792E+03    0.10121E-01   -0.17700E-01  8175   0.482E+00    0.181E+00
DAV:   9    -0.650152369389E+03   -0.26336E-02   -0.59091E-02  9585   0.206E+00    0.103E+00
DAV:  10    -0.650154055368E+03   -0.16860E-02   -0.10004E-02  9600   0.904E-01    0.823E-01
DAV:  11    -0.650154506565E+03   -0.45120E-03   -0.47424E-03  9600   0.808E-01    0.478E-01
DAV:  12    -0.650154913778E+03   -0.40721E-03   -0.24587E-03  9600   0.518E-01    0.244E-01
DAV:  13    -0.650154781146E+03    0.13263E-03   -0.13676E-03  9600   0.393E-01    0.190E-01
DAV:  14    -0.650154810493E+03   -0.29347E-04   -0.94058E-04  9600   0.216E-01    0.136E-01
DAV:  15    -0.650154872512E+03   -0.62019E-04   -0.49292E-04  9600   0.217E-01    0.182E-01
DAV:  16    -0.650154924482E+03   -0.51970E-04   -0.36779E-04  9600   0.182E-01    0.129E-01
DAV:  17    -0.650154879891E+03    0.44591E-04   -0.48108E-04  9480   0.282E-01    0.330E-02
DAV:  18    -0.650154906691E+03   -0.26800E-04   -0.25696E-04  9600   0.108E-01    0.493E-02
DAV:  19    -0.650154917488E+03   -0.10796E-04   -0.10672E-04  9420   0.676E-02    0.591E-02
DAV:  20    -0.650154923556E+03   -0.60684E-05   -0.68933E-05  8370   0.605E-02    0.652E-02
DAV:  21    -0.650154927184E+03   -0.36278E-05   -0.51172E-05  8025   0.599E-02    0.581E-02
DAV:  22    -0.650154931513E+03   -0.43289E-05   -0.32686E-05  7035   0.585E-02    0.423E-02
DAV:  23    -0.650154937039E+03   -0.55262E-05   -0.33937E-05  7635   0.520E-02    0.308E-02
DAV:  24    -0.650154937407E+03   -0.36775E-06   -0.15326E-05  5820   0.355E-02
```

For each point the next listing has VASP's last cycle, its energy in eV and its stress, and then the largest force. The stress is in kbar, in the order xx, yy, zz, xy, yz, zx, and is positive in compression. Below, stresses are multiplied by −0.1, to be in GPa and positive in tension, and are put in the order xx, yy, zz, yz, xz, xy.

```
point 1
DAV:  26    -0.650154928249E+03   -0.48941E-06   -0.17021E-05  5856   0.346E-02
   1 F= -.65015493E+03 E0= -.65015493E+03  d E =-.329738E-35
  in kB      -2.46748    -2.32604    -2.31533    -0.01806     0.02520    -0.07286
  largest force 6.8 meV/Å
point 2
DAV:   8    -0.650154978245E+03    0.62966E-07   -0.10750E-05  4880   0.347E-02
   1 F= -.65015498E+03 E0= -.65015498E+03  d E =-.517849E-25
  in kB      -2.47480    -2.33768    -2.32029     0.03287     0.00581    -0.03812
  largest force 21.4 meV/Å
point 3
DAV:   8    -0.650154951073E+03   -0.14787E-05   -0.18893E-05  6256   0.362E-02
   1 F= -.65015495E+03 E0= -.65015495E+03  d E =-.205213E-21
  in kB      -2.53399    -2.55229    -2.48942     0.05341    -0.01998     0.06079
  largest force 42.3 meV/Å
point 4
DAV:   8    -0.650154996831E+03    0.35077E-07   -0.22379E-05  5720   0.395E-02
   1 F= -.65015500E+03 E0= -.65015500E+03  d E =-.185397E-19
  in kB      -2.40166    -2.56212    -2.59736    -0.03057    -0.00506     0.04041
  largest force 48.2 meV/Å
point 5
DAV:  10    -0.650154910152E+03    0.50367E-06   -0.48314E-06  4168   0.296E-02
   1 F= -.65015491E+03 E0= -.65015491E+03  d E =-.221559E-17
  in kB      -2.37301    -2.61474    -2.62945    -0.04865    -0.00791     0.06412
  largest force 27.2 meV/Å
point 6
DAV:   8    -0.650154914957E+03   -0.71216E-06   -0.85728E-06  4760   0.335E-02
   1 F= -.65015491E+03 E0= -.65015491E+03  d E =-.150718E-16
  in kB      -2.34139    -2.55066    -2.60646    -0.04867    -0.01275     0.04014
  largest force 46.6 meV/Å
point 7
DAV:  11    -0.650154684156E+03    0.56534E-08   -0.93544E-06  4520   0.340E-02
   1 F= -.65015468E+03 E0= -.65015468E+03  d E =-.129780E-15
  in kB      -2.50204    -2.38489    -2.45222    -0.02112     0.01359    -0.05596
  largest force 33.0 meV/Å
point 8
DAV:   7    -0.650154930804E+03   -0.11752E-05   -0.17290E-05  5336   0.401E-02
   1 F= -.65015493E+03 E0= -.65015493E+03  d E =-.710813E-42
  in kB      -2.50321    -2.49052    -2.49060     0.00475     0.01039    -0.01534
  largest force 27.2 meV/Å
point 9
DAV:  11    -0.650154803332E+03   -0.73847E-06   -0.19415E-05  4928   0.353E-02
   1 F= -.65015480E+03 E0= -.65015480E+03  d E =-.455483E-41
  in kB      -2.31297    -2.39854    -2.38661     0.02050    -0.00687    -0.00042
  largest force 26.3 meV/Å
point 10
DAV:  11    -0.650154977019E+03    0.57698E-08   -0.76054E-06  4008   0.260E-02
   1 F= -.65015498E+03 E0= -.65015498E+03  d E =-.171403E-39
  in kB      -2.46016    -2.44887    -2.42480     0.00863    -0.01008     0.00845
  largest force 25.7 meV/Å
point 11
DAV:  11    -0.650154876892E+03   -0.74819E-06   -0.13706E-05  4696   0.288E-02
   1 F= -.65015488E+03 E0= -.65015488E+03  d E =-.101540E-38
  in kB      -2.45817    -2.40655    -2.38221     0.02605    -0.01528     0.01252
  largest force 37.1 meV/Å
point 12
DAV:  27    -0.650145311487E+03   -0.12274E-05   -0.12220E-05  4512   0.299E-02
   1 F= -.65014531E+03 E0= -.65014531E+03  d E =-.279096E-38
  in kB      -1.86900    -1.48409    -1.49741     0.07834    -0.12423     0.07134
  largest force 80.3 meV/Å
point 13
DAV:  17    -0.650154292422E+03    0.10881E-05   -0.19289E-05  4128   0.271E-02
   1 F= -.65015429E+03 E0= -.65015429E+03  d E =-.397455E-37
  in kB      -2.50971    -2.40805    -2.39305     0.02413    -0.00150    -0.02036
  largest force 166.3 meV/Å
point 14
DAV:  11    -0.650154872082E+03    0.14477E-05   -0.68342E-06  4288   0.465E-02
   1 F= -.65015487E+03 E0= -.65015487E+03  d E =-.863683E-36
  in kB      -2.38007    -2.38960    -2.40152    -0.00858    -0.00331    -0.00146
  largest force 8.6 meV/Å
point 15
DAV:   5    -0.650154869954E+03   -0.13254E-06   -0.11126E-06  3144   0.186E-02
   1 F= -.65015487E+03 E0= -.65015487E+03  d E =-.104887E-35
  in kB      -2.40968    -2.41019    -2.42948    -0.00236    -0.00672    -0.00221
  largest force 15.6 meV/Å
point 16
DAV:  10    -0.650154933886E+03   -0.15026E-05   -0.11939E-05  5352   0.402E-02
   1 F= -.65015493E+03 E0= -.65015493E+03  d E =-.269102E-35
  in kB      -2.45465    -2.45828    -2.47412     0.03359     0.00375    -0.00604
  largest force 15.3 meV/Å
point 17
DAV:  12    -0.650154861794E+03   -0.35748E-06   -0.61736E-06  3792   0.339E-02
   1 F= -.65015486E+03 E0= -.65015486E+03  d E =-.155703E-34
  in kB      -2.38429    -2.37121    -2.44403     0.03118    -0.00320     0.02466
  largest force 69.0 meV/Å
point 18
DAV:   9    -0.650154885811E+03   -0.80443E-06   -0.22222E-05  5952   0.429E-02
   1 F= -.65015489E+03 E0= -.65015489E+03  d E =-.118008E-34
  in kB      -2.36386    -2.33989    -2.40432     0.01900    -0.00555     0.02107
  largest force 13.1 meV/Å
point 19
DAV:  14    -0.650154928228E+03   -0.29545E-06   -0.58446E-06  3840   0.273E-02
   1 F= -.65015493E+03 E0= -.65015493E+03  d E =-.226431E-34
  in kB      -2.45962    -2.48500    -2.45494     0.03832    -0.00131    -0.00844
  largest force 12.7 meV/Å
point 20
DAV:  14    -0.650154669886E+03   -0.14429E-06   -0.16795E-06  3504   0.176E-02
   1 F= -.65015467E+03 E0= -.65015467E+03  d E =-.205516E-33
  in kB      -2.50177    -2.53748    -2.55642     0.02182    -0.06718    -0.01039
  largest force 16.0 meV/Å
point 21
DAV:  23    -0.650154921352E+03    0.35172E-06   -0.20453E-05  6024   0.360E-02
   1 F= -.65015492E+03 E0= -.65015492E+03  d E =-.168822E-42
  in kB      -2.33173    -2.36712    -2.32382     0.03090     0.00552    -0.00815
  largest force 12.7 meV/Å
point 22
DAV:  14    -0.650154908663E+03   -0.42939E-06   -0.41056E-06  3816   0.184E-02
   1 F= -.65015491E+03 E0= -.65015491E+03  d E =-.207247E-21
  in kB      -2.34097    -2.36033    -2.44409    -0.00275    -0.03213     0.03134
  largest force 13.4 meV/Å
point 23
DAV:  14    -0.650154943558E+03   -0.44036E-06   -0.37907E-06  3784   0.191E-02
   1 F= -.65015494E+03 E0= -.65015494E+03  d E =-.241564E-15
  in kB      -2.46864    -2.48177    -2.54775     0.02944    -0.00864     0.01164
  largest force 51.6 meV/Å
point 24
DAV:  14    -0.650154585520E+03   -0.13864E-05   -0.84634E-06  4008   0.369E-02
   1 F= -.65015459E+03 E0= -.65015459E+03  d E =-.610809E-41
  in kB      -2.58441    -2.61631    -2.46470     0.09674     0.10463    -0.03198
  largest force 29.8 meV/Å
point 25
DAV:  14    -0.650154966807E+03   -0.82614E-06   -0.97506E-06  4032   0.257E-02
   1 F= -.65015497E+03 E0= -.65015497E+03  d E =-.443031E-38
  in kB      -2.39238    -2.39831    -2.42691     0.01533     0.01544     0.00157
  largest force 17.6 meV/Å
point 26
DAV:  14    -0.650154819895E+03    0.27606E-06   -0.10674E-06  3240   0.129E-02
   1 F= -.65015482E+03 E0= -.65015482E+03  d E =-.187741E-36
  in kB      -2.32998    -2.35823    -2.38958    -0.00763    -0.00299     0.04292
  largest force 26.3 meV/Å
point 27
DAV:  14    -0.650154942467E+03   -0.33251E-08   -0.11408E-06  3072   0.143E-02
   1 F= -.65015494E+03 E0= -.65015494E+03  d E =-.664662E-36
  in kB      -2.38877    -2.40954    -2.43207     0.00919     0.00446     0.01688
  largest force 17.3 meV/Å
point 28
DAV:  14    -0.650154937175E+03   -0.59896E-07   -0.91062E-07  2928   0.167E-02
   1 F= -.65015494E+03 E0= -.65015494E+03  d E =-.391901E-35
  in kB      -2.42877    -2.46810    -2.47641     0.02192    -0.01383     0.03053
  largest force 9.4 meV/Å
point 29
DAV:  14    -0.650154841595E+03   -0.40309E-07   -0.20011E-06  3360   0.217E-02
   1 F= -.65015484E+03 E0= -.65015484E+03  d E =-.176048E-33
  in kB      -2.37173    -2.46833    -2.51236    -0.00371    -0.07036     0.05949
  largest force 12.0 meV/Å
point 30
DAV:  14    -0.650154892176E+03   -0.11378E-06   -0.10441E-06  2952   0.141E-02
   1 F= -.65015489E+03 E0= -.65015489E+03  d E =-.267332E-33
  in kB      -2.39289    -2.44054    -2.54807    -0.00456    -0.09099     0.04241
  largest force 24.5 meV/Å
point 31
DAV:  16    -0.650154263731E+03    0.84678E-07   -0.34463E-06  3552   0.184E-02
   1 F= -.65015426E+03 E0= -.65015426E+03  d E =-.131027E-33
  in kB      -2.30312    -2.16908    -2.44831    -0.01678    -0.13578    -0.01522
  largest force 28.3 meV/Å
point 32
DAV:  14    -0.650154888642E+03   -0.16392E-06   -0.10879E-05  4824   0.400E-02
   1 F= -.65015489E+03 E0= -.65015489E+03  d E =-.932858E-33
  in kB      -2.37552    -2.40176    -2.52144    -0.00643    -0.09027     0.03682
  largest force 16.5 meV/Å
point 33
DAV:  14    -0.650154937676E+03   -0.15931E-06   -0.11150E-06  3120   0.230E-02
   1 F= -.65015494E+03 E0= -.65015494E+03  d E =-.107670E-33
  in kB      -2.43106    -2.47082    -2.47725     0.02074    -0.01146     0.02812
  largest force 33.6 meV/Å
point 34
DAV:  14    -0.650154938241E+03   -0.28616E-07   -0.23123E-07  2800   0.789E-03
   1 F= -.65015494E+03 E0= -.65015494E+03  d E =-.141276E-33
  in kB      -2.42609    -2.46566    -2.47298     0.02203    -0.01362     0.03064
  largest force 20.0 meV/Å
point 35
DAV:  24    -0.650154937407E+03   -0.36775E-06   -0.15326E-05  5820   0.355E-02
   1 F= -.65015494E+03 E0= -.65015494E+03  d E =-.232373E-56
  in kB      -2.42312    -2.44987    -2.44908     0.01773     0.00263     0.01280
  largest force 16.1 meV/Å
point 36
DAV:  14    -0.650154989145E+03   -0.54293E-07   -0.69846E-07  3300   0.124E-02
   1 F= -.65015499E+03 E0= -.65015499E+03  d E =-.125864E-29
  in kB      -2.47826    -2.50881    -2.50859     0.02061    -0.00152     0.00103
  largest force 10.6 meV/Å
point 37
DAV:  14    -0.650154834094E+03   -0.20093E-06   -0.12802E-06  3165   0.157E-02
   1 F= -.65015483E+03 E0= -.65015483E+03  d E =-.238056E-19
  in kB      -2.46028    -2.44067    -2.47427     0.03784    -0.00862    -0.00115
  largest force 51.3 meV/Å
point 38
DAV:  14    -0.650154992415E+03   -0.62166E-07   -0.74196E-07  2985   0.195E-02
   1 F= -.65015499E+03 E0= -.65015499E+03  d E =-.103503E-41
  in kB      -2.43191    -2.43887    -2.48451     0.03187    -0.01409     0.01259
  largest force 27.2 meV/Å
point 39
DAV:  14    -0.650154936733E+03   -0.14507E-06   -0.76717E-07  3165   0.163E-02
   1 F= -.65015494E+03 E0= -.65015494E+03  d E =-.406723E-36
  in kB      -2.37376    -2.35188    -2.44182     0.03198    -0.01467     0.01485
  largest force 12.7 meV/Å
point 40
DAV:  14    -0.650154929668E+03   -0.16086E-06   -0.79844E-07  2850   0.137E-02
   1 F= -.65015493E+03 E0= -.65015493E+03  d E =-.131587E-34
  in kB      -2.40026    -2.38884    -2.42406     0.04385     0.02299     0.00887
  largest force 6.6 meV/Å
point 41
DAV:  14    -0.650154807316E+03   -0.11558E-05   -0.10122E-06  3300   0.140E-02
   1 F= -.65015481E+03 E0= -.65015481E+03  d E =-.363794E-35
  in kB      -2.57892    -2.58092    -2.44751     0.04408     0.11124    -0.04625
  largest force 16.9 meV/Å
point 42
DAV:  14    -0.650154948519E+03   -0.86168E-06   -0.83937E-07  2850   0.197E-02
   1 F= -.65015495E+03 E0= -.65015495E+03  d E =-.236503E-34
  in kB      -2.47978    -2.47584    -2.44076     0.02550     0.05371    -0.01831
  largest force 13.8 meV/Å
point 43
DAV:  14    -0.650154962901E+03   -0.60121E-07   -0.74153E-07  2940   0.116E-02
   1 F= -.65015496E+03 E0= -.65015496E+03  d E =-.130434E-33
  in kB      -2.48716    -2.53367    -2.46842    -0.00257     0.03038     0.00635
  largest force 7.8 meV/Å
point 44
DAV:  14    -0.650154918489E+03   -0.10183E-06   -0.90494E-07  3300   0.146E-02
   1 F= -.65015492E+03 E0= -.65015492E+03  d E =-.976706E-33
  in kB      -2.48361    -2.54425    -2.52413    -0.02255    -0.03195     0.02070
  largest force 9.5 meV/Å
point 45
DAV:  14    -0.650154930053E+03   -0.22822E-06   -0.10136E-06  3300   0.130E-02
   1 F= -.65015493E+03 E0= -.65015493E+03  d E =-.113539E-33
  in kB      -2.39046    -2.38013    -2.41385     0.04260     0.02395     0.00967
  largest force 6.6 meV/Å
point 46
DAV:  14    -0.650154930049E+03   -0.17826E-08   -0.17295E-07  2850   0.917E-03
   1 F= -.65015493E+03 E0= -.65015493E+03  d E =-.139520E-33
  in kB      -2.40244    -2.39210    -2.42606     0.04292     0.02287     0.00939
  largest force 8.4 meV/Å
```

The last point's cell, and its atoms' positions in Å and forces in eV/Å, follow. The atoms are in the order 2 Li, 27 O, 3 Rb, 2 Ag, 9 Sb and 2 Tl.

```
  volume of cell :      640.98
      direct lattice vectors                 reciprocal lattice vectors
     8.040493500  0.000544700 -0.000720600     0.124372947 -0.036517195 -0.000020841
     2.318092700  7.895130500 -0.000034900    -0.000011939  0.126663691 -0.037470785
     0.878765400  2.987200900 10.097450700     0.000008876 -0.000002168  0.099034767

 POSITION                                       TOTAL-FORCE (eV/Angst)
 -----------------------------------------------------------------------------------
      8.33972      9.52957      5.66629        -0.000132     -0.000031     -0.001896
      3.42810      2.55918      3.97208        -0.001082      0.000633     -0.000265
      3.91585      7.97465      0.62371         0.000117      0.000317      0.000220
      5.96426      7.48895      2.26902         0.000314     -0.000283      0.000715
      4.85444      3.78778      9.67906         0.000209      0.000479      0.001087
      6.18391      9.23850      8.61243        -0.000266     -0.000047     -0.000386
      7.50007      6.14211      0.03301        -0.000199     -0.000120      0.000797
      6.18230      2.19620      7.41978         0.000523      0.000119      0.000945
      7.62253      7.74717      6.43521        -0.000561     -0.000381      0.000936
      9.80941      7.57441      7.89778         0.000438      0.000115      0.000567
      9.81158      8.50710      5.16589        -0.000046      0.000099      0.000962
      8.81026      6.09088      4.27747        -0.000987     -0.000058      0.000851
      3.06831      5.99509      5.59659         0.000638      0.000433      0.000638
      3.11956      7.00887      3.01380        -0.003075      0.000755     -0.001717
      2.15807      4.81253      1.83915        -0.000396     -0.000185      0.000310
      4.23423      4.25989      3.43116         0.001025      0.000169      0.000584
      4.95937      5.36744      1.08436        -0.002576      0.000700     -0.001335
      4.54484      6.46283      9.58953         0.000284      0.000069      0.000113
      5.48031      2.61850      1.23726         0.000313      0.000254      0.000716
      7.47727      6.69374      9.14562        -0.000320      0.000400      0.000572
      6.05284      4.95849      7.42777         0.000112      0.000150     -0.000214
      7.69037      3.88178      9.21562         0.000041     -0.000021      0.000779
      8.89226      5.09180      7.02215         0.000438      0.000346      0.001354
      7.22851      3.32204      5.24275         0.000036      0.000700      0.001048
      0.98527      2.30574      6.90746         0.000441     -0.000758      0.001433
      1.99089      3.58996      4.60700         0.000941      0.000494      0.001961
      8.45726      1.84544      2.93532        -0.000613      0.000452      0.000457
      4.68247      8.86298      4.50994         0.000745     -0.000939      0.000815
      2.99999      2.21980      2.16445         0.001763     -0.000852      0.001628
      5.81345      6.25775      4.98277        -0.000091      0.001104      0.000200
      3.47442      3.73312      7.20026         0.001121     -0.001437     -0.001035
      7.32768      4.42306      2.38377         0.000439     -0.000658     -0.001042
      9.86582      6.78495      0.39642        -0.001612     -0.006747     -0.003387
      3.99538      8.36891      8.28879         0.002775      0.007557      0.002477
      5.68463      7.01095      0.34118        -0.003451     -0.001463     -0.002661
      7.98027      8.38944      8.31052         0.000384      0.000794     -0.000367
      9.36035      6.77775      6.09611        -0.000104      0.001448     -0.001640
      2.54775      5.31287      3.77746        -0.000241     -0.000807     -0.004028
      3.88357      3.82475      1.45812        -0.002506     -0.002334     -0.002275
      6.15441      5.23074      9.39209         0.000842     -0.000567     -0.001293
      7.54282      3.64762      7.22680         0.004123      0.000892      0.001021
      0.74522      2.08490      4.91476         0.002490      0.000867      0.000124
      4.26886      8.50254      2.54025        -0.002216     -0.002566     -0.002192
      1.75206      5.59813      9.78195         0.000364      0.000161      0.001171
      8.59653      8.27755      2.53756        -0.000442      0.000747      0.001253
 -----------------------------------------------------------------------------------
    total drift:                                0.020935     -0.017900     -0.010360
```

This is the unstrained structure of polymorph F1. Reduced by its symmetry, with the conventional cell in Å and degrees and one atom of each site, it is:

```
P1; a 8.040, b 8.228, c 10.567, α 72.9, β 85.2, γ 73.6
Rb 0.494 0.606 0.494
Rb 0.296 0.203 0.713
Rb 0.750 0.471 0.236
Li 0.689 0.995 0.561
Li 0.333 0.175 0.393
Tl 0.013 0.343 0.969
Tl 0.767 0.953 0.251
Ag 0.979 0.844 0.039
Ag 0.191 0.749 0.821
Sb 0.451 0.875 0.034
Sb 0.686 0.751 0.823
Sb 0.917 0.630 0.604
Sb 0.123 0.531 0.374
Sb 0.343 0.430 0.144
Sb 0.574 0.311 0.930
Sb 0.805 0.191 0.716
Sb 0.016 0.080 0.487
Sb 0.220 0.982 0.252
O 0.196 0.987 0.062
O 0.468 0.863 0.225
O 0.465 0.117 0.959
O 0.432 0.847 0.853
O 0.709 0.777 0.003
O 0.689 0.000 0.735
O 0.665 0.740 0.637
O 0.943 0.663 0.782
O 0.910 0.884 0.512
O 0.873 0.611 0.424
O 0.163 0.550 0.554
O 0.132 0.775 0.298
O 0.093 0.541 0.182
O 0.371 0.411 0.340
O 0.421 0.639 0.107
O 0.329 0.459 0.950
O 0.586 0.285 0.123
O 0.685 0.505 0.906
O 0.572 0.350 0.736
O 0.815 0.146 0.913
O 0.920 0.382 0.696
O 0.778 0.224 0.519
O 0.038 0.033 0.684
O 0.116 0.282 0.456
O 0.984 0.124 0.291
O 0.259 0.954 0.447
O 0.292 0.200 0.214
Rb has 8 or 9 O at 2.76–3.36 Å; Li has 4 O at 1.85–2.12 Å; Tl has 6 O at 2.64–2.95 Å; Ag has 4 O at 2.37–2.49 Å; Sb has 6 O at 1.92–2.05 Å.
```

Tensors and directions refer to the frame that has x along a and y in the plane of a and b. In it the conventional cell's vectors, in Å, are:

```
a = 8.0405 0.0005 -0.0007
b = 2.3181 7.8951 0.0000
c = 0.8788 2.9872 10.0975
```

### The strained cells

Hooke's law in Voigt's notation is σ = C ε, where the indices 1 to 6 stand for xx, yy, zz, yz, xz and xy, and a shear is the engineering strain, twice the tensor's entry. The symmetry of this cell leaves 21 independent constants. Each strain gives six stresses, and 6 strains fix them all. Each is taken with both signs, and half the difference of the two stresses is used, which cancels the stress at rest and the term of second order. In each run the first point has the atoms carried along by the strain, and the later ones relax them at a fixed cell. The last geometry is calculated again, from its own orbitals, since the stress settles later than the energy. The forces' change between such repeats is their noise, and can take them a little over the limit.

Strain 1 is ε₁ = 1%.

```
point 1
DAV:  25    -0.650109217468E+03   -0.16958E-05   -0.16811E-05  4248   0.318E-02
   1 F= -.65010922E+03 E0= -.65010922E+03  d E =-.672980E-41
  in kB     -25.29824   -11.83587    -9.57293     0.42576    -0.43899     0.91642
  largest force 236.3 meV/Å
point 2
DAV:  18    -0.650134001678E+03   -0.16129E-05   -0.49648E-06  3864   0.201E-02
   1 F= -.65013400E+03 E0= -.65013400E+03  d E =-.507916E-31
  in kB     -12.83675    -9.07787    -9.39865    -1.70726     0.74519     1.81948
  largest force 24.3 meV/Å
point 3
DAV:  15    -0.650133873440E+03   -0.14981E-05   -0.16959E-05  3864   0.256E-02
   1 F= -.65013387E+03 E0= -.65013387E+03  d E =-.741737E-24
  in kB     -12.97202    -9.41877    -9.95588    -1.97405     0.75637     1.65455
  largest force 31.8 meV/Å
point 4
DAV:  13    -0.650134132614E+03   -0.12368E-05   -0.13296E-05  3888   0.304E-02
   1 F= -.65013413E+03 E0= -.65013413E+03  d E =-.403260E-21
  in kB     -13.07708    -9.36974   -10.02485    -1.93401     0.67628     1.67899
  largest force 24.2 meV/Å
point 5
DAV:  14    -0.650134090392E+03    0.21711E-05   -0.82975E-06  3896   0.203E-02
   1 F= -.65013409E+03 E0= -.65013409E+03  d E =-.286096E-19
  in kB     -13.14246    -9.29545    -9.91681    -1.85218     0.66352     1.70674
  largest force 31.6 meV/Å
point 6
DAV:  41    -0.650103521758E+03   -0.20610E-05   -0.20441E-05  5288   0.322E-02
   1 F= -.65010352E+03 E0= -.65010352E+03  d E =-.112970E-19
  in kB     -13.79300    -8.87841    -9.30096    -1.23918     0.50990     2.04050
  largest force 279.2 meV/Å
point 7
DAV:  27    -0.650133788516E+03   -0.20573E-05   -0.21564E-05  5736   0.335E-02
   1 F= -.65013379E+03 E0= -.65013379E+03  d E =-.131667E-41
  in kB     -12.94177    -9.14265    -9.76608    -1.82932     0.68056     1.71410
  largest force 14.2 meV/Å
point 8
DAV:  14    -0.650134049359E+03   -0.13196E-06   -0.20224E-06  3232   0.208E-02
   1 F= -.65013405E+03 E0= -.65013405E+03  d E =-.106212E-40
  in kB     -13.01194    -9.22726    -9.84294    -1.88620     0.68352     1.71149
  largest force 51.6 meV/Å
point 9
DAV:  14    -0.650134022976E+03   -0.11591E-06   -0.16327E-06  3320   0.206E-02
   1 F= -.65013402E+03 E0= -.65013402E+03  d E =-.715277E-41
  in kB     -12.84588    -9.21296    -9.81411    -1.97378     0.76222     1.68895
  largest force 16.1 meV/Å
point 10
DAV:  14    -0.650134110995E+03    0.14073E-06   -0.97291E-07  2880   0.144E-02
   1 F= -.65013411E+03 E0= -.65013411E+03  d E =-.455003E-40
  in kB     -13.01555    -9.26051    -9.88358    -1.90897     0.73230     1.67097
  largest force 31.5 meV/Å
point 11
DAV:  14    -0.650133868436E+03    0.23293E-06   -0.10149E-06  3120   0.212E-02
   1 F= -.65013387E+03 E0= -.65013387E+03  d E =-.150033E-38
  in kB     -13.36661    -9.32641   -10.03946    -1.76515     0.63850     1.63574
  largest force 42.7 meV/Å
point 12
DAV:  27    -0.650134015770E+03   -0.36462E-06   -0.14458E-05  5208   0.372E-02
   1 F= -.65013402E+03 E0= -.65013402E+03  d E =-.178851-104
  in kB     -13.14262    -9.51353   -10.11295    -1.97037     0.75894     1.69591
  largest force 15.8 meV/Å
point 13
DAV:  14    -0.650134190205E+03   -0.79702E-06   -0.20057E-06  3520   0.202E-02
   1 F= -.65013419E+03 E0= -.65013419E+03  d E =-.345666E-71
  in kB     -13.03669    -9.32788    -9.96140    -1.92610     0.68647     1.69197
  largest force 10.3 meV/Å
point 14
DAV:  14    -0.650134016176E+03   -0.16954E-06   -0.16711E-06  3240   0.227E-02
   1 F= -.65013402E+03 E0= -.65013402E+03  d E =-.381108E-62
  in kB     -13.10691    -9.36664   -10.10114    -1.90057     0.64381     1.67283
  largest force 5.6 meV/Å
point 15
DAV:  14    -0.650134192082E+03    0.22381E-06   -0.27781E-06  3312   0.186E-02
   1 F= -.65013419E+03 E0= -.65013419E+03  d E =-.115120E-56
  in kB     -13.04742    -9.34053   -10.00422    -1.91250     0.67383     1.69719
  largest force 19.0 meV/Å
point 16
DAV:  14    -0.650134140637E+03   -0.11010E-06   -0.89776E-07  2904   0.147E-02
   1 F= -.65013414E+03 E0= -.65013414E+03  d E =-.676751E-51
  in kB     -13.03658    -9.34833   -10.03235    -1.89912     0.65931     1.71748
  largest force 8.9 meV/Å
point 17
DAV:  14    -0.650133915138E+03   -0.22190E-06   -0.16396E-06  3312   0.202E-02
   1 F= -.65013392E+03 E0= -.65013392E+03  d E =-.549174E-47
  in kB     -13.07900    -9.32964   -10.11526    -1.87879     0.63634     1.66641
  largest force 18.5 meV/Å
point 18
DAV:  14    -0.650134106653E+03    0.12562E-05   -0.15623E-06  3240   0.208E-02
   1 F= -.65013411E+03 E0= -.65013411E+03  d E =-.865041E-43
  in kB     -13.04937    -9.36002   -10.05548    -1.89065     0.65053     1.71656
  largest force 8.5 meV/Å
point 19
DAV:  14    -0.650134036972E+03   -0.37886E-07   -0.58420E-07  2688   0.107E-02
   1 F= -.65013404E+03 E0= -.65013404E+03  d E =-.593739E-39
  in kB     -13.04166    -9.36375   -10.06280    -1.90050     0.63873     1.72056
  largest force 14.8 meV/Å
point 20
DAV:  14    -0.650134090262E+03   -0.80479E-07   -0.68433E-07  2832   0.128E-02
   1 F= -.65013409E+03 E0= -.65013409E+03  d E =-.221559E-35
  in kB     -13.03150    -9.32712   -10.05026    -1.91150     0.64512     1.70009
  largest force 17.7 meV/Å
point 21
DAV:  14    -0.650134063948E+03   -0.29086E-06   -0.10127E-06  2928   0.165E-02
   1 F= -.65013406E+03 E0= -.65013406E+03  d E =-.479999E-32
  in kB     -13.02673    -9.29856   -10.03156    -1.93391     0.64576     1.69048
  largest force 18.0 meV/Å
point 22
DAV:  14    -0.650134106976E+03   -0.63366E-07   -0.95047E-07  3144   0.168E-02
   1 F= -.65013411E+03 E0= -.65013411E+03  d E =-.168037E-29
  in kB     -13.03088    -9.34068   -10.03745    -1.89160     0.65058     1.71607
  largest force 13.8 meV/Å
point 23
DAV:  14    -0.650134106771E+03   -0.22526E-07   -0.22302E-07  2640   0.942E-03
   1 F= -.65013411E+03 E0= -.65013411E+03  d E =-.470346E-27
  in kB     -13.03382    -9.34392   -10.04074    -1.89112     0.64986     1.71639
  largest force 18.0 meV/Å
point 24
DAV:  23    -0.650134103771E+03    0.33903E-06   -0.14554E-05  5580   0.314E-02
   1 F= -.65013410E+03 E0= -.65013410E+03  d E =-.639436E-55
  in kB     -13.04162    -9.34620   -10.05111    -1.88681     0.64906     1.71294
  largest force 18.2 meV/Å
point 25
DAV:  14    -0.650134198173E+03    0.80010E-06   -0.79069E-07  3300   0.244E-02
   1 F= -.65013420E+03 E0= -.65013420E+03  d E =-.164874E-41
  in kB     -12.96984    -9.27083    -9.91050    -1.91468     0.69955     1.70184
  largest force 16.4 meV/Å
point 26
DAV:  25    -0.650108978364E+03    0.10901E-05   -0.17212E-05  5955   0.339E-02
   1 F= -.65010898E+03 E0= -.65010898E+03  d E =-.379842E-42
  in kB     -12.30601    -8.40469    -8.20190    -2.21119     1.23152     1.47602
  largest force 80.4 meV/Å
point 27
DAV:  24    -0.650132488304E+03   -0.18640E-05   -0.11145E-05  5340   0.279E-02
   1 F= -.65013249E+03 E0= -.65013249E+03  d E =-.190795E-28
  in kB     -12.93159    -9.15458    -9.61428    -1.94117     0.81469     1.63440
  largest force 176.7 meV/Å
point 28
DAV:  14    -0.650134179028E+03    0.10110E-06   -0.24315E-06  4110   0.282E-02
   1 F= -.65013418E+03 E0= -.65013418E+03  d E =-.940713E-26
  in kB     -12.98605    -9.27029    -9.89749    -1.92996     0.70969     1.68136
  largest force 19.4 meV/Å
point 29
DAV:  14    -0.650133716867E+03    0.12037E-06   -0.12254E-06  3180   0.201E-02
   1 F= -.65013372E+03 E0= -.65013372E+03  d E =-.131703E-24
  in kB     -13.02199    -9.23682    -9.82630    -1.99003     0.74477     1.61833
  largest force 52.4 meV/Å
point 30
DAV:  14    -0.650134112749E+03    0.21741E-07   -0.10424E-06  3030   0.175E-02
   1 F= -.65013411E+03 E0= -.65013411E+03  d E =-.313805E-23
  in kB     -12.98075    -9.25558    -9.86072    -1.93695     0.71213     1.68045
  largest force 11.8 meV/Å
point 31
DAV:  14    -0.650134124305E+03   -0.14035E-06   -0.89841E-07  2850   0.126E-02
   1 F= -.65013412E+03 E0= -.65013412E+03  d E =-.125530E-21
  in kB     -12.98381    -9.25464    -9.87339    -1.93230     0.70069     1.68497
  largest force 11.9 meV/Å
point 32
DAV:  15    -0.650133870001E+03   -0.78333E-07   -0.26264E-06  4020   0.158E-02
   1 F= -.65013387E+03 E0= -.65013387E+03  d E =-.412114E-19
  in kB     -12.90430    -9.18680    -9.90134    -1.91160     0.62477     1.72962
  largest force 30.8 meV/Å
point 33
DAV:  14    -0.650134160597E+03    0.81393E-06   -0.50098E-06  4455   0.195E-02
   1 F= -.65013416E+03 E0= -.65013416E+03  d E =-.122195E-18
  in kB     -12.99803    -9.27657    -9.91572    -1.92143     0.68994     1.69276
  largest force 18.6 meV/Å
point 34
DAV:  18    -0.650134117716E+03    0.34897E-06   -0.41157E-06  3660   0.169E-02
   1 F= -.65013412E+03 E0= -.65013412E+03  d E =-.388107E-17
  in kB     -13.03280    -9.30457    -9.90870    -1.93826     0.71495     1.67671
  largest force 6.9 meV/Å
point 35
DAV:  14    -0.650134113414E+03   -0.16145E-07   -0.22939E-07  2850   0.101E-02
   1 F= -.65013411E+03 E0= -.65013411E+03  d E =-.103183E-15
  in kB     -12.99213    -9.26421    -9.87156    -1.93671     0.71148     1.67901
  largest force 11.0 meV/Å
```

The last point's cell, positions and forces are:

```
  volume of cell :      647.39
      direct lattice vectors                 reciprocal lattice vectors
     8.120898400  0.000544700 -0.000720600     0.123141533 -0.036517195 -0.000020842
     2.341273600  7.895130500 -0.000034900    -0.000011821  0.126663691 -0.037470785
     0.887553100  2.987200900 10.097450700     0.000008788 -0.000002168  0.099034767

 POSITION                                       TOTAL-FORCE (eV/Angst)
 -----------------------------------------------------------------------------------
      8.44269      9.53156      5.67014         0.000520      0.000545      0.000519
      3.43193      2.56129      3.96830        -0.000101      0.000351      0.001256
      3.97071      7.97136      0.61409        -0.000550      0.001142     -0.001298
      6.01367      7.49764      2.27030        -0.001130     -0.000904     -0.000636
      4.91194      3.78585      9.67665        -0.000112     -0.000372      0.000300
      6.26328      9.23412      8.61011         0.000345      0.000154      0.000441
      7.56311      6.13948      0.04073        -0.000428      0.000035     -0.000050
      8.60182     10.08660      7.42588         0.000502     -0.000123      0.000324
      7.71478      7.74536      6.43344         0.000190      0.000295      0.000473
      9.89624      7.56976      7.90392         0.000442      0.000232      0.000576
      9.91610      8.50759      5.16935         0.000090      0.000363      0.000427
      8.90986      6.09632      4.27156        -0.000332      0.000264      0.000519
      3.08373      5.99241      5.59670         0.000599      0.000211      0.000369
      3.15126      7.01281      3.00884        -0.000102      0.000224      0.000130
      2.19092      4.82376      1.82598        -0.000881     -0.000998     -0.000269
      4.25317      4.25880      3.43342         0.000071      0.000968     -0.001199
      5.01313      5.36571      1.09166        -0.000354     -0.000202     -0.000094
      4.60555      6.46937      9.58146        -0.001212     -0.000643     -0.000504
      5.51562      2.61645      1.24326        -0.000385      0.000225     -0.000897
      7.55420      6.68646      9.15195        -0.000125      0.000238     -0.000259
      6.12907      4.95201      7.42995         0.000456      0.000014      0.000400
      7.76235      3.87854      9.22469         0.000746      0.000299      0.000453
      8.97870      5.08774      7.02523         0.000363      0.000059      0.000351
      7.31574      3.32021      5.24763         0.000467     -0.000161      0.000574
      0.99335      2.30209      6.91129         0.000262      0.000138      0.000597
      1.99676      3.59296      4.60060        -0.000531      0.000042      0.000678
      8.54640      1.84099      2.93126        -0.000534      0.000248     -0.000093
      4.71481      8.86443      4.50553        -0.000593     -0.001170      0.000510
      3.01208      2.22903      2.15509        -0.001093      0.000215     -0.001253
      5.85981      6.26572      4.99071         0.001360     -0.001377     -0.001915
      3.51439      3.73072      7.19936         0.001262     -0.001192     -0.001801
      7.40249      4.41635      2.37672         0.002272     -0.002549     -0.003755
      9.96432      6.79381      0.39888         0.006741     -0.004267     -0.000885
      4.03150      8.37886      8.29932         0.005574     -0.006217     -0.007142
      5.74498      7.00911      0.34185         0.001631      0.002958      0.003446
      8.06329      8.38590      8.31527        -0.004616      0.000030     -0.000855
      9.45408      6.77569      6.09749         0.000450      0.000860      0.002608
      2.56852      5.31677      3.77208        -0.000614      0.000439      0.002234
      3.91958      3.82803      1.45456        -0.000175      0.002387      0.001154
      6.21695      5.22884      9.39516        -0.005156      0.001257     -0.000184
      7.62469      3.64344      7.23312        -0.002053     -0.001511     -0.000313
      0.75230      2.08355      4.91307         0.000217     -0.000299      0.002577
      4.30922      8.50383      2.53180        -0.002017      0.006789     -0.000997
      1.76293      5.59530      9.76728         0.000067     -0.000395      0.000351
      8.69108      8.27695      2.54471        -0.001535      0.001397      0.003131
 -----------------------------------------------------------------------------------
    total drift:                               -0.021216     -0.011123      0.006692
```

Strain 1 reversed is ε₁ = −1%.

```
point 1
DAV:  31    -0.650104997223E+03    0.79899E-06   -0.13022E-05  4032   0.336E-02
   1 F= -.65010500E+03 E0= -.65010500E+03  d E =-.103650E-37
  in kB      22.42037     7.98302     5.24348    -0.65802     0.59032    -1.14135
  largest force 255.9 meV/Å
point 2
DAV:  17    -0.650130099305E+03   -0.18369E-05   -0.19964E-05  4840   0.341E-02
   1 F= -.65013010E+03 E0= -.65013010E+03  d E =-.917544E-16
  in kB       9.16265     4.39060     4.53572     1.66587    -0.67628    -1.83403
  largest force 35.2 meV/Å
point 3
DAV:  21    -0.650126319329E+03    0.21658E-05   -0.16767E-05  4008   0.381E-02
   1 F= -.65012632E+03 E0= -.65012632E+03  d E =-.799410E-33
  in kB       8.05979     5.10448     5.42073     2.39161    -0.88859    -1.47214
  largest force 42.5 meV/Å
point 4
DAV:  19    -0.650130884157E+03   -0.20310E-05   -0.16415E-05  4032   0.283E-02
   1 F= -.65013088E+03 E0= -.65013088E+03  d E =-.285403E-32
  in kB       9.50761     4.94653     5.13934     2.18210    -0.58630    -1.60294
  largest force 21.2 meV/Å
point 5
DAV:  14    -0.650130567052E+03   -0.16133E-05   -0.16980E-05  3912   0.266E-02
   1 F= -.65013057E+03 E0= -.65013057E+03  d E =-.142215E-30
  in kB       9.34579     4.79932     5.28482     2.18545    -0.48732    -1.58351
  largest force 28.2 meV/Å
point 6
DAV:  14    -0.650130939830E+03   -0.90015E-06   -0.12076E-05  3984   0.252E-02
   1 F= -.65013094E+03 E0= -.65013094E+03  d E =-.105117E-30
  in kB       9.37005     4.94816     5.24386     2.18478    -0.57583    -1.62647
  largest force 18.4 meV/Å
point 7
DAV:  14    -0.650130932538E+03    0.81865E-06   -0.26294E-06  3456   0.222E-02
   1 F= -.65013093E+03 E0= -.65013093E+03  d E =-.428212E-30
  in kB       8.97942     4.73088     5.22259     2.13040    -0.55323    -1.67556
  largest force 14.8 meV/Å
point 8
DAV:  14    -0.650130910327E+03    0.73407E-07   -0.17147E-06  3192   0.274E-02
   1 F= -.65013091E+03 E0= -.65013091E+03  d E =-.149724E-30
  in kB       8.92571     4.59872     5.30523     2.08619    -0.44422    -1.66816
  largest force 17.3 meV/Å
point 9
DAV:  14    -0.650129938613E+03    0.11323E-05   -0.37880E-06  3832   0.333E-02
   1 F= -.65012994E+03 E0= -.65012994E+03  d E =-.151594E-32
  in kB       8.95924     4.40457     5.49913     2.01641    -0.17097    -1.65885
  largest force 16.3 meV/Å
point 10
DAV:  14    -0.650130934880E+03   -0.55072E-06   -0.27826E-06  3696   0.199E-02
   1 F= -.65013093E+03 E0= -.65013093E+03  d E =-.159096E-30
  in kB       9.10362     4.65790     5.37858     2.06744    -0.40741    -1.64513
  largest force 10.1 meV/Å
point 11
DAV:  14    -0.650130836840E+03    0.57516E-07   -0.16953E-06  3296   0.183E-02
   1 F= -.65013084E+03 E0= -.65013084E+03  d E =-.905520E-31
  in kB       9.47436     4.79715     5.43375     2.05799    -0.39847    -1.58987
  largest force 16.7 meV/Å
point 12
DAV:  14    -0.650130561579E+03   -0.11062E-06   -0.15719E-06  3176   0.208E-02
   1 F= -.65013056E+03 E0= -.65013056E+03  d E =-.226467E-30
  in kB       9.56140     4.92818     5.50835     2.09327    -0.43383    -1.57352
  largest force 19.7 meV/Å
point 13
DAV:  14    -0.650130901941E+03   -0.43554E-07   -0.16584E-06  3144   0.236E-02
   1 F= -.65013090E+03 E0= -.65013090E+03  d E =-.390839E-30
  in kB       9.22251     4.76878     5.35022     2.12063    -0.43969    -1.64123
  largest force 15.8 meV/Å
point 14
DAV:  14    -0.650130811894E+03   -0.11040E-06   -0.10374E-06  2880   0.131E-02
   1 F= -.65013081E+03 E0= -.65013081E+03  d E =-.752088E-30
  in kB       9.13048     4.79284     5.39879     2.13061    -0.45609    -1.66820
  largest force 21.3 meV/Å
point 15
DAV:  14    -0.650130875857E+03   -0.65302E-07   -0.65494E-07  2808   0.127E-02
   1 F= -.65013088E+03 E0= -.65013088E+03  d E =-.669197E-30
  in kB       9.14176     4.81442     5.40558     2.15151    -0.47332    -1.66526
  largest force 17.8 meV/Å
point 16
DAV:  14    -0.650130848150E+03   -0.84625E-06   -0.13019E-06  3120   0.183E-02
   1 F= -.65013085E+03 E0= -.65013085E+03  d E =-.401576E-30
  in kB       9.15104     4.84250     5.35684     2.25821    -0.51888    -1.65812
  largest force 32.0 meV/Å
point 17
DAV:  33    -0.650131001145E+03    0.13893E-05   -0.94129E-06  4880   0.290E-02
   1 F= -.65013100E+03 E0= -.65013100E+03  d E =-.438146E-55
  in kB       7.67933     3.26486     3.92802     2.10224    -0.43248    -1.65364
  largest force 9.1 meV/Å
point 18
DAV:  14    -0.650131011014E+03    0.97316E-07   -0.27529E-06  3432   0.285E-02
   1 F= -.65013101E+03 E0= -.65013101E+03  d E =-.103506E-40
  in kB       9.18310     4.75600     5.26219     2.11878    -0.50013    -1.64452
  largest force 20.7 meV/Å
point 19
DAV:  14    -0.650130939441E+03    0.22241E-06   -0.10241E-06  3120   0.209E-02
   1 F= -.65013094E+03 E0= -.65013094E+03  d E =-.993702E-33
  in kB       9.26485     4.81212     5.22738     2.14841    -0.58432    -1.58901
  largest force 17.5 meV/Å
point 20
DAV:  23    -0.650106475336E+03    0.20295E-05   -0.74511E-06  4224   0.315E-02
   1 F= -.65010648E+03 E0= -.65010648E+03  d E =-.122872E-17
  in kB       9.82095     5.14373     4.58336     2.70434    -1.60294    -1.00935
  largest force 114.8 meV/Å
point 21
DAV:  20    -0.650130758043E+03   -0.16412E-05   -0.14794E-05  4408   0.249E-02
   1 F= -.65013076E+03 E0= -.65013076E+03  d E =-.477424E-22
  in kB       9.27573     4.82778     5.25184     2.19106    -0.62142    -1.56800
  largest force 24.5 meV/Å
point 22
DAV:  14    -0.650130954442E+03    0.50022E-07   -0.10684E-06  3144   0.249E-02
   1 F= -.65013095E+03 E0= -.65013095E+03  d E =-.158277E-20
  in kB       9.30463     4.82395     5.25848     2.13197    -0.58029    -1.57303
  largest force 12.1 meV/Å
point 23
DAV:  14    -0.650130914524E+03   -0.75044E-07   -0.80280E-07  2880   0.140E-02
   1 F= -.65013091E+03 E0= -.65013091E+03  d E =-.817385E-19
  in kB       9.36816     4.86102     5.34304     2.11326    -0.56914    -1.55912
  largest force 8.6 meV/Å
point 24
DAV:  14    -0.650130665925E+03   -0.46803E-06   -0.33098E-06  3616   0.293E-02
   1 F= -.65013067E+03 E0= -.65013067E+03  d E =-.106125E-17
  in kB       9.35623     4.87560     5.54515     2.06417    -0.47451    -1.59755
  largest force 25.0 meV/Å
point 25
DAV:  14    -0.650130930220E+03    0.26098E-06   -0.10889E-06  3144   0.288E-02
   1 F= -.65013093E+03 E0= -.65013093E+03  d E =-.752796E-16
  in kB       9.28284     4.82849     5.33827     2.13665    -0.54524    -1.58303
  largest force 31.1 meV/Å
point 26
DAV:  14    -0.650130939650E+03   -0.39761E-06   -0.20022E-06  3240   0.125E-02
   1 F= -.65013094E+03 E0= -.65013094E+03  d E =-.148630E-41
  in kB       9.14645     4.72325     5.24254     2.15746    -0.53488    -1.61349
  largest force 24.2 meV/Å
point 27
DAV:  14    -0.650130912822E+03   -0.86766E-07   -0.10948E-06  3144   0.187E-02
   1 F= -.65013091E+03 E0= -.65013091E+03  d E =-.656970E-40
  in kB       9.39200     4.88504     5.36770     2.11194    -0.56904    -1.55894
  largest force 18.8 meV/Å
point 28
DAV:  14    -0.650130915008E+03   -0.29773E-07   -0.27540E-07  2640   0.824E-03
   1 F= -.65013092E+03 E0= -.65013092E+03  d E =-.273270E-38
  in kB       9.36998     4.86317     5.34646     2.11228    -0.56825    -1.55972
  largest force 14.4 meV/Å
```

The last point's cell, positions and forces are:

```
  volume of cell :      634.57
      direct lattice vectors                 reciprocal lattice vectors
     7.960088600  0.000544700 -0.000720600     0.125629239 -0.036517196 -0.000020841
     2.294911800  7.895130500 -0.000034900    -0.000012060  0.126663691 -0.037470785
     0.869977700  2.987200900 10.097450700     0.000008965 -0.000002168  0.099034767

 POSITION                                       TOTAL-FORCE (eV/Angst)
 -----------------------------------------------------------------------------------
      8.23219      9.53069      5.66304         0.000799      0.000854     -0.000391
      3.41369      2.55927      3.97920         0.001913     -0.002685     -0.000364
      3.86226      7.98110      0.62858        -0.001312     -0.002187     -0.001241
      5.90807      7.47218      2.26795         0.002620     -0.001473      0.001473
      4.80388      3.78708      9.68403        -0.000926     -0.000016     -0.001225
      6.10947      9.24495      8.61098        -0.002787     -0.000124     -0.000692
      7.43589      6.14178      0.02846         0.000053     -0.000258     -0.000675
      6.11180      2.19981      7.41597        -0.002575     -0.000356      0.000617
      7.53305      7.74804      6.43884        -0.002380      0.002088      0.000419
      9.72659      7.57824      7.89151         0.000631      0.001850      0.000215
      9.70497      8.50844      5.16194        -0.001008     -0.000004      0.000875
      8.70959      6.08482      4.28419        -0.002877      0.001317     -0.000612
      3.05463      5.99964      5.58977         0.001985      0.000143      0.002092
      3.07368      7.00701      3.00735         0.001574     -0.000485     -0.000031
      2.12123      4.79470      1.85041        -0.000796      0.000823     -0.001714
      4.21267      4.26196      3.42543         0.002350      0.000023      0.001405
      4.89379      5.36933      1.06824        -0.000729      0.000449     -0.001113
      4.48503      6.45114      9.59514        -0.000705      0.001698     -0.002156
      5.44686      2.62227      1.23034         0.001720      0.000018      0.001065
      7.40304      6.70127      9.14001        -0.002095      0.001304     -0.000667
      5.98347      4.96357      7.42605        -0.003188      0.001320     -0.000137
      7.62425      3.88463      9.20821        -0.000730     -0.001174     -0.000113
      8.81218      5.09638      7.02124        -0.000224     -0.000109      0.001064
      7.14345      3.32502      5.23985        -0.002202      0.000793      0.000809
      0.98219      2.30844      6.90253         0.000833     -0.001764      0.001495
      1.98289      3.58860      4.61452         0.001038      0.000201      0.001468
      8.36851      1.85216      2.93778        -0.001839      0.001047     -0.001131
      4.64655      8.85810      4.51205         0.003171     -0.000497      0.002700
      2.99324      2.20472      2.17619         0.001489      0.000404      0.001490
      5.76823      6.25051      4.97764        -0.002246     -0.000197     -0.002685
      3.43996      3.73904      7.20132        -0.005054     -0.002177      0.000617
      7.24760      4.43099      2.39135         0.005747      0.000116     -0.000605
      9.76150      6.78035      0.40421         0.008536     -0.006782     -0.009422
      3.95850      8.36853      8.29254         0.000337     -0.001779     -0.009640
      5.62293      7.01115      0.33843         0.001452      0.004254      0.005322
      7.90195      8.39284      8.30659         0.002047     -0.003056     -0.003284
      9.26955      6.78034      6.09407        -0.002439     -0.000242     -0.003924
      2.52421      5.30887      3.77820         0.002244     -0.000500      0.007681
      3.84509      3.81726      1.45903        -0.001359     -0.001488      0.004830
      6.09610      5.23156      9.38886         0.001952     -0.000509      0.001065
      7.46824      3.65114      7.22204        -0.002593      0.003390     -0.003463
      0.73769      2.08595      4.91547        -0.001947      0.000409     -0.001824
      4.22529      8.49914      2.54572         0.002407      0.002249      0.006276
      1.74127      5.60168      9.79795        -0.001289      0.000460      0.000899
      8.49589      8.28381      2.53723        -0.001599      0.002654      0.003232
 -----------------------------------------------------------------------------------
    total drift:                               -0.010414     -0.006201     -0.015683
```

Strain 2 is ε₂ = 1%.

```
point 1
DAV:  30    -0.650102910946E+03   -0.37858E-06   -0.12084E-05  3608   0.306E-02
   1 F= -.65010291E+03 E0= -.65010291E+03  d E =-.480087E-37
  in kB     -11.93685   -28.70646   -10.44640    -3.05110     2.34227     1.99081
  largest force 115.2 meV/Å
point 2
DAV:  16    -0.650115421552E+03    0.86533E-06   -0.18334E-05  4296   0.410E-02
   1 F= -.65011542E+03 E0= -.65011542E+03  d E =-.932500E-22
  in kB      -9.62334   -21.81119    -9.46253    -2.67664    -0.07085     1.32496
  largest force 21.2 meV/Å
point 3
DAV:  12    -0.650115707910E+03   -0.11749E-05   -0.14348E-05  4184   0.279E-02
   1 F= -.65011571E+03 E0= -.65011571E+03  d E =-.839120E-18
  in kB      -9.35313   -22.44222    -9.45644    -3.27415     0.20811     1.43867
  largest force 16.9 meV/Å
point 4
DAV:  13    -0.650115896034E+03   -0.12446E-05   -0.12312E-05  3720   0.269E-02
   1 F= -.65011590E+03 E0= -.65011590E+03  d E =-.280250E-16
  in kB      -9.23998   -22.48061    -9.50675    -3.30980     0.26285     1.50927
  largest force 34.4 meV/Å
point 5
DAV:  14    -0.650115768638E+03   -0.12201E-06   -0.12619E-06  3136   0.182E-02
   1 F= -.65011577E+03 E0= -.65011577E+03  d E =-.130955E-15
  in kB      -9.17974   -22.32187    -9.52256    -3.21796     0.22770     1.48050
  largest force 49.0 meV/Å
point 6
DAV:  14    -0.650115833481E+03    0.53668E-06   -0.10716E-05  4416   0.256E-02
   1 F= -.65011583E+03 E0= -.65011583E+03  d E =-.427009E-15
  in kB      -9.29937   -22.21127    -9.43515    -3.08656     0.17972     1.39974
  largest force 25.2 meV/Å
point 7
DAV:  14    -0.650115856345E+03   -0.24789E-07   -0.70842E-07  3120   0.191E-02
   1 F= -.65011586E+03 E0= -.65011586E+03  d E =-.120358E-40
  in kB      -9.25540   -22.19186    -9.37302    -3.13475     0.16265     1.42968
  largest force 23.4 meV/Å
point 8
DAV:  14    -0.650115928582E+03   -0.26179E-07   -0.22252E-06  3232   0.167E-02
   1 F= -.65011593E+03 E0= -.65011593E+03  d E =-.790685E-40
  in kB      -9.21433   -22.27121    -9.42683    -3.19252     0.18045     1.46868
  largest force 23.4 meV/Å
point 9
DAV:  23    -0.650087163480E+03   -0.15752E-05   -0.18746E-05  4664   0.863E-02
   1 F= -.65008716E+03 E0= -.65008716E+03  d E =-.137030E-40
  in kB      -7.14231   -21.98156    -9.07250    -4.35902     0.44826     2.15743
  largest force 98.8 meV/Å
point 10
DAV:  22    -0.650114037574E+03   -0.16155E-05   -0.83840E-06  3696   0.218E-02
   1 F= -.65011404E+03 E0= -.65011404E+03  d E =-.342190E-39
  in kB      -9.28930   -22.58473    -9.82389    -3.29303     0.20977     1.56543
  largest force 150.9 meV/Å
point 11
DAV:  19    -0.650115893370E+03    0.14107E-05   -0.14030E-06  3208   0.153E-02
   1 F= -.65011589E+03 E0= -.65011589E+03  d E =-.696358E-38
  in kB      -9.17367   -22.28174    -9.47781    -3.19410     0.18652     1.49583
  largest force 80.3 meV/Å
point 12
DAV:  14    -0.650115938818E+03   -0.83855E-06   -0.15130E-06  2880   0.256E-02
   1 F= -.65011594E+03 E0= -.65011594E+03  d E =-.171257E-37
  in kB      -9.18898   -22.28878    -9.47417    -3.19163     0.20345     1.48261
  largest force 15.4 meV/Å
point 13
DAV:  14    -0.650115953160E+03   -0.66437E-07   -0.16480E-06  3072   0.252E-02
   1 F= -.65011595E+03 E0= -.65011595E+03  d E =-.127378E-37
  in kB      -9.21167   -22.23866    -9.42605    -3.18125     0.21907     1.46959
  largest force 16.9 meV/Å
point 14
DAV:  14    -0.650115931375E+03   -0.84372E-07   -0.84801E-07  2880   0.131E-02
   1 F= -.65011593E+03 E0= -.65011593E+03  d E =-.924299E-38
  in kB      -9.21113   -22.18978    -9.42628    -3.15372     0.22737     1.44337
  largest force 15.5 meV/Å
point 15
DAV:  14    -0.650115960365E+03   -0.80130E-07   -0.90407E-07  2640   0.125E-02
   1 F= -.65011596E+03 E0= -.65011596E+03  d E =-.205077E-37
  in kB      -9.20317   -22.19502    -9.41027    -3.15983     0.21935     1.44230
  largest force 15.2 meV/Å
point 16
DAV:  16    -0.650111623054E+03   -0.15979E-05   -0.17569E-05  4104   0.331E-02
   1 F= -.65011162E+03 E0= -.65011162E+03  d E =-.970510E-34
  in kB      -9.21822   -22.55186    -9.54548    -3.23636    -0.03809     1.52063
  largest force 51.1 meV/Å
point 17
DAV:  30    -0.650115963238E+03   -0.63139E-06   -0.15542E-05  3976   0.306E-02
   1 F= -.65011596E+03 E0= -.65011596E+03  d E =-.665343E-56
  in kB      -9.22668   -22.22216    -9.43052    -3.16568     0.22554     1.43857
  largest force 4.9 meV/Å
point 18
DAV:  14    -0.650115959279E+03   -0.92172E-07   -0.39026E-07  3120   0.202E-02
   1 F= -.65011596E+03 E0= -.65011596E+03  d E =-.215769E-38
  in kB      -9.20876   -22.20111    -9.41516    -3.16100     0.22008     1.44163
  largest force 6.3 meV/Å
```

The last point's cell, positions and forces are:

```
  volume of cell :      647.39
      direct lattice vectors                 reciprocal lattice vectors
     8.040493500  0.000550100 -0.000720600     0.124372947 -0.036155639 -0.000020841
     2.318092700  7.974081800 -0.000034900    -0.000011938  0.125409595 -0.037470784
     0.878765400  3.017072900 10.097450700     0.000008876 -0.000002147  0.099034767

 POSITION                                       TOTAL-FORCE (eV/Angst)
 -----------------------------------------------------------------------------------
      8.35395      9.61424      5.68071        -0.000169      0.000066     -0.000351
      3.40811      2.60936      3.96235         0.003439     -0.000877      0.001666
      3.91646      8.05051      0.62416        -0.000885     -0.000804     -0.000274
      5.96316      7.57024      2.26766         0.000258      0.000550     -0.000112
      4.86717      3.81277      9.68941         0.000322      0.000460      0.000445
      6.18680      9.33259      8.61110         0.000505     -0.000664      0.000568
      7.49664      6.19283      0.03992         0.000182      0.000696      0.000426
      8.52018     10.17671      7.43632         0.000705      0.000506      0.000618
      7.63073      7.82890      6.43650        -0.000288     -0.000001      0.001422
      9.81161      7.63794      7.90470         0.000414      0.000256      0.000525
      9.83130      8.58792      5.18272         0.000267      0.000246      0.000327
      8.81544      6.16813      4.27117        -0.000423      0.000643     -0.000373
      3.06423      6.04261      5.59878         0.000246     -0.000171     -0.000030
      3.14060      7.07864      3.02588         0.000691     -0.000076      0.000120
      2.16316      4.87043      1.83333         0.000233      0.001467     -0.001098
      4.22793      4.30472      3.42760         0.000100      0.000362     -0.000740
      4.95154      5.42294      1.07751         0.000684     -0.000133      0.000179
      4.54288      6.51512      9.58624         0.000470      0.000558     -0.000261
      5.47966      2.65417      1.23594         0.000160      0.000155      0.000006
      7.46430      6.76021      9.13277         0.000073      0.000458      0.000329
      6.04545      4.98589      7.42807        -0.000209     -0.000095      0.000785
      7.69424      3.93343      9.21615         0.000392     -0.000330      0.000224
      8.87683      5.14785      7.00880        -0.000687      0.000544      0.000726
      7.21985      3.33386      5.24644        -0.000042      0.000387      0.000588
      0.99402      2.34588      6.90790        -0.000035     -0.000739      0.000623
      1.96663      3.63849      4.58525        -0.000670      0.000055     -0.000474
      8.45208      1.84732      2.93708        -0.000614      0.000252     -0.000217
      4.69114      8.97554      4.50729         0.000070     -0.000239     -0.000567
      2.98987      2.25021      2.15389        -0.000332      0.000201     -0.000278
      5.80682      6.33799      4.99056         0.000655     -0.002331     -0.001648
      3.47433      3.76442      7.19869        -0.001392      0.000115      0.000053
      7.33021      4.45641      2.38941         0.002381      0.000294     -0.001530
      9.86705      6.85716      0.39537        -0.002547      0.000177     -0.000208
      3.99478      8.45706      8.29467        -0.004492     -0.004383      0.000728
      5.68351      7.07725      0.34276        -0.002856      0.000519     -0.002603
      7.98180      8.46694      8.31612         0.003687      0.000861      0.002777
      9.36288      6.84511      6.09719         0.001806     -0.000230      0.001627
      2.54840      5.37315      3.77165        -0.001602      0.000737     -0.001096
      3.88342      3.86526      1.45322        -0.004065      0.000764     -0.004060
      6.15030      5.27778      9.39241         0.002919      0.000749      0.001661
      7.54227      3.68091      7.22779         0.003415     -0.000255      0.002216
      0.74621      2.10818      4.91560         0.000065     -0.000005      0.000596
      4.27270      8.59309      2.53930        -0.002940     -0.000064     -0.002305
      1.74163      5.64697      9.77305        -0.000069     -0.000054     -0.000376
      8.60329      8.35901      2.53696         0.000175     -0.000627     -0.000636
 -----------------------------------------------------------------------------------
    total drift:                               -0.003298      0.008037      0.000208
```

Strain 2 reversed is ε₂ = −1%.

```
point 1
DAV:  22    -0.650098534004E+03   -0.17657E-06   -0.21209E-05  5928   0.325E-02
   1 F= -.65009853E+03 E0= -.65009853E+03  d E =-.384474E-67
  in kB       7.67351    25.32765     5.76134     3.51511    -2.75441    -2.17381
  largest force 125.1 meV/Å
point 2
DAV:  17    -0.650112491987E+03    0.20966E-05   -0.19882E-05  4448   0.417E-02
   1 F= -.65011249E+03 E0= -.65011249E+03  d E =-.731213E-26
  in kB       4.17204    15.98606     4.10216     2.39353     0.15673    -1.29943
  largest force 42.2 meV/Å
point 3
DAV:  12    -0.650113503483E+03    0.21650E-05   -0.21435E-05  4960   0.353E-02
   1 F= -.65011350E+03 E0= -.65011350E+03  d E =-.288594E-23
  in kB       4.57772    16.97615     4.61161     3.12616     0.06369    -1.46122
  largest force 54.6 meV/Å
point 4
DAV:  12    -0.650113783430E+03    0.27777E-06   -0.12028E-05  4888   0.332E-02
   1 F= -.65011378E+03 E0= -.65011378E+03  d E =-.644779E-22
  in kB       5.06119    18.22980     4.97745     3.57793    -0.29063    -1.55519
  largest force 27.4 meV/Å
point 5
DAV:  14    -0.650114134768E+03    0.92397E-07   -0.35892E-06  3816   0.269E-02
   1 F= -.65011413E+03 E0= -.65011413E+03  d E =-.155824E-19
  in kB       4.94499    17.88000     4.82128     3.31905    -0.22525    -1.54755
  largest force 7.9 meV/Å
point 6
DAV:  14    -0.650114160059E+03    0.28522E-07   -0.23074E-06  3480   0.367E-02
   1 F= -.65011416E+03 E0= -.65011416E+03  d E =-.134264E-17
  in kB       4.91857    17.60510     4.73091     3.16819    -0.16881    -1.48346
  largest force 15.5 meV/Å
point 7
DAV:  21    -0.650097990332E+03    0.21346E-05   -0.21244E-05  4248   0.366E-02
   1 F= -.65009799E+03 E0= -.65009799E+03  d E =-.803872E-35
  in kB       4.38367    13.61089     3.02256     1.11211     0.65536    -0.68069
  largest force 114.4 meV/Å
point 8
DAV:  22    -0.650113949950E+03   -0.79818E-06   -0.97564E-06  3888   0.247E-02
   1 F= -.65011395E+03 E0= -.65011395E+03  d E =-.105935E-41
  in kB       4.96988    17.41022     4.68145     3.02524    -0.10136    -1.44784
  largest force 67.3 meV/Å
point 9
DAV:  14    -0.650114162491E+03   -0.26871E-06   -0.16151E-06  3264   0.156E-02
   1 F= -.65011416E+03 E0= -.65011416E+03  d E =-.362747E-41
  in kB       4.98104    17.61025     4.75371     3.16508    -0.15453    -1.47155
  largest force 12.6 meV/Å
point 10
DAV:  14    -0.650114114955E+03    0.19505E-05   -0.47658E-06  4136   0.218E-02
   1 F= -.65011411E+03 E0= -.65011411E+03  d E =-.247941E-40
  in kB       4.94292    17.55847     4.65571     3.20616    -0.15148    -1.47919
  largest force 26.5 meV/Å
point 11
DAV:  14    -0.650114177323E+03    0.20897E-07   -0.12426E-06  2904   0.184E-02
   1 F= -.65011418E+03 E0= -.65011418E+03  d E =-.852370E-40
  in kB       4.96376    17.62157     4.74238     3.18006    -0.13057    -1.49374
  largest force 22.8 meV/Å
point 12
DAV:  14    -0.650113989701E+03   -0.19687E-06   -0.29340E-06  3552   0.182E-02
   1 F= -.65011399E+03 E0= -.65011399E+03  d E =-.611469E-40
  in kB       4.90518    17.66111     4.88036     3.15710    -0.04973    -1.51985
  largest force 19.2 meV/Å
point 13
DAV:  14    -0.650114193384E+03   -0.60238E-07   -0.18751E-06  3240   0.269E-02
   1 F= -.65011419E+03 E0= -.65011419E+03  d E =-.197410E-38
  in kB       4.97426    17.67797     4.78879     3.19796    -0.12771    -1.49901
  largest force 7.5 meV/Å
point 14
DAV:  14    -0.650114156156E+03    0.22679E-07   -0.10321E-06  3120   0.152E-02
   1 F= -.65011416E+03 E0= -.65011416E+03  d E =-.768645E-38
  in kB       4.99903    17.80280     4.81056     3.29414    -0.18328    -1.50789
  largest force 21.1 meV/Å
point 15
DAV:  14    -0.650113949375E+03   -0.45184E-08   -0.11667E-06  3144   0.199E-02
   1 F= -.65011395E+03 E0= -.65011395E+03  d E =-.265327E-37
  in kB       5.06734    18.01067     4.88786     3.38215    -0.25344    -1.52122
  largest force 18.4 meV/Å
point 16
DAV:  14    -0.650114130730E+03    0.17029E-06   -0.74576E-07  2928   0.149E-02
   1 F= -.65011413E+03 E0= -.65011413E+03  d E =-.130512E-36
  in kB       5.00975    17.85649     4.83558     3.30277    -0.19629    -1.52005
  largest force 27.3 meV/Å
point 17
DAV:  14    -0.650114086942E+03   -0.32703E-06   -0.26867E-06  3504   0.166E-02
   1 F= -.65011409E+03 E0= -.65011409E+03  d E =-.295549E-36
  in kB       4.98272    17.83030     4.83682     3.23412    -0.16235    -1.54798
  largest force 35.2 meV/Å
point 18
DAV:  29    -0.650114195966E+03   -0.29562E-07   -0.45600E-06  3392   0.302E-02
   1 F= -.65011420E+03 E0= -.65011420E+03  d E =-.108050E-35
  in kB       4.82699    17.53893     4.64078     3.20189    -0.12749    -1.50632
  largest force 5.2 meV/Å
point 19
DAV:  14    -0.650114193348E+03   -0.80443E-07   -0.75655E-07  3072   0.179E-02
   1 F= -.65011419E+03 E0= -.65011419E+03  d E =-.376232E-22
  in kB       4.94612    17.65001     4.76101     3.19728    -0.12688    -1.49979
  largest force 4.8 meV/Å
point 20
DAV:  14    -0.650114193928E+03   -0.24855E-07   -0.26182E-07  2880   0.999E-03
   1 F= -.65011419E+03 E0= -.65011419E+03  d E =-.222652E-15
  in kB       4.95239    17.65605     4.76755     3.19709    -0.12627    -1.50046
  largest force 3.9 meV/Å
```

The last point's cell, positions and forces are:

```
  volume of cell :      634.57
      direct lattice vectors                 reciprocal lattice vectors
     8.040493500  0.000539300 -0.000720600     0.124372948 -0.036886056 -0.000020841
     2.318092700  7.816179200 -0.000034900    -0.000011940  0.127943122 -0.037470785
     0.878765400  2.957328900 10.097450700     0.000008876 -0.000002190  0.099034767

 POSITION                                       TOTAL-FORCE (eV/Angst)
 -----------------------------------------------------------------------------------
      8.32194      9.45722      5.65156        -0.000010     -0.000565     -0.000733
      3.43701      2.51372      3.99094         0.001679     -0.000057      0.000599
      3.91755      7.90013      0.62200         0.000209     -0.000364      0.000548
      5.96303      7.40099      2.27246         0.000781     -0.000190     -0.000372
      4.84537      3.76108      9.67104         0.000926     -0.000720      0.000180
      6.18288      9.14478      8.61256        -0.000159      0.000132     -0.000518
      7.50388      6.08975      0.02718        -0.000389     -0.000562     -0.000199
      6.16480      2.19169      7.40527         0.000899     -0.000369      0.000039
      7.61379      7.66659      6.43444         0.000032     -0.000090     -0.000298
      9.80950      7.51303      7.88849        -0.000935     -0.000600     -0.000005
      9.78571      8.43019      5.14643         0.001757     -0.000666      0.000892
      8.80329      6.01332      4.28337         0.000959      0.000298      0.000001
      3.07203      5.95151      5.59052         0.000170     -0.000896     -0.000284
      3.08966      6.93972      2.99429         0.000093     -0.000306     -0.000334
      2.15071      4.74739      1.84527         0.000940      0.000508      0.000278
      4.23912      4.21603      3.43579         0.001020     -0.000152     -0.000114
      4.96065      5.31086      1.08709        -0.001091      0.000227     -0.000280
      4.54721      6.40686      9.59343        -0.000062     -0.000378      0.000329
      5.48340      2.58271      1.23852         0.000555      0.000296     -0.000312
      7.49246      6.62774      9.15911        -0.001068     -0.000306     -0.001310
      6.06336      4.93188      7.42818        -0.001106     -0.001556     -0.000396
      7.68976      3.82987      9.21554        -0.000700      0.000509     -0.000749
      8.91088      5.03778      7.03675        -0.001146      0.000069     -0.001215
      7.23717      3.31243      5.24047        -0.000655     -0.001320     -0.000009
      0.97739      2.26517      6.90552         0.000192      0.000659     -0.000515
      2.01143      3.54380      4.63276        -0.000253     -0.000263     -0.001162
      8.46416      1.84467      2.93208         0.000386     -0.000544      0.000151
      4.66934      8.74785      4.51387         0.000440      0.000578     -0.000175
      3.01760      2.18405      2.18323         0.000376     -0.000695      0.000480
      5.81986      6.17892      4.97694         0.001485     -0.000773     -0.000093
      3.47835      3.70346      7.20131        -0.002552      0.001344      0.001806
      7.32400      4.38874      2.37757         0.000791      0.000731      0.000589
      9.86994      6.70508      0.39539        -0.001586      0.001502     -0.003207
      4.00078      8.28135      8.28228         0.000368     -0.000120      0.001324
      5.68622      6.94275      0.33971        -0.001778      0.000620     -0.002051
      7.98073      8.31241      8.30437         0.001370      0.001084      0.003326
      9.35716      6.71288      6.09290         0.000949      0.000040      0.001754
      2.54517      5.25273      3.78142        -0.001704      0.000599     -0.000744
      3.88366      3.77988      1.46405        -0.002635      0.001079     -0.000713
      6.16092      5.18280      9.39210         0.001012      0.000555      0.001150
      7.54706      3.61544      7.22664         0.002508     -0.000688      0.002566
      0.74177      2.06174      4.91286        -0.000216      0.000001      0.000215
      4.26463      8.40959      2.54138        -0.002386      0.001308     -0.001126
      1.76393      5.55108      9.78889         0.000062     -0.000602     -0.000533
      8.58821      8.19321      2.53448         0.000472      0.000642      0.001221
 -----------------------------------------------------------------------------------
    total drift:                               -0.011645      0.009550      0.013800
```

Strain 3 is ε₃ = 1%.

```
point 1
DAV:  71    -0.650102410636E+03    0.13032E-05   -0.59602E-06  3480   0.288E-02
   1 F= -.65010241E+03 E0= -.65010241E+03  d E =-.955495E-35
  in kB      -9.55827   -10.21679   -28.31548     1.68972    -3.25168     1.28464
  largest force 229.2 meV/Å
point 2
DAV:  13    -0.650127937898E+03   -0.84472E-06   -0.18577E-05  4368   0.362E-02
   1 F= -.65012794E+03 E0= -.65012794E+03  d E =-.216757E-41
  in kB      -9.10493    -8.79859   -15.73156     2.08430    -2.94082     5.21757
  largest force 20.9 meV/Å
point 3
DAV:  17    -0.650127244315E+03   -0.14606E-05   -0.16045E-05  4328   0.303E-02
   1 F= -.65012724E+03 E0= -.65012724E+03  d E =-.423742E-15
  in kB      -9.91795    -9.52845   -16.07264     2.39419    -2.78813     5.23234
  largest force 38.3 meV/Å
point 4
DAV:  16    -0.650127945538E+03   -0.17072E-05   -0.14743E-05  3960   0.244E-02
   1 F= -.65012795E+03 E0= -.65012795E+03  d E =-.165430E-38
  in kB      -9.82069    -9.42653   -16.16050     2.35332    -2.85077     5.23535
  largest force 47.3 meV/Å
point 5
DAV:  14    -0.650127838932E+03   -0.81850E-06   -0.43167E-06  3576   0.243E-02
   1 F= -.65012784E+03 E0= -.65012784E+03  d E =-.155933E-37
  in kB      -9.92178    -9.45203   -16.06166     2.47382    -2.81341     5.27758
  largest force 20.5 meV/Å
point 6
DAV:  14    -0.650127926386E+03    0.74376E-06   -0.47757E-06  3696   0.196E-02
   1 F= -.65012793E+03 E0= -.65012793E+03  d E =-.879317E-37
  in kB      -9.93739    -9.45060   -15.98817     2.41873    -2.87224     5.28823
  largest force 35.9 meV/Å
point 7
DAV:  18    -0.650126488413E+03   -0.17613E-05   -0.62742E-06  3744   0.227E-02
   1 F= -.65012649E+03 E0= -.65012649E+03  d E =-.162540E-36
  in kB      -9.74366    -9.20379   -15.63148     2.21426    -2.94159     5.25269
  largest force 42.1 meV/Å
point 8
DAV:  14    -0.650127877594E+03   -0.37075E-06   -0.15615E-05  4032   0.312E-02
   1 F= -.65012788E+03 E0= -.65012788E+03  d E =-.224671E-35
  in kB      -9.80381    -9.28732   -15.83195     2.34935    -2.90009     5.27861
  largest force 101.8 meV/Å
point 9
DAV:  14    -0.650127910356E+03    0.26116E-06   -0.39014E-06  3776   0.285E-02
   1 F= -.65012791E+03 E0= -.65012791E+03  d E =-.600939E-35
  in kB      -9.69952    -9.22464   -15.83314     2.28628    -2.84306     5.22932
  largest force 16.5 meV/Å
point 10
DAV:  14    -0.650127806695E+03   -0.12147E-05   -0.11648E-05  4056   0.225E-02
   1 F= -.65012781E+03 E0= -.65012781E+03  d E =-.633727E-33
  in kB     -10.09617    -9.58400   -15.97572     2.55579    -2.87236     5.35529
  largest force 21.2 meV/Å
point 11
DAV:  14    -0.650127986376E+03   -0.10941E-05   -0.71124E-06  3936   0.242E-02
   1 F= -.65012799E+03 E0= -.65012799E+03  d E =-.136153E-33
  in kB      -9.87028    -9.34089   -15.85646     2.39997    -2.82295     5.26927
  largest force 28.6 meV/Å
point 12
DAV:  16    -0.650127831373E+03    0.14829E-05   -0.40745E-06  3808   0.196E-02
   1 F= -.65012783E+03 E0= -.65012783E+03  d E =-.187885E-32
  in kB     -10.21995    -9.60759   -15.97297     2.60684    -2.82262     5.34547
  largest force 20.4 meV/Å
point 13
DAV:  23    -0.650127909326E+03   -0.30065E-06   -0.88127E-06  4688   0.297E-02
   1 F= -.65012791E+03 E0= -.65012791E+03  d E =-.131363E-46
  in kB      -9.75940    -9.28247   -15.90245     2.29221    -2.85139     5.23325
  largest force 15.9 meV/Å
point 14
DAV:  14    -0.650128071607E+03   -0.99428E-06   -0.29490E-06  3632   0.281E-02
   1 F= -.65012807E+03 E0= -.65012807E+03  d E =-.286703E-31
  in kB      -9.93533    -9.46170   -16.00605     2.37656    -2.87064     5.26350
  largest force 19.2 meV/Å
point 15
DAV:  14    -0.650127892615E+03   -0.14732E-06   -0.11113E-06  3192   0.184E-02
   1 F= -.65012789E+03 E0= -.65012789E+03  d E =-.339256E-22
  in kB     -10.00656    -9.56523   -16.00843     2.39400    -2.85217     5.27231
  largest force 13.4 meV/Å
point 16
DAV:  14    -0.650128068762E+03   -0.63184E-07   -0.81823E-07  3144   0.151E-02
   1 F= -.65012807E+03 E0= -.65012807E+03  d E =-.796572E-17
  in kB      -9.89297    -9.42619   -15.96011     2.37027    -2.85916     5.25963
  largest force 7.1 meV/Å
point 17
DAV:  14    -0.650128072044E+03   -0.80538E-07   -0.92142E-07  3000   0.152E-02
   1 F= -.65012807E+03 E0= -.65012807E+03  d E =-.126959E-38
  in kB      -9.84596    -9.37111   -15.89588     2.38642    -2.86117     5.26441
  largest force 16.0 meV/Å
point 18
DAV:  14    -0.650127849874E+03    0.41128E-06   -0.89613E-07  3144   0.188E-02
   1 F= -.65012785E+03 E0= -.65012785E+03  d E =-.962140E-35
  in kB      -9.81130    -9.31636   -15.79851     2.41433    -2.85978     5.27714
  largest force 15.7 meV/Å
point 19
DAV:  14    -0.650128015262E+03   -0.56622E-07   -0.60664E-07  2880   0.156E-02
   1 F= -.65012802E+03 E0= -.65012802E+03  d E =-.160755E-31
  in kB      -9.86190    -9.37449   -15.86378     2.39411    -2.85869     5.27254
  largest force 20.2 meV/Å
point 20
DAV:  14    -0.650128031377E+03   -0.11906E-06   -0.18723E-06  3192   0.173E-02
   1 F= -.65012803E+03 E0= -.65012803E+03  d E =-.332451E-29
  in kB      -9.81523    -9.32319   -15.86431     2.39450    -2.85811     5.27208
  largest force 36.7 meV/Å
point 21
DAV:  14    -0.650127973899E+03   -0.11084E-06   -0.12064E-06  2904   0.191E-02
   1 F= -.65012797E+03 E0= -.65012797E+03  d E =-.178828E-27
  in kB      -9.79819    -9.29624   -15.90101     2.40410    -2.85663     5.28217
  largest force 12.6 meV/Å
point 22
DAV:  14    -0.650127873026E+03    0.89739E-06   -0.82983E-06  3888   0.296E-02
   1 F= -.65012787E+03 E0= -.65012787E+03  d E =-.645623E-28
  in kB      -9.91969    -9.44939   -15.96197     2.37176    -2.78944     5.28825
  largest force 27.8 meV/Å
point 23
DAV:  14    -0.650128067834E+03    0.13309E-05   -0.32378E-06  3512   0.263E-02
   1 F= -.65012807E+03 E0= -.65012807E+03  d E =-.242572E-26
  in kB      -9.89061    -9.42449   -15.95715     2.37088    -2.85933     5.26021
  largest force 9.5 meV/Å
point 24
DAV:  14    -0.650128069137E+03   -0.20591E-07   -0.23713E-07  2808   0.988E-03
   1 F= -.65012807E+03 E0= -.65012807E+03  d E =-.591264E-26
  in kB      -9.89665    -9.42986   -15.96324     2.37065    -2.85971     5.25944
  largest force 6.9 meV/Å
```

The last point's cell, positions and forces are:

```
  volume of cell :      647.39
      direct lattice vectors                 reciprocal lattice vectors
     8.040493500  0.000544700 -0.000727800     0.124372947 -0.036517195 -0.000020635
     2.318092700  7.895130500 -0.000035200    -0.000011939  0.126663691 -0.037099787
     0.878765400  2.987200900 10.198425200     0.000008876 -0.000002169  0.098054225

 POSITION                                       TOTAL-FORCE (eV/Angst)
 -----------------------------------------------------------------------------------
      8.34468      9.52996      5.74286         0.000628      0.000862      0.000544
      3.42735      2.56316      3.99844         0.001394     -0.001541     -0.001341
      3.91019      7.97536      0.64800        -0.000072     -0.000975      0.000139
      5.96408      7.48671      2.27688         0.000792      0.000705     -0.000545
      4.84662      3.78696      9.77155        -0.000343      0.000000     -0.000023
      6.18251      9.23873      8.71053        -0.000477     -0.000557      0.000314
      7.49917      6.14023      0.02110         0.000127     -0.000287     -0.000852
      8.50376     10.08910      7.49925        -0.000193     -0.000274     -0.000319
      7.62625      7.74649      6.51191        -0.000064     -0.000136     -0.000979
      9.81214      7.56940      7.96681        -0.000740      0.000035     -0.000331
      9.81309      8.50760      5.22465        -0.000573      0.000085      0.000115
      8.81131      6.09359      4.33000         0.000385      0.000426     -0.000809
      3.06965      5.99074      5.63889        -0.000250     -0.000551     -0.000198
      3.11463      7.01281      3.04871         0.002278      0.000148      0.002268
      2.15627      4.81563      1.86910         0.001039      0.001059     -0.000568
      4.23467      4.26325      3.44801        -0.000392     -0.000493      0.000621
      4.95666      5.36641      1.08817         0.003393     -0.000867      0.001433
      4.53996      6.46472      9.69837         0.000360      0.000579      0.000280
      5.47869      2.61565      1.23167         0.000343     -0.000797     -0.000468
      7.47699      6.69188      9.23017        -0.000184     -0.000381     -0.000678
      6.05203      4.95825      7.51378        -0.000059     -0.000755     -0.000661
      7.69220      3.88134      9.29249         0.000078      0.000347     -0.000935
      8.89573      5.09141      7.08624        -0.000639     -0.000013     -0.001039
      7.22913      3.32151      5.31163        -0.000367     -0.000663     -0.000472
      0.99008      2.30504      6.96304        -0.000261      0.000444     -0.000513
      1.99580      3.58990      4.64948        -0.001622      0.000293     -0.000606
      8.45627      1.84605      2.98276         0.000309     -0.000754      0.000001
      4.68653      8.86271      4.54013         0.000075      0.000666      0.000114
      2.99964      2.22025      2.18769        -0.001898      0.001857      0.000282
      5.81922      6.25539      5.03940         0.000206      0.000474      0.002042
      3.47892      3.72691      7.26531         0.000060      0.002576      0.001482
      7.32791      4.42367      2.40167        -0.004704      0.002512      0.001154
      9.85458      6.79149      0.40713        -0.002558     -0.006331     -0.001211
      3.98631      8.37887      8.38787         0.005435      0.001866      0.002427
      5.68111      7.01088      0.34381        -0.001661     -0.000397     -0.000757
      7.98112      8.38787      8.39335         0.000132     -0.000073     -0.000063
      9.36456      6.77677      6.15575         0.001015      0.000107      0.000561
      2.54755      5.31423      3.81338        -0.000293     -0.000026     -0.000903
      3.88054      3.82421      1.47067        -0.001607     -0.000980     -0.001040
      6.15077      5.22992      9.48341         0.000263      0.000507     -0.000326
      7.54574      3.64779      7.29950         0.001225      0.000158      0.000062
      0.74836      2.08524      4.96548         0.000330     -0.000323      0.000057
      4.26918      8.50188      2.56793        -0.000784     -0.000188     -0.000184
      1.75204      5.59377      9.86751         0.000893      0.000795     -0.000314
      8.60161      8.27988      2.57241        -0.001019      0.000859      0.002238
 -----------------------------------------------------------------------------------
    total drift:                                0.002649     -0.003456      0.013077
```

Strain 3 reversed is ε₃ = −1%.

```
point 1
DAV:  22    -0.650097841897E+03   -0.15024E-05   -0.15334E-05  5416   0.291E-02
   1 F= -.65009784E+03 E0= -.65009784E+03  d E =-.496401-112
  in kB       5.19528     6.17284    26.16763    -1.60550     3.76105    -1.08730
  largest force 259.9 meV/Å
point 2
DAV:  19    -0.650125850904E+03   -0.30293E-06   -0.38405E-06  3736   0.243E-02
   1 F= -.65012585E+03 E0= -.65012585E+03  d E =-.323991E-51
  in kB       5.15515     4.72028    12.64996    -2.18995     3.14501    -4.98637
  largest force 28.1 meV/Å
point 3
DAV:  13    -0.650126392780E+03   -0.19738E-05   -0.17925E-05  5400   0.344E-02
   1 F= -.65012639E+03 E0= -.65012639E+03  d E =-.190357E-36
  in kB       5.52895     4.88404    11.03483    -2.44941     3.02013    -5.48563
  largest force 40.5 meV/Å
point 4
DAV:  22    -0.650088630571E+03   -0.49508E-06   -0.96038E-06  4288   0.284E-02
   1 F= -.65008863E+03 E0= -.65008863E+03  d E =-.250628E-31
  in kB       7.70047     5.44055     3.50121    -4.04456     2.70320    -7.74092
  largest force 147.7 meV/Å
point 5
DAV:  19    -0.650125265937E+03    0.15306E-05   -0.19082E-05  4680   0.358E-02
   1 F= -.65012527E+03 E0= -.65012527E+03  d E =-.956990E-20
  in kB       5.88457     5.04277    10.00401    -2.73082     2.93184    -5.84362
  largest force 41.5 meV/Å
point 6
DAV:  14    -0.650126364524E+03   -0.17650E-05   -0.15087E-05  5688   0.240E-02
   1 F= -.65012636E+03 E0= -.65012636E+03  d E =-.645946E-18
  in kB       5.56563     4.85309    10.88965    -2.53811     3.00869    -5.49964
  largest force 51.5 meV/Å
point 7
DAV:  14    -0.650126459161E+03   -0.30981E-06   -0.88036E-07  3072   0.183E-02
   1 F= -.65012646E+03 E0= -.65012646E+03  d E =-.180735E-17
  in kB       5.57266     4.80798    11.11427    -2.60717     3.11479    -5.46467
  largest force 14.1 meV/Å
point 8
DAV:  14    -0.650126511116E+03   -0.10147E-06   -0.15083E-06  3064   0.263E-02
   1 F= -.65012651E+03 E0= -.65012651E+03  d E =-.359031E-17
  in kB       5.49011     4.71328    11.14191    -2.58896     3.13184    -5.45323
  largest force 34.6 meV/Å
point 9
DAV:  14    -0.650126523461E+03   -0.48894E-07   -0.10245E-06  2880   0.201E-02
   1 F= -.65012652E+03 E0= -.65012652E+03  d E =-.124030E-16
  in kB       5.45017     4.71450    11.17917    -2.57109     3.10759    -5.43846
  largest force 19.7 meV/Å
point 10
DAV:  15    -0.650124377858E+03    0.10640E-05   -0.78606E-06  4208   0.256E-02
   1 F= -.65012438E+03 E0= -.65012438E+03  d E =-.835791E-41
  in kB       5.32373     4.83520    11.55278    -2.36873     2.83198    -5.24357
  largest force 21.4 meV/Å
point 11
DAV:  14    -0.650126386275E+03   -0.20936E-05   -0.12835E-05  4856   0.298E-02
   1 F= -.65012639E+03 E0= -.65012639E+03  d E =-.157617E-15
  in kB       5.47822     4.79678    11.35776    -2.53973     3.06116    -5.39450
  largest force 102.0 meV/Å
point 12
DAV:  14    -0.650126515478E+03   -0.10189E-06   -0.99163E-07  2928   0.142E-02
   1 F= -.65012652E+03 E0= -.65012652E+03  d E =-.249094E-15
  in kB       5.44686     4.75681    11.29959    -2.52304     3.09021    -5.39885
  largest force 37.6 meV/Å
point 13
DAV:  14    -0.650126517915E+03    0.52751E-07   -0.55860E-07  2832   0.115E-02
   1 F= -.65012652E+03 E0= -.65012652E+03  d E =-.364151E-15
  in kB       5.44162     4.74591    11.32074    -2.50687     3.10525    -5.39858
  largest force 21.1 meV/Å
point 14
DAV:  14    -0.650126380954E+03   -0.10513E-06   -0.27521E-06  3504   0.212E-02
   1 F= -.65012638E+03 E0= -.65012638E+03  d E =-.313643E-15
  in kB       5.41374     4.74667    11.44271    -2.40448     3.15996    -5.42302
  largest force 20.1 meV/Å
point 15
DAV:  14    -0.650126524744E+03    0.48414E-06   -0.37502E-06  3592   0.201E-02
   1 F= -.65012652E+03 E0= -.65012652E+03  d E =-.807293E-42
  in kB       5.42088     4.74390    11.37125    -2.47034     3.12065    -5.39882
  largest force 8.1 meV/Å
point 16
DAV:  14    -0.650126458209E+03   -0.18789E-06   -0.18687E-06  3216   0.228E-02
   1 F= -.65012646E+03 E0= -.65012646E+03  d E =-.216965E-41
  in kB       5.47840     4.79347    11.44966    -2.48244     3.11722    -5.36642
  largest force 25.3 meV/Å
point 17
DAV:  14    -0.650126227250E+03   -0.62952E-07   -0.76758E-07  2928   0.146E-02
   1 F= -.65012623E+03 E0= -.65012623E+03  d E =-.402817E-41
  in kB       5.55385     4.84967    11.54773    -2.50124     3.12902    -5.33699
  largest force 23.1 meV/Å
point 18
DAV:  14    -0.650126446092E+03    0.55006E-08   -0.86072E-07  2736   0.198E-02
   1 F= -.65012645E+03 E0= -.65012645E+03  d E =-.643592E-41
  in kB       5.51759     4.81801    11.42262    -2.51049     3.12455    -5.37649
  largest force 37.0 meV/Å
point 19
DAV:  14    -0.650126526924E+03   -0.36307E-06   -0.85299E-07  3072   0.214E-02
   1 F= -.65012653E+03 E0= -.65012653E+03  d E =-.784518E-41
  in kB       5.42513     4.75284    11.37783    -2.47156     3.12194    -5.40141
  largest force 14.0 meV/Å
point 20
DAV:  14    -0.650126527545E+03   -0.18576E-07   -0.18624E-07  2640   0.773E-03
   1 F= -.65012653E+03 E0= -.65012653E+03  d E =-.118617E-40
  in kB       5.42096     4.74964    11.37443    -2.47086     3.12146    -5.40138
  largest force 9.7 meV/Å
```

The last point's cell, positions and forces are:

```
  volume of cell :      634.57
      direct lattice vectors                 reciprocal lattice vectors
     8.040493500  0.000544700 -0.000713400     0.124372947 -0.036517195 -0.000021052
     2.318092700  7.895130500 -0.000034600    -0.000011939  0.126663690 -0.037849277
     0.878765400  2.987200900  9.996476200     0.000008876 -0.000002168  0.100035118

 POSITION                                       TOTAL-FORCE (eV/Angst)
 -----------------------------------------------------------------------------------
      8.33475      9.54174      5.58846         0.000635      0.001916     -0.002365
      3.42399      2.55441      3.95300         0.000195     -0.000492      0.000480
      3.92191      7.97805      0.59621        -0.001476     -0.001286     -0.000874
      5.95913      7.48354      2.26137        -0.000202      0.000195      0.000654
      4.86700      3.78677      9.59002         0.000005     -0.000992     -0.001192
      6.18644      9.24016      8.51062         0.001592     -0.001231     -0.000823
      7.49915      6.14239      0.04613        -0.001065      0.000601      0.000615
      6.18329      2.20014      7.34256         0.000035     -0.000241     -0.000683
      7.61965      7.74936      6.35845         0.000108     -0.000280     -0.000719
      9.80869      7.58081      7.82847         0.000811      0.001355      0.000223
      9.80769      8.50991      5.10734         0.000062     -0.000493     -0.001059
      8.80787      6.08681      4.22620        -0.000241      0.000145     -0.000449
      3.06828      6.00325      5.55048         0.000098      0.000212     -0.000378
      3.11209      7.00593      2.96909         0.000013      0.000372      0.000147
      2.15530      4.80153      1.81035        -0.000800     -0.000284     -0.001046
      4.23313      4.25779      3.41335        -0.000420     -0.000049     -0.000060
      4.94861      5.36952      1.07245         0.000808     -0.001018     -0.000760
      4.54775      6.45539      9.48018         0.000716     -0.000818     -0.000470
      5.48360      2.62353      1.24276        -0.000545      0.000506      0.001437
      7.47731      6.69731      9.06070         0.000452     -0.000613      0.000743
      6.05744      4.95806      7.34281         0.001074     -0.000845     -0.001241
      7.69260      3.88319      9.14120        -0.000504      0.000272      0.000997
      8.89345      5.09445      6.96096        -0.000037     -0.000218     -0.000823
      7.23091      3.32516      5.17657        -0.000602     -0.000388     -0.000946
      0.98401      2.30628      6.85298        -0.000745     -0.000057      0.000223
      1.98739      3.59043      4.56911        -0.000337     -0.000995     -0.001846
      8.45928      1.84700      2.88807         0.000140     -0.000406     -0.001510
      4.67511      8.85839      4.48035        -0.000224      0.000622      0.000755
      3.00774      2.21284      2.14806        -0.000158     -0.000163     -0.000830
      5.80921      6.25900      4.92775        -0.000175     -0.000570     -0.000101
      3.47300      3.74208      7.13622         0.000218     -0.000910     -0.000791
      7.32593      4.42287      2.36278        -0.000468      0.000238     -0.000337
      9.88020      6.77360      0.38302        -0.003827      0.001817      0.005116
      4.00602      8.35765      8.18989         0.007021      0.002760      0.006015
      5.68573      7.00976      0.33674         0.002284     -0.000629     -0.000159
      7.98111      8.39229      8.22690        -0.000394      0.001713      0.000131
      9.35711      6.78111      6.03553         0.000209      0.000453     -0.001279
      2.54635      5.31100      3.73997         0.000277     -0.000859      0.001839
      3.88390      3.82107      1.44544         0.000751     -0.000077      0.000967
      6.16015      5.23131      9.30133        -0.001810      0.000149     -0.000553
      7.54552      3.64860      7.15660        -0.001480     -0.000664     -0.002258
      0.74268      2.08469      4.86472        -0.001333      0.000003     -0.000761
      4.26627      8.50085      2.51180        -0.001352      0.000890      0.002614
      1.75206      5.60405      9.69574         0.000684      0.000583      0.001390
      8.58864      8.27441      2.50120         0.000009     -0.000227     -0.000031
 -----------------------------------------------------------------------------------
    total drift:                               -0.005723      0.001125     -0.003477
```

Strain 4 is ε₄ = 1.5%.

```
point 1
DAV:  26    -0.650107799254E+03   -0.13886E-05   -0.13299E-05  5272   0.318E-02
   1 F= -.65010780E+03 E0= -.65010780E+03  d E =-.279118E-38
  in kB      -2.99576     1.56848    -7.36940     4.77276   -15.67845     1.52207
  largest force 143.8 meV/Å
point 2
DAV:  17    -0.650119354913E+03   -0.29399E-06   -0.73368E-06  4080   0.264E-02
   1 F= -.65011935E+03 E0= -.65011935E+03  d E =-.411676E-33
  in kB      -1.39041    -2.78980    -6.97823     5.40443   -11.69193     2.84904
  largest force 24.0 meV/Å
point 3
DAV:  18    -0.650119092716E+03   -0.17109E-05   -0.14409E-05  3936   0.269E-02
   1 F= -.65011909E+03 E0= -.65011909E+03  d E =-.567827E-30
  in kB      -1.16047    -2.40597    -6.75261     5.75521   -11.51460     2.87158
  largest force 44.7 meV/Å
point 4
DAV:  16    -0.650119557065E+03   -0.18066E-05   -0.17475E-05  4008   0.213E-02
   1 F= -.65011956E+03 E0= -.65011956E+03  d E =-.150495E-24
  in kB      -1.37107    -2.29337    -6.85343     5.78534   -11.76716     2.77091
  largest force 14.3 meV/Å
point 5
DAV:  17    -0.650119431833E+03   -0.10714E-05   -0.79914E-06  4136   0.231E-02
   1 F= -.65011943E+03 E0= -.65011943E+03  d E =-.604581E-20
  in kB      -1.39881    -2.15140    -6.77303     5.75553   -11.85374     2.78125
  largest force 43.4 meV/Å
point 6
DAV:  19    -0.650117973395E+03    0.12835E-05   -0.73351E-06  4168   0.311E-02
   1 F= -.65011797E+03 E0= -.65011797E+03  d E =-.373900E-15
  in kB      -1.44446    -1.92632    -6.62690     5.65801   -11.98794     2.78102
  largest force 50.3 meV/Å
point 7
DAV:  16    -0.650119356201E+03   -0.20599E-05   -0.14993E-05  3912   0.225E-02
   1 F= -.65011936E+03 E0= -.65011936E+03  d E =-.475298E-38
  in kB      -1.39745    -2.15378    -6.75558     5.67025   -11.86792     2.75261
  largest force 120.9 meV/Å
point 8
DAV:  16    -0.650119533105E+03   -0.28176E-06   -0.13148E-05  4192   0.222E-02
   1 F= -.65011953E+03 E0= -.65011953E+03  d E =-.398948E-34
  in kB      -1.21554    -2.02153    -6.62773     5.70457   -11.86123     2.77789
  largest force 91.2 meV/Å
point 9
DAV:  15    -0.650119528201E+03    0.26555E-06   -0.16756E-06  3032   0.176E-02
   1 F= -.65011953E+03 E0= -.65011953E+03  d E =-.176353E-31
  in kB      -1.34971    -2.23975    -6.81495     5.64155   -11.85180     2.75934
  largest force 52.4 meV/Å
point 10
DAV:  14    -0.650119515260E+03   -0.23851E-07   -0.59306E-07  3024   0.229E-02
   1 F= -.65011952E+03 E0= -.65011952E+03  d E =-.883583E-29
  in kB      -1.17279    -2.22968    -6.76171     5.65707   -11.80439     2.84598
  largest force 10.1 meV/Å
point 11
DAV:  16    -0.650119485169E+03    0.16946E-06   -0.52101E-06  3696   0.183E-02
   1 F= -.65011949E+03 E0= -.65011949E+03  d E =-.284640E-27
  in kB      -1.26292    -2.27787    -6.79956     5.63214   -11.80332     2.81180
  largest force 46.3 meV/Å
point 12
DAV:  14    -0.650119565917E+03   -0.40686E-06   -0.45641E-06  3768   0.211E-02
   1 F= -.65011957E+03 E0= -.65011957E+03  d E =-.168164E-26
  in kB      -1.37625    -2.29087    -6.80448     5.66333   -11.82024     2.79239
  largest force 72.7 meV/Å
point 13
DAV:  14    -0.650118815065E+03   -0.41735E-07   -0.13133E-05  4896   0.248E-02
   1 F= -.65011882E+03 E0= -.65011882E+03  d E =-.902746E-27
  in kB      -1.52602    -2.22553    -6.64999     5.65646   -11.84959     2.72425
  largest force 59.5 meV/Å
point 14
DAV:  17    -0.650119598551E+03   -0.51269E-06   -0.25388E-06  3384   0.146E-02
   1 F= -.65011960E+03 E0= -.65011960E+03  d E =-.195205E-25
  in kB      -1.38836    -2.26503    -6.75882     5.64764   -11.81691     2.77295
  largest force 113.2 meV/Å
point 15
DAV:  14    -0.650119570623E+03   -0.14843E-07   -0.92500E-07  2904   0.183E-02
   1 F= -.65011957E+03 E0= -.65011957E+03  d E =-.981624E-25
  in kB      -1.27459    -2.26694    -6.76680     5.64693   -11.78640     2.78783
  largest force 16.3 meV/Å
point 16
DAV:  14    -0.650119449237E+03   -0.17948E-06   -0.13375E-06  3216   0.170E-02
   1 F= -.65011945E+03 E0= -.65011945E+03  d E =-.391501E-24
  in kB      -1.22322    -2.11510    -6.68338     5.70601   -11.78435     2.80515
  largest force 15.6 meV/Å
point 17
DAV:  14    -0.650119568199E+03   -0.19188E-06   -0.95652E-07  2952   0.180E-02
   1 F= -.65011957E+03 E0= -.65011957E+03  d E =-.509629E-24
  in kB      -1.26547    -2.24383    -6.76300     5.66700   -11.77260     2.79709
  largest force 20.4 meV/Å
point 18
DAV:  14    -0.650119484162E+03   -0.22075E-07   -0.69873E-07  3096   0.241E-02
   1 F= -.65011948E+03 E0= -.65011948E+03  d E =-.148449E-23
  in kB      -1.30686    -2.26620    -6.77230     5.67159   -11.78085     2.79546
  largest force 28.7 meV/Å
point 19
DAV:  14    -0.650119512962E+03   -0.71652E-06   -0.24225E-06  3512   0.153E-02
   1 F= -.65011951E+03 E0= -.65011951E+03  d E =-.494015E-23
  in kB      -1.17360    -2.23186    -6.76503     5.65787   -11.80369     2.84704
  largest force 13.2 meV/Å
point 20
DAV:  14    -0.650119515905E+03   -0.11467E-07   -0.24050E-07  2664   0.899E-03
   1 F= -.65011952E+03 E0= -.65011952E+03  d E =-.723032E-23
  in kB      -1.18442    -2.24186    -6.77505     5.65807   -11.80464     2.84636
  largest force 20.2 meV/Å
point 21
DAV:  22    -0.650119510306E+03   -0.17745E-05   -0.19914E-05  5625   0.337E-02
   1 F= -.65011951E+03 E0= -.65011951E+03  d E =-.871689E-20
  in kB      -1.26193    -2.32208    -6.85216     5.65838   -11.80419     2.84840
  largest force 15.8 meV/Å
point 22
DAV:  14    -0.650119658535E+03   -0.33769E-06   -0.19422E-05  5595   0.252E-02
   1 F= -.65011966E+03 E0= -.65011966E+03  d E =-.901915E-36
  in kB      -1.36487    -2.34485    -6.88436     5.68673   -11.77978     2.75911
  largest force 15.0 meV/Å
point 23
DAV:  14    -0.650119696916E+03    0.18976E-05   -0.56551E-06  4080   0.173E-02
   1 F= -.65011970E+03 E0= -.65011970E+03  d E =-.988174E-31
  in kB      -1.45646    -2.30203    -6.87278     5.68137   -11.80671     2.73795
  largest force 39.2 meV/Å
point 24
DAV:  14    -0.650119677368E+03   -0.20957E-06   -0.20272E-06  3795   0.138E-02
   1 F= -.65011968E+03 E0= -.65011968E+03  d E =-.749434E-29
  in kB      -1.42768    -2.35406    -6.89409     5.69857   -11.78972     2.75601
  largest force 22.7 meV/Å
point 25
DAV:  17    -0.650113393949E+03   -0.22079E-05   -0.83547E-06  5115   0.330E-02
   1 F= -.65011339E+03 E0= -.65011339E+03  d E =-.678874E-26
  in kB      -1.28292    -2.67896    -6.93136     5.74951   -11.79464     2.95751
  largest force 50.1 meV/Å
point 26
DAV:  16    -0.650119066605E+03    0.13163E-05   -0.78347E-06  4470   0.296E-02
   1 F= -.65011907E+03 E0= -.65011907E+03  d E =-.610549E-26
  in kB      -1.34159    -2.27594    -6.81477     5.73359   -11.80284     2.77496
  largest force 34.6 meV/Å
point 27
DAV:  14    -0.650119584650E+03   -0.14083E-06   -0.83291E-07  3300   0.153E-02
   1 F= -.65011958E+03 E0= -.65011958E+03  d E =-.196213E-25
  in kB      -1.37185    -2.30750    -6.83880     5.70154   -11.78845     2.76339
  largest force 26.0 meV/Å
point 28
DAV:  14    -0.650119647934E+03   -0.76630E-07   -0.76152E-07  2850   0.127E-02
   1 F= -.65011965E+03 E0= -.65011965E+03  d E =-.743485E-25
  in kB      -1.35819    -2.32720    -6.84743     5.68622   -11.80692     2.78438
  largest force 19.7 meV/Å
point 29
DAV:  14    -0.650119289230E+03   -0.17182E-06   -0.12451E-06  3300   0.159E-02
   1 F= -.65011929E+03 E0= -.65011929E+03  d E =-.635615E-24
  in kB      -1.29406    -2.36608    -6.92171     5.62878   -11.93067     2.87378
  largest force 18.0 meV/Å
point 30
DAV:  14    -0.650119668618E+03    0.42044E-06   -0.82497E-07  3300   0.183E-02
   1 F= -.65011967E+03 E0= -.65011967E+03  d E =-.368166E-24
  in kB      -1.35463    -2.32344    -6.86446     5.67876   -11.82550     2.78842
  largest force 4.2 meV/Å
point 31
DAV:  14    -0.650119668750E+03   -0.16029E-07   -0.18571E-07  2850   0.568E-03
   1 F= -.65011967E+03 E0= -.65011967E+03  d E =-.716784E-24
  in kB      -1.36446    -2.33402    -6.87360     5.67928   -11.82588     2.79035
  largest force 8.6 meV/Å
```

The last point's cell, positions and forces are:

```
  volume of cell :      640.95
      direct lattice vectors                 reciprocal lattice vectors
     8.040493500  0.000539300 -0.000716500     0.124372948 -0.036519093  0.000253052
     2.318092700  7.895130200  0.059178600    -0.000011939  0.126951863 -0.038422924
     0.878765400  3.062931800 10.119854700     0.000008876 -0.000744971  0.099040354

 POSITION                                       TOTAL-FORCE (eV/Angst)
 -----------------------------------------------------------------------------------
      8.33297      9.59510      5.72516         0.000612     -0.000024      0.001538
      3.42448      2.57391      4.01007        -0.000178      0.000099     -0.000728
      3.92543      7.98970      0.68327        -0.001328     -0.000564      0.000287
      5.96276      7.49493      2.32610        -0.000623      0.000473      0.000146
      4.85395      3.86864      9.70589        -0.000082     -0.000270     -0.000078
      6.18438      9.31072      8.68664        -0.000601     -0.000488      0.000198
      7.49842      6.13571      0.06965        -0.000432      0.000108      0.000256
      6.17047      2.26187      7.42233         0.000450     -0.000301      0.000591
      7.61490      7.80452      6.49043         0.000229      0.000097      0.000504
      9.80140      7.63106      7.94247         0.000190     -0.000160      0.000672
      9.79337      8.55529      5.21513        -0.000043      0.000442      0.001030
      8.80984      6.12107      4.32465        -0.000235      0.000477      0.000609
      3.06265      6.03936      5.63733         0.000118     -0.000036      0.000662
      3.10966      7.03291      3.05703        -0.000025      0.000549      0.001091
      2.16538      4.82672      1.88043         0.000236      0.001710     -0.000317
      4.23521      4.27610      3.47197        -0.000355      0.000285      0.000598
      4.96597      5.37260      1.13270         0.000661     -0.000200      0.000515
      4.55131      6.54481      9.64430         0.000144      0.000270      0.000121
      5.48416      2.62112      1.25729        -0.000424     -0.000062      0.000800
      7.48159      6.75778      9.19554         0.000629     -0.000347      0.000754
      6.05918      5.02455      7.46470         0.000354      0.000098      0.000849
      7.68661      3.93854      9.24522         0.000619      0.000134      0.000438
      8.89563      5.13956      7.06558         0.000507     -0.000216      0.000658
      7.23726      3.37510      5.26164        -0.000092     -0.000035      0.000820
      0.97379      2.34497      6.92641         0.000521     -0.000089      0.000702
      1.99764      3.61463      4.64558        -0.000013      0.000663      0.000384
      8.46642      1.87671      2.94254        -0.000671      0.000063      0.000663
      4.66873      8.87888      4.58331         0.000183      0.000394      0.000281
      3.01623      2.22973      2.19900        -0.000697      0.000823      0.000447
      5.81940      6.28907      5.02358         0.000488      0.000352      0.000095
      3.46873      3.79362      7.23415         0.003359     -0.000429     -0.000628
      7.33270      4.44014      2.41850        -0.000012     -0.000344      0.000176
      9.87075      6.78664      0.44869        -0.001359     -0.001364     -0.008339
      3.99121      8.43575      8.35721        -0.000788     -0.003142     -0.002932
      5.68801      7.01330      0.39370         0.000561      0.001106      0.001437
      7.97589      8.45533      8.36752        -0.002934      0.000737     -0.003517
      9.35303      6.82698      6.14162        -0.002225     -0.000295     -0.001529
      2.54939      5.33721      3.82198         0.002956     -0.000947      0.001837
      3.88989      3.83267      1.49325         0.001758      0.000284      0.001797
      6.15816      5.30292      9.43104        -0.002809      0.000321     -0.001537
      7.54164      3.70209      7.25270        -0.004364      0.001318     -0.002642
      0.74153      2.11869      4.92836        -0.000190     -0.000814     -0.000481
      4.27105      8.51973      2.60477         0.004786     -0.000265      0.002819
      1.75701      5.67445      9.82798        -0.001337      0.000522      0.000173
      8.59926      8.29318      2.58570         0.002457     -0.000931     -0.001224
 -----------------------------------------------------------------------------------
    total drift:                               -0.000941     -0.006069     -0.009415
```

Strain 4 reversed is ε₄ = −1.5%.

```
point 1
DAV:  24    -0.650107736012E+03   -0.20485E-05   -0.17747E-05  5632   0.326E-02
   1 F= -.65010774E+03 E0= -.65010774E+03  d E =-.405905E-68
  in kB      -1.40884    -5.94185     3.19975    -4.55887    15.75543    -1.58793
  largest force 133.0 meV/Å
point 2
DAV:  14    -0.650118284157E+03    0.16502E-05   -0.19937E-05  4416   0.320E-02
   1 F= -.65011828E+03 E0= -.65011828E+03  d E =-.971744E-45
  in kB      -3.37423    -2.35493     2.27075    -5.53118    11.73488    -2.86210
  largest force 21.0 meV/Å
point 3
DAV:  12    -0.650118483913E+03    0.10206E-05   -0.19069E-05  4776   0.284E-02
   1 F= -.65011848E+03 E0= -.65011848E+03  d E =-.152216E-38
  in kB      -3.31171    -2.70130     2.01316    -5.77036    11.78424    -2.89600
  largest force 22.0 meV/Å
point 4
DAV:  11    -0.650118662009E+03   -0.11476E-05   -0.75858E-06  3880   0.263E-02
   1 F= -.65011866E+03 E0= -.65011866E+03  d E =-.177178E-35
  in kB      -3.09724    -2.97464     1.96325    -5.81481    12.02820    -2.84332
  largest force 32.7 meV/Å
point 5
DAV:  19    -0.650097615778E+03    0.50828E-06   -0.16524E-05  4240   0.331E-02
   1 F= -.65009762E+03 E0= -.65009762E+03  d E =-.624877E-37
  in kB      -1.76733    -5.60304     1.25440    -6.27055    14.42582    -2.45495
  largest force 111.3 meV/Å
point 6
DAV:  18    -0.650118535100E+03    0.14448E-05   -0.18309E-05  4200   0.308E-02
   1 F= -.65011854E+03 E0= -.65011854E+03  d E =-.894143E-29
  in kB      -3.09726    -3.17867     1.89041    -5.72738    12.24008    -2.82279
  largest force 49.1 meV/Å
point 7
DAV:  14    -0.650118676716E+03   -0.51121E-07   -0.71187E-07  3120   0.218E-02
   1 F= -.65011868E+03 E0= -.65011868E+03  d E =-.148906E-26
  in kB      -3.09918    -2.91386     2.06823    -5.72090    12.12629    -2.82894
  largest force 11.9 meV/Å
point 8
DAV:  14    -0.650118744802E+03   -0.22575E-06   -0.32341E-06  3480   0.246E-02
   1 F= -.65011874E+03 E0= -.65011874E+03  d E =-.266873E-24
  in kB      -3.18291    -2.88205     2.03844    -5.70027    12.02363    -2.84815
  largest force 10.1 meV/Å
point 9
DAV:  16    -0.650116704554E+03   -0.17184E-05   -0.16678E-05  4272   0.378E-02
   1 F= -.65011670E+03 E0= -.65011670E+03  d E =-.993766E-21
  in kB      -3.50312    -2.92557     1.77448    -5.69042    11.61763    -2.88978
  largest force 42.4 meV/Å
point 10
DAV:  15    -0.650118692443E+03    0.40384E-06   -0.17686E-05  4312   0.303E-02
   1 F= -.65011869E+03 E0= -.65011869E+03  d E =-.466011E-21
  in kB      -3.24240    -2.91774     1.97907    -5.69182    11.97274    -2.84210
  largest force 29.8 meV/Å
point 11
DAV:  14    -0.650118677412E+03    0.99640E-06   -0.32442E-06  3528   0.178E-02
   1 F= -.65011868E+03 E0= -.65011868E+03  d E =-.687271E-20
  in kB      -3.25890    -2.99575     1.96756    -5.70247    12.00544    -2.83996
  largest force 62.4 meV/Å
point 12
DAV:  14    -0.650118159483E+03    0.36515E-06   -0.21154E-06  3688   0.280E-02
   1 F= -.65011816E+03 E0= -.65011816E+03  d E =-.667921E-19
  in kB      -3.16405    -2.92635     2.10330    -5.68176    12.07368    -2.85198
  largest force 19.9 meV/Å
point 13
DAV:  14    -0.650118634033E+03    0.57167E-07   -0.91668E-07  3120   0.167E-02
   1 F= -.65011863E+03 E0= -.65011863E+03  d E =-.167628E-18
  in kB      -3.21789    -2.94312     2.02655    -5.69757    12.02525    -2.84972
  largest force 8.3 meV/Å
point 14
DAV:  14    -0.650118663691E+03   -0.33087E-06   -0.37047E-06  3536   0.251E-02
   1 F= -.65011866E+03 E0= -.65011866E+03  d E =-.213718E-18
  in kB      -3.17157    -2.82831     2.09777    -5.67410    12.04197    -2.87232
  largest force 14.8 meV/Å
point 15
DAV:  14    -0.650118171947E+03   -0.58352E-06   -0.65671E-06  3760   0.205E-02
   1 F= -.65011817E+03 E0= -.65011817E+03  d E =-.548606E-19
  in kB      -3.30062    -2.83412     2.09216    -5.64735    12.09739    -2.90282
  largest force 17.5 meV/Å
point 16
DAV:  14    -0.650118661208E+03   -0.71646E-06   -0.36545E-06  3528   0.358E-02
   1 F= -.65011866E+03 E0= -.65011866E+03  d E =-.209385E-17
  in kB      -3.21637    -2.86814     2.10408    -5.68036    12.05958    -2.85291
  largest force 10.2 meV/Å
point 17
DAV:  14    -0.650118703767E+03   -0.76121E-07   -0.69500E-07  2928   0.128E-02
   1 F= -.65011870E+03 E0= -.65011870E+03  d E =-.128391E-16
  in kB      -3.20297    -2.91135     2.06846    -5.70959    12.04603    -2.83485
  largest force 6.8 meV/Å
point 18
DAV:  14    -0.650118687043E+03    0.93351E-07   -0.93783E-07  2880   0.138E-02
   1 F= -.65011869E+03 E0= -.65011869E+03  d E =-.686734E-16
  in kB      -3.14145    -2.85605     2.09000    -5.70738    12.04604    -2.83313
  largest force 10.1 meV/Å
point 19
DAV:  54    -0.650119753177E+03    0.22443E-05   -0.17646E-05  6224   0.405E-02
   1 F= -.65011975E+03 E0= -.65011975E+03  d E =-.161742E-45
  in kB      -5.18498    -4.82150     0.53589    -5.81929    12.40373    -3.10652
  largest force 103.2 meV/Å
point 20
DAV:  14    -0.650118703903E+03   -0.25197E-07   -0.77705E-07  2976   0.113E-02
   1 F= -.65011870E+03 E0= -.65011870E+03  d E =-.771429E-32
  in kB      -3.20413    -2.91317     2.06675    -5.71141    12.04820    -2.83685
  largest force 5.9 meV/Å
point 21
DAV:  14    -0.650118704646E+03   -0.27998E-07   -0.26653E-07  2880   0.815E-03
   1 F= -.65011870E+03 E0= -.65011870E+03  d E =-.125290E-24
  in kB      -3.20624    -2.91423     2.06533    -5.71102    12.04816    -2.83680
  largest force 6.9 meV/Å
```

The last point's cell, positions and forces are:

```
  volume of cell :      640.95
      direct lattice vectors                 reciprocal lattice vectors
     8.040493500  0.000550100 -0.000724700     0.124372947 -0.036519406 -0.000294737
     2.318092700  7.895130800 -0.059248400    -0.000011939  0.126389769 -0.036522861
     0.878765400  2.911470000 10.075046700     0.000008876  0.000740634  0.099040322

 POSITION                                       TOTAL-FORCE (eV/Angst)
 -----------------------------------------------------------------------------------
      8.34381      9.47790      5.60626         0.000926      0.000614     -0.000937
      3.42998      2.54293      3.94204        -0.000737      0.001261     -0.001627
      3.90752      7.96335      0.55933        -0.000161      0.000540     -0.000350
      5.95915      7.47305      2.21279        -0.000494     -0.000888     -0.000511
      4.86123      3.70437      9.65576         0.000357      0.000547      0.000095
      6.18675      9.16784      8.53438         0.000823      0.000079     -0.000222
      7.50116      6.14616     -0.00196        -0.000618     -0.000668     -0.000341
      8.51697     10.02740      7.35976         0.000562      0.000921      0.000360
      7.63114      7.69137      6.37987        -0.000310      0.000635      0.001077
      9.82118      7.51946      7.85087         0.000605     -0.000592      0.000284
      9.82514      8.46279      5.11380        -0.000277      0.001047      0.000886
      8.80851      6.05838      4.23086         0.000163      0.000343      0.001060
      3.07517      5.95505      5.54954         0.000003      0.000334      0.000424
      3.11351      6.98555      2.95639        -0.000237      0.000381      0.001020
      2.14565      4.78756      1.79831        -0.000215      0.000478     -0.000761
      4.23307      4.24565      3.38845        -0.000273      0.000373     -0.000355
      4.93938      5.36217      1.02602        -0.000422     -0.000594     -0.000063
      4.53719      6.37363      9.53396        -0.000547     -0.000522     -0.001102
      5.47972      2.61841      1.21623        -0.000705      0.000347     -0.000760
      7.47469      6.63056      9.09405        -0.000349     -0.000164      0.000649
      6.05120      4.89084      7.39123        -0.000088      0.000460      0.000695
      7.69917      3.82527      9.18768         0.000820      0.000145      0.000041
      8.89387      5.04589      6.97976         0.000026      0.000333      0.001462
      7.22262      3.27109      5.22503         0.000114      0.000555      0.000936
      0.99993      2.26559      6.88781         0.000549     -0.000010      0.000740
      1.98633      3.56443      4.57183        -0.000664     -0.000151      0.001893
      8.44957      1.81704      2.92573        -0.000258      0.000354      0.000229
      4.69116      8.84087      4.43607        -0.000952      0.000073      0.001648
      2.99435      2.20113      2.13771         0.000122     -0.000510      0.000310
      5.80809      6.22575      4.94486         0.002055     -0.000153     -0.000714
      3.48126      3.67775      7.16999         0.000721      0.001096      0.000787
      7.31915      4.40863      2.34757        -0.000827     -0.000130     -0.000636
      9.85907      6.78165      0.35358         0.002393     -0.001339     -0.003849
      4.00348      8.30585      8.22937        -0.004466     -0.000360     -0.003175
      5.67986      7.00678      0.28668        -0.001210      0.000046      0.000791
      7.98834      8.32457      8.25265         0.000971      0.000353      0.000640
      9.36870      6.73100      6.04850         0.001002     -0.000225      0.000132
      2.54365      5.28732      3.72997        -0.000409      0.000556      0.000166
      3.87509      3.81146      1.42223        -0.001188     -0.001543     -0.000106
      6.15438      5.15742      9.35301         0.000268     -0.000102      0.002060
      7.55056      3.59353      7.20253         0.000863      0.001079      0.000286
      0.74901      2.05097      4.90007         0.001534      0.000543      0.000111
      4.26330      8.48261      2.47362         0.000434      0.000600     -0.000327
      1.74799      5.52556      9.73649        -0.000422     -0.000833      0.001361
      8.58451      8.26714      2.49783         0.000520     -0.005308     -0.004304
 -----------------------------------------------------------------------------------
    total drift:                                0.000807      0.008111     -0.000743
```

Strain 5 is ε₅ = 1.5%.

```
point 1
DAV:  42    -0.650117703410E+03   -0.98746E-06   -0.22385E-05  5360   0.448E-02
   1 F= -.65011770E+03 E0= -.65011770E+03  d E =-.708744E-53
  in kB      -0.76566     0.91255    -0.52440    -0.98856     1.66426   -12.37435
  largest force 143.5 meV/Å
point 2
DAV:  15    -0.650127647641E+03   -0.30959E-06   -0.22049E-05  4432   0.316E-02
   1 F= -.65012765E+03 E0= -.65012765E+03  d E =-.103149E-38
  in kB       0.19353    -0.40238     5.28339    -1.31204     2.94819    -8.82191
  largest force 17.8 meV/Å
point 3
DAV:  15    -0.650127695886E+03   -0.15335E-05   -0.16095E-05  4024   0.279E-02
   1 F= -.65012770E+03 E0= -.65012770E+03  d E =-.361407E-30
  in kB       0.11364    -0.11600     5.84058    -1.03904     2.96028    -8.80042
  largest force 26.6 meV/Å
point 4
DAV:  12    -0.650127901045E+03    0.10697E-05   -0.21819E-05  5216   0.401E-02
   1 F= -.65012790E+03 E0= -.65012790E+03  d E =-.325656E-27
  in kB       0.10521     0.06814     5.65040    -0.97283     2.88283    -8.92127
  largest force 73.8 meV/Å
point 5
DAV:  32    -0.650095150334E+03    0.75366E-06   -0.13300E-05  4536   0.315E-02
   1 F= -.65009515E+03 E0= -.65009515E+03  d E =-.552398E-27
  in kB      -0.64828     1.62161     2.34897    -0.38392     2.11132   -10.80825
  largest force 161.5 meV/Å
point 6
DAV:  14    -0.650125515741E+03   -0.12970E-06   -0.92336E-07  3120   0.137E-02
   1 F= -.65012552E+03 E0= -.65012552E+03  d E =-.477867E-61
  in kB       0.04469     0.32529     4.77727    -0.91107     2.65743    -9.33730
  largest force 58.3 meV/Å
point 7
DAV:  21    -0.650127899977E+03   -0.19965E-05   -0.19982E-05  5400   0.272E-02
   1 F= -.65012790E+03 E0= -.65012790E+03  d E =-.159984E-91
  in kB      -0.01281    -0.05992     5.54204    -0.98435     2.89508    -8.92678
  largest force 5.8 meV/Å
point 8
DAV:  15    -0.650127972008E+03    0.10161E-05   -0.71332E-06  4168   0.340E-02
   1 F= -.65012797E+03 E0= -.65012797E+03  d E =-.191973E-60
  in kB      -0.03559    -0.14728     5.41355    -0.99837     2.89960    -8.94735
  largest force 77.6 meV/Å
point 9
DAV:  25    -0.650074976953E+03   -0.22025E-05   -0.18975E-05  4384   0.292E-02
   1 F= -.65007498E+03 E0= -.65007498E+03  d E =-.119116E-37
  in kB      -0.30283    -2.58862     2.71871    -1.83562     3.43227    -9.26380
  largest force 266.7 meV/Å
point 10
DAV:  23    -0.650074977353E+03    0.30552E-06   -0.17178E-05  5544   0.384E-02
   1 F= -.65007498E+03 E0= -.65007498E+03  d E =-.429030E-72
  in kB      -0.28906    -2.57156     2.74497    -1.83985     3.44516    -9.26863
  largest force 263.1 meV/Å
point 11
DAV:  26    -0.650124606122E+03   -0.97499E-06   -0.10753E-05  4088   0.256E-02
   1 F= -.65012461E+03 E0= -.65012461E+03  d E =-.172348E-47
  in kB      -0.11306    -1.16552     5.09787    -1.23213     3.13202    -8.66903
  largest force 75.7 meV/Å
point 12
DAV:  18    -0.650123909834E+03    0.83581E-06   -0.55255E-06  3960   0.274E-02
   1 F= -.65012391E+03 E0= -.65012391E+03  d E =-.110868E-40
  in kB       0.00754     0.77281     5.94305    -0.21088     2.58348    -9.12513
  largest force 101.5 meV/Å
point 13
DAV:  16    -0.650127823974E+03   -0.16082E-05   -0.15597E-05  4176   0.235E-02
   1 F= -.65012782E+03 E0= -.65012782E+03  d E =-.140652E-32
  in kB       0.10952    -0.00485     5.60598    -0.94393     2.84906    -8.84446
  largest force 22.4 meV/Å
point 14
DAV:  14    -0.650127471040E+03   -0.42358E-06   -0.19131E-05  4408   0.307E-02
   1 F= -.65012747E+03 E0= -.65012747E+03  d E =-.220256E-28
  in kB       0.00298     0.00487     5.48700    -1.11505     2.92512    -8.97159
  largest force 27.1 meV/Å
point 15
DAV:  14    -0.650127876311E+03    0.57049E-06   -0.92636E-06  4104   0.272E-02
   1 F= -.65012788E+03 E0= -.65012788E+03  d E =-.260455E-23
  in kB       0.06688    -0.12042     5.49869    -1.01853     2.86667    -8.85385
  largest force 13.9 meV/Å
point 16
DAV:  15    -0.650127856572E+03   -0.68904E-06   -0.68797E-06  3840   0.227E-02
   1 F= -.65012786E+03 E0= -.65012786E+03  d E =-.226779E-21
  in kB       0.06298     0.00473     5.46483    -1.00941     2.88776    -9.00555
  largest force 20.2 meV/Å
point 17
DAV:  14    -0.650127951792E+03   -0.47474E-06   -0.12997E-06  3008   0.224E-02
   1 F= -.65012795E+03 E0= -.65012795E+03  d E =-.270887E-19
  in kB       0.04374    -0.03265     5.51124    -1.00756     2.90227    -8.97296
  largest force 45.0 meV/Å
point 18
DAV:  21    -0.650127438195E+03    0.79055E-06   -0.84862E-06  3744   0.239E-02
   1 F= -.65012744E+03 E0= -.65012744E+03  d E =-.397390E-17
  in kB       0.01005    -0.08228     5.61940    -1.03562     2.96110    -8.96787
  largest force 63.8 meV/Å
point 19
DAV:  14    -0.650127910516E+03   -0.89654E-06   -0.16695E-06  3264   0.274E-02
   1 F= -.65012791E+03 E0= -.65012791E+03  d E =-.497643E-16
  in kB       0.02571    -0.04668     5.53918    -1.02147     2.91686    -8.96422
  largest force 16.9 meV/Å
point 20
DAV:  14    -0.650127765020E+03   -0.17740E-06   -0.17515E-06  3144   0.151E-02
   1 F= -.65012777E+03 E0= -.65012777E+03  d E =-.252155E-16
  in kB       0.09697     0.06360     5.64213    -1.03089     2.94793    -9.00183
  largest force 44.7 meV/Å
point 21
DAV:  15    -0.650127877512E+03   -0.11108E-05   -0.68541E-06  4392   0.335E-02
   1 F= -.65012788E+03 E0= -.65012788E+03  d E =-.138230E-15
  in kB       0.09939    -0.08743     5.53331    -1.01836     2.86772    -8.85446
  largest force 10.9 meV/Å
point 22
DAV:  14    -0.650127878098E+03   -0.29424E-07   -0.28485E-07  2784   0.942E-03
   1 F= -.65012788E+03 E0= -.65012788E+03  d E =-.158879E-15
  in kB       0.11127    -0.07652     5.54600    -1.01987     2.86946    -8.85495
  largest force 11.8 meV/Å
```

The last point's cell, positions and forces are:

```
  volume of cell :      640.95
      direct lattice vectors                 reciprocal lattice vectors
     8.040488100  0.000544700  0.059583100     0.124380100 -0.036517195 -0.000953693
     2.318092400  7.895130500  0.017350800     0.000269107  0.126663691 -0.037472803
     0.954496300  2.987200900 10.104041400    -0.000733926 -0.000002168  0.099040272

 POSITION                                       TOTAL-FORCE (eV/Angst)
 -----------------------------------------------------------------------------------
      8.38139      9.53190      5.74179        -0.000819     -0.003120      0.000245
      3.45763      2.55292      3.98569         0.000022      0.001629      0.001780
      3.91651      7.97712      0.65273        -0.000689      0.000178      0.000007
      5.97080      7.49028      2.30268         0.001361     -0.000013      0.000318
      4.91988      3.79343      9.70556         0.001119      0.000393      0.002843
      6.25271      9.23753      8.66352        -0.000728      0.000480      0.000167
      7.50015      6.14481      0.08532         0.000059     -0.000253     -0.000583
      8.56153     10.09115      7.49095        -0.001321      0.000591     -0.001015
      7.67208      7.74260      6.50870        -0.000823     -0.000048     -0.000692
      9.87512      7.57309      7.96276        -0.000982      0.000378     -0.000336
      9.84880      8.50645      5.24252        -0.000150      0.000550     -0.000023
      8.83876      6.08499      4.35983        -0.000275      0.000908     -0.001342
      3.11279      5.99357      5.60405        -0.000848     -0.000409      0.001506
      3.11787      7.01523      3.02713         0.003145      0.000136      0.002589
      2.17008      4.81360      1.86066         0.000216      0.001071     -0.000600
      4.25862      4.25957      3.45052         0.000592      0.000239      0.000058
      4.97001      5.36905      1.12074        -0.002207      0.001042     -0.000190
      4.62734      6.47108      9.62306        -0.000414      0.000218     -0.000048
      5.48423      2.61362      1.27413         0.000931      0.000779      0.000472
      7.55639      6.68925      9.20684        -0.000776      0.000755      0.000006
      6.12479      4.96340      7.47631        -0.001779     -0.000039      0.000306
      7.75635      3.87475      9.27395         0.000229     -0.000093     -0.000274
      8.95965      5.08468      7.09578        -0.002171      0.001089      0.000315
      7.27437      3.32637      5.30639        -0.000102     -0.000079     -0.000662
      1.03848      2.29759      6.90926        -0.000943      0.000481      0.000070
      2.02820      3.58632      4.62454        -0.000245      0.000472      0.001562
      8.47461      1.85269      3.00375         0.000117      0.000321     -0.000305
      4.70686      8.85497      4.53177         0.000085      0.000257      0.000712
      3.00731      2.22269      2.17960         0.001082      0.000713      0.002739
      5.85373      6.26823      5.03476        -0.001454     -0.000095     -0.005487
      3.53990      3.73046      7.21801        -0.001938     -0.004468     -0.001907
      7.33140      4.42669      2.44120         0.008011     -0.003722     -0.003509
      9.86300      6.78672      0.47411        -0.000083      0.005609      0.006978
      4.06151      8.37037      8.31251         0.006294     -0.000883      0.009994
      5.68532      7.01474      0.37908        -0.004406     -0.000554     -0.002923
      8.04907      8.38696      8.37629        -0.001024      0.001046     -0.001611
      9.40794      6.77442      6.16957        -0.000529      0.000973     -0.001542
      2.57362      5.31063      3.79348        -0.000691     -0.000539     -0.002254
      3.89349      3.82690      1.48166        -0.005094     -0.001901     -0.004452
      6.22887      5.22967      9.43876         0.001194     -0.000925     -0.000050
      7.60538      3.64469      7.28696         0.001984      0.000647      0.001301
      0.78064      2.08426      4.91936         0.001715     -0.000161      0.000603
      4.27843      8.50426      2.56586         0.001709     -0.002846     -0.001420
      1.82683      5.59556      9.79062        -0.000577      0.000245      0.000727
      8.61302      8.28431      2.63079         0.001202     -0.001053     -0.004073
 -----------------------------------------------------------------------------------
    total drift:                                0.010407     -0.005021      0.014921
```

Strain 5 reversed is ε₅ = −1.5%.

```
point 1
DAV:  37    -0.650117304344E+03   -0.27372E-07   -0.94134E-06  3384   0.317E-02
   1 F= -.65011730E+03 E0= -.65011730E+03  d E =-.502461E-37
  in kB      -3.81878    -5.31891    -4.12588     1.03563    -1.45004    12.44238
  largest force 148.5 meV/Å
point 2
DAV:  16    -0.650127259840E+03   -0.16388E-05   -0.15432E-05  4176   0.243E-02
   1 F= -.65012726E+03 E0= -.65012726E+03  d E =-.718596E-22
  in kB      -5.25183    -4.40947   -10.08486     1.47181    -2.74231     8.90974
  largest force 26.0 meV/Å
point 3
DAV:  16    -0.650127670097E+03   -0.21205E-05   -0.18934E-05  4056   0.232E-02
   1 F= -.65012767E+03 E0= -.65012767E+03  d E =-.103558E-16
  in kB      -4.89828    -4.42296   -10.74800     1.01672    -2.84803     8.76514
  largest force 26.6 meV/Å
point 4
DAV:  13    -0.650126330690E+03    0.50922E-06   -0.15759E-05  4608   0.410E-02
   1 F= -.65012633E+03 E0= -.65012633E+03  d E =-.634045E-41
  in kB      -4.56304    -4.54017   -10.87428     0.64649    -2.80195     8.91869
  largest force 34.6 meV/Å
point 5
DAV:  14    -0.650127742789E+03    0.13852E-05   -0.11669E-05  4336   0.259E-02
   1 F= -.65012774E+03 E0= -.65012774E+03  d E =-.563887E-39
  in kB      -4.72853    -4.51528   -10.44551     0.93887    -2.74684     8.99211
  largest force 18.7 meV/Å
point 6
DAV:  15    -0.650127372287E+03    0.74804E-06   -0.17693E-06  3224   0.155E-02
   1 F= -.65012737E+03 E0= -.65012737E+03  d E =-.214327E-36
  in kB      -4.72362    -4.57851   -10.27483     0.93092    -2.71741     9.11327
  largest force 40.2 meV/Å
point 7
DAV:  14    -0.650127720651E+03    0.23146E-06   -0.13804E-06  2936   0.170E-02
   1 F= -.65012772E+03 E0= -.65012772E+03  d E =-.235983E-34
  in kB      -4.81042    -4.53344   -10.40932     0.96294    -2.75170     8.99832
  largest force 12.8 meV/Å
point 8
DAV:  14    -0.650127680966E+03   -0.16725E-06   -0.14841E-06  3192   0.143E-02
   1 F= -.65012768E+03 E0= -.65012768E+03  d E =-.978237E-33
  in kB      -4.94383    -4.61586   -10.49373     1.00463    -2.77008     8.98125
  largest force 32.6 meV/Å
point 9
DAV:  14    -0.650127542583E+03   -0.26294E-06   -0.10470E-06  2928   0.198E-02
   1 F= -.65012754E+03 E0= -.65012754E+03  d E =-.269743E-31
  in kB      -4.98879    -4.64651   -10.56521     1.03248    -2.78599     8.96261
  largest force 30.9 meV/Å
point 10
DAV:  14    -0.650127693379E+03    0.62282E-08   -0.96505E-07  2640   0.126E-02
   1 F= -.65012769E+03 E0= -.65012769E+03  d E =-.817339E-30
  in kB      -4.91907    -4.61043   -10.53222     1.00270    -2.77271     8.96672
  largest force 22.3 meV/Å
point 11
DAV:  14    -0.650127726111E+03   -0.61793E-06   -0.16036E-06  3088   0.239E-02
   1 F= -.65012773E+03 E0= -.65012773E+03  d E =-.905308E-29
  in kB      -4.85261    -4.60804   -10.58810     0.97355    -2.75047     8.94592
  largest force 15.5 meV/Å
point 12
DAV:  14    -0.650127731444E+03   -0.29657E-07   -0.15414E-06  3072   0.221E-02
   1 F= -.65012773E+03 E0= -.65012773E+03  d E =-.219237E-28
  in kB      -4.86330    -4.63135   -10.55449     0.92250    -2.68474     8.91030
  largest force 26.0 meV/Å
point 13
DAV:  14    -0.650127442045E+03   -0.38085E-06   -0.17526E-06  3152   0.163E-02
   1 F= -.65012744E+03 E0= -.65012744E+03  d E =-.278889E-28
  in kB      -4.92549    -4.64416   -10.41459     0.89455    -2.61202     8.88798
  largest force 18.4 meV/Å
point 14
DAV:  14    -0.650127743560E+03   -0.62755E-07   -0.93373E-07  2904   0.171E-02
   1 F= -.65012774E+03 E0= -.65012774E+03  d E =-.249555E-27
  in kB      -4.92682    -4.62858   -10.45570     0.95172    -2.66534     8.91103
  largest force 46.2 meV/Å
point 15
DAV:  22    -0.650127714337E+03   -0.22176E-05   -0.18973E-05  5688   0.297E-02
   1 F= -.65012771E+03 E0= -.65012771E+03  d E =-.100278E-45
  in kB      -4.82154    -4.54811   -10.42216     0.96158    -2.75017     8.99869
  largest force 16.2 meV/Å
point 16
DAV:  14    -0.650127897303E+03   -0.16264E-05   -0.81736E-06  4008   0.339E-02
   1 F= -.65012790E+03 E0= -.65012790E+03  d E =-.273507E-18
  in kB      -4.98151    -4.64818   -10.53489     1.03242    -2.71342     8.89479
  largest force 14.1 meV/Å
point 17
DAV:  14    -0.650127922264E+03    0.47768E-06   -0.19240E-06  3408   0.158E-02
   1 F= -.65012792E+03 E0= -.65012792E+03  d E =-.260792E-40
  in kB      -4.92391    -4.58356   -10.46531     1.02628    -2.73932     8.93182
  largest force 11.3 meV/Å
point 18
DAV:  14    -0.650126521635E+03   -0.46465E-06   -0.81742E-06  4240   0.311E-02
   1 F= -.65012652E+03 E0= -.65012652E+03  d E =-.207488E-36
  in kB      -4.77374    -4.42200   -10.33439     0.95996    -2.77164     9.02174
  largest force 20.1 meV/Å
point 19
DAV:  14    -0.650127782261E+03   -0.12754E-05   -0.59235E-06  3960   0.263E-02
   1 F= -.65012778E+03 E0= -.65012778E+03  d E =-.126430E-31
  in kB      -4.92535    -4.59715   -10.47707     1.02107    -2.74140     8.94812
  largest force 22.4 meV/Å
point 20
DAV:  14    -0.650127892911E+03   -0.61205E-07   -0.74451E-07  2928   0.158E-02
   1 F= -.65012789E+03 E0= -.65012789E+03  d E =-.286180E-29
  in kB      -4.91948    -4.58510   -10.47102     1.00889    -2.73697     8.93808
  largest force 5.9 meV/Å
point 21
DAV:  14    -0.650127893362E+03   -0.15192E-07   -0.15116E-07  2856   0.675E-03
   1 F= -.65012789E+03 E0= -.65012789E+03  d E =-.172698E-27
  in kB      -4.91640    -4.58312   -10.46867     1.00855    -2.73640     8.93808
  largest force 8.6 meV/Å
```

The last point's cell, positions and forces are:

```
  volume of cell :      640.95
      direct lattice vectors                 reciprocal lattice vectors
     8.040498900  0.000544700 -0.061024300     0.124379788 -0.036517196  0.000912007
     2.318093000  7.895130500 -0.017420600    -0.000292986  0.126663691 -0.037472982
     0.803034500  2.987200900 10.090860000     0.000751679 -0.000002168  0.099040404

 POSITION                                       TOTAL-FORCE (eV/Angst)
 -----------------------------------------------------------------------------------
      8.29861      9.52836      5.59598        -0.000022      0.000251     -0.000838
      3.39565      2.57002      3.96570         0.000320     -0.000143     -0.000116
      3.91440      7.97447      0.59118         0.000021      0.000274     -0.000646
      5.95205      7.48276      2.23530         0.000078     -0.000201     -0.000099
      4.79195      3.78050      9.65333         0.000104     -0.000115     -0.000302
      6.11764      9.23985      8.55825         0.000156      0.000151     -0.000557
      7.49848      6.13750     -0.01622         0.000001     -0.000182     -0.000391
      6.12745      2.19576      7.37049        -0.000141      0.000076     -0.000096
      7.57550      7.75148      6.36429        -0.000010      0.000100     -0.000274
      9.74741      7.57513      7.83383        -0.000042     -0.000115     -0.000383
      9.77408      8.50881      5.09035         0.000006      0.000069     -0.000262
      8.77981      6.09631      4.19759        -0.000102     -0.000094     -0.000336
      3.02591      5.99893      5.58423        -0.000101      0.000100     -0.000441
      3.10859      7.00553      2.99188        -0.000230      0.000026     -0.000408
      2.14192      4.80753      1.81605        -0.000486     -0.000588     -0.000384
      4.20801      4.26304      3.40961         0.000053      0.000142     -0.000257
      4.94031      5.36570      1.04113         0.000246     -0.000058     -0.000551
      4.46192      6.45115      9.55359        -0.000146     -0.000252     -0.000573
      5.47567      2.62391      1.20056         0.000142      0.000251     -0.000146
      7.40003      6.69757      9.08563        -0.000037      0.000096     -0.000504
      5.98575      4.95294      7.37961        -0.000066     -0.000064     -0.000302
      7.62760      3.88889      9.15945         0.000031     -0.000130     -0.000484
      8.83076      5.09898      6.95137        -0.000210      0.000207     -0.000253
      7.18345      3.31848      5.18186         0.000086      0.000151     -0.000416
      0.93623      2.31378      6.90508        -0.000004     -0.000086     -0.000391
      1.95213      3.59564      4.59068         0.000158      0.000039     -0.000157
      8.43836      1.84014      2.86625         0.000194      0.000187     -0.000407
      4.65529      8.86919      4.48716        -0.000104     -0.000158     -0.000275
      2.99566      2.21428      2.15418         0.000405     -0.000248      0.000153
      5.77497      6.24918      4.93407         0.000418      0.000047      0.001584
      3.41338      3.73833      7.18197         0.000121      0.001496      0.001193
      7.31890      4.42040      2.32664        -0.002503      0.000957      0.001538
      9.86582      6.77998      0.31102         0.005523     -0.003761      0.005431
      3.93320      8.36831      8.26046        -0.000173      0.000603      0.005390
      5.68150      7.00646      0.30169        -0.000257      0.001148      0.000833
      7.91462      8.39119      8.24678         0.000079     -0.000276     -0.000297
      9.31534      6.78137      6.02329        -0.000687     -0.000422     -0.000325
      2.51926      5.31622      3.75809         0.000271     -0.000360     -0.000744
      3.87076      3.82018      1.43302        -0.001492      0.000932     -0.000092
      6.08173      5.23100      9.34587        -0.000564      0.000350      0.000068
      7.48570      3.65064      7.16865        -0.001004     -0.000828     -0.001125
      0.70948      2.08610      4.90954        -0.000426      0.000285     -0.001100
      4.25608      8.50037      2.51292         0.000332      0.000540     -0.000775
      1.67868      5.60132      9.77435        -0.000137     -0.000150     -0.000896
      8.57758      8.27075      2.44788         0.000200     -0.000246     -0.000587
 -----------------------------------------------------------------------------------
    total drift:                                0.006870     -0.004192      0.012269
```

Strain 6 is ε₆ = 1.5%.

```
point 1
DAV:  27    -0.650102614925E+03   -0.77876E-06   -0.45097E-06  3840   0.268E-02
   1 F= -.65010261E+03 E0= -.65010261E+03  d E =-.499786E-60
  in kB      -1.25145    -6.83521     0.08337   -17.55258     4.64308    -1.11380
  largest force 199.9 meV/Å
point 2
DAV:  21    -0.650128228944E+03   -0.11166E-05   -0.91170E-06  4152   0.303E-02
   1 F= -.65012823E+03 E0= -.65012823E+03  d E =-.163084E-42
  in kB      -4.81581    -6.40719     0.76582    -8.52506     5.60352    -1.41077
  largest force 47.2 meV/Å
point 3
DAV:  23    -0.650125871751E+03   -0.13132E-05   -0.13542E-05  4416   0.258E-02
   1 F= -.65012587E+03 E0= -.65012587E+03  d E =-.119192E-38
  in kB      -5.55695    -7.29813     1.50074    -8.52759     6.05888    -0.98289
  largest force 54.6 meV/Å
point 4
DAV:  18    -0.650128628730E+03   -0.21862E-05   -0.20434E-05  4056   0.257E-02
   1 F= -.65012863E+03 E0= -.65012863E+03  d E =-.144770E-33
  in kB      -5.59030    -7.46961     1.22248    -9.03744     5.82817    -1.03956
  largest force 12.7 meV/Å
point 5
DAV:  14    -0.650128179909E+03   -0.17521E-05   -0.17325E-05  4104   0.273E-02
   1 F= -.65012818E+03 E0= -.65012818E+03  d E =-.211028E-31
  in kB      -5.49393    -7.20032     1.51907    -8.83057     5.79795    -0.96124
  largest force 29.1 meV/Å
point 6
DAV:  14    -0.650128666628E+03   -0.71825E-06   -0.11973E-05  3992   0.211E-02
   1 F= -.65012867E+03 E0= -.65012867E+03  d E =-.248480E-29
  in kB      -5.56913    -7.39577     1.30786    -8.88989     5.83536    -1.01555
  largest force 15.5 meV/Å
point 7
DAV:  14    -0.650128720059E+03   -0.12413E-06   -0.20409E-06  3360   0.144E-02
   1 F= -.65012872E+03 E0= -.65012872E+03  d E =-.207866E-27
  in kB      -5.52581    -7.32330     1.33047    -8.77384     5.81075    -0.98061
  largest force 23.4 meV/Å
point 8
DAV:  14    -0.650128431260E+03    0.60347E-07   -0.51430E-06  3704   0.200E-02
   1 F= -.65012843E+03 E0= -.65012843E+03  d E =-.143836E-25
  in kB      -5.43462    -7.16998     1.37284    -8.58491     5.78226    -0.95616
  largest force 18.0 meV/Å
point 9
DAV:  14    -0.650128765372E+03    0.54127E-06   -0.22373E-06  3264   0.207E-02
   1 F= -.65012877E+03 E0= -.65012877E+03  d E =-.272915E-24
  in kB      -5.46205    -7.24628     1.35794    -8.76244     5.80272    -0.98986
  largest force 31.6 meV/Å
point 10
DAV:  14    -0.650128735169E+03   -0.11280E-06   -0.13208E-06  2880   0.210E-02
   1 F= -.65012874E+03 E0= -.65012874E+03  d E =-.637500E-23
  in kB      -5.42538    -7.20709     1.35761    -8.76950     5.80279    -0.99271
  largest force 13.5 meV/Å
point 11
DAV:  14    -0.650128622247E+03    0.27253E-06   -0.19595E-06  3336   0.161E-02
   1 F= -.65012862E+03 E0= -.65012862E+03  d E =-.397616E-22
  in kB      -5.44791    -7.18428     1.33478    -8.68352     5.80013    -1.01046
  largest force 19.0 meV/Å
point 12
DAV:  14    -0.650128745010E+03   -0.79068E-07   -0.10432E-06  2880   0.154E-02
   1 F= -.65012875E+03 E0= -.65012875E+03  d E =-.529835E-21
  in kB      -5.43106    -7.18634     1.38280    -8.75794     5.80659    -0.99291
  largest force 13.2 meV/Å
point 13
DAV:  14    -0.650128734123E+03   -0.16352E-05   -0.12077E-06  3000   0.262E-02
   1 F= -.65012873E+03 E0= -.65012873E+03  d E =-.211882E-20
  in kB      -5.47459    -7.21382     1.35695    -8.75568     5.80921    -1.01225
  largest force 36.3 meV/Å
point 14
DAV:  14    -0.650128526553E+03   -0.33528E-07   -0.98380E-07  2904   0.158E-02
   1 F= -.65012853E+03 E0= -.65012853E+03  d E =-.597418E-20
  in kB      -5.46331    -7.19323     1.38314    -8.76064     5.80755    -1.02669
  largest force 40.9 meV/Å
point 15
DAV:  14    -0.650128706282E+03    0.12988E-07   -0.82643E-07  2640   0.176E-02
   1 F= -.65012871E+03 E0= -.65012871E+03  d E =-.298364E-19
  in kB      -5.47435    -7.21897     1.36611    -8.74642     5.80982    -1.01744
  largest force 34.0 meV/Å
point 16
DAV:  14    -0.650128791141E+03    0.23808E-06   -0.25648E-06  3336   0.236E-02
   1 F= -.65012879E+03 E0= -.65012879E+03  d E =-.866075E-19
  in kB      -5.49530    -7.21750     1.33532    -8.69445     5.80568    -1.03448
  largest force 24.6 meV/Å
point 17
DAV:  14    -0.650128823061E+03   -0.47141E-07   -0.99983E-07  3096   0.171E-02
   1 F= -.65012882E+03 E0= -.65012882E+03  d E =-.304203E-18
  in kB      -5.48708    -7.25286     1.31884    -8.72300     5.80069    -1.01732
  largest force 15.8 meV/Å
point 18
DAV:  26    -0.650128739435E+03   -0.16531E-05   -0.17226E-05  5440   0.348E-02
   1 F= -.65012874E+03 E0= -.65012874E+03  d E =-.612795E-90
  in kB      -5.46455    -7.21873     1.34807    -8.75543     5.80588    -0.99260
  largest force 20.2 meV/Å
point 19
DAV:  17    -0.650128949693E+03   -0.12977E-05   -0.11762E-05  4176   0.256E-02
   1 F= -.65012895E+03 E0= -.65012895E+03  d E =-.404704E-63
  in kB      -5.66854    -7.40617     1.19488    -8.67828     5.82173    -1.05706
  largest force 24.1 meV/Å
point 20
DAV:  39    -0.650098052937E+03   -0.94297E-05   -0.38473E-05  4088   0.769E-02
   1 F= -.65009805E+03 E0= -.65009805E+03  d E =-.138201E-63
  in kB      -8.32164   -10.62740    -1.07520    -8.52922     6.17849    -1.54529
  largest force 157.4 meV/Å
point 21
DAV:  26    -0.650128488186E+03   -0.14397E-05   -0.11480E-05  4224   0.336E-02
   1 F= -.65012849E+03 E0= -.65012849E+03  d E =-.208491E-36
  in kB      -5.71647    -7.32533     1.16065    -8.53007     5.75133    -1.12449
  largest force 29.3 meV/Å
point 22
DAV:  14    -0.650128887887E+03   -0.10245E-05   -0.84897E-06  4008   0.246E-02
   1 F= -.65012889E+03 E0= -.65012889E+03  d E =-.120834E-33
  in kB      -5.68112    -7.44189     1.18675    -8.69383     5.81608    -1.05997
  largest force 38.5 meV/Å
point 23
DAV:  14    -0.650128867552E+03   -0.18345E-06   -0.24937E-06  3440   0.219E-02
   1 F= -.65012887E+03 E0= -.65012887E+03  d E =-.112365E-31
  in kB      -5.64402    -7.52665     1.19051    -8.77294     5.81883    -1.01122
  largest force 22.2 meV/Å
point 24
DAV:  14    -0.650128876604E+03   -0.18392E-06   -0.40085E-06  3600   0.222E-02
   1 F= -.65012888E+03 E0= -.65012888E+03  d E =-.410744E-30
  in kB      -5.56060    -7.31840     1.22042    -8.60143     5.77885    -1.04049
  largest force 52.7 meV/Å
point 25
DAV:  14    -0.650128328575E+03   -0.52070E-06   -0.75984E-06  4424   0.203E-02
   1 F= -.65012833E+03 E0= -.65012833E+03  d E =-.106152E-28
  in kB      -5.45521    -7.12848     1.30857    -8.49875     5.77559    -1.04371
  largest force 34.4 meV/Å
point 26
DAV:  14    -0.650128825929E+03   -0.10339E-07   -0.11098E-06  2880   0.182E-02
   1 F= -.65012883E+03 E0= -.65012883E+03  d E =-.109261E-27
  in kB      -5.54316    -7.28463     1.23919    -8.59241     5.78708    -1.03906
  largest force 38.4 meV/Å
point 27
DAV:  24    -0.650128866839E+03   -0.11393E-05   -0.15135E-05  4392   0.359E-02
   1 F= -.65012887E+03 E0= -.65012887E+03  d E =-.438724E-39
  in kB      -5.65064    -7.53142     1.17931    -8.76756     5.81281    -1.00794
  largest force 24.0 meV/Å
point 28
DAV:  14    -0.650128962276E+03    0.72199E-07   -0.10379E-06  3144   0.161E-02
   1 F= -.65012896E+03 E0= -.65012896E+03  d E =-.728766E-28
  in kB      -5.52540    -7.24342     1.31269    -8.65154     5.79690    -1.02253
  largest force 20.5 meV/Å
point 29
DAV:  15    -0.650126503638E+03   -0.55521E-06   -0.82102E-06  4064   0.273E-02
   1 F= -.65012650E+03 E0= -.65012650E+03  d E =-.369465E-24
  in kB      -5.55552    -6.72843     1.41062    -8.33341     5.72965    -1.04050
  largest force 58.8 meV/Å
point 30
DAV:  14    -0.650128779300E+03    0.17921E-05   -0.11303E-05  4176   0.286E-02
   1 F= -.65012878E+03 E0= -.65012878E+03  d E =-.696736E-22
  in kB      -5.51468    -7.16643     1.36933    -8.59444     5.81542    -1.01966
  largest force 18.8 meV/Å
point 31
DAV:  14    -0.650128957596E+03   -0.68794E-07   -0.10158E-06  3216   0.171E-02
   1 F= -.65012896E+03 E0= -.65012896E+03  d E =-.225562E-20
  in kB      -5.52248    -7.23113     1.32310    -8.65844     5.80117    -1.02458
  largest force 5.1 meV/Å
point 32
DAV:  14    -0.650128957808E+03   -0.75888E-08   -0.18990E-07  2880   0.113E-02
   1 F= -.65012896E+03 E0= -.65012896E+03  d E =-.702062E-19
  in kB      -5.52173    -7.23135     1.32362    -8.65862     5.80188    -1.02505
  largest force 4.9 meV/Å
```

The last point's cell, positions and forces are:

```
  volume of cell :      640.95
      direct lattice vectors                 reciprocal lattice vectors
     8.040497600  0.060848400 -0.000720600     0.124653838 -0.037452099 -0.000020841
     2.377306200  7.912516200 -0.000034900    -0.000961971  0.126670905 -0.037470784
     0.901169400  2.993791600 10.097450700     0.000008893 -0.000002235  0.099034767

 POSITION                                       TOTAL-FORCE (eV/Angst)
 -----------------------------------------------------------------------------------
      8.42489      9.61829      5.67387        -0.003439     -0.001892     -0.001998
      3.44738      2.57478      3.96735        -0.001091      0.000941      0.000225
      3.97792      8.02297      0.62356         0.000379      0.000853     -0.000494
      6.02264      7.50378      2.26947         0.001004     -0.000387     -0.000057
      4.90252      3.81627      9.69631         0.000278      0.000408      0.000486
      6.25551      9.30566      8.60496         0.000494     -0.000304      0.000107
      7.54158      6.16586      0.03755         0.000706      0.000546      0.000128
      8.59969     10.15295      7.43442        -0.000012      0.000556     -0.000610
      7.68155      7.83170      6.42302         0.000030     -0.000872      0.000618
      9.86447      7.62235      7.89844         0.000974     -0.000161      0.000110
      9.89342      8.58580      5.17675        -0.001168      0.000606     -0.000622
      8.85631      6.17953      4.27053        -0.000208     -0.000025      0.000325
      3.11302      5.99945      5.59330         0.000143      0.000279     -0.000155
      3.18383      7.03159      3.01497        -0.002575      0.000364     -0.002583
      2.18421      4.84014      1.84001        -0.000200      0.000316     -0.000725
      4.26803      4.27532      3.42530         0.000591      0.000542     -0.000194
      4.96403      5.40686      1.06044         0.000243      0.000215      0.000594
      4.57446      6.49369      9.58897         0.000326      0.000612     -0.000902
      5.51026      2.66339      1.22931         0.000524      0.000025     -0.000089
      7.50289      6.74659      9.11903         0.000245      0.000424      0.000409
      6.07698      4.99746      7.43093         0.000759     -0.000615      0.000125
      7.73531      3.93474      9.21539        -0.000154     -0.000127     -0.000099
      8.91487      5.15830      7.00484         0.000066      0.000148      0.000448
      7.25084      3.38186      5.24864         0.000137      0.000347      0.000379
      1.02270      2.30718      6.90504        -0.000364     -0.000125     -0.000185
      2.01005      3.60527      4.59508         0.000046      0.000106      0.001038
      8.46906      1.91434      2.93765        -0.000164      0.000368     -0.000406
      4.76132      8.89044      4.50464        -0.000979     -0.000940     -0.000065
      3.02503      2.23310      2.15996         0.001163     -0.000871      0.000858
      5.86075      6.30040      4.99803         0.000013      0.000412     -0.000448
      3.50027      3.76641      7.21006        -0.001084      0.000351      0.002260
      7.34477      4.48854      2.39950         0.001904     -0.001033     -0.001006
      9.91624      6.86835      0.40434        -0.003629      0.001413      0.001557
      4.06122      8.39990      8.29348         0.000254      0.002796      0.004034
      5.73616      7.04764      0.33958         0.000688     -0.000368     -0.000930
      8.04306      8.44674      8.30654         0.000314     -0.000225     -0.001534
      9.41008      6.84956      6.09249         0.000479      0.000018      0.000023
      2.58845      5.33400      3.77336         0.000896     -0.000554     -0.000706
      3.90635      3.85122      1.45527        -0.000153     -0.001244     -0.001931
      6.18983      5.27242      9.39027        -0.001219     -0.000212     -0.000781
      7.57760      3.70191      7.22918         0.000490      0.000083      0.000477
      0.76796      2.09072      4.91375         0.001641     -0.000519      0.000439
      4.33694      8.53219      2.53941         0.002061     -0.001923     -0.000207
      1.77988      5.62309      9.80171         0.000525     -0.000678      0.000649
      8.65312      8.35401      2.55372        -0.000933      0.000347      0.001439
 -----------------------------------------------------------------------------------
    total drift:                               -0.002945      0.036310      0.006470
```

Strain 6 reversed is ε₆ = −1.5%.

```
point 1
DAV:  24    -0.650101804532E+03   -0.17394E-05   -0.17836E-05  4992   0.311E-02
   1 F= -.65010180E+03 E0= -.65010180E+03  d E =-.146351E-51
  in kB      -2.70462     3.06373    -4.68942    17.57847    -4.66304     0.90383
  largest force 185.4 meV/Å
point 2
DAV:  18    -0.650127770364E+03   -0.13516E-05   -0.13269E-05  4224   0.392E-02
   1 F= -.65012777E+03 E0= -.65012777E+03  d E =-.191922E-24
  in kB       0.29345     1.31644    -5.67271     8.16172    -5.37526     1.41060
  largest force 35.0 meV/Å
point 3
DAV:  14    -0.650128380619E+03   -0.15708E-05   -0.20230E-05  4128   0.234E-02
   1 F= -.65012838E+03 E0= -.65012838E+03  d E =-.102701E-19
  in kB       0.79615     2.59492    -5.88070     8.66517    -5.72548     1.00076
  largest force 20.8 meV/Å
point 4
DAV:  16    -0.650128245057E+03   -0.14890E-05   -0.10225E-05  3888   0.439E-02
   1 F= -.65012825E+03 E0= -.65012825E+03  d E =-.265545E-40
  in kB       0.76779     2.82948    -6.11277     8.88918    -5.74848     0.80096
  largest force 59.1 meV/Å
point 5
DAV:  14    -0.650128508824E+03   -0.23311E-06   -0.15259E-05  4736   0.295E-02
   1 F= -.65012851E+03 E0= -.65012851E+03  d E =-.189524E-38
  in kB       0.59859     2.50136    -6.05980     8.82115    -5.71450     0.94162
  largest force 12.4 meV/Å
point 6
DAV:  14    -0.650128603412E+03    0.16220E-06   -0.23084E-06  3552   0.232E-02
   1 F= -.65012860E+03 E0= -.65012860E+03  d E =-.643457E-37
  in kB       0.42737     2.24033    -6.17811     8.80491    -5.65159     0.96108
  largest force 11.8 meV/Å
point 7
DAV:  14    -0.650128548925E+03   -0.60764E-06   -0.43909E-06  3672   0.274E-02
   1 F= -.65012855E+03 E0= -.65012855E+03  d E =-.206621E-37
  in kB       0.88457     2.42408    -5.97058     8.41606    -5.62025     1.00123
  largest force 18.8 meV/Å
point 8
DAV:  14    -0.650128498479E+03   -0.14919E-06   -0.16196E-06  3328   0.162E-02
   1 F= -.65012850E+03 E0= -.65012850E+03  d E =-.253297E-36
  in kB       0.53192     2.08391    -6.11171     8.53904    -5.54664     1.05813
  largest force 18.5 meV/Å
point 9
DAV:  14    -0.650128606730E+03   -0.44565E-07   -0.14109E-06  3216   0.245E-02
   1 F= -.65012861E+03 E0= -.65012861E+03  d E =-.111991E-35
  in kB       0.51554     2.26281    -6.09380     8.70338    -5.61205     1.02091
  largest force 36.8 meV/Å
point 10
DAV:  14    -0.650128534877E+03   -0.26252E-07   -0.19565E-06  3416   0.201E-02
   1 F= -.65012853E+03 E0= -.65012853E+03  d E =-.753360E-35
  in kB       0.55646     2.33012    -6.09089     8.71535    -5.66857     0.96076
  largest force 57.6 meV/Å
point 11
DAV:  14    -0.650128666991E+03   -0.89254E-07   -0.10362E-06  3072   0.225E-02
   1 F= -.65012867E+03 E0= -.65012867E+03  d E =-.324653E-35
  in kB       0.58016     2.22840    -6.02606     8.57593    -5.58377     1.00938
  largest force 17.1 meV/Å
point 12
DAV:  14    -0.650128522986E+03   -0.89676E-07   -0.27373E-06  3448   0.372E-02
   1 F= -.65012852E+03 E0= -.65012852E+03  d E =-.186499E-35
  in kB       0.71487     2.27944    -6.00876     8.48771    -5.56225     1.04463
  largest force 11.4 meV/Å
point 13
DAV:  14    -0.650128662902E+03    0.91282E-06   -0.15330E-06  3312   0.191E-02
   1 F= -.65012866E+03 E0= -.65012866E+03  d E =-.161248E-34
  in kB       0.53702     2.21216    -6.09037     8.61358    -5.59433     1.00400
  largest force 6.8 meV/Å
point 14
DAV:  14    -0.650128613586E+03   -0.13105E-06   -0.11860E-06  3048   0.149E-02
   1 F= -.65012861E+03 E0= -.65012861E+03  d E =-.161296E-33
  in kB       0.44534     2.18871    -6.14897     8.70568    -5.63210     0.97721
  largest force 12.6 meV/Å
point 15
DAV:  14    -0.650128402147E+03   -0.61511E-07   -0.12148E-06  3120   0.190E-02
   1 F= -.65012840E+03 E0= -.65012840E+03  d E =-.260788E-32
  in kB       0.41317     2.21445    -6.15574     8.76645    -5.69225     0.96978
  largest force 60.8 meV/Å
point 16
DAV:  14    -0.650128575877E+03   -0.35092E-07   -0.79665E-07  3048   0.167E-02
   1 F= -.65012858E+03 E0= -.65012858E+03  d E =-.160240E-33
  in kB       0.65767     2.31562    -5.99262     8.59365    -5.65421     1.03169
  largest force 20.4 meV/Å
point 17
DAV:  14    -0.650128607333E+03   -0.56185E-07   -0.97686E-07  2880   0.147E-02
   1 F= -.65012861E+03 E0= -.65012861E+03  d E =-.528097E-33
  in kB       0.50470     2.23154    -6.10902     8.69735    -5.65630     1.00175
  largest force 33.8 meV/Å
point 18
DAV:  14    -0.650128418347E+03   -0.10731E-06   -0.12493E-06  3144   0.157E-02
   1 F= -.65012842E+03 E0= -.65012842E+03  d E =-.130733E-32
  in kB       0.23714     2.03206    -6.27517     8.84745    -5.62701     0.96260
  largest force 22.6 meV/Å
point 19
DAV:  25    -0.650128656509E+03   -0.98454E-06   -0.15331E-05  5240   0.292E-02
   1 F= -.65012866E+03 E0= -.65012866E+03  d E =-.211821E-51
  in kB       0.50413     2.18699    -6.12958     8.62317    -5.59941     1.00009
  largest force 6.7 meV/Å
point 20
DAV:  14    -0.650128689553E+03   -0.16671E-06   -0.17105E-06  3120   0.233E-02
   1 F= -.65012869E+03 E0= -.65012869E+03  d E =-.280513E-35
  in kB       0.57635     2.29098    -6.03747     8.65392    -5.61837     0.99320
  largest force 29.6 meV/Å
point 21
DAV:  22    -0.650087242864E+03   -0.19215E-05   -0.16906E-05  4320   0.311E-02
   1 F= -.65008724E+03 E0= -.65008724E+03  d E =-.188451E-20
  in kB       1.04956     4.18877    -4.73649     9.73834    -6.52157     0.84518
  largest force 172.1 meV/Å
point 22
DAV:  31    -0.650127835876E+03    0.10095E-05   -0.16494E-06  3088   0.244E-02
   1 F= -.65012784E+03 E0= -.65012784E+03  d E =-.160766E-15
  in kB       0.76411     2.65289    -5.71388     8.76404    -5.71290     0.96570
  largest force 51.6 meV/Å
point 23
DAV:  18    -0.650128609316E+03    0.74875E-06   -0.11603E-06  3120   0.171E-02
   1 F= -.65012861E+03 E0= -.65012861E+03  d E =-.379693E-40
  in kB       0.65030     2.39570    -5.92323     8.67155    -5.64092     0.98870
  largest force 23.6 meV/Å
point 24
DAV:  16    -0.650128640484E+03   -0.16943E-05   -0.10978E-05  4360   0.336E-02
   1 F= -.65012864E+03 E0= -.65012864E+03  d E =-.615438E-38
  in kB       0.58995     2.32612    -6.01253     8.68044    -5.66846     0.99730
  largest force 36.2 meV/Å
point 25
DAV:  15    -0.650128221838E+03    0.19614E-05   -0.61173E-06  3664   0.284E-02
   1 F= -.65012822E+03 E0= -.65012822E+03  d E =-.388144E-36
  in kB       0.58570     2.29470    -6.11252     8.70438    -5.79065     1.03945
  largest force 32.1 meV/Å
point 26
DAV:  15    -0.650128636594E+03   -0.24009E-06   -0.46852E-06  3848   0.229E-02
   1 F= -.65012864E+03 E0= -.65012864E+03  d E =-.526393E-36
  in kB       0.59582     2.31767    -6.03361     8.67965    -5.68674     1.00826
  largest force 15.0 meV/Å
point 27
DAV:  14    -0.650128551359E+03    0.57378E-07   -0.81302E-07  3120   0.170E-02
   1 F= -.65012855E+03 E0= -.65012855E+03  d E =-.623880E-36
  in kB       0.56552     2.28647    -6.08531     8.66524    -5.67596     1.01482
  largest force 12.0 meV/Å
point 28
DAV:  14    -0.650128633088E+03   -0.78355E-07   -0.74725E-07  2880   0.122E-02
   1 F= -.65012863E+03 E0= -.65012863E+03  d E =-.363171E-35
  in kB       0.57560     2.29173    -6.05992     8.67165    -5.67746     1.00884
  largest force 20.4 meV/Å
point 29
DAV:  14    -0.650128661269E+03   -0.17604E-06   -0.14127E-06  3072   0.152E-02
   1 F= -.65012866E+03 E0= -.65012866E+03  d E =-.968363E-36
  in kB       0.52564     2.20276    -6.10164     8.61575    -5.59550     1.00391
  largest force 27.6 meV/Å
point 30
DAV:  14    -0.650128660819E+03   -0.26499E-07   -0.26329E-07  2640   0.960E-03
   1 F= -.65012866E+03 E0= -.65012866E+03  d E =-.191332E-35
  in kB       0.54359     2.21840    -6.08527     8.61555    -5.59521     1.00542
  largest force 5.4 meV/Å
```

The last point's cell, positions and forces are:

```
  volume of cell :      640.95
      direct lattice vectors                 reciprocal lattice vectors
     8.040489400 -0.059759000 -0.000720600     0.124106050 -0.035586400 -0.000020841
     2.258879200  7.877744800 -0.000034900     0.000938091  0.126670726 -0.037470785
     0.856361400  2.980610200 10.097450700     0.000008860 -0.000002102  0.099034767

 POSITION                                       TOTAL-FORCE (eV/Angst)
 -----------------------------------------------------------------------------------
      8.25129      9.45616      5.65698         0.000196      0.000402      0.000464
      3.40712      2.54843      3.98713        -0.000651      0.000353      0.000133
      3.85627      7.92845      0.62197         0.000711      0.000070      0.000045
      5.90171      7.46604      2.27030        -0.000057     -0.000004      0.000204
      4.81319      3.75510      9.66561         0.000032     -0.000266      0.001221
      6.11390      9.17200      8.61819        -0.000230     -0.000176     -0.000027
      7.45766      6.11373      0.02912        -0.000484     -0.000288     -0.000278
      6.14577      2.15248      7.40723        -0.000355      0.000091     -0.000145
      7.56344      7.66465      6.44746         0.000004      0.000323     -0.000668
      9.75604      7.52612      7.89474        -0.001336     -0.000531     -0.000415
      9.72419      8.43220      5.15258        -0.000753      0.000025      0.000151
      8.76237      6.00146      4.28375         0.000739     -0.000004     -0.000234
      3.02352      5.99447      5.59521        -0.000657     -0.000039      0.000489
      3.04429      6.98770      3.00426         0.001546     -0.000907      0.002437
      2.13007      4.77831      1.83781         0.000280     -0.000410      0.001168
      4.20029      4.24688      3.43660         0.000068     -0.000284     -0.000200
      4.94815      5.32601      1.10148        -0.001157      0.000854      0.000661
      4.51453      6.42566      9.59052         0.000719     -0.000767      0.000073
      5.45381      2.57426      1.24457        -0.000153      0.000158      0.000405
      7.45215      6.64077      9.16973        -0.000159      0.000489     -0.000374
      6.03048      4.91725      7.42554         0.000335     -0.000968      0.000059
      7.65044      3.82922      9.21633        -0.000067     -0.000294      0.000285
      8.87134      5.02716      7.03793        -0.000340      0.000627     -0.000479
      7.20653      3.26401      5.23756         0.000236     -0.000393     -0.000273
      0.94967      2.30377      6.90854        -0.000153      0.000648     -0.000290
      1.97101      3.57610      4.62159        -0.000086      0.000095      0.000070
      8.44686      1.77837      2.93115         0.000623     -0.000774      0.000275
      4.60032      8.83269      4.51619         0.000070      0.000085      0.000016
      2.98405      2.20123      2.17804        -0.000044     -0.000154      0.000569
      5.76701      6.21550      4.97096         0.001176     -0.000131      0.000169
      3.44698      3.70579      7.19651         0.003070     -0.000760     -0.002356
      7.30815      4.35835      2.36999        -0.000173     -0.000648     -0.001141
      9.81681      6.69659      0.38792         0.000265      0.003734     -0.003404
      3.93265      8.33778      8.28422        -0.000694      0.003087      0.004420
      5.63252      6.97158      0.34243        -0.000830     -0.001017     -0.001120
      7.91918      8.33221      8.31334         0.000524     -0.000254      0.000614
      9.31006      6.70855      6.09689        -0.000714     -0.000367     -0.000596
      2.50541      5.29188      3.77910         0.000062     -0.000736      0.000137
      3.86052      3.79399      1.46107        -0.001032     -0.001315     -0.002116
      6.12181      5.18737      9.39428        -0.001087     -0.000354     -0.000810
      7.51215      3.59386      7.22506        -0.000534     -0.000381      0.000290
      0.72140      2.07930      4.91454         0.000685     -0.000119     -0.000384
      4.20021      8.47100      2.54113        -0.000105      0.000401     -0.000496
      1.72197      5.57714      9.76569         0.000840      0.000758      0.001429
      8.53753      8.20113      2.51920        -0.000328      0.000138      0.000024
 -----------------------------------------------------------------------------------
    total drift:                                0.000653      0.020116      0.007702
```

### From the stresses to their changes

With a finite basis, VASP's normal stresses carry an offset, which its energies don't, and which falls as one over the volume. It can be read from any strain that changes the volume, provided that both its cells settled and stayed in the same state. Between the two signs, Simpson's rule gives the work per volume as (σ₊ + 4σ₀ + σ₋)·ε/3, and the excess of that over the rise in energy per volume, divided by the change in relative volume, is the offset.

| strain | work (MPa) | rise in energy (MPa) | change in relative volume | offset (GPa) |
| --- | --- | --- | --- | --- |
| 1 | 4.41 | -0.80 | 0.020 | 0.261 |
| 2 | 4.70 | -0.44 | 0.020 | 0.257 |
| 3 | 4.76 | -0.39 | 0.020 | 0.257 |

Their median, 0.257 GPa, times the unstrained volume over the cell's own, is taken off every normal stress from here on. The values span 0.003 GPa. That leaves the unstrained cell with a stress of -0.017 -0.018 -0.015 -0.002 -0.001 -0.004 GPa.

Strain 1. Less the offset, the relaxed stress is 1.044 0.671 0.732 -0.071 -0.168 0.194 GPa, and the opposite strain's -1.197 -0.746 -0.795 0.057 0.156 -0.211. Half their difference is 1.121 0.709 0.763 -0.064 -0.162 0.202 GPa. From the first points, with the atoms clamped, it is 2.389 0.994 0.743 0.051 -0.103 -0.054 GPa. The atoms relaxed away from where the strain put them. Taking half the difference between the two signs, the root mean square and the largest shift of each element are, in mÅ: Li 24.0 and 25.8; O 15.2 and 26.1; Rb 11.6 and 15.9; Ag 7.4 and 7.7; Sb 5.4 and 7.4; Tl 15.0 and 17.0.

Strain 2. Less the offset, the relaxed stress is 0.666 1.965 0.687 -0.022 -0.144 0.316 GPa, and the opposite strain's -0.755 -2.026 -0.737 0.013 0.150 -0.320. Half their difference is 0.711 1.995 0.712 -0.017 -0.147 0.318 GPa. From the first points, with the atoms clamped, it is 0.983 2.704 0.813 -0.255 -0.208 0.328 GPa. The atoms relaxed away from where the strain put them. Taking half the difference between the two signs, the root mean square and the largest shift of each element are, in mÅ: Li 28.8 and 30.1; O 19.4 and 34.6; Rb 13.9 and 19.4; Ag 8.2 and 8.3; Sb 6.5 and 8.9; Tl 12.5 and 15.9.

Strain 3. Less the offset, the relaxed stress is 0.735 0.688 1.341 0.286 -0.526 -0.237 GPa, and the opposite strain's -0.802 -0.735 -1.398 -0.312 0.540 0.247. Half their difference is 0.768 0.712 1.369 0.299 -0.533 -0.242 GPa. From the first points, with the atoms clamped, it is 0.740 0.822 2.727 0.351 -0.119 -0.165 GPa. The atoms relaxed away from where the strain put them. Taking half the difference between the two signs, the root mean square and the largest shift of each element are, in mÅ: Li 19.9 and 21.9; O 13.1 and 20.6; Rb 8.3 and 11.0; Ag 19.7 and 21.7; Sb 3.2 and 5.5; Tl 12.7 and 13.0.

Strain 4. Less the offset, the relaxed stress is -0.121 -0.024 0.430 1.183 -0.279 -0.568 GPa, and the opposite strain's 0.063 0.034 -0.464 -1.205 0.284 0.571. Half their difference is -0.092 -0.029 0.447 1.194 -0.281 -0.570 GPa. From the first points, with the atoms clamped, it is 0.079 -0.376 0.528 1.572 -0.156 -0.467 GPa. The atoms relaxed away from where the strain put them. Taking half the difference between the two signs, the root mean square and the largest shift of each element are, in mÅ: Li 20.8 and 20.8; O 13.8 and 22.5; Rb 9.1 and 11.0; Ag 6.8 and 6.8; Sb 6.8 and 10.1; Tl 15.1 and 20.5.

Strain 5. Less the offset, the relaxed stress is -0.269 -0.250 -0.812 -0.287 0.885 0.102 GPa, and the opposite strain's 0.234 0.201 0.789 0.274 -0.894 -0.101. Half their difference is -0.251 -0.225 -0.801 -0.280 0.890 0.101 GPa. From the first points, with the atoms clamped, it is -0.153 -0.312 -0.180 -0.156 1.241 0.101 GPa. The atoms relaxed away from where the strain put them. Taking half the difference between the two signs, the root mean square and the largest shift of each element are, in mÅ: Li 14.7 and 17.9; O 11.8 and 19.5; Rb 12.3 and 12.9; Ag 7.4 and 9.4; Sb 5.9 and 9.8; Tl 20.1 and 27.8.

Strain 6. Less the offset, the relaxed stress is 0.295 0.466 -0.390 -0.580 0.103 0.866 GPa, and the opposite strain's -0.312 -0.479 0.351 0.560 -0.101 -0.862. Half their difference is 0.303 0.472 -0.370 -0.570 0.102 0.864 GPa. From the first points, with the atoms clamped, it is -0.073 0.495 -0.239 -0.465 0.101 1.757 GPa. The atoms relaxed away from where the strain put them. Taking half the difference between the two signs, the root mean square and the largest shift of each element are, in mÅ: Li 21.3 and 25.5; O 22.0 and 38.4; Rb 16.2 and 23.3; Ag 10.8 and 14.5; Sb 5.5 and 7.7; Tl 22.9 and 24.3.

### Checks

The energies give a second estimate of each strain's stiffness, ε·Cε/|ε|², which owes nothing to the stresses. It can be much noisier, since the number of plane waves changes in steps with the cell, and so is only a check against gross errors. The sag is the work done on a cell, by the trapezoid rule, less its rise in energy, as a mean over the two signs. It is near zero if the response is linear, and large if the atoms or electrons fell into another state.

| strain | stiffness from the stresses (GPa) | from the energies (GPa) | mean sag (meV/atom) | largest shift of an atom (mÅ) | largest stress that the fit misses (GPa) |
| --- | --- | --- | --- | --- | --- |
| 1 | 112.1 | 112.1 | 0.000 | 30.8 | 0.004 |
| 2 | 199.5 | 199.2 | 0.001 | 35.7 | 0.002 |
| 3 | 136.9 | 138.1 | -0.005 | 24.9 | 0.003 |
| 4 | 79.6 | 79.4 | 0.002 | 27.1 | 0.001 |
| 5 | 59.3 | 60.1 | -0.008 | 29.7 | 0.003 |
| 6 | 57.6 | 58.0 | -0.005 | 42.9 | 0.002 |

To test the strain's size, strain 6 was repeated at half of it.

For ε₆ = 0.75%, the points were:

```
point 1
DAV:  22    -0.650142235129E+03   -0.18483E-05   -0.19631E-05  5672   0.309E-02
   1 F= -.65014224E+03 E0= -.65014224E+03  d E =-.955550E-64
  in kB      -1.89589    -4.70434    -1.16210    -8.75151     2.34592    -0.52651
  largest force 98.0 meV/Å
point 2
DAV:  16    -0.650148369527E+03   -0.28448E-06   -0.11946E-05  4104   0.379E-02
   1 F= -.65014837E+03 E0= -.65014837E+03  d E =-.104673E-36
  in kB      -3.75307    -4.48917    -0.89164    -4.19468     2.76137    -0.68599
  largest force 20.3 meV/Å
point 3
DAV:  13    -0.650148511430E+03   -0.91924E-07   -0.20059E-05  5520   0.434E-02
   1 F= -.65014851E+03 E0= -.65014851E+03  d E =-.308354E-31
  in kB      -3.98028    -4.67365    -0.58286    -4.16712     2.87193    -0.56713
  largest force 13.7 meV/Å
point 4
DAV:  10    -0.650148309437E+03   -0.10771E-05   -0.14046E-05  5832   0.378E-02
   1 F= -.65014831E+03 E0= -.65014831E+03  d E =-.383429E-28
  in kB      -4.21096    -4.94332    -0.31360    -4.38951     2.90742    -0.35827
  largest force 16.3 meV/Å
point 5
DAV:  14    -0.650148607927E+03   -0.10907E-06   -0.15944E-06  3264   0.147E-02
   1 F= -.65014861E+03 E0= -.65014861E+03  d E =-.226272E-25
  in kB      -4.03320    -4.75525    -0.48693    -4.34823     2.85078    -0.50735
  largest force 26.6 meV/Å
point 6
DAV:  14    -0.650148624832E+03   -0.15685E-05   -0.16000E-05  5656   0.368E-02
   1 F= -.65014862E+03 E0= -.65014862E+03  d E =-.593727E-23
  in kB      -4.10246    -4.88283    -0.47791    -4.62150     2.79540    -0.42912
  largest force 16.6 meV/Å
point 7
DAV:  14    -0.650148508581E+03    0.10192E-06   -0.73293E-07  3120   0.180E-02
   1 F= -.65014851E+03 E0= -.65014851E+03  d E =-.848170E-21
  in kB      -3.97430    -4.78787    -0.53394    -4.66034     2.77258    -0.41605
  largest force 21.0 meV/Å
point 8
DAV:  14    -0.650148643382E+03   -0.24083E-08   -0.11556E-06  2904   0.140E-02
   1 F= -.65014864E+03 E0= -.65014864E+03  d E =-.984279E-19
  in kB      -3.95300    -4.75215    -0.61783    -4.44135     2.81455    -0.49041
  largest force 27.1 meV/Å
point 9
DAV:  14    -0.650147945741E+03   -0.13132E-05   -0.58483E-06  4008   0.270E-02
   1 F= -.65014795E+03 E0= -.65014795E+03  d E =-.145367E-16
  in kB      -3.99298    -4.59527    -0.79486    -3.76751     2.92638    -0.71530
  largest force 24.7 meV/Å
point 10
DAV:  14    -0.650148621663E+03   -0.19165E-06   -0.31207E-06  3672   0.206E-02
   1 F= -.65014862E+03 E0= -.65014862E+03  d E =-.992179E-16
  in kB      -4.00126    -4.74802    -0.61273    -4.34002     2.83021    -0.51731
  largest force 32.3 meV/Å
point 11
DAV:  14    -0.650148625593E+03    0.93359E-06   -0.82270E-07  3120   0.254E-02
   1 F= -.65014863E+03 E0= -.65014863E+03  d E =-.206273E-41
  in kB      -4.04794    -4.85643    -0.64376    -4.35962     2.84504    -0.51333
  largest force 9.8 meV/Å
point 12
DAV:  14    -0.650148464375E+03   -0.60594E-07   -0.80353E-07  3144   0.160E-02
   1 F= -.65014846E+03 E0= -.65014846E+03  d E =-.606657E-40
  in kB      -4.08415    -4.84649    -0.65834    -4.31105     2.80432    -0.50458
  largest force 15.1 meV/Å
point 13
DAV:  14    -0.650148625311E+03   -0.10070E-06   -0.75611E-07  3000   0.141E-02
   1 F= -.65014863E+03 E0= -.65014863E+03  d E =-.732122E-39
  in kB      -4.06408    -4.78967    -0.58482    -4.37373     2.79845    -0.50289
  largest force 30.3 meV/Å
point 14
DAV:  14    -0.650148638781E+03   -0.12124E-06   -0.10907E-06  3096   0.172E-02
   1 F= -.65014864E+03 E0= -.65014864E+03  d E =-.226362E-38
  in kB      -4.05786    -4.69079    -0.51855    -4.40226     2.77722    -0.50743
  largest force 14.7 meV/Å
point 15
DAV:  14    -0.650148647334E+03   -0.12421E-06   -0.93318E-07  2904   0.212E-02
   1 F= -.65014865E+03 E0= -.65014865E+03  d E =-.470142E-38
  in kB      -4.05587    -4.74021    -0.56959    -4.39377     2.83312    -0.53498
  largest force 15.8 meV/Å
point 16
DAV:  14    -0.650148659604E+03   -0.96043E-07   -0.11923E-06  2736   0.139E-02
   1 F= -.65014866E+03 E0= -.65014866E+03  d E =-.466656E-37
  in kB      -4.07497    -4.75872    -0.54986    -4.42264     2.81591    -0.51858
  largest force 12.1 meV/Å
point 17
DAV:  14    -0.650147485897E+03   -0.10136E-05   -0.10660E-05  4080   0.243E-02
   1 F= -.65014749E+03 E0= -.65014749E+03  d E =-.780426E-34
  in kB      -4.06677    -4.84553    -0.47564    -4.59375     2.69522    -0.40951
  largest force 43.9 meV/Å
point 18
DAV:  16    -0.650148605145E+03    0.97817E-06   -0.56003E-06  3880   0.308E-02
   1 F= -.65014861E+03 E0= -.65014861E+03  d E =-.738936E-36
  in kB      -3.92869    -4.65557    -0.46934    -4.44526     2.80190    -0.51223
  largest force 14.9 meV/Å
point 19
DAV:  22    -0.650148618259E+03   -0.17373E-05   -0.21061E-05  5896   0.331E-02
   1 F= -.65014862E+03 E0= -.65014862E+03  d E =-.239494E-87
  in kB      -3.98521    -4.79404    -0.57820    -4.36388     2.84855    -0.51429
  largest force 9.1 meV/Å
point 20
DAV:  14    -0.650148621756E+03   -0.10184E-06   -0.92478E-07  3120   0.189E-02
   1 F= -.65014862E+03 E0= -.65014862E+03  d E =-.605022E-49
  in kB      -4.03507    -4.84397    -0.63116    -4.36125     2.84560    -0.51365
  largest force 9.0 meV/Å
```

For ε₆ = −0.75%, the points were:

```
point 1
DAV:  26    -0.650141537807E+03   -0.20741E-05   -0.22467E-05  6472   0.394E-02
   1 F= -.65014154E+03 E0= -.65014154E+03  d E =-.124451E-49
  in kB      -3.25739    -0.35395    -4.23365     8.88668    -2.38545     0.52939
  largest force 93.7 meV/Å
point 2
DAV:  14    -0.650148058495E+03   -0.16715E-05   -0.18096E-05  4688   0.432E-02
   1 F= -.65014806E+03 E0= -.65014806E+03  d E =-.867890E-33
  in kB      -1.16005    -0.66611    -4.24227     4.13487    -2.73405     0.73714
  largest force 55.7 meV/Å
point 3
DAV:  16    -0.650144256863E+03   -0.12531E-05   -0.12749E-05  4352   0.289E-02
   1 F= -.65014426E+03 E0= -.65014426E+03  d E =-.618298E-22
  in kB      -0.53478    -1.12349    -4.73241     2.31716    -2.99993     0.94933
  largest force 33.2 meV/Å
point 4
DAV:  17    -0.650147901386E+03   -0.51396E-06   -0.58531E-06  3736   0.197E-02
   1 F= -.65014790E+03 E0= -.65014790E+03  d E =-.467396E-18
  in kB      -0.95253    -0.55476    -4.31423     3.88425    -2.83453     0.73061
  largest force 36.0 meV/Å
point 5
DAV:  14    -0.650148066059E+03   -0.96486E-07   -0.10618E-06  2952   0.154E-02
   1 F= -.65014807E+03 E0= -.65014807E+03  d E =-.130464E-15
  in kB      -1.04393    -0.55208    -4.22340     4.04772    -2.79158     0.73287
  largest force 37.5 meV/Å
point 6
DAV:  14    -0.650148173201E+03   -0.60856E-07   -0.54461E-07  3048   0.123E-02
   1 F= -.65014817E+03 E0= -.65014817E+03  d E =-.300425E-41
  in kB      -0.78063    -0.28301    -4.34020     4.04760    -2.85091     0.65719
  largest force 12.8 meV/Å
point 7
DAV:  14    -0.650148233017E+03   -0.61635E-07   -0.65605E-07  3096   0.116E-02
   1 F= -.65014823E+03 E0= -.65014823E+03  d E =-.463203E-40
  in kB      -0.74060    -0.03083    -4.34019     4.21607    -2.89978     0.56463
  largest force 10.4 meV/Å
point 8
DAV:  14    -0.650148208171E+03    0.71588E-07   -0.10230E-06  3096   0.212E-02
   1 F= -.65014821E+03 E0= -.65014821E+03  d E =-.280327E-39
  in kB      -0.87611    -0.05750    -4.29219     4.39934    -2.84125     0.51979
  largest force 22.5 meV/Å
point 9
DAV:  14    -0.650147819259E+03   -0.27522E-06   -0.14801E-06  3224   0.172E-02
   1 F= -.65014782E+03 E0= -.65014782E+03  d E =-.615954E-39
  in kB      -1.07353    -0.13952    -4.23132     4.66650    -2.76792     0.50830
  largest force 16.5 meV/Å
point 10
DAV:  14    -0.650148171641E+03   -0.86875E-07   -0.85265E-07  3000   0.159E-02
   1 F= -.65014817E+03 E0= -.65014817E+03  d E =-.270678E-37
  in kB      -0.93657    -0.10787    -4.25868     4.46437    -2.82138     0.55253
  largest force 37.1 meV/Å
point 11
DAV:  14    -0.650148213144E+03    0.92477E-08   -0.10671E-06  2928   0.163E-02
   1 F= -.65014821E+03 E0= -.65014821E+03  d E =-.298056E-36
  in kB      -0.95538    -0.19453    -4.26807     4.42197    -2.80646     0.59533
  largest force 37.9 meV/Å
point 12
DAV:  14    -0.650148115365E+03   -0.86780E-07   -0.77000E-07  2976   0.143E-02
   1 F= -.65014812E+03 E0= -.65014812E+03  d E =-.767765E-35
  in kB      -0.94138    -0.26296    -4.27047     4.37430    -2.79152     0.63175
  largest force 10.9 meV/Å
point 13
DAV:  14    -0.650147621321E+03   -0.98289E-06   -0.98867E-06  3840   0.218E-02
   1 F= -.65014762E+03 E0= -.65014762E+03  d E =-.747132E-35
  in kB      -0.74490     0.06251    -4.37137     4.36277    -2.84493     0.43532
  largest force 61.2 meV/Å
point 14
DAV:  14    -0.650148190930E+03   -0.35889E-06   -0.13199E-05  4528   0.275E-02
   1 F= -.65014819E+03 E0= -.65014819E+03  d E =-.395144E-34
  in kB      -0.82946    -0.07100    -4.32852     4.37746    -2.87905     0.58053
  largest force 13.0 meV/Å
point 15
DAV:  14    -0.650148194696E+03   -0.76237E-07   -0.97333E-07  2928   0.167E-02
   1 F= -.65014819E+03 E0= -.65014819E+03  d E =-.557681E-34
  in kB      -0.74663     0.09419    -4.34426     4.41248    -2.95677     0.54300
  largest force 21.5 meV/Å
point 16
DAV:  14    -0.650148232244E+03    0.12289E-07   -0.78861E-07  2880   0.134E-02
   1 F= -.65014823E+03 E0= -.65014823E+03  d E =-.178642E-33
  in kB      -0.84074    -0.05005    -4.29681     4.42503    -2.89091     0.58737
  largest force 12.3 meV/Å
point 17
DAV:  14    -0.650147933166E+03   -0.76651E-06   -0.60922E-06  3848   0.246E-02
   1 F= -.65014793E+03 E0= -.65014793E+03  d E =-.643677E-34
  in kB      -1.08005    -0.45378    -4.19493     4.32166    -2.63317     0.63352
  largest force 22.6 meV/Å
point 18
DAV:  14    -0.650148245638E+03   -0.29719E-06   -0.36617E-06  3624   0.238E-02
   1 F= -.65014825E+03 E0= -.65014825E+03  d E =-.218073E-33
  in kB      -0.90661    -0.16794    -4.27602     4.38424    -2.81128     0.59610
  largest force 11.6 meV/Å
point 19
DAV:  14    -0.650148231701E+03   -0.14938E-06   -0.13698E-06  3160   0.267E-02
   1 F= -.65014823E+03 E0= -.65014823E+03  d E =-.301337E-33
  in kB      -0.72792    -0.01712    -4.32341     4.21811    -2.89990     0.56599
  largest force 21.4 meV/Å
point 20
DAV:  14    -0.650148232442E+03   -0.12158E-07   -0.20976E-07  2688   0.856E-03
   1 F= -.65014823E+03 E0= -.65014823E+03  d E =-.396030E-33
  in kB      -0.73940    -0.02891    -4.33877     4.21804    -2.90019     0.56464
  largest force 8.0 meV/Å
```

Less the offset, the relaxed stress is 0.146 0.227 -0.194 -0.285 0.051 0.436 GPa, and the opposite strain's -0.184 -0.255 0.176 0.290 -0.056 -0.422. Half their difference is 0.165 0.241 -0.185 -0.287 0.054 0.429 GPa. Doubled, that is 0.330 0.482 -0.371 -0.575 0.108 0.858 GPa, against the whole strain's 0.303 0.472 -0.370 -0.570 0.102 0.864. The difference has a part of 0.0117 GPa that is common to the three normal stresses, and at most 0.0146 GPa besides. The first is read as noise in the pressure, which any strain would have, and over a normal strain of 1% it is 1.17 GPa in a constant. The second holds noise as well as any curvature, and over the whole strain's smallest component, 1.5%, it is 0.98 GPa.

### The tensor

A least-squares fit of a tensor with the crystal's symmetry to all these stresses has 15 to spare. It leaves at most 0.39 GPa unexplained in a constant, and a standard deviation of 0.21 GPa. With the atoms relaxed it is, in GPa:

```
   112.1     71.0     76.6     -6.2    -16.6     20.2
    71.0    199.5     71.2     -1.9    -14.9     31.6
    76.6     71.2    136.9     29.8    -53.4    -24.5
    -6.2     -1.9     29.8     79.6    -18.7    -38.0
   -16.6    -14.9    -53.4    -18.7     59.3      6.8
    20.2     31.6    -24.5    -38.0      6.8     57.6
```

With the atoms clamped it is:

```
   238.9     98.8     74.2      5.2    -10.2     -5.0
    98.8    270.4     81.8    -25.2    -20.8     32.9
    74.2     81.8    272.7     35.2    -12.0    -16.1
     5.2    -25.2     35.2    104.8    -10.4    -31.1
   -10.2    -20.8    -12.0    -10.4     82.7      6.7
    -5.0     32.9    -16.1    -31.1      6.7    117.1
```

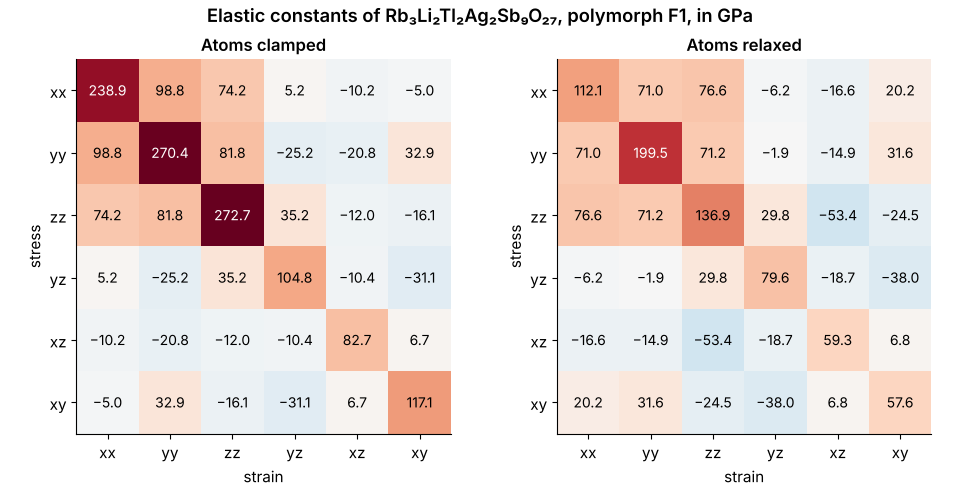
The elastic constants of polymorph F1 in GPa, with the atoms carried along by the strain (left) and after they relax (right). The atoms' own relaxation lowers the six diagonal constants by 24 to 53%.

The error bar of a constant is taken as the root of the summed squares of the fit's scatter and the change with the size of the strain, which is √(0.21² + 0.98²) = 1.00 GPa. A constant with an index of 1, 2 or 3 also has the noise in the pressure, which makes √(1.00² + 1.17²) = 1.53 GPa. It covers those alone, as far as the runs here test them. It leaves out the k-mesh, which wasn't tested, the cutoff, the Fourier grids, the limit on forces, the stress left in the unstrained cell, the functional's error and the effect of temperature.

A crystal is mechanically stable if every strain costs energy, which needs all six eigenvalues to be positive in Kelvin's form, where each shear's row and column is multiplied by √2. They are 14.0, 56.4, 75.2, 109.2, 257.7 and 329.0 GPa. It is mechanically stable, since the tensor's least eigenvalue is 14.0 GPa, for a strain in the proportions ε₁ = −0.69, ε₂ = −0.23, ε₃ = 1, ε₄ = 0.21, ε₅ = 0.69, ε₆ = 0.97. This tests uniform strains only. The atoms relax within each strained cell's own size and symmetry, so an unstable vibration need not show.

In 9 of the 15 cells, the unstrained one among them, the relaxation stopped above the limit on forces, at up to 14 meV/Å.

### A polycrystal's moduli

The compliance is the tensor's inverse. In 1/TPa it is:

```
   24.09     0.71   -20.58    -0.84    -9.92   -17.01
    0.71     8.63    -7.69    -2.27    -4.21    -9.27
  -20.58    -7.69    35.46     2.25    22.02    25.46
   -0.84    -2.27     2.25    20.21     5.87    15.14
   -9.92    -4.21    22.02     5.87    32.96    15.18
  -17.01    -9.27    25.46    15.14    15.18    47.48
```

Voigt's bound gives every grain the same strain. With A = C₁₁ + C₂₂ + C₃₃ = 448.6, B = C₁₂ + C₁₃ + C₂₃ = 218.7 and D = C₄₄ + C₅₅ + C₆₆ = 196.5 GPa, the bulk modulus is (A + 2B)/9 = 98.4 GPa and the shear modulus (A − B + 3D)/15 = 54.6 GPa. Reuss's bound gives every grain the same stress. The same sums of the compliance are A′ = 68.18, B′ = -27.55 and D′ = 100.65 per TPa, so the bulk modulus is 1/(A′ + 2B′) = 76.5 GPa and the shear modulus 15/(4A′ − 4B′ + 3D′) = 21.9 GPa.

Hill's means of the two bounds are K = 87.5 GPa and G = 38.3 GPa. Young's modulus is then 9KG/(3K + G) = 100.2 GPa, and Poisson's ratio (3K − 2G)/(6K + 2G) = 0.309. The universal index of anisotropy comes from the ratios of the bounds, as 5 × 54.615/21.901 + 98.448/76.481 − 6 = 7.76, where an isotropic solid has 0. The bounds are so far apart that the means are only a rough guide.

Pugh's ratio K/G is 2.29. The larger it is, the more easily the crystal shears for its resistance to compression.

### How it depends on direction

Written with four indices, C_ijkl is the entry of Voigt's matrix, and S_ijkl is that of the compliance above, halved for each of its two pairs of indices that is a shear. Along a unit vector n, Young's modulus is 1/(S_ijkl n_i n_j n_k n_l), and the linear compressibility, by which a pressure shortens that direction, is S_ijkk n_i n_j. The shear modulus and Poisson's ratio also depend on a second direction at right angles, so the table has their ranges. The squares of the three sound speeds are the eigenvalues of C_ijkl n_j n_l over the density. The directions are those of the conventional cell.

| direction | Young's modulus (GPa) | linear compressibility (1/TPa) | shear modulus (GPa) | Poisson's ratio | sound speeds (km/s) |
| --- | --- | --- | --- | --- | --- |
| [1 0 0] | 41.5 | 4.23 | 17.5 to 42.7 | -0.03 to 0.85 | 2.58, 3.22, 4.41 |
| [0 1 0] | 175.5 | 1.64 | 21.4 to 74.8 | 0.26 to 0.46 | 2.04, 3.64, 6.14 |
| [0 0 1] | 28.1 | 7.10 | 29.4 to 43.3 | 0.02 to 0.78 | 2.28, 2.74, 5.70 |
| [1 1 0] | 117.5 | 2.88 | 22.5 to 38.6 | 0.02 to 0.64 | 2.39, 2.68, 5.91 |
| [1 −1 0] | 34.5 | 2.93 | 26.3 to 54.2 | -0.03 to 0.93 | 2.36, 3.50, 4.99 |
| [1 0 1] | 38.2 | 9.17 | 12.7 to 34.8 | 0.00 to 0.65 | 2.39, 2.79, 3.84 |
| [1 0 −1] | 233.6 | 2.38 | 7.4 to 67.9 | 0.17 to 0.28 | 1.17, 3.41, 6.72 |
| [0 1 1] | 54.2 | 4.79 | 14.2 to 73.2 | -0.19 to 0.94 | 1.86, 3.88, 5.67 |
| [0 1 −1] | 49.0 | 5.50 | 20.7 to 46.7 | -0.21 to 0.94 | 2.23, 3.75, 5.18 |
| [1 1 1] | 49.0 | 6.24 | 18.4 to 43.1 | -0.19 to 0.88 | 2.43, 3.41, 4.79 |
| [1 1 −1] | 160.5 | 1.86 | 12.3 to 112.1 | 0.23 to 0.47 | 1.75, 4.41, 5.86 |
| [1 −1 1] | 57.6 | 9.15 | 8.5 to 33.3 | 0.03 to 0.44 | 1.70, 2.48, 3.95 |
| [1 −1 −1] | 247.4 | 2.42 | 7.5 to 61.1 | 0.18 to 0.22 | 1.19, 3.18, 6.78 |

Over all directions, given as Cartesian unit vectors, Young's modulus runs from 23.9 GPa along (0.25, 0.14, 0.96) to 296.0 GPa along (-0.44, 0.51, 0.74), and the linear compressibility runs from 1.44 per TPa along (0.74, 0.48, -0.47) to 9.97 per TPa along (0.57, -0.07, 0.82). The shear modulus runs from 7.0 to 121.2 GPa, and Poisson's ratio from -0.37 to 1.06. For some directions of pull it widens sideways, with a negative Poisson's ratio.

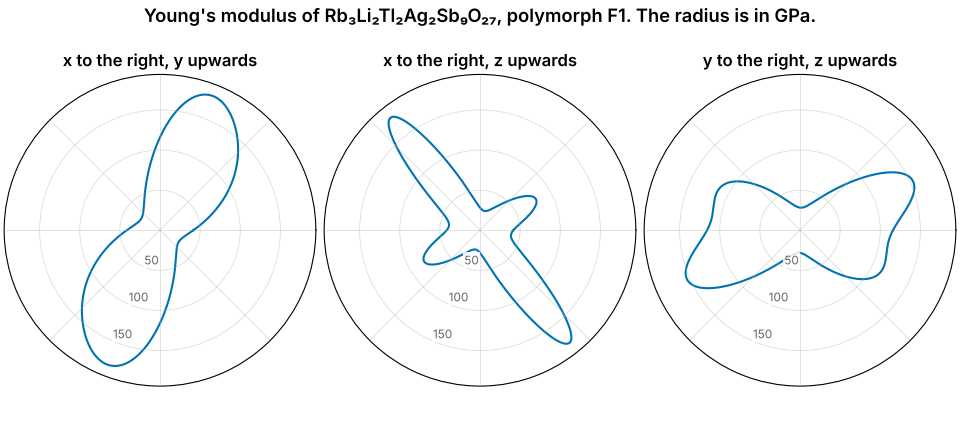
Young's modulus of polymorph F1 along each direction in the three Cartesian planes. An isotropic solid would give three equal circles. Over all directions, in these planes or not, it runs from 23.9 to 296.0 GPa.

### Sound and the Debye temperature

With the standard atomic masses, the cell's 2422.59 u in 640.98 Å³ make a density ρ of 6.276 g/cm³. In a polycrystal the longitudinal speed is √((K + 4G/3)/ρ) = 4.697 km/s and the transverse √(G/ρ) = 2.469 km/s. With these as v_l and v_t, Debye's mean speed is v = [(2/v_t³ + 1/v_l³)/3]^(−1/3) = 2.761 km/s. Averaging the single crystal's own 1/v³ over directions gives 2.453 km/s instead. With 45 atoms in the cell, Debye's wave number is k_D = (6π² N/V)^(1/3) = 1.6080 per Å, and the Debye temperature is ħ k_D v/k_B = 339 K. It governs the lattice's heat capacity at low temperatures, and ignores the optical branches.

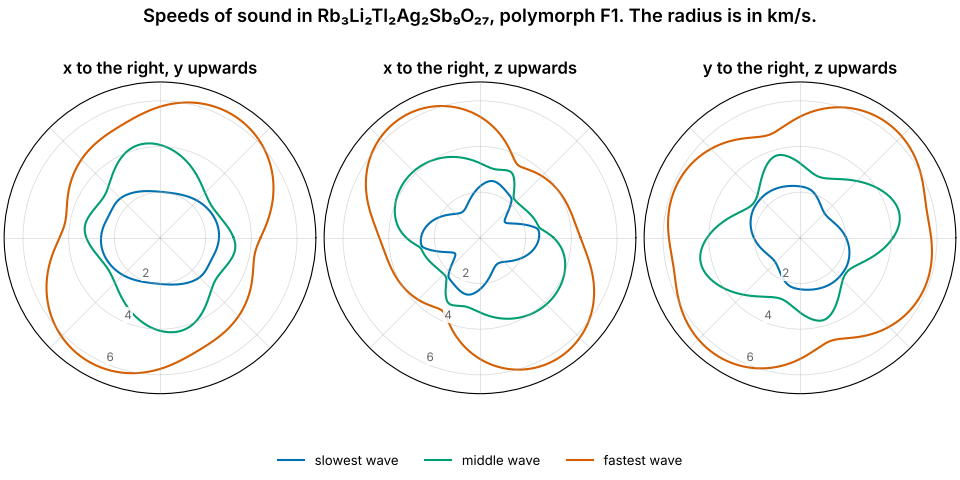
The phase speeds of the three sound waves of polymorph F1 along each direction in the three Cartesian planes. In these planes the slowest falls to 1.29 km/s, and the fastest reaches 6.32 km/s.

For error bars, the working above was repeated on 1,000 tensors. In each, every independent constant was shifted by a Gaussian draw with a standard deviation of 1.00 GPa. The noise in the pressure, 1.17 GPa, was drawn once for all the constants whose indices are both at most 3, and separately for each that has one such index. Half the range that holds the middle 68% of the results gives K = 87.5 ± 1.4 GPa, G = 38.3 ± 1.2 GPa, a Young's modulus of 100.2 ± 2.8 GPa, a Poisson's ratio of 0.309 ± 0.006, a longitudinal speed of 4.70 ± 0.04 km/s, a transverse speed of 2.47 ± 0.04 km/s and a Debye temperature of 339 ± 5 K. These leave out the uncertainty of Hill's mean itself, which the bounds put within ±11.0 GPa for K and ±16.4 GPa for G.

### Films

A film that is held to a substrate has an equal strain e in its plane and no stress on its faces. Its energy per volume is M e², where M is the plane's biaxial modulus, and its strain along the normal is proportional to e. The tensor gives these for the low-index planes:

| plane | biaxial modulus (GPa) | normal strain over e | energy at a misfit of 2% (meV/atom) |
| --- | --- | --- | --- |
| (1 0 0) | 122.1 | -1.39 | 4.3 |
| (0 1 0) | 167.7 | -0.71 | 6.0 |
| (0 0 1) | 129.5 | -1.41 | 4.6 |
| (1 1 0) | 176.7 | -0.60 | 6.3 |
| (1 0 1) | 274.9 | -0.87 | 9.8 |
| (1 0 −1) | 145.8 | -0.89 | 5.2 |
| (1 −1 0) | 124.6 | -1.29 | 4.4 |
| (0 1 1) | 151.5 | -0.67 | 5.4 |
| (0 1 −1) | 180.1 | -0.80 | 6.4 |
| (1 1 1) | 176.5 | -0.88 | 6.3 |
| (1 1 −1) | 149.5 | -0.64 | 5.3 |
| (1 −1 1) | 187.4 | -0.95 | 6.7 |
| (1 −1 −1) | 138.8 | -1.16 | 4.9 |

### How far to trust it

These are the constants of a perfect crystal at 0 K without vibrations. Warming usually softens a crystal, and pores soften a polycrystal much more. No error bar here covers the functional's own error. The cell has no centre of inversion, so a strain may polarise it. These constants are at zero electric field, and the sound speeds leave out the stiffening that such a polarisation would bring.

## Compression and biaxial strain of Rb3Li2Tl2Ag2Sb9O27, polymorph F1

The elastic constants hold for small strains. These calculations go further, to see how the crystal stiffens under pressure, which of its bonds give way, and what it would cost to hold it to a substrate. They also follow its gap.

This polymorph has several orderings, and the values are for one of them: F1-1, 45 atoms in P1, standing for 78% of the weight at 300 K.

### The set-up

The settings and the unstrained structure are those of the elastic constants: VASP with plane waves up to 600 eV and r²SCAN+rVV10, in a cell of 45 atoms with a 3×3×2 k-mesh. There is no spin polarisation or spin–orbit coupling. Normal stresses first have the finite basis's offset taken off, which the strained cells put at 0.257 GPa, with tension positive, times the unstrained volume over the cell's own. The unstrained cell keeps a stress of -0.017 -0.018 -0.015 -0.002 -0.001 -0.004 GPa, with tension positive and in the order xx, yy, zz, yz, xz, xy. All pressures, stresses and energies here are counted from the unstrained cell's. A gap is the least over the k-mesh and the two k-points at which an earlier k-mesh had its band edges, so an edge that moved elsewhere, or to another k-point that was equivalent before the strain, would be missed. The k-points are in the calculated cell's reciprocal vectors. A relaxation starts from a guess in the open learned potential PET-OMat, as far as that stays near the start, and DFT takes it to forces under 10 meV/Å, or 20 after eight points. One that doesn't get there may end by repeating its best geometry. For each point the listings have VASP's last cycle, its energy in eV and its stress, and then the largest force. The stress is in kbar, in the order xx, yy, zz, xy, yz, zx, and is positive in compression, so a tenth of the mean of the first three is a pressure in GPa. The unstrained cell's last point was:

```
DAV:  14    -0.650154930049E+03   -0.17826E-08   -0.17295E-07  2850   0.917E-03
   1 F= -.65015493E+03 E0= -.65015493E+03  d E =-.139520E-33
  in kB      -2.40244    -2.39210    -2.42606     0.04292     0.02287     0.00939
```

The levels, in eV, are:

```
on the mesh  k = 0.0000 0.0000 0.0000  highest filled 3.5399  lowest empty 5.1631
at an edge   k = 0.0000 0.0000 0.0000  highest filled 3.5398  lowest empty 5.1630
```

The gap is 5.1630 − 3.5399 = 1.6231 eV.

### Under pressure

At each pressure the cell and the atoms relax to the least enthalpy, E + PV. The cell keeps its atoms and whatever symmetry it has, so a transition that needs a larger or less symmetric one would not show. Space groups are those found within 0.01 Å.

At a target of 1.50 GPa the points were:

```
point 1
DAV:  21    -0.650024432999E+03   -0.20216E-05   -0.20136E-05  5472   0.293E-02
   1 F= -.65002443E+03 E0= -.65002443E+03  d E =-.162655E-77
  in kB       5.20313     2.33830     5.42293    -1.30458     0.44759     1.11436
  largest force 194.8 meV/Å
point 2
DAV:  24    -0.650051159792E+03   -0.14398E-05   -0.11809E-05  4768   0.299E-02
   1 F= -.65005116E+03 E0= -.65005116E+03  d E =-.139861E-46
  in kB      11.77028    11.11491    12.28249    -0.44175     0.05391     0.62442
  largest force 90.6 meV/Å
point 3
DAV:  21    -0.650057216900E+03   -0.67142E-06   -0.15097E-05  4416   0.326E-02
   1 F= -.65005722E+03 E0= -.65005722E+03  d E =-.192856E-44
  in kB      14.41615    13.92925    14.03973    -0.26497     0.29580     0.00518
  largest force 132.6 meV/Å
point 4
DAV:  20    -0.650064240934E+03   -0.14742E-05   -0.14589E-05  4264   0.255E-02
   1 F= -.65006424E+03 E0= -.65006424E+03  d E =-.831474E-38
  in kB      14.33273    13.52121    13.22163    -0.41684     0.53877    -0.28053
  largest force 175.7 meV/Å
point 5
DAV:  29    -0.650043881223E+03   -0.10126E-05   -0.18523E-05  5592   0.325E-02
   1 F= -.65004388E+03 E0= -.65004388E+03  d E =-.263589E-52
  in kB      11.88225    14.78181    10.18054     1.60361    -0.75899    -1.58952
  largest force 239.9 meV/Å
point 6
DAV:   5    -0.650084194627E+03   -0.42293E-06   -0.38690E-06  3360   0.290E-02
   1 F= -.65008419E+03 E0= -.65008419E+03  d E =-.717443E-95
  in kB      12.64590    12.40991    11.71020    -0.12491     0.03913    -0.23162
  largest force 125.8 meV/Å
point 7
DAV:  22    -0.650084196254E+03   -0.16723E-05   -0.17200E-05  5688   0.279E-02
   1 F= -.65008420E+03 E0= -.65008420E+03  d E =-.856679E-45
  in kB      12.63308    12.40172    11.69686    -0.12118     0.03449    -0.22970
  largest force 128.9 meV/Å
point 8
DAV:  22    -0.650097885657E+03   -0.15133E-05   -0.17972E-05  4240   0.238E-02
   1 F= -.65009789E+03 E0= -.65009789E+03  d E =-.141963E-22
  in kB      12.68335    12.37675    12.28033    -0.15440    -0.14857     0.23315
  largest force 47.8 meV/Å
point 9
DAV:  14    -0.650093726098E+03   -0.19547E-05   -0.20516E-05  5232   0.400E-02
   1 F= -.65009373E+03 E0= -.65009373E+03  d E =-.223815E-17
  in kB      12.64528    12.89330    12.96890     0.31572    -0.17705     0.18429
  largest force 107.5 meV/Å
point 10
DAV:  14    -0.650098186124E+03    0.87739E-06   -0.12690E-05  5576   0.370E-02
   1 F= -.65009819E+03 E0= -.65009819E+03  d E =-.171050E-15
  in kB      12.55330    12.63565    12.67441     0.12544     0.02390     0.00845
  largest force 23.2 meV/Å
point 11
DAV:  16    -0.650098459454E+03    0.58019E-06   -0.59975E-06  4344   0.329E-02
   1 F= -.65009846E+03 E0= -.65009846E+03  d E =-.343226E-16
  in kB      12.56062    12.41487    12.24307    -0.15248     0.10191    -0.07531
  largest force 23.7 meV/Å
point 12
DAV:   9    -0.650097826192E+03   -0.11833E-05   -0.11694E-05  5184   0.384E-02
   1 F= -.65009783E+03 E0= -.65009783E+03  d E =-.618741E-42
  in kB      12.58657    12.56548    12.43566    -0.01520     0.04306    -0.04489
  largest force 20.3 meV/Å
point 13
DAV:  16    -0.650092588354E+03   -0.16593E-05   -0.16804E-05  5800   0.309E-02
   1 F= -.65009259E+03 E0= -.65009259E+03  d E =-.307864E-33
  in kB      12.55306    12.95587    13.14535     0.46822    -0.20360     0.24665
  largest force 70.0 meV/Å
point 14
DAV:  14    -0.650098193865E+03    0.37682E-06   -0.14940E-05  4640   0.385E-02
   1 F= -.65009819E+03 E0= -.65009819E+03  d E =-.324569E-37
  in kB      12.58658    12.62499    12.62041     0.08814     0.01387     0.01081
  largest force 13.9 meV/Å
```

The last point's cell, positions and forces are:

```
  volume of cell :      628.96
      direct lattice vectors                 reciprocal lattice vectors
     7.992309840  0.006471017 -0.046364375     0.125154176 -0.036695965  0.000722303
     2.309921979  7.877995692 -0.007927051    -0.000323003  0.126992357 -0.037955296
     0.818325328  2.987573756  9.988980385     0.000580653 -0.000069548  0.100083550

 POSITION                                       TOTAL-FORCE (eV/Angst)
 -----------------------------------------------------------------------------------
      8.24620      9.53469      5.53504        -0.003137     -0.006815      0.003116
      3.40204      2.55310      3.95290        -0.009515     -0.001134     -0.004081
      3.89596      7.96923      0.58047         0.000364     -0.000524     -0.000129
      5.92414      7.45214      2.24059         0.001667      0.000616      0.002166
      4.79094      3.78454      9.57157         0.000534      0.000093      0.000427
      6.09739      9.23624      8.47098        -0.000650      0.000161      0.002044
      7.46392      6.12753      0.00829         0.002350      0.001490      0.000189
      6.09521      2.21136      7.29762        -0.002576      0.001796     -0.000889
      7.53314      7.74866      6.30568        -0.001864      0.001518      0.000028
      9.71469      7.57899      7.77555         0.000046     -0.000192     -0.000977
      9.71825      8.50426      5.04588        -0.002297      0.000867     -0.000763
      8.72897      6.08106      4.17176        -0.000124     -0.000110     -0.001086
      3.03232      6.00153      5.54041        -0.001213      0.001259      0.001394
      3.08263      6.98887      2.95206         0.002097     -0.000454      0.002185
      2.12381      4.77833      1.80489         0.000415      0.001480      0.000554
      4.20670      4.25354      3.39652        -0.000365     -0.000474      0.003020
      4.89747      5.36091      1.03238         0.007281     -0.002712      0.004627
      4.45139      6.43709      9.45766         0.000741      0.000014      0.001097
      5.46326      2.62728      1.21184         0.000984     -0.001428      0.001138
      7.37791      6.69968      9.01090        -0.000074      0.001077      0.000150
      5.96605      4.95968      7.30491        -0.001189      0.001546      0.001896
      7.60658      3.88889      9.09212         0.000298     -0.000379     -0.000356
      8.80109      5.10063      6.90724        -0.001155      0.000638     -0.000672
      7.14993      3.33115      5.12608        -0.001734      0.000559     -0.000234
      0.94324      2.30889      6.84704        -0.001089      0.000233     -0.000089
      1.96295      3.58523      4.56566        -0.002414      0.000262      0.000404
      8.39609      1.85567      2.83575        -0.000004     -0.000522     -0.000651
      4.63892      8.83905      4.47023        -0.001788      0.001171      0.001597
      3.00660      2.19518      2.14980        -0.000603     -0.000512     -0.000521
      5.75848      6.23702      4.89006         0.004858      0.004880     -0.001078
      3.40232      3.75304      7.12962         0.009818     -0.001071     -0.008142
      7.27232      4.42687      2.32862        -0.010432     -0.001138     -0.003469
      9.82573      6.75456      0.32537         0.012625     -0.004830     -0.003303
      3.94569      8.34152      8.16843         0.003083     -0.003836     -0.004044
      5.65278      6.99461      0.31023         0.004262      0.000805      0.002111
      7.88815      8.38879      8.17563         0.000554      0.003305     -0.001066
      9.27121      6.78118      5.97979        -0.005486      0.002235     -0.002968
      2.51638      5.30095      3.73097        -0.001740     -0.000874      0.000487
      3.85428      3.80784      1.43075         0.000343     -0.004615      0.001299
      6.07299      5.23140      9.26346         0.003031      0.000909      0.000810
      7.45761      3.65551      7.10780        -0.001366      0.002305     -0.001264
      0.71325      2.08468      4.85982        -0.002896      0.000851     -0.000990
      4.23845      8.48057      2.50037         0.001014     -0.000602      0.000284
      1.69151      5.60697      9.70411        -0.000165      0.001497      0.002134
      8.52354      8.25943      2.43419        -0.002488      0.000656      0.003614
 -----------------------------------------------------------------------------------
    total drift:                               -0.001470      0.003143     -0.019446
```

The levels, in eV, are:

```
on the mesh  k = 0.0000 0.0000 0.0000  highest filled 3.7988  lowest empty 5.4138
at an edge   k = 0.0000 0.0000 0.0000  highest filled 3.7988  lowest empty 5.4138
```

The gap is 5.4138 − 3.7988 = 1.6150 eV.

At a target of 4.00 GPa the points were:

```
point 1
DAV:  26    -0.649742308880E+03   -0.17452E-05   -0.17109E-05  5592   0.333E-02
   1 F= -.64974231E+03 E0= -.64974231E+03  d E =-.749110E-76
  in kB      32.57183    30.70650    31.65469    -0.34996     0.25164     0.08213
  largest force 285.1 meV/Å
point 2
DAV:  19    -0.649734517432E+03   -0.10506E-06   -0.10107E-05  4312   0.264E-02
   1 F= -.64973452E+03 E0= -.64973452E+03  d E =-.347270E-44
  in kB      37.40295    36.69202    37.78647    -0.35480     0.17642     0.41716
  largest force 55.8 meV/Å
point 3
DAV:  19    -0.649753999605E+03   -0.21365E-05   -0.17812E-05  4112   0.246E-02
   1 F= -.64975400E+03 E0= -.64975400E+03  d E =-.490934E-27
  in kB      37.20745    36.58937    37.33615    -0.35368     0.13267     0.39475
  largest force 55.8 meV/Å
point 4
DAV:  21    -0.649772259583E+03   -0.21500E-05   -0.15833E-05  4080   0.274E-02
   1 F= -.64977226E+03 E0= -.64977226E+03  d E =-.320244E-20
  in kB      37.77142    37.36012    37.14408    -0.24532     0.15199     0.08760
  largest force 59.8 meV/Å
point 5
DAV:  42    -0.649772256872E+03   -0.42481E-06   -0.38576E-06  3472   0.269E-02
   1 F= -.64977226E+03 E0= -.64977226E+03  d E =-.112435E-40
  in kB      37.81752    37.40454    37.22002    -0.26064     0.17316     0.07333
  largest force 56.6 meV/Å
point 6
DAV:  20    -0.649782587001E+03   -0.22412E-05   -0.17352E-05  4080   0.236E-02
   1 F= -.64978259E+03 E0= -.64978259E+03  d E =-.138816E-28
  in kB      37.95827    37.58489    37.44739    -0.22431    -0.01464     0.15106
  largest force 31.0 meV/Å
point 7
DAV:  14    -0.649788309143E+03    0.22127E-06   -0.16799E-05  4528   0.417E-02
   1 F= -.64978831E+03 E0= -.64978831E+03  d E =-.370622E-29
  in kB      37.47380    37.35507    37.20310    -0.06955    -0.01724    -0.01295
  largest force 24.0 meV/Å
point 8
DAV:  16    -0.649793008251E+03   -0.21473E-05   -0.19988E-05  4104   0.242E-02
   1 F= -.64979301E+03 E0= -.64979301E+03  d E =-.289189E-26
  in kB      37.29531    37.38942    37.35460     0.04487     0.01196    -0.05808
  largest force 36.3 meV/Å
point 9
DAV:  38    -0.649788169626E+03   -0.13036E-04   -0.11194E-04  5472   0.997E-02
   1 F= -.64978817E+03 E0= -.64978817E+03  d E =-.589822E-84
  in kB      34.92615    35.30348    36.47243     0.19234     0.49520    -0.17892
  largest force 147.7 meV/Å
point 10
DAV:  35    -0.649790675337E+03   -0.67233E-06   -0.40957E-06  3600   0.312E-02
   1 F= -.64979068E+03 E0= -.64979068E+03  d E =-.129516E-32
  in kB      37.38932    37.67665    37.63713     0.22649     0.03047    -0.07873
  largest force 23.7 meV/Å
point 11
DAV:  22    -0.649790672898E+03   -0.17978E-05   -0.20617E-05  5712   0.340E-02
   1 F= -.64979067E+03 E0= -.64979067E+03  d E =-.191702E-66
  in kB      37.35990    37.62895    37.57487     0.20862     0.03195    -0.08149
  largest force 28.4 meV/Å
point 12
DAV:  14    -0.649794365432E+03    0.13114E-05   -0.91580E-06  4424   0.399E-02
   1 F= -.64979437E+03 E0= -.64979437E+03  d E =-.275017E-39
  in kB      37.53775    37.50120    37.53648     0.06417     0.00897     0.06019
  largest force 23.6 meV/Å
point 13
DAV:  14    -0.649797838057E+03   -0.14608E-05   -0.13482E-05  4880   0.262E-02
   1 F= -.64979784E+03 E0= -.64979784E+03  d E =-.411421E-25
  in kB      37.57249    37.25742    37.42298    -0.07132     0.00893     0.19136
  largest force 48.9 meV/Å
point 14
DAV:  14    -0.649796210265E+03   -0.67627E-06   -0.71950E-06  4728   0.234E-02
   1 F= -.64979621E+03 E0= -.64979621E+03  d E =-.238609E-22
  in kB      37.52980    37.48251    37.49092     0.03263     0.01026     0.04899
  largest force 14.1 meV/Å
```

The last point's cell, positions and forces are:

```
  volume of cell :      611.38
      direct lattice vectors                 reciprocal lattice vectors
     7.915654841  0.021167701 -0.112426753     0.126457374 -0.037059226  0.001854237
     2.302058799  7.854394210 -0.018626981    -0.000890329  0.127486478 -0.038682428
     0.731908331  2.989641852  9.836178642     0.001443712 -0.000182160  0.101613438

 POSITION                                       TOTAL-FORCE (eV/Angst)
 -----------------------------------------------------------------------------------
      5.81642      1.68733      5.36176        -0.001098      0.000048      0.001093
      3.37113      2.54066      3.92988         0.005151     -0.001501     -0.002368
      3.87088      7.96687      0.52124        -0.000169     -0.000749     -0.000388
      5.86962      7.39799      2.19842         0.000355     -0.000434     -0.000196
      4.70499      3.77970      9.42740         0.002316      0.000032      0.001171
      5.96952      9.24368      8.26955         0.001378      0.000623     -0.000963
      7.41125      6.10701     -0.03332        -0.000770     -0.000291      0.000073
      5.96016      2.24031      7.11721        -0.000325      0.000229     -0.000236
      7.40280      7.76426      6.11312         0.000857     -0.000048     -0.000159
      9.57124      7.59170      7.60046        -0.000104     -0.001324     -0.001849
      9.58904      8.50556      4.87391         0.000538     -0.000646     -0.000148
      8.61170      6.07673      4.01886        -0.000320     -0.000096      0.000348
      2.98343      6.01065      5.46385        -0.000167     -0.000709     -0.001149
      3.04201      6.95989      2.86993        -0.001577      0.001077     -0.002009
      2.07723      4.73297      1.76042        -0.000156     -0.000846      0.000240
      4.17047      4.24321      3.34692         0.000325      0.000428      0.000163
      4.80616      5.35166      0.95198        -0.005827      0.001665     -0.003461
      4.30799      6.39810      9.27484         0.001253     -0.000526     -0.000235
      5.43925      2.64549      1.17076         0.000992      0.001328     -0.000837
      7.22146      6.71748      8.80790        -0.000764     -0.000151     -0.000976
      5.82944      4.96418      7.13114        -0.000323      0.000295     -0.000588
      7.48233      3.90681      8.91169        -0.000546      0.000122     -0.001103
      8.65470      5.12394      6.73733        -0.000417     -0.000374     -0.000774
      7.03207      3.34854      4.95710        -0.000687     -0.000239      0.000280
      0.88207      2.31542      6.76314         0.000274     -0.000597     -0.001420
      1.92752      3.57881      4.50830         0.000334      0.000129     -0.000536
      8.30450      1.87771      2.69505         0.000480     -0.000076     -0.000647
      4.58346      8.80694      4.41559        -0.000413      0.000250     -0.000448
      3.01992      2.16001      2.13275         0.002033     -0.001434     -0.000548
      5.67862      6.21342      4.76379         0.001246     -0.001184     -0.003588
      3.28853      3.79375      7.04579        -0.001643     -0.002956     -0.003332
      7.18588      4.44118      2.24940         0.004716     -0.001304     -0.003062
      9.76064      6.72659      0.23042         0.000307      0.000777     -0.000830
      3.87242      8.30173      8.00591        -0.005717      0.002664      0.002503
      5.60791      6.97217      0.26642        -0.004940      0.001655      0.003628
      7.74952      8.39726      7.97769         0.008146     -0.001696      0.011355
      9.13909      6.79401      5.81236         0.002896      0.001947      0.002033
      2.47722      5.28442      3.66773        -0.003661      0.002771     -0.002857
      3.81194      3.78434      1.39311        -0.007280     -0.003740      0.000175
      5.95049      5.23736      9.07962         0.004487     -0.001130      0.007483
      7.32535      3.67336      6.93475         0.005215     -0.001541      0.004842
      0.67234      2.08574      4.78346        -0.003700      0.001137     -0.003424
      4.20149      8.45158      2.44541        -0.001108      0.002742      0.000894
      1.59250      5.62693      9.59922         0.000886      0.000824     -0.000708
      8.42074      8.24042      2.29652        -0.002474      0.002851      0.002557
 -----------------------------------------------------------------------------------
    total drift:                               -0.005614      0.012501      0.044594
```

The levels, in eV, are:

```
on the mesh  k = 0.0000 0.0000 0.0000  highest filled 4.1816  lowest empty 5.7963
at an edge   k = 0.0000 0.0000 0.0000  highest filled 4.1816  lowest empty 5.7964
```

The gap is 5.7963 − 4.1816 = 1.6147 eV.

At a target of 7.00 GPa the points were:

```
point 1
DAV:  23    -0.649136941286E+03   -0.10826E-05   -0.17017E-05  5352   0.309E-02
   1 F= -.64913694E+03 E0= -.64913694E+03  d E =-.601250E-66
  in kB      60.73168    57.29892    57.57607    -0.63599    -0.16695     0.54803
  largest force 378.2 meV/Å
point 2
DAV:  22    -0.649117407183E+03   -0.80407E-06   -0.69629E-06  4096   0.220E-02
   1 F= -.64911741E+03 E0= -.64911741E+03  d E =-.406420E-57
  in kB      66.87756    66.22810    67.59392    -0.36162     0.15009     0.54723
  largest force 68.5 meV/Å
point 3
DAV:  15    -0.649111331898E+03   -0.72073E-06   -0.17413E-05  4392   0.302E-02
   1 F= -.64911133E+03 E0= -.64911133E+03  d E =-.124838E-56
  in kB      67.82057    68.18826    68.30501     0.30982     0.05538     0.04141
  largest force 30.4 meV/Å
point 4
DAV:  14    -0.649123371444E+03   -0.20729E-05   -0.19678E-05  4176   0.268E-02
   1 F= -.64912337E+03 E0= -.64912337E+03  d E =-.601755E-46
  in kB      67.49153    67.53345    67.52015     0.10898    -0.00021     0.05488
  largest force 22.7 meV/Å
point 5
DAV:  14    -0.649127586478E+03   -0.72881E-06   -0.74642E-06  4464   0.246E-02
   1 F= -.64912759E+03 E0= -.64912759E+03  d E =-.117093E-38
  in kB      67.12958    66.72480    66.66835    -0.19544     0.00052     0.03771
  largest force 41.5 meV/Å
point 6
DAV:  12    -0.649124874506E+03   -0.59136E-06   -0.21794E-05  5816   0.377E-02
   1 F= -.64912487E+03 E0= -.64912487E+03  d E =-.468348E-36
  in kB      67.31022    67.29150    67.21036     0.01893     0.02083     0.00229
  largest force 13.6 meV/Å
point 7
DAV:  10    -0.649122729955E+03   -0.42804E-06   -0.45498E-06  4112   0.324E-02
   1 F= -.64912273E+03 E0= -.64912273E+03  d E =-.931983E-35
  in kB      67.29852    67.30050    67.20118    -0.00314     0.04603    -0.04960
  largest force 37.8 meV/Å
point 8
DAV:  15    -0.649122783740E+03    0.74731E-07   -0.50988E-06  3992   0.244E-02
   1 F= -.64912278E+03 E0= -.64912278E+03  d E =-.289370E-32
  in kB      67.41784    67.39655    67.33999     0.01372     0.02821    -0.00923
  largest force 14.1 meV/Å
point 9
DAV:   7    -0.649122127581E+03   -0.18474E-05   -0.17337E-05  5280   0.393E-02
   1 F= -.64912213E+03 E0= -.64912213E+03  d E =-.159032E-31
  in kB      67.36665    67.35052    67.31704     0.02700     0.03080    -0.00709
  largest force 24.4 meV/Å
point 10
DAV:   8    -0.649122496164E+03   -0.22241E-06   -0.76794E-06  4760   0.327E-02
   1 F= -.64912250E+03 E0= -.64912250E+03  d E =-.934325E-31
  in kB      67.40488    67.38189    67.38530     0.02273     0.02251     0.02126
  largest force 34.3 meV/Å
point 11
DAV:   7    -0.649123481058E+03   -0.24411E-07   -0.95564E-06  4928   0.388E-02
   1 F= -.64912348E+03 E0= -.64912348E+03  d E =-.718926E-30
  in kB      67.43366    67.45085    67.45295     0.04101     0.01720     0.03474
  largest force 15.1 meV/Å
```

The last point's cell, positions and forces are:

```
  volume of cell :      591.84
      direct lattice vectors                 reciprocal lattice vectors
     7.788398189  0.072952337 -0.178000432     0.128823034 -0.038126850  0.003054173
     2.316761627  7.826369115 -0.018814848    -0.002102660  0.128300837 -0.039418475
     0.657561962  3.001560657  9.734524685     0.002351527 -0.000449188  0.102706811

 POSITION                                       TOTAL-FORCE (eV/Angst)
 -----------------------------------------------------------------------------------
      5.70740      1.77347      5.22610        -0.000999      0.002862     -0.004386
      3.39512      2.53252      3.94040         0.001703     -0.000469      0.000499
      1.56300      0.22016      0.49075        -0.000218      0.000049     -0.000921
      5.77424      7.24011      2.16449         0.001469      0.000122      0.000841
      4.72060      3.73591      9.41764         0.000966      0.000582     -0.001005
      5.85459      9.32622      8.08172        -0.000532      0.000437     -0.000486
      7.31071      6.02038     -0.06184         0.000599     -0.001624      0.001423
      5.84077      2.29962      6.98951         0.001726     -0.001098      0.000689
      7.27874      7.85620      5.92996         0.001196      0.000408     -0.000814
      9.41149      7.61606      7.46618         0.000879      0.000188      0.001586
      9.48250      8.55297      4.74515         0.000665      0.000105      0.000012
      8.47502      6.11854      3.89566         0.000756      0.000249     -0.000845
      2.97121      6.02426      5.39660         0.000111     -0.000694      0.000574
      2.97103      6.94753      2.76852        -0.000116      0.000074      0.000488
      1.99190      4.64416      1.77052        -0.000526      0.000810     -0.000880
      4.16608      4.26988      3.26000         0.000419     -0.000011      0.000769
      4.47171      5.39146      0.71217         0.000456      0.001404     -0.002459
      4.09399      6.28199      9.15315        -0.000278      0.000010     -0.000178
      5.42842      2.74776      1.08857         0.001740     -0.000483      0.001174
      6.96877      6.77657      8.55805        -0.000009     -0.000895     -0.001432
      5.65234      4.95265      7.00668        -0.000240     -0.001542      0.000205
      7.37565      3.97442      8.76659         0.001188      0.000150      0.000884
      8.45443      5.21096      6.57753        -0.000666     -0.000103     -0.000639
      6.90975      3.40328      4.83006         0.000357     -0.000891     -0.000342
      0.87258      2.32670      6.71442         0.000995      0.000642      0.001082
      1.96421      3.57493      4.50679         0.000421      0.000164     -0.000529
      8.19941      1.97042      2.58901        -0.000570     -0.000118     -0.000770
      4.57388      8.75449      4.38040         0.000633      0.000520      0.000010
      3.11431      2.07969      2.15922         0.000491      0.000160      0.000640
      5.61347      6.20994      4.71918        -0.002183      0.002335     -0.000718
      3.12828      3.94002      7.11610        -0.000400      0.000459      0.004461
      7.02219      4.51769      2.24824        -0.002582      0.002150     -0.001750
      9.64868      6.74417      0.17034        -0.007275     -0.010561     -0.007954
      3.82968      8.25416      7.93556         0.010215     -0.006926     -0.007507
      5.53448      6.93372      0.21767         0.004145      0.005029      0.004789
      7.60229      8.44057      7.80639        -0.002007      0.001175      0.001709
      8.99945      6.85836      5.66736        -0.006133     -0.001465      0.001385
      2.46133      5.27391      3.62107        -0.000605     -0.001217      0.002861
      3.73159      3.74661      1.34892         0.001831      0.000776      0.005305
      5.80922      5.25550      8.93345        -0.000656      0.003076      0.000727
      7.19150      3.72493      6.80151        -0.005247      0.001331     -0.002323
      0.68450      2.09693      4.74200        -0.001937      0.001121     -0.001563
      4.18880      8.41787      2.41481         0.001902     -0.000011      0.003770
      9.21713      5.79104      9.44336         0.000781      0.000376      0.000597
      8.25451      8.29130      2.21483        -0.002468      0.001342      0.001019
 -----------------------------------------------------------------------------------
    total drift:                                0.003794     -0.002242     -0.005921
```

The levels, in eV, are:

```
on the mesh  k = 0.0000 0.0000 0.0000  highest filled 4.5776  lowest empty 6.2599
at an edge   k = 0.0000 0.0000 0.0000  highest filled 4.5774  lowest empty 6.2599
```

The gap is 6.2599 − 4.5776 = 1.6823 eV.

Together, the points are:

| pressure (GPa) | volume (Å³/atom) | energy (meV/atom) | a, b, c (Å) | space group | gap (eV) | Ag–O (Å) | Li–O (Å) | Rb–O (Å) | Sb–O (Å) | Tl–O (Å) |
| --- | --- | --- | --- | --- | --- | --- | --- | --- | --- | --- |
| 0.000 | 14.244 | 0.00 | 8.0405, 8.2284, 10.5667 | P1 | 1.623 | 2.4239 | 1.9512 | 2.9544 | 2.0013 | 2.7951 |
| 1.507 | 13.977 | 1.26 | 7.9924, 8.2097, 10.4582 | P1 | 1.615 | 2.4077 | 1.9497 | 2.9230 | 1.9968 | 2.7772 |
| 4.003 | 13.586 | 7.97 | 7.9165, 8.1848, 10.3065 | P1 | 1.615 | 2.3864 | 1.9460 | 2.8774 | 1.9901 | 2.7522 |
| 7.007 | 13.152 | 22.92 | 7.7908, 8.1621, 10.2080 | P1 | 1.682 | 2.3929 | 1.9435 | 2.8273 | 1.9826 | 2.7423 |

By 7.01 GPa the crystal's lengths have changed by -2.62% on average, and its mean bond lengths by -1.28% for Ag–O, -0.39% for Li–O, -4.30% for Rb–O, -0.93% for Sb–O and -1.89% for Tl–O. The columns of bonds follow the same pairs of atoms at every pressure, those that at rest are within 1.2 times an atom's nearest distance and under 1 Å longer than the sum of the covalent radii, or else under 1.1 times that sum, counting only a cation's distances to anions.

The Birch–Murnaghan equation of third order is P = (3K/2)(x⁷ − x⁵)[1 + (3/4)(K′ − 4)(x² − 1)], with x = (V₀/V)^(1/3). With V₀ held at 14.244 Å³/atom, a fit to 4 points gives K = 79.0 ± 1.4 GPa and K′ = 2.74 ± 0.46, where the error bars are the standard errors of the fit. It returns the pressures 0.000 1.535 3.983 7.012 GPa, and misses none by more than 0.029. A single crystal under pressure has the same stress everywhere, so K should equal Reuss's bound from the elastic tensor, which is 76.5 GPa.

The parabola through the three points nearest to zero pressure gives the gap a slope of -7.4 ± 7.6 meV/GPa. Against the logarithm of the volume the slope, which is the gap's deformation potential, is +0.59 ± 0.76 eV. The error bar is the largest change as further points join the fit.

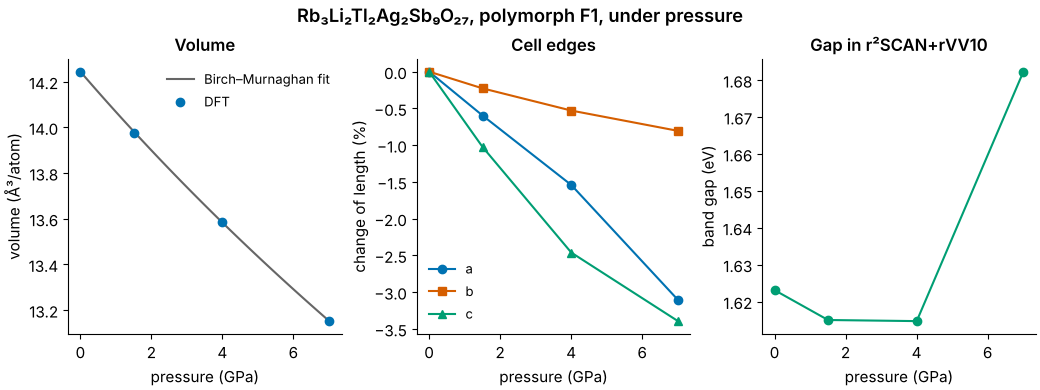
The volume of polymorph F1 against pressure (left), and the change in its cell's edges (middle) and its gap in DFT (right). That is the conventional P1 cell of these runs, whose a, b and c at rest are 8.04, 8.23 and 10.57 Å. At 7.01 GPa the volume is 7.7% smaller than at rest.

### As a strained film

The (0 0 1) planes are the lattice's most widely spaced, with the normal (0.00, 0.00, 1.00), and are the one orientation tried for a film. That plane is stretched or squeezed equally in all directions, as a substrate would hold it, with a positive misfit for a stretch, while the atoms, the thickness and the tilt of the cell's third axis relax. The cell is bulk crystal, with no surface or interface.

At a misfit of -2.0% the points were:

```
point 1
DAV:   5    -0.649542258924E+03   -0.31324E-05   -0.30634E-05  4008   0.491E-02
   1 F= -.64954226E+03 E0= -.64954226E+03  d E =-.393121E-76
  in kB      74.53242    81.04627    32.12627     5.63147    -5.07224    -7.72909
  largest force 625.3 meV/Å
point 2
DAV:  21    -0.649542257710E+03   -0.20544E-05   -0.19318E-05  5595   0.324E-02
   1 F= -.64954226E+03 E0= -.64954226E+03  d E =-.102187-125
  in kB      74.61002    81.11761    32.19940     5.63062    -5.07613    -7.72402
  largest force 626.5 meV/Å
point 3
DAV:  17    -0.649835743768E+03   -0.13818E-05   -0.84841E-06  4830   0.310E-02
   1 F= -.64983574E+03 E0= -.64983574E+03  d E =-.103757E-54
  in kB      40.69249    56.58898    12.62083    12.02569    -3.21478    -2.31872
  largest force 152.7 meV/Å
point 4
DAV:  16    -0.649922896084E+03   -0.18867E-05   -0.13714E-05  5175   0.347E-02
   1 F= -.64992290E+03 E0= -.64992290E+03  d E =-.210092E-37
  in kB      23.92504    41.03663     2.98624    12.39975    -1.31086     1.37846
  largest force 40.7 meV/Å
point 5
DAV:  16    -0.649941331912E+03   -0.14938E-05   -0.10346E-05  4725   0.300E-02
   1 F= -.64994133E+03 E0= -.64994133E+03  d E =-.102953E-26
  in kB      14.42897    33.46383    -2.57681    13.05833    -0.15631     0.87162
  largest force 40.5 meV/Å
point 6
DAV:  17    -0.649941739446E+03    0.17484E-05   -0.11968E-05  4380   0.379E-02
   1 F= -.64994174E+03 E0= -.64994174E+03  d E =-.125859E-21
  in kB      12.63546    31.34640    -3.42038    12.77408     0.12253    -0.33970
  largest force 48.1 meV/Å
point 7
DAV:  16    -0.649943464448E+03   -0.68839E-06   -0.84279E-06  4425   0.267E-02
   1 F= -.64994346E+03 E0= -.64994346E+03  d E =-.278767E-15
  in kB      14.45024    33.12829    -2.14135    12.62012    -0.02934    -0.03506
  largest force 15.9 meV/Å
point 8
DAV:  11    -0.649943469913E+03    0.16105E-05   -0.16462E-05  5340   0.417E-02
   1 F= -.64994347E+03 E0= -.64994347E+03  d E =-.438430E-38
  in kB      13.79272    32.64541    -2.87650    12.76708    -0.04498     0.06338
  largest force 30.4 meV/Å
point 9
DAV:  13    -0.649943621302E+03   -0.81083E-06   -0.69346E-06  4155   0.187E-02
   1 F= -.64994362E+03 E0= -.64994362E+03  d E =-.563228E-34
  in kB      13.88929    32.74785    -2.89347    12.81230    -0.05900     0.13562
  largest force 33.4 meV/Å
point 10
DAV:  13    -0.649943636885E+03   -0.83639E-06   -0.13371E-05  5685   0.248E-02
   1 F= -.64994364E+03 E0= -.64994364E+03  d E =-.725305E-30
  in kB      13.94843    32.71166    -2.67703    12.72367    -0.01126     0.01610
  largest force 17.8 meV/Å
```

The last point's cell, positions and forces are:

```
  volume of cell :      634.14
      direct lattice vectors                 reciprocal lattice vectors
     7.879688473  0.000532610  0.053667887     0.126918423 -0.037268475 -0.001076763
     2.271728261  7.737228520 -0.028363752     0.000234164  0.129045762 -0.035661426
     0.930916433  2.870015273 10.391656532    -0.000654833  0.000544701  0.096139272

 POSITION                                       TOTAL-FORCE (eV/Angst)
 -----------------------------------------------------------------------------------
      8.15684      9.31548      5.87690        -0.000394     -0.000015      0.000006
      3.47306      2.45680      4.07135        -0.000253     -0.000228      0.001548
      3.78978      7.82324      0.69834        -0.000858     -0.000410     -0.000401
      5.87612      7.28855      2.28081        -0.000322      0.000633      0.000268
      4.75689      3.67942      9.95044        -0.001326      0.000841     -0.000424
      6.08089      9.00490      8.90590         0.001059     -0.000297     -0.000190
      8.31102      8.91527     10.37559        -0.000929      0.000186      0.000711
      6.06178      2.13485      7.65678        -0.000674      0.000378      0.000494
      7.48342      7.53927      6.68659        -0.000481     -0.000563      0.000476
      9.70324      7.39789      8.09793         0.000849      0.000813      0.000949
      9.61086      8.31156      5.32801        -0.000403     -0.000217      0.000062
      8.63403      5.90462      4.49110        -0.000442     -0.000979      0.000619
      3.09038      5.85976      5.69132         0.000225      0.000878      0.000403
      3.00039      6.86079      3.07834        -0.001729      0.000168     -0.000173
      2.08876      4.66465      1.95473        -0.000091     -0.000016     -0.000628
      4.23145      4.17106      3.47300        -0.000661      0.000366      0.001144
      4.86654      5.24772      1.08815         0.000145      0.000551     -0.000430
      4.48647      6.29356      9.93315        -0.000594      0.001099     -0.000350
      5.41527      2.53322      1.22366        -0.000589     -0.000458      0.000518
      7.41894      6.51644      9.42471         0.000584     -0.000164      0.001162
      5.97221      4.86650      7.69869         0.000460      0.001322     -0.000517
      7.61191      3.73157      9.45190        -0.000816      0.000563      0.000679
      8.81333      4.94706      7.26097         0.001157     -0.000595      0.001157
      7.10789      3.26043      5.47456        -0.000076      0.000184     -0.000065
      1.02244      2.19137      7.05015        -0.000434      0.000317      0.000907
      2.06879      3.46757      4.78158         0.000208     -0.000333      0.001019
      8.30798      1.83736      3.13636        -0.000012      0.000213     -0.000485
      4.64444      8.61105      4.58163        -0.000922     -0.000625      0.000941
      3.00989      2.12741      2.27333         0.000929     -0.000385      0.000871
      5.77514      6.06265      5.15220        -0.000149     -0.002056      0.003282
      3.46555      3.61608      7.40284        -0.001255      0.002538      0.004005
      7.17207      4.36232      2.47266        -0.002804      0.003983      0.000059
      9.62750      6.65696      0.47425         0.009166     -0.006860     -0.013566
      3.95431      8.16836      8.54999         0.005703     -0.003917     -0.011960
      5.55789      6.87866      0.33987        -0.002039      0.001377     -0.002699
      7.88090      8.18454      8.55072         0.000739     -0.001175      0.002039
      9.22728      6.60599      6.29603         0.001493     -0.002561      0.003538
      2.52800      5.16708      3.88516         0.000002     -0.000963      0.000272
      3.81256      3.72403      1.50883         0.000399      0.000841      0.003068
      6.09453      5.07970      9.67092        -0.002687      0.001706     -0.001459
      7.44739      3.54430      7.46213        -0.000193      0.000060     -0.000130
      0.77441      2.01462      5.06117         0.001141     -0.000190      0.000874
      4.19504      8.30052      2.61907        -0.002583      0.002058     -0.000191
      1.80636      5.43251     10.07139        -0.000579      0.000856     -0.000007
      8.41097      8.13415      2.69477         0.000038      0.001077      0.002602
 -----------------------------------------------------------------------------------
    total drift:                                0.006887     -0.002753     -0.004537
```

The levels, in eV, are:

```
on the mesh  k = 0.0000 0.0000 0.0000  highest filled 3.7797  lowest empty 5.3814
at an edge   k = 0.0000 0.0000 0.0000  highest filled 3.7797  lowest empty 5.3814
```

The gap is 5.3814 − 3.7797 = 1.6017 eV.

At a misfit of +2.0% the points were:

```
point 1
DAV:  22    -0.649628958066E+03    0.24073E-06   -0.21293E-05  6024   0.367E-02
   1 F= -.64962896E+03 E0= -.64962896E+03  d E =-.141044E-41
  in kB     -61.68932   -68.02724   -30.66401    -5.28287     3.21822     4.90318
  largest force 516.6 meV/Å
point 2
DAV:  18    -0.649878784784E+03    0.68788E-06   -0.15693E-05  4984   0.299E-02
   1 F= -.64987878E+03 E0= -.64987878E+03  d E =-.866878E-27
  in kB     -35.15113   -53.05982   -14.06076   -11.50268     2.29872     1.68288
  largest force 103.1 meV/Å
point 3
DAV:  16    -0.649941008602E+03   -0.18780E-05   -0.18584E-05  4416   0.383E-02
   1 F= -.64994101E+03 E0= -.64994101E+03  d E =-.554889E-29
  in kB     -22.58562   -42.82715    -5.37083   -12.11139     0.54473    -1.07289
  largest force 46.5 meV/Å
point 4
DAV:  18    -0.649949516993E+03    0.13800E-05   -0.15890E-05  4336   0.327E-02
   1 F= -.64994952E+03 E0= -.64994952E+03  d E =-.510093E-26
  in kB     -16.86854   -37.11552    -1.16104   -12.87874    -0.23077     0.08931
  largest force 37.7 meV/Å
point 5
DAV:  13    -0.649951141489E+03    0.17297E-05   -0.14363E-05  4952   0.264E-02
   1 F= -.64995114E+03 E0= -.64995114E+03  d E =-.153879E-24
  in kB     -17.47476   -37.51466    -1.83914   -12.75675    -0.01706     0.10809
  largest force 20.2 meV/Å
point 6
DAV:  16    -0.649951367850E+03    0.29099E-06   -0.67861E-06  3600   0.196E-02
   1 F= -.64995137E+03 E0= -.64995137E+03  d E =-.387616E-24
  in kB     -18.50398   -38.37541    -2.86274   -12.68846     0.11231    -0.01183
  largest force 14.8 meV/Å
point 7
DAV:  11    -0.649951359802E+03   -0.11367E-05   -0.10477E-05  4864   0.262E-02
   1 F= -.64995136E+03 E0= -.64995136E+03  d E =-.244426E-23
  in kB     -18.39068   -38.29565    -2.74489   -12.69836    -0.02477     0.00135
  largest force 17.3 meV/Å
point 8
DAV:  19    -0.649942277120E+03   -0.10551E-05   -0.64578E-06  4056   0.200E-02
   1 F= -.64994228E+03 E0= -.64994228E+03  d E =-.223559E-22
  in kB     -17.18380   -37.16732    -0.86333   -12.75700    -0.88667     0.27927
  largest force 144.5 meV/Å
point 9
DAV:  20    -0.649878653266E+03   -0.70577E-09   -0.22280E-05  6264   0.480E-02
   1 F= -.64987865E+03 E0= -.64987865E+03  d E =-.333380E-30
  in kB     -13.42167   -33.36631     4.14399   -12.51612    -2.39153     0.90235
  largest force 244.6 meV/Å
point 10
DAV:  26    -0.649936738089E+03    0.44248E-06   -0.58339E-06  4016   0.275E-02
   1 F= -.64993674E+03 E0= -.64993674E+03  d E =-.299727E-23
  in kB     -16.77220   -36.60983    -0.41726   -12.61291    -0.29631     0.03037
  largest force 172.9 meV/Å
point 11
DAV:  14    -0.649942693592E+03   -0.15039E-05   -0.17158E-05  5736   0.335E-02
   1 F= -.64994269E+03 E0= -.64994269E+03  d E =-.237068E-22
  in kB     -18.05310   -37.78535    -1.90209   -12.47178    -0.05748     0.00849
  largest force 183.6 meV/Å
point 12
DAV:  24    -0.649942696289E+03   -0.89149E-06   -0.16448E-05  5536   0.326E-02
   1 F= -.64994270E+03 E0= -.64994270E+03  d E =-.543523E-61
  in kB     -18.33514   -38.07318    -2.17679   -12.46769    -0.06333     0.01262
  largest force 123.3 meV/Å
point 13
DAV:  19    -0.649951329954E+03   -0.16352E-05   -0.15239E-05  5512   0.307E-02
   1 F= -.64995133E+03 E0= -.64995133E+03  d E =-.400911E-33
  in kB     -17.65404   -37.67936    -2.12069   -12.67573     0.03598    -0.03585
  largest force 121.9 meV/Å
point 14
DAV:  20    -0.649933455365E+03   -0.51899E-06   -0.44671E-06  3912   0.234E-02
   1 F= -.64993346E+03 E0= -.64993346E+03  d E =-.521634E-34
  in kB     -17.14404   -37.87579    -2.92602   -12.58479     0.03120     0.01161
  largest force 168.6 meV/Å
point 15
DAV:  19    -0.649950027143E+03   -0.15519E-05   -0.71912E-06  4176   0.268E-02
   1 F= -.64995003E+03 E0= -.64995003E+03  d E =-.805593E-28
  in kB     -17.86022   -38.08404    -2.71761   -12.68913     0.02528    -0.01906
  largest force 50.6 meV/Å
point 16
DAV:  12    -0.649950766457E+03   -0.12637E-05   -0.12812E-05  4224   0.260E-02
   1 F= -.64995077E+03 E0= -.64995077E+03  d E =-.115561E-27
  in kB     -17.66859   -37.79159    -2.36659   -12.76075     0.02523    -0.01337
  largest force 85.3 meV/Å
point 17
DAV:  33    -0.649944349336E+03   -0.20207E-05   -0.19559E-05  5656   0.307E-02
   1 F= -.64994435E+03 E0= -.64994435E+03  d E =-.688780E-29
  in kB     -16.45428   -36.03217     0.07409   -13.11331     0.08611    -0.04685
  largest force 162.8 meV/Å
point 18
DAV:  23    -0.649951455477E+03   -0.15358E-05   -0.87453E-06  4600   0.314E-02
   1 F= -.64995146E+03 E0= -.64995146E+03  d E =-.170317E-26
  in kB     -17.84739   -37.80488    -2.30437   -12.78663     0.03356     0.02351
  largest force 56.3 meV/Å
point 19
DAV:  19    -0.649950424391E+03    0.35464E-06   -0.22483E-05  5456   0.357E-02
   1 F= -.64995042E+03 E0= -.64995042E+03  d E =-.198453E-26
  in kB     -17.65490   -37.59293    -1.96283   -12.82404     0.03152     0.02369
  largest force 152.8 meV/Å
point 20
DAV:  18    -0.649945271628E+03   -0.55733E-06   -0.37132E-06  3704   0.259E-02
   1 F= -.64994527E+03 E0= -.64994527E+03  d E =-.683224E-26
  in kB     -18.24814   -38.05145    -2.33635   -12.77618     0.01609     0.06196
  largest force 166.6 meV/Å
point 21
DAV:  24    -0.649945268659E+03   -0.15411E-05   -0.21480E-05  5712   0.349E-02
   1 F= -.64994527E+03 E0= -.64994527E+03  d E =-.829000E-74
  in kB     -18.31877   -38.10832    -2.41155   -12.77748     0.02583     0.04586
  largest force 142.1 meV/Å
point 22
DAV:  19    -0.649951265598E+03    0.97397E-06   -0.76743E-06  4464   0.244E-02
   1 F= -.64995127E+03 E0= -.64995127E+03  d E =-.348744E-44
  in kB     -17.89521   -37.86618    -2.32160   -12.77211     0.03706    -0.00824
  largest force 21.0 meV/Å
point 23
DAV:  16    -0.649950896450E+03   -0.54541E-06   -0.18642E-05  4752   0.275E-02
   1 F= -.64995090E+03 E0= -.64995090E+03  d E =-.149321E-39
  in kB     -17.81832   -37.87255    -2.56658   -12.63372     0.03352     0.02816
  largest force 37.2 meV/Å
point 24
DAV:  14    -0.649951432284E+03   -0.12405E-05   -0.22234E-05  4232   0.332E-02
   1 F= -.64995143E+03 E0= -.64995143E+03  d E =-.231827E-35
  in kB     -17.83426   -37.96598    -2.44088   -12.74367     0.02736     0.03080
  largest force 48.3 meV/Å
point 25
DAV:   9    -0.649951492273E+03   -0.97959E-06   -0.18797E-05  4760   0.302E-02
   1 F= -.64995149E+03 E0= -.64995149E+03  d E =-.189829E-34
  in kB     -17.52641   -37.79200    -2.23603   -12.73641     0.02518     0.08945
  largest force 65.7 meV/Å
point 26
DAV:   9    -0.649951490169E+03    0.10142E-05   -0.12021E-05  4272   0.275E-02
   1 F= -.64995149E+03 E0= -.64995149E+03  d E =-.642315E-33
  in kB     -17.85330   -37.95762    -2.49338   -12.74947     0.02074    -0.00928
  largest force 66.3 meV/Å
point 27
DAV:   9    -0.649951552138E+03    0.12905E-05   -0.34631E-06  3424   0.257E-02
   1 F= -.64995155E+03 E0= -.64995155E+03  d E =-.530631E-32
  in kB     -17.86145   -37.94837    -2.41629   -12.75391     0.02897    -0.01501
  largest force 21.9 meV/Å
point 28
DAV:   9    -0.649951557830E+03   -0.47123E-06   -0.62163E-06  4224   0.379E-02
   1 F= -.64995156E+03 E0= -.64995156E+03  d E =-.397319E-31
  in kB     -17.87137   -37.88176    -2.43819   -12.69595     0.02010    -0.00621
  largest force 6.5 meV/Å
```

The last point's cell, positions and forces are:

```
  volume of cell :      649.10
      direct lattice vectors                 reciprocal lattice vectors
     8.201307020  0.000561416 -0.040208624     0.121937844 -0.035804238  0.000736001
     2.364451868  8.053029538  0.022314890    -0.000199876  0.124343714 -0.039032346
     0.847726344  3.089300351  9.837113960     0.000498867 -0.000428414  0.101747382

 POSITION                                       TOTAL-FORCE (eV/Angst)
 -----------------------------------------------------------------------------------
      8.53984      9.73947      5.48927        -0.002947      0.000463      0.001220
      3.39951      2.65669      3.88676        -0.001019      0.001216     -0.000350
      4.04835      8.13709      0.54851         0.001621      0.002147     -0.000175
      6.04310      7.66444      2.25688         0.000056     -0.001414     -0.000236
      4.97904      3.87618      9.45110        -0.000142     -0.000814      0.000853
      6.31178      9.46416      8.34432        -0.001398      0.000895     -0.000653
      7.61403      6.23832      0.08405         0.000562     -0.000210     -0.000972
      8.69725     10.29466      7.24767         0.000685      0.000143      0.000094
      7.78114      7.94712      6.21235        -0.000206      0.000519     -0.001598
      9.93336      7.73751      7.72356        -0.000291      0.000096      0.000674
     10.02604      8.69559      5.02864         0.000956      0.000712      0.000646
      8.99732      6.26174      4.08879         0.000758      0.000470      0.000310
      3.05694      6.12696      5.49987         0.001210      0.000185      0.001233
      3.20631      7.15772      2.92934         0.000156      0.000192      0.000896
      2.22554      4.93618      1.73210        -0.000532      0.000275     -0.000008
      4.24444      4.35511      3.38555         0.001675      0.000160      0.000209
      5.03082      5.48319      1.05733        -0.001830     -0.000069     -0.001041
      4.62106      6.60845      9.28202        -0.001505     -0.000397     -0.000502
      5.55293      2.70344      1.24619         0.000094      0.000751     -0.001025
      7.55482      6.85870      8.89333        -0.001419      0.000626     -0.001803
      6.15307      5.03020      7.19490        -0.000790     -0.000019     -0.000435
      7.79759      4.01880      9.01186         0.000127      0.000295     -0.000371
      8.98731      5.22968      6.80818         0.000331      0.000584      0.000374
      7.36528      3.36938      5.05076         0.000923     -0.000197      0.000033
      0.97190      2.40629      6.77917         0.001115      0.000345      0.001388
      1.93809      3.70155      4.45179         0.001791      0.000733      0.002456
      8.62425      1.85810      2.76543         0.000805     -0.000019      0.000940
      4.72860      9.09515      4.43990         0.001462     -0.000529      0.000951
      3.02269      2.29100      2.07634         0.001915     -0.000900      0.001532
      5.84917      6.45194      4.87008         0.000404     -0.000667     -0.000526
      3.48970      3.85379      7.04018         0.001994     -0.001604     -0.001950
      7.47053      4.48790      2.31514         0.002231     -0.000093     -0.001335
     10.12178      6.93916      0.36022        -0.006071     -0.000683     -0.002190
      4.04845      8.56773      8.07542        -0.002307     -0.002021      0.002851
      5.81003      7.13970      0.33937         0.000895      0.001660      0.000845
      8.10262      8.58205      8.10052        -0.000906     -0.000990     -0.004360
      9.50831      6.94182      5.91903        -0.002612      0.000396     -0.000629
      2.57278      5.44943      3.67142         0.000237     -0.000402      0.000250
      3.95366      3.91376      1.40785         0.000385     -0.001826     -0.001308
      6.23595      5.36441      9.14716         0.000404     -0.000419      0.000254
      7.66308      3.73705      7.02708        -0.002553      0.001290      0.000804
      0.73415      2.14721      4.78423         0.000912     -0.000849      0.001431
      4.34675      8.69497      2.46638         0.003010     -0.000354      0.000445
      1.70066      5.74857      9.53802        -0.000012      0.000292      0.000435
      8.75938      8.44715      2.43476        -0.000173      0.000033      0.000342
 -----------------------------------------------------------------------------------
    total drift:                                0.006132     -0.007811     -0.025045
```

The levels, in eV, are:

```
on the mesh  k = 0.0000 0.0000 0.0000  highest filled 3.2411  lowest empty 4.9260
at an edge   k = 0.0000 0.0000 0.0000  highest filled 3.2411  lowest empty 4.9259
```

The gap is 4.9259 − 3.2411 = 1.6848 eV.

The stress that the unstrained cell keeps does work on any strain, which would favour one sign. So the strain energy is the energy less V₀ σ₀:ε, where ε is the whole strain of the relaxed cell. Together, the points are:

| misfit (%) | energy (meV/atom) | strain energy (meV/atom) | from the elastic tensor (meV/atom) | mean tension in the plane (GPa) | strain along the normal (%) | space group | gap (eV) |
| --- | --- | --- | --- | --- | --- | --- | --- |
| -2.0 | 4.70 | 4.67 | 4.60 | -2.576 | 3.01 | P1 | 1.602 |
| 0.0 | 0.00 | 0.00 | 0.00 | 0.000 | 0.00 | P1 | 1.623 |
| 2.0 | 4.52 | 4.55 | 4.60 | 2.551 | -2.67 | P1 | 1.685 |

The elastic tensor gives this plane a biaxial modulus M of 129.5 GPa, an energy of M e² per volume, and a strain along the normal of -1.41 e. The strain energies depart from that as the response stops being linear.

A strain can split a band edge or change which band it is, so the gap's slope is given for each side, from the unstrained point and the nearest other. For each 1% by which the misfit rises it is +11 meV when squeezed and +31 meV when stretched.

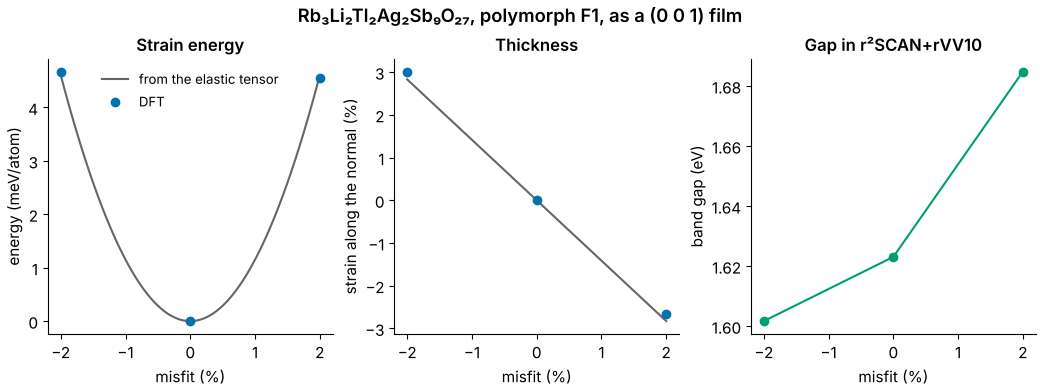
The strain energy of polymorph F1 when its (0 0 1) plane is stretched or squeezed equally in all directions (left), and its strain along the normal (middle) and its gap in DFT (right). The grey lines are what the elastic tensor predicts.

### How far to trust it

The error bars are those of the fits, and leave out the functional's error and the effect of temperature. These runs follow this polymorph alone, in its own cell and symmetry, so they would miss most transitions. These gaps are those of r²SCAN+rVV10, which are usually too small, so their changes mean more than their sizes.

## Ideal strength of Rb3Li2Tl2Ag2Sb9O27, polymorph F1

The ideal strength is the highest stress that a perfect crystal bears before it gives way. A real one fails at its flaws far sooner, but the ideal strength sets the limit, and shows which bonds go first and whether shear or tension is the easier way to fail.

This polymorph has several orderings, and the values are for one of them: F1-1, 45 atoms in P1, standing for 78% of the weight at 300 K.

The settings and the unstrained structure are those of the elastic constants: VASP with plane waves up to 600 eV and r²SCAN+rVV10, in a cell of 45 atoms with a 3×3×2 k-mesh. There is no spin polarisation or spin–orbit coupling. A load is applied in steps, each to the last one's relaxed cell. One strain is imposed, and the other five and the atoms relax until those stresses match the unstrained cell's, to forces under 10 meV/Å, or 20 after eight points. A relaxation starts from a guess in the open learned potential PET-OMat, where that stays near the start. That guess could break a bond too soon, so where the stress falls by over 3% straight after its highest, the step is done again without it. A load ends once its stress has fallen by about 2% from its highest, or after twelve steps, or at a step that doesn't settle. So only the first peak is found, which may be a slip or a change of structure rather than a fracture. The first pull is across the most widely spaced planes. The shear slides the most widely spaced planes along their shortest repeat, in one sense only. The cell keeps whatever symmetry the load leaves it, so a weaker way of failing that breaks that symmetry, or needs a larger cell, would be missed. The numbers of k-points and of points in the Fourier grids stay as they were, so along a stretch the k-mesh gets finer and the grids coarser.

For each point the listings have VASP's last cycle, its energy in eV and its stress, and then the largest force. The stress is in kbar, in the order xx, yy, zz, xy, yz, zx, and is positive in compression. In the tables it is multiplied by −0.1 and resolved on the load. It is the true stress, and the strain is the engineering one. Normal stresses first have the finite basis's offset taken off, which is 0.257 GPa, with tension positive, times the unstrained volume over the cell's own. The unstrained cell keeps a stress of -0.017 -0.018 -0.015 -0.002 -0.001 -0.004 GPa, with tension positive and in the order xx, yy, zz, yz, xz, xy. Indices are the conventional cell's, and Cartesian directions refer to the frame that has x along a and y in the plane of a and b. The unstrained cell's last point was:

```
DAV:  14    -0.650154930049E+03   -0.17826E-08   -0.17295E-07  2850   0.917E-03
   1 F= -.65015493E+03 E0= -.65015493E+03  d E =-.139520E-33
  in kB      -2.40244    -2.39210    -2.42606     0.04292     0.02287     0.00939
```

Gaps are followed on the k-mesh alone, whose points are in the calculated cell's reciprocal vectors, so the true one may be smaller.

The levels, in eV, are:

```
on the mesh  k = 0.0000 0.0000 0.0000  highest filled 3.5399  lowest empty 5.1631
```

The gap is 5.1631 − 3.5399 = 1.6232 eV.

### The pull across (0 0 1)

In Cartesian axes the pull is along (0.00, 0.00, 1.00). Each step adds a strain of 4% to the last cell.

Step 1:

```
point 1
DAV:  47    -0.650064821652E+03   -0.89612E-05   -0.98597E-05  3872   0.832E-02
   1 F= -.65006482E+03 E0= -.65006482E+03  d E =-.835026E-44
  in kB      -1.40314    -1.61633    -9.50039    -0.18782     0.04664     0.01293
  largest force 41.3 meV/Å
point 2
DAV:  18    -0.650067567502E+03    0.20254E-05   -0.21185E-05  4584   0.483E-02
   1 F= -.65006757E+03 E0= -.65006757E+03  d E =-.245460E-28
  in kB      -3.41636    -3.40325   -13.88608    -0.03065     0.15821     0.07281
  largest force 90.0 meV/Å
point 3
DAV:  19    -0.650069566856E+03   -0.67077E-06   -0.16132E-05  4128   0.326E-02
   1 F= -.65006957E+03 E0= -.65006957E+03  d E =-.924160E-20
  in kB      -2.39483    -2.35084   -13.11764     0.08335    -0.04098     0.00385
  largest force 31.0 meV/Å
point 4
DAV:  22    -0.650069752461E+03   -0.19561E-05   -0.16644E-05  5664   0.268E-02
   1 F= -.65006975E+03 E0= -.65006975E+03  d E =-.105186E-41
  in kB      -2.19189    -2.09458   -12.66194     0.04159     0.03688     0.11562
  largest force 32.5 meV/Å
point 5
DAV:  17    -0.650070063125E+03   -0.91350E-06   -0.17701E-05  3896   0.328E-02
   1 F= -.65007006E+03 E0= -.65007006E+03  d E =-.413777E-35
  in kB      -2.29338    -2.40674   -12.66071     0.00406     0.03415    -0.06198
  largest force 33.6 meV/Å
point 6
DAV:  15    -0.650070072002E+03   -0.93365E-06   -0.19082E-05  4064   0.278E-02
   1 F= -.65007007E+03 E0= -.65007007E+03  d E =-.187462E-34
  in kB      -2.36272    -2.36193   -12.80181     0.00721     0.04256     0.05142
  largest force 20.9 meV/Å
point 7
DAV:  12    -0.650070137936E+03   -0.21408E-05   -0.20998E-05  4304   0.323E-02
   1 F= -.65007014E+03 E0= -.65007014E+03  d E =-.486455E-33
  in kB      -2.43313    -2.51483   -12.79884    -0.00144     0.04073    -0.00488
  largest force 50.6 meV/Å
point 8
DAV:  11    -0.650070144698E+03   -0.84335E-06   -0.14060E-05  3904   0.274E-02
   1 F= -.65007014E+03 E0= -.65007014E+03  d E =-.709755E-32
  in kB      -2.32968    -2.33348   -12.76069     0.01882     0.03441     0.03252
  largest force 15.6 meV/Å
point 9
DAV:   7    -0.650070163518E+03   -0.80071E-06   -0.20409E-05  4136   0.295E-02
   1 F= -.65007016E+03 E0= -.65007016E+03  d E =-.284667E-31
  in kB      -2.33568    -2.36911   -12.78499     0.01625     0.02286     0.03798
  largest force 22.0 meV/Å
point 10
DAV:   7    -0.650070256409E+03   -0.17302E-05   -0.12434E-05  5480   0.354E-02
   1 F= -.65007026E+03 E0= -.65007026E+03  d E =-.120379E-30
  in kB      -2.33526    -2.38669   -12.83343     0.00162     0.01057     0.02706
  largest force 34.7 meV/Å
point 11
DAV:   8    -0.650070295429E+03   -0.10034E-05   -0.22019E-05  6232   0.444E-02
   1 F= -.65007030E+03 E0= -.65007030E+03  d E =-.119446E-30
  in kB      -2.24767    -2.27900   -12.74351     0.03193    -0.01139    -0.00629
  largest force 50.2 meV/Å
point 12
DAV:   8    -0.650070286310E+03   -0.90068E-06   -0.15570E-05  5880   0.373E-02
   1 F= -.65007029E+03 E0= -.65007029E+03  d E =-.357136E-30
  in kB      -2.51274    -2.39184   -12.88771     0.14479     0.01851    -0.04137
  largest force 43.2 meV/Å
point 13
DAV:   8    -0.650070273641E+03   -0.96082E-06   -0.11507E-05  4664   0.414E-02
   1 F= -.65007027E+03 E0= -.65007027E+03  d E =-.465960E-30
  in kB      -2.49505    -2.44191   -12.89478     0.06730     0.03720    -0.01322
  largest force 65.5 meV/Å
point 14
DAV:  10    -0.650070314049E+03   -0.49980E-06   -0.10449E-05  5072   0.403E-02
   1 F= -.65007031E+03 E0= -.65007031E+03  d E =-.346818E-29
  in kB      -2.51695    -2.48561   -12.94275     0.04445     0.04590     0.00577
  largest force 23.4 meV/Å
point 15
DAV:  10    -0.650070075537E+03    0.73473E-06   -0.29157E-06  3752   0.334E-02
   1 F= -.65007008E+03 E0= -.65007008E+03  d E =-.168825E-28
  in kB      -2.25744    -2.31466   -12.86581    -0.02005     0.02938     0.04107
  largest force 11.6 meV/Å
```

The last point's cell, positions and forces are:

```
  volume of cell :      645.62
      direct lattice vectors                 reciprocal lattice vectors
     7.859267464  0.119503404  0.102951528     0.127848850 -0.038747861 -0.001629943
     2.382733465  7.860224279  0.038564465    -0.001470426  0.127845930 -0.036148553
     1.038846037  2.985325410 10.515888604    -0.001246260 -0.000089499  0.095242722

 POSITION                                       TOTAL-FORCE (eV/Angst)
 -----------------------------------------------------------------------------------
      8.34270      9.61434      6.09441        -0.001295      0.002259     -0.000146
      3.50325      2.55052      4.10016        -0.002165      0.002601      0.000428
      3.89682      8.00623      0.81208         0.001325     -0.000074      0.002330
      6.00451      7.45571      2.35717         0.002181      0.000361      0.001217
      4.88271      3.85362     10.12576        -0.000160     -0.000604      0.001748
      6.25405      9.30035      9.10961         0.000931      0.001914      0.000171
      8.48626      9.14249     10.57099        -0.001206     -0.002087      0.000803
      6.17091      2.28423      7.81897        -0.000568     -0.001751      0.000672
      7.61899      7.83993      6.85506        -0.000958      0.000771     -0.001156
      9.83916      7.60736      8.26987        -0.002105     -0.002602     -0.000168
      9.78941      8.59292      5.53703         0.001937     -0.001674      0.002238
      8.73725      6.20346      4.62835         0.001537      0.001852     -0.001262
      3.19886      5.94244      5.79056        -0.001674     -0.001706      0.002590
      3.18558      7.00778      3.21984         0.005003     -0.001136      0.003373
      2.17287      4.83385      2.03446         0.001932      0.002863      0.001723
      4.30510      4.25604      3.53647         0.001304     -0.000904      0.001050
      4.91557      5.39674      1.15527        -0.001193      0.001157     -0.000130
      4.61318      6.51948     10.11985        -0.000692      0.000115      0.001474
      5.46112      2.64901      1.25613        -0.000154      0.000631      0.000731
      7.51077      6.74708      9.54614        -0.002990     -0.000260     -0.001269
      6.04687      5.04481      7.86559        -0.002911     -0.001356      0.000359
      7.73135      3.93812      9.59574        -0.001681      0.001710     -0.000620
      8.86256      5.17410      7.36187        -0.004970     -0.000372     -0.002041
      7.15667      3.43845      5.62184        -0.001583     -0.002385     -0.000666
      1.13178      2.26977      7.11855        -0.000316      0.001228      0.000132
      2.10444      3.57258      4.81067        -0.003477      0.001750     -0.001840
      8.31439      1.99852      3.25574         0.000523     -0.002702      0.000296
      4.82155      8.81772      4.68188         0.001649      0.002003      0.001132
      3.02323      2.22878      2.29396        -0.001975      0.001754     -0.000543
      5.88862      6.27344      5.32195         0.000057      0.000550      0.002122
      3.55101      3.75101      7.52582         0.002048      0.001008     -0.001734
      7.22325      4.54229      2.59979        -0.004045      0.000646     -0.000373
      9.70702      6.89812      0.57224        -0.003158      0.005537      0.005792
      4.11570      8.37568      8.70842         0.009730      0.003129     -0.005306
      5.64795      7.03804      0.42395         0.007286     -0.004033      0.001779
      8.03512      8.43922      8.73862         0.001542     -0.003788     -0.004173
      9.33820      6.86009      6.45427        -0.001823     -0.003615     -0.003626
      2.63317      5.29943      3.96951         0.006075      0.001631     -0.001073
      3.87133      3.84654      1.56789        -0.001345     -0.002451     -0.003730
      6.20515      5.28293      9.83405        -0.006732     -0.001757     -0.005047
      7.53036      3.73458      7.60618        -0.007040     -0.000010     -0.009142
      0.84135      2.08284      5.12699         0.004464     -0.002457      0.000087
      4.34114      8.48721      2.72515         0.010786     -0.003299      0.002619
      1.93204      5.59435     10.23580        -0.001647      0.001605      0.003248
      8.55703      8.37271      2.84839        -0.002445      0.003949      0.005931
 -----------------------------------------------------------------------------------
    total drift:                               -0.015224      0.002429      0.007484
```

The levels, in eV, are:

```
on the mesh  k = 0.0000 0.0000 0.0000  highest filled 3.4974  lowest empty 5.0772
```

The gap is 5.0772 − 3.4974 = 1.5798 eV.

Step 2:

```
point 1
DAV:  46    -0.649144407820E+03    0.13682E-05   -0.61972E-06  3616   0.215E-02
   1 F= -.64914441E+03 E0= -.64914441E+03  d E =-.110438E-89
  in kB     -29.07758   -29.73898  -101.20044     6.13748   -11.09734     6.30712
  largest force 743.3 meV/Å
point 2
DAV:  23    -0.649671204921E+03   -0.14958E-05   -0.18447E-05  4600   0.351E-02
   1 F= -.64967120E+03 E0= -.64967120E+03  d E =-.190129E-29
  in kB     -11.19811    -9.49088   -56.76331     3.56917    -4.16282     8.07584
  largest force 181.3 meV/Å
point 3
DAV:  21    -0.649794231814E+03   -0.58040E-06   -0.64055E-06  3848   0.233E-02
   1 F= -.64979423E+03 E0= -.64979423E+03  d E =-.936214E-16
  in kB      -5.90322    -2.95297   -33.30581     2.30175     0.45655     2.94183
  largest force 62.6 meV/Å
point 4
DAV:  24    -0.649827063867E+03   -0.22179E-05   -0.42493E-06  3704   0.270E-02
   1 F= -.64982706E+03 E0= -.64982706E+03  d E =-.304316E-17
  in kB      -2.28539    -2.05003   -23.50423     0.24753     0.09068    -0.26753
  largest force 61.9 meV/Å
point 5
DAV:  22    -0.649831569629E+03   -0.10330E-05   -0.14516E-05  4128   0.294E-02
   1 F= -.64983157E+03 E0= -.64983157E+03  d E =-.312662E-19
  in kB      -1.38465    -1.85621   -20.43851    -0.29602     0.01295    -0.60712
  largest force 32.1 meV/Å
point 6
DAV:  15    -0.649832662822E+03   -0.22439E-05   -0.15915E-05  4080   0.274E-02
   1 F= -.64983266E+03 E0= -.64983266E+03  d E =-.159876E-17
  in kB      -2.41065    -2.55746   -21.60075    -0.05076     0.03249    -0.11753
  largest force 25.9 meV/Å
point 7
DAV:  17    -0.649832935641E+03   -0.14509E-05   -0.16721E-05  3912   0.268E-02
   1 F= -.64983294E+03 E0= -.64983294E+03  d E =-.494433E-17
  in kB      -2.76527    -2.56794   -22.00273     0.14828     0.03306    -0.00128
  largest force 31.2 meV/Å
point 8
DAV:  14    -0.649833142974E+03   -0.14078E-05   -0.54325E-06  3648   0.189E-02
   1 F= -.64983314E+03 E0= -.64983314E+03  d E =-.454815E-17
  in kB      -2.48066    -2.35914   -21.66470     0.13338    -0.01420    -0.13111
  largest force 58.8 meV/Å
point 9
DAV:  26    -0.649807345693E+03   -0.26406E-06   -0.35939E-06  3672   0.208E-02
   1 F= -.64980735E+03 E0= -.64980735E+03  d E =-.521690E-20
  in kB       0.30296     0.09070   -18.21389    -0.29854    -0.46678    -0.89026
  largest force 198.2 meV/Å
point 10
DAV:  21    -0.649831765146E+03   -0.12390E-05   -0.76049E-06  4072   0.257E-02
   1 F= -.64983177E+03 E0= -.64983177E+03  d E =-.864791E-18
  in kB      -2.06221    -2.23451   -20.98943    -0.03263     0.04459    -0.31969
  largest force 100.4 meV/Å
point 11
DAV:  14    -0.649832973705E+03    0.98800E-06   -0.89225E-06  4536   0.348E-02
   1 F= -.64983297E+03 E0= -.64983297E+03  d E =-.492352E-17
  in kB      -2.17444    -2.13669   -21.37333     0.04078     0.01922    -0.19286
  largest force 77.7 meV/Å
point 12
DAV:  11    -0.649833093025E+03   -0.19706E-05   -0.84903E-06  4632   0.251E-02
   1 F= -.64983309E+03 E0= -.64983309E+03  d E =-.772805E-17
  in kB      -2.34815    -2.29912   -21.60775     0.04968     0.01155    -0.16282
  largest force 59.8 meV/Å
point 13
DAV:   9    -0.649833031504E+03    0.73705E-06   -0.83951E-06  4912   0.391E-02
   1 F= -.64983303E+03 E0= -.64983303E+03  d E =-.584845E-17
  in kB      -2.46987    -2.40881   -21.60457     0.05331     0.03594    -0.16747
  largest force 29.4 meV/Å
point 14
DAV:   9    -0.649833077299E+03    0.19232E-05   -0.85576E-06  4624   0.383E-02
   1 F= -.64983308E+03 E0= -.64983308E+03  d E =-.771189E-17
  in kB      -2.34331    -2.34463   -21.53993     0.01862     0.03485    -0.16958
  largest force 11.7 meV/Å
```

The last point's cell, positions and forces are:

```
  volume of cell :      649.87
      direct lattice vectors                 reciprocal lattice vectors
     7.682651161  0.257717195  0.228462298     0.131659734 -0.041442924 -0.003568429
     2.467870330  7.833035261  0.082744287    -0.003294729  0.129070116 -0.034803720
     1.236670564  2.985514652 10.954754983    -0.002720888 -0.000110607  0.091621863

 POSITION                                       TOTAL-FORCE (eV/Angst)
 -----------------------------------------------------------------------------------
      8.39312      9.71568      6.55444        -0.001179      0.000431      0.000838
      3.58707      2.55050      4.22645         0.000454     -0.001426      0.001005
      3.90585      8.03822      1.01669        -0.000089     -0.000877      0.000080
      6.09276      7.47090      2.43774         0.002665      0.003206      0.000560
      4.95133      3.93249     10.60984        -0.000196      0.000639      0.001678
      6.37736      9.37115      9.64848         0.000234     -0.000802      0.002342
      8.65791      9.17354     11.03640         0.001072      0.000190     -0.001367
      8.65871     10.20848      8.33195        -0.001049      0.000492      0.001613
      7.66072      7.95977      7.31070        -0.001174      0.000266      0.000850
      9.91517      7.64415      8.67253        -0.000045     -0.000538      0.000183
      9.82387      8.69716      5.95284        -0.000707      0.000319      0.001143
      8.70889      6.36413      4.99726         0.000460      0.001792     -0.000419
      3.34890      5.86836      6.00290        -0.000527     -0.000514      0.001672
      3.32246      7.01248      3.46051         0.004366      0.000801      0.004392
      2.22940      4.89802      2.22949         0.002223      0.002882      0.000841
      4.38618      4.24217      3.65371        -0.000322     -0.000625      0.002342
      4.93851      5.43018      1.27133         0.003587     -0.000094      0.001891
      4.74139      6.60650     10.68250         0.001251      0.002111      0.001077
      5.44396      2.67247      1.28655         0.000546     -0.000666      0.001906
      7.59407      6.80712      9.97883        -0.000041      0.000153      0.001297
      6.06246      5.13654      8.34522        -0.001972      0.000003      0.000936
      7.81461      4.00695      9.99652         0.001096     -0.001190      0.002608
      8.82549      5.27658      7.69355        -0.002504     -0.000009     -0.000650
      7.09973      3.55549      6.03265        -0.001376      0.000179      0.001805
      1.30617      2.23589      7.33227        -0.001183     -0.000102     -0.000271
      2.21170      3.56414      4.99380        -0.002239      0.000917     -0.000011
      8.18397      2.15594      3.60804        -0.001197     -0.001203      0.000251
      5.00632      8.79472      4.85804        -0.000693      0.001651     -0.000191
      3.02228      2.27245      2.41385        -0.003557      0.002409      0.000281
      5.97769      6.33605      5.75902        -0.002960      0.000407      0.001335
      3.62707      3.79847      7.92702        -0.003899      0.001310      0.005594
      7.15913      4.68214      2.86364         0.003808      0.001607      0.002032
      9.57789      7.05631      0.74641         0.001870      0.000854     -0.011532
      4.28680      8.38604      9.12428         0.000205     -0.007191     -0.007954
      5.64153      7.07513      0.52097        -0.003274     -0.000680     -0.004452
      8.14224      8.49831      9.20194        -0.000039      0.002244     -0.001618
      9.35219      6.96314      6.84155         0.002826     -0.000572      0.000129
      2.74933      5.29452      4.16902        -0.000093     -0.001558     -0.003818
      3.88486      3.88609      1.68617        -0.001148     -0.003662     -0.003044
      6.29971      5.34619     10.30989        -0.002695      0.000192     -0.002643
      7.53712      3.82923      8.01097         0.003375     -0.000311      0.000148
      0.95681      2.07944      5.34375         0.002740     -0.000003      0.001651
      4.45501      8.48937      2.91718        -0.002300     -0.000788     -0.001859
      2.14945      5.60859     10.77125         0.000932      0.001560      0.004161
      8.55507      8.48973      3.21519         0.002748     -0.003804     -0.006811
 -----------------------------------------------------------------------------------
    total drift:                                0.001408     -0.003549     -0.015589
```

The levels, in eV, are:

```
on the mesh  k = 0.0000 0.0000 0.0000  highest filled 3.3574  lowest empty 4.9784
```

The gap is 4.9784 − 3.3574 = 1.6210 eV.

Step 3:

```
point 1
DAV:  22    -0.648767432928E+03   -0.18877E-05   -0.17261E-05  5376   0.329E-02
   1 F= -.64876743E+03 E0= -.64876743E+03  d E =-.186354E-20
  in kB     -28.85363   -28.87332  -109.02396     6.00005   -11.65129     6.19733
  largest force 725.2 meV/Å
point 2
DAV:  19    -0.649269075770E+03   -0.71366E-06   -0.12671E-05  4128   0.314E-02
   1 F= -.64926908E+03 E0= -.64926908E+03  d E =-.123344E-29
  in kB     -11.72611   -10.40138   -69.02377     3.33510    -4.94254     8.26308
  largest force 168.2 meV/Å
point 3
DAV:  26    -0.649407345193E+03   -0.83424E-06   -0.18386E-06  3288   0.275E-02
   1 F= -.64940735E+03 E0= -.64940735E+03  d E =-.121046E-46
  in kB      -6.44080    -3.59860   -45.75881     2.46532     0.16872     3.43556
  largest force 129.6 meV/Å
point 4
DAV:  21    -0.649451423945E+03   -0.17402E-05   -0.19337E-05  4240   0.283E-02
   1 F= -.64945142E+03 E0= -.64945142E+03  d E =-.248113E-64
  in kB      -1.28688     0.07315   -30.63182     1.18481     1.19679     0.24353
  largest force 98.5 meV/Å
point 5
DAV:  26    -0.649481891585E+03   -0.13741E-05   -0.12818E-05  4176   0.263E-02
   1 F= -.64948189E+03 E0= -.64948189E+03  d E =-.291783E-69
  in kB      -3.10733    -3.45640   -28.22212    -0.14503     0.45474    -0.46179
  largest force 70.9 meV/Å
point 6
DAV:  23    -0.649493063284E+03   -0.13947E-05   -0.17964E-05  3960   0.263E-02
   1 F= -.64949306E+03 E0= -.64949306E+03  d E =-.709622E-64
  in kB      -2.74691    -3.04558   -26.25740    -0.13723    -0.05501    -0.47053
  largest force 46.9 meV/Å
point 7
DAV:  29    -0.649502199950E+03   -0.16953E-05   -0.12068E-05  4136   0.320E-02
   1 F= -.64950220E+03 E0= -.64950220E+03  d E =-.219507E-58
  in kB      -3.42173    -3.42041   -23.11181    -0.06249    -0.31339     0.39278
  largest force 94.5 meV/Å
point 8
DAV:  16    -0.649508420214E+03   -0.14572E-05   -0.15977E-05  3936   0.308E-02
   1 F= -.64950842E+03 E0= -.64950842E+03  d E =-.163277E-61
  in kB      -2.57898    -2.54371   -21.46798    -0.01431     0.05810    -0.07876
  largest force 51.5 meV/Å
point 9
DAV:  20    -0.649513258028E+03   -0.20234E-05   -0.12912E-05  4064   0.281E-02
   1 F= -.64951326E+03 E0= -.64951326E+03  d E =-.126435E-73
  in kB      -2.70415    -3.02947   -19.08311    -0.26180     0.47919    -0.26914
  largest force 90.0 meV/Å
point 10
DAV:  26    -0.649501439990E+03    0.13034E-05   -0.14454E-06  3320   0.291E-02
   1 F= -.64950144E+03 E0= -.64950144E+03  d E =-.225307E-92
  in kB      -2.62765    -4.24670   -15.51119    -0.87103     1.47697    -0.53494
  largest force 192.3 meV/Å
point 11
DAV:  17    -0.649515238166E+03   -0.14194E-05   -0.17233E-05  4224   0.289E-02
   1 F= -.64951524E+03 E0= -.64951524E+03  d E =-.691181E-69
  in kB      -2.08931    -2.26117   -18.22093     0.09300     0.17174    -0.29785
  largest force 73.7 meV/Å
point 12
DAV:  19    -0.649518666345E+03   -0.20012E-05   -0.15263E-05  4032   0.278E-02
   1 F= -.64951867E+03 E0= -.64951867E+03  d E =-.127636E-69
  in kB      -2.48668    -3.05941   -17.56709    -0.30274     0.41254    -0.17394
  largest force 81.5 meV/Å
point 13
DAV:  18    -0.649519699142E+03    0.41080E-07   -0.19637E-05  4032   0.358E-02
   1 F= -.64951970E+03 E0= -.64951970E+03  d E =-.581519E-64
  in kB      -2.73452    -3.21966   -18.44001    -0.21965     0.15702     0.10644
  largest force 48.6 meV/Å
point 14
DAV:  20    -0.649520830685E+03   -0.20271E-05   -0.20224E-05  4088   0.246E-02
   1 F= -.64952083E+03 E0= -.64952083E+03  d E =-.325926E-72
  in kB      -3.46914    -3.84521   -16.33424    -0.44931    -0.29236     0.43473
  largest force 81.8 meV/Å
point 15
DAV:  18    -0.649506784122E+03   -0.11405E-05   -0.13579E-05  4008   0.253E-02
   1 F= -.64950678E+03 E0= -.64950678E+03  d E =-.444976E-80
  in kB      -3.85955    -4.79502   -14.07852    -0.75089     0.36803     0.32447
  largest force 192.7 meV/Å
point 16
DAV:  18    -0.649521143911E+03   -0.15278E-05   -0.16330E-05  4200   0.310E-02
   1 F= -.64952114E+03 E0= -.64952114E+03  d E =-.383360E-78
  in kB      -1.56970    -1.19441   -14.04018     0.70170     0.08476    -0.61778
  largest force 154.4 meV/Å
point 17
DAV:  15    -0.649524002488E+03   -0.81108E-06   -0.17198E-05  3816   0.292E-02
   1 F= -.64952400E+03 E0= -.64952400E+03  d E =-.128620E-73
  in kB      -2.52566    -2.64941   -15.04086    -0.08028     0.32261    -0.27961
  largest force 66.9 meV/Å
point 18
DAV:  13    -0.649523292996E+03   -0.10806E-05   -0.22060E-05  6192   0.435E-02
   1 F= -.64952329E+03 E0= -.64952329E+03  d E =-.554776E-68
  in kB      -2.75032    -2.97740   -16.02217    -0.29731     0.20140    -0.00501
  largest force 70.7 meV/Å
```

The last point's cell, positions and forces are:

```
  volume of cell :      644.86
      direct lattice vectors                 reciprocal lattice vectors
     7.438257186  0.514253596  0.398970048     0.137977126 -0.046541435 -0.005953442
     2.649476459  7.829739501  0.194816831    -0.007219247  0.131013950 -0.034277712
     1.531759335  3.077630693 11.440507149    -0.004688805 -0.000607935  0.088200034

 POSITION                                       TOTAL-FORCE (eV/Angst)
 -----------------------------------------------------------------------------------
      5.84636      2.16530      6.91289         0.005258      0.024186      0.008948
      3.60928      2.65241      4.35184        -0.029079     -0.026565     -0.014450
      4.01591      8.05323      1.36301         0.012271     -0.000088      0.019740
      6.36326      7.64178      2.54981        -0.018522     -0.003905     -0.006120
      5.08952      4.15366     11.19674        -0.001327     -0.003881      0.004097
      6.61400      9.57458     10.35900        -0.006091      0.001488      0.006378
      8.99916      9.35416     11.55565         0.001447     -0.002687     -0.001053
      8.83111     10.44403      8.91655        -0.000106      0.004732      0.000041
      7.76549      8.27517      7.87321        -0.000549     -0.002993     -0.002711
     10.05206      7.79686      9.16321        -0.005465     -0.004748     -0.004480
      9.99673      8.96585      6.55988        -0.003950     -0.002446     -0.002362
      8.77802      6.83528      5.41260        -0.001927     -0.003536      0.005558
      3.55090      5.70459      6.33039        -0.003135      0.002092     -0.014511
      4.04639      6.93198      3.98732        -0.029864     -0.014940     -0.017169
      2.45650      5.17957      2.45726         0.008329     -0.002469      0.004781
      4.50983      4.17954      3.82551         0.005984      0.010644      0.000765
      5.22602      5.45133      1.52415        -0.024261      0.000987     -0.005186
      5.00830      6.90135     11.35516         0.003444     -0.001611      0.016947
      5.41922      2.69213      1.33722        -0.005690      0.008949      0.005509
      7.77880      6.99028     10.49641        -0.003955     -0.002585     -0.002174
      6.06061      5.38516      8.92395        -0.003773     -0.001910      0.003137
      7.93042      4.20965     10.41728        -0.005127      0.001868     -0.019468
      8.66272      5.57021      8.00314        -0.004563     -0.000318     -0.002393
      6.99054      3.80936      6.48916        -0.000678      0.000003     -0.005736
      1.55662      2.29103      7.53567         0.003115      0.001975      0.009130
      2.18932      3.67149      5.03145         0.004410      0.006019      0.001903
      7.97399      2.35634      4.02952         0.012536     -0.002022      0.006366
      5.37070      8.93921      5.10972         0.000003      0.004081      0.007704
      2.93584      2.44323      2.49872         0.006026     -0.003094      0.007987
      6.04439      6.64894      6.41553         0.000249      0.002025      0.014820
      3.58599      4.08821      8.70643         0.013677     -0.001601      0.003368
      7.16000      5.04325      3.55423        -0.004027      0.004508     -0.001503
      9.52141      7.30590      0.87446         0.024243      0.022780     -0.037826
      4.59100      8.46316      9.54651         0.008289     -0.036133     -0.020005
      5.73521      7.15456      0.71122         0.011382      0.002507      0.020258
      8.33753      8.70493      9.75898         0.007951      0.000013      0.012716
      9.40292      7.23227      7.31367         0.002832      0.005325      0.013607
      2.99710      5.37296      4.42914         0.036418      0.060351      0.004897
      3.98482      4.00964      1.85875         0.006755     -0.011249     -0.035948
      6.45815      5.55225     10.85714         0.002243      0.003212      0.007197
      7.50253      4.07242      8.44988        -0.002319     -0.003084      0.021318
      1.10347      2.12267      5.56469        -0.003687      0.002703     -0.005404
      4.72525      8.56251      3.20096        -0.013944     -0.044384     -0.007535
      8.29917      3.32340      0.61490         0.003823     -0.000693     -0.002091
      8.65477      8.67601      3.36115        -0.008647      0.006493      0.000954
 -----------------------------------------------------------------------------------
    total drift:                                0.041501      0.008563     -0.042665
```

The levels, in eV, are:

```
on the mesh  k = 0.0000 0.0000 0.0000  highest filled 3.1459  lowest empty 4.9712
```

The gap is 4.9712 − 3.1459 = 1.8253 eV.

The table follows the longest of each kind of bond that the unstrained crystal has, which are the contacts within 1.2 times an atom's nearest distance and under 1 Å longer than the sum of the covalent radii, or else under 1.1 times that sum, counting only a cation's distances to anions. Together, the steps are:

| strain (%) | stress (GPa) | energy (meV/atom) | volume (Å³/atom) | space group | gap on the mesh (eV) | longest Ag–O (Å) | longest Li–O (Å) | longest Rb–O (Å) | longest Sb–O (Å) | longest Tl–O (Å) |
| --- | --- | --- | --- | --- | --- | --- | --- | --- | --- | --- |
| 0.00 | -0.015 | 0.00 | 14.244 | P1 | 1.623 | 2.489 | 2.118 | 3.357 | 2.052 | 2.946 |
| 4.00 | 1.031 | 1.89 | 14.347 | P1 | 1.580 | 2.517 | 2.111 | 3.218 | 2.057 | 3.165 |
| 8.18 | 1.900 | 7.15 | 14.442 | P1 | 1.621 | 2.579 | 2.091 | 3.512 | 2.061 | 3.506 |
| 12.57 | 1.346 | 14.04 | 14.330 | P1 | 1.825 | 2.582 | 2.047 | 4.004 | 2.054 | 4.298 |

At step 3 the atoms were still moving when the relaxation stopped, with a force of 71 meV/Å, so that row is no relaxed state. In the relaxed steps the other five stresses stay within 0.018 GPa of the unstrained cell's. The first step's rise in stress over its strain is 26.1 GPa, where the elastic tensor, calculated separately, gives 28.2 for a very small one. The work of a step is the mean of stress times volume at its two ends, times its logarithmic strain, summed over the components. Up to step 2 that comes to 7.1 meV per atom, against a rise in energy of 7.2.

The stress was at its highest in the last relaxed step, and the next step did not settle, so that stress, 1.90 GPa at a strain of 8.2%, is only a lower bound on this path's strength.

### The shear on (0 0 1) along [1 0 0]

In Cartesian axes the plane's normal is (0.00, 0.00, 1.00), and the side that it faces slides along (1.00, 0.00, 0.00). Each step adds a strain of 5.3% to the last cell.

Step 1:

```
point 1
DAV:  33    -0.649688924335E+03    0.23364E-06   -0.22468E-05  4048   0.306E-02
   1 F= -.64968892E+03 E0= -.64968892E+03  d E =-.174174-114
  in kB       2.18045    10.59616     5.09681    -3.33526     6.28708   -43.52194
  largest force 514.6 meV/Å
point 2
DAV:  18    -0.649917883128E+03    0.22043E-05   -0.18619E-05  5008   0.366E-02
   1 F= -.64991788E+03 E0= -.64991788E+03  d E =-.129440-104
  in kB      -0.78900    -0.30990     7.09898     0.58753     1.74477   -26.34610
  largest force 78.3 meV/Å
point 3
DAV:  16    -0.649975731346E+03   -0.17132E-05   -0.16653E-05  4448   0.266E-02
   1 F= -.64997573E+03 E0= -.64997573E+03  d E =-.891337E-68
  in kB      -4.72470    -3.99589     0.89961     1.50550     0.17123   -19.28455
  largest force 47.6 meV/Å
point 4
DAV:  20    -0.650005624815E+03   -0.74002E-06   -0.15114E-05  4272   0.322E-02
   1 F= -.65000562E+03 E0= -.65000562E+03  d E =-.408937E-42
  in kB      -3.05008    -2.37205    -1.20193     1.06286    -0.51952   -14.24737
  largest force 47.6 meV/Å
point 5
DAV:  20    -0.650006544891E+03   -0.86996E-06   -0.13885E-05  4288   0.349E-02
   1 F= -.65000654E+03 E0= -.65000654E+03  d E =-.481191E-31
  in kB      -1.43689    -1.70173    -2.19406    -0.21648    -0.70427   -12.09798
  largest force 96.4 meV/Å
point 6
DAV:  18    -0.650009649627E+03    0.15609E-06   -0.14018E-05  4104   0.306E-02
   1 F= -.65000965E+03 E0= -.65000965E+03  d E =-.161170E-28
  in kB      -2.97526    -2.57950    -2.06913     0.43693    -0.01267   -14.04417
  largest force 27.1 meV/Å
point 7
DAV:  17    -0.650011587934E+03   -0.19579E-05   -0.16957E-05  4128   0.294E-02
   1 F= -.65001159E+03 E0= -.65001159E+03  d E =-.109796E-23
  in kB      -2.18669    -2.24911    -2.06350    -0.01286     0.11780   -13.21926
  largest force 50.8 meV/Å
point 8
DAV:  18    -0.650011932658E+03   -0.17948E-05   -0.13770E-05  3888   0.268E-02
   1 F= -.65001193E+03 E0= -.65001193E+03  d E =-.851698E-21
  in kB      -2.34450    -2.39705    -2.30145    -0.02192    -0.09457   -12.27853
  largest force 22.0 meV/Å
point 9
DAV:  15    -0.650012237447E+03    0.23146E-06   -0.14688E-05  4016   0.338E-02
   1 F= -.65001224E+03 E0= -.65001224E+03  d E =-.692957E-21
  in kB      -2.42396    -2.41265    -2.50848     0.00568    -0.12889   -12.43418
  largest force 47.7 meV/Å
point 10
DAV:  13    -0.650012131794E+03   -0.49223E-06   -0.16156E-05  4008   0.327E-02
   1 F= -.65001213E+03 E0= -.65001213E+03  d E =-.165316E-19
  in kB      -2.36772    -2.39312    -2.45126     0.00621    -0.09910   -12.32427
  largest force 26.2 meV/Å
point 11
DAV:  12    -0.650012243290E+03    0.73433E-06   -0.96002E-06  4048   0.269E-02
   1 F= -.65001224E+03 E0= -.65001224E+03  d E =-.589189E-19
  in kB      -2.36531    -2.42376    -2.59046    -0.00895    -0.05405   -12.38736
  largest force 45.9 meV/Å
point 12
DAV:  17    -0.650011983981E+03    0.73793E-06   -0.36179E-06  3536   0.301E-02
   1 F= -.65001198E+03 E0= -.65001198E+03  d E =-.166746E-18
  in kB      -2.43289    -2.49993    -2.82604     0.01417     0.01226   -12.48758
  largest force 27.2 meV/Å
point 13
DAV:   9    -0.650012237563E+03    0.94910E-06   -0.11622E-05  5032   0.490E-02
   1 F= -.65001224E+03 E0= -.65001224E+03  d E =-.431475E-19
  in kB      -2.33370    -2.36182    -2.56002     0.00152    -0.03194   -12.52026
  largest force 21.3 meV/Å
point 14
DAV:  11    -0.650011687652E+03   -0.97335E-06   -0.10755E-05  5032   0.401E-02
   1 F= -.65001169E+03 E0= -.65001169E+03  d E =-.710776E-21
  in kB      -2.46026    -2.26521    -2.04793     0.04431    -0.14976   -12.66900
  largest force 24.2 meV/Å
point 15
DAV:  10    -0.650012335772E+03    0.23751E-06   -0.12474E-05  5736   0.388E-02
   1 F= -.65001234E+03 E0= -.65001234E+03  d E =-.257468E-19
  in kB      -2.40648    -2.34266    -2.34491     0.03487    -0.08275   -12.50061
  largest force 31.7 meV/Å
point 16
DAV:  10    -0.650012289727E+03    0.20989E-05   -0.10611E-05  4968   0.414E-02
   1 F= -.65001229E+03 E0= -.65001229E+03  d E =-.185406E-19
  in kB      -2.36282    -2.34968    -2.30506     0.01767    -0.09144   -12.48890
  largest force 35.4 meV/Å
point 17
DAV:  12    -0.650012127268E+03   -0.17095E-05   -0.13772E-05  5448   0.274E-02
   1 F= -.65001213E+03 E0= -.65001213E+03  d E =-.321882E-19
  in kB      -2.48217    -2.47790    -2.43656     0.03409    -0.10168   -12.48014
  largest force 16.7 meV/Å
```

The last point's cell, positions and forces are:

```
  volume of cell :      647.74
      direct lattice vectors                 reciprocal lattice vectors
     7.888312530  0.124259159 -0.000704253     0.127379464 -0.038737040 -0.006259163
     2.395700830  7.872615441  0.032156333    -0.002016187  0.127785638 -0.036602564
     1.436487976  3.028188038 10.492781566     0.000014728 -0.000394214  0.095415366

 POSITION                                       TOTAL-FORCE (eV/Angst)
 -----------------------------------------------------------------------------------
      8.60269      9.65887      6.01070        -0.001628      0.003977     -0.001822
      3.65964      2.55934      4.03090        -0.001166     -0.002752      0.004322
      3.94479      8.02374      0.79082         0.001387     -0.003046      0.001142
      6.11082      7.49373      2.27873        -0.002215      0.001496      0.000404
      5.26175      3.91287     10.03941        -0.001608     -0.000607      0.000889
      6.62602      9.34933      9.05417        -0.001298     -0.001701      0.000377
      8.90975      9.19917     10.45554        -0.003940     -0.000493      0.000400
      6.48154      2.31845      7.73089        -0.000036     -0.000258      0.000475
      7.90564      7.87662      6.78768        -0.003907      0.000933      0.001022
     10.18075      7.64517      8.13519        -0.001978     -0.000936      0.001398
     10.03194      8.62935      5.43183         0.002064      0.000198     -0.000004
      8.94673      6.23416      4.54642        -0.001204      0.000018      0.002713
      3.42297      5.96120      5.74404         0.002237     -0.001934      0.001412
      3.31236      7.04019      3.20252        -0.002796      0.000384     -0.006352
      2.27158      4.87484      2.02458         0.002108      0.003402      0.000763
      4.44459      4.26517      3.47412         0.000382     -0.002106      0.003639
      5.00634      5.41107      1.12341         0.000076      0.001788      0.000305
      5.03020      6.59468     10.06102         0.002054      0.000663     -0.000755
      5.50844      2.64462      1.18558        -0.000734      0.001403      0.001811
      7.90772      6.78170      9.45676        -0.000877     -0.000216      0.000999
      6.38150      5.09079      7.79027        -0.003544      0.001238      0.001658
      8.09740      3.96265      9.48988         0.000393     -0.000997      0.002158
      9.17828      5.19563      7.25663        -0.000869     -0.000186      0.000618
      7.40558      3.47454      5.53588        -0.002130      0.001523      0.000966
      1.39304      2.28251      7.09432         0.002292      0.000132      0.000179
      2.28819      3.58889      4.78448         0.002056      0.000805      0.001405
      8.46043      2.02250      3.15404         0.002158      0.000746     -0.000921
      5.00152      8.84162      4.62216         0.005132      0.003081      0.002032
      3.08839      2.26241      2.24089         0.001076     -0.000951      0.005240
      6.11191      6.32474      5.26777         0.000387     -0.000567      0.000125
      3.85249      3.77398      7.46662         0.003874      0.004056     -0.001602
      7.34055      4.56140      2.50925         0.000333     -0.004601      0.003494
      9.75670      6.92136      0.46915         0.008389     -0.004240     -0.005053
      4.46303      8.42058      8.64647         0.004064     -0.011936     -0.010981
      5.68805      7.05903      0.36674        -0.011101      0.008580      0.000026
      8.39441      8.48208      8.64994        -0.001444      0.001548      0.000843
      9.61054      6.89070      6.34811        -0.000413     -0.001089      0.000036
      2.79483      5.32036      3.94627         0.004892     -0.000977      0.001387
      3.94790      3.87029      1.51914        -0.002834      0.001493     -0.003407
      6.59576      5.32750      9.75156        -0.005667      0.005004     -0.000104
      7.84116      3.76298      7.50721         0.004284      0.007335      0.000480
      1.03386      2.10124      5.11274        -0.003680      0.003384     -0.001348
      4.45586      8.51819      2.68216         0.000902     -0.005953     -0.003101
      2.32438      5.63241     10.19435         0.000068     -0.002293      0.001660
      8.71152      8.40536      2.80311         0.004460     -0.005351     -0.008927
 -----------------------------------------------------------------------------------
    total drift:                               -0.004783      0.017837     -0.009081
```

The levels, in eV, are:

```
on the mesh  k = 0.0000 0.0000 0.0000  highest filled 3.4086  lowest empty 5.0946
```

The gap is 5.0946 − 3.4086 = 1.6860 eV.

Step 2:

```
point 1
DAV:  24    -0.649279828289E+03    0.10726E-05   -0.16558E-05  4104   0.322E-02
   1 F= -.64927983E+03 E0= -.64927983E+03  d E =-.183339E-71
  in kB       1.61584    11.44732     4.75647    -2.24797     6.16819   -55.29638
  largest force 582.8 meV/Å
point 2
DAV:   5    -0.649538585741E+03   -0.10880E-05   -0.39030E-06  3224   0.300E-02
   1 F= -.64953859E+03 E0= -.64953859E+03  d E =-.313478E-86
  in kB      -2.37219    -0.68403     7.21560     1.48613     1.57592   -36.72056
  largest force 106.6 meV/Å
point 3
DAV:  21    -0.649538580646E+03   -0.99123E-06   -0.17130E-05  5235   0.314E-02
   1 F= -.64953858E+03 E0= -.64953858E+03  d E =-.103649-122
  in kB      -2.21085    -0.53413     7.36511     1.48325     1.57386   -36.71199
  largest force 107.0 meV/Å
point 4
DAV:  17    -0.649615435603E+03   -0.10077E-05   -0.17215E-05  4650   0.385E-02
   1 F= -.64961544E+03 E0= -.64961544E+03  d E =-.437624E-86
  in kB      -3.98711    -3.25735     2.43453     2.12835    -0.26241   -28.72602
  largest force 51.4 meV/Å
point 5
DAV:  17    -0.649663065409E+03   -0.15836E-05   -0.11332E-05  5010   0.238E-02
   1 F= -.64966307E+03 E0= -.64966307E+03  d E =-.469005E-60
  in kB      -3.60490    -2.90047    -0.68319     1.35102    -0.48944   -22.70571
  largest force 50.0 meV/Å
point 6
DAV:  21    -0.649678472524E+03   -0.40913E-06   -0.14378E-05  4230   0.310E-02
   1 F= -.64967847E+03 E0= -.64967847E+03  d E =-.821970E-46
  in kB      -2.14568    -1.82792    -2.60960     0.22378    -0.29215   -17.92556
  largest force 54.1 meV/Å
point 7
DAV:  18    -0.649679556531E+03    0.14070E-05   -0.11162E-05  4350   0.308E-02
   1 F= -.64967956E+03 E0= -.64967956E+03  d E =-.907599E-37
  in kB      -2.21967    -2.33446    -2.46732    -0.11879    -0.09087   -18.22771
  largest force 67.2 meV/Å
point 8
DAV:  21    -0.649674726409E+03   -0.17718E-05   -0.16521E-05  6630   0.262E-02
   1 F= -.64967473E+03 E0= -.64967473E+03  d E =-.580870E-33
  in kB      -1.82989    -2.13439    -1.65308    -0.41996     0.16272   -18.75348
  largest force 113.7 meV/Å
point 9
DAV:  17    -0.649680775993E+03    0.19970E-05   -0.75704E-06  5280   0.279E-02
   1 F= -.64968078E+03 E0= -.64968078E+03  d E =-.198168E-28
  in kB      -2.67705    -2.68560    -2.58515     0.08172    -0.04273   -18.34711
  largest force 25.8 meV/Å
point 10
DAV:  24    -0.649681542429E+03    0.80960E-06   -0.19137E-06  3315   0.197E-02
   1 F= -.64968154E+03 E0= -.64968154E+03  d E =-.708675E-27
  in kB      -2.47237    -2.33904    -2.22867     0.18660    -0.16179   -18.19240
  largest force 31.2 meV/Å
point 11
DAV:  18    -0.649681405865E+03   -0.60195E-06   -0.15824E-05  6690   0.283E-02
   1 F= -.64968141E+03 E0= -.64968141E+03  d E =-.435824E-28
  in kB      -2.30221    -2.20473    -2.26269     0.07206    -0.21743   -17.80175
  largest force 46.3 meV/Å
point 12
DAV:  15    -0.649680589149E+03   -0.10495E-05   -0.10331E-05  4200   0.213E-02
   1 F= -.64968059E+03 E0= -.64968059E+03  d E =-.373964E-28
  in kB      -2.07776    -2.06373    -2.20020    -0.03298    -0.25588   -17.81563
  largest force 55.5 meV/Å
point 13
DAV:  15    -0.649681671582E+03   -0.13462E-05   -0.11408E-05  5025   0.269E-02
   1 F= -.64968167E+03 E0= -.64968167E+03  d E =-.530693E-27
  in kB      -2.37943    -2.44404    -2.48826    -0.00785    -0.12717   -17.94643
  largest force 20.9 meV/Å
point 14
DAV:  12    -0.649681854858E+03   -0.24636E-06   -0.43572E-06  4575   0.229E-02
   1 F= -.64968185E+03 E0= -.64968185E+03  d E =-.921173E-26
  in kB      -2.41306    -2.41630    -2.41356     0.05836    -0.14489   -17.99349
  largest force 8.0 meV/Å
```

The last point's cell, positions and forces are:

```
  volume of cell :      651.75
      direct lattice vectors                 reciprocal lattice vectors
     7.712322543  0.297882876 -0.000369068     0.131285092 -0.042021802 -0.012458847
     2.517882667  7.850565534  0.053419860    -0.004992782  0.129221525 -0.035395244
     2.018675459  3.069130416 10.920080216     0.000028861 -0.000633558  0.091747148

 POSITION                                       TOTAL-FORCE (eV/Angst)
 -----------------------------------------------------------------------------------
      8.91291      9.82691      6.37292        -0.005343      0.001355      0.001944
      3.88494      2.56597      4.07483         0.001482     -0.002387     -0.001478
      4.01996      8.08441      0.95810        -0.000343      0.001157      0.001026
      6.30734      7.53735      2.25196         0.001697      0.000762      0.000471
      5.69560      4.05779     10.45398         0.001347     -0.002346      0.001902
      7.11528      9.48156      9.52511         0.000309     -0.000159      0.001280
      9.48737      9.28394     10.78448         0.001132     -0.000612     -0.001756
      9.30673     10.31320      8.12536        -0.000987     -0.000525     -0.000329
      8.22744      8.05878      7.15564         0.001898      0.000079     -0.000777
     10.57912      7.72909      8.37550         0.001631     -0.000869     -0.001661
     10.30174      8.79282      5.71169        -0.000069      0.000091     -0.003014
      9.11247      6.45869      4.80657         0.002916      0.000271     -0.004432
      3.80318      5.89734      5.89073        -0.002066      0.000707      0.004050
      3.58877      7.07215      3.39996         0.000723      0.004033     -0.001236
      2.42889      4.97883      2.19944        -0.000610     -0.001659     -0.001744
      4.65682      4.25635      3.50465        -0.003071      0.000806      0.001256
      5.10343      5.46436      1.17080         0.002117     -0.000494      0.002467
      5.55480      6.75432     10.56480        -0.000272     -0.000099      0.002564
      5.53128      2.67395      1.11891         0.000995     -0.001212     -0.000663
      8.36011      6.88856      9.77651         0.000388      0.000827     -0.001416
      6.70407      5.24050      8.19418        -0.000541     -0.002053      0.000481
      8.52513      4.07040      9.76421         0.001643     -0.000029     -0.001229
      9.41878      5.34579      7.45070         0.000395     -0.000529     -0.000840
      7.56580      3.65363      5.85237         0.002008     -0.001389     -0.001197
      1.82853      2.25796      7.27681        -0.000082      0.000787     -0.001701
      2.57023      3.59736      4.92464         0.000151     -0.002874      0.000171
      8.44479      2.23641      3.38802         0.001954     -0.001299     -0.001219
      5.37854      8.83737      4.71066        -0.003833      0.000461      0.001186
      3.14988      2.33948      2.30208         0.001044     -0.000869     -0.000974
      6.42705      6.45493      5.67324         0.001062      0.005108      0.001756
      4.21077      3.87060      7.83647         0.000764     -0.001997      0.005587
      7.38695      4.76569      2.68508         0.000775      0.000722      0.002382
      9.67568      7.12298      0.50877        -0.000558     -0.002256     -0.005384
      4.97087      8.47928      9.01944         0.000989     -0.000306     -0.002510
      5.72495      7.11979      0.38087         0.000457      0.000608      0.000128
      8.84785      8.59502      9.00324        -0.001276      0.001988     -0.000909
      9.88218      7.04780      6.60017        -0.002816     -0.000698     -0.004547
      3.07632      5.33477      4.10715        -0.004431     -0.003066      0.003152
      4.03386      3.93351      1.57303         0.001304      0.001720      0.006372
      7.06226      5.44468     10.13658        -0.000613     -0.001874     -0.001459
      8.13293      3.90621      7.79851        -0.002485     -0.000248     -0.001566
      1.33609      2.11635      5.31369        -0.000626      0.000323     -0.001998
      4.69987      8.54814      2.81079         0.001340      0.006491      0.004442
      2.95150      5.70966     10.73367        -0.000504      0.000990      0.000264
      8.86847      8.57155      3.08645         0.000007      0.000561      0.001156
 -----------------------------------------------------------------------------------
    total drift:                               -0.000526     -0.001481     -0.008131
```

The levels, in eV, are:

```
on the mesh  k = 0.0000 0.0000 0.0000  highest filled 3.2243  lowest empty 5.0182
```

The gap is 5.0182 − 3.2243 = 1.7939 eV.

Step 3:

```
point 1
DAV:  26    -0.648830619922E+03   -0.18282E-05   -0.18657E-05  5688   0.308E-02
   1 F= -.64883062E+03 E0= -.64883062E+03  d E =-.412779E-14
  in kB       2.33618    12.25499     4.03170    -1.10639     5.49800   -60.32502
  largest force 650.9 meV/Å
point 2
DAV:  21    -0.649129040136E+03    0.19536E-05   -0.11007E-05  4304   0.264E-02
   1 F= -.64912904E+03 E0= -.64912904E+03  d E =-.531021E-14
  in kB      -2.46853    -0.77049     6.68796     1.99627     0.62340   -39.08740
  largest force 126.9 meV/Å
point 3
DAV:  22    -0.649220450436E+03   -0.11561E-05   -0.89682E-06  3880   0.271E-02
   1 F= -.64922045E+03 E0= -.64922045E+03  d E =-.266272-105
  in kB      -4.16435    -3.13396     2.14086     2.28030    -0.53913   -29.70476
  largest force 79.6 meV/Å
point 4
DAV:  26    -0.649279272344E+03    0.11952E-05   -0.13995E-05  4104   0.335E-02
   1 F= -.64927927E+03 E0= -.64927927E+03  d E =-.141200E-90
  in kB      -4.51228    -3.53811    -1.11719     1.48705    -0.35264   -22.99736
  largest force 60.8 meV/Å
point 5
DAV:  24    -0.649298785308E+03    0.22126E-05   -0.13179E-05  4224   0.294E-02
   1 F= -.64929879E+03 E0= -.64929879E+03  d E =-.158608E-92
  in kB      -2.50052    -3.14686    -4.26162     0.29450    -0.87259   -18.51030
  largest force 123.7 meV/Å
point 6
DAV:  24    -0.649298773499E+03   -0.18123E-05   -0.16332E-05  5488   0.277E-02
   1 F= -.64929877E+03 E0= -.64929877E+03  d E =-.162240E-19
  in kB      -2.45319    -3.07821    -4.07178     0.34266    -0.85061   -18.49980
  largest force 120.3 meV/Å
point 7
DAV:  28    -0.649330118710E+03   -0.44434E-06   -0.11909E-05  3936   0.272E-02
   1 F= -.64933012E+03 E0= -.64933012E+03  d E =-.113077E-11
  in kB      -3.01449    -2.80423    -1.99771     0.76695    -0.01668   -18.40956
  largest force 54.1 meV/Å
point 8
DAV:  26    -0.649356451070E+03   -0.21256E-05   -0.19222E-05  4680   0.266E-02
   1 F= -.64935645E+03 E0= -.64935645E+03  d E =-.168511E-11
  in kB      -3.65695    -2.83997    -1.45814     0.70944     0.43468   -16.62939
  largest force 53.7 meV/Å
point 9
DAV:  24    -0.649383881967E+03   -0.20699E-05   -0.21228E-05  4448   0.277E-02
   1 F= -.64938388E+03 E0= -.64938388E+03  d E =-.147823E-23
  in kB      -3.32928    -2.80445    -1.45048     0.11609     0.57640   -13.41958
  largest force 109.8 meV/Å
point 10
DAV:  24    -0.649404566217E+03   -0.17507E-05   -0.17132E-05  4296   0.381E-02
   1 F= -.64940457E+03 E0= -.64940457E+03  d E =-.297245E-35
  in kB      -2.80795    -3.31084    -2.52944    -0.45933     0.46849    -9.85996
  largest force 135.2 meV/Å
point 11
DAV:  20    -0.649416712045E+03   -0.20030E-05   -0.16319E-05  4176   0.276E-02
   1 F= -.64941671E+03 E0= -.64941671E+03  d E =-.168205E-38
  in kB      -2.00184    -3.93135    -3.15546    -1.09400     0.10755    -6.75037
  largest force 168.8 meV/Å
point 12
DAV:  20    -0.649420625416E+03   -0.13193E-05   -0.15736E-05  4104   0.267E-02
   1 F= -.64942063E+03 E0= -.64942063E+03  d E =-.203436E-34
  in kB      -1.87880    -3.22434    -3.62641    -0.76805    -0.12197    -4.94475
  largest force 102.6 meV/Å
point 13
DAV:  20    -0.649416114834E+03   -0.20119E-05   -0.18185E-05  4080   0.239E-02
   1 F= -.64941611E+03 E0= -.64941611E+03  d E =-.210400E-28
  in kB      -1.54378    -0.18083    -2.73028     1.23101    -1.25207    -6.75111
  largest force 282.4 meV/Å
point 14
DAV:  21    -0.649425371266E+03   -0.52262E-06   -0.17534E-05  3984   0.278E-02
   1 F= -.64942537E+03 E0= -.64942537E+03  d E =-.919519E-20
  in kB      -1.79573    -2.52326    -3.05710    -0.57251    -0.10976    -5.39001
  largest force 38.3 meV/Å
point 15
DAV:  18    -0.649427329295E+03   -0.10138E-05   -0.16682E-05  5856   0.277E-02
   1 F= -.64942733E+03 E0= -.64942733E+03  d E =-.976641E-19
  in kB      -2.28183    -2.23839    -2.76616    -0.23417     0.11188    -6.32102
  largest force 46.3 meV/Å
point 16
DAV:  14    -0.649428381487E+03   -0.17369E-05   -0.17212E-05  4088   0.243E-02
   1 F= -.64942838E+03 E0= -.64942838E+03  d E =-.310786E-17
  in kB      -2.77118    -2.90429    -2.59668     0.04381     0.12937    -6.84443
  largest force 34.4 meV/Å
point 17
DAV:  20    -0.649426613824E+03   -0.71972E-06   -0.10914E-05  4280   0.300E-02
   1 F= -.64942661E+03 E0= -.64942661E+03  d E =-.143009E-16
  in kB      -2.79289    -3.15568    -2.18518     0.07646     0.02854    -7.35646
  largest force 110.4 meV/Å
point 18
DAV:  18    -0.649428658663E+03   -0.12375E-05   -0.12256E-05  3888   0.201E-02
   1 F= -.64942866E+03 E0= -.64942866E+03  d E =-.548658E-17
  in kB      -2.26772    -2.28194    -2.34499     0.08855    -0.10763    -6.91830
  largest force 57.6 meV/Å
point 19
DAV:  14    -0.649428630153E+03   -0.21317E-05   -0.17125E-05  3872   0.267E-02
   1 F= -.64942863E+03 E0= -.64942863E+03  d E =-.753266E-17
  in kB      -2.06206    -2.00608    -2.27720     0.01225    -0.21585    -7.08951
  largest force 115.1 meV/Å
```

The last point's cell, positions and forces are:

```
  volume of cell :      639.39
      direct lattice vectors                 reciprocal lattice vectors
     7.359404303  0.627264640  0.000596786     0.140053911 -0.048946420 -0.018424214
     2.741025678  7.816530056  0.070570366    -0.011264049  0.132187871 -0.033660328
     2.610629197  3.146936423 11.484753707     0.000061937 -0.000809711  0.087279749

 POSITION                                       TOTAL-FORCE (eV/Angst)
 -----------------------------------------------------------------------------------
      6.37313      2.32715      6.71055         0.000322      0.002181     -0.004528
      3.98649      2.67876      4.14414        -0.004662     -0.008178     -0.002187
      4.19048      8.06385      1.24221        -0.004032     -0.005954     -0.005279
      6.66288      7.68186      2.16611         0.002884     -0.005457     -0.002317
      6.09120      4.27383     11.05889         0.001081      0.000906     -0.000721
      7.58726      9.67690     10.19720        -0.004588      0.000423      0.001122
     10.09998      9.45247     11.11860         0.003671      0.002760      0.001813
      6.89037      2.75053      8.48328        -0.002047     -0.001626      0.000014
      8.46108      8.41093      7.59758        -0.002684      0.002722     -0.002528
     10.87005      7.90435      8.64546         0.001643     -0.003621      0.001179
     10.57673      9.09721      6.11127         0.001423      0.000509      0.001521
      9.24492      7.01020      5.03141        -0.006426     -0.003677     -0.003537
      4.17500      5.67323      6.16702         0.010302     -0.003321     -0.008330
      4.55842      6.92304      3.82593        -0.006480     -0.021975      0.007561
      2.75010      5.26216      2.38855        -0.001209      0.001765     -0.001744
      4.87698      4.17051      3.56663         0.006083      0.005810      0.000569
      5.46111      5.44583      1.25670         0.006417     -0.006953      0.006944
      6.08942      7.05052     11.25433        -0.004209     -0.001879     -0.001371
      5.51359      2.69229      0.99501        -0.003062     -0.001352     -0.001175
      8.76976      7.07315     10.17341         0.000400      0.000115      0.003079
      6.83293      5.52432      8.74609        -0.002280     -0.002551     -0.000787
      8.82688      4.29419     10.03006         0.001469     -0.003805     -0.000953
      9.30180      5.70101      7.58293        -0.004949     -0.004590      0.001386
      7.49821      3.96062      6.21509        -0.002749      0.000472     -0.006762
      2.27432      2.30438      7.46541         0.002937     -0.004320      0.001644
      2.63525      3.71523      4.91934         0.002679      0.002769     -0.002697
      8.23111      2.49541      3.67419        -0.003420     -0.001937      0.001108
      5.90990      8.95851      4.82525         0.003869     -0.007298      0.001501
      3.15419      2.49525      2.35779         0.001831     -0.002234     -0.002084
      6.58086      6.82818      6.33029         0.004476     -0.007781     -0.016305
      4.31585      4.25088      8.77579        -0.002078     -0.007894     -0.007867
      7.41404      5.24165      3.38873         0.009942      0.008617      0.023787
      9.58477      7.37959      0.32746         0.059600      0.093023      0.032223
      5.50612      8.51892      9.38106        -0.043241     -0.004900      0.016160
      5.83507      7.18104      0.42012        -0.003155      0.012053     -0.001982
      9.23204      8.81268      9.41129        -0.002419     -0.010021     -0.002276
     10.02646      7.35762      6.87457        -0.006489      0.003227     -0.007583
      3.46885      5.40303      4.31221        -0.010522     -0.006363      0.006740
      4.17744      4.04928      1.65505        -0.016425     -0.014254     -0.005450
      7.43667      5.65838     10.62086         0.006572      0.005250     -0.000027
      8.19884      4.19269      8.11767         0.002532      0.003529     -0.000537
      1.62242      2.15738      5.54414        -0.003975     -0.000910     -0.003564
      5.09251      8.58721      2.98384         0.004835      0.009838     -0.009894
      8.15495      3.57225      0.36476         0.004045     -0.008206     -0.005437
      8.95991      8.78395      2.95113         0.002086     -0.004912     -0.000429
 -----------------------------------------------------------------------------------
    total drift:                               -0.001587      0.112952      0.077801
```

The levels, in eV, are:

```
on the mesh  k = -0.3333 0.3333 0.0000  highest filled 3.0846  lowest empty 5.9946
on the mesh  k = 0.0000 0.0000 0.0000  highest filled 3.0413  lowest empty 5.0455
```

The gap is 5.0455 − 3.0846 = 1.9609 eV.

The table follows the longest of each kind of bond that the unstrained crystal has, which are the contacts within 1.2 times an atom's nearest distance and under 1 Å longer than the sum of the covalent radii, or else under 1.1 times that sum, counting only a cation's distances to anions. Together, the steps are:

| strain (%) | stress (GPa) | energy (meV/atom) | volume (Å³/atom) | space group | gap on the mesh (eV) | longest Ag–O (Å) | longest Li–O (Å) | longest Rb–O (Å) | longest Sb–O (Å) | longest Tl–O (Å) |
| --- | --- | --- | --- | --- | --- | --- | --- | --- | --- | --- |
| 0.00 | -0.001 | 0.00 | 14.244 | P1 | 1.623 | 2.489 | 2.118 | 3.357 | 2.052 | 2.946 |
| 5.23 | 1.248 | 3.17 | 14.394 | P1 | 1.686 | 2.505 | 2.117 | 3.217 | 2.055 | 3.164 |
| 10.54 | 1.799 | 10.51 | 14.483 | P1 | 1.794 | 2.546 | 2.098 | 3.590 | 2.055 | 3.573 |
| 15.57 | 0.709 | 16.14 | 14.209 | P1 | 1.961 | 2.597 | 2.044 | 4.252 | 2.058 | 4.624 |

At step 3 the atoms were still moving when the relaxation stopped, with a force of 115 meV/Å, so that row is no relaxed state. In the relaxed steps the other five stresses stay within 0.017 GPa of the unstrained cell's. The first step's rise in stress over its strain is 23.9 GPa, where the elastic tensor, calculated separately, gives 30.4 for a very small one. The work of a step is the mean of stress times volume at its two ends, times its logarithmic strain, summed over the components. Up to step 2 that comes to 10.0 meV per atom, against a rise in energy of 10.5.

The stress was at its highest in the last relaxed step, and the next step did not settle, so that stress, 1.80 GPa at a strain of 10.5%, is only a lower bound on this path's strength.

### All the loads

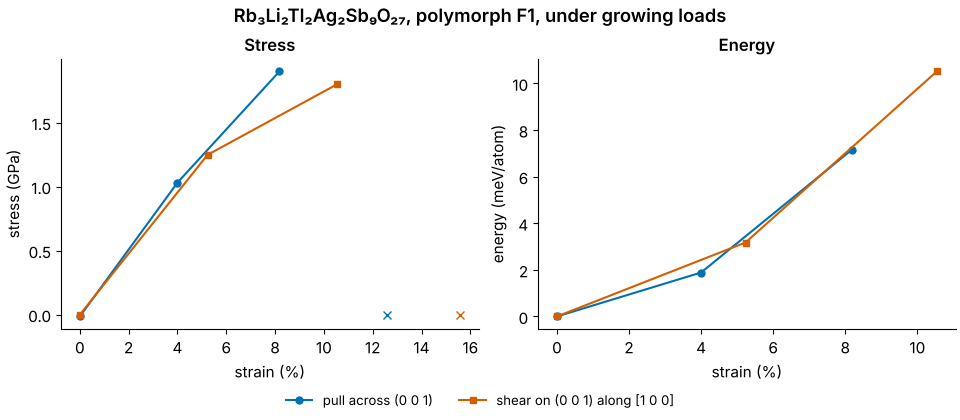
The stress (left) and the energy (right) of polymorph F1 along each load, with the other strains and the atoms relaxed at every step. A curve that ends without a peak gives only a lower bound on its strength. A cross at zero stress marks the strain of a further step, which isn't drawn since its atoms didn't settle.

In the pull across (0 0 1), the atoms were still moving when the last step stopped, with a force of 71 meV/Å. By then one Rb–O contact had come from 3.60 Å at rest to a bond's 3.22, so the structure may have been changing into another. In the shear on (0 0 1) along [1 0 0], the atoms were still moving when the last step stopped, with a force of 115 meV/Å. By then one Tl–O contact had come from 3.77 Å at rest to a bond's 2.85, so the structure may have been changing into another. These strengths are for a perfect crystal at 0 K, with its symmetry kept, and along these loads alone. The weakest direction may be another, and vibrations and flaws would lower them all. Their ranges come from the steps' size alone, and leave out the k-mesh and the functional's error.

## Vibrations at the zone centre, in DFT: polymorph F1 of Rb3Li2Tl2Ag2Sb9O27

Polymorph F1 of Rb3Li2Tl2Ag2Sb9O27 has several orderings, and each that is calculated stands for those nearest to it. At 300 K, ordering F1-1 (P1) stands for 78% and ordering F1-12 (P1) stands for 22% of the polymorph.

### Ordering F1-1 (P1)

#### The relaxed cell

Frequencies are curvatures of the energy at its minimum, and a low one moves a lot with a small error in the structure. So the cell and the atoms were relaxed again with the settings that give the forces: r²SCAN+rVV10 in our DFT code, with projector-augmented waves up to 500 eV and a mesh of 4×4×3 k-points through Γ. All the runs here are without spin polarisation or spin–orbit coupling. Our DFT code's steps follow, between which the energy can also shift slightly as the basis follows the cell. The aim was forces under 0.004 eV/Å and stresses under 0.01 GPa.

| Step | Energy above the lowest (meV/atom) | Largest force component (eV/Å) | Pressure (GPa) |
| --- | --- | --- | --- |
| 1 | 0.141 | 0.0661 | -0.622 |
| 2 | 0.032 | 0.0445 | 0.174 |
| 3 | 0.013 | 0.0316 | 0.035 |
| 4 | 0.000 | 0.0049 | -0.002 |
| 5 | 0.000 | 0.0013 | 0.000 |

The volume went from 14.246 to 14.192 Å³ per atom. The total energy at rest is -2714.8871 eV per atom, which compares only with runs of the same build and settings. The space group is P1 and the point group 1. The gap on this mesh is 1.66 eV. The primitive cell that it returned, averaged over that symmetry, has these vectors, as rows in Å. They fix the Cartesian axes x, y and z of every tensor below:

```
 8.0313   0.0014   0.0002
 2.3163   7.8851   0.0008
 0.8792   2.9842  10.0853
```

| Atom | Fractional coordinates in the primitive cell |
| --- | --- |
| Li1 | 0.68911 0.99515 0.56132 |
| Li2 | 0.33232 0.17545 0.39380 |
| O1 | 0.19607 0.98699 0.06183 |
| O2 | 0.46820 0.86279 0.22475 |
| O3 | 0.46652 0.11620 0.95909 |
| O4 | 0.43178 0.84780 0.85282 |
| O5 | 0.70838 0.77602 0.00332 |
| O6 | 0.68937 0.99983 0.73492 |
| O7 | 0.66508 0.74024 0.63734 |
| O8 | 0.94317 0.66315 0.78217 |
| O9 | 0.90952 0.88407 0.51197 |
| O10 | 0.87338 0.61140 0.42361 |
| O11 | 0.16238 0.54969 0.55414 |
| O12 | 0.13241 0.77465 0.29853 |
| O13 | 0.09271 0.54025 0.18229 |
| O14 | 0.37091 0.41109 0.33971 |
| O15 | 0.41970 0.63939 0.10660 |
| O16 | 0.32904 0.45842 0.94990 |
| O17 | 0.58609 0.28555 0.12240 |
| O18 | 0.68467 0.50536 0.90520 |
| O19 | 0.57164 0.34923 0.73578 |
| O20 | 0.81474 0.14650 0.91258 |
| O21 | 0.91940 0.38213 0.69516 |
| O22 | 0.77782 0.22440 0.51933 |
| O23 | 0.03829 0.03353 0.68394 |
| O24 | 0.11616 0.28229 0.45605 |
| O25 | 0.98465 0.12359 0.29081 |
| O26 | 0.25845 0.95352 0.44670 |
| O27 | 0.29270 0.19949 0.21479 |
| Rb1 | 0.49435 0.60584 0.49371 |
| Rb2 | 0.29517 0.20339 0.71369 |
| Rb3 | 0.74940 0.47101 0.23644 |
| Ag1 | 0.97940 0.84420 0.03915 |
| Ag2 | 0.19140 0.74932 0.82091 |
| Sb1 | 0.45099 0.87489 0.03384 |
| Sb2 | 0.68603 0.75121 0.82296 |
| Sb3 | 0.91648 0.63021 0.60366 |
| Sb4 | 0.12277 0.53148 0.37403 |
| Sb5 | 0.34330 0.42940 0.14448 |
| Sb6 | 0.57429 0.31042 0.93016 |
| Sb7 | 0.80496 0.19124 0.71573 |
| Sb8 | 0.01648 0.08001 0.48670 |
| Sb9 | 0.22054 0.98160 0.25165 |
| Tl1 | 0.01235 0.34292 0.96915 |
| Tl2 | 0.76680 0.95353 0.25088 |

#### Displaced cells and force constants

Each atom that symmetry doesn't relate to an earlier one was moved by 0.015 Å, in as many directions as its site's symmetry needs, and in both senses unless symmetry turns one into the other. That takes 270 cells, where there would be 270 without symmetry. Our DFT code returned these energies in eV (at zero smearing) and forces along x, y and z in eV/Å, with the shifts in Å:

```
at rest; energy -122169.918498
Li1 0.00010 -0.00050 -0.00011
Li2 0.00046 -0.00008 -0.00047
O1 0.00028 0.00015 0.00041
O2 -0.00017 0.00011 0.00000
O3 -0.00014 0.00017 0.00009
O4 0.00045 -0.00010 -0.00022
O5 0.00002 -0.00012 -0.00003
O6 -0.00018 0.00048 0.00036
O7 0.00013 -0.00043 -0.00034
O8 -0.00003 -0.00012 -0.00014
O9 0.00046 0.00027 -0.00010
O10 -0.00001 -0.00028 -0.00009
O11 -0.00016 -0.00002 0.00045
O12 0.00008 -0.00017 -0.00047
O13 0.00022 0.00023 0.00024
O14 -0.00029 0.00010 0.00048
O15 0.00039 0.00028 0.00030
O16 -0.00001 -0.00015 -0.00013
O17 -0.00042 -0.00015 -0.00042
O18 0.00016 0.00016 0.00017
O19 -0.00025 0.00017 -0.00019
O20 -0.00007 0.00005 -0.00035
O21 0.00011 -0.00013 -0.00032
O22 0.00040 0.00001 -0.00018
O23 0.00060 -0.00043 -0.00023
O24 -0.00059 0.00004 0.00047
O25 -0.00016 0.00022 0.00039
O26 0.00031 0.00003 0.00050
O27 -0.00020 -0.00095 -0.00051
Rb1 -0.00008 -0.00019 -0.00023
Rb2 0.00008 -0.00003 0.00060
Rb3 -0.00011 -0.00008 0.00010
Ag1 -0.00011 0.00007 -0.00010
Ag2 -0.00004 0.00033 -0.00005
Sb1 -0.00102 0.00032 -0.00125
Sb2 -0.00115 0.00027 -0.00092
Sb3 -0.00049 0.00027 0.00045
Sb4 0.00108 -0.00018 0.00012
Sb5 0.00079 -0.00021 0.00066
Sb6 0.00087 -0.00016 0.00069
Sb7 0.00001 0.00022 0.00014
Sb8 -0.00088 0.00007 0.00036
Sb9 -0.00040 0.00050 -0.00063
Tl1 0.00026 -0.00004 0.00080
Tl2 -0.00031 0.00004 -0.00032

Li1 moved by 0.01500 0.00000 0.00000; energy -122169.917896
Li1 -0.08086 0.02037 0.00875
Li2 0.00641 -0.00259 0.00445
O1 -0.00021 0.00050 0.00081
O2 0.00000 -0.00003 -0.00037
O3 0.00034 0.00034 0.00017
O4 0.00069 0.00027 0.00165
O5 0.00058 -0.00026 -0.00022
O6 0.00946 0.00386 0.00318
O7 0.01245 -0.00097 -0.00110
O8 0.00295 0.00058 -0.00179
O9 0.03835 -0.01756 -0.00961
O10 0.00089 0.00064 0.00054
O11 -0.00203 0.00265 0.00110
O12 -0.00059 0.00032 0.00029
O13 -0.00047 0.00049 0.00019
O14 -0.00185 0.00197 -0.00083
O15 0.00042 0.00025 0.00038
O16 -0.00003 -0.00026 -0.00022
O17 -0.00020 -0.00037 -0.00046
O18 0.00024 -0.00058 0.00092
O19 0.00084 -0.00055 -0.00104
O20 0.00044 -0.00002 -0.00050
O21 -0.00075 -0.00277 -0.00065
O22 0.00297 -0.00669 -0.00166
O23 -0.00240 -0.00142 -0.00331
O24 -0.00362 -0.00011 0.00079
O25 -0.00245 0.00137 0.00289
O26 -0.00602 -0.00004 -0.00013
O27 -0.00122 -0.00123 -0.00121
Rb1 0.00041 0.00150 0.00007
Rb2 0.00269 -0.00282 -0.00115
Rb3 -0.00044 0.00030 -0.00061
Ag1 -0.00001 -0.00010 -0.00015
Ag2 0.00112 -0.00006 0.00062
Sb1 -0.00143 -0.00014 -0.00219
Sb2 -0.00884 0.00100 -0.00818
Sb3 -0.00876 -0.01272 0.00615
Sb4 0.00330 -0.00208 -0.00197
Sb5 0.00106 -0.00015 0.00201
Sb6 0.00075 0.00031 0.00111
Sb7 0.00132 0.01142 0.01470
Sb8 0.03475 0.00576 -0.01154
Sb9 0.00245 0.00021 -0.00012
Tl1 0.00036 -0.00023 0.00096
Tl2 -0.00306 -0.00036 -0.00275

Li1 moved by -0.01500 0.00000 0.00000; energy -122169.917908
Li1 0.07798 -0.01958 -0.00736
Li2 -0.00555 0.00249 -0.00547
O1 0.00076 -0.00019 0.00001
O2 -0.00035 0.00027 0.00039
O3 -0.00064 0.00000 0.00001
O4 0.00017 -0.00046 -0.00210
O5 -0.00055 0.00001 0.00019
O6 -0.00990 -0.00303 -0.00282
O7 -0.01224 -0.00013 0.00054
O8 -0.00297 -0.00083 0.00149
O9 -0.03501 0.01616 0.00845
O10 -0.00089 -0.00120 -0.00071
O11 0.00172 -0.00271 -0.00019
O12 0.00077 -0.00065 -0.00124
O13 0.00091 -0.00003 0.00030
O14 0.00127 -0.00179 0.00180
O15 0.00036 0.00031 0.00021
O16 0.00002 -0.00004 -0.00004
O17 -0.00064 0.00006 -0.00038
O18 0.00006 0.00089 -0.00056
O19 -0.00135 0.00090 0.00067
O20 -0.00056 0.00013 -0.00018
O21 0.00099 0.00249 0.00001
O22 -0.00184 0.00687 0.00124
O23 0.00362 0.00053 0.00284
O24 0.00246 0.00015 0.00016
O25 0.00215 -0.00094 -0.00209
O26 0.00673 0.00011 0.00118
O27 0.00082 -0.00068 0.00020
Rb1 -0.00057 -0.00191 -0.00054
Rb2 -0.00253 0.00280 0.00238
Rb3 0.00021 -0.00046 0.00081
Ag1 -0.00022 0.00025 -0.00005
Ag2 -0.00121 0.00070 -0.00071
Sb1 -0.00058 0.00079 -0.00033
Sb2 0.00665 -0.00038 0.00615
Sb3 0.00764 0.01332 -0.00527
Sb4 -0.00115 0.00175 0.00221
Sb5 0.00054 -0.00028 -0.00071
Sb6 0.00101 -0.00063 0.00025
Sb7 -0.00146 -0.01090 -0.01433
Sb8 -0.03595 -0.00549 0.01199
Sb9 -0.00326 0.00076 -0.00120
Tl1 0.00014 0.00014 0.00064
Tl2 0.00242 0.00044 0.00214

Li1 moved by 0.00423 0.01439 0.00000; energy -122169.918089
Li1 -0.00351 -0.05524 -0.01855
Li2 -0.00049 -0.00211 -0.00096
O1 0.00032 0.00026 0.00043
O2 -0.00019 -0.00001 -0.00064
O3 0.00020 0.00053 -0.00074
O4 0.00053 0.00167 0.00112
O5 0.00015 0.00009 -0.00156
O6 0.00615 0.01702 0.01371
O7 0.00427 0.00294 0.00524
O8 0.00342 0.00076 0.00341
O9 -0.00637 0.01961 0.00125
O10 0.00147 -0.00281 -0.00182
O11 0.00042 -0.00130 0.00021
O12 0.00053 -0.00068 -0.00067
O13 0.00082 -0.00032 0.00077
O14 0.00097 -0.00127 0.00239
O15 0.00021 -0.00030 0.00083
O16 0.00021 -0.00065 -0.00016
O17 -0.00080 0.00029 0.00036
O18 -0.00088 -0.00258 0.00269
O19 -0.00018 -0.00226 -0.00322
O20 -0.00043 -0.00047 -0.00158
O21 -0.00156 -0.00588 -0.00015
O22 -0.00638 0.00373 -0.00106
O23 -0.00300 0.00292 -0.00211
O24 -0.00311 -0.00142 0.00165
O25 -0.00114 0.00281 0.00094
O26 -0.00021 0.00093 -0.00045
O27 -0.00008 -0.00035 -0.00049
Rb1 0.00137 0.00346 0.00029
Rb2 -0.00173 0.00034 0.00164
Rb3 0.00017 0.00074 -0.00128
Ag1 0.00009 -0.00002 0.00004
Ag2 -0.00013 -0.00036 0.00009
Sb1 -0.00170 0.00015 -0.00094
Sb2 -0.00402 -0.00856 -0.02095
Sb3 -0.01722 0.02395 -0.00140
Sb4 -0.00083 0.00405 0.00000
Sb5 0.00061 -0.00071 -0.00129
Sb6 0.00204 0.00201 0.00257
Sb7 0.01363 0.01562 0.02252
Sb8 0.01680 -0.01560 -0.00567
Sb9 0.00023 -0.00047 0.00073
Tl1 0.00001 0.00057 0.00050
Tl2 -0.00067 -0.00112 0.00230

Li1 moved by -0.00423 -0.01439 0.00000; energy -122169.918101
Li1 0.00297 0.05480 0.01744
Li2 0.00144 0.00194 0.00006
O1 0.00023 0.00004 0.00038
O2 -0.00016 0.00023 0.00065
O3 -0.00049 -0.00018 0.00091
O4 0.00036 -0.00187 -0.00156
O5 -0.00011 -0.00035 0.00152
O6 -0.00659 -0.01621 -0.01293
O7 -0.00446 -0.00527 -0.00532
O8 -0.00350 -0.00101 -0.00370
O9 0.00732 -0.01896 -0.00148
O10 -0.00151 0.00225 0.00166
O11 -0.00073 0.00124 0.00069
O12 -0.00036 0.00034 -0.00028
O13 -0.00038 0.00078 -0.00028
O14 -0.00153 0.00146 -0.00142
O15 0.00057 0.00085 -0.00023
O16 -0.00022 0.00035 -0.00011
O17 -0.00003 -0.00060 -0.00120
O18 0.00119 0.00290 -0.00235
O19 -0.00032 0.00259 0.00281
O20 0.00030 0.00058 0.00089
O21 0.00179 0.00562 -0.00050
O22 0.00792 -0.00267 0.00057
O23 0.00419 -0.00375 0.00163
O24 0.00192 0.00149 -0.00072
O25 0.00082 -0.00237 -0.00015
O26 0.00083 -0.00089 0.00144
O27 -0.00031 -0.00154 -0.00055
Rb1 -0.00155 -0.00385 -0.00075
Rb2 0.00189 -0.00042 -0.00043
Rb3 -0.00040 -0.00091 0.00146
Ag1 -0.00032 0.00016 -0.00023
Ag2 0.00004 0.00102 -0.00019
Sb1 -0.00033 0.00050 -0.00158
Sb2 0.00177 0.00924 0.01911
Sb3 0.01649 -0.02368 0.00239
Sb4 0.00300 -0.00440 0.00024
Sb5 0.00098 0.00028 0.00260
Sb6 -0.00030 -0.00235 -0.00117
Sb7 -0.01339 -0.01505 -0.02195
Sb8 -0.01858 0.01560 0.00641
Sb9 -0.00103 0.00146 -0.00198
Tl1 0.00051 -0.00066 0.00110
Tl2 0.00005 0.00122 -0.00292

Li1 moved by 0.00125 0.00424 0.01433; energy -122169.917680
Li1 0.00635 -0.03777 -0.10435
Li2 0.00434 -0.00216 0.00040
O1 0.00089 -0.00010 -0.00116
O2 -0.00047 -0.00024 -0.00127
O3 0.00035 -0.00031 -0.00190
O4 0.00288 0.00022 -0.00297
O5 -0.00001 -0.00055 -0.00494
O6 0.00526 0.01805 0.05710
O7 0.00003 0.00670 0.00971
O8 -0.00211 0.00347 0.00143
O9 -0.01321 0.01121 0.01063
O10 -0.00002 -0.00120 0.00115
O11 0.00037 -0.00116 0.00177
O12 0.00095 -0.00091 -0.00032
O13 0.00020 -0.00020 -0.00054
O14 -0.00135 0.00145 -0.00004
O15 0.00097 0.00101 -0.00095
O16 0.00009 -0.00029 -0.00162
O17 -0.00072 0.00014 -0.00219
O18 0.00008 0.00035 -0.00031
O19 -0.00023 -0.00266 -0.00122
O20 -0.00121 -0.00176 -0.00434
O21 -0.00024 -0.00029 0.00039
O22 -0.00237 0.00163 0.01204
O23 -0.00246 0.00089 0.00343
O24 -0.00153 -0.00026 0.00165
O25 0.00053 0.00081 0.00006
O26 -0.00041 0.00036 0.00082
O27 -0.00041 -0.00050 -0.00183
Rb1 0.00017 0.00102 -0.00127
Rb2 -0.00253 0.00172 0.00034
Rb3 -0.00029 -0.00049 0.00066
Ag1 0.00086 -0.00041 0.00081
Ag2 0.00006 -0.00013 0.00031
Sb1 -0.00274 0.00130 0.00414
Sb2 -0.00776 -0.02050 0.02100
Sb3 0.00141 0.00436 -0.00994
Sb4 0.00174 0.00123 -0.00105
Sb5 0.00033 -0.00087 0.00372
Sb6 0.00024 0.00151 0.00514
Sb7 0.01780 0.02124 0.00435
Sb8 -0.00537 -0.00785 -0.00750
Sb9 -0.00128 0.00086 0.00195
Tl1 0.00081 -0.00044 0.00180
Tl2 -0.00001 0.00149 0.00487

Li1 moved by -0.00125 -0.00424 -0.01433; energy -122169.917720
Li1 -0.00707 0.03505 0.09791
Li2 -0.00343 0.00202 -0.00129
O1 -0.00035 0.00039 0.00197
O2 0.00015 0.00046 0.00127
O3 -0.00064 0.00064 0.00209
O4 -0.00197 -0.00041 0.00254
O5 0.00007 0.00030 0.00492
O6 -0.00501 -0.01539 -0.05085
O7 0.00027 -0.00745 -0.01034
O8 0.00206 -0.00368 -0.00166
O9 0.01454 -0.01085 -0.01064
O10 0.00000 0.00064 -0.00136
O11 -0.00068 0.00109 -0.00087
O12 -0.00081 0.00058 -0.00066
O13 0.00023 0.00067 0.00101
O14 0.00077 -0.00126 0.00096
O15 -0.00019 -0.00044 0.00154
O16 -0.00010 -0.00001 0.00137
O17 -0.00010 -0.00046 0.00135
O18 0.00022 -0.00005 0.00067
O19 -0.00027 0.00298 0.00087
O20 0.00109 0.00186 0.00368
O21 0.00048 0.00003 -0.00102
O22 0.00315 -0.00164 -0.01229
O23 0.00364 -0.00175 -0.00383
O24 0.00035 0.00034 -0.00073
O25 -0.00085 -0.00038 0.00067
O26 0.00104 -0.00032 0.00013
O27 0.00003 -0.00140 0.00080
Rb1 -0.00033 -0.00141 0.00082
Rb2 0.00269 -0.00178 0.00084
Rb3 0.00007 0.00032 -0.00046
Ag1 -0.00109 0.00055 -0.00101
Ag2 -0.00015 0.00079 -0.00042
Sb1 0.00069 -0.00065 -0.00665
Sb2 0.00539 0.02080 -0.02264
Sb3 -0.00243 -0.00360 0.01081
Sb4 0.00042 -0.00161 0.00135
Sb5 0.00124 0.00045 -0.00239
Sb6 0.00150 -0.00181 -0.00379
Sb7 -0.01761 -0.02059 -0.00408
Sb8 0.00340 0.00792 0.00835
Sb9 0.00047 0.00016 -0.00317
Tl1 -0.00030 0.00036 -0.00021
Tl2 -0.00060 -0.00145 -0.00557

Li2 moved by 0.01500 0.00000 0.00000; energy -122169.917888
Li1 0.00611 -0.00329 0.00429
Li2 -0.08134 -0.00653 0.00758
O1 0.00044 -0.00035 -0.00017
O2 0.00093 -0.00084 -0.00084
O3 0.00033 0.00029 -0.00010
O4 0.00081 -0.00015 -0.00009
O5 0.00018 -0.00005 0.00005
O6 -0.00134 0.00037 -0.00059
O7 -0.00105 0.00093 -0.00087
O8 -0.00073 0.00015 0.00005
O9 -0.00200 -0.00010 0.00049
O10 -0.00167 0.00249 0.00013
O11 0.00109 0.00065 0.00071
O12 -0.00144 -0.00326 -0.00078
O13 0.00295 0.00100 -0.00054
O14 0.01598 0.00829 -0.00267
O15 -0.00003 -0.00091 0.00115
O16 0.00084 -0.00021 -0.00056
O17 0.00038 0.00044 0.00202
O18 -0.00018 -0.00005 0.00041
O19 -0.00035 0.00000 -0.00030
O20 -0.00055 0.00019 0.00040
O21 -0.00050 0.00039 0.00042
O22 -0.00477 0.00016 -0.00028
O23 -0.00143 0.00024 0.00218
O24 0.02925 -0.01146 -0.00941
O25 -0.00371 -0.00160 -0.00245
O26 0.00791 -0.00066 -0.00191
O27 0.01123 0.00376 0.00507
Rb1 -0.00022 0.00081 -0.00008
Rb2 -0.00183 0.00031 0.00077
Rb3 0.00161 0.00001 0.00022
Ag1 0.00000 0.00005 0.00022
Ag2 -0.00020 0.00053 -0.00051
Sb1 -0.00137 0.00124 -0.00084
Sb2 -0.00089 -0.00015 -0.00044
Sb3 0.00092 -0.00121 -0.00157
Sb4 -0.00926 -0.01392 0.00539
Sb5 -0.00793 0.00075 -0.00860
Sb6 0.00015 -0.00031 -0.00070
Sb7 0.00291 0.00004 -0.00049
Sb8 0.03223 0.00693 -0.01329
Sb9 0.00324 0.01646 0.01479
Tl1 0.00063 -0.00019 0.00111
Tl2 0.00265 -0.00122 0.00059

Li2 moved by -0.01500 0.00000 0.00000; energy -122169.917860
Li1 -0.00585 0.00224 -0.00443
Li2 0.08497 0.00505 -0.01000
O1 0.00009 0.00064 0.00098
O2 -0.00125 0.00104 0.00083
O3 -0.00061 0.00004 0.00027
O4 0.00009 -0.00005 -0.00035
O5 -0.00011 -0.00020 -0.00011
O6 0.00098 0.00059 0.00129
O7 0.00131 -0.00177 0.00018
O8 0.00067 -0.00038 -0.00034
O9 0.00289 0.00065 -0.00069
O10 0.00165 -0.00303 -0.00032
O11 -0.00143 -0.00069 0.00019
O12 0.00158 0.00295 -0.00018
O13 -0.00255 -0.00052 0.00103
O14 -0.01651 -0.00759 0.00346
O15 0.00082 0.00149 -0.00058
O16 -0.00084 -0.00009 0.00028
O17 -0.00119 -0.00075 -0.00283
O18 0.00049 0.00037 -0.00006
O19 -0.00014 0.00033 -0.00008
O20 0.00042 -0.00009 -0.00109
O21 0.00072 -0.00065 -0.00107
O22 0.00550 -0.00016 -0.00011
O23 0.00261 -0.00109 -0.00264
O24 -0.03249 0.01316 0.01139
O25 0.00337 0.00208 0.00324
O26 -0.00765 0.00034 0.00306
O27 -0.01157 -0.00566 -0.00609
Rb1 0.00006 -0.00118 -0.00039
Rb2 0.00199 -0.00039 0.00041
Rb3 -0.00183 -0.00016 -0.00005
Ag1 -0.00022 0.00009 -0.00041
Ag2 0.00012 0.00012 0.00042
Sb1 -0.00068 -0.00059 -0.00165
Sb2 -0.00141 0.00069 -0.00138
Sb3 -0.00189 0.00173 0.00246
Sb4 0.01159 0.01344 -0.00514
Sb5 0.00937 -0.00127 0.01011
Sb6 0.00157 -0.00001 0.00207
Sb7 -0.00288 0.00042 0.00080
Sb8 -0.03450 -0.00693 0.01436
Sb9 -0.00386 -0.01556 -0.01615
Tl1 -0.00010 0.00009 0.00049
Tl2 -0.00328 0.00127 -0.00121

Li2 moved by 0.00423 0.01439 0.00000; energy -122169.917770
Li1 -0.00067 -0.00257 -0.00040
Li2 -0.02812 -0.09301 -0.00132
O1 -0.00008 -0.00029 -0.00035
O2 0.00016 -0.00224 -0.00398
O3 0.00010 0.00070 -0.00076
O4 0.00037 0.00018 0.00059
O5 0.00005 -0.00062 -0.00032
O6 -0.00030 0.00118 0.00008
O7 0.00086 -0.00132 0.00090
O8 0.00039 -0.00033 0.00000
O9 -0.00220 -0.00127 0.00081
O10 0.00059 -0.00154 -0.00032
O11 0.00158 -0.00290 -0.00126
O12 -0.00201 -0.00709 0.00035
O13 0.00333 -0.00042 0.00431
O14 0.01113 0.02091 -0.00023
O15 -0.00189 -0.00379 0.00321
O16 0.00044 0.00031 -0.00077
O17 -0.00013 0.00151 0.00141
O18 -0.00015 -0.00019 0.00050
O19 -0.00044 -0.00004 -0.00083
O20 -0.00036 0.00045 -0.00045
O21 0.00053 -0.00031 -0.00084
O22 0.00035 0.00078 -0.00134
O23 -0.00059 0.00198 0.00019
O24 -0.00343 0.02013 0.00215
O25 -0.00378 0.00278 -0.00138
O26 0.00261 0.01591 -0.00282
O27 0.00772 0.01472 0.00495
Rb1 0.00062 0.00354 -0.00018
Rb2 -0.00013 -0.00075 0.00330
Rb3 0.00069 0.00005 -0.00046
Ag1 -0.00010 0.00070 -0.00049
Ag2 -0.00005 0.00041 -0.00048
Sb1 -0.00003 0.00307 0.00092
Sb2 -0.00123 -0.00024 -0.00212
Sb3 -0.00246 0.00390 0.00058
Sb4 -0.01596 0.02926 -0.00073
Sb5 -0.00152 -0.00580 -0.02328
Sb6 0.00055 -0.00045 0.00055
Sb7 0.00075 -0.00065 0.00182
Sb8 0.01640 -0.01558 -0.00636
Sb9 0.01731 0.01908 0.02381
Tl1 0.00046 -0.00034 0.00120
Tl2 -0.00138 0.00019 -0.00019

Li2 moved by -0.00423 -0.01439 0.00000; energy -122169.917772
Li1 0.00084 0.00159 0.00015
Li2 0.02992 0.09197 0.00103
O1 0.00063 0.00058 0.00116
O2 -0.00049 0.00247 0.00404
O3 -0.00039 -0.00037 0.00094
O4 0.00053 -0.00037 -0.00102
O5 -0.00001 0.00037 0.00028
O6 -0.00007 -0.00023 0.00065
O7 -0.00060 0.00047 -0.00159
O8 -0.00044 0.00009 -0.00028
O9 0.00311 0.00180 -0.00100
O10 -0.00061 0.00099 0.00015
O11 -0.00187 0.00285 0.00215
O12 0.00217 0.00676 -0.00131
O13 -0.00287 0.00089 -0.00382
O14 -0.01059 -0.01805 0.00029
O15 0.00267 0.00435 -0.00262
O16 -0.00045 -0.00061 0.00051
O17 -0.00070 -0.00181 -0.00226
O18 0.00046 0.00051 -0.00016
O19 -0.00005 0.00038 0.00045
O20 0.00023 -0.00035 -0.00024
O21 -0.00031 0.00006 0.00019
O22 0.00045 -0.00076 0.00099
O23 0.00179 -0.00284 -0.00065
O24 0.00222 -0.02011 -0.00118
O25 0.00346 -0.00236 0.00219
O26 -0.00343 -0.01781 0.00441
O27 -0.00806 -0.01654 -0.00586
Rb1 -0.00078 -0.00393 -0.00027
Rb2 0.00029 0.00067 -0.00210
Rb3 -0.00091 -0.00022 0.00065
Ag1 -0.00013 -0.00056 0.00029
Ag2 -0.00003 0.00025 0.00038
Sb1 -0.00201 -0.00242 -0.00347
Sb2 -0.00106 0.00079 0.00028
Sb3 0.00148 -0.00337 0.00032
Sb4 0.01785 -0.02923 0.00091
Sb5 0.00307 0.00524 0.02454
Sb6 0.00119 0.00014 0.00084
Sb7 -0.00074 0.00109 -0.00155
Sb8 -0.01811 0.01583 0.00708
Sb9 -0.01846 -0.01830 -0.02544
Tl1 0.00006 0.00025 0.00041
Tl2 0.00076 -0.00011 -0.00045

Li2 moved by 0.00125 0.00424 0.01433; energy -122169.917797
Li1 0.00463 -0.00302 0.00079
Li2 0.00118 -0.03066 -0.08746
O1 -0.00080 -0.00175 -0.00189
O2 0.00043 -0.00301 -0.00098
O3 -0.00017 -0.00039 -0.00232
O4 0.00049 0.00015 -0.00212
O5 0.00012 -0.00049 -0.00137
O6 -0.00114 0.00110 -0.00165
O7 -0.00085 0.00073 -0.00131
O8 -0.00037 0.00012 -0.00134
O9 -0.00019 0.00015 0.00087
O10 0.00092 -0.00204 0.00102
O11 0.00024 -0.00176 0.00096
O12 0.00006 -0.00059 0.00094
O13 -0.00080 0.00316 0.00280
O14 0.00035 0.00670 0.01204
O15 0.00022 -0.00024 0.00045
O16 0.00048 0.00043 -0.00344
O17 0.00238 -0.00037 -0.00310
O18 0.00045 0.00111 -0.00112
O19 -0.00050 -0.00059 -0.00197
O20 -0.00004 -0.00054 -0.00217
O21 0.00048 -0.00063 -0.00120
O22 0.00026 0.00014 -0.00049
O23 0.00161 0.00022 -0.00136
O24 -0.01201 0.01063 0.01448
O25 -0.00259 0.00132 0.00471
O26 -0.00127 0.00271 0.01340
O27 0.00684 0.00686 0.03522
Rb1 0.00012 0.00057 -0.00102
Rb2 0.00049 0.00238 0.00765
Rb3 -0.00037 -0.00019 -0.00070
Ag1 0.00035 0.00000 0.00037
Ag2 0.00013 -0.00056 0.00078
Sb1 -0.00187 0.00251 0.00338
Sb2 -0.00126 -0.00149 0.00255
Sb3 -0.00047 0.00143 0.00080
Sb4 0.00175 0.00919 -0.01123
Sb5 -0.00803 -0.02361 0.01841
Sb6 -0.00072 0.00115 0.00588
Sb7 -0.00027 0.00191 0.00338
Sb8 -0.00940 -0.00905 -0.00544
Sb9 0.02009 0.02524 0.00161
Tl1 0.00164 -0.00050 0.00271
Tl2 -0.00262 0.00157 -0.00154

Li2 moved by -0.00125 -0.00424 -0.01433; energy -122169.917785
Li1 -0.00441 0.00201 -0.00105
Li2 0.00157 0.03113 0.09147
O1 0.00135 0.00204 0.00270
O2 -0.00077 0.00326 0.00098
O3 -0.00012 0.00073 0.00247
O4 0.00040 -0.00033 0.00167
O5 -0.00007 0.00024 0.00131
O6 0.00075 -0.00014 0.00236
O7 0.00110 -0.00158 0.00065
O8 0.00031 -0.00036 0.00106
O9 0.00109 0.00038 -0.00106
O10 -0.00094 0.00151 -0.00118
O11 -0.00054 0.00170 -0.00002
O12 0.00010 0.00027 -0.00190
O13 0.00123 -0.00273 -0.00236
O14 -0.00105 -0.00678 -0.01107
O15 0.00057 0.00082 0.00012
O16 -0.00048 -0.00073 0.00317
O17 -0.00324 0.00006 0.00226
O18 -0.00015 -0.00079 0.00146
O19 -0.00001 0.00092 0.00160
O20 -0.00010 0.00064 0.00147
O21 -0.00025 0.00037 0.00057
O22 0.00051 -0.00012 0.00017
O23 -0.00040 -0.00107 0.00094
O24 0.01021 -0.01022 -0.01356
O25 0.00228 -0.00089 -0.00397
O26 0.00201 -0.00249 -0.01252
O27 -0.00838 -0.00953 -0.04069
Rb1 -0.00028 -0.00094 0.00055
Rb2 -0.00032 -0.00239 -0.00632
Rb3 0.00015 0.00002 0.00091
Ag1 -0.00057 0.00013 -0.00057
Ag2 -0.00021 0.00121 -0.00088
Sb1 -0.00018 -0.00188 -0.00587
Sb2 -0.00102 0.00201 -0.00438
Sb3 -0.00050 -0.00089 0.00006
Sb4 0.00042 -0.00975 0.01143
Sb5 0.00965 0.02344 -0.01727
Sb6 0.00247 -0.00146 -0.00451
Sb7 0.00030 -0.00146 -0.00313
Sb8 0.00780 0.00924 0.00600
Sb9 -0.02117 -0.02451 -0.00290
Tl1 -0.00112 0.00041 -0.00111
Tl2 0.00201 -0.00151 0.00092

O1 moved by 0.01500 0.00000 0.00000; energy -122169.916862
Li1 -0.00039 -0.00031 0.00052
Li2 0.00063 -0.00050 -0.00147
O1 -0.21987 0.04077 -0.01704
O2 0.02567 -0.00602 0.03136
O3 0.03413 0.02092 -0.01465
O4 0.00273 -0.00487 -0.00530
O5 0.00569 -0.00525 -0.00365
O6 0.00194 0.00089 -0.00090
O7 0.00233 -0.00136 -0.00109
O8 0.00207 -0.00233 0.00200
O9 0.00062 0.00066 -0.00108
O10 0.00160 -0.00010 -0.00069
O11 -0.00037 0.00080 -0.00146
O12 -0.00087 0.01083 -0.01712
O13 -0.00276 0.00661 -0.00344
O14 -0.00288 0.00241 0.00297
O15 -0.00668 -0.01334 0.00302
O16 -0.00323 0.00229 -0.00096
O17 0.00186 -0.00093 0.00095
O18 0.00263 -0.00198 0.00047
O19 0.00418 -0.00023 -0.00225
O20 0.01161 -0.00855 0.00322
O21 0.00086 -0.00005 0.00021
O22 0.00153 -0.00110 -0.00178
O23 0.00035 -0.00038 0.00057
O24 -0.00185 0.00015 0.00010
O25 0.00155 -0.00431 -0.00954
O26 -0.00305 0.00155 0.00291
O27 -0.00041 0.00703 0.00300
Rb1 0.00032 0.00030 -0.00168
Rb2 0.00182 -0.00064 0.00205
Rb3 -0.00219 0.00171 -0.00046
Ag1 0.00935 0.00563 0.00079
Ag2 0.00224 0.00030 0.00035
Sb1 0.10429 -0.03693 0.00018
Sb2 -0.00938 0.00571 0.00341
Sb3 -0.00282 0.00003 0.00048
Sb4 0.00127 -0.00603 0.00242
Sb5 0.00980 -0.00112 -0.00172
Sb6 -0.01463 -0.01175 0.00516
Sb7 -0.00389 0.00042 -0.00099
Sb8 0.00229 0.00006 0.00455
Sb9 0.05050 -0.00086 0.02202
Tl1 0.00017 0.00158 -0.00220
Tl2 -0.00878 -0.00172 -0.00324

O1 moved by -0.01500 0.00000 0.00000; energy -122169.916898
Li1 0.00059 -0.00069 -0.00075
Li2 0.00029 0.00034 0.00057
O1 0.21163 -0.03373 0.01965
O2 -0.02540 0.00606 -0.03036
O3 -0.03355 -0.02009 0.01435
O4 -0.00181 0.00459 0.00478
O5 -0.00555 0.00499 0.00364
O6 -0.00232 0.00004 0.00161
O7 -0.00206 0.00050 0.00041
O8 -0.00213 0.00208 -0.00227
O9 0.00032 -0.00013 0.00088
O10 -0.00157 -0.00047 0.00049
O11 0.00006 -0.00084 0.00232
O12 0.00125 -0.01102 0.01608
O13 0.00321 -0.00623 0.00400
O14 0.00231 -0.00224 -0.00203
O15 0.00735 0.01387 -0.00238
O16 0.00320 -0.00256 0.00074
O17 -0.00272 0.00067 -0.00173
O18 -0.00225 0.00230 -0.00010
O19 -0.00467 0.00059 0.00179
O20 -0.01178 0.00874 -0.00402
O21 -0.00061 -0.00017 -0.00087
O22 -0.00073 0.00110 0.00140
O23 0.00085 -0.00048 -0.00106
O24 0.00067 -0.00008 0.00082
O25 -0.00183 0.00475 0.01031
O26 0.00364 -0.00150 -0.00198
O27 -0.00013 -0.00905 -0.00402
Rb1 -0.00047 -0.00068 0.00122
Rb2 -0.00164 0.00057 -0.00083
Rb3 0.00196 -0.00186 0.00066
Ag1 -0.01095 -0.00627 -0.00117
Ag2 -0.00232 0.00038 -0.00044
Sb1 -0.09720 0.03178 -0.00441
Sb2 0.00707 -0.00513 -0.00528
Sb3 0.00181 0.00050 0.00044
Sb4 0.00082 0.00554 -0.00212
Sb5 -0.00818 0.00074 0.00293
Sb6 0.01632 0.01127 -0.00384
Sb7 0.00387 0.00004 0.00134
Sb8 -0.00406 0.00010 -0.00369
Sb9 -0.05164 0.00166 -0.02348
Tl1 0.00029 -0.00176 0.00377
Tl2 0.00809 0.00180 0.00259

O1 moved by 0.00423 0.01439 0.00000; energy -122169.917675
Li1 0.00030 -0.00043 -0.00021
Li2 0.00003 -0.00048 -0.00253
O1 -0.02439 -0.10725 -0.02528
O2 0.00054 -0.01076 0.00045
O3 0.01707 0.00303 -0.00774
O4 -0.00805 0.00441 0.00524
O5 -0.00561 0.00015 -0.00048
O6 -0.00120 -0.00044 0.00076
O7 -0.00132 0.00044 0.00007
O8 -0.00002 0.00296 -0.00384
O9 -0.00021 -0.00094 0.00008
O10 0.00077 -0.00010 -0.00078
O11 0.00026 0.00024 -0.00106
O12 0.00354 0.00142 -0.01692
O13 0.00048 0.00754 -0.00409
O14 0.00075 0.00424 -0.00055
O15 -0.00621 0.02534 -0.00650
O16 0.00054 0.00265 0.00014
O17 0.00068 0.00337 -0.00014
O18 -0.00522 0.00244 -0.00149
O19 0.00077 0.00000 -0.00073
O20 0.00441 -0.00522 0.00104
O21 -0.00041 -0.00063 -0.00110
O22 0.00030 0.00023 0.00132
O23 0.00112 -0.00087 0.00153
O24 0.00007 0.00191 0.00081
O25 -0.00241 0.00208 0.00837
O26 0.00074 -0.00040 0.00378
O27 0.01075 0.01511 0.00646
Rb1 0.00021 -0.00019 -0.00018
Rb2 0.00029 0.00102 0.00064
Rb3 0.00100 -0.00107 0.00028
Ag1 0.00927 0.00739 0.00247
Ag2 -0.00192 -0.00101 -0.00092
Sb1 -0.00172 0.03569 0.00568
Sb2 0.00602 -0.00494 -0.00105
Sb3 -0.00036 0.00097 0.00261
Sb4 -0.00026 -0.00520 0.00421
Sb5 -0.01166 -0.02455 0.00771
Sb6 -0.00190 -0.00331 0.00107
Sb7 -0.00072 0.00192 -0.00162
Sb8 -0.00167 -0.00034 -0.00687
Sb9 0.01279 0.03482 0.02547
Tl1 0.00272 0.00725 0.00440
Tl2 -0.00016 0.00152 -0.00052

O1 moved by -0.00423 -0.01439 0.00000; energy -122169.917667
Li1 -0.00009 -0.00057 -0.00001
Li2 0.00088 0.00034 0.00159
O1 0.02580 0.10773 0.02572
O2 -0.00115 0.01100 -0.00065
O3 -0.01726 -0.00281 0.00783
O4 0.00904 -0.00466 -0.00578
O5 0.00567 -0.00034 0.00049
O6 0.00083 0.00140 -0.00004
O7 0.00158 -0.00130 -0.00078
O8 -0.00004 -0.00318 0.00350
O9 0.00113 0.00146 -0.00029
O10 -0.00077 -0.00045 0.00059
O11 -0.00057 -0.00029 0.00194
O12 -0.00337 -0.00161 0.01605
O13 -0.00006 -0.00712 0.00468
O14 -0.00131 -0.00401 0.00155
O15 0.00730 -0.02530 0.00726
O16 -0.00056 -0.00300 -0.00041
O17 -0.00148 -0.00372 -0.00071
O18 0.00548 -0.00211 0.00182
O19 -0.00128 0.00033 0.00036
O20 -0.00456 0.00533 -0.00172
O21 0.00063 0.00037 0.00045
O22 0.00049 -0.00022 -0.00168
O23 0.00008 0.00002 -0.00201
O24 -0.00126 -0.00184 0.00014
O25 0.00201 -0.00159 -0.00748
O26 -0.00011 0.00042 -0.00286
O27 -0.01087 -0.01670 -0.00722
Rb1 -0.00037 -0.00020 -0.00026
Rb2 -0.00012 -0.00109 0.00055
Rb3 -0.00122 0.00089 -0.00010
Ag1 -0.01045 -0.00764 -0.00289
Ag2 0.00183 0.00168 0.00085
Sb1 -0.00027 -0.03496 -0.00853
Sb2 -0.00831 0.00543 -0.00082
Sb3 -0.00062 -0.00042 -0.00167
Sb4 0.00240 0.00470 -0.00399
Sb5 0.01322 0.02413 -0.00637
Sb6 0.00372 0.00312 0.00030
Sb7 0.00075 -0.00149 0.00188
Sb8 -0.00012 0.00052 0.00761
Sb9 -0.01387 -0.03383 -0.02597
Tl1 -0.00231 -0.00698 -0.00287
Tl2 -0.00041 -0.00141 -0.00010

O1 moved by 0.00125 0.00424 0.01433; energy -122169.916783
Li1 0.00054 -0.00056 -0.00171
Li2 -0.00023 -0.00079 -0.00315
O1 -0.02627 -0.05369 -0.22456
O2 0.02795 -0.01238 0.00532
O3 -0.01513 -0.01061 -0.00233
O4 -0.01559 0.01256 0.00990
O5 -0.00427 -0.00044 -0.00447
O6 -0.00245 -0.00073 0.00243
O7 -0.00212 0.00177 0.00431
O8 -0.00048 0.00164 0.00200
O9 -0.00167 -0.00076 0.00336
O10 -0.00307 -0.00015 0.00317
O11 -0.00108 -0.00034 0.00714
O12 -0.01327 -0.02578 0.02174
O13 -0.00075 0.00235 -0.00730
O14 0.00168 0.00124 -0.00062
O15 -0.00048 0.01091 -0.00981
O16 0.00114 0.00056 -0.00386
O17 0.00116 -0.00008 -0.00641
O18 -0.00023 0.00211 -0.00030
O19 -0.00057 -0.00007 0.00375
O20 0.00180 -0.00424 0.00151
O21 -0.00122 -0.00181 0.00159
O22 -0.00029 0.00116 0.00492
O23 0.00109 -0.00019 0.00557
O24 -0.00008 0.00152 0.00263
O25 -0.00387 0.00682 0.01226
O26 0.00176 0.00254 0.01085
O27 0.01087 0.01739 -0.00117
Rb1 -0.00083 0.00062 -0.00311
Rb2 0.00021 0.00240 -0.00454
Rb3 0.00030 0.00001 0.00191
Ag1 0.00058 0.00151 0.00546
Ag2 -0.00290 -0.00181 -0.00179
Sb1 0.00465 0.01653 0.04740
Sb2 0.01139 -0.00443 -0.00328
Sb3 0.00399 -0.00088 -0.00800
Sb4 0.00652 0.01417 -0.00280
Sb5 -0.01054 -0.01590 0.01551
Sb6 0.00128 0.00544 0.00365
Sb7 0.00126 0.00104 -0.00773
Sb8 0.00055 -0.00363 -0.01721
Sb9 0.02716 0.03383 0.13477
Tl1 0.00094 0.00202 0.00153
Tl2 0.00056 -0.00085 0.00145

O1 moved by -0.00125 -0.00424 -0.01433; energy -122169.916852
Li1 -0.00034 -0.00043 0.00148
Li2 0.00113 0.00063 0.00221
O1 0.02381 0.05019 0.20943
O2 -0.02767 0.01225 -0.00542
O3 0.01454 0.01074 0.00268
O4 0.01672 -0.01295 -0.01049
O5 0.00423 0.00023 0.00445
O6 0.00210 0.00170 -0.00170
O7 0.00238 -0.00263 -0.00499
O8 0.00041 -0.00190 -0.00224
O9 0.00255 0.00126 -0.00353
O10 0.00301 -0.00041 -0.00332
O11 0.00077 0.00031 -0.00618
O12 0.01309 0.02484 -0.02219
O13 0.00118 -0.00185 0.00768
O14 -0.00221 -0.00104 0.00154
O15 0.00127 -0.00999 0.01036
O16 -0.00112 -0.00087 0.00360
O17 -0.00198 -0.00020 0.00554
O18 0.00056 -0.00183 0.00069
O19 0.00005 0.00040 -0.00404
O20 -0.00198 0.00433 -0.00214
O21 0.00142 0.00155 -0.00223
O22 0.00106 -0.00112 -0.00524
O23 0.00009 -0.00066 -0.00604
O24 -0.00107 -0.00142 -0.00170
O25 0.00335 -0.00615 -0.01115
O26 -0.00110 -0.00252 -0.00988
O27 -0.01095 -0.01885 0.00014
Rb1 0.00066 -0.00100 0.00265
Rb2 -0.00007 -0.00249 0.00576
Rb3 -0.00050 -0.00019 -0.00170
Ag1 -0.00087 -0.00143 -0.00567
Ag2 0.00282 0.00252 0.00171
Sb1 -0.00652 -0.01588 -0.04976
Sb2 -0.01369 0.00500 0.00137
Sb3 -0.00494 0.00140 0.00884
Sb4 -0.00437 -0.01445 0.00308
Sb5 0.01191 0.01522 -0.01404
Sb6 0.00056 -0.00560 -0.00230
Sb7 -0.00118 -0.00065 0.00792
Sb8 -0.00234 0.00376 0.01778
Sb9 -0.02526 -0.02855 -0.12100
Tl1 -0.00041 -0.00222 0.00005
Tl2 -0.00112 0.00092 -0.00207

O2 moved by 0.01500 0.00000 0.00000; energy -122169.916887
Li1 0.00028 -0.00057 -0.00044
Li2 0.00154 -0.00006 0.00008
O1 0.02555 -0.00641 0.02874
O2 -0.21300 0.05980 -0.02977
O3 -0.00298 0.00574 -0.00784
O4 -0.00275 0.00096 0.00078
O5 0.00342 -0.00790 -0.01546
O6 0.00011 0.00131 -0.00123
O7 0.00002 -0.00054 -0.00045
O8 0.00132 -0.00183 -0.00119
O9 0.00290 -0.00028 0.00123
O10 0.00391 -0.00055 -0.00092
O11 0.00098 -0.00013 -0.00191
O12 0.02210 0.00734 -0.00636
O13 0.00227 0.00029 0.00152
O14 -0.00175 0.00021 -0.00022
O15 -0.00182 0.01271 0.00693
O16 -0.00085 0.00180 0.00129
O17 -0.00337 0.00219 0.00063
O18 -0.00039 -0.00155 0.00045
O19 0.00021 0.00040 -0.00083
O20 0.00178 -0.00052 -0.00133
O21 0.00072 -0.00002 -0.00046
O22 0.00125 -0.00015 -0.00007
O23 0.00194 -0.00112 -0.00095
O24 0.00065 -0.00064 0.00049
O25 0.01390 -0.00121 0.00189
O26 0.00494 -0.00520 -0.00429
O27 -0.00654 -0.01221 0.00205
Rb1 0.00153 -0.00050 -0.00070
Rb2 0.00093 0.00014 0.00058
Rb3 -0.00061 0.00231 -0.00054
Ag1 -0.00651 -0.00135 -0.00074
Ag2 -0.00029 0.00013 -0.00015
Sb1 0.04827 0.00186 0.02726
Sb2 0.00270 0.00340 0.00618
Sb3 -0.00179 0.00165 0.00191
Sb4 -0.00400 -0.00970 0.00625
Sb5 0.00443 -0.00017 -0.00325
Sb6 -0.00125 -0.00472 0.00105
Sb7 -0.00250 0.00028 0.00069
Sb8 -0.00867 0.00357 0.00004
Sb9 0.11704 -0.05122 -0.00261
Tl1 -0.00194 0.00324 -0.00138
Tl2 -0.00367 -0.00076 -0.00700

O2 moved by -0.01500 0.00000 0.00000; energy -122169.916843
Li1 -0.00007 -0.00043 0.00020
Li2 -0.00064 -0.00010 -0.00099
O1 -0.02552 0.00684 -0.02894
O2 0.22253 -0.06726 0.02785
O3 0.00256 -0.00555 0.00819
O4 0.00364 -0.00113 -0.00113
O5 -0.00337 0.00762 0.01532
O6 -0.00049 -0.00034 0.00196
O7 0.00023 -0.00030 -0.00020
O8 -0.00137 0.00160 0.00091
O9 -0.00200 0.00081 -0.00140
O10 -0.00395 -0.00001 0.00078
O11 -0.00129 0.00008 0.00286
O12 -0.02251 -0.00797 0.00562
O13 -0.00178 0.00010 -0.00109
O14 0.00122 -0.00004 0.00113
O15 0.00299 -0.01185 -0.00635
O16 0.00086 -0.00209 -0.00153
O17 0.00251 -0.00248 -0.00149
O18 0.00067 0.00186 -0.00009
O19 -0.00075 -0.00007 0.00051
O20 -0.00197 0.00064 0.00064
O21 -0.00050 -0.00024 -0.00018
O22 -0.00046 0.00018 -0.00027
O23 -0.00076 0.00028 0.00052
O24 -0.00181 0.00073 0.00044
O25 -0.01411 0.00168 -0.00110
O26 -0.00432 0.00535 0.00549
O27 0.00636 0.01029 -0.00316
Rb1 -0.00169 0.00014 0.00021
Rb2 -0.00079 -0.00020 0.00060
Rb3 0.00044 -0.00252 0.00075
Ag1 0.00633 0.00152 0.00056
Ag2 0.00019 0.00055 0.00003
Sb1 -0.04990 -0.00109 -0.02943
Sb2 -0.00496 -0.00291 -0.00812
Sb3 0.00084 -0.00111 -0.00108
Sb4 0.00613 0.00953 -0.00601
Sb5 -0.00296 -0.00034 0.00467
Sb6 0.00318 0.00451 0.00028
Sb7 0.00257 0.00014 -0.00045
Sb8 0.00694 -0.00347 0.00065
Sb9 -0.12817 0.05957 0.00348
Tl1 0.00245 -0.00336 0.00299
Tl2 0.00352 0.00090 0.00634

O2 moved by 0.00423 0.01439 0.00000; energy -122169.917558
Li1 0.00001 -0.00059 -0.00052
Li2 -0.00014 -0.00217 -0.00278
O1 0.00181 -0.01091 -0.00052
O2 -0.00036 -0.13052 -0.05203
O3 0.00032 0.00121 -0.00908
O4 0.00066 -0.00028 0.00278
O5 -0.00359 0.00150 0.00644
O6 -0.00071 -0.00063 0.00124
O7 -0.00034 -0.00063 0.00022
O8 -0.00051 0.00038 0.00090
O9 -0.00069 -0.00099 0.00085
O10 -0.00053 -0.00037 -0.00028
O11 0.00018 0.00011 0.00018
O12 0.01072 -0.00328 -0.00183
O13 0.00094 0.00444 -0.00096
O14 0.00241 0.00409 0.00030
O15 0.02395 0.03878 0.01530
O16 0.00185 0.00450 0.00131
O17 0.00053 0.00338 -0.00042
O18 0.00004 0.00181 0.00057
O19 -0.00014 0.00098 -0.00118
O20 -0.00008 0.00019 -0.00103
O21 0.00018 0.00048 -0.00048
O22 -0.00026 0.00068 0.00008
O23 -0.00023 0.00027 0.00090
O24 -0.00029 0.00271 0.00072
O25 -0.00121 0.00247 0.00149
O26 -0.00590 0.00302 0.00733
O27 -0.00369 0.03843 -0.00725
Rb1 0.00009 0.00176 -0.00125
Rb2 0.00000 -0.00016 0.00050
Rb3 0.00262 -0.00286 0.00096
Ag1 0.00023 0.00071 0.00016
Ag2 -0.00071 0.00068 -0.00080
Sb1 0.00906 0.03404 0.02526
Sb2 -0.00094 -0.00114 -0.00588
Sb3 -0.00018 0.00102 -0.00010
Sb4 -0.00111 -0.00437 0.00161
Sb5 -0.01741 -0.02672 0.01217
Sb6 -0.00110 -0.00561 0.00169
Sb7 0.00111 -0.00005 0.00038
Sb8 0.00415 -0.00340 -0.00218
Sb9 -0.02514 0.04557 0.00698
Tl1 0.00108 -0.00083 0.00153
Tl2 0.00328 0.00231 -0.00332

O2 moved by -0.00423 -0.01439 0.00000; energy -122169.917555
Li1 0.00019 -0.00040 0.00029
Li2 0.00105 0.00201 0.00182
O1 -0.00100 0.01118 0.00151
O2 0.00058 0.13087 0.05272
O3 -0.00067 -0.00092 0.00918
O4 0.00023 0.00013 -0.00317
O5 0.00370 -0.00177 -0.00657
O6 0.00034 0.00159 -0.00053
O7 0.00061 -0.00022 -0.00089
O8 0.00046 -0.00063 -0.00118
O9 0.00159 0.00152 -0.00105
O10 0.00054 -0.00017 0.00011
O11 -0.00050 -0.00014 0.00072
O12 -0.01058 0.00303 0.00087
O13 -0.00057 -0.00390 0.00147
O14 -0.00298 -0.00386 0.00070
O15 -0.02372 -0.03918 -0.01529
O16 -0.00188 -0.00487 -0.00168
O17 -0.00132 -0.00375 -0.00045
O18 0.00028 -0.00149 -0.00023
O19 -0.00037 -0.00066 0.00082
O20 -0.00005 -0.00011 0.00034
O21 0.00005 -0.00074 -0.00016
O22 0.00107 -0.00067 -0.00043
O23 0.00142 -0.00112 -0.00134
O24 -0.00090 -0.00264 0.00023
O25 0.00091 -0.00210 -0.00073
O26 0.00645 -0.00294 -0.00622
O27 0.00303 -0.03933 0.00610
Rb1 -0.00024 -0.00214 0.00084
Rb2 0.00017 0.00010 0.00069
Rb3 -0.00284 0.00265 -0.00078
Ag1 -0.00050 -0.00061 -0.00035
Ag2 0.00063 -0.00003 0.00071
Sb1 -0.01071 -0.03309 -0.02827
Sb2 -0.00135 0.00167 0.00404
Sb3 -0.00080 -0.00049 0.00099
Sb4 0.00327 0.00391 -0.00138
Sb5 0.01897 0.02628 -0.01086
Sb6 0.00286 0.00539 -0.00026
Sb7 -0.00109 0.00048 -0.00013
Sb8 -0.00590 0.00356 0.00292
Sb9 0.02394 -0.04492 -0.00788
Tl1 -0.00057 0.00078 0.00006
Tl2 -0.00378 -0.00226 0.00267

O2 moved by 0.00125 0.00424 0.01433; energy -122169.916637
Li1 -0.00030 -0.00106 -0.00131
Li2 -0.00050 -0.00447 -0.00093
O1 0.02989 -0.01107 0.00539
O2 -0.02641 -0.08018 -0.23070
O3 -0.00789 -0.01353 0.01203
O4 0.00159 0.00349 0.00822
O5 -0.00634 0.00635 0.01088
O6 -0.00153 -0.00027 0.00377
O7 0.00078 0.00066 0.00438
O8 -0.00064 0.00117 0.00436
O9 -0.00330 -0.00078 0.00112
O10 -0.00048 -0.00009 0.00082
O11 -0.00148 -0.00006 0.00334
O12 -0.00932 -0.00728 -0.00227
O13 0.00135 0.00114 -0.00537
O14 0.00098 -0.00005 -0.00364
O15 0.02115 0.03441 0.00187
O16 0.00208 0.00045 -0.00024
O17 -0.00126 0.00197 -0.00371
O18 0.00045 0.00169 0.00151
O19 -0.00228 -0.00070 0.00645
O20 -0.00175 -0.00024 0.00145
O21 -0.00057 -0.00074 0.00164
O22 -0.00039 0.00037 0.00183
O23 -0.00163 0.00183 0.00495
O24 0.00012 0.00488 -0.00019
O25 -0.00263 0.00274 -0.00217
O26 -0.01903 0.01711 0.01791
O27 0.00144 0.01865 -0.01423
Rb1 -0.00140 0.00058 0.00186
Rb2 -0.00127 0.00030 -0.00242
Rb3 0.00098 -0.00033 0.00346
Ag1 -0.00073 -0.00137 0.00169
Ag2 -0.00134 0.00102 -0.00197
Sb1 0.02165 0.02901 0.13779
Sb2 -0.00094 -0.00479 -0.01519
Sb3 0.00027 0.00023 -0.00717
Sb4 0.00194 0.00637 0.00123
Sb5 -0.01506 -0.01714 0.01630
Sb6 0.01153 0.00842 -0.00065
Sb7 0.00476 -0.00096 -0.00586
Sb8 0.01323 -0.00977 -0.00399
Sb9 -0.00525 0.01346 0.04777
Tl1 -0.00037 0.00138 0.00014
Tl2 -0.00012 -0.00277 -0.00019

O2 moved by -0.00125 -0.00424 -0.01433; energy -122169.916548
Li1 0.00049 0.00006 0.00109
Li2 0.00144 0.00427 0.00003
O1 -0.02993 0.01168 -0.00442
O2 0.02914 0.08501 0.24748
O3 0.00775 0.01428 -0.01217
O4 -0.00073 -0.00365 -0.00861
O5 0.00667 -0.00683 -0.01125
O6 0.00117 0.00124 -0.00308
O7 -0.00051 -0.00152 -0.00505
O8 0.00061 -0.00144 -0.00468
O9 0.00420 0.00130 -0.00134
O10 0.00052 -0.00047 -0.00104
O11 0.00116 0.00001 -0.00248
O12 0.00972 0.00709 0.00120
O13 -0.00093 -0.00069 0.00590
O14 -0.00158 0.00023 0.00460
O15 -0.02084 -0.03465 -0.00124
O16 -0.00213 -0.00074 -0.00001
O17 0.00043 -0.00231 0.00291
O18 -0.00015 -0.00141 -0.00116
O19 0.00181 0.00103 -0.00684
O20 0.00165 0.00034 -0.00214
O21 0.00081 0.00049 -0.00230
O22 0.00121 -0.00037 -0.00221
O23 0.00281 -0.00267 -0.00538
O24 -0.00129 -0.00478 0.00109
O25 0.00232 -0.00237 0.00288
O26 0.01936 -0.01683 -0.01663
O27 -0.00191 -0.02094 0.01318
Rb1 0.00123 -0.00113 -0.00199
Rb2 0.00145 -0.00036 0.00363
Rb3 -0.00121 0.00018 -0.00330
Ag1 0.00044 0.00152 -0.00192
Ag2 0.00126 -0.00036 0.00187
Sb1 -0.02582 -0.03237 -0.15683
Sb2 -0.00131 0.00539 0.01347
Sb3 -0.00128 0.00033 0.00812
Sb4 0.00016 -0.00691 -0.00086
Sb5 0.01683 0.01690 -0.01516
Sb6 -0.00987 -0.00883 0.00198
Sb7 -0.00478 0.00140 0.00615
Sb8 -0.01500 0.00992 0.00482
Sb9 0.00438 -0.01242 -0.04931
Tl1 0.00086 -0.00145 0.00143
Tl2 -0.00061 0.00285 -0.00046

O3 moved by 0.01500 0.00000 0.00000; energy -122169.917140
Li1 0.00060 -0.00028 0.00030
Li2 0.00093 0.00005 -0.00056
O1 0.03366 0.00799 -0.02016
O2 -0.00286 0.00146 -0.00840
O3 -0.18147 -0.17437 0.05270
O4 -0.00185 0.01828 0.00903
O5 -0.00672 -0.00707 0.00173
O6 -0.00217 -0.00622 -0.00328
O7 -0.00119 0.00048 -0.00026
O8 0.00042 -0.00069 -0.00011
O9 0.00117 -0.00015 -0.00038
O10 0.00109 -0.00073 -0.00060
O11 0.00083 -0.00069 -0.00044
O12 0.00259 0.00346 -0.00409
O13 0.00040 0.00106 0.00013
O14 -0.00189 0.00126 0.00098
O15 0.00185 0.00763 -0.00205
O16 -0.00673 0.00268 0.00139
O17 -0.00031 0.01486 0.01068
O18 0.00531 0.00753 -0.00105
O19 0.00423 0.00395 -0.01164
O20 0.02851 0.00029 -0.01139
O21 0.00366 0.00277 -0.00251
O22 0.00182 -0.00140 -0.00186
O23 0.00318 -0.00238 -0.00200
O24 0.00035 -0.00045 0.00079
O25 0.00144 -0.00136 -0.00188
O26 0.00099 -0.00065 -0.00074
O27 -0.00319 -0.00705 -0.00275
Rb1 0.00047 -0.00103 0.00098
Rb2 0.00366 0.00245 0.00587
Rb3 -0.00073 -0.00082 -0.00014
Ag1 -0.00566 0.00081 -0.00244
Ag2 -0.00224 -0.00107 -0.00014
Sb1 0.03699 0.04563 -0.01913
Sb2 0.00957 -0.00133 -0.00157
Sb3 -0.00198 -0.00107 0.00237
Sb4 0.00000 -0.00165 0.00142
Sb5 0.01059 -0.00581 -0.00352
Sb6 0.08576 0.07453 -0.01341
Sb7 -0.00654 0.00658 0.01572
Sb8 -0.00356 0.00091 0.00340
Sb9 -0.00143 0.00611 0.01467
Tl1 -0.00730 0.00282 -0.00234
Tl2 -0.00225 0.00270 -0.00335

O3 moved by -0.01500 0.00000 0.00000; energy -122169.917164
Li1 -0.00039 -0.00071 -0.00053
Li2 -0.00001 -0.00019 -0.00036
O1 -0.03402 -0.00792 0.02151
O2 0.00268 -0.00120 0.00827
O3 0.17735 0.16953 -0.05141
O4 0.00285 -0.01860 -0.00958
O5 0.00660 0.00705 -0.00170
O6 0.00172 0.00711 0.00403
O7 0.00145 -0.00133 -0.00043
O8 -0.00049 0.00048 -0.00014
O9 -0.00026 0.00068 0.00019
O10 -0.00110 0.00016 0.00041
O11 -0.00115 0.00065 0.00135
O12 -0.00241 -0.00381 0.00316
O13 0.00003 -0.00059 0.00035
O14 0.00131 -0.00106 -0.00003
O15 -0.00101 -0.00694 0.00259
O16 0.00655 -0.00297 -0.00160
O17 -0.00055 -0.01493 -0.01123
O18 -0.00500 -0.00720 0.00141
O19 -0.00468 -0.00357 0.01091
O20 -0.02770 -0.00023 0.01041
O21 -0.00339 -0.00298 0.00182
O22 -0.00101 0.00139 0.00150
O23 -0.00196 0.00149 0.00151
O24 -0.00153 0.00052 0.00014
O25 -0.00176 0.00180 0.00268
O26 -0.00035 0.00069 0.00171
O27 0.00282 0.00511 0.00169
Rb1 -0.00063 0.00064 -0.00143
Rb2 -0.00357 -0.00251 -0.00494
Rb3 0.00051 0.00064 0.00034
Ag1 0.00548 -0.00059 0.00222
Ag2 0.00215 0.00172 0.00004
Sb1 -0.03900 -0.04676 0.01730
Sb2 -0.01189 0.00171 -0.00047
Sb3 0.00099 0.00156 -0.00148
Sb4 0.00216 0.00130 -0.00116
Sb5 -0.00894 0.00539 0.00486
Sb6 -0.08005 -0.06807 0.01328
Sb7 0.00658 -0.00604 -0.01527
Sb8 0.00178 -0.00075 -0.00266
Sb9 0.00043 -0.00507 -0.01595
Tl1 0.00777 -0.00298 0.00394
Tl2 0.00166 -0.00259 0.00270

O3 moved by 0.00423 0.01439 0.00000; energy -122169.915222
Li1 0.00040 -0.00013 -0.00058
Li2 0.00071 0.00046 -0.00121
O1 0.02923 -0.00032 -0.01692
O2 0.00451 0.00005 -0.01653
O3 -0.21816 -0.39096 0.10998
O4 0.00684 0.02913 0.01431
O5 -0.01487 0.02504 0.00380
O6 -0.00689 -0.00553 0.00668
O7 -0.00190 0.00230 0.00021
O8 -0.00256 0.00177 0.00118
O9 0.00032 -0.00005 -0.00029
O10 0.00055 0.00001 -0.00060
O11 0.00011 0.00016 -0.00092
O12 0.00352 0.00463 -0.00435
O13 -0.00112 0.00352 0.00155
O14 -0.00221 0.00250 0.00121
O15 0.00840 0.01777 -0.00403
O16 -0.00996 0.04618 0.00533
O17 0.00726 0.01884 0.01965
O18 0.00895 0.01589 -0.00254
O19 0.01614 0.00032 -0.02316
O20 0.01790 -0.00986 -0.00616
O21 0.00430 0.00274 -0.00217
O22 0.00205 -0.00302 -0.00167
O23 0.00225 -0.00335 -0.00057
O24 -0.00076 -0.00080 0.00077
O25 -0.00008 -0.00205 -0.00124
O26 0.00139 -0.00192 -0.00080
O27 -0.00684 -0.00813 0.00605
Rb1 0.00025 -0.00188 0.00213
Rb2 0.00193 0.00435 0.00085
Rb3 -0.00085 -0.00251 0.00073
Ag1 -0.00091 0.00029 -0.00117
Ag2 -0.00273 -0.00511 0.00216
Sb1 0.05143 0.14299 -0.05814
Sb2 0.00966 -0.01740 -0.01626
Sb3 -0.00122 -0.00399 0.00243
Sb4 0.00045 -0.00395 0.00154
Sb5 0.00960 -0.01738 -0.01870
Sb6 0.09640 0.11791 -0.02300
Sb7 -0.00769 0.01746 0.00956
Sb8 -0.00262 0.00261 0.00190
Sb9 -0.00379 0.01540 0.01193
Tl1 0.00043 0.00125 -0.00054
Tl2 0.00021 0.00480 -0.00241

O3 moved by -0.00423 -0.01439 0.00000; energy -122169.915207
Li1 -0.00020 -0.00087 0.00035
Li2 0.00021 -0.00061 0.00028
O1 -0.02917 0.00091 0.01800
O2 -0.00477 0.00035 0.01672
O3 0.21311 0.39516 -0.11508
O4 -0.00623 -0.03012 -0.01534
O5 0.01543 -0.02566 -0.00380
O6 0.00652 0.00660 -0.00592
O7 0.00220 -0.00317 -0.00092
O8 0.00252 -0.00202 -0.00148
O9 0.00060 0.00059 0.00009
O10 -0.00056 -0.00056 0.00043
O11 -0.00043 -0.00022 0.00184
O12 -0.00336 -0.00497 0.00341
O13 0.00153 -0.00306 -0.00102
O14 0.00163 -0.00231 -0.00023
O15 -0.00752 -0.01706 0.00460
O16 0.00949 -0.04522 -0.00561
O17 -0.00786 -0.01897 -0.02000
O18 -0.00868 -0.01572 0.00294
O19 -0.01647 -0.00013 0.02232
O20 -0.01814 0.00974 0.00557
O21 -0.00406 -0.00303 0.00155
O22 -0.00124 0.00301 0.00131
O23 -0.00104 0.00251 0.00013
O24 -0.00040 0.00087 0.00019
O25 -0.00024 0.00249 0.00204
O26 -0.00077 0.00198 0.00179
O27 0.00644 0.00614 -0.00715
Rb1 -0.00041 0.00149 -0.00259
Rb2 -0.00175 -0.00440 0.00044
Rb3 0.00062 0.00235 -0.00055
Ag1 0.00069 -0.00017 0.00098
Ag2 0.00273 0.00572 -0.00220
Sb1 -0.06006 -0.15880 0.06397
Sb2 -0.01213 0.01794 0.01450
Sb3 0.00022 0.00455 -0.00153
Sb4 0.00172 0.00360 -0.00134
Sb5 -0.00795 0.01706 0.01989
Sb6 -0.08286 -0.10610 0.02127
Sb7 0.00771 -0.01697 -0.00947
Sb8 0.00084 -0.00247 -0.00120
Sb9 0.00287 -0.01445 -0.01312
Tl1 0.00003 -0.00126 0.00212
Tl2 -0.00079 -0.00472 0.00180

O3 moved by 0.00125 0.00424 0.01433; energy -122169.917980
Li1 0.00027 -0.00123 -0.00200
Li2 0.00036 -0.00071 -0.00283
O1 -0.00499 -0.00368 -0.00496
O2 -0.00651 -0.00685 0.01001
O3 -0.01348 -0.01847 -0.06541
O4 0.00482 0.01405 -0.00012
O5 -0.00156 0.00030 -0.00724
O6 -0.00585 0.00650 0.00638
O7 -0.00073 0.00083 0.00102
O8 -0.00096 0.00064 -0.00084
O9 0.00016 0.00047 0.00179
O10 0.00027 -0.00060 0.00223
O11 0.00022 -0.00092 0.00280
O12 -0.00092 -0.00121 0.00058
O13 -0.00050 0.00088 0.00033
O14 -0.00106 0.00160 0.00297
O15 0.00020 0.00130 -0.00142
O16 -0.00085 0.00473 -0.00856
O17 0.00699 0.01473 0.00464
O18 0.00061 0.00229 -0.00221
O19 -0.01076 -0.00740 0.00823
O20 -0.00282 -0.00142 -0.00705
O21 -0.00064 -0.00114 -0.00014
O22 -0.00058 0.00077 0.00265
O23 0.00081 0.00014 0.00113
O24 -0.00037 0.00012 0.00336
O25 -0.00059 0.00097 0.00205
O26 -0.00073 0.00102 0.00371
O27 -0.00425 0.00400 0.00696
Rb1 -0.00022 0.00068 -0.00237
Rb2 0.00213 0.00202 0.00945
Rb3 -0.00091 -0.00013 -0.00025
Ag1 0.00075 0.00018 0.00103
Ag2 -0.00125 -0.00102 0.00075
Sb1 -0.00384 -0.01280 0.02757
Sb2 0.00362 -0.00889 0.00218
Sb3 0.00053 0.00126 -0.00244
Sb4 0.00245 0.00069 -0.00422
Sb5 0.00540 -0.01167 0.00111
Sb6 0.01748 0.01864 0.02044
Sb7 0.00947 -0.00036 -0.00098
Sb8 0.00112 -0.00247 -0.00467
Sb9 0.01055 0.00051 -0.00487
Tl1 0.00100 -0.00013 0.00296
Tl2 -0.00483 0.00181 -0.00373

O3 moved by -0.00125 -0.00424 -0.01433; energy -122169.917968
Li1 -0.00007 0.00024 0.00178
Li2 0.00056 0.00056 0.00190
O1 0.00549 0.00405 0.00576
O2 0.00608 0.00692 -0.00977
O3 0.01415 0.01844 0.06736
O4 -0.00403 -0.01449 -0.00043
O5 0.00165 -0.00043 0.00719
O6 0.00561 -0.00567 -0.00580
O7 0.00100 -0.00169 -0.00169
O8 0.00091 -0.00087 0.00058
O9 0.00076 0.00006 -0.00198
O10 -0.00028 0.00004 -0.00240
O11 -0.00054 0.00089 -0.00189
O12 0.00108 0.00088 -0.00153
O13 0.00092 -0.00040 0.00014
O14 0.00049 -0.00140 -0.00202
O15 0.00061 -0.00067 0.00198
O16 0.00076 -0.00503 0.00829
O17 -0.00762 -0.01473 -0.00532
O18 -0.00033 -0.00202 0.00256
O19 0.01037 0.00784 -0.00880
O20 0.00260 0.00146 0.00643
O21 0.00085 0.00088 -0.00049
O22 0.00138 -0.00075 -0.00300
O23 0.00037 -0.00100 -0.00157
O24 -0.00083 -0.00004 -0.00244
O25 0.00027 -0.00053 -0.00127
O26 0.00134 -0.00097 -0.00271
O27 0.00378 -0.00578 -0.00781
Rb1 0.00006 -0.00106 0.00191
Rb2 -0.00240 -0.00209 -0.00899
Rb3 0.00069 -0.00004 0.00045
Ag1 -0.00096 -0.00005 -0.00122
Ag2 0.00117 0.00169 -0.00086
Sb1 0.00195 0.01425 -0.03085
Sb2 -0.00592 0.00944 -0.00412
Sb3 -0.00150 -0.00073 0.00331
Sb4 -0.00029 -0.00106 0.00449
Sb5 -0.00382 0.01121 0.00028
Sb6 -0.01636 -0.01954 -0.01936
Sb7 -0.00945 0.00075 0.00115
Sb8 -0.00286 0.00262 0.00539
Sb9 -0.01132 0.00052 0.00366
Tl1 -0.00050 0.00006 -0.00137
Tl2 0.00417 -0.00173 0.00309

O4 moved by 0.01500 0.00000 0.00000; energy -122169.916633
Li1 0.00037 -0.00048 0.00240
Li2 0.00082 -0.00027 -0.00039
O1 0.00256 -0.00938 -0.01383
O2 -0.00338 0.00127 0.00113
O3 -0.00262 0.00755 0.00270
O4 -0.25087 0.03654 -0.02073
O5 0.02925 0.00009 0.02817
O6 0.02708 0.01764 -0.01224
O7 0.00329 -0.00504 -0.00507
O8 0.00436 -0.00604 -0.00361
O9 0.00337 0.00138 -0.00115
O10 0.00183 -0.00133 -0.00130
O11 0.00139 -0.00118 0.00019
O12 0.00129 0.00119 -0.00194
O13 0.00247 -0.00099 0.00009
O14 0.00012 0.00028 -0.00084
O15 -0.00436 0.00748 -0.01202
O16 -0.00366 0.01356 -0.00743
O17 -0.00406 0.00199 0.00045
O18 -0.00352 -0.01336 0.00345
O19 -0.00248 0.00225 -0.00010
O20 0.00172 0.00027 0.00022
O21 0.00084 -0.00293 -0.00035
O22 0.00554 -0.00014 -0.00246
O23 0.01219 -0.00896 0.00628
O24 -0.00007 -0.00094 0.00119
O25 0.00175 -0.00088 -0.00139
O26 0.00036 0.00037 0.00125
O27 -0.00079 -0.00150 -0.00116
Rb1 0.00109 -0.00040 -0.00005
Rb2 0.00193 -0.00160 0.00143
Rb3 0.00036 0.00082 -0.00127
Ag1 -0.00706 -0.00082 -0.00070
Ag2 0.01558 0.00416 0.00179
Sb1 0.05280 0.00725 0.02812
Sb2 0.13243 -0.04303 -0.00596
Sb3 -0.00801 0.00510 0.00454
Sb4 -0.00118 0.00045 0.00085
Sb5 -0.00117 -0.00427 0.00629
Sb6 0.01236 -0.00209 -0.00336
Sb7 -0.01470 -0.00753 0.00374
Sb8 -0.00514 -0.00035 -0.00195
Sb9 0.00152 0.00142 0.00620
Tl1 -0.00398 0.00274 -0.00114
Tl2 -0.00162 -0.00028 -0.00006

O4 moved by -0.01500 0.00000 0.00000; energy -122169.916673
Li1 -0.00015 -0.00051 -0.00261
Li2 0.00009 0.00011 -0.00054
O1 -0.00198 0.00976 0.01470
O2 0.00302 -0.00106 -0.00118
O3 0.00207 -0.00745 -0.00253
O4 0.24120 -0.02964 0.02264
O5 -0.02827 -0.00030 -0.02713
O6 -0.02678 -0.01621 0.01252
O7 -0.00298 0.00407 0.00423
O8 -0.00425 0.00582 0.00338
O9 -0.00245 -0.00086 0.00095
O10 -0.00183 0.00077 0.00110
O11 -0.00170 0.00112 0.00073
O12 -0.00112 -0.00153 0.00099
O13 -0.00199 0.00143 0.00040
O14 -0.00065 -0.00007 0.00173
O15 0.00535 -0.00673 0.01237
O16 0.00369 -0.01400 0.00723
O17 0.00320 -0.00229 -0.00129
O18 0.00373 0.01350 -0.00302
O19 0.00195 -0.00188 -0.00023
O20 -0.00188 -0.00012 -0.00087
O21 -0.00059 0.00270 -0.00029
O22 -0.00474 0.00017 0.00201
O23 -0.01099 0.00814 -0.00683
O24 -0.00108 0.00104 -0.00027
O25 -0.00206 0.00131 0.00215
O26 0.00027 -0.00033 -0.00029
O27 0.00042 -0.00039 0.00012
Rb1 -0.00124 0.00002 -0.00040
Rb2 -0.00175 0.00147 -0.00022
Rb3 -0.00056 -0.00098 0.00147
Ag1 0.00678 0.00093 0.00047
Ag2 -0.01769 -0.00424 -0.00218
Sb1 -0.05522 -0.00676 -0.03071
Sb2 -0.12336 0.03735 0.00191
Sb3 0.00697 -0.00454 -0.00367
Sb4 0.00329 -0.00080 -0.00059
Sb5 0.00259 0.00369 -0.00494
Sb6 -0.01045 0.00184 0.00464
Sb7 0.01464 0.00783 -0.00350
Sb8 0.00333 0.00051 0.00273
Sb9 -0.00233 -0.00039 -0.00737
Tl1 0.00448 -0.00283 0.00273
Tl2 0.00099 0.00033 -0.00057

O4 moved by 0.00423 0.01439 0.00000; energy -122169.917519
Li1 0.00053 0.00117 0.00038
Li2 0.00051 0.00016 -0.00029
O1 -0.00368 0.00335 0.00791
O2 -0.00006 -0.00007 0.00395
O3 0.01707 0.02706 0.00652
O4 -0.03674 -0.12536 -0.04700
O5 0.00870 -0.01002 0.00403
O6 0.01490 0.00248 -0.00726
O7 -0.00870 0.00378 0.00627
O8 -0.00475 -0.00123 -0.00162
O9 -0.00079 -0.00115 0.00069
O10 -0.00120 0.00054 0.00125
O11 -0.00096 0.00170 -0.00003
O12 -0.00052 -0.00160 0.00054
O13 0.00088 -0.00026 -0.00009
O14 0.00002 0.00053 -0.00036
O15 0.00023 -0.00133 -0.01347
O16 -0.00088 0.01217 -0.00743
O17 0.00044 0.00350 -0.00086
O18 -0.01011 0.02084 -0.00628
O19 0.00145 0.00343 -0.00033
O20 0.00205 0.00284 -0.00075
O21 -0.00085 0.00144 -0.00037
O22 0.00177 0.00026 -0.00062
O23 0.00414 -0.00431 0.00123
O24 -0.00114 0.00004 0.00003
O25 -0.00021 0.00061 0.00158
O26 0.00037 0.00008 0.00172
O27 0.00045 0.00099 -0.00080
Rb1 -0.00062 -0.00113 -0.00118
Rb2 0.00030 0.01161 -0.00450
Rb3 0.00027 0.00018 0.00031
Ag1 -0.00040 0.00080 -0.00002
Ag2 0.01302 0.00626 0.00460
Sb1 0.01669 0.04303 0.03752
Sb2 -0.00090 0.03596 0.00818
Sb3 0.00597 -0.00320 -0.00085
Sb4 0.00201 -0.00004 0.00071
Sb5 -0.00051 -0.00306 0.00654
Sb6 -0.01401 -0.02485 0.00518
Sb7 -0.00502 -0.00428 0.00146
Sb8 -0.00098 0.00133 -0.00107
Sb9 -0.00103 -0.00143 -0.00665
Tl1 0.00323 -0.00288 0.00220
Tl2 -0.00093 0.00005 -0.00098

O4 moved by -0.00423 -0.01439 0.00000; energy -122169.917523
Li1 -0.00032 -0.00217 -0.00062
Li2 0.00040 -0.00032 -0.00064
O1 0.00413 -0.00299 -0.00698
O2 -0.00027 0.00027 -0.00400
O3 -0.01699 -0.02602 -0.00608
O4 0.03849 0.12394 0.04497
O5 -0.00878 0.00963 -0.00418
O6 -0.01516 -0.00161 0.00785
O7 0.00904 -0.00466 -0.00705
O8 0.00466 0.00106 0.00137
O9 0.00170 0.00170 -0.00089
O10 0.00118 -0.00110 -0.00144
O11 0.00063 -0.00173 0.00092
O12 0.00068 0.00125 -0.00148
O13 -0.00045 0.00074 0.00056
O14 -0.00058 -0.00033 0.00128
O15 0.00061 0.00200 0.01411
O16 0.00080 -0.01250 0.00725
O17 -0.00125 -0.00376 0.00008
O18 0.01074 -0.02087 0.00676
O19 -0.00192 -0.00312 -0.00007
O20 -0.00214 -0.00279 0.00006
O21 0.00107 -0.00169 -0.00027
O22 -0.00098 -0.00025 0.00027
O23 -0.00296 0.00344 -0.00166
O24 -0.00005 0.00003 0.00090
O25 -0.00012 -0.00017 -0.00079
O26 0.00025 -0.00003 -0.00073
O27 -0.00084 -0.00288 -0.00022
Rb1 0.00046 0.00076 0.00074
Rb2 -0.00028 -0.01109 0.00531
Rb3 -0.00049 -0.00036 -0.00010
Ag1 0.00021 -0.00064 -0.00017
Ag2 -0.01389 -0.00575 -0.00491
Sb1 -0.01877 -0.04215 -0.03794
Sb2 -0.00186 -0.03509 -0.01016
Sb3 -0.00693 0.00370 0.00172
Sb4 0.00015 -0.00031 -0.00043
Sb5 0.00205 0.00250 -0.00528
Sb6 0.01566 0.02452 -0.00379
Sb7 0.00506 0.00483 -0.00117
Sb8 -0.00076 -0.00120 0.00178
Sb9 0.00022 0.00244 0.00538
Tl1 -0.00271 0.00277 -0.00060
Tl2 0.00031 0.00003 0.00033

O4 moved by 0.00125 0.00424 0.01433; energy -122169.916661
Li1 0.00200 0.00079 -0.00312
Li2 0.00060 0.00076 -0.00254
O1 -0.00582 0.00812 0.01131
O2 0.00079 0.00274 0.00869
O3 0.01390 0.02038 -0.00229
O4 -0.03310 -0.07970 -0.23261
O5 0.02979 -0.00663 0.00347
O6 -0.01584 -0.01135 -0.00138
O7 -0.01869 0.01360 0.01224
O8 -0.00530 -0.00010 -0.00502
O9 -0.00206 -0.00145 0.00312
O10 -0.00206 0.00174 0.00515
O11 -0.00062 0.00046 0.00345
O12 -0.00157 -0.00119 0.00292
O13 -0.00178 -0.00058 0.00311
O14 -0.00249 -0.00091 0.00753
O15 -0.01143 -0.02270 0.02409
O16 -0.00135 0.00512 -0.00832
O17 0.00143 -0.00116 -0.00229
O18 -0.00242 0.00972 -0.00928
O19 0.00090 -0.00009 -0.00394
O20 0.00107 0.00061 -0.00579
O21 -0.00022 0.00139 -0.00139
O22 0.00038 -0.00058 0.00416
O23 0.00281 -0.00403 0.00275
O24 -0.00208 -0.00153 0.00314
O25 -0.00034 0.00131 0.00443
O26 0.00049 0.00097 0.00562
O27 -0.00035 0.00005 0.00043
Rb1 -0.00122 -0.00169 -0.00344
Rb2 0.00082 -0.00231 0.00354
Rb3 -0.00144 0.00123 -0.00193
Ag1 -0.00095 -0.00028 0.00099
Ag2 0.00261 0.00275 0.00603
Sb1 0.02854 0.05143 0.13717
Sb2 0.00488 0.01722 0.04439
Sb3 0.01218 -0.00585 -0.00260
Sb4 0.00637 -0.00109 -0.00825
Sb5 0.01187 0.01558 0.00198
Sb6 -0.01297 -0.01398 0.01158
Sb7 0.00089 0.00729 0.00402
Sb8 0.00067 0.00041 -0.00816
Sb9 0.00038 -0.00455 -0.01448
Tl1 0.00292 -0.00230 0.00400
Tl2 -0.00222 0.00037 -0.00250

O4 moved by -0.00125 -0.00424 -0.01433; energy -122169.916752
Li1 -0.00183 -0.00181 0.00288
Li2 0.00032 -0.00092 0.00161
O1 0.00611 -0.00756 -0.01022
O2 -0.00109 -0.00254 -0.00873
O3 -0.01391 -0.01957 0.00242
O4 0.03077 0.07328 0.21660
O5 -0.02907 0.00617 -0.00359
O6 0.01523 0.01216 0.00225
O7 0.01919 -0.01464 -0.01313
O8 0.00515 -0.00010 0.00478
O9 0.00299 0.00202 -0.00331
O10 0.00204 -0.00231 -0.00533
O11 0.00030 -0.00051 -0.00252
O12 0.00172 0.00083 -0.00383
O13 0.00217 0.00104 -0.00262
O14 0.00191 0.00110 -0.00651
O15 0.01193 0.02260 -0.02283
O16 0.00133 -0.00532 0.00796
O17 -0.00222 0.00083 0.00141
O18 0.00267 -0.00909 0.00959
O19 -0.00138 0.00041 0.00356
O20 -0.00120 -0.00048 0.00507
O21 0.00043 -0.00168 0.00077
O22 0.00040 0.00058 -0.00444
O23 -0.00163 0.00316 -0.00314
O24 0.00088 0.00159 -0.00219
O25 0.00000 -0.00085 -0.00362
O26 0.00011 -0.00091 -0.00463
O27 -0.00002 -0.00191 -0.00147
Rb1 0.00105 0.00132 0.00298
Rb2 -0.00066 0.00223 -0.00226
Rb3 0.00121 -0.00139 0.00212
Ag1 0.00075 0.00042 -0.00117
Ag2 -0.00277 -0.00216 -0.00611
Sb1 -0.02758 -0.04441 -0.12519
Sb2 -0.00714 -0.01660 -0.04599
Sb3 -0.01315 0.00637 0.00344
Sb4 -0.00419 0.00074 0.00845
Sb5 -0.01022 -0.01589 -0.00058
Sb6 0.01451 0.01346 -0.01014
Sb7 -0.00077 -0.00669 -0.00374
Sb8 -0.00238 -0.00031 0.00881
Sb9 -0.00121 0.00550 0.01310
Tl1 -0.00235 0.00217 -0.00237
Tl2 0.00160 -0.00030 0.00186

O5 moved by 0.01500 0.00000 0.00000; energy -122169.916957
Li1 0.00066 -0.00054 -0.00022
Li2 0.00060 -0.00009 -0.00038
O1 0.00584 -0.00741 -0.00232
O2 0.00321 -0.00464 -0.00559
O3 -0.00673 -0.01358 0.00304
O4 0.02876 0.00053 0.02735
O5 -0.20396 0.02269 -0.03553
O6 -0.00596 0.00409 -0.00712
O7 -0.00332 0.00135 0.00185
O8 0.00184 -0.00933 -0.01414
O9 0.00165 0.00102 -0.00053
O10 0.00008 -0.00055 -0.00008
O11 0.00127 -0.00166 -0.00143
O12 0.00266 0.00126 -0.00141
O13 0.00961 -0.00628 0.00561
O14 0.00262 0.00025 -0.00219
O15 0.02183 0.01622 -0.00911
O16 0.00164 -0.00029 -0.00003
O17 -0.00298 0.00207 -0.00188
O18 -0.00316 0.00831 0.00313
O19 -0.00362 0.00201 0.00064
O20 -0.00457 0.01297 -0.00536
O21 -0.00071 -0.00109 -0.00099
O22 0.00108 0.00025 -0.00029
O23 0.00301 -0.00177 -0.00050
O24 0.00003 -0.00075 0.00098
O25 0.00161 -0.00034 -0.00038
O26 0.00191 -0.00091 -0.00051
O27 0.00020 -0.00357 -0.00090
Rb1 0.00022 -0.00049 0.00024
Rb2 -0.00087 0.00197 -0.00133
Rb3 0.00252 -0.00005 -0.00012
Ag1 0.00474 0.00169 -0.00173
Ag2 -0.00693 -0.00126 -0.00138
Sb1 0.09747 -0.02723 0.00087
Sb2 0.05649 0.00794 0.03106
Sb3 0.00314 0.00272 0.00679
Sb4 -0.00186 -0.00060 -0.00075
Sb5 -0.01047 -0.01004 0.00681
Sb6 0.01388 -0.00103 -0.00303
Sb7 -0.00050 -0.00226 0.00536
Sb8 -0.00361 -0.00021 0.00112
Sb9 -0.00800 0.00513 0.00348
Tl1 -0.00156 0.00312 -0.00058
Tl2 0.00024 0.00038 0.00147

O5 moved by -0.01500 0.00000 0.00000; energy -122169.916909
Li1 -0.00047 -0.00048 -0.00005
Li2 0.00031 -0.00006 -0.00056
O1 -0.00540 0.00765 0.00310
O2 -0.00359 0.00495 0.00577
O3 0.00658 0.01408 -0.00294
O4 -0.02876 -0.00079 -0.02885
O5 0.21337 -0.02885 0.03380
O6 0.00549 -0.00325 0.00806
O7 0.00360 -0.00219 -0.00247
O8 -0.00192 0.00903 0.01378
O9 -0.00074 -0.00047 0.00035
O10 -0.00010 0.00000 -0.00007
O11 -0.00159 0.00162 0.00235
O12 -0.00249 -0.00157 0.00047
O13 -0.00916 0.00666 -0.00499
O14 -0.00318 -0.00008 0.00321
O15 -0.02163 -0.01604 0.00999
O16 -0.00163 -0.00006 -0.00029
O17 0.00218 -0.00240 0.00100
O18 0.00376 -0.00768 -0.00277
O19 0.00313 -0.00167 -0.00101
O20 0.00435 -0.01271 0.00459
O21 0.00092 0.00083 0.00035
O22 -0.00033 -0.00024 -0.00001
O23 -0.00186 0.00093 0.00004
O24 -0.00123 0.00081 -0.00003
O25 -0.00194 0.00078 0.00116
O26 -0.00131 0.00096 0.00151
O27 -0.00060 0.00166 -0.00014
Rb1 -0.00039 0.00011 -0.00071
Rb2 0.00102 -0.00204 0.00254
Rb3 -0.00273 -0.00006 0.00028
Ag1 -0.00366 -0.00119 0.00168
Ag2 0.00692 0.00196 0.00129
Sb1 -0.10940 0.03328 -0.00143
Sb2 -0.05832 -0.00728 -0.03284
Sb3 -0.00410 -0.00222 -0.00598
Sb4 0.00405 0.00022 0.00092
Sb5 0.01205 0.00977 -0.00547
Sb6 -0.01228 0.00062 0.00449
Sb7 0.00069 0.00280 -0.00507
Sb8 0.00191 0.00033 -0.00041
Sb9 0.00725 -0.00417 -0.00472
Tl1 0.00213 -0.00321 0.00220
Tl2 -0.00089 -0.00032 -0.00211

O5 moved by 0.00423 0.01439 0.00000; energy -122169.917566
Li1 0.00013 -0.00025 -0.00064
Li2 0.00057 -0.00060 -0.00066
O1 -0.00302 -0.00032 -0.00078
O2 -0.00668 0.00259 0.00457
O3 -0.00896 0.02382 -0.00627
O4 0.00881 -0.00972 0.00424
O5 -0.03413 -0.11926 -0.05812
O6 -0.00160 -0.00121 -0.00928
O7 0.00032 -0.00018 0.00406
O8 -0.00299 0.00220 0.00611
O9 0.00093 -0.00092 0.00202
O10 -0.00008 -0.00098 0.00070
O11 -0.00025 0.00043 0.00175
O12 -0.00051 -0.00160 0.00008
O13 0.00188 -0.00149 0.00082
O14 0.00042 0.00056 -0.00022
O15 0.01173 0.00190 -0.00436
O16 0.00080 0.00392 -0.00081
O17 0.00095 0.00309 -0.00198
O18 0.01688 0.03201 0.00778
O19 0.00100 0.00396 0.00029
O20 0.00177 0.01138 -0.00549
O21 0.00077 0.00199 -0.00029
O22 0.00064 0.00070 -0.00063
O23 0.00119 -0.00093 -0.00002
O24 -0.00052 0.00060 0.00052
O25 0.00072 0.00131 0.00067
O26 -0.00047 0.00084 0.00182
O27 0.00011 0.00105 -0.00090
Rb1 -0.00024 0.00023 -0.00080
Rb2 0.00091 0.00004 0.00130
Rb3 0.00111 0.00328 -0.00262
Ag1 0.00577 0.00389 0.00113
Ag2 -0.00041 0.00044 -0.00017
Sb1 0.00120 0.03571 0.00631
Sb2 0.01844 0.04324 0.04150
Sb3 -0.00067 -0.00111 -0.00563
Sb4 0.00078 0.00085 -0.00070
Sb5 -0.00336 -0.00609 0.00254
Sb6 -0.01607 -0.02549 0.00597
Sb7 -0.00155 -0.00254 0.00510
Sb8 -0.00009 -0.00126 -0.00045
Sb9 0.00399 -0.00197 -0.00064
Tl1 0.00346 -0.00448 0.00219
Tl2 -0.00369 0.00041 -0.00002

O5 moved by -0.00423 -0.01439 0.00000; energy -122169.917566
Li1 0.00007 -0.00076 0.00039
Li2 0.00034 0.00044 -0.00027
O1 0.00364 0.00055 0.00157
O2 0.00630 -0.00235 -0.00450
O3 0.00835 -0.02307 0.00631
O4 -0.00777 0.00967 -0.00456
O5 0.03409 0.11975 0.06016
O6 0.00118 0.00213 0.00998
O7 -0.00008 -0.00063 -0.00467
O8 0.00303 -0.00248 -0.00649
O9 0.00000 0.00146 -0.00220
O10 0.00007 0.00042 -0.00087
O11 -0.00006 -0.00048 -0.00085
O12 0.00067 0.00127 -0.00103
O13 -0.00143 0.00196 -0.00034
O14 -0.00099 -0.00036 0.00116
O15 -0.01102 -0.00126 0.00500
O16 -0.00085 -0.00417 0.00055
O17 -0.00180 -0.00339 0.00117
O18 -0.01698 -0.03257 -0.00777
O19 -0.00153 -0.00367 -0.00073
O20 -0.00181 -0.01123 0.00471
O21 -0.00054 -0.00225 -0.00037
O22 0.00015 -0.00070 0.00031
O23 0.00002 0.00006 -0.00043
O24 -0.00066 -0.00053 0.00042
O25 -0.00102 -0.00088 0.00011
O26 0.00109 -0.00079 -0.00082
O27 -0.00051 -0.00295 -0.00013
Rb1 0.00008 -0.00061 0.00033
Rb2 -0.00074 -0.00008 -0.00010
Rb3 -0.00132 -0.00354 0.00302
Ag1 -0.00568 -0.00374 -0.00125
Ag2 0.00028 0.00020 0.00006
Sb1 -0.00298 -0.03532 -0.00861
Sb2 -0.02068 -0.04286 -0.04552
Sb3 -0.00029 0.00163 0.00653
Sb4 0.00138 -0.00119 0.00095
Sb5 0.00492 0.00558 -0.00122
Sb6 0.01792 0.02520 -0.00462
Sb7 0.00161 0.00310 -0.00477
Sb8 -0.00167 0.00139 0.00115
Sb9 -0.00481 0.00298 -0.00060
Tl1 -0.00298 0.00441 -0.00060
Tl2 0.00302 -0.00032 -0.00061

O5 moved by 0.00125 0.00424 0.01433; energy -122169.916693
Li1 -0.00008 -0.00190 -0.00473
Li2 0.00057 -0.00055 -0.00177
O1 -0.00414 0.00053 -0.00427
O2 -0.01690 0.01172 0.01058
O3 -0.00105 0.01020 -0.01008
O4 0.02899 -0.00652 0.00345
O5 -0.04135 -0.08116 -0.22123
O6 -0.00579 -0.01265 0.01897
O7 0.00085 0.00315 0.00929
O8 -0.00514 0.00825 0.01087
O9 0.00034 -0.00046 0.00539
O10 0.00042 0.00023 0.00443
O11 -0.00063 0.00129 0.00504
O12 -0.00167 -0.00174 0.00134
O13 0.00155 -0.00219 0.00186
O14 -0.00051 0.00010 0.00347
O15 -0.01009 -0.00798 -0.00180
O16 0.00021 0.00151 -0.00585
O17 0.00017 0.00003 -0.00637
O18 0.01348 0.02389 -0.00142
O19 0.00121 -0.00024 -0.00087
O20 -0.00066 0.00363 -0.00669
O21 0.00027 0.00136 0.00046
O22 -0.00214 -0.00072 0.00720
O23 -0.00072 -0.00109 0.00369
O24 -0.00146 -0.00056 0.00280
O25 0.00213 0.00078 0.00234
O26 -0.00161 0.00235 0.00556
O27 0.00018 0.00227 -0.00203
Rb1 -0.00027 0.00020 -0.00340
Rb2 -0.00061 0.00155 0.00012
Rb3 -0.00148 -0.00125 0.00474
Ag1 0.00199 0.00149 0.00402
Ag2 -0.00111 -0.00094 0.00087
Sb1 0.00769 0.01479 0.04447
Sb2 0.02885 0.04544 0.13039
Sb3 -0.00033 -0.00466 -0.01487
Sb4 0.00144 0.00042 -0.00764
Sb5 0.00045 0.00495 0.00468
Sb6 -0.01434 -0.01421 0.01121
Sb7 0.01080 0.01159 0.00055
Sb8 0.00380 -0.00252 -0.00875
Sb9 0.01001 -0.00624 -0.00040
Tl1 0.00360 -0.00337 0.00481
Tl2 -0.00693 -0.00080 -0.00045

O5 moved by -0.00125 -0.00424 -0.01433; energy -122169.916608
Li1 0.00029 0.00090 0.00452
Li2 0.00035 0.00039 0.00085
O1 0.00479 -0.00028 0.00504
O2 0.01634 -0.01134 -0.01040
O3 0.00078 -0.01021 0.01029
O4 -0.02876 0.00654 -0.00379
O5 0.04525 0.08772 0.23693
O6 0.00556 0.01410 -0.01875
O7 -0.00062 -0.00397 -0.00990
O8 0.00536 -0.00874 -0.01145
O9 0.00060 0.00100 -0.00560
O10 -0.00043 -0.00080 -0.00462
O11 0.00033 -0.00137 -0.00417
O12 0.00183 0.00138 -0.00229
O13 -0.00109 0.00267 -0.00144
O14 -0.00006 0.00010 -0.00258
O15 0.01112 0.00871 0.00227
O16 -0.00023 -0.00185 0.00560
O17 -0.00105 -0.00034 0.00553
O18 -0.01343 -0.02407 0.00186
O19 -0.00174 0.00060 0.00054
O20 0.00051 -0.00363 0.00608
O21 -0.00006 -0.00166 -0.00109
O22 0.00296 0.00075 -0.00759
O23 0.00195 0.00023 -0.00414
O24 0.00030 0.00064 -0.00188
O25 -0.00240 -0.00036 -0.00158
O26 0.00224 -0.00229 -0.00456
O27 -0.00056 -0.00413 0.00097
Rb1 0.00011 -0.00058 0.00294
Rb2 0.00077 -0.00161 0.00106
Rb3 0.00124 0.00086 -0.00431
Ag1 -0.00212 -0.00133 -0.00425
Ag2 0.00100 0.00162 -0.00099
Sb1 -0.00993 -0.01411 -0.04709
Sb2 -0.03445 -0.05139 -0.14758
Sb3 -0.00059 0.00526 0.01588
Sb4 0.00069 -0.00073 0.00797
Sb5 0.00107 -0.00556 -0.00330
Sb6 0.01632 0.01409 -0.00991
Sb7 -0.01088 -0.01127 -0.00037
Sb8 -0.00561 0.00264 0.00949
Sb9 -0.01086 0.00726 -0.00079
Tl1 -0.00311 0.00331 -0.00325
Tl2 0.00623 0.00085 -0.00016

O6 moved by 0.01500 0.00000 0.00000; energy -122169.917248
Li1 0.00985 0.00337 0.00344
Li2 -0.00071 0.00014 -0.00141
O1 0.00241 -0.00153 -0.00165
O2 0.00015 -0.00053 -0.00126
O3 -0.00208 -0.00626 -0.00382
O4 0.02703 0.00754 -0.02089
O5 -0.00564 0.00013 -0.00563
O6 -0.16712 -0.13570 0.03533
O7 -0.00614 0.02561 0.01060
O8 -0.00516 -0.00924 0.00050
O9 -0.00277 -0.00692 -0.00416
O10 -0.00145 0.00097 0.00102
O11 0.00098 -0.00098 0.00031
O12 0.00034 -0.00062 -0.00091
O13 0.00063 0.00056 -0.00049
O14 0.00054 0.00020 -0.00023
O15 0.00147 0.00312 -0.00306
O16 0.00020 0.00134 -0.00077
O17 -0.00191 0.00099 -0.00045
O18 0.00087 0.00657 -0.00212
O19 -0.00595 0.00265 0.00212
O20 0.00048 0.01390 0.01088
O21 0.00447 0.00748 -0.00210
O22 0.00363 0.00581 -0.01471
O23 0.02614 0.00007 -0.01198
O24 0.00243 0.00298 -0.00147
O25 0.00070 -0.00111 -0.00136
O26 0.00234 -0.00118 -0.00153
O27 0.00031 -0.00096 -0.00110
Rb1 -0.00048 -0.00122 -0.00055
Rb2 -0.00265 0.00243 -0.00180
Rb3 0.00024 -0.00086 0.00122
Ag1 -0.00072 0.00173 -0.00165
Ag2 -0.00597 0.00159 -0.00290
Sb1 -0.00071 0.00540 0.01384
Sb2 0.03286 0.01957 -0.00471
Sb3 0.01199 -0.00179 0.00041
Sb4 0.00032 -0.00161 0.00149
Sb5 -0.00062 -0.00240 0.00225
Sb6 0.01086 -0.00500 -0.00274
Sb7 0.07779 0.05682 -0.00638
Sb8 -0.00625 0.00521 0.01618
Sb9 -0.00191 0.00204 0.00210
Tl1 -0.00160 -0.00093 0.00022
Tl2 0.00084 0.00062 -0.00011

O6 moved by -0.01500 0.00000 0.00000; energy -122169.917273
Li1 -0.00951 -0.00423 -0.00336
Li2 0.00161 -0.00030 0.00049
O1 -0.00185 0.00185 0.00248
O2 -0.00046 0.00074 0.00124
O3 0.00181 0.00658 0.00402
O4 -0.02683 -0.00797 0.02091
O5 0.00581 -0.00034 0.00537
O6 0.16282 0.13114 -0.03415
O7 0.00659 -0.02657 -0.01138
O8 0.00496 0.00915 -0.00074
O9 0.00361 0.00739 0.00397
O10 0.00143 -0.00152 -0.00120
O11 -0.00130 0.00096 0.00062
O12 -0.00018 0.00028 -0.00004
O13 -0.00020 -0.00010 0.00096
O14 -0.00110 -0.00001 0.00117
O15 -0.00067 -0.00256 0.00366
O16 -0.00022 -0.00164 0.00051
O17 0.00107 -0.00128 -0.00039
O18 -0.00052 -0.00615 0.00241
O19 0.00532 -0.00230 -0.00246
O20 -0.00064 -0.01359 -0.01130
O21 -0.00426 -0.00773 0.00147
O22 -0.00290 -0.00574 0.01401
O23 -0.02407 -0.00097 0.01119
O24 -0.00359 -0.00286 0.00236
O25 -0.00102 0.00153 0.00212
O26 -0.00171 0.00121 0.00248
O27 -0.00069 -0.00093 0.00006
Rb1 0.00032 0.00083 0.00008
Rb2 0.00258 -0.00240 0.00301
Rb3 -0.00047 0.00068 -0.00102
Ag1 0.00052 -0.00157 0.00145
Ag2 0.00592 -0.00086 0.00278
Sb1 -0.00151 -0.00470 -0.01636
Sb2 -0.03511 -0.01979 0.00320
Sb3 -0.01296 0.00216 0.00033
Sb4 0.00183 0.00122 -0.00123
Sb5 0.00220 0.00197 -0.00092
Sb6 -0.00907 0.00466 0.00414
Sb7 -0.07389 -0.05047 0.00575
Sb8 0.00457 -0.00500 -0.01526
Sb9 0.00109 -0.00103 -0.00333
Tl1 0.00211 0.00080 0.00139
Tl2 -0.00146 -0.00054 -0.00053

O6 moved by 0.00423 0.01439 0.00000; energy -122169.915696
Li1 0.00615 0.01629 0.01262
Li2 0.00001 0.00072 -0.00033
O1 0.00128 -0.00136 -0.00112
O2 0.00071 -0.00140 -0.00078
O3 -0.00709 -0.00587 0.00687
O4 0.02407 -0.00055 -0.01840
O5 0.00198 -0.00268 -0.01452
O6 -0.17748 -0.33765 0.06974
O7 0.00263 0.04229 0.01781
O8 -0.01460 0.02148 -0.00008
O9 -0.00711 -0.00689 0.00693
O10 -0.00202 0.00279 0.00235
O11 -0.00065 0.00230 0.00188
O12 -0.00022 -0.00064 -0.00030
O13 -0.00003 0.00136 -0.00079
O14 -0.00018 0.00107 -0.00121
O15 0.00270 0.00444 -0.00336
O16 -0.00167 0.00440 0.00091
O17 -0.00168 0.00191 0.00008
O18 0.00642 0.01596 -0.00404
O19 -0.00291 0.03822 0.01082
O20 0.00905 0.01455 0.01914
O21 0.00905 0.01525 -0.00314
O22 0.02033 0.00171 -0.03075
O23 0.01592 -0.00914 -0.00561
O24 0.00343 0.00338 -0.00193
O25 0.00099 -0.00282 -0.00178
O26 0.00120 -0.00139 -0.00062
O27 -0.00021 -0.00118 -0.00061
Rb1 -0.00091 -0.00356 0.00085
Rb2 0.00169 0.00289 -0.00009
Rb3 0.00011 -0.00155 0.00232
Ag1 0.00046 0.00316 -0.00120
Ag2 -0.00103 0.00115 -0.00134
Sb1 -0.00365 0.01526 0.00937
Sb2 0.03367 0.10136 -0.03756
Sb3 0.01400 -0.01873 -0.01254
Sb4 0.00131 -0.00463 0.00147
Sb5 -0.00029 -0.00403 0.00180
Sb6 0.00742 -0.01568 -0.02056
Sb7 0.06884 0.09103 -0.01349
Sb8 -0.00869 0.01752 0.00985
Sb9 -0.00143 0.00287 0.00058
Tl1 -0.00177 -0.00513 0.00220
Tl2 0.00020 0.00156 -0.00143

O6 moved by -0.00423 -0.01439 0.00000; energy -122169.915680
Li1 -0.00591 -0.01714 -0.01299
Li2 0.00088 -0.00087 -0.00063
O1 -0.00073 0.00167 0.00194
O2 -0.00104 0.00163 0.00078
O3 0.00679 0.00611 -0.00673
O4 -0.02358 0.00053 0.01820
O5 -0.00184 0.00260 0.01444
O6 0.17164 0.34102 -0.07378
O7 -0.00269 -0.04431 -0.01928
O8 0.01494 -0.02197 -0.00012
O9 0.00801 0.00754 -0.00706
O10 0.00204 -0.00338 -0.00258
O11 0.00034 -0.00235 -0.00098
O12 0.00039 0.00031 -0.00064
O13 0.00046 -0.00089 0.00128
O14 -0.00039 -0.00089 0.00217
O15 -0.00191 -0.00387 0.00396
O16 0.00163 -0.00468 -0.00113
O17 0.00084 -0.00222 -0.00092
O18 -0.00602 -0.01551 0.00437
O19 0.00216 -0.03673 -0.01104
O20 -0.00897 -0.01433 -0.01942
O21 -0.00884 -0.01563 0.00254
O22 -0.01938 -0.00187 0.02982
O23 -0.01476 0.00806 0.00522
O24 -0.00459 -0.00332 0.00289
O25 -0.00129 0.00324 0.00255
O26 -0.00059 0.00146 0.00164
O27 -0.00018 -0.00072 -0.00041
Rb1 0.00077 0.00318 -0.00129
Rb2 -0.00155 -0.00291 0.00128
Rb3 -0.00033 0.00138 -0.00212
Ag1 -0.00066 -0.00300 0.00102
Ag2 0.00098 -0.00051 0.00126
Sb1 0.00146 -0.01461 -0.01181
Sb2 -0.04009 -0.11326 0.04296
Sb3 -0.01517 0.01924 0.01346
Sb4 0.00082 0.00430 -0.00122
Sb5 0.00187 0.00360 -0.00051
Sb6 -0.00564 0.01542 0.02175
Sb7 -0.05887 -0.08063 0.01210
Sb8 0.00695 -0.01732 -0.00930
Sb9 0.00061 -0.00188 -0.00185
Tl1 0.00226 0.00504 -0.00063
Tl2 -0.00084 -0.00149 0.00079

O6 moved by 0.00125 0.00424 0.01433; energy -122169.917374
Li1 0.00450 0.01598 0.05095
Li2 -0.00056 0.00014 -0.00234
O1 -0.00063 0.00045 0.00190
O2 -0.00144 0.00100 0.00294
O3 -0.00574 0.00577 0.00639
O4 -0.00434 -0.00427 -0.00522
O5 -0.00671 -0.00847 0.01760
O6 -0.01799 -0.03694 -0.14361
O7 0.00347 0.02331 0.00161
O8 -0.00182 -0.00149 -0.00841
O9 -0.00584 0.00671 0.00718
O10 -0.00088 0.00066 0.00223
O11 -0.00056 0.00068 0.00011
O12 -0.00054 -0.00008 0.00118
O13 0.00029 0.00030 0.00258
O14 -0.00002 -0.00013 0.00310
O15 -0.00134 -0.00095 0.00133
O16 -0.00014 0.00064 -0.00002
O17 -0.00094 0.00114 0.00176
O18 0.00018 0.00082 -0.00142
O19 0.00016 0.00431 -0.00802
O20 0.00933 0.01659 0.00810
O21 0.00092 0.00268 -0.00321
O22 -0.01545 -0.01129 0.01554
O23 -0.00176 -0.00140 -0.00782
O24 -0.00247 -0.00065 0.00119
O25 -0.00084 0.00117 0.00378
O26 -0.00017 0.00040 0.00225
O27 -0.00082 -0.00100 0.00127
Rb1 -0.00085 -0.00020 -0.00064
Rb2 0.00049 0.00047 0.00312
Rb3 -0.00043 0.00077 -0.00217
Ag1 -0.00349 0.00141 -0.00248
Ag2 0.00067 0.00008 0.00105
Sb1 0.01108 0.00092 -0.00629
Sb2 -0.00055 -0.01406 0.03895
Sb3 0.00686 -0.00968 0.00424
Sb4 0.00246 0.00008 -0.00355
Sb5 0.00219 -0.00065 -0.00308
Sb6 0.00409 -0.01150 0.00057
Sb7 0.01915 0.01958 0.02759
Sb8 0.01152 -0.00126 -0.00218
Sb9 0.00272 -0.00095 -0.00567
Tl1 -0.00133 -0.00133 0.00113
Tl2 -0.00242 0.00031 -0.00352

O6 moved by -0.00125 -0.00424 -0.01433; energy -122169.917324
Li1 -0.00480 -0.01877 -0.05669
Li2 0.00150 -0.00029 0.00142
O1 0.00118 -0.00015 -0.00109
O2 0.00109 -0.00077 -0.00293
O3 0.00533 -0.00530 -0.00608
O4 0.00525 0.00414 0.00475
O5 0.00667 0.00801 -0.01726
O6 0.01853 0.03979 0.15112
O7 -0.00331 -0.02453 -0.00245
O8 0.00178 0.00141 0.00812
O9 0.00687 -0.00628 -0.00749
O10 0.00088 -0.00123 -0.00240
O11 0.00025 -0.00073 0.00082
O12 0.00071 -0.00026 -0.00212
O13 0.00014 0.00016 -0.00210
O14 -0.00056 0.00033 -0.00215
O15 0.00211 0.00151 -0.00075
O16 0.00013 -0.00093 -0.00027
O17 0.00010 -0.00144 -0.00261
O18 0.00014 -0.00045 0.00173
O19 -0.00070 -0.00403 0.00764
O20 -0.00921 -0.01617 -0.00859
O21 -0.00072 -0.00299 0.00258
O22 0.01643 0.01147 -0.01623
O23 0.00285 0.00050 0.00747
O24 0.00129 0.00072 -0.00024
O25 0.00053 -0.00074 -0.00301
O26 0.00078 -0.00034 -0.00125
O27 0.00043 -0.00089 -0.00230
Rb1 0.00069 -0.00018 0.00017
Rb2 -0.00032 -0.00053 -0.00192
Rb3 0.00021 -0.00093 0.00236
Ag1 0.00325 -0.00126 0.00227
Ag2 -0.00073 0.00056 -0.00114
Sb1 -0.01308 -0.00024 0.00384
Sb2 -0.00179 0.01490 -0.04160
Sb3 -0.00786 0.01024 -0.00347
Sb4 -0.00030 -0.00042 0.00377
Sb5 -0.00061 0.00022 0.00442
Sb6 -0.00235 0.01115 0.00090
Sb7 -0.01956 -0.01952 -0.02785
Sb8 -0.01333 0.00136 0.00279
Sb9 -0.00352 0.00194 0.00442
Tl1 0.00184 0.00122 0.00048
Tl2 0.00180 -0.00024 0.00289

O7 moved by 0.01500 0.00000 0.00000; energy -122169.916677
Li1 0.01246 0.00049 -0.00167
Li2 -0.00072 0.00102 -0.00170
O1 0.00247 -0.00200 -0.00151
O2 -0.00028 -0.00035 0.00081
O3 -0.00145 -0.00158 -0.00019
O4 0.00357 -0.01023 -0.01725
O5 -0.00344 0.00109 0.00065
O6 -0.00669 0.00498 0.00307
O7 -0.24465 0.02997 -0.02765
O8 0.02933 -0.00139 0.03007
O9 0.02955 0.01913 -0.01628
O10 0.00108 -0.00331 -0.00387
O11 0.00710 -0.00374 -0.00268
O12 0.00176 0.00012 -0.00144
O13 0.00158 -0.00026 -0.00027
O14 0.00173 0.00033 0.00082
O15 0.00149 0.00199 -0.00149
O16 0.00210 -0.00143 -0.00011
O17 -0.00012 0.00027 -0.00125
O18 -0.00456 0.00604 -0.00818
O19 -0.00158 0.00511 -0.00131
O20 -0.00246 0.00095 0.00001
O21 -0.00442 -0.00707 0.00120
O22 -0.00157 0.00310 0.00066
O23 0.00141 0.00044 0.00033
O24 0.00068 -0.00095 0.00027
O25 0.00240 0.00023 -0.00289
O26 0.00743 -0.00159 0.00158
O27 0.00073 -0.00103 -0.00029
Rb1 0.00641 0.00509 0.00482
Rb2 -0.00181 0.00226 0.00035
Rb3 0.00092 -0.00060 0.00029
Ag1 -0.00031 -0.00018 -0.00026
Ag2 -0.00767 -0.00086 -0.00038
Sb1 0.00184 0.00324 0.00686
Sb2 0.05157 0.00794 0.03964
Sb3 0.12664 -0.04943 -0.00791
Sb4 -0.00556 0.00252 0.00330
Sb5 -0.00159 -0.00114 0.00066
Sb6 -0.00083 -0.00390 0.00410
Sb7 0.00857 -0.00033 -0.00281
Sb8 -0.01230 -0.00960 0.00243
Sb9 -0.00410 0.00238 -0.00048
Tl1 0.00113 0.00249 -0.00156
Tl2 0.00218 -0.00019 0.00149

O7 moved by -0.01500 0.00000 0.00000; energy -122169.916723
Li1 -0.01223 -0.00134 0.00128
Li2 0.00163 -0.00119 0.00078
O1 -0.00192 0.00231 0.00231
O2 -0.00006 0.00058 -0.00083
O3 0.00118 0.00193 0.00035
O4 -0.00270 0.01010 0.01691
O5 0.00348 -0.00136 -0.00077
O6 0.00603 -0.00431 -0.00239
O7 0.23486 -0.02431 0.02966
O8 -0.02844 0.00115 -0.02927
O9 -0.02790 -0.01807 0.01550
O10 -0.00107 0.00266 0.00355
O11 -0.00746 0.00372 0.00362
O12 -0.00159 -0.00045 0.00048
O13 -0.00114 0.00071 0.00074
O14 -0.00231 -0.00015 0.00012
O15 -0.00070 -0.00145 0.00207
O16 -0.00208 0.00111 -0.00016
O17 -0.00068 -0.00057 0.00036
O18 0.00494 -0.00561 0.00836
O19 0.00111 -0.00483 0.00094
O20 0.00229 -0.00085 -0.00073
O21 0.00455 0.00671 -0.00178
O22 0.00233 -0.00306 -0.00095
O23 -0.00024 -0.00125 -0.00074
O24 -0.00187 0.00102 0.00067
O25 -0.00271 0.00022 0.00361
O26 -0.00680 0.00164 -0.00062
O27 -0.00110 -0.00085 -0.00076
Rb1 -0.00683 -0.00579 -0.00563
Rb2 0.00197 -0.00233 0.00084
Rb3 -0.00114 0.00044 -0.00008
Ag1 0.00010 0.00030 0.00007
Ag2 0.00755 0.00149 0.00026
Sb1 -0.00390 -0.00257 -0.00927
Sb2 -0.05437 -0.00749 -0.04157
Sb3 -0.11813 0.04359 0.00649
Sb4 0.00770 -0.00285 -0.00305
Sb5 0.00313 0.00073 0.00069
Sb6 0.00243 0.00349 -0.00268
Sb7 -0.00838 0.00086 0.00301
Sb8 0.01052 0.00962 -0.00176
Sb9 0.00328 -0.00138 -0.00072
Tl1 -0.00057 -0.00256 0.00315
Tl2 -0.00278 0.00026 -0.00211

O7 moved by 0.00423 0.01439 0.00000; energy -122169.917453
Li1 0.00348 0.00465 0.00514
Li2 0.00143 -0.00104 0.00062
O1 -0.00001 0.00068 0.00182
O2 -0.00031 -0.00018 0.00138
O3 0.00035 0.00216 0.00048
O4 -0.00308 0.00255 0.00794
O5 0.00075 -0.00008 0.00365
O6 0.02331 0.03825 0.01252
O7 -0.04163 -0.13283 -0.06020
O8 0.00552 -0.01229 0.00196
O9 0.01862 0.00225 -0.01048
O10 -0.00938 0.00440 0.00884
O11 -0.00182 -0.00032 -0.00014
O12 -0.00092 -0.00276 0.00064
O13 -0.00089 0.00083 0.00197
O14 0.00002 0.00150 0.00158
O15 -0.00027 -0.00144 0.00183
O16 0.00044 -0.00052 0.00007
O17 0.00026 0.00020 -0.00049
O18 -0.00059 0.00004 -0.01051
O19 0.00140 0.00894 -0.00268
O20 0.00171 0.00415 0.00075
O21 -0.00563 0.01867 -0.00663
O22 0.00352 0.00471 -0.00204
O23 0.00312 0.00267 -0.00042
O24 -0.00027 0.00322 -0.00012
O25 0.00011 0.00068 -0.00141
O26 0.00108 -0.00073 -0.00101
O27 0.00019 -0.00008 -0.00076
Rb1 0.00787 0.00833 0.00702
Rb2 0.00212 -0.00257 0.00125
Rb3 -0.00028 -0.00070 -0.00057
Ag1 -0.00057 0.00029 -0.00081
Ag2 0.00028 0.00118 -0.00024
Sb1 -0.00109 -0.00168 -0.00790
Sb2 0.01146 0.04392 0.03317
Sb3 -0.00229 0.03957 0.00544
Sb4 0.00728 -0.00338 -0.00247
Sb5 0.00168 -0.00032 -0.00026
Sb6 -0.00158 -0.00479 0.00328
Sb7 -0.02000 -0.02619 0.00425
Sb8 -0.00616 -0.00597 0.00229
Sb9 -0.00097 0.00228 -0.00060
Tl1 0.00159 0.00018 0.00232
Tl2 0.00014 0.00157 -0.00052

O7 moved by -0.00423 -0.01439 0.00000; energy -122169.917473
Li1 -0.00268 -0.00431 -0.00581
Li2 -0.00050 0.00089 -0.00153
O1 0.00055 -0.00036 -0.00101
O2 -0.00002 0.00041 -0.00139
O3 -0.00064 -0.00182 -0.00028
O4 0.00389 -0.00272 -0.00828
O5 -0.00070 -0.00022 -0.00377
O6 -0.02317 -0.03626 -0.01142
O7 0.04153 0.13022 0.05905
O8 -0.00585 0.01198 -0.00242
O9 -0.01767 -0.00184 0.01018
O10 0.00945 -0.00501 -0.00917
O11 0.00143 0.00032 0.00109
O12 0.00109 0.00244 -0.00160
O13 0.00132 -0.00037 -0.00151
O14 -0.00061 -0.00131 -0.00065
O15 0.00105 0.00199 -0.00124
O16 -0.00047 0.00025 -0.00035
O17 -0.00108 -0.00050 -0.00039
O18 0.00096 0.00037 0.01087
O19 -0.00196 -0.00861 0.00240
O20 -0.00181 -0.00400 -0.00135
O21 0.00608 -0.01925 0.00613
O22 -0.00267 -0.00470 0.00164
O23 -0.00187 -0.00359 -0.00004
O24 -0.00091 -0.00316 0.00105
O25 -0.00044 -0.00025 0.00219
O26 -0.00048 0.00078 0.00200
O27 -0.00059 -0.00182 -0.00028
Rb1 -0.00848 -0.00899 -0.00790
Rb2 -0.00193 0.00249 -0.00006
Rb3 0.00005 0.00054 0.00078
Ag1 0.00034 -0.00014 0.00061
Ag2 -0.00032 -0.00049 0.00014
Sb1 -0.00095 0.00235 0.00540
Sb2 -0.01396 -0.04338 -0.03364
Sb3 0.00130 -0.03889 -0.00483
Sb4 -0.00511 0.00301 0.00271
Sb5 -0.00011 -0.00008 0.00162
Sb6 0.00327 0.00433 -0.00198
Sb7 0.01990 0.02663 -0.00397
Sb8 0.00443 0.00623 -0.00154
Sb9 0.00018 -0.00131 -0.00064
Tl1 -0.00107 -0.00032 -0.00071
Tl2 -0.00077 -0.00151 -0.00011

O7 moved by 0.00125 0.00424 0.01433; energy -122169.916511
Li1 0.00021 0.00634 0.00996
Li2 0.00024 0.00103 -0.00151
O1 -0.00054 0.00096 0.00537
O2 -0.00033 0.00062 0.00497
O3 0.00010 0.00131 0.00139
O4 -0.00517 0.00875 0.01306
O5 0.00232 0.00362 0.00935
O6 0.01733 0.02714 0.00041
O7 -0.04119 -0.09307 -0.24856
O8 0.03167 -0.00899 0.00378
O9 -0.02320 -0.01687 0.00246
O10 -0.01822 0.01359 0.01695
O11 -0.00215 0.00016 -0.00383
O12 -0.00206 -0.00212 0.00260
O13 -0.00214 0.00222 0.00591
O14 -0.00017 0.00176 0.00402
O15 -0.00115 -0.00121 0.00434
O16 -0.00076 -0.00104 0.00366
O17 -0.00184 -0.00162 0.00600
O18 -0.00415 -0.01572 0.01578
O19 0.00013 0.00220 -0.00495
O20 0.00199 -0.00029 -0.00025
O21 -0.00006 0.00750 -0.00905
O22 0.00200 -0.00097 -0.00576
O23 0.00148 0.00019 -0.00701
O24 -0.00091 0.00338 -0.00095
O25 -0.00080 -0.00058 0.00487
O26 0.00025 -0.00119 0.00229
O27 -0.00125 -0.00201 0.00243
Rb1 0.00734 0.00699 0.00884
Rb2 0.00165 -0.00163 0.00309
Rb3 -0.00119 -0.00112 -0.00327
Ag1 -0.00126 0.00058 -0.00211
Ag2 -0.00018 -0.00058 0.00066
Sb1 -0.00132 -0.00519 -0.01695
Sb2 0.02546 0.04336 0.14061
Sb3 0.00570 0.01441 0.04781
Sb4 0.01386 -0.00677 -0.00488
Sb5 0.00595 -0.00178 -0.00810
Sb6 0.01024 0.01128 -0.00051
Sb7 -0.01663 -0.01300 0.01025
Sb8 0.00122 0.00915 0.00448
Sb9 0.00161 0.00173 -0.01011
Tl1 -0.00251 0.00362 -0.00126
Tl2 -0.00157 0.00388 -0.00629

O7 moved by -0.00125 -0.00424 -0.01433; energy -122169.916607
Li1 -0.00005 -0.00728 -0.01019
Li2 0.00068 -0.00118 0.00056
O1 0.00106 -0.00062 -0.00452
O2 -0.00001 -0.00038 -0.00496
O3 -0.00036 -0.00094 -0.00122
O4 0.00577 -0.00868 -0.01316
O5 -0.00223 -0.00390 -0.00945
O6 -0.01737 -0.02557 0.00023
O7 0.03833 0.08721 0.23240
O8 -0.03109 0.00851 -0.00422
O9 0.02391 0.01729 -0.00243
O10 0.01841 -0.01438 -0.01737
O11 0.00175 -0.00017 0.00479
O12 0.00223 0.00181 -0.00354
O13 0.00257 -0.00177 -0.00544
O14 -0.00042 -0.00157 -0.00306
O15 0.00192 0.00175 -0.00372
O16 0.00072 0.00075 -0.00393
O17 0.00099 0.00130 -0.00680
O18 0.00436 0.01557 -0.01502
O19 -0.00060 -0.00181 0.00454
O20 -0.00208 0.00037 -0.00047
O21 0.00026 -0.00750 0.00835
O22 -0.00119 0.00096 0.00538
O23 -0.00027 -0.00102 0.00655
O24 -0.00029 -0.00335 0.00191
O25 0.00046 0.00101 -0.00403
O26 0.00035 0.00125 -0.00127
O27 0.00084 0.00010 -0.00345
Rb1 -0.00804 -0.00779 -0.00961
Rb2 -0.00146 0.00156 -0.00187
Rb3 0.00096 0.00097 0.00346
Ag1 0.00104 -0.00044 0.00192
Ag2 0.00013 0.00123 -0.00075
Sb1 -0.00075 0.00578 0.01431
Sb2 -0.02497 -0.03741 -0.12721
Sb3 -0.00624 -0.01402 -0.04678
Sb4 -0.01167 0.00640 0.00506
Sb5 -0.00434 0.00138 0.00940
Sb6 -0.00843 -0.01152 0.00193
Sb7 0.01640 0.01327 -0.00991
Sb8 -0.00284 -0.00885 -0.00378
Sb9 -0.00237 -0.00077 0.00881
Tl1 0.00302 -0.00371 0.00289
Tl2 0.00090 -0.00382 0.00566

O8 moved by 0.01500 0.00000 0.00000; energy -122169.916851
Li1 0.00303 0.00223 -0.00336
Li2 -0.00024 0.00056 -0.00095
O1 0.00236 -0.00043 -0.00006
O2 0.00117 -0.00078 -0.00050
O3 0.00030 -0.00262 -0.00011
O4 0.00467 -0.00628 -0.00424
O5 0.00188 -0.00376 -0.00451
O6 -0.00519 -0.01334 0.00299
O7 0.02853 -0.00295 0.03011
O8 -0.21812 0.01271 -0.03174
O9 -0.00743 0.00293 -0.00509
O10 -0.00402 0.00192 0.00253
O11 0.00036 -0.00841 -0.01447
O12 0.00056 0.00131 -0.00181
O13 0.00000 0.00050 0.00105
O14 0.00138 -0.00113 -0.00128
O15 0.00288 0.00164 -0.00079
O16 0.00941 -0.00933 0.00667
O17 0.00386 -0.00031 -0.00296
O18 0.02184 0.01816 -0.01153
O19 0.00101 -0.00024 -0.00026
O20 -0.00306 0.00152 -0.00158
O21 -0.00233 0.00858 0.00191
O22 -0.00385 0.00130 0.00085
O23 -0.00457 0.01403 -0.00776
O24 -0.00135 -0.00032 -0.00022
O25 -0.00038 0.00019 0.00092
O26 0.00205 -0.00068 -0.00010
O27 0.00018 -0.00175 0.00000
Rb1 -0.00305 -0.00129 -0.00134
Rb2 -0.00193 0.00214 0.00008
Rb3 0.00045 -0.00056 0.00075
Ag1 0.00149 -0.00058 -0.00049
Ag2 0.01646 0.00541 0.00157
Sb1 -0.00818 0.00396 0.00336
Sb2 0.09331 -0.02230 0.00041
Sb3 0.05939 0.00548 0.02949
Sb4 0.00495 0.00084 0.00619
Sb5 -0.00249 -0.00057 -0.00134
Sb6 -0.01262 -0.00832 0.00532
Sb7 0.01207 -0.00152 -0.00303
Sb8 0.00029 -0.00126 0.00566
Sb9 -0.00227 0.00110 -0.00066
Tl1 0.00601 0.00216 0.00056
Tl2 0.00120 0.00008 -0.00029

O8 moved by -0.01500 0.00000 0.00000; energy -122169.916808
Li1 -0.00289 -0.00324 0.00314
Li2 0.00116 -0.00072 0.00001
O1 -0.00183 0.00078 0.00087
O2 -0.00152 0.00101 0.00051
O3 -0.00061 0.00294 0.00028
O4 -0.00394 0.00606 0.00378
O5 -0.00188 0.00362 0.00461
O6 0.00493 0.01447 -0.00235
O7 -0.02924 0.00218 -0.03206
O8 0.22679 -0.01852 0.02945
O9 0.00831 -0.00253 0.00510
O10 0.00404 -0.00247 -0.00266
O11 -0.00069 0.00834 0.01535
O12 -0.00039 -0.00163 0.00087
O13 0.00043 -0.00003 -0.00054
O14 -0.00195 0.00133 0.00225
O15 -0.00210 -0.00106 0.00138
O16 -0.00940 0.00897 -0.00685
O17 -0.00469 -0.00002 0.00221
O18 -0.02214 -0.01830 0.01227
O19 -0.00148 0.00053 -0.00017
O20 0.00296 -0.00144 0.00086
O21 0.00283 -0.00860 -0.00255
O22 0.00466 -0.00130 -0.00122
O23 0.00571 -0.01475 0.00724
O24 0.00016 0.00039 0.00117
O25 0.00004 0.00024 -0.00012
O26 -0.00147 0.00074 0.00109
O27 -0.00061 -0.00017 -0.00102
Rb1 0.00290 0.00092 0.00089
Rb2 0.00212 -0.00219 0.00113
Rb3 -0.00068 0.00040 -0.00058
Ag1 -0.00173 0.00070 0.00027
Ag2 -0.01470 -0.00414 -0.00137
Sb1 0.00621 -0.00334 -0.00585
Sb2 -0.10507 0.02761 0.00020
Sb3 -0.06007 -0.00488 -0.02874
Sb4 -0.00281 -0.00124 -0.00606
Sb5 0.00411 0.00014 0.00260
Sb6 0.01443 0.00814 -0.00392
Sb7 -0.01222 0.00190 0.00339
Sb8 -0.00191 0.00150 -0.00494
Sb9 0.00152 -0.00013 -0.00059
Tl1 -0.00544 -0.00218 0.00099
Tl2 -0.00186 -0.00001 -0.00037

O8 moved by 0.00423 0.01439 0.00000; energy -122169.917554
Li1 0.00162 0.00098 0.00229
Li2 0.00051 -0.00018 -0.00030
O1 -0.00124 0.00367 0.00114
O2 -0.00144 0.00085 0.00102
O3 -0.00058 0.00144 0.00023
O4 -0.00401 -0.00135 -0.00103
O5 -0.00830 0.00378 0.00657
O6 -0.01060 0.02105 -0.00684
O7 0.00716 -0.01285 0.00331
O8 -0.04796 -0.11678 -0.05207
O9 -0.00171 -0.00172 -0.00971
O10 0.00096 0.00042 0.00430
O11 -0.00191 0.00229 0.00747
O12 -0.00015 -0.00145 0.00083
O13 0.00010 -0.00049 0.00161
O14 -0.00030 0.00072 0.00177
O15 -0.00039 -0.00065 0.00101
O16 0.00368 -0.00433 0.00225
O17 0.00112 0.00007 -0.00061
O18 0.01166 0.00254 -0.00601
O19 0.00218 0.00308 -0.00067
O20 0.00145 0.00380 -0.00028
O21 0.01801 0.03015 0.00498
O22 0.00146 0.00331 -0.00143
O23 0.00078 0.01398 -0.00821
O24 0.00038 0.00260 -0.00019
O25 0.00016 0.00055 -0.00185
O26 0.00055 -0.00016 -0.00032
O27 -0.00111 -0.00068 -0.00123
Rb1 -0.00051 -0.00032 -0.00066
Rb2 0.00167 -0.00210 0.00124
Rb3 -0.00035 0.00071 -0.00013
Ag1 -0.00201 -0.00121 -0.00195
Ag2 0.01101 0.00561 0.00401
Sb1 0.00604 -0.00270 -0.00301
Sb2 0.00999 0.03130 0.00755
Sb3 0.01884 0.04448 0.04267
Sb4 0.00011 -0.00288 -0.00630
Sb5 0.00100 0.00145 -0.00161
Sb6 -0.00447 -0.00473 0.00134
Sb7 -0.01551 -0.02494 0.00335
Sb8 -0.00237 -0.00153 0.00786
Sb9 0.00141 -0.00102 0.00064
Tl1 0.00355 0.00345 -0.00257
Tl2 -0.00052 -0.00022 -0.00052

O8 moved by -0.00423 -0.01439 0.00000; energy -122169.917553
Li1 -0.00140 -0.00193 -0.00253
Li2 0.00040 0.00003 -0.00064
O1 0.00180 -0.00337 -0.00033
O2 0.00110 -0.00062 -0.00101
O3 0.00029 -0.00111 -0.00005
O4 0.00495 0.00108 0.00056
O5 0.00827 -0.00399 -0.00653
O6 0.00991 -0.01975 0.00742
O7 -0.00669 0.01214 -0.00382
O8 0.04750 0.11757 0.05389
O9 0.00256 0.00218 0.00951
O10 -0.00099 -0.00093 -0.00441
O11 0.00168 -0.00238 -0.00668
O12 0.00032 0.00113 -0.00177
O13 0.00033 0.00096 -0.00111
O14 -0.00026 -0.00054 -0.00082
O15 0.00117 0.00121 -0.00042
O16 -0.00369 0.00404 -0.00254
O17 -0.00194 -0.00037 -0.00025
O18 -0.01146 -0.00215 0.00645
O19 -0.00272 -0.00272 0.00031
O20 -0.00159 -0.00367 -0.00036
O21 -0.01822 -0.03129 -0.00591
O22 -0.00070 -0.00334 0.00101
O23 0.00052 -0.01479 0.00764
O24 -0.00156 -0.00252 0.00111
O25 -0.00048 -0.00013 0.00266
O26 0.00007 0.00020 0.00131
O27 0.00072 -0.00121 0.00021
Rb1 0.00034 -0.00009 0.00019
Rb2 -0.00152 0.00205 -0.00004
Rb3 0.00013 -0.00088 0.00033
Ag1 0.00177 0.00133 0.00171
Ag2 -0.01052 -0.00485 -0.00393
Sb1 -0.00808 0.00336 0.00053
Sb2 -0.01190 -0.03088 -0.00917
Sb3 -0.01988 -0.04442 -0.04429
Sb4 0.00206 0.00250 0.00655
Sb5 0.00056 -0.00186 0.00295
Sb6 0.00618 0.00432 0.00002
Sb7 0.01564 0.02539 -0.00312
Sb8 0.00066 0.00179 -0.00707
Sb9 -0.00222 0.00202 -0.00192
Tl1 -0.00302 -0.00379 0.00448
Tl2 -0.00011 0.00029 -0.00013

O8 moved by 0.00125 0.00424 0.01433; energy -122169.916861
Li1 -0.00101 0.00393 0.00106
Li2 0.00066 -0.00002 -0.00165
O1 0.00187 -0.00306 0.00382
O2 -0.00155 0.00167 0.00452
O3 -0.00025 0.00188 -0.00099
O4 -0.00416 -0.00098 -0.00493
O5 -0.01588 0.01131 0.01130
O6 -0.00258 0.00618 -0.00999
O7 0.03021 -0.01011 0.00415
O8 -0.04136 -0.07571 -0.19954
O9 -0.00256 -0.01680 0.01965
O10 0.00259 0.00292 0.01068
O11 -0.00310 0.00892 0.01532
O12 -0.00134 -0.00239 0.00447
O13 0.00017 0.00066 0.00521
O14 -0.00086 0.00217 0.00573
O15 -0.00147 -0.00184 0.00236
O16 0.00160 -0.00350 0.00189
O17 -0.00035 -0.00065 0.00327
O18 -0.01142 -0.01016 -0.00094
O19 0.00180 -0.00007 -0.00567
O20 -0.00037 -0.00021 -0.00578
O21 0.01510 0.02373 -0.00311
O22 0.00159 -0.00091 -0.00179
O23 -0.00072 0.00442 -0.00766
O24 0.00010 0.00274 0.00136
O25 -0.00162 -0.00039 0.00746
O26 -0.00132 -0.00012 0.00348
O27 -0.00043 -0.00150 0.00246
Rb1 -0.00054 -0.00106 -0.00157
Rb2 0.00163 -0.00170 0.00313
Rb3 -0.00040 0.00022 -0.00279
Ag1 -0.00277 -0.00117 -0.00286
Ag2 0.00596 0.00441 0.00577
Sb1 0.00893 -0.00367 -0.00209
Sb2 0.00140 0.01880 0.04804
Sb3 0.02535 0.04163 0.10695
Sb4 0.00014 -0.00665 -0.01786
Sb5 0.00161 -0.00075 -0.00703
Sb6 0.00143 0.00468 0.00392
Sb7 -0.01517 -0.01272 0.01046
Sb8 0.00921 0.01147 -0.00062
Sb9 0.00406 0.00079 -0.01059
Tl1 -0.00077 0.00238 0.00621
Tl2 -0.00341 0.00124 -0.00525

O8 moved by -0.00125 -0.00424 -0.01433; energy -122169.916788
Li1 0.00123 -0.00493 -0.00135
Li2 0.00025 -0.00013 0.00072
O1 -0.00131 0.00337 -0.00301
O2 0.00120 -0.00143 -0.00450
O3 -0.00002 -0.00151 0.00114
O4 0.00515 0.00075 0.00446
O5 0.01569 -0.01137 -0.01117
O6 0.00228 -0.00553 0.01075
O7 -0.03059 0.00955 -0.00467
O8 0.04550 0.08178 0.21335
O9 0.00351 0.01780 -0.02035
O10 -0.00265 -0.00344 -0.01082
O11 0.00299 -0.00923 -0.01479
O12 0.00151 0.00209 -0.00545
O13 0.00026 -0.00022 -0.00473
O14 0.00032 -0.00202 -0.00482
O15 0.00224 0.00237 -0.00178
O16 -0.00161 0.00323 -0.00221
O17 -0.00046 0.00035 -0.00419
O18 0.01193 0.01062 0.00116
O19 -0.00232 0.00038 0.00531
O20 0.00020 0.00033 0.00510
O21 -0.01510 -0.02442 0.00257
O22 -0.00082 0.00094 0.00149
O23 0.00191 -0.00540 0.00730
O24 -0.00132 -0.00272 -0.00041
O25 0.00132 0.00084 -0.00674
O26 0.00195 0.00017 -0.00249
O27 0.00005 -0.00038 -0.00352
Rb1 0.00036 0.00067 0.00109
Rb2 -0.00149 0.00167 -0.00194
Rb3 0.00019 -0.00038 0.00299
Ag1 0.00252 0.00126 0.00262
Ag2 -0.00594 -0.00370 -0.00591
Sb1 -0.01095 0.00431 -0.00036
Sb2 -0.00420 -0.01809 -0.04994
Sb3 -0.02963 -0.04744 -0.11960
Sb4 0.00209 0.00636 0.01827
Sb5 -0.00006 0.00039 0.00844
Sb6 0.00021 -0.00517 -0.00253
Sb7 0.01537 0.01335 -0.01023
Sb8 -0.01103 -0.01142 0.00126
Sb9 -0.00489 0.00017 0.00937
Tl1 0.00133 -0.00259 -0.00454
Tl2 0.00281 -0.00118 0.00465

O9 moved by 0.01500 0.00000 0.00000; energy -122169.916984
Li1 0.03557 -0.01738 -0.01202
Li2 -0.00199 -0.00215 -0.00031
O1 0.00043 -0.00059 -0.00160
O2 0.00230 -0.00181 -0.00360
O3 0.00057 -0.00019 -0.00019
O4 0.00336 -0.00224 -0.00247
O5 0.00123 0.00000 -0.00032
O6 -0.00335 -0.00649 -0.00396
O7 0.02848 0.00992 -0.03026
O8 -0.00785 -0.00001 -0.00282
O9 -0.20240 -0.11071 0.05787
O10 -0.00380 0.01792 0.00928
O11 -0.00338 -0.01047 0.00111
O12 -0.00155 -0.00781 -0.00650
O13 -0.00148 0.00123 -0.00038
O14 0.00100 -0.00013 -0.00071
O15 0.00084 -0.00001 -0.00055
O16 0.00048 0.00012 -0.00093
O17 0.00145 -0.00171 -0.00162
O18 0.00033 0.00294 -0.00299
O19 0.00028 0.00058 0.00050
O20 -0.00158 0.00072 0.00149
O21 -0.00004 0.00607 -0.00235
O22 -0.00640 0.00022 0.00137
O23 0.00044 0.01587 0.01389
O24 0.00226 0.00871 -0.00197
O25 0.00057 0.00491 -0.01366
O26 0.01836 0.00421 -0.01133
O27 0.00245 0.00264 -0.00406
Rb1 -0.00338 0.00002 -0.00158
Rb2 -0.00160 -0.00003 -0.00019
Rb3 -0.00005 -0.00129 0.00044
Ag1 0.00082 0.00012 0.00008
Ag2 -0.00120 0.00210 -0.00258
Sb1 -0.00343 0.00163 0.00229
Sb2 0.00211 0.00481 0.01560
Sb3 0.03508 0.01207 -0.00514
Sb4 0.01178 -0.00137 0.00158
Sb5 -0.00124 -0.00198 0.00369
Sb6 -0.00106 -0.00125 0.00143
Sb7 0.01184 -0.00558 -0.00431
Sb8 0.08569 0.06661 -0.00923
Sb9 -0.00438 0.00672 0.01636
Tl1 0.00139 -0.00119 0.00207
Tl2 0.00102 0.00426 -0.00143

O9 moved by -0.01500 0.00000 0.00000; energy -122169.916975
Li1 -0.03778 0.01848 0.01284
Li2 0.00289 0.00195 -0.00061
O1 0.00012 0.00090 0.00240
O2 -0.00261 0.00201 0.00356
O3 -0.00086 0.00053 0.00035
O4 -0.00246 0.00206 0.00205
O5 -0.00116 -0.00027 0.00024
O6 0.00303 0.00740 0.00466
O7 -0.02897 -0.01104 0.03027
O8 0.00789 -0.00018 0.00222
O9 0.20247 0.10329 -0.05805
O10 0.00392 -0.01857 -0.00948
O11 0.00292 0.01056 -0.00011
O12 0.00165 0.00736 0.00554
O13 0.00191 -0.00077 0.00086
O14 -0.00158 0.00035 0.00169
O15 -0.00006 0.00056 0.00115
O16 -0.00050 -0.00041 0.00065
O17 -0.00228 0.00139 0.00078
O18 0.00001 -0.00262 0.00335
O19 -0.00078 -0.00025 -0.00087
O20 0.00145 -0.00060 -0.00218
O21 0.00032 -0.00621 0.00165
O22 0.00705 -0.00022 -0.00166
O23 0.00073 -0.01650 -0.01402
O24 -0.00345 -0.00861 0.00292
O25 -0.00094 -0.00443 0.01414
O26 -0.01710 -0.00409 0.01200
O27 -0.00282 -0.00448 0.00298
Rb1 0.00322 -0.00036 0.00111
Rb2 0.00177 -0.00006 0.00140
Rb3 -0.00017 0.00112 -0.00025
Ag1 -0.00105 0.00002 -0.00027
Ag2 0.00115 -0.00142 0.00247
Sb1 0.00138 -0.00098 -0.00478
Sb2 -0.00462 -0.00423 -0.01743
Sb3 -0.03606 -0.01192 0.00612
Sb4 -0.00962 0.00088 -0.00154
Sb5 0.00280 0.00153 -0.00236
Sb6 0.00280 0.00092 -0.00004
Sb7 -0.01178 0.00600 0.00461
Sb8 -0.08384 -0.06034 0.00872
Sb9 0.00362 -0.00564 -0.01740
Tl1 -0.00087 0.00106 -0.00043
Tl2 -0.00170 -0.00418 0.00074

O9 moved by 0.00423 0.01439 0.00000; energy -122169.915646
Li1 -0.00578 0.01843 0.00176
Li2 -0.00060 -0.00207 -0.00009
O1 0.00069 -0.00137 -0.00082
O2 0.00002 -0.00152 -0.00169
O3 -0.00034 -0.00014 0.00032
O4 0.00234 -0.00243 -0.00215
O5 0.00109 -0.00148 -0.00047
O6 -0.00794 -0.00673 0.00778
O7 0.02583 -0.00054 -0.02644
O8 0.00043 -0.00273 -0.01763
O9 -0.16294 -0.34951 0.08562
O10 0.00592 0.03169 0.01702
O11 -0.01208 0.02292 0.00442
O12 -0.00746 -0.00747 0.00795
O13 -0.00153 0.00239 0.00158
O14 -0.00077 0.00332 0.00217
O15 0.00001 -0.00025 0.00028
O16 -0.00015 0.00100 -0.00102
O17 0.00083 -0.00069 -0.00123
O18 0.00200 0.00424 -0.00320
O19 -0.00128 0.00342 0.00331
O20 -0.00090 0.00245 0.00147
O21 0.00678 0.01648 -0.00559
O22 -0.00218 0.04298 0.01286
O23 0.00900 0.01391 0.01968
O24 0.00813 0.01651 -0.00302
O25 0.01332 0.00079 -0.02849
O26 0.01109 -0.00285 -0.00565
O27 0.00423 0.00361 -0.00354
Rb1 -0.00048 -0.00147 -0.00130
Rb2 -0.00040 -0.00221 0.00099
Rb3 -0.00032 -0.00282 0.00134
Ag1 0.00025 0.00073 -0.00083
Ag2 0.00036 0.00392 -0.00156
Sb1 -0.00182 0.00244 0.00018
Sb2 -0.00256 0.01555 0.01283
Sb3 0.02207 0.08018 -0.03041
Sb4 0.01168 -0.01747 -0.01713
Sb5 -0.00032 -0.00401 0.00210
Sb6 -0.00038 -0.00401 -0.00022
Sb7 0.00456 -0.01616 -0.02279
Sb8 0.08323 0.11836 -0.01789
Sb9 -0.00685 0.01738 0.00878
Tl1 0.00111 -0.00309 0.00363
Tl2 0.00212 0.00833 -0.00293

O9 moved by -0.00423 -0.01439 0.00000; energy -122169.915648
Li1 0.00587 -0.01955 -0.00198
Li2 0.00150 0.00195 -0.00084
O1 -0.00015 0.00167 0.00162
O2 -0.00033 0.00175 0.00168
O3 0.00006 0.00046 -0.00012
O4 -0.00145 0.00226 0.00176
O5 -0.00102 0.00125 0.00045
O6 0.00758 0.00758 -0.00710
O7 -0.02604 -0.00006 0.02614
O8 -0.00038 0.00266 0.01736
O9 0.15664 0.34926 -0.08953
O10 -0.00625 -0.03322 -0.01778
O11 0.01215 -0.02330 -0.00349
O12 0.00763 0.00726 -0.00891
O13 0.00199 -0.00193 -0.00115
O14 0.00020 -0.00314 -0.00125
O15 0.00078 0.00082 0.00030
O16 0.00013 -0.00130 0.00076
O17 -0.00165 0.00035 0.00037
O18 -0.00167 -0.00393 0.00357
O19 0.00076 -0.00308 -0.00361
O20 0.00077 -0.00236 -0.00210
O21 -0.00649 -0.01666 0.00496
O22 0.00264 -0.04168 -0.01300
O23 -0.00758 -0.01469 -0.01969
O24 -0.00935 -0.01659 0.00399
O25 -0.01351 -0.00049 0.02877
O26 -0.01046 0.00274 0.00665
O27 -0.00461 -0.00552 0.00252
Rb1 0.00034 0.00106 0.00085
Rb2 0.00056 0.00216 0.00020
Rb3 0.00010 0.00266 -0.00112
Ag1 -0.00047 -0.00060 0.00062
Ag2 -0.00043 -0.00324 0.00147
Sb1 -0.00026 -0.00181 -0.00271
Sb2 0.00012 -0.01504 -0.01467
Sb3 -0.02606 -0.09053 0.03768
Sb4 -0.00970 0.01711 0.01750
Sb5 0.00189 0.00361 -0.00076
Sb6 0.00212 0.00371 0.00153
Sb7 -0.00453 0.01667 0.02283
Sb8 -0.07407 -0.10668 0.01614
Sb9 0.00605 -0.01634 -0.01013
Tl1 -0.00060 0.00299 -0.00203
Tl2 -0.00285 -0.00826 0.00223

O9 moved by 0.00125 0.00424 0.01433; energy -122169.917809
Li1 -0.01038 0.00905 0.01060
Li2 0.00071 0.00007 0.00034
O1 -0.00053 0.00016 0.00343
O2 0.00113 0.00021 0.00048
O3 -0.00048 -0.00002 0.00209
O4 0.00000 0.00029 0.00219
O5 -0.00010 0.00169 0.00471
O6 -0.00644 0.00655 0.00789
O7 -0.00742 -0.00629 -0.00264
O8 -0.00480 -0.00916 0.01773
O9 0.00915 -0.03169 -0.08733
O10 0.00438 0.01407 0.00039
O11 -0.00225 0.00014 -0.00657
O12 -0.00607 0.00681 0.00655
O13 -0.00051 0.00177 0.00152
O14 -0.00061 0.00059 -0.00068
O15 -0.00012 0.00012 0.00164
O16 0.00018 -0.00039 0.00217
O17 0.00051 -0.00207 0.00177
O18 -0.00133 -0.00141 0.00189
O19 -0.00052 0.00112 0.00070
O20 -0.00074 0.00112 0.00398
O21 0.00019 0.00073 -0.00099
O22 0.00055 0.00521 -0.00770
O23 0.00939 0.01580 0.00750
O24 0.00006 0.00246 -0.00216
O25 -0.00954 -0.00913 0.01400
O26 -0.00269 -0.00139 -0.00473
O27 -0.00163 -0.00195 0.00020
Rb1 0.00012 -0.00041 0.00127
Rb2 -0.00019 -0.00072 0.00061
Rb3 -0.00068 -0.00008 -0.00019
Ag1 -0.00075 -0.00010 -0.00243
Ag2 -0.00322 0.00163 -0.00307
Sb1 0.00012 -0.00132 -0.00682
Sb2 0.00914 0.00120 -0.01047
Sb3 -0.00115 -0.00830 0.03143
Sb4 0.00464 -0.00897 0.00389
Sb5 0.00158 -0.00009 -0.00181
Sb6 0.00234 0.00057 -0.00396
Sb7 0.00357 -0.01250 -0.00310
Sb8 0.01312 0.01791 0.02315
Sb9 0.00845 0.00138 -0.00323
Tl1 -0.00069 0.00245 -0.00227
Tl2 -0.00654 0.00292 -0.00199

O9 moved by -0.00125 -0.00424 -0.01433; energy -122169.917801
Li1 0.01026 -0.00991 -0.01097
Li2 0.00021 -0.00021 -0.00128
O1 0.00109 0.00014 -0.00262
O2 -0.00149 0.00003 -0.00043
O3 0.00018 0.00037 -0.00192
O4 0.00089 -0.00049 -0.00263
O5 0.00013 -0.00195 -0.00477
O6 0.00591 -0.00545 -0.00704
O7 0.00764 0.00551 0.00188
O8 0.00470 0.00871 -0.01762
O9 -0.00738 0.03244 0.08841
O10 -0.00450 -0.01489 -0.00064
O11 0.00196 -0.00007 0.00748
O12 0.00641 -0.00731 -0.00766
O13 0.00094 -0.00132 -0.00102
O14 0.00004 -0.00040 0.00167
O15 0.00090 0.00044 -0.00104
O16 -0.00020 0.00008 -0.00244
O17 -0.00135 0.00178 -0.00259
O18 0.00163 0.00172 -0.00156
O19 0.00002 -0.00078 -0.00109
O20 0.00060 -0.00101 -0.00470
O21 0.00006 -0.00092 0.00030
O22 0.00017 -0.00524 0.00732
O23 -0.00794 -0.01634 -0.00776
O24 -0.00128 -0.00243 0.00312
O25 0.00937 0.00975 -0.01351
O26 0.00328 0.00140 0.00579
O27 0.00124 0.00004 -0.00120
Rb1 -0.00028 0.00002 -0.00174
Rb2 0.00036 0.00065 0.00061
Rb3 0.00046 -0.00008 0.00036
Ag1 0.00050 0.00026 0.00225
Ag2 0.00312 -0.00096 0.00297
Sb1 -0.00213 0.00197 0.00431
Sb2 -0.01139 -0.00061 0.00872
Sb3 0.00006 0.00887 -0.03105
Sb4 -0.00248 0.00859 -0.00378
Sb5 0.00001 -0.00032 0.00309
Sb6 -0.00059 -0.00091 0.00536
Sb7 -0.00356 0.01291 0.00349
Sb8 -0.01537 -0.01824 -0.02282
Sb9 -0.00926 -0.00043 0.00185
Tl1 0.00121 -0.00253 0.00387
Tl2 0.00584 -0.00290 0.00106

O10 moved by 0.01500 0.00000 0.00000; energy -122169.916585
Li1 0.00098 0.00079 -0.00058
Li2 -0.00120 0.00104 0.00032
O1 0.00186 0.00049 -0.00304
O2 0.00377 -0.00159 -0.00038
O3 0.00096 0.00043 0.00020
O4 0.00227 -0.00188 -0.00200
O5 0.00012 -0.00024 0.00043
O6 -0.00162 -0.00122 0.00006
O7 0.00122 -0.01054 -0.01658
O8 -0.00407 0.00207 0.00228
O9 -0.00351 0.00763 0.00269
O10 -0.25704 0.03570 -0.02560
O11 0.03342 -0.00007 0.02898
O12 0.01733 0.01599 -0.01209
O13 0.00103 -0.00223 -0.00350
O14 0.00653 -0.00468 -0.00272
O15 0.00244 0.00018 -0.00040
O16 0.00126 -0.00086 -0.00022
O17 0.00286 -0.00206 0.00003
O18 0.00014 0.00108 -0.00100
O19 0.00114 0.00013 -0.00123
O20 -0.00027 0.00015 0.00001
O21 -0.00649 0.00306 -0.00650
O22 -0.00097 0.00589 -0.00103
O23 -0.00146 0.00075 0.00152
O24 -0.00518 -0.01404 0.00167
O25 -0.00395 0.00165 -0.00118
O26 0.00163 -0.00160 0.00042
O27 0.00029 -0.00174 -0.00149
Rb1 -0.00464 -0.00050 -0.00021
Rb2 -0.00078 0.00194 -0.00137
Rb3 0.00152 0.00096 0.00094
Ag1 0.00129 -0.00069 0.00115
Ag2 -0.00047 -0.00006 -0.00063
Sb1 -0.00384 0.00138 0.00021
Sb2 0.00269 0.00238 0.00641
Sb3 0.06584 0.00893 0.04034
Sb4 0.14589 -0.04422 -0.01542
Sb5 -0.00564 0.00332 0.00486
Sb6 -0.00160 -0.00036 0.00047
Sb7 0.00048 -0.00351 0.00237
Sb8 0.00830 0.00031 -0.00162
Sb9 -0.00753 -0.00893 0.00354
Tl1 0.00179 -0.00024 0.00135
Tl2 0.00319 0.00496 -0.00147

O10 moved by -0.01500 0.00000 0.00000; energy -122169.916643
Li1 -0.00080 -0.00178 0.00035
Li2 0.00212 -0.00119 -0.00126
O1 -0.00131 -0.00018 0.00380
O2 -0.00410 0.00184 0.00034
O3 -0.00123 -0.00008 -0.00003
O4 -0.00138 0.00168 0.00155
O5 -0.00006 -0.00002 -0.00050
O6 0.00126 0.00217 0.00065
O7 -0.00092 0.00972 0.01594
O8 0.00399 -0.00232 -0.00261
O9 0.00420 -0.00732 -0.00286
O10 0.24540 -0.03051 0.02812
O11 -0.03271 0.00006 -0.02694
O12 -0.01670 -0.01597 0.01083
O13 -0.00059 0.00263 0.00383
O14 -0.00713 0.00486 0.00367
O15 -0.00166 0.00037 0.00098
O16 -0.00126 0.00055 -0.00005
O17 -0.00367 0.00170 -0.00087
O18 0.00018 -0.00077 0.00133
O19 -0.00160 0.00018 0.00087
O20 0.00017 -0.00005 -0.00074
O21 0.00677 -0.00318 0.00562
O22 0.00179 -0.00594 0.00069
O23 0.00263 -0.00159 -0.00198
O24 0.00383 0.01395 -0.00064
O25 0.00360 -0.00118 0.00200
O26 -0.00103 0.00169 0.00061
O27 -0.00069 -0.00016 0.00046
Rb1 0.00410 0.00014 -0.00018
Rb2 0.00096 -0.00198 0.00257
Rb3 -0.00179 -0.00121 -0.00086
Ag1 -0.00150 0.00082 -0.00132
Ag2 0.00039 0.00070 0.00053
Sb1 0.00178 -0.00074 -0.00266
Sb2 -0.00498 -0.00180 -0.00814
Sb3 -0.06714 -0.00824 -0.03893
Sb4 -0.13244 0.03809 0.01188
Sb5 0.00719 -0.00369 -0.00351
Sb6 0.00329 0.00005 0.00091
Sb7 -0.00062 0.00386 -0.00208
Sb8 -0.00992 -0.00012 0.00226
Sb9 0.00671 0.00979 -0.00479
Tl1 -0.00125 0.00015 0.00029
Tl2 -0.00389 -0.00495 0.00085

O10 moved by 0.00423 0.01439 0.00000; energy -122169.917555
Li1 0.00125 -0.00293 -0.00042
Li2 0.00264 -0.00181 -0.00165
O1 0.00090 0.00037 -0.00047
O2 0.00068 -0.00039 0.00013
O3 -0.00026 0.00065 -0.00028
O4 -0.00005 0.00053 0.00107
O5 -0.00022 -0.00078 0.00083
O6 0.00060 0.00273 0.00032
O7 -0.00248 0.00230 0.00779
O8 0.00095 0.00053 0.00351
O9 0.01710 0.03012 0.00576
O10 -0.03899 -0.11943 -0.05814
O11 0.00792 -0.01164 0.00316
O12 0.01079 0.00208 -0.00643
O13 -0.00698 0.00255 0.00738
O14 -0.00173 -0.00018 0.00073
O15 -0.00004 -0.00113 0.00139
O16 -0.00114 0.00059 0.00064
O17 -0.00206 0.00428 -0.00059
O18 -0.00004 -0.00083 0.00112
O19 -0.00006 0.00016 -0.00094
O20 0.00027 0.00060 -0.00175
O21 -0.00183 -0.00136 -0.01008
O22 0.00283 0.00909 -0.00309
O23 0.00213 0.00289 -0.00060
O24 -0.01231 0.02696 -0.00502
O25 0.00169 0.00363 0.00065
O26 0.00215 0.00449 0.00123
O27 -0.00016 0.00114 0.00008
Rb1 -0.00082 0.00151 0.00068
Rb2 0.00094 -0.00001 0.00154
Rb3 0.00070 0.00263 0.00190
Ag1 -0.00024 0.00171 -0.00060
Ag2 -0.00036 0.00030 -0.00035
Sb1 -0.00106 0.00232 -0.00224
Sb2 -0.00172 -0.00160 -0.00708
Sb3 0.02194 0.04211 0.04418
Sb4 0.01016 0.03160 0.00688
Sb5 0.00642 -0.00425 -0.00192
Sb6 0.00199 -0.00085 0.00184
Sb7 -0.00241 -0.00329 0.00516
Sb8 -0.01807 -0.02470 0.00586
Sb9 -0.00368 -0.00498 -0.00083
Tl1 0.00005 -0.00021 0.00065
Tl2 0.00261 0.00251 -0.00199

O10 moved by -0.00423 -0.01439 0.00000; energy -122169.917566
Li1 -0.00102 0.00193 0.00019
Li2 -0.00173 0.00165 0.00072
O1 -0.00035 -0.00007 0.00130
O2 -0.00102 0.00062 -0.00011
O3 -0.00003 -0.00031 0.00045
O4 0.00094 -0.00071 -0.00150
O5 0.00027 0.00053 -0.00089
O6 -0.00098 -0.00178 0.00041
O7 0.00265 -0.00309 -0.00835
O8 -0.00099 -0.00082 -0.00386
O9 -0.01574 -0.02873 -0.00566
O10 0.03914 0.11816 0.05617
O11 -0.00841 0.01146 -0.00239
O12 -0.01052 -0.00250 0.00543
O13 0.00745 -0.00209 -0.00698
O14 0.00111 0.00044 0.00026
O15 0.00081 0.00170 -0.00080
O16 0.00113 -0.00089 -0.00091
O17 0.00121 -0.00458 -0.00025
O18 0.00035 0.00114 -0.00078
O19 -0.00044 0.00018 0.00057
O20 -0.00039 -0.00049 0.00104
O21 0.00212 0.00116 0.00943
O22 -0.00210 -0.00911 0.00281
O23 -0.00091 -0.00370 0.00022
O24 0.01150 -0.02736 0.00610
O25 -0.00201 -0.00323 0.00008
O26 -0.00150 -0.00447 -0.00025
O27 -0.00023 -0.00304 -0.00111
Rb1 0.00068 -0.00188 -0.00115
Rb2 -0.00077 -0.00008 -0.00032
Rb3 -0.00109 -0.00296 -0.00196
Ag1 0.00000 -0.00156 0.00040
Ag2 0.00028 0.00037 0.00025
Sb1 -0.00096 -0.00169 -0.00027
Sb2 -0.00059 0.00216 0.00524
Sb3 -0.02286 -0.04142 -0.04118
Sb4 -0.00862 -0.03169 -0.00676
Sb5 -0.00481 0.00381 0.00321
Sb6 -0.00025 0.00053 -0.00044
Sb7 0.00237 0.00361 -0.00495
Sb8 0.01621 0.02485 -0.00508
Sb9 0.00291 0.00605 -0.00043
Tl1 0.00047 0.00012 0.00097
Tl2 -0.00326 -0.00222 0.00112

O10 moved by 0.00125 0.00424 0.01433; energy -122169.916719
Li1 0.00103 -0.00314 0.00157
Li2 0.00134 -0.00089 0.00034
O1 -0.00012 -0.00030 0.00362
O2 -0.00074 0.00001 0.00104
O3 -0.00067 -0.00006 0.00245
O4 -0.00086 0.00177 0.00503
O5 -0.00005 0.00047 0.00453
O6 0.00112 0.00331 0.00193
O7 -0.00430 0.01055 0.01674
O8 0.00276 0.00367 0.01039
O9 0.01438 0.02382 -0.00308
O10 -0.03987 -0.08726 -0.22144
O11 0.02974 -0.00840 -0.00016
O12 -0.01246 -0.01112 0.00002
O13 -0.01595 0.01007 0.01463
O14 -0.00250 -0.00001 -0.00407
O15 -0.00140 -0.00239 0.00311
O16 -0.00099 0.00117 0.00527
O17 0.00224 -0.00181 0.00540
O18 -0.00142 -0.00178 0.00482
O19 -0.00266 0.00060 0.00301
O20 -0.00195 -0.00035 0.00602
O21 -0.00362 -0.01595 0.01907
O22 0.00081 0.00190 -0.00487
O23 0.00269 -0.00130 -0.00171
O24 -0.00300 0.01111 -0.01015
O25 -0.00083 0.00035 -0.00447
O26 0.00129 0.00120 -0.00406
O27 0.00066 0.00173 -0.00069
Rb1 -0.00048 0.00060 0.00390
Rb2 -0.00074 0.00158 -0.00031
Rb3 0.00113 0.00347 0.00450
Ag1 -0.00102 0.00245 -0.00352
Ag2 -0.00121 0.00074 -0.00184
Sb1 0.00015 0.00144 -0.00959
Sb2 -0.00133 -0.00524 -0.01972
Sb3 0.03562 0.03908 0.12266
Sb4 -0.00368 0.02108 0.05264
Sb5 0.00989 -0.00656 -0.00162
Sb6 0.00593 -0.00184 -0.00924
Sb7 0.01017 0.01148 -0.00165
Sb8 -0.01747 -0.01366 0.01284
Sb9 0.00078 0.00527 -0.00015
Tl1 -0.00245 0.00026 -0.00463
Tl2 0.00005 0.00288 0.00145

O10 moved by -0.00125 -0.00424 -0.01433; energy -122169.916799
Li1 -0.00084 0.00210 -0.00178
Li2 -0.00038 0.00072 -0.00130
O1 0.00065 0.00061 -0.00275
O2 0.00038 0.00023 -0.00101
O3 0.00037 0.00039 -0.00226
O4 0.00172 -0.00193 -0.00542
O5 0.00010 -0.00070 -0.00457
O6 -0.00146 -0.00230 -0.00122
O7 0.00431 -0.01106 -0.01703
O8 -0.00277 -0.00395 -0.01072
O9 -0.01322 -0.02291 0.00278
O10 0.03483 0.08158 0.20746
O11 -0.02958 0.00813 0.00081
O12 0.01249 0.01067 -0.00083
O13 0.01660 -0.00974 -0.01439
O14 0.00185 0.00024 0.00507
O15 0.00217 0.00297 -0.00251
O16 0.00098 -0.00148 -0.00555
O17 -0.00309 0.00146 -0.00624
O18 0.00173 0.00207 -0.00444
O19 0.00214 -0.00027 -0.00338
O20 0.00180 0.00044 -0.00665
O21 0.00380 0.01526 -0.01926
O22 0.00003 -0.00183 0.00447
O23 -0.00146 0.00042 0.00121
O24 0.00175 -0.01070 0.01110
O25 0.00054 0.00007 0.00524
O26 -0.00067 -0.00110 0.00506
O27 -0.00106 -0.00366 -0.00030
Rb1 0.00036 -0.00097 -0.00435
Rb2 0.00092 -0.00165 0.00154
Rb3 -0.00164 -0.00396 -0.00465
Ag1 0.00079 -0.00233 0.00330
Ag2 0.00113 -0.00008 0.00175
Sb1 -0.00216 -0.00085 0.00703
Sb2 -0.00102 0.00572 0.01773
Sb3 -0.03241 -0.03312 -0.10800
Sb4 0.00663 -0.02166 -0.05232
Sb5 -0.00831 0.00615 0.00287
Sb6 -0.00416 0.00155 0.01058
Sb7 -0.01009 -0.01095 0.00199
Sb8 0.01549 0.01364 -0.01204
Sb9 -0.00150 -0.00414 -0.00117
Tl1 0.00295 -0.00034 0.00620
Tl2 -0.00072 -0.00272 -0.00208

O11 moved by 0.01500 0.00000 0.00000; energy -122169.916420
Li1 -0.00177 0.00065 0.00026
Li2 0.00173 0.00134 -0.00059
O1 0.00004 0.00065 -0.00066
O2 0.00095 0.00015 -0.00149
O3 0.00084 0.00015 0.00040
O4 0.00198 -0.00137 -0.00045
O5 0.00145 -0.00064 -0.00049
O6 0.00095 -0.00037 0.00008
O7 0.00743 -0.00426 -0.00188
O8 0.00049 -0.00210 -0.00270
O9 -0.00262 -0.01135 0.00139
O10 0.03255 -0.00149 0.02785
O11 -0.27494 0.04538 -0.01492
O12 -0.00658 0.00647 -0.01006
O13 -0.00338 0.00176 0.00190
O14 0.00060 -0.00974 -0.01639
O15 0.00153 0.00164 -0.00135
O16 -0.00012 -0.00010 0.00036
O17 0.00182 -0.00235 -0.00208
O18 0.00133 0.00038 -0.00068
O19 0.00542 -0.00194 0.00105
O20 0.00242 0.00008 -0.00272
O21 0.01849 0.01386 -0.01137
O22 0.00202 -0.00126 -0.00001
O23 -0.00131 0.00116 -0.00018
O24 -0.00472 0.00562 0.00332
O25 -0.00268 0.00162 0.00179
O26 -0.00137 0.00446 -0.00015
O27 -0.00208 -0.00265 -0.00119
Rb1 0.00829 -0.00007 -0.00405
Rb2 0.00155 -0.00095 0.00115
Rb3 -0.00210 -0.00050 -0.00047
Ag1 0.00073 -0.00022 0.00050
Ag2 0.00109 -0.00076 -0.00077
Sb1 -0.00294 0.00037 -0.00033
Sb2 -0.00623 0.00294 0.00190
Sb3 0.15489 -0.04888 -0.02146
Sb4 0.06617 0.00969 0.04345
Sb5 0.00347 0.00109 0.00935
Sb6 -0.00257 0.00056 0.00080
Sb7 -0.01041 -0.00773 0.00143
Sb8 0.00713 -0.00020 -0.00197
Sb9 -0.00050 -0.00397 0.00211
Tl1 0.00194 -0.00049 0.00251
Tl2 -0.00094 0.00332 -0.00322

O11 moved by -0.01500 0.00000 0.00000; energy -122169.916363
Li1 0.00198 -0.00165 -0.00048
Li2 -0.00079 -0.00151 -0.00035
O1 0.00048 -0.00035 0.00153
O2 -0.00133 0.00010 0.00149
O3 -0.00115 0.00017 -0.00022
O4 -0.00110 0.00120 0.00002
O5 -0.00141 0.00040 0.00045
O6 -0.00132 0.00133 0.00063
O7 -0.00712 0.00340 0.00120
O8 -0.00056 0.00195 0.00257
O9 0.00368 0.01205 -0.00168
O10 -0.03357 0.00092 -0.02919
O11 0.28685 -0.05204 0.01262
O12 0.00662 -0.00702 0.00941
O13 0.00384 -0.00129 -0.00136
O14 -0.00120 0.00989 0.01732
O15 -0.00077 -0.00108 0.00195
O16 0.00011 -0.00020 -0.00059
O17 -0.00267 0.00205 0.00126
O18 -0.00102 -0.00007 0.00103
O19 -0.00593 0.00226 -0.00139
O20 -0.00256 0.00000 0.00209
O21 -0.01871 -0.01449 0.01110
O22 -0.00119 0.00123 -0.00038
O23 0.00254 -0.00205 -0.00031
O24 0.00379 -0.00532 -0.00239
O25 0.00240 -0.00120 -0.00100
O26 0.00195 -0.00436 0.00113
O27 0.00168 0.00075 0.00018
Rb1 -0.00740 -0.00024 0.00332
Rb2 -0.00140 0.00094 0.00006
Rb3 0.00188 0.00035 0.00067
Ag1 -0.00098 0.00036 -0.00072
Ag2 -0.00118 0.00140 0.00066
Sb1 0.00096 0.00027 -0.00220
Sb2 0.00398 -0.00244 -0.00376
Sb3 -0.16835 0.05609 0.02672
Sb4 -0.06359 -0.01014 -0.04367
Sb5 -0.00188 -0.00155 -0.00816
Sb6 0.00434 -0.00088 0.00052
Sb7 0.01047 0.00829 -0.00114
Sb8 -0.00905 0.00028 0.00279
Sb9 -0.00015 0.00509 -0.00342
Tl1 -0.00144 0.00041 -0.00094
Tl2 0.00027 -0.00329 0.00261

O11 moved by 0.00423 0.01439 0.00000; energy -122169.917605
Li1 0.00215 -0.00219 -0.00076
Li2 0.00144 -0.00273 -0.00138
O1 0.00100 0.00032 -0.00029
O2 0.00005 0.00027 -0.00049
O3 -0.00051 0.00055 -0.00078
O4 -0.00022 0.00157 -0.00030
O5 -0.00115 0.00065 0.00105
O6 -0.00080 0.00284 0.00030
O7 -0.00137 -0.00080 -0.00053
O8 -0.00795 0.00403 0.00760
O9 -0.01068 0.02323 -0.00647
O10 0.00934 -0.01209 0.00314
O11 -0.03280 -0.11411 -0.04127
O12 -0.00175 -0.00037 -0.01382
O13 0.00091 -0.00026 0.00482
O14 -0.00258 0.00256 0.00929
O15 -0.00030 -0.00147 0.00158
O16 0.00033 -0.00064 0.00137
O17 -0.00061 0.00031 0.00135
O18 -0.00109 -0.00158 0.00083
O19 0.00066 -0.00064 -0.00067
O20 0.00011 0.00074 -0.00136
O21 0.01226 0.00164 -0.00788
O22 0.00241 0.00359 -0.00035
O23 0.00193 0.00309 -0.00079
O24 0.01595 0.02607 0.00705
O25 0.00147 0.00328 0.00027
O26 0.00194 0.00733 -0.00171
O27 0.00084 0.00138 0.00006
Rb1 0.00321 0.00168 -0.00067
Rb2 0.00036 0.01016 -0.00487
Rb3 -0.00047 -0.00008 -0.00055
Ag1 -0.00006 0.00017 -0.00036
Ag2 -0.00178 -0.00130 -0.00194
Sb1 -0.00030 0.00014 -0.00073
Sb2 0.00568 -0.00257 -0.00290
Sb3 0.00136 0.03343 0.00996
Sb4 0.02193 0.04278 0.03849
Sb5 0.00014 -0.00144 -0.00683
Sb6 0.00097 0.00137 0.00031
Sb7 -0.00364 -0.00521 0.00038
Sb8 -0.01730 -0.02404 0.00615
Sb9 -0.00246 -0.00360 0.00224
Tl1 0.00032 0.00142 0.00041
Tl2 0.00105 0.00055 0.00104

O11 moved by -0.00423 -0.01439 0.00000; energy -122169.917602
Li1 -0.00195 0.00121 0.00054
Li2 -0.00055 0.00259 0.00046
O1 -0.00045 -0.00003 0.00113
O2 -0.00039 -0.00005 0.00050
O3 0.00023 -0.00021 0.00097
O4 0.00112 -0.00178 -0.00012
O5 0.00120 -0.00090 -0.00108
O6 0.00043 -0.00189 0.00042
O7 0.00169 -0.00011 -0.00018
O8 0.00782 -0.00423 -0.00776
O9 0.01128 -0.02232 0.00612
O10 -0.00918 0.01165 -0.00318
O11 0.03213 0.11532 0.04399
O12 0.00185 -0.00005 0.01285
O13 -0.00049 0.00076 -0.00427
O14 0.00210 -0.00245 -0.00847
O15 0.00108 0.00203 -0.00098
O16 -0.00034 0.00034 -0.00162
O17 -0.00020 -0.00064 -0.00219
O18 0.00140 0.00189 -0.00048
O19 -0.00114 0.00097 0.00029
O20 -0.00023 -0.00064 0.00066
O21 -0.01210 -0.00180 0.00734
O22 -0.00164 -0.00355 0.00002
O23 -0.00076 -0.00392 0.00037
O24 -0.01754 -0.02671 -0.00639
O25 -0.00181 -0.00289 0.00044
O26 -0.00127 -0.00728 0.00263
O27 -0.00123 -0.00328 -0.00111
Rb1 -0.00334 -0.00210 0.00020
Rb2 -0.00005 -0.01068 0.00650
Rb3 0.00024 -0.00010 0.00073
Ag1 -0.00017 -0.00003 0.00016
Ag2 0.00169 0.00194 0.00180
Sb1 -0.00172 0.00051 -0.00180
Sb2 -0.00798 0.00314 0.00108
Sb3 -0.00161 -0.03331 -0.00901
Sb4 -0.01979 -0.04326 -0.04028
Sb5 0.00146 0.00100 0.00816
Sb6 0.00076 -0.00168 0.00107
Sb7 0.00361 0.00556 -0.00013
Sb8 0.01563 0.02419 -0.00544
Sb9 0.00172 0.00472 -0.00345
Tl1 0.00020 -0.00150 0.00120
Tl2 -0.00168 -0.00043 -0.00169

O11 moved by 0.00125 0.00424 0.01433; energy -122169.916752
Li1 0.00131 -0.00141 0.00110
Li2 0.00101 -0.00261 0.00025
O1 -0.00131 -0.00076 0.00727
O2 -0.00237 0.00056 0.00285
O3 -0.00111 -0.00084 0.00258
O4 0.00000 0.00000 0.00287
O5 -0.00213 0.00194 0.00452
O6 -0.00051 0.00265 -0.00045
O7 -0.00330 -0.00028 -0.00454
O8 -0.01671 0.01243 0.01522
O9 -0.00216 0.01059 -0.01014
O10 0.02922 -0.00875 -0.00032
O11 -0.02035 -0.06968 -0.21886
O12 -0.00593 -0.02183 0.02284
O13 0.00202 0.00276 0.01114
O14 -0.00373 0.00885 0.01485
O15 -0.00157 -0.00169 0.00442
O16 0.00043 -0.00004 0.00551
O17 -0.00093 0.00099 0.00537
O18 -0.00229 -0.00182 0.00251
O19 -0.00085 -0.00021 0.00082
O20 -0.00091 -0.00043 0.00382
O21 -0.01782 -0.01443 0.00129
O22 0.00172 0.00043 -0.00518
O23 0.00150 -0.00032 -0.00478
O24 0.01299 0.02033 -0.00208
O25 0.00215 -0.00115 -0.00092
O26 0.00054 0.00227 -0.00350
O27 0.00118 0.00123 0.00171
Rb1 -0.00305 0.00032 0.00449
Rb2 0.00044 -0.00312 0.00432
Rb3 -0.00040 -0.00076 -0.00174
Ag1 -0.00216 0.00058 -0.00376
Ag2 -0.00320 -0.00241 -0.00319
Sb1 0.00400 -0.00021 -0.00949
Sb2 0.01230 -0.00481 -0.00418
Sb3 -0.01002 0.02247 0.05228
Sb4 0.03458 0.04087 0.12041
Sb5 0.00081 -0.00457 -0.01751
Sb6 0.00227 0.00033 -0.00716
Sb7 0.00350 0.00686 0.00246
Sb8 -0.01637 -0.01324 0.01348
Sb9 0.00979 0.01320 -0.00415
Tl1 -0.00072 0.00274 -0.00456
Tl2 -0.00187 0.00299 -0.00188

O11 moved by -0.00125 -0.00424 -0.01433; energy -122169.916656
Li1 -0.00114 0.00043 -0.00131
Li2 -0.00008 0.00250 -0.00120
O1 0.00187 0.00107 -0.00651
O2 0.00206 -0.00034 -0.00284
O3 0.00083 0.00118 -0.00242
O4 0.00091 -0.00019 -0.00333
O5 0.00217 -0.00217 -0.00456
O6 0.00015 -0.00167 0.00113
O7 0.00362 -0.00061 0.00382
O8 0.01643 -0.01247 -0.01525
O9 0.00315 -0.01037 0.00995
O10 -0.02968 0.00842 0.00042
O11 0.02548 0.07517 0.23501
O12 0.00620 0.02209 -0.02436
O13 -0.00163 -0.00227 -0.01061
O14 0.00339 -0.00898 -0.01427
O15 0.00237 0.00228 -0.00385
O16 -0.00044 -0.00027 -0.00576
O17 0.00013 -0.00134 -0.00624
O18 0.00259 0.00211 -0.00217
O19 0.00038 0.00053 -0.00122
O20 0.00080 0.00053 -0.00456
O21 0.01818 0.01424 -0.00207
O22 -0.00094 -0.00046 0.00483
O23 -0.00033 -0.00052 0.00433
O24 -0.01443 -0.02062 0.00310
O25 -0.00252 0.00162 0.00174
O26 0.00005 -0.00227 0.00454
O27 -0.00161 -0.00317 -0.00274
Rb1 0.00281 -0.00071 -0.00493
Rb2 -0.00024 0.00299 -0.00315
Rb3 0.00016 0.00059 0.00192
Ag1 0.00195 -0.00045 0.00357
Ag2 0.00310 0.00301 0.00305
Sb1 -0.00606 0.00083 0.00701
Sb2 -0.01457 0.00536 0.00241
Sb3 0.00816 -0.02165 -0.05156
Sb4 -0.03660 -0.04699 -0.13473
Sb5 0.00081 0.00418 0.01898
Sb6 -0.00057 -0.00061 0.00859
Sb7 -0.00360 -0.00656 -0.00216
Sb8 0.01482 0.01356 -0.01282
Sb9 -0.01065 -0.01227 0.00285
Tl1 0.00127 -0.00280 0.00616
Tl2 0.00124 -0.00290 0.00121

O12 moved by 0.01500 0.00000 0.00000; energy -122169.917364
Li1 -0.00058 0.00016 0.00067
Li2 -0.00106 -0.00183 0.00015
O1 -0.00086 0.00405 -0.01456
O2 0.02245 0.00471 -0.01340
O3 0.00236 0.00303 -0.00204
O4 0.00165 -0.00107 -0.00175
O5 0.00261 -0.00151 -0.00169
O6 0.00008 0.00008 -0.00020
O7 0.00181 -0.00196 -0.00226
O8 0.00046 -0.00052 -0.00157
O9 -0.00112 -0.00713 -0.00428
O10 0.01676 0.00574 -0.01621
O11 -0.00667 0.00008 -0.00547
O12 -0.15160 -0.18357 0.07257
O13 -0.00365 0.02270 0.01396
O14 -0.00498 -0.00389 0.00131
O15 0.00039 -0.00775 -0.00304
O16 -0.00081 0.00028 0.00033
O17 0.00211 -0.00388 0.00204
O18 0.00006 -0.00044 -0.00010
O19 0.00039 0.00002 -0.00030
O20 0.00044 0.00052 -0.00047
O21 0.00068 0.00191 -0.00267
O22 0.00045 0.00019 -0.00002
O23 -0.00095 0.00063 0.00056
O24 0.00007 0.00835 -0.00181
O25 -0.00600 0.00303 0.00297
O26 0.00247 0.01792 0.01144
O27 0.00371 0.00886 -0.00334
Rb1 -0.00391 0.00177 -0.00411
Rb2 0.00030 -0.00090 0.00116
Rb3 -0.00204 0.00004 -0.00059
Ag1 0.00171 0.00266 -0.00162
Ag2 0.00066 0.00071 -0.00015
Sb1 -0.00664 0.00509 0.01306
Sb2 -0.00285 0.00170 0.00163
Sb3 0.00019 0.00491 0.01385
Sb4 0.03923 0.04759 -0.02077
Sb5 0.01060 -0.00067 0.00153
Sb6 -0.00077 -0.00200 -0.00007
Sb7 -0.00129 -0.00131 0.00092
Sb8 0.01103 -0.00530 -0.00538
Sb9 0.07534 0.07723 -0.02378
Tl1 0.00080 -0.00205 0.00201
Tl2 -0.00305 0.00184 -0.00850

O12 moved by -0.01500 0.00000 0.00000; energy -122169.917375
Li1 0.00078 -0.00116 -0.00090
Li2 0.00196 0.00164 -0.00109
O1 0.00125 -0.00378 0.01516
O2 -0.02216 -0.00439 0.01311
O3 -0.00265 -0.00267 0.00218
O4 -0.00076 0.00088 0.00132
O5 -0.00254 0.00124 0.00161
O6 -0.00044 0.00087 0.00092
O7 -0.00154 0.00112 0.00161
O8 -0.00049 0.00025 0.00126
O9 0.00208 0.00766 0.00412
O10 -0.01728 -0.00649 0.01648
O11 0.00653 -0.00004 0.00610
O12 0.14920 0.17819 -0.07181
O13 0.00427 -0.02238 -0.01362
O14 0.00434 0.00427 -0.00030
O15 0.00036 0.00823 0.00362
O16 0.00079 -0.00058 -0.00061
O17 -0.00296 0.00363 -0.00289
O18 0.00026 0.00076 0.00044
O19 -0.00088 0.00030 -0.00007
O20 -0.00056 -0.00042 -0.00024
O21 -0.00040 -0.00215 0.00203
O22 0.00036 -0.00019 -0.00033
O23 0.00214 -0.00147 -0.00101
O24 -0.00120 -0.00816 0.00269
O25 0.00555 -0.00260 -0.00213
O26 -0.00187 -0.01763 -0.01016
O27 -0.00412 -0.01077 0.00233
Rb1 0.00382 -0.00214 0.00364
Rb2 -0.00013 0.00082 0.00006
Rb3 0.00181 -0.00018 0.00078
Ag1 -0.00197 -0.00251 0.00135
Ag2 -0.00074 -0.00005 0.00005
Sb1 0.00468 -0.00440 -0.01543
Sb2 0.00053 -0.00115 -0.00346
Sb3 -0.00142 -0.00434 -0.01297
Sb4 -0.03689 -0.04925 0.02151
Sb5 -0.00900 0.00012 -0.00040
Sb6 0.00250 0.00167 0.00146
Sb7 0.00129 0.00175 -0.00063
Sb8 -0.01276 0.00547 0.00615
Sb9 -0.07351 -0.07024 0.02055
Tl1 -0.00028 0.00196 -0.00040
Tl2 0.00206 -0.00167 0.00789

O12 moved by 0.00423 0.01439 0.00000; energy -122169.914959
Li1 0.00037 -0.00095 -0.00048
Li2 -0.00296 -0.00660 0.00133
O1 0.01044 -0.00046 -0.02982
O2 0.01355 -0.00400 -0.01001
O3 0.00405 0.00474 -0.00297
O4 0.00210 -0.00218 -0.00124
O5 0.00211 -0.00234 -0.00163
O6 -0.00055 0.00001 0.00044
O7 0.00087 -0.00353 -0.00208
O8 0.00152 -0.00193 -0.00240
O9 -0.00728 -0.00711 0.00795
O10 0.01991 -0.00069 -0.01615
O11 0.00453 -0.00194 -0.02313
O12 -0.21850 -0.42741 0.13953
O13 0.00780 0.03932 0.02756
O14 -0.00730 0.02173 0.00366
O15 -0.00760 -0.00830 0.00637
O16 -0.00191 0.00228 0.00118
O17 -0.00054 0.00193 0.00154
O18 -0.00039 -0.00015 -0.00008
O19 -0.00014 0.00090 -0.00147
O20 0.00032 0.00161 -0.00179
O21 0.00326 0.00445 -0.00405
O22 -0.00050 0.00296 0.00245
O23 -0.00085 0.00217 0.00118
O24 0.00686 0.01978 -0.00470
O25 -0.00800 0.03786 0.00907
O26 0.01103 0.02195 0.01918
O27 0.00927 0.01856 -0.00462
Rb1 0.00033 0.00365 -0.00088
Rb2 0.00034 -0.00238 0.00263
Rb3 -0.00086 -0.00178 -0.00050
Ag1 0.00213 0.00650 -0.00315
Ag2 0.00051 0.00152 -0.00044
Sb1 -0.00939 0.01635 0.00894
Sb2 -0.00298 0.00257 0.00067
Sb3 -0.00770 0.01776 0.01398
Sb4 0.05017 0.14242 -0.05859
Sb5 0.01488 -0.01840 -0.01468
Sb6 0.00010 -0.00454 0.00165
Sb7 -0.00161 -0.00438 0.00074
Sb8 0.00693 -0.01741 -0.02219
Sb9 0.10235 0.14340 -0.04435
Tl1 0.00047 -0.00416 0.00343
Tl2 0.00284 0.00624 -0.00210

O12 moved by -0.00423 -0.01439 0.00000; energy -122169.914959
Li1 -0.00018 -0.00003 0.00027
Li2 0.00385 0.00647 -0.00226
O1 -0.00993 0.00047 0.03027
O2 -0.01370 0.00406 0.01003
O3 -0.00434 -0.00442 0.00316
O4 -0.00119 0.00198 0.00081
O5 -0.00206 0.00210 0.00158
O6 0.00018 0.00093 0.00029
O7 -0.00062 0.00269 0.00142
O8 -0.00157 0.00170 0.00212
O9 0.00819 0.00752 -0.00822
O10 -0.02035 0.00030 0.01631
O11 -0.00470 0.00215 0.02412
O12 0.21358 0.42951 -0.14308
O13 -0.00777 -0.03984 -0.02805
O14 0.00705 -0.02190 -0.00273
O15 0.00837 0.00896 -0.00575
O16 0.00195 -0.00261 -0.00147
O17 -0.00026 -0.00230 -0.00237
O18 0.00070 0.00046 0.00043
O19 -0.00036 -0.00057 0.00111
O20 -0.00046 -0.00151 0.00112
O21 -0.00301 -0.00470 0.00341
O22 0.00127 -0.00294 -0.00275
O23 0.00202 -0.00302 -0.00161
O24 -0.00797 -0.01956 0.00560
O25 0.00727 -0.03629 -0.00815
O26 -0.01010 -0.02163 -0.01767
O27 -0.00973 -0.02064 0.00362
Rb1 -0.00045 -0.00404 0.00046
Rb2 -0.00018 0.00231 -0.00143
Rb3 0.00066 0.00160 0.00070
Ag1 -0.00240 -0.00640 0.00287
Ag2 -0.00059 -0.00087 0.00033
Sb1 0.00739 -0.01573 -0.01158
Sb2 0.00068 -0.00203 -0.00253
Sb3 0.00658 -0.01728 -0.01307
Sb4 -0.05405 -0.15923 0.06737
Sb5 -0.01348 0.01797 0.01609
Sb6 0.00163 0.00425 -0.00030
Sb7 0.00164 0.00481 -0.00052
Sb8 -0.00861 0.01762 0.02273
Sb9 -0.09150 -0.12828 0.03773
Tl1 0.00007 0.00409 -0.00180
Tl2 -0.00353 -0.00611 0.00136

O12 moved by 0.00125 0.00424 0.01433; energy -122169.917964
Li1 0.00092 -0.00105 0.00000
Li2 -0.00084 -0.00110 0.00124
O1 -0.01244 -0.01162 0.01812
O2 -0.00186 -0.00076 -0.00426
O3 -0.00236 -0.00133 0.00139
O4 -0.00047 0.00071 0.00256
O5 -0.00026 0.00004 0.00116
O6 -0.00071 0.00064 0.00198
O7 -0.00057 0.00004 0.00189
O8 -0.00085 0.00102 0.00377
O9 -0.00766 0.00827 0.00699
O10 -0.00507 -0.00310 -0.00268
O11 -0.00813 -0.01131 0.02127
O12 0.00579 -0.00597 -0.07263
O13 0.00691 0.02409 0.00341
O14 -0.00069 -0.00066 -0.00597
O15 -0.00419 0.00442 0.00351
O16 -0.00034 0.00079 0.00160
O17 -0.00048 -0.00027 -0.00007
O18 -0.00017 -0.00013 0.00154
O19 -0.00051 0.00023 0.00234
O20 0.00010 -0.00027 0.00194
O21 -0.00217 -0.00220 0.00187
O22 -0.00006 0.00068 0.00016
O23 0.00017 0.00047 0.00242
O24 -0.00087 0.00112 -0.00114
O25 -0.00080 0.00368 -0.00620
O26 0.00925 0.01577 0.00325
O27 0.00039 0.00151 -0.00317
Rb1 -0.00316 0.00110 -0.00068
Rb2 -0.00046 0.00087 -0.00131
Rb3 -0.00008 -0.00033 0.00149
Ag1 -0.00275 0.00045 -0.00287
Ag2 -0.00086 0.00036 -0.00181
Sb1 0.00845 -0.00072 -0.00450
Sb2 0.00123 -0.00068 -0.00608
Sb3 0.01146 -0.00097 -0.00797
Sb4 -0.00057 -0.00802 0.02460
Sb5 0.00544 -0.00841 0.00259
Sb6 0.00230 -0.00019 -0.00214
Sb7 0.00184 0.00037 -0.00385
Sb8 0.00273 -0.01083 -0.00106
Sb9 0.00034 0.00358 0.01757
Tl1 -0.00110 0.00129 -0.00129
Tl2 0.00316 -0.00157 0.00101

O12 moved by -0.00125 -0.00424 -0.01433; energy -122169.917976
Li1 -0.00071 0.00005 -0.00023
Li2 0.00174 0.00094 -0.00217
O1 0.01328 0.01217 -0.01781
O2 0.00154 0.00094 0.00432
O3 0.00209 0.00167 -0.00120
O4 0.00137 -0.00090 -0.00299
O5 0.00030 -0.00028 -0.00120
O6 0.00034 0.00032 -0.00126
O7 0.00082 -0.00090 -0.00256
O8 0.00080 -0.00126 -0.00405
O9 0.00841 -0.00758 -0.00701
O10 0.00495 0.00257 0.00255
O11 0.00776 0.01100 -0.01986
O12 -0.00483 0.00584 0.07212
O13 -0.00664 -0.02414 -0.00307
O14 0.00017 0.00089 0.00692
O15 0.00505 -0.00392 -0.00296
O16 0.00034 -0.00110 -0.00185
O17 -0.00035 -0.00004 -0.00075
O18 0.00048 0.00044 -0.00119
O19 0.00001 0.00010 -0.00271
O20 -0.00024 0.00037 -0.00263
O21 0.00239 0.00193 -0.00252
O22 0.00086 -0.00067 -0.00051
O23 0.00102 -0.00132 -0.00288
O24 -0.00028 -0.00098 0.00203
O25 0.00041 -0.00317 0.00703
O26 -0.00841 -0.01545 -0.00212
O27 -0.00081 -0.00346 0.00216
Rb1 0.00302 -0.00149 0.00025
Rb2 0.00062 -0.00093 0.00252
Rb3 -0.00014 0.00017 -0.00130
Ag1 0.00244 -0.00029 0.00256
Ag2 0.00078 0.00030 0.00171
Sb1 -0.01051 0.00136 0.00192
Sb2 -0.00351 0.00122 0.00424
Sb3 -0.01242 0.00152 0.00889
Sb4 0.00281 0.00835 -0.02503
Sb5 -0.00387 0.00798 -0.00135
Sb6 -0.00055 -0.00013 0.00350
Sb7 -0.00183 0.00007 0.00413
Sb8 -0.00452 0.01096 0.00183
Sb9 -0.00195 -0.00341 -0.01871
Tl1 0.00162 -0.00138 0.00289
Tl2 -0.00383 0.00167 -0.00165

O13 moved by 0.01500 0.00000 0.00000; energy -122169.916933
Li1 -0.00059 0.00033 -0.00031
Li2 0.00323 0.00235 -0.00248
O1 -0.00275 0.00131 -0.00067
O2 0.00184 0.00034 0.00099
O3 0.00004 -0.00128 -0.00024
O4 0.00267 -0.00005 -0.00251
O5 0.00942 -0.00114 0.00082
O6 0.00023 0.00010 0.00050
O7 0.00149 -0.00198 -0.00247
O8 -0.00024 -0.00018 -0.00016
O9 -0.00123 -0.00107 -0.00032
O10 0.00081 -0.00802 -0.01485
O11 -0.00378 0.00176 0.00211
O12 -0.00403 0.00897 0.00423
O13 -0.21023 0.05632 -0.02667
O14 0.02064 -0.00802 0.02929
O15 0.02077 0.01344 -0.00895
O16 0.00228 -0.00378 -0.00425
O17 0.00674 -0.00583 -0.00127
O18 0.00210 0.00078 -0.00065
O19 0.00121 -0.00082 -0.00077
O20 0.00122 0.00015 -0.00091
O21 0.00078 0.00093 -0.00118
O22 0.00186 -0.00007 -0.00076
O23 0.00068 -0.00024 -0.00045
O24 -0.00557 0.00468 -0.00485
O25 -0.00274 0.00358 0.00069
O26 -0.00165 0.00100 0.00274
O27 -0.00822 -0.01394 0.00140
Rb1 -0.00204 -0.00107 -0.00099
Rb2 0.00094 -0.00002 0.00025
Rb3 0.00153 0.00017 -0.00267
Ag1 0.00114 0.00247 -0.00270
Ag2 0.00113 -0.00069 0.00086
Sb1 -0.00791 -0.01121 0.00629
Sb2 -0.00359 0.00016 -0.00021
Sb3 0.00407 0.00293 0.00732
Sb4 0.05633 -0.00089 0.03082
Sb5 0.11424 -0.04599 -0.00696
Sb6 -0.00514 0.00447 0.00298
Sb7 -0.00236 0.00010 0.00055
Sb8 -0.00069 -0.00330 0.00086
Sb9 0.00633 0.00197 -0.00205
Tl1 0.00028 -0.00141 -0.00006
Tl2 -0.00128 0.00272 -0.00233

O13 moved by -0.01500 0.00000 0.00000; energy -122169.916969
Li1 0.00079 -0.00132 0.00008
Li2 -0.00227 -0.00250 0.00155
O1 0.00322 -0.00101 0.00151
O2 -0.00221 -0.00005 -0.00092
O3 -0.00034 0.00160 0.00043
O4 -0.00179 -0.00013 0.00203
O5 -0.00935 0.00092 -0.00092
O6 -0.00059 0.00085 0.00020
O7 -0.00123 0.00113 0.00177
O8 0.00019 -0.00007 -0.00015
O9 0.00217 0.00160 0.00011
O10 -0.00081 0.00749 0.01475
O11 0.00344 -0.00182 -0.00128
O12 0.00388 -0.00959 -0.00516
O13 0.20229 -0.04940 0.02889
O14 -0.02070 0.00801 -0.02737
O15 -0.01942 -0.01257 0.00931
O16 -0.00225 0.00341 0.00383
O17 -0.00760 0.00552 0.00044
O18 -0.00178 -0.00046 0.00098
O19 -0.00170 0.00114 0.00038
O20 -0.00135 -0.00003 0.00020
O21 -0.00054 -0.00119 0.00052
O22 -0.00102 0.00007 0.00041
O23 0.00054 -0.00061 -0.00004
O24 0.00444 -0.00450 0.00566
O25 0.00246 -0.00319 0.00010
O26 0.00224 -0.00096 -0.00176
O27 0.00766 0.01199 -0.00237
Rb1 0.00189 0.00066 0.00052
Rb2 -0.00076 -0.00005 0.00097
Rb3 -0.00245 -0.00040 0.00302
Ag1 -0.00140 -0.00241 0.00255
Ag2 -0.00121 0.00133 -0.00094
Sb1 0.00590 0.01166 -0.00878
Sb2 0.00128 0.00039 -0.00156
Sb3 -0.00506 -0.00236 -0.00632
Sb4 -0.05456 0.00044 -0.03057
Sb5 -0.10381 0.03959 0.00581
Sb6 0.00685 -0.00474 -0.00159
Sb7 0.00233 0.00036 -0.00025
Sb8 -0.00122 0.00338 -0.00009
Sb9 -0.00701 -0.00088 0.00068
Tl1 0.00023 0.00134 0.00167
Tl2 0.00061 -0.00264 0.00167

O13 moved by 0.00423 0.01439 0.00000; energy -122169.917573
Li1 0.00016 -0.00089 -0.00044
Li2 0.00195 -0.00029 0.00211
O1 0.00563 0.00601 0.00003
O2 0.00051 0.00428 -0.00006
O3 0.00071 0.00283 -0.00034
O4 -0.00009 -0.00025 -0.00151
O5 -0.00356 -0.00031 -0.00171
O6 0.00025 0.00140 0.00014
O7 0.00005 -0.00012 0.00089
O8 0.00016 -0.00094 0.00051
O9 0.00093 0.00177 0.00076
O10 -0.00213 0.00055 0.00503
O11 0.00029 -0.00048 0.00358
O12 0.02085 0.03614 0.01364
O13 -0.00732 -0.12683 -0.03912
O14 -0.00271 -0.01008 -0.00136
O15 0.00872 -0.00175 -0.00181
O16 -0.00481 0.00159 0.00383
O17 -0.00282 0.00105 -0.00074
O18 -0.00016 -0.00192 0.00074
O19 -0.00072 0.00070 0.00062
O20 0.00182 -0.00024 0.00103
O21 0.00031 -0.00131 0.00165
O22 0.00080 0.00045 -0.00040
O23 0.00078 0.00043 -0.00087
O24 -0.00063 0.00150 -0.00743
O25 0.00139 0.00597 -0.00053
O26 0.00304 0.00443 0.00070
O27 -0.00496 0.03217 -0.00792
Rb1 -0.00052 0.00025 -0.00075
Rb2 0.00029 -0.00036 0.00054
Rb3 0.00139 0.00169 -0.00057
Ag1 -0.00142 0.00904 -0.00488
Ag2 0.00009 0.00141 -0.00067
Sb1 -0.00338 -0.00397 0.00008
Sb2 -0.00149 0.00227 0.00000
Sb3 -0.00040 0.00027 -0.00473
Sb4 0.01331 0.03697 0.02691
Sb5 -0.00584 0.03489 0.00474
Sb6 0.00348 -0.00284 0.00042
Sb7 0.00010 -0.00093 -0.00056
Sb8 -0.00391 -0.00563 0.00152
Sb9 -0.01906 -0.02624 0.00628
Tl1 -0.00268 -0.00047 -0.00100
Tl2 0.00160 -0.00219 0.00166

O13 moved by -0.00423 -0.01439 0.00000; energy -122169.917569
Li1 0.00005 -0.00011 0.00022
Li2 -0.00106 0.00008 -0.00305
O1 -0.00501 -0.00569 0.00076
O2 -0.00080 -0.00412 0.00003
O3 -0.00098 -0.00248 0.00051
O4 0.00097 0.00005 0.00109
O5 0.00357 0.00006 0.00165
O6 -0.00062 -0.00045 0.00058
O7 0.00021 -0.00073 -0.00157
O8 -0.00022 0.00070 -0.00080
O9 -0.00002 -0.00124 -0.00094
O10 0.00206 -0.00109 -0.00515
O11 -0.00060 0.00039 -0.00273
O12 -0.02017 -0.03554 -0.01401
O13 0.00757 0.12636 0.03908
O14 0.00191 0.01037 0.00212
O15 -0.00789 0.00220 0.00243
O16 0.00485 -0.00191 -0.00418
O17 0.00195 -0.00130 -0.00008
O18 0.00047 0.00224 -0.00040
O19 0.00022 -0.00037 -0.00100
O20 -0.00195 0.00029 -0.00170
O21 -0.00009 0.00105 -0.00232
O22 -0.00001 -0.00044 0.00004
O23 0.00041 -0.00127 0.00041
O24 -0.00050 -0.00139 0.00842
O25 -0.00175 -0.00550 0.00134
O26 -0.00240 -0.00433 0.00039
O27 0.00488 -0.03484 0.00708
Rb1 0.00036 -0.00061 0.00030
Rb2 -0.00012 0.00030 0.00068
Rb3 -0.00164 -0.00184 0.00077
Ag1 0.00096 -0.00827 0.00414
Ag2 -0.00018 -0.00075 0.00057
Sb1 0.00135 0.00473 -0.00259
Sb2 -0.00080 -0.00174 -0.00184
Sb3 -0.00058 0.00029 0.00565
Sb4 -0.01146 -0.03742 -0.02590
Sb5 0.00752 -0.03510 -0.00379
Sb6 -0.00175 0.00251 0.00095
Sb7 -0.00008 0.00138 0.00084
Sb8 0.00213 0.00566 -0.00084
Sb9 0.01824 0.02722 -0.00751
Tl1 0.00324 0.00037 0.00260
Tl2 -0.00222 0.00227 -0.00227

O13 moved by 0.00125 0.00424 0.01433; energy -122169.916913
Li1 0.00006 -0.00007 -0.00114
Li2 0.00014 0.00414 0.00170
O1 -0.00171 -0.00146 -0.00590
O2 0.00128 -0.00021 -0.00530
O3 -0.00001 0.00224 -0.00030
O4 0.00014 -0.00042 0.00239
O5 0.00404 -0.00109 0.00099
O6 -0.00075 -0.00009 0.00295
O7 -0.00039 0.00155 0.00521
O8 0.00079 0.00077 0.00463
O9 0.00001 0.00227 0.00101
O10 -0.00424 0.00826 0.01399
O11 0.00155 0.00391 0.01090
O12 0.01950 0.03458 -0.00140
O13 -0.03052 -0.07016 -0.20061
O14 0.02564 -0.01329 0.00488
O15 -0.00874 -0.00475 -0.00257
O16 -0.01448 0.01138 0.00935
O17 -0.00351 0.00138 -0.00567
O18 -0.00082 -0.00074 0.00167
O19 -0.00239 0.00241 0.00442
O20 0.00075 0.00261 0.00140
O21 -0.00040 -0.00156 0.00533
O22 -0.00114 0.00027 0.00350
O23 -0.00061 -0.00142 0.00573
O24 -0.00553 -0.01382 0.01210
O25 -0.00106 0.00222 -0.00315
O26 0.00288 -0.00004 -0.00057
O27 0.00021 0.00935 -0.01237
Rb1 -0.00078 -0.00111 -0.00195
Rb2 -0.00098 0.00007 -0.00268
Rb3 -0.00072 -0.00007 0.00457
Ag1 -0.00025 0.00187 0.00386
Ag2 -0.00123 0.00300 -0.00316
Sb1 -0.00110 0.00655 0.00017
Sb2 -0.00023 0.00061 -0.00959
Sb3 -0.00096 -0.00582 -0.01807
Sb4 0.02492 0.02415 0.11209
Sb5 -0.00434 0.01198 0.05354
Sb6 0.01092 -0.00845 0.00069
Sb7 0.00407 -0.00130 -0.00771
Sb8 0.00879 0.00953 -0.00380
Sb9 -0.01711 -0.01434 0.01612
Tl1 -0.00496 -0.00197 -0.00130
Tl2 0.00325 -0.00291 0.00402

O13 moved by -0.00125 -0.00424 -0.01433; energy -122169.916977
Li1 0.00014 -0.00093 0.00092
Li2 0.00076 -0.00429 -0.00258
O1 0.00226 0.00173 0.00671
O2 -0.00161 0.00046 0.00528
O3 -0.00030 -0.00195 0.00051
O4 0.00075 0.00023 -0.00277
O5 -0.00400 0.00084 -0.00098
O6 0.00037 0.00103 -0.00222
O7 0.00062 -0.00237 -0.00584
O8 -0.00085 -0.00101 -0.00490
O9 0.00092 -0.00169 -0.00122
O10 0.00400 -0.00858 -0.01380
O11 -0.00183 -0.00398 -0.01003
O12 -0.01894 -0.03418 0.00037
O13 0.02721 0.06676 0.18718
O14 -0.02566 0.01315 -0.00409
O15 0.00931 0.00518 0.00330
O16 0.01469 -0.01186 -0.00982
O17 0.00261 -0.00163 0.00486
O18 0.00114 0.00108 -0.00130
O19 0.00189 -0.00209 -0.00480
O20 -0.00092 -0.00252 -0.00207
O21 0.00061 0.00129 -0.00596
O22 0.00191 -0.00026 -0.00385
O23 0.00180 0.00055 -0.00616
O24 0.00427 0.01354 -0.01089
O25 0.00076 -0.00174 0.00388
O26 -0.00221 0.00008 0.00152
O27 -0.00057 -0.01084 0.01130
Rb1 0.00063 0.00073 0.00150
Rb2 0.00113 -0.00013 0.00387
Rb3 0.00057 -0.00009 -0.00436
Ag1 0.00003 -0.00159 -0.00420
Ag2 0.00112 -0.00234 0.00308
Sb1 -0.00088 -0.00571 -0.00281
Sb2 -0.00203 -0.00011 0.00766
Sb3 -0.00008 0.00628 0.01882
Sb4 -0.02020 -0.02100 -0.09823
Sb5 0.00647 -0.01266 -0.05207
Sb6 -0.00918 0.00813 0.00062
Sb7 -0.00402 0.00177 0.00796
Sb8 -0.01049 -0.00929 0.00458
Sb9 0.01607 0.01516 -0.01725
Tl1 0.00552 0.00191 0.00286
Tl2 -0.00383 0.00294 -0.00462

O14 moved by 0.01500 0.00000 0.00000; energy -122169.916805
Li1 -0.00146 0.00127 -0.00162
Li2 0.01670 0.00629 -0.00299
O1 -0.00230 0.00199 0.00214
O2 -0.00166 0.00337 0.00050
O3 -0.00175 -0.00136 -0.00012
O4 0.00082 0.00010 -0.00259
O5 0.00290 -0.00024 -0.00048
O6 0.00063 0.00034 0.00062
O7 0.00215 -0.00069 -0.00030
O8 0.00164 -0.00063 -0.00075
O9 0.00175 -0.00062 -0.00029
O10 0.00684 -0.00377 -0.00194
O11 0.00073 -0.00268 -0.00249
O12 -0.00453 -0.00624 0.00127
O13 0.02063 -0.00814 0.02734
O14 -0.22395 0.02934 -0.00742
O15 0.00064 0.01369 -0.01582
O16 -0.00289 0.00116 0.00044
O17 0.00152 -0.00873 -0.01534
O18 0.00175 0.00145 -0.00123
O19 0.00011 -0.00017 0.00068
O20 0.00175 -0.00117 -0.00206
O21 0.00166 0.00015 -0.00121
O22 0.00877 -0.00184 0.00098
O23 0.00326 -0.00042 -0.00344
O24 0.03227 0.02047 -0.01662
O25 0.00175 0.00003 0.00193
O26 -0.00140 0.00353 0.00082
O27 -0.00102 0.00848 0.00422
Rb1 0.00153 -0.00030 -0.00020
Rb2 0.00185 -0.00024 0.00090
Rb3 -0.00724 -0.00048 0.00118
Ag1 -0.00080 0.00331 -0.00273
Ag2 0.00081 0.00001 0.00047
Sb1 -0.00265 -0.00565 0.00000
Sb2 -0.00357 0.00012 -0.00030
Sb3 -0.00634 0.00326 0.00342
Sb4 0.11307 -0.04636 -0.00683
Sb5 0.05084 -0.00133 0.03382
Sb6 0.00266 0.00065 0.00775
Sb7 -0.00395 0.00138 0.00071
Sb8 -0.01321 -0.01073 0.00261
Sb9 0.00398 -0.00095 -0.00326
Tl1 -0.00120 -0.00040 0.00025
Tl2 -0.00312 0.00276 -0.00202

O14 moved by -0.01500 0.00000 0.00000; energy -122169.916767
Li1 0.00166 -0.00225 0.00138
Li2 -0.01580 -0.00678 0.00225
O1 0.00288 -0.00168 -0.00130
O2 0.00130 -0.00312 -0.00051
O3 0.00145 0.00169 0.00032
O4 0.00005 -0.00030 0.00220
O5 -0.00290 0.00000 0.00044
O6 -0.00101 0.00060 0.00012
O7 -0.00189 -0.00016 -0.00037
O8 -0.00170 0.00039 0.00048
O9 -0.00083 0.00115 0.00009
O10 -0.00681 0.00320 0.00174
O11 -0.00106 0.00271 0.00351
O12 0.00479 0.00596 -0.00226
O13 -0.02071 0.00883 -0.02777
O14 0.23260 -0.03529 0.00604
O15 -0.00003 -0.01327 0.01656
O16 0.00289 -0.00145 -0.00063
O17 -0.00238 0.00838 0.01446
O18 -0.00145 -0.00113 0.00159
O19 -0.00062 0.00051 -0.00103
O20 -0.00189 0.00127 0.00139
O21 -0.00144 -0.00039 0.00057
O22 -0.00798 0.00185 -0.00129
O23 -0.00207 -0.00047 0.00306
O24 -0.03435 -0.02097 0.01820
O25 -0.00203 0.00036 -0.00122
O26 0.00206 -0.00352 0.00012
O27 0.00087 -0.01022 -0.00527
Rb1 -0.00164 0.00001 -0.00016
Rb2 -0.00170 0.00019 0.00030
Rb3 0.00716 0.00031 -0.00102
Ag1 0.00056 -0.00321 0.00254
Ag2 -0.00091 0.00066 -0.00058
Sb1 0.00070 0.00643 -0.00258
Sb2 0.00131 0.00042 -0.00157
Sb3 0.00539 -0.00275 -0.00254
Sb4 -0.11950 0.05250 0.00929
Sb5 -0.04889 0.00097 -0.03261
Sb6 -0.00090 -0.00100 -0.00648
Sb7 0.00398 -0.00095 -0.00050
Sb8 0.01148 0.01102 -0.00183
Sb9 -0.00489 0.00186 0.00209
Tl1 0.00170 0.00033 0.00134
Tl2 0.00250 -0.00268 0.00141

O14 moved by 0.00423 0.01439 0.00000; energy -122169.917445
Li1 0.00146 -0.00189 0.00122
Li2 0.01198 0.01774 0.00018
O1 0.00177 0.00410 0.00077
O2 -0.00045 0.00495 -0.00119
O3 0.00052 0.00181 0.00081
O4 0.00072 0.00034 -0.00201
O5 0.00100 0.00025 -0.00028
O6 0.00015 0.00139 -0.00009
O7 0.00094 0.00084 0.00094
O8 -0.00074 0.00072 0.00162
O9 0.00059 0.00331 -0.00061
O10 -0.00263 -0.00025 -0.00067
O11 -0.00938 0.00453 0.00789
O12 -0.00527 0.02127 -0.00727
O13 -0.00150 -0.01018 -0.00213
O14 -0.03281 -0.13608 -0.01648
O15 0.00536 0.00522 -0.01776
O16 0.00053 -0.00142 0.00274
O17 -0.00402 0.00323 0.00922
O18 -0.00044 -0.00179 0.00137
O19 -0.00011 -0.00039 0.00120
O20 -0.00049 0.00057 0.00123
O21 -0.00125 -0.00238 0.00053
O22 0.00149 -0.00069 -0.00169
O23 0.00100 0.00020 -0.00174
O24 0.01818 0.00195 -0.00921
O25 0.00294 0.00352 -0.00019
O26 0.00374 0.00564 -0.00087
O27 0.02291 0.02991 0.01238
Rb1 0.00106 0.00319 0.00137
Rb2 0.00022 0.00113 0.00089
Rb3 -0.00065 0.00215 0.00035
Ag1 0.00026 -0.00005 0.00083
Ag2 0.00001 0.00023 -0.00013
Sb1 -0.00336 -0.00677 0.00042
Sb2 -0.00101 0.00020 -0.00145
Sb3 0.00604 -0.00256 -0.00197
Sb4 -0.00655 0.04275 0.00501
Sb5 0.00857 0.03661 0.01113
Sb6 0.00063 -0.00054 -0.00650
Sb7 -0.00055 0.00211 0.00054
Sb8 -0.00608 -0.00646 0.00193
Sb9 -0.01673 -0.02583 0.00637
Tl1 -0.00042 0.00048 -0.00037
Tl2 0.00235 -0.00305 0.00167

O14 moved by -0.00423 -0.01439 0.00000; energy -122169.917429
Li1 -0.00127 0.00090 -0.00147
Li2 -0.01244 -0.02043 -0.00034
O1 -0.00123 -0.00386 -0.00004
O2 0.00014 -0.00476 0.00115
O3 -0.00081 -0.00148 -0.00064
O4 0.00017 -0.00053 0.00161
O5 -0.00094 -0.00051 0.00024
O6 -0.00052 -0.00044 0.00082
O7 -0.00066 -0.00168 -0.00159
O8 0.00069 -0.00095 -0.00188
O9 0.00032 -0.00277 0.00041
O10 0.00267 -0.00035 0.00044
O11 0.00897 -0.00450 -0.00684
O12 0.00519 -0.02122 0.00620
O13 0.00221 0.01053 0.00283
O14 0.03397 0.13906 0.01667
O15 -0.00460 -0.00482 0.01826
O16 -0.00056 0.00115 -0.00293
O17 0.00325 -0.00357 -0.01016
O18 0.00076 0.00212 -0.00103
O19 -0.00039 0.00072 -0.00155
O20 0.00037 -0.00048 -0.00192
O21 0.00147 0.00211 -0.00117
O22 -0.00067 0.00070 0.00134
O23 0.00020 -0.00105 0.00129
O24 -0.01936 -0.00176 0.01022
O25 -0.00330 -0.00303 0.00100
O26 -0.00318 -0.00560 0.00190
O27 -0.02380 -0.03248 -0.01382
Rb1 -0.00104 -0.00334 -0.00162
Rb2 -0.00004 -0.00119 0.00032
Rb3 0.00042 -0.00232 -0.00014
Ag1 -0.00048 0.00024 -0.00105
Ag2 -0.00010 0.00043 0.00002
Sb1 0.00134 0.00757 -0.00292
Sb2 -0.00127 0.00032 -0.00043
Sb3 -0.00701 0.00310 0.00287
Sb4 0.00838 -0.04317 -0.00437
Sb5 -0.00670 -0.03704 -0.01014
Sb6 0.00112 0.00019 0.00786
Sb7 0.00055 -0.00165 -0.00027
Sb8 0.00428 0.00648 -0.00123
Sb9 0.01594 0.02684 -0.00761
Tl1 0.00094 -0.00058 0.00197
Tl2 -0.00298 0.00313 -0.00229

O14 moved by 0.00125 0.00424 0.01433; energy -122169.916892
Li1 -0.00075 0.00135 -0.00077
Li2 0.00121 0.00621 0.01120
O1 0.00308 -0.00042 -0.00024
O2 -0.00090 0.00153 -0.00438
O3 0.00052 0.00121 0.00259
O4 -0.00070 -0.00043 0.00649
O5 -0.00224 0.00006 0.00312
O6 -0.00075 -0.00074 0.00334
O7 0.00071 0.00096 0.00324
O8 -0.00192 0.00192 0.00528
O9 -0.00064 0.00322 -0.00194
O10 -0.00381 0.00084 -0.00491
O11 -0.01907 0.01500 0.01468
O12 -0.00069 0.00894 -0.00982
O13 0.02650 -0.01236 0.00457
O14 -0.01529 -0.05393 -0.20492
O15 -0.01153 -0.02387 0.02079
O16 0.00120 0.00168 0.00978
O17 -0.00588 0.00869 0.01359
O18 -0.00164 -0.00124 0.00361
O19 -0.00028 0.00091 0.00540
O20 -0.00088 0.00130 0.00445
O21 -0.00245 -0.00200 0.00286
O22 0.00048 -0.00102 0.00177
O23 0.00026 -0.00143 0.00400
O24 -0.02546 -0.01639 0.00126
O25 0.00168 -0.00091 -0.00606
O26 0.00136 -0.00085 -0.00484
O27 0.02021 0.02757 0.00107
Rb1 -0.00054 0.00078 0.00247
Rb2 0.00009 0.00206 -0.00553
Rb3 0.00041 0.00011 0.00412
Ag1 -0.00049 0.00239 -0.00153
Ag2 -0.00180 0.00117 -0.00251
Sb1 0.00489 0.01307 -0.00636
Sb2 0.00390 -0.00024 -0.00981
Sb3 0.01350 -0.00611 -0.00425
Sb4 0.00578 0.01217 0.05018
Sb5 0.01933 0.01977 0.09431
Sb6 0.00230 -0.00413 -0.01567
Sb7 0.00143 0.00067 -0.00850
Sb8 0.00221 0.00933 0.00274
Sb9 -0.01512 -0.01406 0.01395
Tl1 -0.00129 -0.00001 -0.00217
Tl2 0.00305 -0.00274 0.00334

O14 moved by -0.00125 -0.00424 -0.01433; energy -122169.916807
Li1 0.00095 -0.00236 0.00056
Li2 -0.00013 -0.00626 -0.01222
O1 -0.00258 0.00073 0.00106
O2 0.00057 -0.00132 0.00443
O3 -0.00083 -0.00091 -0.00241
O4 0.00159 0.00023 -0.00696
O5 0.00234 -0.00031 -0.00318
O6 0.00039 0.00170 -0.00264
O7 -0.00043 -0.00181 -0.00393
O8 0.00187 -0.00214 -0.00554
O9 0.00157 -0.00265 0.00171
O10 0.00386 -0.00144 0.00470
O11 0.01855 -0.01481 -0.01355
O12 0.00086 -0.00949 0.00892
O13 -0.02655 0.01311 -0.00396
O14 0.01749 0.05640 0.21976
O15 0.01259 0.02497 -0.02061
O16 -0.00125 -0.00195 -0.01001
O17 0.00527 -0.00928 -0.01475
O18 0.00198 0.00158 -0.00328
O19 -0.00021 -0.00058 -0.00577
O20 0.00077 -0.00123 -0.00517
O21 0.00267 0.00172 -0.00351
O22 0.00034 0.00103 -0.00216
O23 0.00096 0.00059 -0.00452
O24 0.02451 0.01662 -0.00056
O25 -0.00202 0.00133 0.00687
O26 -0.00075 0.00094 0.00586
O27 -0.02106 -0.03010 -0.00214
Rb1 0.00057 -0.00093 -0.00277
Rb2 0.00009 -0.00210 0.00671
Rb3 -0.00066 -0.00028 -0.00395
Ag1 0.00025 -0.00224 0.00132
Ag2 0.00173 -0.00052 0.00242
Sb1 -0.00693 -0.01246 0.00385
Sb2 -0.00621 0.00077 0.00800
Sb3 -0.01448 0.00666 0.00520
Sb4 -0.00412 -0.01228 -0.05010
Sb5 -0.02003 -0.02315 -0.10613
Sb6 -0.00054 0.00383 0.01718
Sb7 -0.00146 -0.00019 0.00884
Sb8 -0.00411 -0.00937 -0.00199
Sb9 0.01452 0.01522 -0.01534
Tl1 0.00180 -0.00008 0.00377
Tl2 -0.00373 0.00284 -0.00401

O15 moved by 0.01500 0.00000 0.00000; energy -122169.917269
Li1 0.00013 -0.00069 0.00055
Li2 0.00003 -0.00233 0.00006
O1 -0.00669 -0.00491 0.00156
O2 -0.00267 0.02575 0.01475
O3 0.00126 0.00800 -0.00256
O4 -0.00451 0.00109 -0.01231
O5 0.02207 0.00543 -0.01481
O6 0.00087 0.00256 -0.00216
O7 0.00121 -0.00142 -0.00173
O8 0.00246 -0.00168 -0.00185
O9 0.00091 -0.00027 -0.00051
O10 0.00204 -0.00131 -0.00181
O11 0.00099 -0.00107 -0.00139
O12 0.00011 -0.00845 -0.00284
O13 0.02000 0.00293 -0.01160
O14 0.00014 0.00521 -0.01360
O15 -0.16388 -0.20438 0.06523
O16 -0.00092 0.01732 0.01286
O17 -0.00722 0.00043 0.00194
O18 0.00047 -0.00770 -0.00316
O19 -0.00187 0.00132 0.00007
O20 0.00030 0.00162 -0.00045
O21 0.00057 -0.00021 -0.00092
O22 0.00090 -0.00003 -0.00032
O23 0.00094 -0.00007 -0.00111
O24 0.00215 0.00307 -0.00183
O25 0.00178 -0.00096 0.00035
O26 -0.00109 0.00142 0.00126
O27 0.00278 0.00897 -0.00382
Rb1 0.00094 0.00044 -0.00134
Rb2 0.00035 -0.00121 0.00139
Rb3 0.00609 -0.00104 0.00192
Ag1 -0.00562 0.00290 -0.00374
Ag2 0.00037 0.00272 -0.00248
Sb1 0.03987 0.05175 -0.02342
Sb2 -0.00448 0.00586 0.01341
Sb3 -0.00249 0.00202 0.00308
Sb4 -0.00450 0.00558 0.01491
Sb5 0.08396 0.09279 -0.02162
Sb6 0.01196 -0.00513 -0.00183
Sb7 -0.00143 -0.00167 0.00133
Sb8 -0.00268 -0.00132 0.00108
Sb9 0.01105 -0.00268 -0.00118
Tl1 -0.00315 0.00011 -0.00033
Tl2 -0.00348 -0.00076 -0.00106

O15 moved by -0.01500 0.00000 0.00000; energy -122169.917249
Li1 0.00008 -0.00030 -0.00078
Li2 0.00088 0.00218 -0.00099
O1 0.00733 0.00504 -0.00078
O2 0.00216 -0.02535 -0.01451
O3 -0.00160 -0.00776 0.00278
O4 0.00520 -0.00136 0.01202
O5 -0.02140 -0.00552 0.01443
O6 -0.00127 -0.00162 0.00287
O7 -0.00097 0.00059 0.00108
O8 -0.00252 0.00142 0.00156
O9 0.00000 0.00080 0.00032
O10 -0.00206 0.00079 0.00167
O11 -0.00130 0.00103 0.00230
O12 0.00008 0.00821 0.00191
O13 -0.02019 -0.00258 0.01244
O14 -0.00053 -0.00498 0.01473
O15 0.16629 0.20932 -0.06599
O16 0.00102 -0.01782 -0.01337
O17 0.00649 -0.00064 -0.00280
O18 -0.00017 0.00798 0.00347
O19 0.00138 -0.00100 -0.00044
O20 -0.00044 -0.00151 -0.00024
O21 -0.00035 -0.00005 0.00029
O22 -0.00010 0.00003 -0.00002
O23 0.00025 -0.00078 0.00067
O24 -0.00331 -0.00302 0.00279
O25 -0.00208 0.00136 0.00041
O26 0.00171 -0.00137 -0.00026
O27 -0.00313 -0.01082 0.00274
Rb1 -0.00109 -0.00082 0.00089
Rb2 -0.00019 0.00116 -0.00019
Rb3 -0.00574 0.00065 -0.00139
Ag1 0.00536 -0.00284 0.00355
Ag2 -0.00049 -0.00206 0.00238
Sb1 -0.04174 -0.04860 0.01989
Sb2 0.00236 -0.00533 -0.01518
Sb3 0.00153 -0.00150 -0.00221
Sb4 0.00655 -0.00599 -0.01482
Sb5 -0.08479 -0.09970 0.02465
Sb6 -0.01024 0.00478 0.00312
Sb7 0.00145 0.00211 -0.00108
Sb8 0.00093 0.00149 -0.00037
Sb9 -0.01186 0.00379 0.00009
Tl1 0.00366 -0.00016 0.00192
Tl2 0.00287 0.00081 0.00044

O15 moved by 0.00423 0.01439 0.00000; energy -122169.914650
Li1 0.00008 -0.00112 0.00097
Li2 -0.00081 -0.00445 0.00035
O1 -0.01500 0.02815 0.00370
O2 0.01118 0.04334 0.02777
O3 0.00720 0.01767 -0.00481
O4 0.00582 -0.00357 -0.02593
O5 0.02181 -0.00164 -0.01308
O6 0.00283 0.00442 -0.00282
O7 0.00209 -0.00291 -0.00171
O8 0.00197 -0.00187 -0.00246
O9 0.00031 -0.00034 -0.00022
O10 0.00048 -0.00197 -0.00285
O11 0.00147 -0.00245 -0.00155
O12 -0.00755 -0.00895 0.00558
O13 0.01826 -0.00452 -0.00753
O14 0.01275 0.00289 -0.02927
O15 -0.24202 -0.46367 0.13703
O16 0.00944 0.02264 0.02386
O17 -0.00904 0.03550 0.00754
O18 -0.00739 -0.00700 0.00600
O19 -0.00221 0.00287 0.00047
O20 -0.00144 0.00476 0.00107
O21 0.00009 -0.00007 -0.00074
O22 0.00041 0.00085 -0.00193
O23 0.00018 0.00100 -0.00221
O24 0.00461 0.00562 -0.00286
O25 0.00061 0.00273 0.00235
O26 -0.00189 0.00349 0.00251
O27 0.00825 0.01793 -0.00566
Rb1 0.00074 0.00217 -0.00145
Rb2 0.00022 -0.00251 0.00251
Rb3 0.00081 0.00386 -0.00080
Ag1 0.00013 0.00379 -0.00220
Ag2 0.00150 0.00557 -0.00222
Sb1 0.06716 0.15349 -0.06509
Sb2 -0.00875 0.01589 0.00929
Sb3 -0.00260 0.00371 0.00312
Sb4 -0.00769 0.01659 0.01039
Sb5 0.10874 0.16307 -0.03725
Sb6 0.01076 -0.01853 -0.01819
Sb7 -0.00109 -0.00396 0.00160
Sb8 -0.00176 -0.00496 0.00128
Sb9 0.01318 -0.01887 -0.01691
Tl1 -0.00088 -0.00362 0.00150
Tl2 -0.00295 -0.00501 0.00083

O15 moved by -0.00423 -0.01439 0.00000; energy -122169.914624
Li1 0.00012 0.00012 -0.00120
Li2 0.00173 0.00428 -0.00129
O1 0.01507 -0.02736 -0.00296
O2 -0.01102 -0.04210 -0.02675
O3 -0.00758 -0.01749 0.00503
O4 -0.00508 0.00307 0.02541
O5 -0.02139 0.00121 0.01287
O6 -0.00322 -0.00348 0.00353
O7 -0.00183 0.00206 0.00103
O8 -0.00203 0.00162 0.00216
O9 0.00060 0.00087 0.00002
O10 -0.00050 0.00140 0.00267
O11 -0.00179 0.00241 0.00245
O12 0.00777 0.00850 -0.00657
O13 -0.01801 0.00521 0.00805
O14 -0.01331 -0.00242 0.03071
O15 0.24826 0.46577 -0.13405
O16 -0.00977 -0.02327 -0.02479
O17 0.00866 -0.03677 -0.00842
O18 0.00767 0.00744 -0.00560
O19 0.00173 -0.00254 -0.00087
O20 0.00133 -0.00468 -0.00181
O21 0.00014 -0.00018 0.00009
O22 0.00039 -0.00084 0.00156
O23 0.00102 -0.00186 0.00176
O24 -0.00580 -0.00554 0.00379
O25 -0.00094 -0.00227 -0.00154
O26 0.00247 -0.00342 -0.00147
O27 -0.00858 -0.01966 0.00457
Rb1 -0.00090 -0.00253 0.00102
Rb2 -0.00005 0.00246 -0.00130
Rb3 -0.00107 -0.00402 0.00097
Ag1 -0.00042 -0.00362 0.00197
Ag2 -0.00163 -0.00495 0.00208
Sb1 -0.06135 -0.13673 0.05428
Sb2 0.00662 -0.01533 -0.01120
Sb3 0.00164 -0.00318 -0.00221
Sb4 0.00980 -0.01698 -0.01001
Sb5 -0.12061 -0.18142 0.04394
Sb6 -0.00909 0.01815 0.01968
Sb7 0.00110 0.00442 -0.00129
Sb8 0.00002 0.00508 -0.00055
Sb9 -0.01385 0.01993 0.01560
Tl1 0.00143 0.00349 0.00012
Tl2 0.00224 0.00514 -0.00153

O15 moved by 0.00125 0.00424 0.01433; energy -122169.917979
Li1 0.00017 -0.00018 -0.00119
Li2 0.00091 0.00130 -0.00092
O1 -0.00160 0.00069 -0.00666
O2 0.00956 0.02631 0.00520
O3 -0.00020 0.00166 -0.00177
O4 -0.00952 -0.01126 0.01946
O5 -0.00268 -0.00255 -0.00451
O6 -0.00250 -0.00106 0.00154
O7 -0.00099 0.00087 0.00283
O8 -0.00048 0.00038 0.00103
O9 -0.00040 0.00032 0.00121
O10 -0.00053 0.00051 0.00158
O11 -0.00126 0.00100 0.00362
O12 -0.00540 0.00427 0.00279
O13 -0.00320 -0.00072 -0.00436
O14 -0.01199 -0.01263 0.01788
O15 -0.00949 -0.02035 -0.06615
O16 0.00864 0.01840 0.00449
O17 -0.00051 0.00149 -0.00776
O18 -0.00533 0.00522 0.00402
O19 -0.00112 0.00140 0.00197
O20 -0.00047 0.00066 -0.00065
O21 -0.00059 -0.00017 0.00089
O22 0.00027 -0.00004 0.00241
O23 0.00068 -0.00074 0.00210
O24 -0.00305 -0.00157 0.00211
O25 -0.00006 0.00023 0.00027
O26 -0.00042 0.00108 0.00256
O27 0.00004 0.00181 -0.00338
Rb1 -0.00102 -0.00094 -0.00393
Rb2 -0.00050 0.00074 -0.00102
Rb3 0.00336 -0.00073 0.00413
Ag1 0.00060 -0.00006 0.00166
Ag2 -0.00391 0.00133 -0.00326
Sb1 -0.00531 -0.01071 0.02267
Sb2 0.01068 -0.00022 -0.00512
Sb3 0.00209 -0.00119 -0.00447
Sb4 0.01121 -0.00122 -0.00483
Sb5 0.01251 0.01784 0.01432
Sb6 0.00534 -0.01047 0.00165
Sb7 0.00174 0.00029 -0.00251
Sb8 0.00111 0.00045 -0.00358
Sb9 0.00437 -0.00893 0.00144
Tl1 0.00032 -0.00126 0.00194
Tl2 -0.00110 -0.00125 0.00029

O15 moved by -0.00125 -0.00424 -0.01433; energy -122169.917971
Li1 0.00003 -0.00082 0.00097
Li2 0.00000 -0.00145 -0.00001
O1 0.00210 -0.00044 0.00749
O2 -0.00967 -0.02561 -0.00496
O3 -0.00012 -0.00141 0.00199
O4 0.01057 0.01133 -0.02045
O5 0.00282 0.00225 0.00445
O6 0.00214 0.00202 -0.00082
O7 0.00126 -0.00172 -0.00352
O8 0.00042 -0.00063 -0.00132
O9 0.00131 0.00022 -0.00141
O10 0.00051 -0.00107 -0.00176
O11 0.00094 -0.00104 -0.00271
O12 0.00549 -0.00453 -0.00369
O13 0.00355 0.00124 0.00485
O14 0.01127 0.01260 -0.01646
O15 0.00958 0.02061 0.06599
O16 -0.00891 -0.01913 -0.00498
O17 -0.00023 -0.00183 0.00689
O18 0.00574 -0.00499 -0.00374
O19 0.00062 -0.00107 -0.00233
O20 0.00034 -0.00056 -0.00004
O21 0.00081 -0.00009 -0.00153
O22 0.00053 0.00005 -0.00277
O23 0.00051 -0.00012 -0.00255
O24 0.00187 0.00164 -0.00118
O25 -0.00026 0.00020 0.00051
O26 0.00103 -0.00103 -0.00157
O27 -0.00041 -0.00366 0.00231
Rb1 0.00085 0.00055 0.00344
Rb2 0.00067 -0.00080 0.00222
Rb3 -0.00340 0.00048 -0.00388
Ag1 -0.00084 0.00020 -0.00187
Ag2 0.00384 -0.00067 0.00317
Sb1 0.00307 0.01076 -0.02454
Sb2 -0.01298 0.00076 0.00325
Sb3 -0.00307 0.00173 0.00537
Sb4 -0.00903 0.00087 0.00512
Sb5 -0.01022 -0.01728 -0.01282
Sb6 -0.00360 0.01016 -0.00031
Sb7 -0.00173 0.00015 0.00277
Sb8 -0.00287 -0.00031 0.00432
Sb9 -0.00519 0.00995 -0.00262
Tl1 0.00020 0.00118 -0.00035
Tl2 0.00047 0.00132 -0.00092

O16 moved by 0.01500 0.00000 0.00000; energy -122169.917247
Li1 0.00008 -0.00027 -0.00008
Li2 0.00130 0.00014 -0.00009
O1 -0.00292 0.00166 0.00142
O2 -0.00103 0.00229 0.00162
O3 -0.00684 -0.00794 0.00226
O4 -0.00328 0.00011 -0.00134
O5 0.00163 0.00029 -0.00002
O6 0.00001 -0.00131 0.00073
O7 0.00221 -0.00056 -0.00128
O8 0.00939 0.00096 0.00038
O9 0.00095 -0.00002 0.00014
O10 0.00126 -0.00183 -0.00078
O11 -0.00027 0.00036 0.00080
O12 -0.00070 -0.00194 -0.00024
O13 0.00248 -0.00545 -0.01348
O14 -0.00318 0.00150 0.00154
O15 -0.00070 0.01049 0.00654
O16 -0.16787 0.06610 -0.03465
O17 0.01793 -0.01277 0.02831
O18 0.02696 0.00603 -0.00344
O19 0.00506 -0.00591 -0.00444
O20 0.01000 -0.00307 0.00093
O21 0.00259 0.00086 -0.00012
O22 0.00169 -0.00112 -0.00114
O23 0.00041 0.00020 -0.00146
O24 -0.00026 0.00067 -0.00074
O25 0.00097 -0.00001 -0.00108
O26 0.00051 0.00050 -0.00030
O27 -0.00172 0.00398 -0.00683
Rb1 0.00028 -0.00071 0.00021
Rb2 0.00113 -0.00071 0.00038
Rb3 -0.00265 -0.00061 -0.00066
Ag1 -0.00098 0.00185 -0.00050
Ag2 0.00143 -0.00341 0.00034
Sb1 0.00118 0.00106 -0.00303
Sb2 -0.00708 -0.00889 0.00605
Sb3 -0.00207 -0.00039 -0.00028
Sb4 0.00430 0.00168 0.00671
Sb5 0.04401 -0.00660 0.02188
Sb6 0.08283 -0.04365 0.00401
Sb7 -0.00650 0.00543 0.00060
Sb8 -0.00300 0.00092 0.00142
Sb9 -0.00084 -0.00421 -0.00061
Tl1 -0.00589 0.00066 -0.00629
Tl2 -0.00282 0.00365 -0.00339

O16 moved by -0.01500 0.00000 0.00000; energy -122169.917279
Li1 0.00013 -0.00073 -0.00015
Li2 -0.00038 -0.00028 -0.00082
O1 0.00351 -0.00137 -0.00060
O2 0.00068 -0.00210 -0.00164
O3 0.00643 0.00840 -0.00205
O4 0.00407 -0.00029 0.00094
O5 -0.00164 -0.00047 0.00002
O6 -0.00041 0.00224 0.00000
O7 -0.00196 -0.00029 0.00056
O8 -0.00942 -0.00120 -0.00070
O9 -0.00003 0.00056 -0.00035
O10 -0.00127 0.00127 0.00059
O11 -0.00004 -0.00041 0.00009
O12 0.00090 0.00161 -0.00072
O13 -0.00205 0.00595 0.01406
O14 0.00261 -0.00133 -0.00068
O15 0.00124 -0.01009 -0.00590
O16 0.16151 -0.06002 0.03547
O17 -0.01853 0.01221 -0.02832
O18 -0.02602 -0.00553 0.00367
O19 -0.00550 0.00613 0.00390
O20 -0.01020 0.00314 -0.00162
O21 -0.00235 -0.00112 -0.00054
O22 -0.00088 0.00111 0.00076
O23 0.00080 -0.00105 0.00097
O24 -0.00091 -0.00061 0.00166
O25 -0.00125 0.00044 0.00186
O26 0.00014 -0.00045 0.00125
O27 0.00143 -0.00578 0.00571
Rb1 -0.00043 0.00032 -0.00065
Rb2 -0.00097 0.00066 0.00081
Rb3 0.00243 0.00042 0.00085
Ag1 0.00075 -0.00171 0.00028
Ag2 -0.00148 0.00402 -0.00039
Sb1 -0.00315 -0.00030 0.00042
Sb2 0.00484 0.00926 -0.00789
Sb3 0.00107 0.00092 0.00122
Sb4 -0.00218 -0.00200 -0.00637
Sb5 -0.04284 0.00598 -0.02110
Sb6 -0.07458 0.03735 -0.00377
Sb7 0.00648 -0.00493 -0.00030
Sb8 0.00119 -0.00076 -0.00065
Sb9 -0.00010 0.00513 -0.00061
Tl1 0.00615 -0.00076 0.00796
Tl2 0.00221 -0.00355 0.00274

O16 moved by 0.00423 0.01439 0.00000; energy -122169.917556
Li1 -0.00001 -0.00091 -0.00009
Li2 0.00064 0.00046 0.00009
O1 0.00168 0.00275 0.00058
O2 0.00146 0.00489 -0.00029
O3 0.00076 0.04220 -0.00787
O4 0.01269 0.00843 0.00101
O5 0.00041 0.00403 0.00045
O6 0.00131 0.00410 -0.00010
O7 -0.00050 -0.00050 -0.00138
O8 -0.00618 -0.00143 -0.00214
O9 0.00085 0.00126 -0.00061
O10 -0.00033 0.00023 0.00082
O11 -0.00014 -0.00042 0.00080
O12 0.00026 0.00166 -0.00017
O13 -0.00263 0.00139 0.00757
O14 0.00015 -0.00118 0.00296
O15 0.01718 0.02139 0.01435
O16 0.01361 -0.13465 -0.02240
O17 -0.00755 -0.00766 -0.00901
O18 0.00866 -0.00660 0.00131
O19 -0.00638 0.00389 0.00479
O20 -0.00285 0.00339 0.00071
O21 -0.00141 -0.00223 0.00054
O22 -0.00017 0.00094 0.00063
O23 0.00143 -0.00210 0.00183
O24 -0.00107 -0.00135 0.00138
O25 0.00011 0.00057 -0.00059
O26 0.00054 0.00060 -0.00047
O27 0.00131 0.00039 -0.00822
Rb1 -0.00026 0.00024 -0.00086
Rb2 -0.00133 -0.00174 -0.00128
Rb3 -0.00070 0.00108 -0.00016
Ag1 0.00072 -0.00175 0.00043
Ag2 -0.00628 0.01618 -0.00983
Sb1 -0.01405 -0.02838 0.00806
Sb2 -0.00469 -0.00048 -0.00045
Sb3 -0.00052 0.00259 0.00158
Sb4 0.00075 -0.00103 -0.00535
Sb5 0.00653 0.03669 0.02169
Sb6 -0.01607 0.04229 0.00224
Sb7 0.00410 -0.00452 -0.00180
Sb8 -0.00032 -0.00054 0.00069
Sb9 -0.00248 -0.00545 0.00045
Tl1 0.00041 0.00295 -0.00271
Tl2 0.00035 -0.00168 0.00081

O16 moved by -0.00423 -0.01439 0.00000; energy -122169.917561
Li1 0.00021 -0.00009 -0.00013
Li2 0.00028 -0.00061 -0.00101
O1 -0.00117 -0.00239 0.00025
O2 -0.00179 -0.00463 0.00037
O3 -0.00091 -0.04299 0.00817
O4 -0.01168 -0.00859 -0.00152
O5 -0.00029 -0.00435 -0.00051
O6 -0.00166 -0.00313 0.00080
O7 0.00076 -0.00036 0.00070
O8 0.00608 0.00117 0.00183
O9 0.00007 -0.00072 0.00041
O10 0.00031 -0.00077 -0.00101
O11 -0.00018 0.00038 0.00009
O12 -0.00011 -0.00199 -0.00077
O13 0.00299 -0.00091 -0.00698
O14 -0.00072 0.00133 -0.00207
O15 -0.01599 -0.02041 -0.01326
O16 -0.01453 0.13464 0.02299
O17 0.00654 0.00756 0.00801
O18 -0.00834 0.00683 -0.00093
O19 0.00595 -0.00359 -0.00526
O20 0.00269 -0.00323 -0.00137
O21 0.00164 0.00197 -0.00118
O22 0.00099 -0.00094 -0.00099
O23 -0.00021 0.00119 -0.00225
O24 -0.00012 0.00141 -0.00044
O25 -0.00042 -0.00013 0.00137
O26 0.00008 -0.00054 0.00146
O27 -0.00167 -0.00226 0.00727
Rb1 0.00009 -0.00062 0.00040
Rb2 0.00151 0.00168 0.00251
Rb3 0.00049 -0.00122 0.00035
Ag1 -0.00094 0.00187 -0.00063
Ag2 0.00575 -0.01467 0.00906
Sb1 0.01203 0.02898 -0.01063
Sb2 0.00235 0.00114 -0.00137
Sb3 -0.00046 -0.00206 -0.00068
Sb4 0.00141 0.00068 0.00559
Sb5 -0.00536 -0.03728 -0.02061
Sb6 0.01913 -0.04298 -0.00134
Sb7 -0.00411 0.00495 0.00206
Sb8 -0.00145 0.00069 0.00003
Sb9 0.00167 0.00636 -0.00173
Tl1 0.00005 -0.00304 0.00431
Tl2 -0.00097 0.00170 -0.00141

O16 moved by 0.00125 0.00424 0.01433; energy -122169.916661
Li1 -0.00002 -0.00061 -0.00160
Li2 0.00011 -0.00043 -0.00343
O1 -0.00012 0.00143 -0.00338
O2 0.00168 0.00261 -0.00065
O3 0.00156 0.01793 -0.01232
O4 -0.00300 -0.00286 -0.00582
O5 0.00026 0.00040 -0.00543
O6 -0.00037 0.00272 0.00006
O7 -0.00003 -0.00024 0.00311
O8 0.00463 0.00000 0.00065
O9 -0.00019 -0.00011 0.00233
O10 -0.00020 0.00068 0.00538
O11 0.00029 0.00122 0.00576
O12 0.00059 0.00159 0.00095
O13 -0.00459 0.00581 0.01096
O14 0.00037 0.00239 0.01026
O15 0.01807 0.02734 0.00197
O16 -0.03063 -0.05412 -0.24058
O17 0.02500 -0.01794 0.00515
O18 -0.00756 -0.00335 -0.00382
O19 -0.01717 0.01563 0.01087
O20 -0.00331 0.00193 -0.00471
O21 -0.00261 -0.00097 0.00080
O22 -0.00191 0.00262 0.00464
O23 -0.00048 0.00107 0.00083
O24 -0.00208 -0.00102 0.00396
O25 -0.00233 0.00072 0.00225
O26 -0.00127 -0.00049 0.00556
O27 -0.00780 -0.01237 0.00789
Rb1 -0.00025 0.00034 -0.00422
Rb2 -0.00254 -0.00297 -0.00217
Rb3 -0.00154 -0.00012 -0.00054
Ag1 0.00138 -0.00198 0.00303
Ag2 -0.00003 -0.00076 0.00682
Sb1 -0.01191 -0.01867 0.02014
Sb2 -0.00039 0.00543 0.00063
Sb3 0.00007 0.00000 -0.00876
Sb4 0.00110 -0.00428 -0.01529
Sb5 0.02267 0.02794 0.15410
Sb6 0.00358 0.00563 0.05106
Sb7 0.01126 -0.00906 -0.00113
Sb8 0.00429 -0.00109 -0.00640
Sb9 0.00761 0.00765 -0.00084
Tl1 -0.00032 -0.00211 0.00427
Tl2 -0.00186 0.00248 -0.00235

O16 moved by -0.00125 -0.00424 -0.01433; energy -122169.916752
Li1 0.00022 -0.00038 0.00136
Li2 0.00080 0.00029 0.00248
O1 0.00067 -0.00111 0.00415
O2 -0.00198 -0.00238 0.00066
O3 -0.00179 -0.01723 0.01248
O4 0.00383 0.00262 0.00538
O5 -0.00020 -0.00064 0.00533
O6 -0.00002 -0.00180 0.00068
O7 0.00029 -0.00061 -0.00374
O8 -0.00468 -0.00021 -0.00087
O9 0.00109 0.00064 -0.00251
O10 0.00015 -0.00120 -0.00552
O11 -0.00062 -0.00126 -0.00485
O12 -0.00041 -0.00187 -0.00190
O13 0.00478 -0.00511 -0.01014
O14 -0.00090 -0.00222 -0.00934
O15 -0.01677 -0.02608 -0.00130
O16 0.02825 0.05076 0.22336
O17 -0.02527 0.01718 -0.00608
O18 0.00764 0.00358 0.00426
O19 0.01689 -0.01548 -0.01140
O20 0.00314 -0.00177 0.00406
O21 0.00284 0.00073 -0.00142
O22 0.00271 -0.00262 -0.00500
O23 0.00164 -0.00189 -0.00126
O24 0.00089 0.00107 -0.00300
O25 0.00197 -0.00029 -0.00147
O26 0.00188 0.00053 -0.00452
O27 0.00725 0.01012 -0.00869
Rb1 0.00008 -0.00073 0.00376
Rb2 0.00271 0.00295 0.00336
Rb3 0.00133 -0.00003 0.00075
Ag1 -0.00159 0.00208 -0.00319
Ag2 -0.00006 0.00151 -0.00696
Sb1 0.00975 0.01910 -0.02238
Sb2 -0.00184 -0.00473 -0.00257
Sb3 -0.00100 0.00048 0.00957
Sb4 0.00102 0.00387 0.01538
Sb5 -0.01958 -0.02556 -0.13647
Sb6 -0.00171 -0.00607 -0.04953
Sb7 -0.01121 0.00949 0.00132
Sb8 -0.00601 0.00125 0.00710
Sb9 -0.00835 -0.00657 -0.00038
Tl1 0.00094 0.00201 -0.00269
Tl2 0.00125 -0.00241 0.00173

O17 moved by 0.01500 0.00000 0.00000; energy -122169.916994
Li1 0.00032 -0.00096 -0.00032
Li2 0.00123 -0.00002 0.00238
O1 0.00258 0.00058 0.00168
O2 -0.00310 0.00193 -0.00119
O3 0.00005 0.00806 0.00538
O4 -0.00318 0.00186 0.00144
O5 -0.00256 0.00207 0.00018
O6 -0.00169 -0.00040 0.00022
O7 0.00041 0.00019 -0.00202
O8 0.00423 0.00022 -0.00055
O9 0.00232 0.00100 0.00050
O10 0.00326 -0.00294 0.00321
O11 0.00208 -0.00089 -0.00003
O12 0.00262 -0.00105 -0.00051
O13 0.00740 -0.00437 -0.00224
O14 0.00165 -0.00423 -0.00418
O15 -0.00642 -0.00695 0.00286
O16 0.01809 -0.01269 0.02794
O17 -0.19875 0.05498 -0.02122
O18 0.00535 0.01603 -0.01804
O19 -0.00316 0.00151 0.00074
O20 0.00352 -0.00688 -0.01295
O21 0.00090 0.00041 -0.00107
O22 0.00065 -0.00017 0.00015
O23 0.00188 -0.00137 -0.00217
O24 0.00157 -0.00055 -0.00090
O25 0.00742 -0.00164 -0.00066
O26 0.00270 0.00070 -0.00288
O27 0.03453 0.01586 -0.01572
Rb1 0.00115 -0.00032 -0.00026
Rb2 -0.00045 -0.00021 0.00022
Rb3 0.00586 0.00566 0.00331
Ag1 -0.00188 0.00178 -0.00058
Ag2 -0.00149 0.00390 -0.00227
Sb1 0.00295 -0.00082 -0.00336
Sb2 -0.00126 -0.00690 -0.00001
Sb3 -0.00335 -0.00017 -0.00086
Sb4 -0.00703 0.00568 0.00373
Sb5 0.10070 -0.05183 0.00263
Sb6 0.04313 -0.00585 0.02900
Sb7 0.00214 0.00049 0.00664
Sb8 -0.00501 0.00035 0.00265
Sb9 -0.01146 -0.01441 0.00312
Tl1 -0.00898 -0.00049 0.00022
Tl2 -0.00094 0.00285 -0.00422

O17 moved by -0.01500 0.00000 0.00000; energy -122169.916968
Li1 -0.00012 -0.00003 0.00008
Li2 -0.00033 -0.00014 -0.00333
O1 -0.00200 -0.00032 -0.00094
O2 0.00278 -0.00173 0.00115
O3 -0.00019 -0.00763 -0.00524
O4 0.00408 -0.00203 -0.00185
O5 0.00259 -0.00231 -0.00025
O6 0.00130 0.00135 0.00052
O7 -0.00015 -0.00104 0.00136
O8 -0.00432 -0.00045 0.00028
O9 -0.00142 -0.00048 -0.00068
O10 -0.00327 0.00239 -0.00337
O11 -0.00240 0.00085 0.00096
O12 -0.00246 0.00073 -0.00045
O13 -0.00694 0.00481 0.00269
O14 -0.00225 0.00449 0.00524
O15 0.00729 0.00745 -0.00230
O16 -0.01837 0.01271 -0.02900
O17 0.20574 -0.06260 0.01823
O18 -0.00518 -0.01576 0.01839
O19 0.00266 -0.00118 -0.00105
O20 -0.00365 0.00691 0.01220
O21 -0.00068 -0.00067 0.00043
O22 0.00015 0.00019 -0.00047
O23 -0.00068 0.00051 0.00174
O24 -0.00276 0.00063 0.00185
O25 -0.00777 0.00205 0.00150
O26 -0.00208 -0.00068 0.00394
O27 -0.03598 -0.01818 0.01523
Rb1 -0.00132 -0.00006 -0.00022
Rb2 0.00060 0.00016 0.00097
Rb3 -0.00586 -0.00552 -0.00287
Ag1 0.00166 -0.00165 0.00040
Ag2 0.00140 -0.00329 0.00218
Sb1 -0.00501 0.00138 0.00094
Sb2 -0.00099 0.00756 -0.00192
Sb3 0.00240 0.00069 0.00171
Sb4 0.00919 -0.00607 -0.00349
Sb5 -0.10644 0.05823 0.00006
Sb6 -0.04090 0.00572 -0.02687
Sb7 -0.00211 -0.00007 -0.00646
Sb8 0.00328 -0.00021 -0.00199
Sb9 0.01068 0.01559 -0.00432
Tl1 0.00948 0.00039 0.00143
Tl2 0.00033 -0.00270 0.00357

O17 moved by 0.00423 0.01439 0.00000; energy -122169.917566
Li1 -0.00004 -0.00012 0.00000
Li2 0.00125 0.00144 -0.00036
O1 0.00013 0.00408 -0.00021
O2 0.00124 0.00355 0.00079
O3 0.01401 0.01696 0.01060
O4 0.00147 0.00346 -0.00186
O5 0.00145 0.00309 -0.00076
O6 0.00048 0.00197 0.00100
O7 0.00062 -0.00002 -0.00237
O8 0.00104 0.00024 -0.00081
O9 -0.00050 0.00039 -0.00169
O10 -0.00088 0.00392 -0.00209
O11 -0.00164 0.00084 0.00136
O12 -0.00280 0.00276 -0.00122
O13 -0.00318 0.00169 0.00069
O14 -0.00798 0.00471 0.00723
O15 -0.00111 0.03466 -0.00806
O16 -0.00676 -0.00792 -0.00741
O17 -0.00076 -0.12908 -0.02723
O18 0.00800 0.00494 -0.01690
O19 0.00008 -0.00117 0.00177
O20 -0.00402 0.00334 0.00846
O21 -0.00045 -0.00165 0.00005
O22 0.00070 -0.00039 0.00124
O23 0.00023 -0.00002 0.00123
O24 -0.00221 -0.00151 0.00140
O25 0.00071 -0.00120 -0.00005
O26 0.00024 -0.00002 0.00017
O27 0.01258 -0.00439 -0.00685
Rb1 -0.00043 -0.00100 -0.00095
Rb2 -0.00044 0.00036 -0.00041
Rb3 0.00479 0.00771 0.00376
Ag1 0.00092 -0.00178 0.00026
Ag2 0.00053 -0.00060 0.00073
Sb1 -0.01271 -0.02653 0.01071
Sb2 -0.00341 -0.00656 0.00185
Sb3 -0.00009 0.00060 0.00253
Sb4 0.00781 -0.00618 -0.00251
Sb5 -0.01477 0.04492 0.00403
Sb6 0.00728 0.03519 0.02825
Sb7 -0.00067 0.00031 -0.00688
Sb8 -0.00067 0.00243 -0.00074
Sb9 -0.00104 -0.00227 -0.00035
Tl1 0.00007 0.00239 0.00096
Tl2 0.00092 0.00649 0.00063

O17 moved by -0.00423 -0.01439 0.00000; energy -122169.917578
Li1 0.00025 -0.00087 -0.00023
Li2 -0.00033 -0.00158 -0.00056
O1 0.00037 -0.00371 0.00103
O2 -0.00158 -0.00329 -0.00074
O3 -0.01463 -0.01688 -0.01077
O4 -0.00059 -0.00369 0.00136
O5 -0.00138 -0.00336 0.00068
O6 -0.00085 -0.00103 -0.00028
O7 -0.00036 -0.00083 0.00172
O8 -0.00109 -0.00048 0.00056
O9 0.00142 0.00015 0.00152
O10 0.00088 -0.00450 0.00196
O11 0.00132 -0.00087 -0.00042
O12 0.00298 -0.00309 0.00028
O13 0.00367 -0.00127 -0.00025
O14 0.00734 -0.00446 -0.00615
O15 0.00173 -0.03326 0.00854
O16 0.00692 0.00743 0.00729
O17 0.00051 0.12774 0.02570
O18 -0.00763 -0.00476 0.01712
O19 -0.00059 0.00153 -0.00207
O20 0.00399 -0.00331 -0.00926
O21 0.00068 0.00140 -0.00068
O22 0.00010 0.00041 -0.00158
O23 0.00097 -0.00085 -0.00168
O24 0.00102 0.00156 -0.00047
O25 -0.00100 0.00164 0.00081
O26 0.00038 0.00008 0.00081
O27 -0.01296 0.00262 0.00584
Rb1 0.00027 0.00061 0.00047
Rb2 0.00061 -0.00043 0.00161
Rb3 -0.00457 -0.00748 -0.00323
Ag1 -0.00114 0.00193 -0.00045
Ag2 -0.00062 0.00130 -0.00086
Sb1 0.01064 0.02717 -0.01317
Sb2 0.00113 0.00723 -0.00371
Sb3 -0.00087 -0.00008 -0.00170
Sb4 -0.00566 0.00585 0.00276
Sb5 0.01505 -0.04496 -0.00222
Sb6 -0.00520 -0.03531 -0.02685
Sb7 0.00071 0.00011 0.00714
Sb8 -0.00110 -0.00228 0.00147
Sb9 0.00020 0.00312 -0.00090
Tl1 0.00044 -0.00251 0.00064
Tl2 -0.00141 -0.00672 -0.00108

O17 moved by 0.00125 0.00424 0.01433; energy -122169.916542
Li1 0.00002 0.00040 -0.00208
Li2 0.00304 0.00152 -0.00365
O1 0.00152 0.00120 -0.00581
O2 0.00125 0.00083 -0.00308
O3 0.01432 0.02156 0.00234
O4 0.00156 0.00024 -0.00240
O5 -0.00094 -0.00034 -0.00570
O6 -0.00003 0.00141 0.00258
O7 -0.00049 -0.00013 0.00545
O8 -0.00215 0.00053 0.00343
O9 -0.00097 -0.00016 0.00183
O10 0.00016 0.00068 0.00516
O11 -0.00220 0.00247 0.00601
O12 0.00159 0.00197 -0.00094
O13 -0.00158 0.00056 -0.00481
O14 -0.01690 0.01540 0.01387
O15 0.00222 0.01739 -0.01180
O16 0.02478 -0.01861 0.00588
O17 -0.01862 -0.05738 -0.25058
O18 -0.01278 -0.02238 0.01838
O19 -0.00057 0.00172 0.00874
O20 -0.00607 0.00789 0.01091
O21 -0.00176 -0.00154 0.00303
O22 0.00035 0.00061 0.00514
O23 -0.00013 0.00038 0.00455
O24 -0.00381 -0.00258 0.00365
O25 -0.00179 -0.00086 0.00213
O26 -0.00002 -0.00029 0.00381
O27 -0.01957 -0.01378 -0.00329
Rb1 -0.00091 -0.00116 -0.00309
Rb2 -0.00113 0.00027 -0.00222
Rb3 0.00387 0.00613 0.00535
Ag1 0.00150 -0.00193 0.00315
Ag2 -0.00083 0.00309 -0.00159
Sb1 -0.01108 -0.01847 0.01788
Sb2 0.00211 0.01234 -0.00507
Sb3 0.00366 -0.00213 -0.00965
Sb4 0.01215 -0.00620 -0.00382
Sb5 0.00187 0.01383 0.04972
Sb6 0.02243 0.02911 0.15615
Sb7 0.00194 -0.00218 -0.01534
Sb8 0.00149 0.00166 -0.00820
Sb9 0.00028 0.00699 0.00250
Tl1 0.00273 -0.00107 0.00359
Tl2 -0.00051 0.00103 -0.00213

O17 moved by -0.00125 -0.00424 -0.01433; energy -122169.916462
Li1 0.00018 -0.00139 0.00184
Li2 -0.00206 -0.00166 0.00273
O1 -0.00097 -0.00092 0.00667
O2 -0.00161 -0.00062 0.00309
O3 -0.01506 -0.02176 -0.00223
O4 -0.00071 -0.00045 0.00197
O5 0.00098 0.00010 0.00569
O6 -0.00036 -0.00049 -0.00187
O7 0.00076 -0.00072 -0.00617
O8 0.00216 -0.00077 -0.00374
O9 0.00189 0.00069 -0.00205
O10 -0.00018 -0.00121 -0.00539
O11 0.00187 -0.00250 -0.00509
O12 -0.00142 -0.00226 -0.00003
O13 0.00207 -0.00013 0.00525
O14 0.01610 -0.01497 -0.01271
O15 -0.00147 -0.01719 0.01244
O16 -0.02530 0.01877 -0.00604
O17 0.01964 0.05994 0.26848
O18 0.01344 0.02320 -0.01830
O19 0.00005 -0.00134 -0.00903
O20 0.00621 -0.00808 -0.01191
O21 0.00201 0.00131 -0.00370
O22 0.00046 -0.00060 -0.00549
O23 0.00135 -0.00126 -0.00504
O24 0.00262 0.00263 -0.00272
O25 0.00155 0.00128 -0.00139
O26 0.00066 0.00034 -0.00287
O27 0.01946 0.01206 0.00200
Rb1 0.00076 0.00076 0.00263
Rb2 0.00131 -0.00034 0.00343
Rb3 -0.00378 -0.00601 -0.00503
Ag1 -0.00176 0.00211 -0.00337
Ag2 0.00073 -0.00243 0.00149
Sb1 0.00922 0.01938 -0.02062
Sb2 -0.00439 -0.01182 0.00325
Sb3 -0.00464 0.00265 0.01059
Sb4 -0.00997 0.00583 0.00411
Sb5 -0.00055 -0.01420 -0.04854
Sb6 -0.02240 -0.03298 -0.17288
Sb7 -0.00191 0.00263 0.01576
Sb8 -0.00330 -0.00147 0.00900
Sb9 -0.00120 -0.00617 -0.00373
Tl1 -0.00226 0.00098 -0.00202
Tl2 -0.00013 -0.00089 0.00147

O18 moved by 0.01500 0.00000 0.00000; energy -122169.917268
Li1 0.00020 -0.00159 0.00013
Li2 0.00012 -0.00029 -0.00006
O1 0.00272 -0.00617 0.00163
O2 -0.00070 0.00014 0.00036
O3 0.00502 0.00784 -0.00215
O4 -0.00311 -0.00998 0.00030
O5 -0.00352 0.01857 0.00887
O6 0.00048 0.00670 -0.00152
O7 -0.00469 0.00012 -0.00445
O8 0.02226 0.00558 -0.01616
O9 0.00059 0.00213 -0.00222
O10 -0.00004 -0.00047 -0.00166
O11 0.00102 -0.00167 -0.00172
O12 -0.00002 -0.00070 -0.00064
O13 0.00214 -0.00065 -0.00067
O14 0.00131 -0.00099 -0.00123
O15 0.00074 -0.00762 -0.00317
O16 0.02611 0.00092 -0.01060
O17 0.00487 0.00642 -0.01638
O18 -0.16356 -0.13651 0.04340
O19 -0.00070 0.01834 0.01233
O20 -0.00561 0.00530 0.00103
O21 -0.00203 -0.00701 -0.00449
O22 -0.00163 0.00173 0.00084
O23 0.00028 0.00102 -0.00070
O24 -0.00028 -0.00001 -0.00004
O25 0.00024 0.00045 0.00091
O26 0.00080 -0.00001 -0.00004
O27 0.00464 0.00165 -0.00051
Rb1 0.00000 0.00069 -0.00150
Rb2 -0.00184 0.00013 0.00061
Rb3 0.00157 0.00061 -0.00079
Ag1 -0.00121 -0.00046 -0.00030
Ag2 -0.00599 0.00194 -0.00268
Sb1 0.00695 0.00245 0.00115
Sb2 0.03563 0.04173 -0.01779
Sb3 0.00132 0.00486 0.01301
Sb4 -0.00021 0.00116 0.00264
Sb5 -0.00916 0.00350 0.01403
Sb6 0.06663 0.04976 -0.00368
Sb7 0.01277 -0.00650 -0.00409
Sb8 -0.00141 -0.00183 0.00113
Sb9 -0.00203 0.00082 -0.00259
Tl1 0.00854 0.00013 -0.00223
Tl2 0.00077 -0.00221 0.00168

O18 moved by -0.01500 0.00000 0.00000; energy -122169.917249
Li1 0.00002 0.00062 -0.00037
Li2 0.00079 0.00014 -0.00088
O1 -0.00216 0.00641 -0.00084
O2 0.00036 0.00008 -0.00034
O3 -0.00528 -0.00752 0.00231
O4 0.00415 0.00961 -0.00081
O5 0.00341 -0.01876 -0.00885
O6 -0.00091 -0.00586 0.00228
O7 0.00481 -0.00104 0.00399
O8 -0.02172 -0.00561 0.01543
O9 0.00027 -0.00161 0.00202
O10 0.00000 -0.00007 0.00152
O11 -0.00134 0.00162 0.00262
O12 0.00018 0.00037 -0.00030
O13 -0.00174 0.00114 0.00119
O14 -0.00189 0.00120 0.00219
O15 0.00010 0.00827 0.00376
O16 -0.02688 -0.00123 0.01057
O17 -0.00566 -0.00678 0.01589
O18 0.16675 0.14270 -0.04428
O19 0.00028 -0.01822 -0.01301
O20 0.00562 -0.00526 -0.00176
O21 0.00223 0.00676 0.00382
O22 0.00244 -0.00173 -0.00120
O23 0.00092 -0.00188 0.00025
O24 -0.00091 0.00008 0.00098
O25 -0.00056 -0.00001 -0.00011
O26 -0.00018 0.00006 0.00105
O27 -0.00503 -0.00358 -0.00047
Rb1 -0.00018 -0.00109 0.00103
Rb2 0.00202 -0.00017 0.00060
Rb3 -0.00179 -0.00077 0.00103
Ag1 0.00101 0.00061 0.00010
Ag2 0.00588 -0.00136 0.00259
Sb1 -0.00901 -0.00164 -0.00346
Sb2 -0.03810 -0.04034 0.01567
Sb3 -0.00207 -0.00437 -0.01212
Sb4 0.00240 -0.00152 -0.00242
Sb5 0.01069 -0.00402 -0.01287
Sb6 -0.06853 -0.05608 0.00622
Sb7 -0.01280 0.00693 0.00434
Sb8 -0.00034 0.00198 -0.00042
Sb9 0.00125 0.00021 0.00129
Tl1 -0.00707 -0.00058 0.00407
Tl2 -0.00141 0.00230 -0.00233

O18 moved by 0.00423 0.01439 0.00000; energy -122169.915497
Li1 -0.00057 -0.00334 0.00097
Li2 0.00016 -0.00043 0.00071
O1 -0.00110 0.00130 0.00205
O2 -0.00197 0.00226 0.00118
O3 0.00838 0.01613 -0.00308
O4 -0.01368 0.02192 0.00319
O5 0.00686 0.03566 0.01733
O6 0.00607 0.01612 -0.00419
O7 0.00433 -0.00217 -0.01722
O8 0.02389 -0.00142 -0.01588
O9 0.00316 0.00409 -0.00348
O10 0.00087 -0.00158 -0.00217
O11 0.00039 -0.00229 -0.00163
O12 -0.00052 -0.00045 -0.00072
O13 0.00136 -0.00228 -0.00033
O14 0.00140 -0.00252 -0.00084
O15 -0.00704 -0.00702 0.00657
O16 0.01296 -0.00810 -0.00464
O17 0.01623 0.00216 -0.02901
O18 -0.17782 -0.36562 0.11096
O19 0.00647 0.02121 0.02043
O20 -0.00701 0.03282 0.00427
O21 -0.00759 -0.00530 0.00635
O22 -0.00161 0.00340 0.00096
O23 -0.00101 0.00390 0.00008
O24 -0.00051 -0.00001 0.00027
O25 0.00075 0.00083 -0.00087
O26 0.00044 0.00046 -0.00095
O27 0.00443 0.00303 -0.00328
Rb1 0.00052 0.00193 -0.00122
Rb2 -0.00097 -0.00237 0.00087
Rb3 0.00079 0.00270 -0.00179
Ag1 -0.00259 -0.00343 0.00054
Ag2 -0.00024 0.00257 -0.00147
Sb1 0.01154 -0.01686 -0.01616
Sb2 0.04512 0.15049 -0.06561
Sb3 -0.00409 0.01681 0.01142
Sb4 -0.00044 0.00172 0.00172
Sb5 -0.00697 0.01672 0.00860
Sb6 0.07044 0.08894 -0.01145
Sb7 0.01008 -0.01827 -0.01631
Sb8 -0.00185 -0.00376 0.00207
Sb9 -0.00143 -0.00361 0.00062
Tl1 0.00186 0.00765 -0.00188
Tl2 0.00051 -0.00398 0.00301

O18 moved by -0.00423 -0.01439 0.00000; energy -122169.915506
Li1 0.00078 0.00236 -0.00119
Li2 0.00076 0.00028 -0.00164
O1 0.00163 -0.00091 -0.00125
O2 0.00159 -0.00202 -0.00115
O3 -0.00865 -0.01566 0.00321
O4 0.01414 -0.02184 -0.00368
O5 -0.00653 -0.03494 -0.01671
O6 -0.00652 -0.01530 0.00492
O7 -0.00417 0.00111 0.01647
O8 -0.02347 0.00102 0.01528
O9 -0.00226 -0.00357 0.00328
O10 -0.00089 0.00102 0.00200
O11 -0.00071 0.00223 0.00251
O12 0.00069 0.00012 -0.00023
O13 -0.00093 0.00273 0.00080
O14 -0.00198 0.00273 0.00180
O15 0.00782 0.00749 -0.00601
O16 -0.01306 0.00798 0.00432
O17 -0.01724 -0.00229 0.02872
O18 0.18330 0.36133 -0.10489
O19 -0.00722 -0.02108 -0.02135
O20 0.00717 -0.03375 -0.00501
O21 0.00783 0.00516 -0.00694
O22 0.00243 -0.00339 -0.00134
O23 0.00223 -0.00477 -0.00057
O24 -0.00067 0.00009 0.00066
O25 -0.00105 -0.00039 0.00163
O26 0.00017 -0.00041 0.00194
O27 -0.00487 -0.00492 0.00220
Rb1 -0.00069 -0.00233 0.00075
Rb2 0.00116 0.00229 0.00033
Rb3 -0.00100 -0.00284 0.00203
Ag1 0.00227 0.00362 -0.00079
Ag2 0.00012 -0.00188 0.00134
Sb1 -0.01336 0.01750 0.01360
Sb2 -0.04247 -0.13474 0.05541
Sb3 0.00327 -0.01624 -0.01057
Sb4 0.00262 -0.00207 -0.00145
Sb5 0.00858 -0.01716 -0.00712
Sb6 -0.07892 -0.09992 0.01517
Sb7 -0.01016 0.01867 0.01675
Sb8 0.00008 0.00391 -0.00130
Sb9 0.00064 0.00455 -0.00182
Tl1 -0.00129 -0.00779 0.00354
Tl2 -0.00117 0.00406 -0.00367

O18 moved by 0.00125 0.00424 0.01433; energy -122169.917949
Li1 0.00061 0.00096 -0.00103
Li2 0.00059 0.00009 -0.00151
O1 0.00015 -0.00125 0.00088
O2 -0.00044 0.00107 0.00156
O3 0.00121 0.00250 -0.00242
O4 -0.00058 -0.00109 -0.00672
O5 0.00486 0.01737 0.00114
O6 -0.00050 0.00152 -0.00130
O7 -0.00649 -0.00913 0.01307
O8 -0.00436 -0.00336 -0.00397
O9 -0.00177 -0.00108 0.00163
O10 -0.00085 0.00061 0.00364
O11 -0.00081 0.00020 0.00199
O12 -0.00036 -0.00043 0.00089
O13 -0.00023 0.00028 0.00139
O14 -0.00114 0.00091 0.00318
O15 -0.00502 0.00489 0.00436
O16 0.00045 -0.00039 -0.00585
O17 -0.01298 -0.01141 0.01459
O18 -0.01135 -0.01169 -0.07253
O19 0.00821 0.01837 0.00663
O20 -0.00042 0.00293 -0.00692
O21 -0.00718 0.00618 0.00552
O22 -0.00059 0.00141 0.00245
O23 0.00006 0.00037 -0.00006
O24 -0.00141 0.00002 0.00189
O25 -0.00031 0.00026 0.00239
O26 0.00021 0.00006 0.00236
O27 -0.00184 -0.00190 0.00084
Rb1 -0.00124 -0.00031 -0.00308
Rb2 -0.00052 -0.00022 0.00138
Rb3 -0.00206 -0.00069 -0.00505
Ag1 -0.00086 -0.00061 0.00049
Ag2 0.00040 0.00019 0.00107
Sb1 0.00270 -0.00655 0.00210
Sb2 -0.00242 -0.01389 0.03039
Sb3 0.01076 0.00026 -0.00608
Sb4 0.00318 -0.00106 -0.00444
Sb5 0.00940 -0.00099 -0.00130
Sb6 0.01382 0.01538 0.02222
Sb7 0.00500 -0.01119 0.00036
Sb8 0.00115 -0.00017 -0.00293
Sb9 0.00105 0.00071 -0.00402
Tl1 0.00370 -0.00073 0.00322
Tl2 -0.00178 0.00161 -0.00243

O18 moved by -0.00125 -0.00424 -0.01433; energy -122169.917947
Li1 -0.00040 -0.00196 0.00080
Li2 0.00032 -0.00024 0.00058
O1 0.00040 0.00156 -0.00008
O2 0.00009 -0.00084 -0.00156
O3 -0.00146 -0.00211 0.00259
O4 0.00143 0.00083 0.00629
O5 -0.00471 -0.01727 -0.00103
O6 0.00011 -0.00064 0.00206
O7 0.00681 0.00849 -0.01410
O8 0.00441 0.00308 0.00364
O9 0.00269 0.00163 -0.00183
O10 0.00085 -0.00117 -0.00383
O11 0.00050 -0.00025 -0.00109
O12 0.00052 0.00010 -0.00184
O13 0.00066 0.00017 -0.00092
O14 0.00056 -0.00072 -0.00223
O15 0.00569 -0.00425 -0.00370
O16 -0.00043 0.00012 0.00554
O17 0.01197 0.01094 -0.01510
O18 0.01130 0.01233 0.07183
O19 -0.00899 -0.01841 -0.00723
O20 0.00033 -0.00287 0.00622
O21 0.00754 -0.00658 -0.00631
O22 0.00139 -0.00140 -0.00280
O23 0.00114 -0.00123 -0.00038
O24 0.00023 0.00005 -0.00096
O25 0.00000 0.00017 -0.00162
O26 0.00041 -0.00001 -0.00137
O27 0.00145 0.00001 -0.00189
Rb1 0.00109 -0.00008 0.00262
Rb2 0.00068 0.00016 -0.00018
Rb3 0.00183 0.00054 0.00527
Ag1 0.00062 0.00075 -0.00069
Ag2 -0.00051 0.00048 -0.00118
Sb1 -0.00470 0.00720 -0.00453
Sb2 0.00012 0.01380 -0.03138
Sb3 -0.01178 0.00025 0.00698
Sb4 -0.00102 0.00071 0.00471
Sb5 -0.00781 0.00061 0.00270
Sb6 -0.01154 -0.01526 -0.02049
Sb7 -0.00498 0.01166 -0.00013
Sb8 -0.00292 0.00032 0.00366
Sb9 -0.00185 0.00026 0.00280
Tl1 -0.00319 0.00063 -0.00165
Tl2 0.00116 -0.00154 0.00180

O19 moved by 0.01500 0.00000 0.00000; energy -122169.917001
Li1 0.00120 -0.00074 -0.00012
Li2 0.00035 -0.00025 -0.00066
O1 0.00471 -0.00007 -0.00025
O2 0.00031 0.00009 -0.00218
O3 0.00434 0.01587 -0.01598
O4 -0.00175 0.00230 0.00046
O5 -0.00335 0.00217 0.00112
O6 -0.00586 -0.00044 0.00160
O7 -0.00123 0.00174 -0.00046
O8 0.00119 0.00210 0.00129
O9 0.00098 -0.00095 -0.00006
O10 0.00136 -0.00048 -0.00268
O11 0.00553 -0.00074 -0.00050
O12 0.00072 -0.00023 -0.00079
O13 0.00167 -0.00068 -0.00186
O14 0.00008 0.00013 0.00039
O15 -0.00123 -0.00129 -0.00001
O16 0.00525 -0.00809 -0.01600
O17 -0.00333 0.00104 -0.00088
O18 -0.00042 0.00740 0.00708
O19 -0.20030 0.08357 -0.02132
O20 0.01178 -0.01300 0.02688
O21 0.02719 0.00732 -0.00639
O22 0.00264 -0.00476 -0.00435
O23 0.00720 -0.00467 -0.00163
O24 0.00169 0.00013 0.00009
O25 0.00121 -0.00072 -0.00075
O26 0.00153 -0.00063 -0.00018
O27 0.00091 -0.00008 -0.00191
Rb1 0.00106 -0.00018 -0.00046
Rb2 0.00583 0.00416 -0.00088
Rb3 0.00029 -0.00049 0.00040
Ag1 -0.00159 0.00286 -0.00178
Ag2 -0.00199 0.00281 -0.00097
Sb1 -0.00268 -0.00768 0.00087
Sb2 0.00214 -0.00203 -0.00392
Sb3 -0.00638 -0.01211 0.00846
Sb4 -0.00138 0.00067 0.00212
Sb5 0.00260 0.00052 0.00925
Sb6 0.04175 -0.00628 0.02755
Sb7 0.11184 -0.07207 -0.00226
Sb8 -0.00739 0.00366 0.00280
Sb9 -0.00358 0.00124 0.00060
Tl1 -0.00545 -0.00127 -0.00195
Tl2 0.00051 0.00018 0.00020

O19 moved by -0.01500 0.00000 0.00000; energy -122169.917038
Li1 -0.00099 -0.00024 -0.00012
Li2 0.00056 0.00010 -0.00026
O1 -0.00414 0.00039 0.00104
O2 -0.00065 0.00013 0.00217
O3 -0.00456 -0.01551 0.01618
O4 0.00267 -0.00252 -0.00088
O5 0.00339 -0.00245 -0.00119
O6 0.00541 0.00151 -0.00086
O7 0.00146 -0.00256 -0.00018
O8 -0.00129 -0.00228 -0.00151
O9 -0.00008 0.00148 -0.00013
O10 -0.00138 -0.00007 0.00247
O11 -0.00582 0.00072 0.00134
O12 -0.00055 -0.00009 -0.00018
O13 -0.00124 0.00115 0.00233
O14 -0.00065 0.00006 0.00054
O15 0.00203 0.00187 0.00059
O16 -0.00531 0.00786 0.01584
O17 0.00250 -0.00136 -0.00003
O18 0.00056 -0.00716 -0.00670
O19 0.19388 -0.07539 0.02280
O20 -0.01184 0.01282 -0.02690
O21 -0.02609 -0.00735 0.00558
O22 -0.00182 0.00465 0.00383
O23 -0.00607 0.00383 0.00120
O24 -0.00287 -0.00006 0.00082
O25 -0.00152 0.00114 0.00151
O26 -0.00091 0.00068 0.00116
O27 -0.00130 -0.00182 0.00087
Rb1 -0.00122 -0.00024 0.00006
Rb2 -0.00643 -0.00462 0.00201
Rb3 -0.00050 0.00032 -0.00019
Ag1 0.00136 -0.00270 0.00158
Ag2 0.00190 -0.00216 0.00086
Sb1 0.00060 0.00822 -0.00332
Sb2 -0.00440 0.00267 0.00201
Sb3 0.00546 0.01242 -0.00752
Sb4 0.00352 -0.00103 -0.00180
Sb5 -0.00104 -0.00092 -0.00786
Sb6 -0.04041 0.00583 -0.02718
Sb7 -0.10543 0.06534 0.00117
Sb8 0.00561 -0.00346 -0.00205
Sb9 0.00275 -0.00024 -0.00181
Tl1 0.00600 0.00116 0.00352
Tl2 -0.00113 -0.00011 -0.00082

O19 moved by 0.00423 0.01439 0.00000; energy -122169.917538
Li1 -0.00028 -0.00279 -0.00221
Li2 0.00027 -0.00029 -0.00122
O1 0.00113 0.00004 0.00003
O2 0.00019 0.00087 -0.00172
O3 0.00470 0.00380 -0.01211
O4 0.00179 0.00329 -0.00123
O5 0.00084 0.00384 -0.00122
O6 0.00061 0.03646 -0.00615
O7 0.00455 0.00756 -0.00101
O8 -0.00001 0.00347 -0.00084
O9 0.00101 0.00306 -0.00011
O10 0.00035 -0.00034 -0.00037
O11 -0.00058 -0.00045 0.00007
O12 0.00013 0.00059 -0.00071
O13 -0.00032 0.00079 0.00176
O14 -0.00051 -0.00035 0.00136
O15 0.00104 0.00222 0.00065
O16 -0.00434 0.00305 0.00994
O17 0.00005 -0.00156 0.00136
O18 0.01773 0.01833 0.01451
O19 0.01953 -0.13900 -0.01573
O20 -0.00908 -0.00603 -0.01104
O21 0.00990 -0.00547 -0.00137
O22 -0.00599 0.00376 0.00555
O23 -0.00223 0.00216 0.00049
O24 -0.00163 -0.00127 0.00159
O25 -0.00102 0.00116 0.00167
O26 -0.00031 0.00084 0.00104
O27 -0.00095 -0.00238 0.00047
Rb1 -0.00023 0.00352 -0.00528
Rb2 0.00575 0.00532 0.00020
Rb3 -0.00050 0.00016 -0.00096
Ag1 0.00032 -0.00106 0.00053
Ag2 0.00113 -0.00222 0.00074
Sb1 -0.00308 -0.00631 0.00146
Sb2 -0.01115 -0.02761 0.01113
Sb3 -0.00425 -0.00270 0.00253
Sb4 0.00126 0.00117 -0.00095
Sb5 0.00033 -0.00078 -0.00633
Sb6 0.00428 0.03304 0.01264
Sb7 -0.03335 0.06347 0.00422
Sb8 0.00425 -0.00432 -0.00244
Sb9 0.00046 0.00038 -0.00031
Tl1 -0.00122 0.00272 -0.00023
Tl2 -0.00060 -0.00011 -0.00042

O19 moved by -0.00423 -0.01439 0.00000; energy -122169.917530
Li1 0.00049 0.00180 0.00201
Li2 0.00065 0.00014 0.00029
O1 -0.00059 0.00027 0.00077
O2 -0.00053 -0.00064 0.00172
O3 -0.00503 -0.00338 0.01239
O4 -0.00093 -0.00346 0.00084
O5 -0.00078 -0.00405 0.00123
O6 -0.00095 -0.03655 0.00696
O7 -0.00423 -0.00840 0.00025
O8 0.00002 -0.00378 0.00055
O9 -0.00009 -0.00253 -0.00010
O10 -0.00036 -0.00022 0.00020
O11 0.00025 0.00040 0.00084
O12 0.00004 -0.00092 -0.00024
O13 0.00075 -0.00032 -0.00127
O14 -0.00006 0.00054 -0.00042
O15 -0.00026 -0.00165 -0.00006
O16 0.00423 -0.00332 -0.01011
O17 -0.00089 0.00122 -0.00226
O18 -0.01706 -0.01776 -0.01377
O19 -0.02184 0.14097 0.01641
O20 0.00885 0.00636 0.01026
O21 -0.00967 0.00515 0.00076
O22 0.00687 -0.00382 -0.00605
O23 0.00338 -0.00297 -0.00091
O24 0.00045 0.00135 -0.00065
O25 0.00071 -0.00074 -0.00091
O26 0.00092 -0.00079 -0.00006
O27 0.00055 0.00048 -0.00150
Rb1 0.00004 -0.00391 0.00469
Rb2 -0.00595 -0.00549 0.00097
Rb3 0.00027 -0.00033 0.00115
Ag1 -0.00054 0.00117 -0.00071
Ag2 -0.00120 0.00286 -0.00085
Sb1 0.00104 0.00685 -0.00398
Sb2 0.00887 0.02820 -0.01309
Sb3 0.00324 0.00335 -0.00164
Sb4 0.00090 -0.00154 0.00120
Sb5 0.00124 0.00037 0.00766
Sb6 -0.00284 -0.03354 -0.01191
Sb7 0.03560 -0.06386 -0.00456
Sb8 -0.00604 0.00447 0.00317
Sb9 -0.00127 0.00063 -0.00092
Tl1 0.00174 -0.00277 0.00183
Tl2 -0.00002 0.00017 -0.00020

O19 moved by 0.00125 0.00424 0.01433; energy -122169.916362
Li1 -0.00083 -0.00393 -0.00091
Li2 0.00030 -0.00074 -0.00229
O1 -0.00143 0.00014 0.00436
O2 -0.00070 -0.00047 0.00644
O3 -0.00961 -0.01846 0.01179
O4 0.00091 0.00075 -0.00426
O5 0.00107 0.00132 -0.00124
O6 0.00225 0.02162 -0.01262
O7 0.00035 -0.00029 -0.00452
O8 -0.00007 0.00047 -0.00572
O9 0.00126 0.00432 -0.00021
O10 -0.00091 -0.00075 0.00327
O11 0.00087 -0.00097 0.00154
O12 -0.00002 -0.00120 0.00237
O13 -0.00051 0.00137 0.00508
O14 0.00046 0.00109 0.00592
O15 0.00084 0.00146 0.00236
O16 -0.00541 0.00710 0.01264
O17 0.00059 0.00107 0.00839
O18 0.01766 0.02303 0.00518
O19 -0.01583 -0.05217 -0.28433
O20 0.02321 -0.02081 0.00625
O21 -0.01058 -0.00560 -0.00572
O22 -0.01719 0.01871 0.01436
O23 -0.00220 0.00210 -0.00461
O24 -0.00333 -0.00117 0.00264
O25 -0.00199 0.00320 0.00580
O26 0.00036 -0.00042 0.00273
O27 -0.00165 -0.00194 0.00308
Rb1 -0.00001 -0.00355 0.01031
Rb2 0.00252 0.00095 0.00385
Rb3 -0.00045 0.00002 -0.00384
Ag1 -0.00108 0.00243 -0.00174
Ag2 0.00167 -0.00224 0.00248
Sb1 0.00254 0.01025 -0.00515
Sb2 -0.01000 -0.02005 0.02072
Sb3 0.00120 0.00730 0.00189
Sb4 0.00126 0.00074 -0.00842
Sb5 0.00144 -0.00362 -0.01577
Sb6 0.01415 0.02647 0.18177
Sb7 -0.00132 0.01151 0.04980
Sb8 0.01145 -0.01025 -0.00241
Sb9 0.00345 -0.00010 -0.00954
Tl1 -0.00228 -0.00004 0.00190
Tl2 -0.00244 0.00133 -0.00361

O19 moved by -0.00125 -0.00424 -0.01433; energy -122169.916460
Li1 0.00103 0.00296 0.00064
Li2 0.00062 0.00059 0.00135
O1 0.00192 0.00017 -0.00353
O2 0.00036 0.00070 -0.00642
O3 0.00907 0.01839 -0.01141
O4 -0.00001 -0.00094 0.00377
O5 -0.00098 -0.00155 0.00119
O6 -0.00259 -0.02038 0.01335
O7 -0.00009 -0.00057 0.00385
O8 0.00003 -0.00072 0.00538
O9 -0.00037 -0.00383 0.00004
O10 0.00089 0.00020 -0.00339
O11 -0.00122 0.00092 -0.00056
O12 0.00017 0.00086 -0.00330
O13 0.00091 -0.00089 -0.00455
O14 -0.00104 -0.00090 -0.00496
O15 -0.00004 -0.00086 -0.00176
O16 0.00509 -0.00712 -0.01258
O17 -0.00139 -0.00143 -0.00932
O18 -0.01680 -0.02211 -0.00471
O19 0.01427 0.04990 0.26538
O20 -0.02289 0.02041 -0.00706
O21 0.01049 0.00524 0.00520
O22 0.01820 -0.01896 -0.01497
O23 0.00335 -0.00289 0.00420
O24 0.00217 0.00127 -0.00168
O25 0.00167 -0.00278 -0.00504
O26 0.00024 0.00049 -0.00171
O27 0.00124 0.00002 -0.00409
Rb1 -0.00022 0.00356 -0.01134
Rb2 -0.00234 -0.00100 -0.00259
Rb3 0.00022 -0.00019 0.00403
Ag1 0.00086 -0.00228 0.00154
Ag2 -0.00174 0.00286 -0.00255
Sb1 -0.00457 -0.00957 0.00266
Sb2 0.00762 0.02036 -0.02227
Sb3 -0.00211 -0.00657 -0.00114
Sb4 0.00093 -0.00113 0.00858
Sb5 0.00012 0.00318 0.01695
Sb6 -0.01187 -0.02436 -0.16192
Sb7 0.00159 -0.01125 -0.04931
Sb8 -0.01320 0.01038 0.00305
Sb9 -0.00422 0.00109 0.00827
Tl1 0.00282 -0.00002 -0.00027
Tl2 0.00181 -0.00125 0.00296

O20 moved by 0.01500 0.00000 0.00000; energy -122169.917333
Li1 0.00061 -0.00103 -0.00123
Li2 -0.00003 -0.00024 -0.00035
O1 0.01198 0.00139 0.00103
O2 0.00171 -0.00046 -0.00175
O3 0.02755 0.01061 -0.00822
O4 0.00226 0.00153 0.00030
O5 -0.00441 0.00304 -0.00121
O6 0.00044 0.00973 0.00728
O7 -0.00225 0.00212 0.00126
O8 -0.00305 0.00234 -0.00091
O9 -0.00106 -0.00016 -0.00053
O10 -0.00023 0.00013 -0.00213
O11 0.00232 -0.00057 -0.00048
O12 0.00058 0.00009 -0.00041
O13 0.00150 0.00183 0.00055
O14 0.00153 -0.00088 -0.00025
O15 0.00077 -0.00128 0.00029
O16 0.01011 -0.00602 -0.00268
O17 0.00315 -0.00533 -0.00555
O18 -0.00543 -0.00562 0.00196
O19 0.01151 -0.01252 0.02637
O20 -0.15441 0.05026 -0.02505
O21 0.00179 0.01360 -0.01449
O22 -0.00289 0.00204 0.00121
O23 0.00228 -0.00581 -0.01338
O24 0.00024 0.00093 -0.00046
O25 -0.00030 0.00028 0.00089
O26 0.00148 -0.00100 -0.00131
O27 0.00287 -0.00023 -0.00069
Rb1 -0.00017 0.00079 -0.00169
Rb2 -0.00503 -0.00048 -0.00041
Rb3 0.00123 -0.00017 0.00010
Ag1 0.00104 -0.00132 -0.00095
Ag2 -0.00178 0.00161 -0.00088
Sb1 -0.00982 -0.01401 0.00766
Sb2 0.00237 -0.00268 -0.00278
Sb3 -0.00011 -0.00514 0.00229
Sb4 -0.00092 0.00041 0.00051
Sb5 -0.00780 0.00385 0.00241
Sb6 0.06522 -0.02891 0.00909
Sb7 0.04404 -0.01157 0.01522
Sb8 0.00172 -0.00089 0.00681
Sb9 -0.00276 0.00113 -0.00098
Tl1 0.00055 -0.00002 0.00218
Tl2 0.00159 -0.00136 0.00133

O20 moved by -0.01500 0.00000 0.00000; energy -122169.917309
Li1 -0.00040 0.00003 0.00096
Li2 0.00094 0.00009 -0.00059
O1 -0.01140 -0.00109 -0.00015
O2 -0.00204 0.00067 0.00179
O3 -0.02865 -0.01045 0.00859
O4 -0.00133 -0.00178 -0.00079
O5 0.00451 -0.00332 0.00112
O6 -0.00068 -0.00872 -0.00657
O7 0.00250 -0.00293 -0.00191
O8 0.00297 -0.00259 0.00061
O9 0.00197 0.00069 0.00036
O10 0.00022 -0.00069 0.00199
O11 -0.00266 0.00053 0.00142
O12 -0.00042 -0.00043 -0.00052
O13 -0.00107 -0.00134 -0.00005
O14 -0.00211 0.00108 0.00122
O15 0.00003 0.00184 0.00029
O16 -0.01009 0.00569 0.00237
O17 -0.00402 0.00512 0.00482
O18 0.00580 0.00584 -0.00162
O19 -0.01211 0.01312 -0.02741
O20 0.15937 -0.05599 0.02321
O21 -0.00165 -0.01388 0.01383
O22 0.00369 -0.00202 -0.00148
O23 -0.00110 0.00491 0.01288
O24 -0.00144 -0.00085 0.00141
O25 -0.00002 0.00016 -0.00008
O26 -0.00086 0.00105 0.00233
O27 -0.00325 -0.00166 -0.00032
Rb1 0.00000 -0.00117 0.00121
Rb2 0.00518 0.00042 0.00165
Rb3 -0.00145 0.00001 0.00009
Ag1 -0.00123 0.00146 0.00075
Ag2 0.00170 -0.00095 0.00079
Sb1 0.00774 0.01482 -0.01015
Sb2 -0.00469 0.00314 0.00101
Sb3 -0.00083 0.00577 -0.00149
Sb4 0.00310 -0.00076 -0.00032
Sb5 0.00938 -0.00432 -0.00110
Sb6 -0.06840 0.03394 -0.00688
Sb7 -0.04372 0.01214 -0.01431
Sb8 -0.00346 0.00101 -0.00618
Sb9 0.00198 -0.00014 -0.00034
Tl1 0.00025 0.00012 -0.00045
Tl2 -0.00223 0.00144 -0.00199

O20 moved by 0.00423 0.01439 0.00000; energy -122169.917634
Li1 0.00017 -0.00116 -0.00208
Li2 0.00045 0.00024 -0.00114
O1 -0.00470 -0.00232 -0.00217
O2 -0.00020 0.00027 -0.00083
O3 0.00805 -0.00668 -0.00085
O4 0.00111 0.00317 -0.00035
O5 0.01101 0.00843 -0.00002
O6 0.01301 0.01357 0.01431
O7 0.00032 0.00409 -0.00145
O8 0.00056 0.00387 -0.00175
O9 0.00066 0.00237 0.00013
O10 0.00002 0.00035 -0.00122
O11 0.00059 0.00050 -0.00049
O12 0.00067 0.00133 -0.00124
O13 0.00067 0.00041 0.00298
O14 -0.00094 0.00069 0.00140
O15 0.00199 0.00412 -0.00048
O16 -0.00009 0.00236 0.00001
O17 -0.00606 0.00367 0.00521
O18 0.00362 0.03076 -0.00631
O19 -0.00925 -0.00614 -0.01141
O20 0.00718 -0.12235 -0.00489
O21 0.00567 0.00468 -0.01314
O22 0.00104 -0.00168 0.00162
O23 -0.00257 0.00188 0.01027
O24 -0.00156 -0.00207 0.00171
O25 -0.00069 -0.00023 0.00150
O26 -0.00009 0.00045 0.00237
O27 -0.00127 -0.00380 0.00149
Rb1 0.00002 -0.00075 0.00042
Rb2 0.00006 0.00177 0.00037
Rb3 -0.00029 -0.00095 -0.00062
Ag1 -0.00086 0.00546 -0.00161
Ag2 0.00030 -0.00203 0.00121
Sb1 -0.00536 -0.00127 0.00069
Sb2 -0.00933 -0.02611 0.00677
Sb3 -0.00150 -0.00694 0.00301
Sb4 0.00135 -0.00051 -0.00007
Sb5 0.00319 -0.00539 -0.00243
Sb6 -0.01680 0.04844 0.00103
Sb7 0.00166 0.03610 0.00537
Sb8 -0.00116 0.00050 -0.00734
Sb9 -0.00032 0.00342 0.00004
Tl1 -0.00032 0.00621 0.00158
Tl2 -0.00002 0.00125 -0.00161

O20 moved by -0.00423 -0.01439 0.00000; energy -122169.917637
Li1 0.00003 0.00015 0.00185
Li2 0.00046 -0.00039 0.00021
O1 0.00530 0.00265 0.00297
O2 -0.00014 -0.00003 0.00083
O3 -0.00829 0.00713 0.00097
O4 -0.00027 -0.00329 -0.00008
O5 -0.01112 -0.00873 0.00005
O6 -0.01367 -0.01277 -0.01393
O7 -0.00007 -0.00497 0.00072
O8 -0.00059 -0.00415 0.00143
O9 0.00025 -0.00184 -0.00033
O10 -0.00004 -0.00091 0.00106
O11 -0.00090 -0.00055 0.00141
O12 -0.00051 -0.00167 0.00030
O13 -0.00023 0.00010 -0.00250
O14 0.00037 -0.00049 -0.00042
O15 -0.00123 -0.00356 0.00108
O16 0.00017 -0.00272 -0.00032
O17 0.00515 -0.00392 -0.00593
O18 -0.00334 -0.02960 0.00655
O19 0.00886 0.00620 0.01114
O20 -0.00628 0.12128 0.00310
O21 -0.00540 -0.00502 0.01237
O22 -0.00024 0.00173 -0.00189
O23 0.00383 -0.00276 -0.01082
O24 0.00038 0.00215 -0.00077
O25 0.00037 0.00067 -0.00071
O26 0.00071 -0.00041 -0.00138
O27 0.00088 0.00189 -0.00250
Rb1 -0.00019 0.00038 -0.00091
Rb2 0.00009 -0.00185 0.00083
Rb3 0.00006 0.00079 0.00080
Ag1 0.00087 -0.00580 0.00171
Ag2 -0.00039 0.00270 -0.00131
Sb1 0.00336 0.00173 -0.00319
Sb2 0.00703 0.02664 -0.00849
Sb3 0.00053 0.00758 -0.00213
Sb4 0.00081 0.00014 0.00029
Sb5 -0.00161 0.00495 0.00373
Sb6 0.01679 -0.04777 0.00092
Sb7 -0.00132 -0.03572 -0.00458
Sb8 -0.00059 -0.00038 0.00805
Sb9 -0.00047 -0.00241 -0.00130
Tl1 0.00115 -0.00598 0.00014
Tl2 -0.00060 -0.00117 0.00096

O20 moved by 0.00125 0.00424 0.01433; energy -122169.916759
Li1 -0.00003 -0.00187 -0.00433
Li2 0.00117 -0.00030 -0.00245
O1 0.00227 -0.00023 0.00103
O2 -0.00112 -0.00025 0.00172
O3 -0.00799 -0.00459 -0.00525
O4 0.00117 0.00030 -0.00554
O5 -0.00144 -0.00125 -0.00491
O6 0.01411 0.02020 0.00711
O7 0.00052 0.00184 -0.00085
O8 -0.00103 0.00145 -0.00603
O9 0.00227 0.00213 0.00378
O10 0.00036 -0.00160 0.00631
O11 -0.00222 -0.00020 0.00465
O12 0.00015 -0.00113 0.00200
O13 -0.00018 0.00178 0.00237
O14 -0.00213 0.00232 0.00509
O15 0.00078 0.00289 -0.00068
O16 0.00121 0.00125 -0.00478
O17 -0.01419 0.01341 0.01010
O18 0.00249 0.01315 -0.00964
O19 0.02255 -0.01957 0.00634
O20 -0.02048 -0.03233 -0.22806
O21 -0.01020 -0.01987 0.01308
O22 0.00100 0.00246 0.01030
O23 -0.00404 0.00658 0.01364
O24 -0.00255 -0.00182 0.00410
O25 0.00025 0.00126 0.00434
O26 -0.00044 0.00106 0.00550
O27 -0.00271 -0.00279 0.00217
Rb1 -0.00051 0.00097 -0.00313
Rb2 -0.00016 -0.00006 0.00200
Rb3 -0.00096 -0.00085 -0.00199
Ag1 0.00032 -0.00184 0.00420
Ag2 0.00115 -0.00237 0.00280
Sb1 -0.00107 0.00611 0.00146
Sb2 -0.00787 -0.01743 0.01799
Sb3 0.00348 0.01145 -0.00577
Sb4 0.00379 0.00007 -0.00801
Sb5 0.00967 -0.00848 -0.00177
Sb6 0.00123 0.00954 0.05141
Sb7 0.01515 0.01644 0.13139
Sb8 0.00008 -0.00385 -0.01665
Sb9 0.00113 0.00129 -0.00789
Tl1 -0.00096 -0.00030 0.00689
Tl2 -0.00403 0.00506 -0.00406

O20 moved by -0.00125 -0.00424 -0.01433; energy -122169.916685
Li1 0.00024 0.00088 0.00411
Li2 -0.00025 0.00014 0.00153
O1 -0.00170 0.00052 -0.00029
O2 0.00078 0.00048 -0.00178
O3 0.00800 0.00504 0.00531
O4 -0.00028 -0.00049 0.00517
O5 0.00155 0.00105 0.00487
O6 -0.01495 -0.01974 -0.00654
O7 -0.00029 -0.00272 0.00018
O8 0.00097 -0.00168 0.00581
O9 -0.00136 -0.00163 -0.00398
O10 -0.00037 0.00102 -0.00651
O11 0.00193 0.00015 -0.00377
O12 0.00003 0.00081 -0.00297
O13 0.00061 -0.00134 -0.00191
O14 0.00156 -0.00212 -0.00414
O15 0.00003 -0.00230 0.00124
O16 -0.00116 -0.00160 0.00450
O17 0.01316 -0.01353 -0.01078
O18 -0.00222 -0.01309 0.01003
O19 -0.02351 0.02039 -0.00660
O20 0.02179 0.03383 0.24436
O21 0.01064 0.01998 -0.01391
O22 -0.00023 -0.00240 -0.01060
O23 0.00546 -0.00770 -0.01442
O24 0.00138 0.00192 -0.00319
O25 -0.00057 -0.00083 -0.00358
O26 0.00108 -0.00104 -0.00456
O27 0.00229 0.00088 -0.00323
Rb1 0.00035 -0.00135 0.00266
Rb2 0.00030 -0.00001 -0.00082
Rb3 0.00074 0.00067 0.00220
Ag1 -0.00051 0.00189 -0.00440
Ag2 -0.00126 0.00306 -0.00294
Sb1 -0.00105 -0.00566 -0.00387
Sb2 0.00569 0.01820 -0.02012
Sb3 -0.00445 -0.01093 0.00666
Sb4 -0.00165 -0.00044 0.00830
Sb5 -0.00810 0.00807 0.00315
Sb6 0.00022 -0.00959 -0.05013
Sb7 -0.01606 -0.01780 -0.14752
Sb8 -0.00181 0.00399 0.01755
Sb9 -0.00197 -0.00027 0.00675
Tl1 0.00156 0.00026 -0.00528
Tl2 0.00340 -0.00493 0.00342

O21 moved by 0.01500 0.00000 0.00000; energy -122169.917242
Li1 -0.00076 -0.00196 0.00002
Li2 -0.00015 0.00054 -0.00021
O1 0.00101 -0.00060 -0.00081
O2 0.00044 0.00000 -0.00073
O3 0.00337 0.00347 -0.00196
O4 0.00116 -0.00132 -0.00027
O5 -0.00080 0.00080 -0.00005
O6 0.00418 0.00850 -0.00155
O7 -0.00430 -0.00529 0.00127
O8 -0.00267 0.01959 0.01011
O9 0.00026 0.00717 -0.00205
O10 -0.00669 -0.00042 -0.00323
O11 0.01867 0.00731 -0.02240
O12 0.00061 0.00294 -0.00383
O13 0.00086 0.00026 -0.00034
O14 0.00126 -0.00178 -0.00179
O15 0.00085 0.00012 -0.00043
O16 0.00245 -0.00244 -0.00249
O17 0.00038 -0.00097 -0.00221
O18 -0.00194 -0.00722 -0.00516
O19 0.02593 0.00253 -0.01407
O20 0.00165 0.00527 -0.01279
O21 -0.16682 -0.12788 0.04468
O22 0.00039 0.01287 0.00858
O23 -0.00474 0.00293 0.00150
O24 -0.00324 -0.00599 -0.00265
O25 -0.00153 0.00119 0.00216
O26 0.00069 -0.00006 0.00087
O27 0.00052 -0.00157 -0.00062
Rb1 -0.00369 0.00143 -0.00317
Rb2 0.00268 -0.00098 -0.00254
Rb3 0.00058 0.00005 -0.00058
Ag1 0.00080 -0.00166 0.00109
Ag2 -0.00199 -0.00065 -0.00031
Sb1 -0.00264 -0.00112 0.00038
Sb2 0.00879 -0.00027 -0.00104
Sb3 0.03488 0.02244 -0.00972
Sb4 0.00424 0.00431 0.01477
Sb5 -0.00146 0.00059 0.00414
Sb6 -0.00447 0.00551 0.01927
Sb7 0.08065 0.05609 -0.00550
Sb8 0.00909 -0.00466 -0.00496
Sb9 -0.00207 -0.00013 0.00024
Tl1 0.00305 0.00215 -0.00227
Tl2 0.00050 -0.00107 0.00061

O21 moved by -0.01500 0.00000 0.00000; energy -122169.917219
Li1 0.00098 0.00101 -0.00025
Li2 0.00107 -0.00069 -0.00072
O1 -0.00046 0.00091 0.00163
O2 -0.00078 0.00022 0.00075
O3 -0.00368 -0.00318 0.00218
O4 -0.00026 0.00110 -0.00018
O5 0.00084 -0.00105 0.00001
O6 -0.00454 -0.00758 0.00225
O7 0.00466 0.00427 -0.00201
O8 0.00249 -0.01969 -0.01033
O9 0.00061 -0.00676 0.00190
O10 0.00657 -0.00019 0.00331
O11 -0.01853 -0.00717 0.02282
O12 -0.00047 -0.00328 0.00288
O13 -0.00046 0.00022 0.00085
O14 -0.00184 0.00196 0.00273
O15 -0.00007 0.00045 0.00102
O16 -0.00249 0.00218 0.00228
O17 -0.00121 0.00067 0.00138
O18 0.00232 0.00761 0.00549
O19 -0.02736 -0.00221 0.01403
O20 -0.00178 -0.00525 0.01243
O21 0.17100 0.13387 -0.04649
O22 0.00041 -0.01305 -0.00918
O23 0.00607 -0.00385 -0.00200
O24 0.00203 0.00611 0.00359
O25 0.00121 -0.00077 -0.00139
O26 -0.00008 0.00012 0.00012
O27 -0.00092 -0.00033 -0.00040
Rb1 0.00352 -0.00185 0.00274
Rb2 -0.00200 0.00067 0.00376
Rb3 -0.00082 -0.00023 0.00077
Ag1 -0.00104 0.00182 -0.00130
Ag2 0.00192 0.00130 0.00021
Sb1 0.00063 0.00180 -0.00291
Sb2 -0.01107 0.00096 -0.00062
Sb3 -0.03595 -0.02140 0.01049
Sb4 -0.00187 -0.00470 -0.01454
Sb5 0.00307 -0.00103 -0.00284
Sb6 0.00616 -0.00593 -0.01813
Sb7 -0.08465 -0.06190 0.00682
Sb8 -0.01091 0.00482 0.00568
Sb9 0.00128 0.00112 -0.00152
Tl1 -0.00248 -0.00225 0.00392
Tl2 -0.00114 0.00118 -0.00127

O21 moved by 0.00423 0.01439 0.00000; energy -122169.915762
Li1 -0.00266 -0.00592 0.00147
Li2 0.00079 -0.00024 -0.00084
O1 0.00054 -0.00057 -0.00147
O2 0.00011 0.00066 -0.00101
O3 0.00360 0.00319 -0.00237
O4 -0.00206 0.00192 0.00086
O5 -0.00115 0.00253 0.00087
O6 0.00835 0.01610 -0.00192
O7 -0.00790 0.01926 0.00203
O8 0.00766 0.03420 0.01812
O9 0.00626 0.01701 -0.00473
O10 0.00106 -0.00253 -0.01629
O11 0.01886 -0.00035 -0.02101
O12 0.00217 0.00471 -0.00485
O13 0.00141 -0.00125 -0.00101
O14 0.00041 -0.00276 -0.00138
O15 0.00044 0.00030 0.00004
O16 0.00163 -0.00318 -0.00104
O17 0.00032 -0.00206 -0.00190
O18 -0.00705 -0.00528 0.00661
O19 0.01431 -0.00643 -0.00805
O20 0.01350 0.00256 -0.02507
O21 -0.16999 -0.33034 0.10302
O22 0.00617 0.01439 0.01326
O23 -0.00373 0.03669 0.00833
O24 -0.00705 -0.00641 0.00750
O25 -0.00100 0.00254 0.00225
O26 -0.00038 0.00205 0.00303
O27 -0.00033 -0.00177 -0.00011
Rb1 -0.00010 0.00202 -0.00071
Rb2 0.00006 0.00368 -0.00040
Rb3 0.00043 0.00102 -0.00059
Ag1 0.00086 -0.00298 0.00195
Ag2 -0.00254 -0.00413 0.00160
Sb1 -0.00190 -0.00373 0.00106
Sb2 0.01103 -0.01600 -0.01605
Sb3 0.03803 0.12037 -0.05740
Sb4 -0.00083 0.01470 0.01411
Sb5 -0.00048 0.00162 0.00232
Sb6 -0.00503 0.01649 0.01253
Sb7 0.07103 0.08952 -0.01260
Sb8 0.00492 -0.01375 -0.02004
Sb9 -0.00225 -0.00264 0.00014
Tl1 0.00201 0.00780 -0.00248
Tl2 0.00047 -0.00298 0.00215

O21 moved by -0.00423 -0.01439 0.00000; energy -122169.915767
Li1 0.00288 0.00492 -0.00169
Li2 0.00013 0.00008 -0.00009
O1 0.00001 0.00089 0.00229
O2 -0.00045 -0.00043 0.00101
O3 -0.00390 -0.00283 0.00252
O4 0.00294 -0.00211 -0.00128
O5 0.00116 -0.00277 -0.00088
O6 -0.00869 -0.01502 0.00260
O7 0.00785 -0.01985 -0.00274
O8 -0.00736 -0.03347 -0.01781
O9 -0.00542 -0.01659 0.00454
O10 -0.00119 0.00182 0.01613
O11 -0.01882 0.00012 0.02155
O12 -0.00203 -0.00505 0.00389
O13 -0.00100 0.00170 0.00149
O14 -0.00098 0.00293 0.00230
O15 0.00033 0.00025 0.00055
O16 -0.00166 0.00288 0.00077
O17 -0.00116 0.00176 0.00107
O18 0.00736 0.00547 -0.00629
O19 -0.01478 0.00699 0.00762
O20 -0.01383 -0.00236 0.02492
O21 0.17649 0.32787 -0.09828
O22 -0.00554 -0.01449 -0.01397
O23 0.00521 -0.03867 -0.00891
O24 0.00588 0.00658 -0.00653
O25 0.00069 -0.00211 -0.00153
O26 0.00102 -0.00201 -0.00210
O27 -0.00008 -0.00011 -0.00095
Rb1 -0.00009 -0.00239 0.00023
Rb2 0.00009 -0.00374 0.00163
Rb3 -0.00067 -0.00119 0.00079
Ag1 -0.00110 0.00313 -0.00218
Ag2 0.00236 0.00484 -0.00178
Sb1 -0.00011 0.00435 -0.00357
Sb2 -0.01315 0.01658 0.01411
Sb3 -0.03514 -0.10714 0.05049
Sb4 0.00315 -0.01503 -0.01387
Sb5 0.00211 -0.00203 -0.00098
Sb6 0.00679 -0.01688 -0.01102
Sb7 -0.08150 -0.09955 0.01485
Sb8 -0.00673 0.01385 0.02096
Sb9 0.00145 0.00361 -0.00135
Tl1 -0.00141 -0.00785 0.00420
Tl2 -0.00109 0.00307 -0.00278

O21 moved by 0.00125 0.00424 0.01433; energy -122169.917922
Li1 -0.00103 -0.00182 0.00099
Li2 0.00126 -0.00084 -0.00132
O1 0.00087 -0.00099 0.00198
O2 -0.00022 0.00015 0.00172
O3 -0.00110 -0.00018 0.00008
O4 -0.00032 0.00046 -0.00098
O5 -0.00096 0.00089 0.00099
O6 0.00064 0.00276 -0.00237
O7 -0.00079 -0.00147 -0.00646
O8 0.00436 0.01478 0.00077
O9 0.00026 0.00049 -0.00053
O10 -0.00545 -0.00883 0.01700
O11 -0.00531 -0.00453 -0.00188
O12 -0.00154 -0.00178 0.00154
O13 -0.00024 0.00202 0.00494
O14 -0.00093 0.00035 0.00288
O15 -0.00017 0.00005 0.00155
O16 0.00068 -0.00025 0.00044
O17 -0.00092 -0.00014 0.00239
O18 -0.00601 0.00642 0.00609
O19 -0.00163 -0.00117 -0.00769
O20 -0.00964 -0.00801 0.00967
O21 -0.00767 -0.00997 -0.07659
O22 0.00661 0.01247 0.00316
O23 0.00065 0.00435 -0.00729
O24 -0.00593 0.00619 0.00812
O25 -0.00081 0.00135 0.00461
O26 -0.00004 0.00082 0.00149
O27 0.00036 -0.00118 0.00243
Rb1 -0.00177 0.00096 -0.00048
Rb2 0.00134 -0.00037 0.00275
Rb3 -0.00047 -0.00079 -0.00302
Ag1 -0.00090 0.00121 -0.00140
Ag2 -0.00087 -0.00095 0.00084
Sb1 -0.00031 0.00058 -0.00317
Sb2 0.00261 -0.00784 0.00373
Sb3 -0.00085 -0.01454 0.03667
Sb4 0.01212 -0.00021 -0.00949
Sb5 0.00110 -0.00228 -0.00407
Sb6 0.00926 0.00061 0.00064
Sb7 0.01648 0.01649 0.02402
Sb8 0.00242 -0.01118 -0.00210
Sb9 0.00100 0.00219 -0.00588
Tl1 -0.00473 0.00130 -0.00376
Tl2 -0.00143 0.00248 -0.00304

O21 moved by -0.00125 -0.00424 -0.01433; energy -122169.917939
Li1 0.00124 0.00084 -0.00124
Li2 -0.00035 0.00069 0.00038
O1 -0.00032 0.00129 -0.00119
O2 -0.00012 0.00008 -0.00172
O3 0.00082 0.00053 0.00007
O4 0.00121 -0.00065 0.00052
O5 0.00100 -0.00113 -0.00106
O6 -0.00098 -0.00176 0.00307
O7 0.00101 0.00055 0.00578
O8 -0.00433 -0.01476 -0.00094
O9 0.00064 -0.00003 0.00038
O10 0.00547 0.00848 -0.01752
O11 0.00504 0.00446 0.00282
O12 0.00172 0.00145 -0.00248
O13 0.00068 -0.00154 -0.00444
O14 0.00036 -0.00016 -0.00191
O15 0.00095 0.00052 -0.00096
O16 -0.00069 -0.00006 -0.00074
O17 0.00008 -0.00016 -0.00325
O18 0.00618 -0.00597 -0.00563
O19 0.00122 0.00155 0.00723
O20 0.00936 0.00799 -0.01011
O21 0.00734 0.00927 0.07461
O22 -0.00599 -0.01267 -0.00362
O23 0.00060 -0.00523 0.00684
O24 0.00487 -0.00625 -0.00735
O25 0.00049 -0.00092 -0.00380
O26 0.00066 -0.00077 -0.00048
O27 -0.00073 -0.00072 -0.00344
Rb1 0.00162 -0.00135 -0.00001
Rb2 -0.00118 0.00030 -0.00154
Rb3 0.00025 0.00062 0.00321
Ag1 0.00067 -0.00108 0.00121
Ag2 0.00078 0.00161 -0.00093
Sb1 -0.00173 0.00005 0.00069
Sb2 -0.00490 0.00840 -0.00545
Sb3 0.00001 0.01503 -0.03508
Sb4 -0.01000 -0.00020 0.00967
Sb5 0.00045 0.00184 0.00539
Sb6 -0.00751 -0.00088 0.00089
Sb7 -0.01603 -0.01572 -0.02329
Sb8 -0.00417 0.01137 0.00274
Sb9 -0.00180 -0.00115 0.00461
Tl1 0.00530 -0.00133 0.00561
Tl2 0.00081 -0.00242 0.00240

O22 moved by 0.01500 0.00000 0.00000; energy -122169.917042
Li1 0.00232 -0.00889 -0.00073
Li2 -0.00467 0.00139 -0.00057
O1 0.00141 -0.00028 -0.00027
O2 0.00069 -0.00083 -0.00063
O3 0.00128 0.00147 -0.00145
O4 0.00560 -0.00018 -0.00066
O5 0.00073 -0.00008 -0.00278
O6 0.00316 0.02023 -0.02246
O7 -0.00181 0.00337 0.00038
O8 -0.00428 0.00224 0.00077
O9 -0.00631 -0.00018 0.00085
O10 -0.00141 0.00271 -0.00042
O11 0.00143 0.00164 0.00125
O12 0.00012 -0.00110 -0.00067
O13 0.00165 0.00023 -0.00150
O14 0.00810 -0.00122 0.00017
O15 0.00089 0.00016 0.00014
O16 0.00128 -0.00113 -0.00238
O17 -0.00016 0.00008 -0.00058
O18 -0.00187 -0.00135 -0.00025
O19 0.00200 -0.00717 -0.01671
O20 -0.00336 0.00168 0.00007
O21 0.00005 0.00596 0.00449
O22 -0.19565 0.07495 -0.01214
O23 0.01562 -0.01502 0.02766
O24 0.02330 0.00756 -0.00846
O25 0.00070 -0.00353 -0.00344
O26 0.00601 -0.00481 -0.00210
O27 0.00151 -0.00030 -0.00197
Rb1 -0.00073 0.00347 -0.00121
Rb2 -0.00549 -0.00035 0.00037
Rb3 0.00197 0.00025 -0.00131
Ag1 0.00063 -0.00010 0.00002
Ag2 -0.00153 0.00372 -0.00237
Sb1 -0.00390 0.00048 0.00011
Sb2 -0.00286 -0.00838 0.00194
Sb3 0.00216 -0.00363 -0.00177
Sb4 -0.00583 -0.01257 0.00775
Sb5 -0.00151 -0.00046 0.00204
Sb6 0.00239 0.00026 0.00928
Sb7 0.05058 -0.00436 0.03148
Sb8 0.10883 -0.05930 -0.00472
Sb9 -0.00488 0.00470 0.00230
Tl1 0.00056 -0.00045 0.00050
Tl2 0.00129 -0.00088 -0.00002

O22 moved by -0.01500 0.00000 0.00000; energy -122169.917064
Li1 -0.00249 0.00744 0.00063
Li2 0.00561 -0.00152 -0.00034
O1 -0.00085 0.00058 0.00107
O2 -0.00102 0.00106 0.00063
O3 -0.00155 -0.00113 0.00161
O4 -0.00468 -0.00002 0.00020
O5 -0.00068 -0.00017 0.00271
O6 -0.00337 -0.01924 0.02316
O7 0.00209 -0.00423 -0.00105
O8 0.00422 -0.00251 -0.00108
O9 0.00713 0.00087 -0.00103
O10 0.00135 -0.00325 0.00029
O11 -0.00179 -0.00163 -0.00029
O12 0.00003 0.00077 -0.00026
O13 -0.00124 0.00024 0.00194
O14 -0.00865 0.00144 0.00070
O15 -0.00010 0.00042 0.00043
O16 -0.00129 0.00083 0.00210
O17 -0.00066 -0.00040 -0.00029
O18 0.00219 0.00167 0.00058
O19 -0.00246 0.00754 0.01635
O20 0.00322 -0.00158 -0.00083
O21 0.00007 -0.00626 -0.00509
O22 0.18973 -0.06785 0.01318
O23 -0.01415 0.01377 -0.02729
O24 -0.02372 -0.00723 0.00914
O25 -0.00101 0.00389 0.00408
O26 -0.00544 0.00487 0.00312
O27 -0.00190 -0.00160 0.00091
Rb1 0.00053 -0.00383 0.00073
Rb2 0.00567 0.00027 0.00080
Rb3 -0.00221 -0.00043 0.00151
Ag1 -0.00085 0.00024 -0.00021
Ag2 0.00144 -0.00301 0.00225
Sb1 0.00184 0.00017 -0.00257
Sb2 0.00054 0.00881 -0.00370
Sb3 -0.00309 0.00420 0.00261
Sb4 0.00803 0.01200 -0.00747
Sb5 0.00308 0.00004 -0.00064
Sb6 -0.00066 -0.00055 -0.00778
Sb7 -0.05097 0.00468 -0.03140
Sb8 -0.10405 0.05299 0.00360
Sb9 0.00407 -0.00368 -0.00354
Tl1 -0.00002 0.00035 0.00113
Tl2 -0.00192 0.00097 -0.00061

O22 moved by 0.00423 0.01439 0.00000; energy -122169.917577
Li1 -0.00601 0.00179 0.00052
Li2 -0.00083 0.00105 -0.00060
O1 -0.00046 0.00056 0.00128
O2 -0.00009 0.00057 -0.00001
O3 -0.00108 -0.00209 0.00131
O4 0.00173 0.00018 -0.00100
O5 0.00046 0.00052 -0.00175
O6 0.00624 0.00626 -0.01797
O7 0.00252 0.00448 -0.00247
O8 0.00004 0.00353 -0.00176
O9 -0.00118 0.04182 -0.00707
O10 0.00532 0.00801 -0.00105
O11 -0.00087 0.00432 0.00006
O12 0.00029 0.00247 -0.00073
O13 0.00056 0.00069 -0.00011
O14 0.00029 -0.00046 -0.00042
O15 0.00050 0.00110 -0.00004
O16 -0.00072 0.00083 0.00159
O17 -0.00052 -0.00043 0.00026
O18 0.00124 0.00264 0.00046
O19 -0.00418 0.00323 0.01302
O20 0.00096 -0.00178 0.00269
O21 0.01267 0.01246 0.00951
O22 0.01425 -0.13194 -0.01018
O23 -0.00647 -0.00818 -0.00788
O24 0.01023 -0.00374 -0.00253
O25 -0.00570 0.00373 0.00669
O26 -0.00338 0.00148 0.00100
O27 -0.00140 -0.00257 0.00025
Rb1 0.00169 -0.00241 0.00062
Rb2 -0.00036 0.00150 0.00026
Rb3 0.00042 0.00156 0.00039
Ag1 -0.00018 0.00014 -0.00013
Ag2 0.00037 -0.00062 0.00049
Sb1 -0.00102 0.00093 -0.00069
Sb2 -0.00318 -0.00731 0.00301
Sb3 -0.00916 -0.02802 0.01235
Sb4 -0.00273 -0.00443 0.00252
Sb5 0.00063 0.00055 -0.00040
Sb6 0.00029 -0.00022 -0.00810
Sb7 0.00726 0.03600 0.00554
Sb8 -0.01968 0.05633 0.00735
Sb9 0.00459 -0.00282 -0.00249
Tl1 -0.00074 -0.00006 -0.00123
Tl2 -0.00261 -0.00160 -0.00256

O22 moved by -0.00423 -0.01439 0.00000; energy -122169.917564
Li1 0.00564 -0.00383 -0.00049
Li2 0.00176 -0.00122 -0.00034
O1 0.00101 -0.00027 -0.00049
O2 -0.00026 -0.00034 0.00001
O3 0.00079 0.00241 -0.00113
O4 -0.00087 -0.00037 0.00055
O5 -0.00041 -0.00076 0.00168
O6 -0.00668 -0.00520 0.01880
O7 -0.00230 -0.00533 0.00186
O8 -0.00006 -0.00373 0.00154
O9 0.00219 -0.04243 0.00696
O10 -0.00526 -0.00854 0.00079
O11 0.00061 -0.00444 0.00084
O12 -0.00010 -0.00280 -0.00023
O13 -0.00013 -0.00024 0.00059
O14 -0.00089 0.00064 0.00138
O15 0.00028 -0.00053 0.00063
O16 0.00070 -0.00113 -0.00185
O17 -0.00032 0.00013 -0.00112
O18 -0.00093 -0.00232 -0.00011
O19 0.00359 -0.00285 -0.01325
O20 -0.00108 0.00185 -0.00346
O21 -0.01219 -0.01256 -0.00988
O22 -0.01406 0.13400 0.01007
O23 0.00749 0.00754 0.00726
O24 -0.01142 0.00371 0.00349
O25 0.00546 -0.00333 -0.00602
O26 0.00394 -0.00137 0.00004
O27 0.00101 0.00068 -0.00128
Rb1 -0.00187 0.00209 -0.00108
Rb2 0.00054 -0.00154 0.00095
Rb3 -0.00065 -0.00173 -0.00021
Ag1 -0.00004 0.00001 -0.00006
Ag2 -0.00045 0.00124 -0.00057
Sb1 -0.00102 -0.00027 -0.00178
Sb2 0.00088 0.00773 -0.00487
Sb3 0.00819 0.02859 -0.01159
Sb4 0.00486 0.00423 -0.00227
Sb5 0.00096 -0.00098 0.00171
Sb6 0.00145 -0.00008 0.00949
Sb7 -0.00754 -0.03553 -0.00537
Sb8 0.01931 -0.05662 -0.00723
Sb9 -0.00540 0.00380 0.00123
Tl1 0.00125 -0.00003 0.00281
Tl2 0.00199 0.00168 0.00197

O22 moved by 0.00125 0.00424 0.01433; energy -122169.916763
Li1 -0.00305 -0.00011 0.01244
Li2 0.00000 -0.00089 -0.00051
O1 -0.00146 0.00220 0.00530
O2 -0.00005 0.00048 0.00196
O3 -0.00204 -0.00153 0.00373
O4 -0.00134 0.00017 0.00399
O5 0.00002 -0.00036 0.00701
O6 -0.01216 -0.02422 0.01990
O7 0.00162 -0.00103 -0.00604
O8 0.00100 -0.00055 -0.00191
O9 0.00142 0.02527 -0.01346
O10 0.00073 -0.00055 -0.00415
O11 -0.00019 0.00103 -0.00464
O12 0.00028 0.00314 -0.00096
O13 -0.00024 0.00032 0.00390
O14 0.00095 -0.00190 0.00266
O15 0.00027 -0.00118 0.00331
O16 -0.00114 0.00123 0.00498
O17 -0.00015 0.00108 0.00468
O18 0.00146 0.00177 0.00255
O19 -0.00543 0.00814 0.01684
O20 0.00154 0.00086 0.01047
O21 0.01243 0.01481 0.00194
O22 -0.00904 -0.04654 -0.22996
O23 0.02321 -0.01932 0.00363
O24 -0.01048 -0.00473 -0.00312
O25 -0.01558 0.01763 0.01618
O26 -0.00328 0.00146 -0.00312
O27 -0.00288 -0.00281 0.00241
Rb1 0.00029 0.00010 0.00347
Rb2 0.00051 -0.00035 0.00186
Rb3 -0.00103 0.00191 -0.00095
Ag1 -0.00144 0.00101 -0.00245
Ag2 -0.00059 0.00248 -0.00180
Sb1 0.00252 0.00032 -0.01011
Sb2 0.00133 0.01173 -0.00633
Sb3 -0.00942 -0.01770 0.02169
Sb4 0.00169 0.00590 0.00051
Sb5 0.00131 0.00011 -0.00872
Sb6 0.00175 -0.00301 -0.01803
Sb7 0.02002 0.02129 0.12277
Sb8 0.00106 0.01317 0.04981
Sb9 0.01189 -0.00837 -0.00463
Tl1 -0.00185 0.00052 -0.00379
Tl2 -0.00444 -0.00296 -0.00332

O22 moved by -0.00125 -0.00424 -0.01433; energy -122169.916841
Li1 0.00316 -0.00094 -0.01267
Li2 0.00093 0.00070 -0.00045
O1 0.00201 -0.00192 -0.00450
O2 -0.00030 -0.00024 -0.00193
O3 0.00173 0.00183 -0.00353
O4 0.00217 -0.00036 -0.00441
O5 0.00003 0.00012 -0.00704
O6 0.01147 0.02466 -0.01888
O7 -0.00134 0.00018 0.00529
O8 -0.00101 0.00032 0.00162
O9 -0.00047 -0.02447 0.01331
O10 -0.00074 -0.00004 0.00399
O11 -0.00012 -0.00108 0.00550
O12 -0.00013 -0.00351 0.00005
O13 0.00068 0.00015 -0.00337
O14 -0.00156 0.00208 -0.00163
O15 0.00049 0.00173 -0.00270
O16 0.00110 -0.00150 -0.00520
O17 -0.00069 -0.00139 -0.00552
O18 -0.00112 -0.00141 -0.00220
O19 0.00467 -0.00750 -0.01680
O20 -0.00163 -0.00081 -0.01120
O21 -0.01186 -0.01470 -0.00252
O22 0.00701 0.04485 0.21490
O23 -0.02163 0.01803 -0.00422
O24 0.00906 0.00473 0.00417
O25 0.01548 -0.01742 -0.01566
O26 0.00384 -0.00136 0.00416
O27 0.00251 0.00094 -0.00342
Rb1 -0.00044 -0.00049 -0.00391
Rb2 -0.00032 0.00030 -0.00063
Rb3 0.00082 -0.00198 0.00087
Ag1 0.00121 -0.00086 0.00224
Ag2 0.00053 -0.00182 0.00170
Sb1 -0.00453 0.00033 0.00759
Sb2 -0.00362 -0.01115 0.00451
Sb3 0.00837 0.01800 -0.02054
Sb4 0.00052 -0.00608 -0.00037
Sb5 0.00030 -0.00057 0.00995
Sb6 -0.00004 0.00269 0.01923
Sb7 -0.01785 -0.01848 -0.10820
Sb8 -0.00215 -0.01343 -0.04891
Sb9 -0.01268 0.00936 0.00330
Tl1 0.00235 -0.00061 0.00537
Tl2 0.00381 0.00309 0.00267

O23 moved by 0.01500 0.00000 0.00000; energy -122169.917178
Li1 -0.00292 -0.00334 -0.00218
Li2 -0.00156 -0.00072 0.00096
O1 0.00003 0.00077 0.00078
O2 0.00118 -0.00114 -0.00206
O3 0.00243 0.00113 -0.00018
O4 0.01203 0.00019 0.00104
O5 0.00247 -0.00023 -0.00158
O6 0.02453 0.00900 -0.00670
O7 0.00097 0.00190 -0.00022
O8 -0.00513 0.00151 -0.00158
O9 0.00039 0.00897 0.00640
O10 -0.00204 0.00191 0.00162
O11 -0.00210 0.00196 0.00099
O12 -0.00146 -0.00121 -0.00046
O13 0.00028 0.00040 -0.00106
O14 0.00236 -0.00027 0.00000
O15 0.00073 -0.00027 0.00053
O16 -0.00021 0.00077 -0.00148
O17 0.00086 -0.00091 -0.00107
O18 -0.00016 -0.00144 0.00011
O19 0.00643 -0.00472 -0.00224
O20 0.00161 -0.00374 -0.00426
O21 -0.00525 -0.00325 0.00107
O22 0.01516 -0.01150 0.02505
O23 -0.17580 0.06316 -0.02822
O24 -0.00048 0.01239 -0.01187
O25 -0.00357 0.00222 0.00156
O26 0.00144 -0.00546 -0.01487
O27 0.00058 0.00047 -0.00240
Rb1 -0.00163 0.00195 -0.00040
Rb2 0.00589 0.00489 0.00001
Rb3 0.00019 0.00047 -0.00114
Ag1 0.00106 -0.00098 0.00041
Ag2 0.00191 -0.00223 -0.00056
Sb1 -0.00340 0.00003 -0.00157
Sb2 -0.00840 -0.01173 0.00790
Sb3 0.00240 -0.00170 -0.00127
Sb4 0.00061 -0.00595 0.00093
Sb5 -0.00121 0.00042 0.00178
Sb6 -0.00450 0.00386 0.00292
Sb7 0.08360 -0.04734 -0.00032
Sb8 0.04637 -0.01044 0.02659
Sb9 0.00309 0.00102 0.00671
Tl1 0.00198 -0.00031 0.00139
Tl2 -0.00075 -0.00047 -0.00109

O23 moved by -0.01500 0.00000 0.00000; energy -122169.917135
Li1 0.00310 0.00238 0.00199
Li2 0.00249 0.00056 -0.00188
O1 0.00052 -0.00046 0.00006
O2 -0.00152 0.00137 0.00208
O3 -0.00271 -0.00079 0.00038
O4 -0.01114 -0.00040 -0.00142
O5 -0.00241 -0.00002 0.00157
O6 -0.02567 -0.00822 0.00760
O7 -0.00067 -0.00282 -0.00052
O8 0.00514 -0.00178 0.00125
O9 0.00068 -0.00840 -0.00663
O10 0.00204 -0.00246 -0.00178
O11 0.00176 -0.00199 -0.00010
O12 0.00162 0.00087 -0.00046
O13 0.00014 0.00006 0.00158
O14 -0.00297 0.00046 0.00098
O15 0.00004 0.00081 0.00009
O16 0.00018 -0.00106 0.00124
O17 -0.00170 0.00061 0.00024
O18 0.00048 0.00176 0.00023
O19 -0.00685 0.00503 0.00184
O20 -0.00177 0.00392 0.00370
O21 0.00555 0.00289 -0.00173
O22 -0.01461 0.01181 -0.02618
O23 0.18191 -0.07055 0.02619
O24 -0.00080 -0.01240 0.01289
O25 0.00326 -0.00177 -0.00070
O26 -0.00082 0.00547 0.01578
O27 -0.00097 -0.00235 0.00138
Rb1 0.00147 -0.00233 -0.00006
Rb2 -0.00510 -0.00456 0.00130
Rb3 -0.00042 -0.00064 0.00132
Ag1 -0.00129 0.00113 -0.00064
Ag2 -0.00200 0.00290 0.00044
Sb1 0.00138 0.00062 -0.00101
Sb2 0.00607 0.01247 -0.00976
Sb3 -0.00340 0.00218 0.00222
Sb4 0.00160 0.00570 -0.00076
Sb5 0.00281 -0.00084 -0.00051
Sb6 0.00625 -0.00422 -0.00157
Sb7 -0.08868 0.05370 0.00218
Sb8 -0.04773 0.01066 -0.02542
Sb9 -0.00388 -0.00005 -0.00806
Tl1 -0.00146 0.00021 0.00022
Tl2 0.00011 0.00055 0.00043

O23 moved by 0.00423 0.01439 0.00000; energy -122169.917547
Li1 -0.00169 0.00228 -0.00037
Li2 0.00053 0.00196 -0.00014
O1 0.00025 -0.00013 0.00088
O2 -0.00046 0.00065 0.00148
O3 -0.00128 -0.00194 0.00145
O4 -0.00449 -0.00148 -0.00233
O5 -0.00058 -0.00026 -0.00099
O6 0.00739 -0.00581 -0.00008
O7 0.00115 0.00316 -0.00062
O8 0.01228 0.01064 0.00018
O9 0.01578 0.01237 0.01345
O10 0.00054 0.00329 -0.00147
O11 0.00085 0.00358 -0.00036
O12 0.00066 0.00184 -0.00034
O13 0.00041 0.00108 -0.00136
O14 0.00049 0.00061 -0.00085
O15 0.00082 0.00146 -0.00038
O16 0.00053 -0.00169 0.00145
O17 -0.00096 0.00031 0.00010
O18 0.00144 0.00363 -0.00032
O19 -0.00243 0.00253 0.00097
O20 -0.00477 0.00283 0.00508
O21 0.00184 0.03622 -0.00629
O22 -0.00916 -0.00720 -0.00934
O23 0.01487 -0.13632 -0.01176
O24 0.00354 0.00416 -0.01241
O25 0.00081 -0.00133 0.00219
O26 -0.00245 0.00113 0.01000
O27 -0.00095 -0.00303 0.00054
Rb1 0.00058 -0.00198 0.00009
Rb2 0.00537 0.00590 -0.00002
Rb3 -0.00002 -0.00043 0.00075
Ag1 -0.00019 0.00115 -0.00040
Ag2 -0.00506 0.01122 -0.00590
Sb1 -0.00135 0.00251 -0.00089
Sb2 -0.00469 -0.00118 0.00054
Sb3 -0.00879 -0.02679 0.00922
Sb4 -0.00061 -0.00713 0.00307
Sb5 0.00107 -0.00045 0.00146
Sb6 0.00435 -0.00465 -0.00164
Sb7 -0.02292 0.05292 0.00426
Sb8 0.00130 0.03569 0.01064
Sb9 -0.00149 0.00027 -0.00676
Tl1 -0.00097 -0.00209 -0.00073
Tl2 -0.00155 0.00051 -0.00209

O23 moved by -0.00423 -0.01439 0.00000; energy -122169.917558
Li1 0.00188 -0.00333 0.00014
Li2 0.00039 -0.00212 -0.00080
O1 0.00030 0.00044 -0.00006
O2 0.00013 -0.00042 -0.00147
O3 0.00099 0.00228 -0.00127
O4 0.00539 0.00129 0.00190
O5 0.00063 0.00002 0.00094
O6 -0.00776 0.00684 0.00077
O7 -0.00094 -0.00394 -0.00006
O8 -0.01244 -0.01094 -0.00036
O9 -0.01519 -0.01201 -0.01402
O10 -0.00056 -0.00387 0.00124
O11 -0.00114 -0.00364 0.00121
O12 -0.00049 -0.00217 -0.00061
O13 0.00002 -0.00062 0.00186
O14 -0.00106 -0.00043 0.00182
O15 -0.00005 -0.00090 0.00097
O16 -0.00055 0.00143 -0.00172
O17 0.00012 -0.00061 -0.00093
O18 -0.00115 -0.00332 0.00068
O19 0.00199 -0.00225 -0.00138
O20 0.00457 -0.00268 -0.00564
O21 -0.00161 -0.03550 0.00560
O22 0.01006 0.00698 0.00906
O23 -0.01256 0.13437 0.00991
O24 -0.00469 -0.00414 0.01323
O25 -0.00112 0.00179 -0.00133
O26 0.00314 -0.00109 -0.00908
O27 0.00056 0.00114 -0.00156
Rb1 -0.00075 0.00161 -0.00054
Rb2 -0.00482 -0.00578 0.00128
Rb3 -0.00020 0.00027 -0.00058
Ag1 -0.00003 -0.00099 0.00019
Ag2 0.00534 -0.01115 0.00628
Sb1 -0.00069 -0.00184 -0.00161
Sb2 0.00244 0.00159 -0.00237
Sb3 0.00781 0.02728 -0.00821
Sb4 0.00277 0.00687 -0.00282
Sb5 0.00051 0.00002 -0.00016
Sb6 -0.00258 0.00432 0.00301
Sb7 0.02096 -0.05152 -0.00327
Sb8 -0.00274 -0.03553 -0.00944
Sb9 0.00070 0.00070 0.00547
Tl1 0.00147 0.00199 0.00230
Tl2 0.00093 -0.00045 0.00147

O23 moved by 0.00125 0.00424 0.01433; energy -122169.916818
Li1 -0.00337 -0.00069 0.00396
Li2 0.00277 0.00025 -0.00164
O1 0.00105 0.00161 0.00583
O2 -0.00094 0.00158 0.00524
O3 -0.00216 -0.00032 0.00193
O4 0.00525 -0.00091 0.00164
O5 -0.00042 0.00011 0.00352
O6 -0.00889 -0.00349 -0.00586
O7 0.00094 0.00029 -0.00711
O8 -0.00352 -0.00270 -0.00521
O9 0.01810 0.01931 0.00571
O10 0.00181 -0.00013 -0.00181
O11 0.00019 0.00045 -0.00413
O12 0.00098 0.00157 0.00180
O13 0.00008 -0.00010 0.00589
O14 -0.00314 -0.00035 0.00478
O15 -0.00032 -0.00110 0.00300
O16 -0.00100 0.00175 0.00076
O17 -0.00245 0.00198 0.00410
O18 0.00009 0.00166 0.00007
O19 -0.00223 0.00194 -0.00447
O20 -0.01410 0.01516 0.01227
O21 0.00228 0.01840 -0.01168
O22 0.02361 -0.01714 0.00335
O23 -0.02013 -0.04288 -0.21696
O24 -0.00901 -0.01898 0.01388
O25 0.00201 0.00200 0.01152
O26 -0.00355 0.00579 0.01591
O27 -0.00180 -0.00287 0.00404
Rb1 0.00035 -0.00038 0.00127
Rb2 0.00260 0.00134 0.00347
Rb3 -0.00062 0.00056 -0.00276
Ag1 -0.00147 0.00269 -0.00470
Ag2 0.00074 -0.00201 0.00762
Sb1 -0.00041 0.00053 -0.01048
Sb2 -0.00029 0.00610 -0.00025
Sb3 -0.00817 -0.01709 0.02281
Sb4 0.00450 0.01069 -0.00467
Sb5 0.00426 -0.00039 -0.00729
Sb6 0.01169 -0.00938 -0.00155
Sb7 -0.00431 0.01442 0.05182
Sb8 0.01522 0.01573 0.12037
Sb9 -0.00060 -0.00371 -0.01936
Tl1 -0.00242 -0.00181 -0.00203
Tl2 -0.00318 0.00053 -0.00461

O23 moved by -0.00125 -0.00424 -0.01433; energy -122169.916747
Li1 0.00356 -0.00034 -0.00425
Li2 -0.00188 -0.00043 0.00071
O1 -0.00049 -0.00130 -0.00502
O2 0.00064 -0.00138 -0.00529
O3 0.00186 0.00064 -0.00178
O4 -0.00437 0.00071 -0.00215
O5 0.00045 -0.00037 -0.00363
O6 0.00877 0.00451 0.00648
O7 -0.00070 -0.00113 0.00651
O8 0.00353 0.00251 0.00491
O9 -0.01769 -0.01926 -0.00604
O10 -0.00185 -0.00044 0.00166
O11 -0.00052 -0.00049 0.00510
O12 -0.00085 -0.00195 -0.00275
O13 0.00035 0.00056 -0.00543
O14 0.00261 0.00054 -0.00385
O15 0.00112 0.00167 -0.00243
O16 0.00101 -0.00208 -0.00106
O17 0.00161 -0.00228 -0.00494
O18 0.00024 -0.00130 0.00024
O19 0.00178 -0.00166 0.00407
O20 0.01376 -0.01484 -0.01274
O21 -0.00208 -0.01891 0.01103
O22 -0.02324 0.01756 -0.00354
O23 0.02395 0.04314 0.23256
O24 0.00802 0.01945 -0.01316
O25 -0.00237 -0.00153 -0.01071
O26 0.00441 -0.00596 -0.01533
O27 0.00143 0.00101 -0.00512
Rb1 -0.00053 0.00002 -0.00175
Rb2 -0.00241 -0.00141 -0.00231
Rb3 0.00040 -0.00073 0.00295
Ag1 0.00127 -0.00253 0.00446
Ag2 -0.00081 0.00251 -0.00762
Sb1 -0.00166 0.00017 0.00809
Sb2 -0.00207 -0.00572 -0.00148
Sb3 0.00728 0.01784 -0.02223
Sb4 -0.00234 -0.01109 0.00492
Sb5 -0.00270 -0.00005 0.00865
Sb6 -0.00995 0.00905 0.00300
Sb7 0.00364 -0.01347 -0.05169
Sb8 -0.01856 -0.01717 -0.13501
Sb9 -0.00015 0.00473 0.01828
Tl1 0.00295 0.00167 0.00366
Tl2 0.00257 -0.00046 0.00400

O24 moved by 0.01500 0.00000 0.00000; energy -122169.917000
Li1 -0.00293 -0.00220 -0.00032
Li2 0.03235 -0.01298 -0.01182
O1 -0.00099 0.00121 0.00072
O2 0.00106 0.00007 0.00065
O3 0.00079 -0.00030 0.00039
O4 0.00095 -0.00081 -0.00160
O5 0.00066 -0.00023 -0.00096
O6 0.00281 0.00374 -0.00282
O7 0.00141 -0.00048 -0.00079
O8 -0.00078 0.00110 0.00030
O9 0.00331 0.00852 -0.00210
O10 -0.00443 -0.01146 0.00105
O11 -0.00447 0.01873 0.00968
O12 0.00070 0.00732 -0.00304
O13 -0.00485 0.00162 -0.00476
O14 0.03349 0.00999 -0.03186
O15 0.00311 0.00492 -0.00389
O16 0.00031 -0.00073 -0.00153
O17 0.00175 -0.00249 -0.00330
O18 0.00047 0.00015 -0.00071
O19 0.00203 -0.00157 -0.00272
O20 0.00078 -0.00120 -0.00210
O21 -0.00249 -0.00606 -0.00399
O22 0.02347 0.00436 -0.01356
O23 0.00077 0.00378 -0.01026
O24 -0.19896 -0.11431 0.06284
O25 0.00055 0.01700 0.01276
O26 -0.00737 -0.00076 0.00169
O27 -0.00465 -0.00880 -0.00533
Rb1 -0.00280 -0.00063 -0.00102
Rb2 0.00161 0.00184 0.00135
Rb3 -0.00392 0.00166 -0.00315
Ag1 0.00037 -0.00106 0.00096
Ag2 0.00082 -0.00131 0.00098
Sb1 -0.00241 -0.00126 -0.00004
Sb2 -0.00256 -0.00130 0.00158
Sb3 0.01131 -0.00216 -0.00006
Sb4 0.03835 0.02034 -0.00948
Sb5 0.00247 0.00383 0.02017
Sb6 -0.00142 0.00081 0.00443
Sb7 -0.00310 0.00594 0.01698
Sb8 0.07441 0.05916 -0.01042
Sb9 0.00987 -0.00356 -0.00437
Tl1 0.00146 0.00017 0.00105
Tl2 -0.00332 -0.00058 -0.00165

O24 moved by -0.01500 0.00000 0.00000; energy -122169.917015
Li1 0.00314 0.00126 0.00009
Li2 -0.02939 0.01107 0.00973
O1 0.00154 -0.00092 0.00009
O2 -0.00140 0.00016 -0.00064
O3 -0.00109 0.00063 -0.00020
O4 -0.00006 0.00062 0.00117
O5 -0.00060 -0.00001 0.00092
O6 -0.00321 -0.00285 0.00359
O7 -0.00114 -0.00041 0.00007
O8 0.00072 -0.00135 -0.00059
O9 -0.00240 -0.00802 0.00189
O10 0.00459 0.01069 -0.00132
O11 0.00405 -0.01867 -0.00870
O12 -0.00058 -0.00778 0.00215
O13 0.00515 -0.00119 0.00545
O14 -0.03313 -0.00957 0.03205
O15 -0.00235 -0.00433 0.00447
O16 -0.00034 0.00045 0.00129
O17 -0.00258 0.00215 0.00244
O18 -0.00016 0.00017 0.00105
O19 -0.00254 0.00194 0.00240
O20 -0.00091 0.00132 0.00142
O21 0.00278 0.00587 0.00331
O22 -0.02354 -0.00440 0.01358
O23 0.00044 -0.00470 0.01011
O24 0.19841 0.12105 -0.06168
O25 -0.00088 -0.01681 -0.01229
O26 0.00817 0.00090 -0.00077
O27 0.00420 0.00696 0.00434
Rb1 0.00264 0.00022 0.00056
Rb2 -0.00138 -0.00191 0.00001
Rb3 0.00367 -0.00185 0.00336
Ag1 -0.00060 0.00123 -0.00119
Ag2 -0.00092 0.00200 -0.00109
Sb1 0.00038 0.00191 -0.00249
Sb2 0.00028 0.00189 -0.00343
Sb3 -0.01226 0.00285 0.00117
Sb4 -0.03614 -0.01979 0.00936
Sb5 -0.00070 -0.00430 -0.01884
Sb6 0.00318 -0.00115 -0.00308
Sb7 0.00307 -0.00560 -0.01692
Sb8 -0.07915 -0.06469 0.01250
Sb9 -0.01072 0.00457 0.00308
Tl1 -0.00096 -0.00026 0.00054
Tl2 0.00270 0.00071 0.00100

O24 moved by 0.00423 0.01439 0.00000; energy -122169.915488
Li1 -0.00087 -0.00242 -0.00004
Li2 -0.00255 0.02012 0.00099
O1 0.00003 0.00230 0.00140
O2 -0.00046 0.00297 0.00421
O3 -0.00035 -0.00066 0.00049
O4 -0.00037 0.00000 -0.00218
O5 -0.00055 0.00063 -0.00106
O6 0.00346 0.00395 -0.00224
O7 -0.00046 0.00304 0.00199
O8 -0.00059 0.00289 0.00199
O9 0.00959 0.01679 -0.00313
O10 -0.01496 0.02793 0.00314
O11 0.00403 0.03051 0.01608
O12 0.00814 0.01924 -0.00597
O13 0.00318 0.00072 -0.01542
O14 0.02921 -0.00130 -0.02581
O15 0.00408 0.00631 -0.00415
O16 0.00070 -0.00188 -0.00117
O17 -0.00037 -0.00218 -0.00340
O18 0.00020 0.00012 -0.00008
O19 0.00049 -0.00168 -0.00175
O20 0.00102 -0.00266 -0.00209
O21 -0.00644 -0.00665 0.00680
O22 0.01414 -0.00447 -0.00768
O23 0.01249 0.00146 -0.02341
O24 -0.16686 -0.36904 0.08965
O25 0.00965 0.01730 0.01966
O26 -0.00538 0.04798 0.01563
O27 -0.00885 -0.01016 0.00826
Rb1 -0.00095 -0.00283 -0.00058
Rb2 0.00096 0.00445 -0.00029
Rb3 -0.00050 0.00249 0.00015
Ag1 0.00023 -0.00248 0.00226
Ag2 0.00076 -0.00306 0.00204
Sb1 -0.00223 -0.00409 -0.00102
Sb2 -0.00154 -0.00385 0.00058
Sb3 0.01130 -0.01833 -0.01837
Sb4 0.03927 0.10719 -0.04323
Sb5 0.00054 0.01462 0.01642
Sb6 -0.00030 0.00234 0.00306
Sb7 -0.00445 0.01698 0.01061
Sb8 0.06546 0.10487 -0.01834
Sb9 0.00272 -0.01534 -0.02471
Tl1 0.00053 0.00121 -0.00029
Tl2 -0.00315 -0.00530 0.00095

O24 moved by -0.00423 -0.01439 0.00000; energy -122169.915486
Li1 0.00109 0.00139 -0.00019
Li2 0.00365 -0.02027 -0.00199
O1 0.00052 -0.00199 -0.00061
O2 0.00016 -0.00274 -0.00427
O3 0.00005 0.00100 -0.00034
O4 0.00125 -0.00018 0.00173
O5 0.00060 -0.00088 0.00100
O6 -0.00384 -0.00296 0.00293
O7 0.00071 -0.00387 -0.00264
O8 0.00051 -0.00311 -0.00223
O9 -0.00862 -0.01610 0.00289
O10 0.01446 -0.02803 -0.00336
O11 -0.00406 -0.02973 -0.01460
O12 -0.00805 -0.01970 0.00503
O13 -0.00281 -0.00037 0.01578
O14 -0.02930 0.00116 0.02645
O15 -0.00330 -0.00575 0.00473
O16 -0.00071 0.00157 0.00091
O17 -0.00046 0.00186 0.00254
O18 0.00011 0.00019 0.00042
O19 -0.00099 0.00199 0.00137
O20 -0.00117 0.00277 0.00141
O21 0.00666 0.00628 -0.00747
O22 -0.01329 0.00469 0.00728
O23 -0.01139 -0.00224 0.02337
O24 0.17113 0.36877 -0.08478
O25 -0.01021 -0.01698 -0.01927
O26 0.00650 -0.04936 -0.01488
O27 0.00845 0.00839 -0.00918
Rb1 0.00077 0.00247 0.00011
Rb2 -0.00077 -0.00451 0.00149
Rb3 0.00023 -0.00264 0.00001
Ag1 -0.00045 0.00262 -0.00246
Ag2 -0.00086 0.00373 -0.00216
Sb1 0.00019 0.00473 -0.00145
Sb2 -0.00073 0.00436 -0.00243
Sb3 -0.01209 0.01886 0.01915
Sb4 -0.03268 -0.09468 0.03663
Sb5 0.00115 -0.01500 -0.01516
Sb6 0.00206 -0.00265 -0.00167
Sb7 0.00445 -0.01656 -0.01018
Sb8 -0.07789 -0.11681 0.02211
Sb9 -0.00354 0.01623 0.02363
Tl1 -0.00002 -0.00129 0.00189
Tl2 0.00256 0.00536 -0.00155

O24 moved by 0.00125 0.00424 0.01433; energy -122169.917862
Li1 0.00011 0.00003 0.00075
Li2 -0.01010 0.01030 0.01351
O1 -0.00014 0.00121 0.00278
O2 -0.00024 0.00119 0.00055
O3 0.00011 0.00012 0.00303
O4 0.00091 -0.00071 0.00200
O5 0.00034 0.00000 0.00200
O6 -0.00093 -0.00037 0.00101
O7 -0.00023 0.00007 -0.00093
O8 -0.00086 0.00031 0.00155
O9 0.00083 0.00233 -0.00260
O10 -0.00325 0.00205 -0.00812
O11 0.00381 0.01485 0.00044
O12 0.00031 0.00104 -0.00214
O13 -0.00390 -0.00595 0.00936
O14 -0.00825 -0.00510 -0.00341
O15 -0.00073 -0.00061 0.00162
O16 -0.00094 0.00059 0.00277
O17 -0.00171 0.00057 0.00161
O18 -0.00032 0.00010 0.00158
O19 -0.00038 0.00084 0.00117
O20 -0.00063 0.00074 0.00242
O21 -0.00486 0.00590 0.00753
O22 -0.00394 -0.00184 -0.00517
O23 -0.00776 -0.00924 0.01028
O24 0.00840 -0.03918 -0.07843
O25 0.00821 0.01484 0.00607
O26 -0.00060 0.00635 -0.00814
O27 -0.00611 0.00564 0.01029
Rb1 -0.00036 -0.00072 0.00119
Rb2 -0.00071 0.00147 0.00297
Rb3 -0.00247 0.00113 -0.00080
Ag1 -0.00089 0.00168 -0.00198
Ag2 -0.00090 0.00196 -0.00168
Sb1 0.00054 0.00088 -0.00623
Sb2 -0.00013 0.00093 -0.00387
Sb3 0.00437 -0.00936 0.00274
Sb4 -0.00183 -0.01216 0.03124
Sb5 0.00968 0.00156 -0.00611
Sb6 0.00270 -0.00216 -0.00411
Sb7 0.00924 -0.00027 -0.00334
Sb8 0.01507 0.02145 0.02086
Sb9 0.00160 -0.01089 -0.00177
Tl1 -0.00123 0.00001 -0.00258
Tl2 -0.00182 -0.00157 0.00006

O24 moved by -0.00125 -0.00424 -0.01433; energy -122169.917856
Li1 0.00009 -0.00104 -0.00097
Li2 0.01157 -0.01075 -0.01442
O1 0.00069 -0.00092 -0.00196
O2 -0.00011 -0.00097 -0.00053
O3 -0.00038 0.00021 -0.00284
O4 -0.00001 0.00051 -0.00244
O5 -0.00029 -0.00025 -0.00205
O6 0.00057 0.00133 -0.00032
O7 0.00050 -0.00092 0.00023
O8 0.00080 -0.00055 -0.00184
O9 0.00013 -0.00176 0.00239
O10 0.00321 -0.00272 0.00795
O11 -0.00402 -0.01469 0.00054
O12 -0.00016 -0.00144 0.00124
O13 0.00438 0.00656 -0.00911
O14 0.00774 0.00520 0.00445
O15 0.00151 0.00116 -0.00101
O16 0.00093 -0.00089 -0.00304
O17 0.00089 -0.00087 -0.00245
O18 0.00063 0.00022 -0.00123
O19 -0.00011 -0.00051 -0.00156
O20 0.00050 -0.00065 -0.00311
O21 0.00496 -0.00601 -0.00800
O22 0.00478 0.00191 0.00475
O23 0.00886 0.00825 -0.01052
O24 -0.01094 0.03961 0.07818
O25 -0.00876 -0.01470 -0.00546
O26 0.00132 -0.00627 0.00918
O27 0.00591 -0.00774 -0.01159
Rb1 0.00020 0.00034 -0.00165
Rb2 0.00110 -0.00151 -0.00135
Rb3 0.00225 -0.00130 0.00097
Ag1 0.00067 -0.00155 0.00179
Ag2 0.00082 -0.00130 0.00159
Sb1 -0.00258 -0.00021 0.00371
Sb2 -0.00218 -0.00039 0.00206
Sb3 -0.00535 0.00988 -0.00173
Sb4 0.00390 0.01131 -0.03042
Sb5 -0.00816 -0.00204 0.00737
Sb6 -0.00097 0.00184 0.00549
Sb7 -0.00920 0.00077 0.00370
Sb8 -0.01628 -0.02065 -0.01986
Sb9 -0.00238 0.01194 0.00041
Tl1 0.00176 -0.00011 0.00418
Tl2 0.00119 0.00167 -0.00071

O25 moved by 0.01500 0.00000 0.00000; energy -122169.916914
Li1 -0.00221 -0.00084 0.00091
Li2 -0.00307 -0.00282 -0.00191
O1 0.00197 -0.00268 -0.00273
O2 0.01379 -0.00508 -0.00224
O3 0.00145 -0.00021 -0.00040
O4 0.00235 -0.00070 -0.00039
O5 0.00179 0.00025 0.00205
O6 0.00068 0.00141 -0.00073
O7 0.00270 -0.00089 -0.00110
O8 -0.00024 0.00028 -0.00180
O9 0.00128 0.01406 -0.01415
O10 -0.00377 0.00276 -0.00136
O11 -0.00270 0.00242 0.00238
O12 -0.00573 -0.00636 0.00126
O13 -0.00239 0.00264 -0.00116
O14 0.00158 0.00282 0.00149
O15 0.00231 0.00052 0.00017
O16 0.00110 -0.00019 -0.00248
O17 0.00719 -0.00150 -0.00245
O18 0.00055 0.00098 -0.00028
O19 0.00111 -0.00114 -0.00184
O20 -0.00021 -0.00046 0.00023
O21 -0.00125 -0.00060 -0.00075
O22 0.00127 -0.00604 -0.01468
O23 -0.00282 0.00158 0.00173
O24 0.00004 0.01014 0.00629
O25 -0.21217 0.07083 -0.01617
O26 0.02210 -0.01193 0.02881
O27 0.03316 0.01549 -0.01549
Rb1 -0.00196 0.00205 -0.00034
Rb2 -0.00046 -0.00046 -0.00009
Rb3 0.00175 -0.00437 -0.00026
Ag1 0.00207 -0.00029 0.00016
Ag2 0.00056 0.00020 -0.00032
Sb1 -0.00820 0.00297 -0.00091
Sb2 -0.00323 -0.00038 -0.00121
Sb3 -0.00012 -0.00511 0.00209
Sb4 0.00559 -0.00449 -0.00211
Sb5 -0.00835 -0.01543 0.00928
Sb6 -0.00146 0.00124 0.00273
Sb7 0.00301 -0.00010 0.00633
Sb8 0.04907 -0.00937 0.02388
Sb9 0.09941 -0.05425 -0.00507
Tl1 0.00257 -0.00078 0.00162
Tl2 -0.00015 0.00387 0.00101

O25 moved by -0.01500 0.00000 0.00000; energy -122169.916952
Li1 0.00239 -0.00014 -0.00114
Li2 0.00401 0.00264 0.00095
O1 -0.00142 0.00292 0.00346
O2 -0.01422 0.00535 0.00229
O3 -0.00174 0.00055 0.00056
O4 -0.00146 0.00051 -0.00006
O5 -0.00176 -0.00052 -0.00215
O6 -0.00104 -0.00046 0.00141
O7 -0.00240 0.00004 0.00038
O8 0.00019 -0.00051 0.00148
O9 -0.00023 -0.01347 0.01391
O10 0.00378 -0.00331 0.00121
O11 0.00238 -0.00249 -0.00150
O12 0.00582 0.00615 -0.00218
O13 0.00281 -0.00216 0.00171
O14 -0.00219 -0.00257 -0.00046
O15 -0.00154 0.00003 0.00044
O16 -0.00111 -0.00010 0.00218
O17 -0.00799 0.00118 0.00157
O18 -0.00024 -0.00066 0.00061
O19 -0.00161 0.00147 0.00145
O20 0.00008 0.00056 -0.00096
O21 0.00149 0.00035 0.00008
O22 -0.00044 0.00609 0.01436
O23 0.00400 -0.00243 -0.00226
O24 -0.00139 -0.01014 -0.00533
O25 0.20515 -0.06353 0.01909
O26 -0.02106 0.01166 -0.02694
O27 -0.03256 -0.01700 0.01405
Rb1 0.00181 -0.00242 -0.00013
Rb2 0.00064 0.00039 0.00131
Rb3 -0.00202 0.00437 0.00040
Ag1 -0.00232 0.00045 -0.00035
Ag2 -0.00063 0.00045 0.00023
Sb1 0.00620 -0.00230 -0.00158
Sb2 0.00092 0.00093 -0.00056
Sb3 -0.00089 0.00553 -0.00109
Sb4 -0.00340 0.00421 0.00228
Sb5 0.00995 0.01487 -0.00799
Sb6 0.00318 -0.00156 -0.00130
Sb7 -0.00301 0.00058 -0.00593
Sb8 -0.05131 0.00940 -0.02324
Sb9 -0.09381 0.04865 0.00156
Tl1 -0.00205 0.00068 -0.00001
Tl2 -0.00097 -0.00421 -0.00185

O25 moved by 0.00423 0.01439 0.00000; energy -122169.917543
Li1 0.00056 0.00168 0.00001
Li2 -0.00230 0.00227 -0.00052
O1 -0.00357 0.00244 0.00544
O2 0.00234 0.00136 0.00127
O3 -0.00120 -0.00176 0.00137
O4 -0.00007 0.00043 0.00070
O5 -0.00001 0.00124 0.00081
O6 -0.00121 -0.00192 0.00191
O7 0.00086 -0.00008 -0.00150
O8 -0.00011 0.00034 -0.00133
O9 0.00513 0.00352 -0.01366
O10 0.00028 0.00363 -0.00131
O11 0.00048 0.00337 -0.00127
O12 0.00121 0.03388 -0.00747
O13 0.00274 0.00568 0.00010
O14 0.00010 0.00414 -0.00135
O15 -0.00018 0.00318 -0.00048
O16 0.00009 0.00025 -0.00038
O17 -0.00006 -0.00144 -0.00164
O18 0.00049 0.00094 -0.00009
O19 -0.00076 0.00101 0.00207
O20 -0.00005 -0.00056 0.00100
O21 0.00067 0.00179 0.00001
O22 -0.00296 0.00289 0.01234
O23 0.00156 -0.00200 0.00253
O24 0.01599 0.01537 0.01203
O25 0.00514 -0.13422 -0.01515
O26 -0.00410 -0.01024 -0.00502
O27 0.01517 -0.00348 -0.00548
Rb1 0.00057 -0.00181 0.00032
Rb2 -0.00048 0.00028 -0.00048
Rb3 -0.00226 0.00608 0.00066
Ag1 -0.00094 -0.00078 -0.00121
Ag2 -0.00016 0.00040 -0.00027
Sb1 0.00292 -0.00374 -0.00457
Sb2 -0.00069 0.00080 -0.00098
Sb3 -0.00163 -0.00569 0.00264
Sb4 -0.00904 -0.02680 0.01137
Sb5 -0.00101 -0.00464 0.00266
Sb6 0.00101 0.00138 -0.00023
Sb7 -0.00076 -0.00044 -0.00875
Sb8 0.00189 0.03279 0.00209
Sb9 -0.02992 0.05802 0.01032
Tl1 0.00037 0.00097 0.00146
Tl2 0.00391 0.00950 0.00002

O25 moved by -0.00423 -0.01439 0.00000; energy -122169.917535
Li1 -0.00036 -0.00266 -0.00023
Li2 0.00323 -0.00237 -0.00042
O1 0.00418 -0.00221 -0.00475
O2 -0.00278 -0.00109 -0.00123
O3 0.00092 0.00211 -0.00120
O4 0.00097 -0.00063 -0.00115
O5 0.00006 -0.00148 -0.00088
O6 0.00084 0.00286 -0.00120
O7 -0.00059 -0.00076 0.00080
O8 0.00006 -0.00058 0.00103
O9 -0.00425 -0.00289 0.01358
O10 -0.00031 -0.00414 0.00116
O11 -0.00080 -0.00338 0.00224
O12 -0.00092 -0.03517 0.00663
O13 -0.00229 -0.00523 0.00032
O14 -0.00064 -0.00402 0.00229
O15 0.00095 -0.00262 0.00105
O16 -0.00010 -0.00055 0.00012
O17 -0.00079 0.00112 0.00080
O18 -0.00018 -0.00062 0.00042
O19 0.00026 -0.00067 -0.00244
O20 -0.00008 0.00066 -0.00170
O21 -0.00044 -0.00204 -0.00065
O22 0.00368 -0.00284 -0.01258
O23 -0.00035 0.00111 -0.00306
O24 -0.01684 -0.01509 -0.01075
O25 -0.00609 0.13558 0.01681
O26 0.00448 0.01044 0.00587
O27 -0.01554 0.00145 0.00447
Rb1 -0.00073 0.00140 -0.00080
Rb2 0.00065 -0.00034 0.00169
Rb3 0.00178 -0.00581 -0.00055
Ag1 0.00072 0.00091 0.00102
Ag2 0.00009 0.00025 0.00018
Sb1 -0.00496 0.00438 0.00208
Sb2 -0.00161 -0.00025 -0.00081
Sb3 0.00066 0.00610 -0.00172
Sb4 0.01124 0.02644 -0.01119
Sb5 0.00262 0.00436 -0.00135
Sb6 0.00072 -0.00170 0.00161
Sb7 0.00075 0.00091 0.00904
Sb8 -0.00398 -0.03256 -0.00159
Sb9 0.03074 -0.05755 -0.01235
Tl1 0.00014 -0.00106 0.00014
Tl2 -0.00511 -0.00975 -0.00078

O25 moved by 0.00125 0.00424 0.01433; energy -122169.916786
Li1 0.00263 0.00000 -0.00055
Li2 -0.00307 -0.00036 0.00441
O1 -0.01027 0.01141 0.01118
O2 0.00201 0.00118 -0.00248
O3 -0.00262 -0.00139 0.00263
O4 -0.00139 0.00173 0.00373
O5 -0.00072 0.00078 0.00212
O6 -0.00216 -0.00191 0.00487
O7 -0.00278 -0.00121 0.00431
O8 0.00044 -0.00237 0.00728
O9 -0.01156 -0.02364 0.01820
O10 -0.00144 0.00159 -0.00543
O11 0.00138 0.00050 -0.00138
O12 0.00286 0.01801 -0.01171
O13 0.00124 0.00083 -0.00302
O14 0.00134 0.00026 -0.00639
O15 0.00018 0.00307 -0.00061
O16 -0.00138 -0.00060 0.00197
O17 -0.00138 -0.00065 0.00114
O18 0.00074 -0.00100 0.00248
O19 -0.00149 0.00203 0.00555
O20 0.00040 0.00084 0.00370
O21 0.00198 0.00183 0.00342
O22 -0.00430 0.00837 0.01775
O23 0.00198 0.00053 0.01117
O24 0.01644 0.02063 0.00388
O25 -0.01715 -0.05094 -0.22558
O26 0.02677 -0.01572 0.00198
O27 -0.01335 -0.01066 -0.00415
Rb1 -0.00007 -0.00004 0.00094
Rb2 -0.00061 -0.00028 -0.00238
Rb3 -0.00006 0.00053 0.00314
Ag1 -0.00230 -0.00134 -0.00130
Ag2 -0.00104 0.00168 -0.00230
Sb1 0.00996 -0.00653 -0.00551
Sb2 0.00136 0.00167 -0.00916
Sb3 0.00227 0.01260 -0.00688
Sb4 -0.00785 -0.01994 0.01843
Sb5 0.00229 0.00716 0.00147
Sb6 0.00244 -0.00037 -0.00665
Sb7 -0.00031 -0.00491 -0.01876
Sb8 0.02206 0.01743 0.12825
Sb9 -0.01050 0.02418 0.05108
Tl1 -0.00307 0.00458 -0.00511
Tl2 0.00009 0.00045 0.00421

O25 moved by -0.00125 -0.00424 -0.01433; energy -122169.916852
Li1 -0.00240 -0.00097 0.00031
Li2 0.00400 0.00024 -0.00529
O1 0.01100 -0.01132 -0.01055
O2 -0.00237 -0.00091 0.00250
O3 0.00235 0.00174 -0.00242
O4 0.00229 -0.00194 -0.00416
O5 0.00077 -0.00101 -0.00213
O6 0.00177 0.00283 -0.00412
O7 0.00300 0.00036 -0.00497
O8 -0.00050 0.00215 -0.00755
O9 0.01223 0.02370 -0.01814
O10 0.00143 -0.00216 0.00518
O11 -0.00166 -0.00054 0.00226
O12 -0.00264 -0.01805 0.01075
O13 -0.00080 -0.00036 0.00352
O14 -0.00189 -0.00007 0.00727
O15 0.00058 -0.00254 0.00123
O16 0.00137 0.00029 -0.00218
O17 0.00047 0.00035 -0.00192
O18 -0.00043 0.00131 -0.00212
O19 0.00097 -0.00167 -0.00587
O20 -0.00053 -0.00073 -0.00436
O21 -0.00174 -0.00206 -0.00407
O22 0.00485 -0.00808 -0.01769
O23 -0.00074 -0.00143 -0.01166
O24 -0.01718 -0.02010 -0.00287
O25 0.01346 0.05044 0.21045
O26 -0.02576 0.01541 -0.00123
O27 0.01267 0.00860 0.00332
Rb1 -0.00007 -0.00037 -0.00139
Rb2 0.00077 0.00022 0.00358
Rb3 -0.00014 -0.00078 -0.00292
Ag1 0.00208 0.00150 0.00106
Ag2 0.00095 -0.00101 0.00219
Sb1 -0.01203 0.00718 0.00291
Sb2 -0.00362 -0.00112 0.00727
Sb3 -0.00326 -0.01203 0.00779
Sb4 0.00989 0.01936 -0.01793
Sb5 -0.00061 -0.00740 -0.00027
Sb6 -0.00067 0.00003 0.00792
Sb7 0.00029 0.00535 0.01885
Sb8 -0.02148 -0.01550 -0.11228
Sb9 0.01060 -0.02380 -0.05223
Tl1 0.00358 -0.00473 0.00671
Tl2 -0.00084 -0.00038 -0.00476

O26 moved by 0.01500 0.00000 0.00000; energy -122169.916931
Li1 -0.00630 0.00082 -0.00073
Li2 0.00843 0.00115 -0.00323
O1 -0.00306 0.00158 0.00181
O2 0.00445 -0.00769 -0.01819
O3 0.00052 0.00110 -0.00132
O4 0.00049 -0.00004 -0.00002
O5 0.00163 -0.00141 -0.00179
O6 0.00184 0.00082 -0.00040
O7 0.00724 -0.00172 -0.00060
O8 0.00174 -0.00039 -0.00191
O9 0.01791 0.00619 -0.00648
O10 0.00134 0.00120 0.00035
O11 -0.00180 0.00213 0.00019
O12 0.00234 0.01023 0.00547
O13 -0.00173 0.00364 0.00208
O14 -0.00203 0.00421 0.00050
O15 -0.00102 -0.00158 0.00022
O16 0.00017 0.00003 -0.00183
O17 0.00195 -0.00093 -0.00074
O18 0.00064 0.00015 0.00004
O19 0.00097 -0.00083 0.00007
O20 0.00110 -0.00070 -0.00101
O21 0.00050 -0.00097 -0.00048
O22 0.00615 -0.00550 -0.00279
O23 0.00171 -0.00364 -0.00345
O24 -0.00830 -0.00394 0.00128
O25 0.02119 -0.01045 0.02874
O26 -0.20791 0.06391 -0.02001
O27 -0.00136 0.01154 -0.01585
Rb1 0.00208 -0.00143 -0.00105
Rb2 0.00090 -0.00145 -0.00046
Rb3 -0.00155 0.00209 -0.00038
Ag1 -0.00023 -0.00018 -0.00057
Ag2 0.00126 -0.00034 0.00044
Sb1 0.00188 0.00183 0.00609
Sb2 -0.00354 0.00062 0.00018
Sb3 -0.00633 -0.00966 0.00772
Sb4 0.00402 -0.00436 -0.00253
Sb5 -0.00163 -0.00601 0.00273
Sb6 -0.00161 -0.00005 0.00126
Sb7 -0.00518 0.00455 0.00297
Sb8 0.11409 -0.05129 -0.00730
Sb9 0.05563 -0.00114 0.03354
Tl1 0.00086 0.00023 0.00039
Tl2 -0.00946 -0.00231 -0.00300

O26 moved by -0.01500 0.00000 0.00000; energy -122169.916881
Li1 0.00646 -0.00184 0.00047
Li2 -0.00712 -0.00055 0.00206
O1 0.00362 -0.00127 -0.00093
O2 -0.00481 0.00789 0.01817
O3 -0.00082 -0.00076 0.00151
O4 0.00040 -0.00014 -0.00038
O5 -0.00158 0.00116 0.00176
O6 -0.00221 0.00014 0.00114
O7 -0.00699 0.00083 -0.00002
O8 -0.00178 0.00014 0.00166
O9 -0.01756 -0.00586 0.00642
O10 -0.00132 -0.00181 -0.00057
O11 0.00152 -0.00220 0.00067
O12 -0.00201 -0.01052 -0.00650
O13 0.00216 -0.00317 -0.00157
O14 0.00143 -0.00401 0.00042
O15 0.00179 0.00214 0.00039
O16 -0.00019 -0.00034 0.00160
O17 -0.00283 0.00063 -0.00007
O18 -0.00034 0.00016 0.00033
O19 -0.00148 0.00117 -0.00043
O20 -0.00124 0.00082 0.00033
O21 -0.00027 0.00072 -0.00017
O22 -0.00531 0.00549 0.00241
O23 -0.00055 0.00285 0.00315
O24 0.00724 0.00386 -0.00038
O25 -0.02197 0.01120 -0.02889
O26 0.21656 -0.07120 0.01948
O27 0.00080 -0.01360 0.01498
Rb1 -0.00220 0.00093 0.00062
Rb2 -0.00073 0.00138 0.00166
Rb3 0.00133 -0.00226 0.00057
Ag1 -0.00001 0.00033 0.00035
Ag2 -0.00135 0.00101 -0.00056
Sb1 -0.00391 -0.00122 -0.00873
Sb2 0.00126 -0.00008 -0.00209
Sb3 0.00532 0.01038 -0.00685
Sb4 -0.00189 0.00394 0.00284
Sb5 0.00331 0.00570 -0.00147
Sb6 0.00339 -0.00028 0.00007
Sb7 0.00521 -0.00416 -0.00272
Sb8 -0.12376 0.05810 0.01060
Sb9 -0.05607 0.00221 -0.03497
Tl1 -0.00036 -0.00031 0.00120
Tl2 0.00884 0.00242 0.00240

O26 moved by 0.00423 0.01439 0.00000; energy -122169.917380
Li1 -0.00178 0.00082 -0.00021
Li2 0.00276 0.01813 -0.00394
O1 0.00080 -0.00027 0.00349
O2 -0.00388 0.00237 0.01099
O3 -0.00060 -0.00133 0.00127
O4 0.00080 -0.00012 0.00077
O5 -0.00042 0.00059 0.00157
O6 -0.00076 -0.00052 0.00094
O7 0.00060 -0.00108 -0.00142
O8 -0.00021 -0.00017 -0.00074
O9 0.00943 -0.00195 -0.00251
O10 -0.00124 0.00514 -0.00012
O11 0.00359 0.00666 0.00053
O12 0.01755 0.01939 0.01025
O13 0.00061 0.00528 -0.00064
O14 0.00263 0.00589 -0.00210
O15 0.00134 0.00283 0.00030
O16 0.00050 0.00034 -0.00129
O17 0.00092 -0.00062 -0.00081
O18 0.00026 0.00060 0.00004
O19 -0.00053 0.00088 -0.00080
O20 -0.00072 0.00055 0.00040
O21 0.00013 0.00169 -0.00016
O22 -0.00260 0.00121 0.00006
O23 -0.00435 0.00131 0.00445
O24 -0.00366 0.04847 -0.00741
O25 -0.00525 -0.00993 -0.00394
O26 0.00490 -0.15725 -0.01868
O27 0.00287 0.00435 -0.01624
Rb1 -0.00195 0.00655 0.00004
Rb2 -0.00119 -0.00150 -0.00161
Rb3 0.00069 -0.00114 0.00037
Ag1 -0.00081 -0.00014 -0.00138
Ag2 -0.00011 0.00117 -0.00025
Sb1 -0.00177 -0.00139 -0.00843
Sb2 -0.00157 0.00114 -0.00167
Sb3 -0.00319 -0.00448 0.00288
Sb4 -0.00925 -0.03088 0.01266
Sb5 -0.00208 -0.00658 0.00417
Sb6 0.00119 0.00037 0.00143
Sb7 0.00410 -0.00359 -0.00131
Sb8 -0.01786 0.05120 0.01021
Sb9 0.01052 0.03436 0.00950
Tl1 0.00045 0.00000 0.00079
Tl2 -0.00087 0.00166 -0.00146

O26 moved by -0.00423 -0.01439 0.00000; energy -122169.917389
Li1 0.00196 -0.00180 -0.00001
Li2 -0.00068 -0.01635 0.00231
O1 -0.00024 0.00061 -0.00260
O2 0.00363 -0.00216 -0.01107
O3 0.00031 0.00167 -0.00108
O4 0.00010 -0.00007 -0.00119
O5 0.00047 -0.00084 -0.00162
O6 0.00039 0.00147 -0.00022
O7 -0.00031 0.00023 0.00074
O8 0.00016 -0.00007 0.00045
O9 -0.00852 0.00258 0.00228
O10 0.00116 -0.00560 -0.00004
O11 -0.00394 -0.00669 0.00044
O12 -0.01778 -0.02001 -0.01157
O13 -0.00017 -0.00485 0.00105
O14 -0.00316 -0.00568 0.00299
O15 -0.00055 -0.00226 0.00028
O16 -0.00052 -0.00064 0.00104
O17 -0.00175 0.00030 -0.00002
O18 0.00005 -0.00029 0.00031
O19 0.00004 -0.00056 0.00045
O20 0.00059 -0.00045 -0.00108
O21 0.00009 -0.00195 -0.00047
O22 0.00346 -0.00127 -0.00046
O23 0.00551 -0.00217 -0.00483
O24 0.00233 -0.04714 0.00825
O25 0.00521 0.01021 0.00494
O26 -0.00499 0.15508 0.02029
O27 -0.00328 -0.00634 0.01514
Rb1 0.00203 -0.00737 -0.00043
Rb2 0.00135 0.00143 0.00279
Rb3 -0.00092 0.00100 -0.00017
Ag1 0.00059 0.00027 0.00120
Ag2 0.00003 -0.00051 0.00015
Sb1 -0.00025 0.00202 0.00589
Sb2 -0.00073 -0.00059 -0.00018
Sb3 0.00224 0.00488 -0.00200
Sb4 0.01140 0.03048 -0.01234
Sb5 0.00369 0.00626 -0.00281
Sb6 0.00055 -0.00070 -0.00009
Sb7 -0.00410 0.00406 0.00158
Sb8 0.01533 -0.05112 -0.00898
Sb9 -0.01101 -0.03335 -0.01093
Tl1 0.00006 -0.00008 0.00079
Tl2 0.00020 -0.00163 0.00083

O26 moved by 0.00125 0.00424 0.01433; energy -122169.916931
Li1 -0.00108 -0.00086 0.00050
Li2 -0.00141 0.00204 0.01264
O1 0.00274 0.00265 0.01070
O2 -0.00578 0.00876 0.01831
O3 -0.00144 -0.00121 0.00401
O4 0.00129 0.00090 0.00484
O5 -0.00105 0.00167 0.00510
O6 -0.00228 -0.00039 0.00260
O7 0.00133 -0.00242 0.00153
O8 -0.00065 -0.00079 0.00289
O9 -0.00795 -0.00324 -0.00429
O10 -0.00046 0.00206 -0.00485
O11 0.00034 -0.00004 -0.00292
O12 0.01542 0.02074 -0.00001
O13 0.00246 0.00125 -0.00109
O14 0.00089 0.00031 -0.00518
O15 0.00138 0.00277 0.00178
O16 -0.00059 -0.00075 0.00483
O17 -0.00326 0.00034 0.00289
O18 -0.00033 -0.00100 0.00242
O19 -0.00096 0.00111 0.00168
O20 -0.00200 0.00258 0.00436
O21 0.00049 0.00287 -0.00006
O22 -0.00296 0.00155 -0.00390
O23 -0.01562 0.01399 0.01408
O24 -0.00032 0.02883 -0.01503
O25 0.02475 -0.01583 0.00239
O26 -0.01528 -0.05885 -0.19794
O27 -0.01032 -0.02378 0.01685
Rb1 -0.00074 0.00235 0.00302
Rb2 -0.00214 -0.00307 -0.00265
Rb3 0.00023 0.00007 0.00092
Ag1 -0.00152 0.00017 -0.00296
Ag2 -0.00079 0.00343 -0.00509
Sb1 -0.00138 -0.00484 -0.01980
Sb2 -0.00086 0.00160 -0.00969
Sb3 -0.00026 0.00509 0.00084
Sb4 -0.00858 -0.02147 0.02052
Sb5 0.00720 0.01036 -0.00199
Sb6 0.00528 -0.00132 -0.00590
Sb7 0.01156 -0.01114 -0.00297
Sb8 -0.00217 0.01524 0.05112
Sb9 0.01925 0.01839 0.09722
Tl1 -0.00167 0.00125 -0.00288
Tl2 -0.00075 -0.00137 0.00114

O26 moved by -0.00125 -0.00424 -0.01433; energy -122169.916844
Li1 0.00127 -0.00011 -0.00070
Li2 0.00233 -0.00232 -0.01357
O1 -0.00224 -0.00233 -0.00986
O2 0.00578 -0.00882 -0.01874
O3 0.00116 0.00157 -0.00386
O4 -0.00039 -0.00109 -0.00527
O5 0.00114 -0.00195 -0.00519
O6 0.00189 0.00132 -0.00190
O7 -0.00104 0.00158 -0.00228
O8 0.00059 0.00054 -0.00321
O9 0.00903 0.00380 0.00401
O10 0.00043 -0.00263 0.00472
O11 -0.00066 0.00000 0.00382
O12 -0.01564 -0.02151 -0.00095
O13 -0.00206 -0.00078 0.00159
O14 -0.00148 -0.00015 0.00621
O15 -0.00063 -0.00226 -0.00118
O16 0.00058 0.00045 -0.00513
O17 0.00247 -0.00067 -0.00374
O18 0.00065 0.00132 -0.00209
O19 0.00048 -0.00078 -0.00207
O20 0.00186 -0.00247 -0.00504
O21 -0.00024 -0.00309 -0.00061
O22 0.00382 -0.00159 0.00350
O23 0.01658 -0.01465 -0.01427
O24 -0.00090 -0.02903 0.01589
O25 -0.02545 0.01661 -0.00142
O26 0.01977 0.06089 0.21306
O27 0.01014 0.02237 -0.01822
Rb1 0.00055 -0.00267 -0.00350
Rb2 0.00229 0.00297 0.00386
Rb3 -0.00046 -0.00022 -0.00074
Ag1 0.00130 -0.00003 0.00276
Ag2 0.00073 -0.00276 0.00495
Sb1 -0.00061 0.00552 0.01743
Sb2 -0.00145 -0.00101 0.00792
Sb3 -0.00075 -0.00469 0.00017
Sb4 0.01082 0.02134 -0.02051
Sb5 -0.00563 -0.01082 0.00326
Sb6 -0.00357 0.00099 0.00730
Sb7 -0.01154 0.01156 0.00331
Sb8 -0.00042 -0.01466 -0.05052
Sb9 -0.02278 -0.01981 -0.11187
Tl1 0.00220 -0.00134 0.00448
Tl2 0.00007 0.00143 -0.00181

O27 moved by 0.01500 0.00000 0.00000; energy -122169.917180
Li1 -0.00092 -0.00008 -0.00038
Li2 0.01181 0.00481 0.00508
O1 0.00013 0.01137 0.00839
O2 -0.00658 -0.00140 0.00280
O3 -0.00317 -0.00587 -0.00204
O4 -0.00016 0.00076 -0.00059
O5 0.00042 0.00009 0.00028
O6 0.00031 0.00031 -0.00029
O7 0.00104 -0.00029 -0.00156
O8 0.00037 -0.00118 -0.00011
O9 0.00309 0.00408 -0.00295
O10 0.00049 -0.00040 0.00079
O11 -0.00205 0.00161 0.00160
O12 0.00401 0.00860 -0.00280
O13 -0.00770 -0.00268 0.00217
O14 -0.00127 0.02487 0.01503
O15 0.00332 0.00816 -0.00205
O16 -0.00163 0.00187 -0.00847
O17 0.03541 0.00285 -0.02512
O18 0.00499 0.00361 -0.00300
O19 0.00084 -0.00094 -0.00146
O20 0.00300 -0.00198 -0.00264
O21 0.00083 -0.00047 0.00028
O22 0.00210 -0.00174 -0.00260
O23 0.00138 -0.00145 -0.00169
O24 -0.00498 -0.00767 -0.00318
O25 0.03213 0.00651 -0.01770
O26 -0.00069 0.00355 -0.01106
O27 -0.17537 -0.17832 0.06197
Rb1 -0.00034 -0.00157 -0.00037
Rb2 0.00102 0.00027 0.00045
Rb3 -0.00316 0.00049 -0.00097
Ag1 -0.00188 -0.00124 -0.00040
Ag2 0.00071 -0.00120 0.00112
Sb1 0.00614 -0.00325 -0.00462
Sb2 -0.00265 -0.00104 0.00114
Sb3 -0.00069 -0.00173 0.00124
Sb4 0.01364 -0.00504 -0.00374
Sb5 0.04618 0.05345 -0.01981
Sb6 -0.00113 0.00561 0.01922
Sb7 -0.00199 0.00130 0.00334
Sb8 -0.00289 0.00532 0.01700
Sb9 0.05699 0.06454 -0.01617
Tl1 -0.00244 0.00282 -0.00180
Tl2 -0.00870 0.00270 -0.00434

O27 moved by -0.01500 0.00000 0.00000; energy -122169.917181
Li1 0.00113 -0.00092 0.00015
Li2 -0.01100 -0.00494 -0.00594
O1 0.00042 -0.01125 -0.00778
O2 0.00632 0.00179 -0.00278
O3 0.00284 0.00621 0.00226
O4 0.00105 -0.00095 0.00016
O5 -0.00038 -0.00033 -0.00031
O6 -0.00069 0.00064 0.00101
O7 -0.00079 -0.00057 0.00087
O8 -0.00042 0.00096 -0.00017
O9 -0.00219 -0.00359 0.00279
O10 -0.00049 -0.00019 -0.00099
O11 0.00172 -0.00165 -0.00068
O12 -0.00382 -0.00890 0.00181
O13 0.00818 0.00289 -0.00168
O14 0.00063 -0.02437 -0.01377
O15 -0.00259 -0.00766 0.00268
O16 0.00152 -0.00217 0.00819
O17 -0.03510 -0.00307 0.02363
O18 -0.00467 -0.00325 0.00332
O19 -0.00136 0.00128 0.00110
O20 -0.00312 0.00206 0.00193
O21 -0.00061 0.00021 -0.00094
O22 -0.00131 0.00178 0.00229
O23 -0.00017 0.00059 0.00123
O24 0.00387 0.00775 0.00405
O25 -0.03359 -0.00620 0.01903
O26 0.00146 -0.00349 0.01225
O27 0.17585 0.17785 -0.06304
Rb1 0.00018 0.00119 -0.00008
Rb2 -0.00086 -0.00034 0.00075
Rb3 0.00293 -0.00069 0.00117
Ag1 0.00165 0.00142 0.00017
Ag2 -0.00080 0.00186 -0.00123
Sb1 -0.00822 0.00387 0.00200
Sb2 0.00037 0.00156 -0.00300
Sb3 -0.00028 0.00228 -0.00033
Sb4 -0.01141 0.00481 0.00415
Sb5 -0.04374 -0.05043 0.01970
Sb6 0.00301 -0.00593 -0.01776
Sb7 0.00201 -0.00085 -0.00307
Sb8 0.00099 -0.00523 -0.01639
Sb9 -0.05960 -0.06855 0.01612
Tl1 0.00292 -0.00293 0.00339
Tl2 0.00813 -0.00254 0.00371

O27 moved by 0.00423 0.01439 0.00000; energy -122169.915145
Li1 -0.00044 0.00029 0.00009
Li2 0.00818 0.01556 0.00468
O1 0.00784 0.01682 0.01597
O2 -0.01249 0.04118 0.00913
O3 -0.00681 -0.00690 0.00651
O4 -0.00025 0.00223 0.00008
O5 -0.00236 0.00267 0.00266
O6 -0.00006 0.00021 0.00019
O7 0.00030 0.00051 -0.00199
O8 -0.00067 0.00006 -0.00076
O9 0.00461 0.00491 -0.00326
O10 -0.00063 0.00201 0.00226
O11 -0.00234 0.00325 0.00232
O12 0.01063 0.01921 -0.00445
O13 -0.01473 0.03698 0.00097
O14 0.00865 0.03598 0.02469
O15 0.01067 0.01842 -0.00317
O16 0.00422 0.00032 -0.01424
O17 0.02591 -0.00781 -0.01925
O18 0.00403 0.00434 -0.00284
O19 0.00090 -0.00182 -0.00110
O20 0.00149 -0.00356 -0.00199
O21 -0.00027 -0.00088 -0.00013
O22 0.00151 -0.00229 -0.00226
O23 0.00216 -0.00318 -0.00196
O24 -0.00938 -0.00926 0.00885
O25 0.02460 -0.00486 -0.01370
O26 0.01206 0.00288 -0.02727
O27 -0.21967 -0.40030 0.10050
Rb1 -0.00050 -0.00372 0.00094
Rb2 0.00045 0.00112 -0.00044
Rb3 -0.00067 -0.00083 -0.00082
Ag1 -0.00261 -0.00546 0.00203
Ag2 0.00054 -0.00253 0.00194
Sb1 0.00501 -0.01621 -0.02239
Sb2 -0.00193 -0.00345 0.00050
Sb3 -0.00029 -0.00460 0.00159
Sb4 0.01400 -0.01996 -0.01774
Sb5 0.06870 0.12784 -0.04718
Sb6 -0.00087 0.01403 0.01504
Sb7 -0.00116 0.00291 0.00203
Sb8 -0.00704 0.01738 0.01546
Sb9 0.06936 0.12001 -0.02871
Tl1 -0.00001 0.00470 -0.00086
Tl2 -0.00063 0.00180 -0.00195

O27 moved by -0.00423 -0.01439 0.00000; energy -122169.915165
Li1 0.00066 -0.00129 -0.00031
Li2 -0.00728 -0.01579 -0.00561
O1 -0.00751 -0.01682 -0.01556
O2 0.01276 -0.04202 -0.00919
O3 0.00655 0.00734 -0.00631
O4 0.00116 -0.00244 -0.00054
O5 0.00243 -0.00292 -0.00276
O6 -0.00031 0.00075 0.00053
O7 -0.00003 -0.00136 0.00133
O8 0.00062 -0.00031 0.00050
O9 -0.00370 -0.00437 0.00305
O10 0.00061 -0.00256 -0.00241
O11 0.00198 -0.00328 -0.00137
O12 -0.01041 -0.01939 0.00346
O13 0.01464 -0.03576 -0.00057
O14 -0.00876 -0.03502 -0.02287
O15 -0.00998 -0.01805 0.00380
O16 -0.00425 -0.00072 0.01383
O17 -0.02661 0.00712 0.01836
O18 -0.00371 -0.00407 0.00322
O19 -0.00139 0.00215 0.00074
O20 -0.00161 0.00367 0.00130
O21 0.00051 0.00062 -0.00050
O22 -0.00070 0.00231 0.00192
O23 -0.00098 0.00235 0.00152
O24 0.00823 0.00919 -0.00803
O25 -0.02507 0.00564 0.01454
O26 -0.01145 -0.00271 0.02879
O27 0.22127 0.39962 -0.09945
Rb1 0.00033 0.00333 -0.00142
Rb2 -0.00028 -0.00118 0.00164
Rb3 0.00043 0.00070 0.00101
Ag1 0.00242 0.00558 -0.00219
Ag2 -0.00061 0.00319 -0.00205
Sb1 -0.00711 0.01683 0.02003
Sb2 -0.00037 0.00403 -0.00232
Sb3 -0.00066 0.00513 -0.00073
Sb4 -0.01170 0.01967 0.01790
Sb5 -0.05886 -0.11426 0.04152
Sb6 0.00266 -0.01438 -0.01379
Sb7 0.00117 -0.00249 -0.00177
Sb8 0.00522 -0.01732 -0.01461
Sb9 -0.08083 -0.13413 0.03161
Tl1 0.00048 -0.00480 0.00243
Tl2 0.00004 -0.00180 0.00133

O27 moved by 0.00125 0.00424 0.01433; energy -122169.917676
Li1 -0.00074 -0.00003 -0.00138
Li2 0.00863 0.00878 0.03961
O1 0.00582 0.01083 0.00235
O2 -0.00138 0.00504 -0.00902
O3 -0.00418 0.00520 0.00732
O4 -0.00037 0.00048 0.00092
O5 -0.00104 0.00042 -0.00061
O6 -0.00070 0.00046 0.00213
O7 0.00041 -0.00045 0.00218
O8 0.00027 -0.00092 0.00287
O9 -0.00168 -0.00039 0.00055
O10 -0.00112 0.00127 0.00022
O11 -0.00145 0.00172 0.00304
O12 0.00049 0.00225 -0.00311
O13 -0.00233 0.00289 -0.00916
O14 0.00690 0.02244 0.00533
O15 0.00029 0.00146 -0.00206
O16 -0.00471 -0.00589 0.00625
O17 -0.00749 -0.00435 -0.00669
O18 0.00126 -0.00133 0.00146
O19 -0.00124 0.00095 0.00284
O20 0.00021 0.00102 0.00129
O21 -0.00011 0.00010 0.00254
O22 -0.00065 0.00049 0.00189
O23 -0.00075 0.00033 0.00353
O24 -0.00788 0.00744 0.01145
O25 -0.00691 -0.00210 -0.00609
O26 -0.01100 -0.01053 0.01454
O27 -0.00608 -0.03744 -0.10327
Rb1 -0.00100 0.00012 -0.00102
Rb2 -0.00079 -0.00029 -0.00234
Rb3 -0.00002 -0.00021 0.00178
Ag1 -0.00118 -0.00153 0.00083
Ag2 -0.00076 0.00210 -0.00173
Sb1 0.00234 -0.00984 0.00014
Sb2 0.00010 0.00173 -0.00422
Sb3 0.00160 -0.00006 -0.00465
Sb4 0.00772 -0.01360 0.00216
Sb5 -0.00204 -0.00599 0.03010
Sb6 0.00904 -0.00060 -0.00238
Sb7 0.00262 -0.00217 -0.00525
Sb8 0.01302 0.00070 -0.00482
Sb9 0.01033 0.01743 0.02058
Tl1 -0.00426 0.00211 -0.00168
Tl2 0.00081 -0.00002 0.00154

O27 moved by -0.00125 -0.00424 -0.01433; energy -122169.917729
Li1 0.00093 -0.00096 0.00115
Li2 -0.00664 -0.00811 -0.03615
O1 -0.00540 -0.01074 -0.00160
O2 0.00108 -0.00472 0.00906
O3 0.00401 -0.00499 -0.00734
O4 0.00126 -0.00068 -0.00134
O5 0.00109 -0.00067 0.00058
O6 0.00033 0.00049 -0.00141
O7 -0.00014 -0.00040 -0.00286
O8 -0.00033 0.00069 -0.00316
O9 0.00259 0.00093 -0.00077
O10 0.00110 -0.00182 -0.00041
O11 0.00113 -0.00176 -0.00214
O12 -0.00029 -0.00252 0.00213
O13 0.00272 -0.00255 0.00964
O14 -0.00729 -0.02192 -0.00418
O15 0.00046 -0.00094 0.00267
O16 0.00477 0.00572 -0.00663
O17 0.00657 0.00400 0.00595
O18 -0.00098 0.00164 -0.00110
O19 0.00074 -0.00061 -0.00321
O20 -0.00035 -0.00092 -0.00197
O21 0.00033 -0.00036 -0.00319
O22 0.00145 -0.00048 -0.00225
O23 0.00194 -0.00119 -0.00398
O24 0.00655 -0.00720 -0.01027
O25 0.00665 0.00262 0.00677
O26 0.01153 0.01043 -0.01325
O27 0.00445 0.03442 0.09655
Rb1 0.00084 -0.00050 0.00057
Rb2 0.00095 0.00023 0.00353
Rb3 -0.00021 0.00004 -0.00158
Ag1 0.00096 0.00169 -0.00104
Ag2 0.00067 -0.00144 0.00163
Sb1 -0.00436 0.01054 -0.00275
Sb2 -0.00239 -0.00119 0.00237
Sb3 -0.00258 0.00058 0.00556
Sb4 -0.00556 0.01320 -0.00179
Sb5 0.00321 0.00479 -0.02806
Sb6 -0.00734 0.00022 0.00367
Sb7 -0.00260 0.00261 0.00552
Sb8 -0.01472 -0.00049 0.00563
Sb9 -0.01054 -0.01549 -0.02165
Tl1 0.00481 -0.00222 0.00327
Tl2 -0.00143 0.00007 -0.00216

Rb1 moved by 0.01500 0.00000 0.00000; energy -122169.918070
Li1 0.00059 0.00089 -0.00030
Li2 0.00032 0.00069 -0.00047
O1 0.00066 0.00034 -0.00046
O2 0.00143 -0.00018 -0.00142
O3 0.00040 0.00035 -0.00016
O4 0.00161 -0.00100 -0.00124
O5 0.00034 -0.00038 -0.00018
O6 -0.00058 -0.00029 -0.00019
O7 0.00691 0.00633 0.00537
O8 -0.00299 0.00030 -0.00049
O9 -0.00284 0.00078 0.00024
O10 -0.00418 0.00020 -0.00035
O11 0.00713 0.00107 -0.00348
O12 -0.00381 0.00136 -0.00381
O13 -0.00176 0.00036 -0.00035
O14 0.00125 0.00068 -0.00047
O15 0.00140 0.00083 -0.00093
O16 0.00035 -0.00044 -0.00025
O17 0.00082 -0.00089 -0.00119
O18 0.00026 0.00077 -0.00124
O19 0.00089 -0.00029 -0.00006
O20 -0.00014 0.00018 -0.00082
O21 -0.00350 0.00094 -0.00212
O22 -0.00020 0.00202 -0.00035
O23 -0.00095 0.00072 0.00003
O24 -0.00331 -0.00003 0.00044
O25 -0.00205 0.00145 0.00019
O26 0.00241 -0.00261 0.00042
O27 -0.00046 -0.00130 -0.00135
Rb1 -0.05682 -0.00828 -0.01389
Rb2 0.00086 0.00210 -0.00121
Rb3 0.00008 -0.00278 -0.00384
Ag1 0.00043 -0.00012 0.00037
Ag2 0.00006 -0.00012 -0.00063
Sb1 -0.00227 0.00034 0.00008
Sb2 0.00050 0.00294 0.00470
Sb3 0.02483 0.00103 0.00328
Sb4 0.02418 0.00519 0.00749
Sb5 0.00089 0.00115 0.00498
Sb6 -0.00091 -0.00043 0.00255
Sb7 0.00126 -0.00534 0.00499
Sb8 0.00477 -0.00424 -0.00102
Sb9 -0.00053 -0.00595 0.00733
Tl1 0.00112 -0.00026 0.00139
Tl2 0.00157 0.00192 -0.00162

Rb1 moved by -0.01500 0.00000 0.00000; energy -122169.918069
Li1 -0.00039 -0.00186 0.00007
Li2 0.00060 -0.00085 -0.00046
O1 -0.00013 -0.00004 0.00127
O2 -0.00179 0.00041 0.00144
O3 -0.00069 -0.00002 0.00033
O4 -0.00072 0.00081 0.00080
O5 -0.00028 0.00013 0.00012
O6 0.00022 0.00123 0.00090
O7 -0.00633 -0.00682 -0.00568
O8 0.00296 -0.00056 0.00018
O9 0.00375 -0.00030 -0.00043
O10 0.00456 -0.00081 0.00007
O11 -0.00856 -0.00116 0.00469
O12 0.00392 -0.00172 0.00290
O13 0.00218 0.00012 0.00085
O14 -0.00192 -0.00058 0.00134
O15 -0.00063 -0.00029 0.00152
O16 -0.00037 0.00014 -0.00001
O17 -0.00165 0.00057 0.00035
O18 0.00007 -0.00044 0.00158
O19 -0.00139 0.00065 -0.00036
O20 0.00003 -0.00009 0.00014
O21 0.00372 -0.00117 0.00143
O22 0.00106 -0.00206 -0.00001
O23 0.00215 -0.00158 -0.00048
O24 0.00214 0.00016 0.00049
O25 0.00172 -0.00102 0.00059
O26 -0.00186 0.00279 0.00055
O27 0.00006 -0.00059 0.00032
Rb1 0.05734 0.00767 0.01311
Rb2 -0.00067 -0.00218 0.00244
Rb3 -0.00034 0.00260 0.00401
Ag1 -0.00065 0.00026 -0.00057
Ag2 -0.00014 0.00078 0.00054
Sb1 0.00024 0.00031 -0.00255
Sb2 -0.00280 -0.00238 -0.00651
Sb3 -0.02562 -0.00042 -0.00219
Sb4 -0.02229 -0.00574 -0.00750
Sb5 0.00070 -0.00158 -0.00367
Sb6 0.00264 0.00011 -0.00123
Sb7 -0.00135 0.00577 -0.00469
Sb8 -0.00652 0.00441 0.00174
Sb9 -0.00016 0.00698 -0.00862
Tl1 -0.00060 0.00017 0.00022
Tl2 -0.00221 -0.00182 0.00095

Rb1 moved by 0.00423 0.01439 0.00000; energy -122169.918133
Li1 0.00190 0.00307 -0.00002
Li2 0.00135 0.00361 -0.00083
O1 0.00085 0.00007 0.00097
O2 -0.00003 0.00208 -0.00016
O3 -0.00079 -0.00123 0.00139
O4 0.00057 -0.00124 -0.00174
O5 -0.00018 0.00031 0.00020
O6 -0.00129 -0.00281 0.00118
O7 0.00746 0.00873 0.00631
O8 -0.00192 0.00020 -0.00107
O9 -0.00029 -0.00089 0.00016
O10 -0.00154 0.00164 0.00013
O11 0.00209 0.00217 -0.00073
O12 0.00086 0.00357 -0.00127
O13 -0.00117 0.00094 -0.00097
O14 -0.00009 0.00344 0.00000
O15 0.00128 0.00260 -0.00150
O16 -0.00040 0.00035 0.00025
O17 -0.00020 -0.00113 -0.00136
O18 0.00104 0.00221 -0.00097
O19 0.00012 0.00372 -0.00471
O20 0.00086 -0.00076 0.00086
O21 0.00067 0.00190 -0.00031
O22 0.00374 -0.00275 0.00073
O23 0.00221 -0.00250 0.00017
O24 -0.00176 -0.00252 0.00072
O25 0.00146 -0.00167 0.00098
O26 -0.00035 0.00681 0.00091
O27 -0.00160 -0.00419 0.00062
Rb1 -0.02379 -0.04352 0.00183
Rb2 0.00217 0.00258 -0.00142
Rb3 -0.00277 0.00067 0.00391
Ag1 -0.00022 0.00001 0.00004
Ag2 -0.00034 0.00033 0.00049
Sb1 -0.00136 -0.00073 -0.00286
Sb2 0.00130 0.00326 0.00476
Sb3 0.01123 -0.00579 0.00135
Sb4 0.01439 -0.00304 0.00464
Sb5 0.00248 0.00257 0.00558
Sb6 0.00033 -0.00114 -0.00277
Sb7 -0.00590 0.00525 -0.00651
Sb8 -0.00756 0.00919 0.00201
Sb9 -0.00667 0.00319 -0.01031
Tl1 0.00030 -0.00015 0.00071
Tl2 0.00154 0.00158 -0.00139

Rb1 moved by -0.00423 -0.01439 0.00000; energy -122169.918142
Li1 -0.00165 -0.00406 -0.00019
Li2 -0.00047 -0.00374 -0.00013
O1 -0.00031 0.00023 -0.00016
O2 -0.00032 -0.00183 0.00008
O3 0.00050 0.00156 -0.00121
O4 0.00032 0.00104 0.00129
O5 0.00023 -0.00056 -0.00026
O6 0.00091 0.00377 -0.00048
O7 -0.00671 -0.00924 -0.00651
O8 0.00187 -0.00044 0.00079
O9 0.00120 0.00144 -0.00035
O10 0.00154 -0.00220 -0.00032
O11 -0.00249 -0.00218 0.00166
O12 -0.00071 -0.00389 0.00030
O13 0.00160 -0.00048 0.00146
O14 -0.00069 -0.00353 0.00072
O15 -0.00050 -0.00205 0.00209
O16 0.00038 -0.00065 -0.00050
O17 -0.00064 0.00082 0.00052
O18 -0.00072 -0.00189 0.00131
O19 -0.00058 -0.00342 0.00453
O20 -0.00098 0.00084 -0.00154
O21 -0.00044 -0.00218 -0.00032
O22 -0.00292 0.00266 -0.00109
O23 -0.00102 0.00165 -0.00063
O24 0.00059 0.00259 0.00022
O25 -0.00177 0.00211 -0.00019
O26 0.00070 -0.00625 0.00002
O27 0.00120 0.00229 -0.00163
Rb1 0.02366 0.04259 -0.00251
Rb2 -0.00202 -0.00265 0.00266
Rb3 0.00256 -0.00080 -0.00373
Ag1 -0.00001 0.00014 -0.00024
Ag2 0.00026 0.00032 -0.00059
Sb1 -0.00068 0.00138 0.00039
Sb2 -0.00356 -0.00274 -0.00656
Sb3 -0.01217 0.00624 -0.00047
Sb4 -0.01233 0.00279 -0.00440
Sb5 -0.00090 -0.00300 -0.00431
Sb6 0.00141 0.00082 0.00411
Sb7 0.00595 -0.00476 0.00685
Sb8 0.00579 -0.00904 -0.00130
Sb9 0.00582 -0.00226 0.00898
Tl1 0.00022 0.00006 0.00088
Tl2 -0.00215 -0.00151 0.00075

Rb1 moved by 0.00125 0.00424 0.01433; energy -122169.918125
Li1 0.00092 0.00099 -0.00129
Li2 0.00087 0.00100 -0.00137
O1 -0.00094 0.00057 -0.00232
O2 -0.00056 -0.00015 0.00202
O3 0.00081 0.00177 -0.00236
O4 0.00065 -0.00144 -0.00359
O5 0.00041 -0.00069 -0.00296
O6 -0.00081 0.00066 -0.00011
O7 0.00750 0.00840 0.00878
O8 -0.00165 -0.00014 -0.00161
O9 -0.00106 -0.00077 0.00181
O10 -0.00049 0.00120 0.00382
O11 -0.00300 0.00122 0.00493
O12 -0.00339 0.00135 -0.00100
O13 -0.00091 0.00013 -0.00169
O14 -0.00031 0.00250 0.00245
O15 -0.00040 0.00005 -0.00353
O16 0.00029 -0.00075 -0.00383
O17 -0.00037 -0.00114 -0.00335
O18 -0.00080 0.00014 -0.00273
O19 -0.00036 -0.00388 0.01107
O20 -0.00118 0.00088 -0.00308
O21 -0.00256 0.00083 -0.00041
O22 0.00045 0.00032 0.00354
O23 0.00091 -0.00068 0.00132
O24 -0.00169 -0.00084 0.00206
O25 0.00020 0.00025 0.00155
O26 -0.00065 0.00241 0.00380
O27 -0.00075 -0.00068 -0.00134
Rb1 -0.02029 -0.00684 -0.04803
Rb2 -0.00115 -0.00099 0.00053
Rb3 -0.00481 0.00495 0.00622
Ag1 0.00043 -0.00031 0.00125
Ag2 -0.00054 0.00105 0.00116
Sb1 -0.00201 -0.00064 0.00858
Sb2 0.00187 0.00451 0.00712
Sb3 0.00995 -0.00116 -0.00489
Sb4 0.01371 0.00138 -0.00342
Sb5 0.00258 0.00367 0.00840
Sb6 -0.00022 -0.00176 0.01110
Sb7 0.00490 -0.00744 -0.00038
Sb8 0.00024 0.00176 -0.00346
Sb9 0.00486 -0.00983 0.00290
Tl1 0.00117 -0.00060 0.00245
Tl2 -0.00185 -0.00123 -0.00013

Rb1 moved by -0.00125 -0.00424 -0.01433; energy -122169.918135
Li1 -0.00071 -0.00198 0.00105
Li2 0.00004 -0.00117 0.00044
O1 0.00150 -0.00027 0.00313
O2 0.00023 0.00053 -0.00237
O3 -0.00111 -0.00144 0.00254
O4 0.00024 0.00124 0.00315
O5 -0.00038 0.00044 0.00291
O6 0.00044 0.00030 0.00084
O7 -0.00667 -0.00881 -0.00906
O8 0.00160 -0.00010 0.00135
O9 0.00196 0.00131 -0.00200
O10 0.00045 -0.00176 -0.00402
O11 0.00269 -0.00127 -0.00405
O12 0.00356 -0.00169 0.00000
O13 0.00135 0.00033 0.00217
O14 -0.00045 -0.00255 -0.00170
O15 0.00120 0.00051 0.00417
O16 -0.00030 0.00045 0.00356
O17 -0.00046 0.00085 0.00250
O18 0.00109 0.00018 0.00306
O19 -0.00007 0.00382 -0.01080
O20 0.00106 -0.00078 0.00240
O21 0.00276 -0.00109 -0.00022
O22 0.00035 -0.00032 -0.00388
O23 0.00028 -0.00018 -0.00175
O24 0.00051 0.00092 -0.00113
O25 -0.00054 0.00019 -0.00080
O26 0.00125 -0.00237 -0.00284
O27 0.00036 -0.00121 0.00029
Rb1 0.01953 0.00662 0.04725
Rb2 0.00132 0.00094 0.00065
Rb3 0.00473 -0.00526 -0.00617
Ag1 -0.00065 0.00046 -0.00145
Ag2 0.00044 -0.00038 -0.00126
Sb1 -0.00001 0.00136 -0.01113
Sb2 -0.00408 -0.00391 -0.00896
Sb3 -0.01084 0.00167 0.00569
Sb4 -0.01164 -0.00170 0.00380
Sb5 -0.00106 -0.00416 -0.00707
Sb6 0.00197 0.00137 -0.00968
Sb7 -0.00487 0.00785 0.00061
Sb8 -0.00198 -0.00165 0.00418
Sb9 -0.00571 0.01092 -0.00408
Tl1 -0.00065 0.00051 -0.00085
Tl2 0.00124 0.00130 -0.00048

Rb2 moved by 0.01500 0.00000 0.00000; energy -122169.918079
Li1 0.00271 -0.00317 -0.00230
Li2 -0.00145 0.00028 0.00005
O1 0.00200 -0.00014 0.00050
O2 0.00069 -0.00023 -0.00140
O3 0.00353 0.00104 0.00197
O4 0.00229 -0.00030 0.00045
O5 -0.00091 0.00102 -0.00101
O6 -0.00268 0.00290 0.00030
O7 -0.00175 0.00224 0.00066
O8 -0.00206 0.00214 0.00100
O9 -0.00123 0.00027 -0.00023
O10 -0.00089 0.00087 -0.00122
O11 0.00130 -0.00027 0.00077
O12 0.00030 0.00004 -0.00112
O13 0.00106 0.00020 -0.00092
O14 0.00149 -0.00029 0.00042
O15 0.00066 0.00034 -0.00035
O16 0.00105 -0.00194 -0.00244
O17 -0.00094 -0.00055 -0.00154
O18 -0.00178 -0.00040 -0.00013
O19 0.00628 0.00464 0.00061
O20 -0.00517 0.00152 -0.00060
O21 0.00219 -0.00073 0.00096
O22 -0.00519 0.00119 0.00042
O23 0.00577 0.00310 0.00077
O24 0.00085 0.00049 -0.00079
O25 -0.00071 -0.00020 -0.00015
O26 0.00111 -0.00154 -0.00143
O27 0.00074 -0.00085 -0.00154
Rb1 0.00068 0.00178 -0.00218
Rb2 -0.05587 -0.00138 -0.01951
Rb3 0.00047 -0.00031 0.00033
Ag1 0.00052 0.00004 -0.00006
Ag2 -0.00085 0.00282 -0.00155
Sb1 -0.00501 -0.00419 0.00537
Sb2 0.00160 -0.00790 0.00034
Sb3 0.00330 -0.00935 0.00223
Sb4 -0.00172 -0.00349 0.00606
Sb5 -0.00075 0.00019 0.00316
Sb6 0.01113 0.00696 0.01116
Sb7 0.03010 0.00022 -0.00296
Sb8 0.00723 0.00498 0.00773
Sb9 -0.00188 0.00131 0.00133
Tl1 0.00120 -0.00304 -0.00359
Tl2 0.00055 -0.00031 0.00038

Rb2 moved by -0.01500 0.00000 0.00000; energy -122169.918076
Li1 -0.00251 0.00214 0.00205
Li2 0.00237 -0.00041 -0.00093
O1 -0.00146 0.00045 0.00034
O2 -0.00102 0.00045 0.00140
O3 -0.00370 -0.00067 -0.00163
O4 -0.00139 0.00017 -0.00092
O5 0.00099 -0.00126 0.00095
O6 0.00255 -0.00200 0.00045
O7 0.00203 -0.00310 -0.00134
O8 0.00199 -0.00237 -0.00129
O9 0.00214 0.00029 0.00004
O10 0.00085 -0.00143 0.00105
O11 -0.00164 0.00017 0.00019
O12 -0.00014 -0.00037 0.00017
O13 -0.00064 0.00027 0.00141
O14 -0.00206 0.00048 0.00050
O15 0.00012 0.00022 0.00095
O16 -0.00105 0.00164 0.00218
O17 0.00012 0.00023 0.00069
O18 0.00208 0.00069 0.00047
O19 -0.00598 -0.00396 -0.00087
O20 0.00505 -0.00144 -0.00013
O21 -0.00249 0.00069 -0.00168
O22 0.00597 -0.00115 -0.00073
O23 -0.00522 -0.00430 -0.00133
O24 -0.00214 -0.00044 0.00164
O25 0.00038 0.00065 0.00095
O26 -0.00051 0.00159 0.00242
O27 -0.00114 -0.00105 0.00051
Rb1 -0.00085 -0.00215 0.00170
Rb2 0.05618 0.00107 0.02056
Rb3 -0.00069 0.00014 -0.00015
Ag1 -0.00074 0.00009 -0.00013
Ag2 0.00078 -0.00218 0.00146
Sb1 0.00290 0.00485 -0.00795
Sb2 -0.00395 0.00839 -0.00214
Sb3 -0.00422 0.00994 -0.00138
Sb4 0.00394 0.00313 -0.00578
Sb5 0.00233 -0.00061 -0.00183
Sb6 -0.00935 -0.00715 -0.00961
Sb7 -0.03013 0.00022 0.00324
Sb8 -0.00900 -0.00493 -0.00713
Sb9 0.00107 -0.00032 -0.00260
Tl1 -0.00063 0.00298 0.00525
Tl2 -0.00118 0.00038 -0.00102

Rb2 moved by 0.00423 0.01439 0.00000; energy -122169.918091
Li1 -0.00186 -0.00006 0.00092
Li2 0.00026 -0.00077 0.00229
O1 0.00018 0.00128 0.00258
O2 0.00024 -0.00016 -0.00002
O3 0.00325 0.00407 0.00136
O4 -0.00042 0.01128 -0.00543
O5 0.00168 -0.00031 0.00126
O6 0.00140 0.00336 -0.00001
O7 0.00179 -0.00284 -0.00091
O8 0.00150 -0.00217 -0.00091
O9 0.00000 -0.00192 -0.00018
O10 0.00163 -0.00047 0.00121
O11 -0.00074 0.01088 -0.00586
O12 -0.00068 -0.00221 0.00094
O13 0.00047 -0.00011 0.00010
O14 0.00001 0.00121 0.00220
O15 -0.00067 -0.00186 0.00162
O16 -0.00037 -0.00216 -0.00326
O17 -0.00075 0.00019 -0.00055
O18 -0.00024 -0.00236 0.00058
O19 0.00591 0.00562 -0.00057
O20 -0.00193 0.00240 -0.00097
O21 -0.00003 0.00363 -0.00139
O22 -0.00146 0.00194 -0.00079
O23 0.00644 0.00502 -0.00031
O24 0.00163 0.00412 0.00029
O25 -0.00072 0.00053 -0.00011
O26 -0.00081 -0.00149 -0.00262
O27 0.00036 0.00014 -0.00140
Rb1 0.00220 0.00237 -0.00254
Rb2 -0.01684 -0.05157 0.01363
Rb3 -0.00008 -0.00006 -0.00003
Ag1 0.00003 0.00014 -0.00051
Ag2 0.00234 0.00536 -0.00144
Sb1 -0.00427 -0.00089 -0.01097
Sb2 -0.00850 0.00780 -0.00258
Sb3 -0.00926 0.00849 -0.00074
Sb4 -0.00169 -0.00228 -0.00710
Sb5 0.00111 0.00058 0.00178
Sb6 0.00803 0.00075 0.00945
Sb7 0.00878 -0.00988 -0.00044
Sb8 0.00513 0.00120 0.00786
Sb9 -0.00011 0.00095 0.00016
Tl1 -0.00260 0.00013 0.00381
Tl2 -0.00030 0.00013 -0.00042

Rb2 moved by -0.00423 -0.01439 0.00000; energy -122169.918090
Li1 0.00206 -0.00091 -0.00114
Li2 0.00066 0.00065 -0.00320
O1 0.00036 -0.00099 -0.00176
O2 -0.00058 0.00039 0.00004
O3 -0.00355 -0.00376 -0.00119
O4 0.00150 -0.01215 0.00547
O5 -0.00164 0.00006 -0.00132
O6 -0.00176 -0.00246 0.00074
O7 -0.00155 0.00201 0.00023
O8 -0.00152 0.00192 0.00061
O9 0.00091 0.00245 -0.00001
O10 -0.00164 -0.00008 -0.00138
O11 0.00024 -0.01037 0.00628
O12 0.00085 0.00188 -0.00189
O13 -0.00004 0.00057 0.00037
O14 -0.00058 -0.00101 -0.00127
O15 0.00145 0.00242 -0.00103
O16 0.00035 0.00187 0.00297
O17 -0.00009 -0.00048 -0.00030
O18 0.00055 0.00269 -0.00025
O19 -0.00595 -0.00515 0.00026
O20 0.00181 -0.00231 0.00028
O21 0.00024 -0.00387 0.00073
O22 0.00228 -0.00194 0.00044
O23 -0.00572 -0.00609 -0.00021
O24 -0.00282 -0.00405 0.00064
O25 0.00041 -0.00010 0.00089
O26 0.00144 0.00153 0.00365
O27 -0.00075 -0.00204 0.00037
Rb1 -0.00233 -0.00275 0.00203
Rb2 0.01705 0.05174 -0.01243
Rb3 -0.00014 -0.00011 0.00022
Ag1 -0.00026 0.00001 0.00032
Ag2 -0.00246 -0.00475 0.00137
Sb1 0.00227 0.00162 0.00847
Sb2 0.00626 -0.00727 0.00079
Sb3 0.00822 -0.00798 0.00159
Sb4 0.00384 0.00188 0.00736
Sb5 0.00048 -0.00101 -0.00043
Sb6 -0.00622 -0.00114 -0.00802
Sb7 -0.00877 0.01036 0.00071
Sb8 -0.00695 -0.00101 -0.00719
Sb9 -0.00070 0.00005 -0.00145
Tl1 0.00311 -0.00027 -0.00220
Tl2 -0.00033 -0.00005 -0.00021

Rb2 moved by 0.00125 0.00424 0.01433; energy -122169.918172
Li1 -0.00216 0.00116 -0.00036
Li2 0.00057 0.00233 0.00647
O1 0.00164 0.00013 -0.00413
O2 -0.00006 -0.00006 -0.00301
O3 0.00629 -0.00001 0.01001
O4 0.00095 -0.00174 0.00251
O5 -0.00134 0.00107 -0.00031
O6 -0.00201 0.00133 0.00298
O7 0.00038 -0.00042 0.00178
O8 -0.00009 0.00006 0.00199
O9 -0.00043 0.00025 -0.00024
O10 -0.00141 0.00114 -0.00092
O11 0.00021 -0.00268 0.00407
O12 0.00039 0.00111 -0.00258
O13 -0.00005 0.00016 -0.00305
O14 0.00009 0.00061 -0.00520
O15 0.00083 0.00132 -0.00149
O16 -0.00032 -0.00259 -0.00326
O17 -0.00088 -0.00095 -0.00299
O18 0.00004 -0.00032 0.00100
O19 0.00011 0.00177 0.00303
O20 -0.00161 0.00081 0.00096
O21 -0.00292 0.00084 0.00181
O22 -0.00036 0.00029 0.00098
O23 0.00176 0.00074 0.00284
O24 0.00056 0.00017 0.00261
O25 -0.00099 -0.00058 -0.00242
O26 -0.00102 -0.00230 -0.00303
O27 -0.00017 -0.00162 -0.00340
Rb1 -0.00116 -0.00096 -0.00035
Rb2 -0.02417 0.00332 -0.04496
Rb3 0.00007 -0.00010 0.00133
Ag1 -0.00022 -0.00069 0.00040
Ag2 -0.00097 0.00154 -0.00157
Sb1 0.00075 -0.00987 0.01118
Sb2 0.00129 -0.00120 -0.00497
Sb3 0.00223 -0.00345 -0.00329
Sb4 0.00288 -0.00809 0.01134
Sb5 -0.00017 0.00156 0.00853
Sb6 0.01217 0.00603 0.00561
Sb7 0.00713 -0.00229 -0.00694
Sb8 0.00820 0.00615 0.00449
Sb9 -0.00147 0.00189 0.00717
Tl1 -0.00525 0.00465 0.00442
Tl2 0.00068 -0.00049 0.00092

Rb2 moved by -0.00125 -0.00424 -0.01433; energy -122169.918157
Li1 0.00237 -0.00215 0.00015
Li2 0.00035 -0.00253 -0.00752
O1 -0.00106 0.00018 0.00492
O2 -0.00029 0.00029 0.00301
O3 -0.00606 0.00031 -0.00906
O4 -0.00006 0.00158 -0.00297
O5 0.00138 -0.00130 0.00027
O6 0.00165 -0.00038 -0.00224
O7 -0.00013 -0.00043 -0.00246
O8 0.00004 -0.00030 -0.00226
O9 0.00135 0.00029 0.00004
O10 0.00140 -0.00171 0.00072
O11 -0.00054 0.00268 -0.00317
O12 -0.00021 -0.00143 0.00163
O13 0.00049 0.00030 0.00354
O14 -0.00066 -0.00044 0.00618
O15 -0.00006 -0.00077 0.00209
O16 0.00030 0.00226 0.00299
O17 0.00003 0.00065 0.00214
O18 0.00026 0.00064 -0.00065
O19 -0.00063 -0.00145 -0.00339
O20 0.00147 -0.00071 -0.00162
O21 0.00318 -0.00112 -0.00246
O22 0.00117 -0.00029 -0.00136
O23 -0.00058 -0.00160 -0.00329
O24 -0.00204 -0.00009 -0.00213
O25 0.00068 0.00101 0.00320
O26 0.00167 0.00238 0.00404
O27 -0.00021 -0.00028 0.00238
Rb1 0.00100 0.00057 -0.00009
Rb2 0.02415 -0.00344 0.04574
Rb3 -0.00030 -0.00006 -0.00114
Ag1 -0.00001 0.00083 -0.00060
Ag2 0.00089 -0.00086 0.00146
Sb1 -0.00272 0.01036 -0.01358
Sb2 -0.00359 0.00179 0.00308
Sb3 -0.00319 0.00393 0.00423
Sb4 -0.00079 0.00784 -0.01117
Sb5 0.00176 -0.00197 -0.00722
Sb6 -0.01024 -0.00628 -0.00421
Sb7 -0.00711 0.00273 0.00721
Sb8 -0.01010 -0.00604 -0.00377
Sb9 0.00065 -0.00090 -0.00841
Tl1 0.00563 -0.00462 -0.00273
Tl2 -0.00130 0.00056 -0.00155

Rb3 moved by 0.01500 0.00000 0.00000; energy -122169.918075
Li1 -0.00022 -0.00010 -0.00039
Li2 0.00217 0.00024 -0.00098
O1 -0.00180 0.00191 0.00048
O2 -0.00072 0.00312 0.00031
O3 -0.00077 -0.00042 -0.00052
O4 0.00090 0.00017 -0.00172
O5 0.00264 0.00036 -0.00181
O6 0.00017 0.00060 -0.00004
O7 0.00116 -0.00090 -0.00142
O8 0.00054 -0.00054 -0.00038
O9 0.00052 0.00003 -0.00063
O10 0.00169 0.00021 0.00114
O11 -0.00214 0.00019 0.00026
O12 -0.00184 -0.00043 -0.00021
O13 0.00257 0.00125 -0.00097
O14 -0.00755 0.00166 0.00121
O15 0.00601 -0.00038 0.00338
O16 -0.00255 -0.00002 -0.00143
O17 0.00531 0.00286 0.00202
O18 0.00183 0.00059 -0.00214
O19 0.00014 -0.00035 -0.00041
O20 0.00128 -0.00053 -0.00118
O21 0.00082 0.00024 -0.00087
O22 0.00250 -0.00006 -0.00130
O23 0.00091 -0.00043 -0.00078
O24 -0.00437 0.00079 -0.00192
O25 0.00176 -0.00252 0.00106
O26 -0.00112 0.00129 0.00061
O27 -0.00323 -0.00060 -0.00024
Rb1 0.00015 -0.00302 -0.00439
Rb2 0.00067 -0.00017 0.00079
Rb3 -0.05625 -0.00197 -0.01520
Ag1 0.00070 0.00193 -0.00146
Ag2 0.00055 0.00010 0.00032
Sb1 -0.00089 -0.00879 0.00565
Sb2 -0.00322 -0.00039 0.00117
Sb3 0.00016 0.00199 0.00395
Sb4 0.02219 0.00397 0.00633
Sb5 0.02843 0.00357 0.00488
Sb6 0.00174 0.00267 0.00636
Sb7 -0.00151 0.00017 0.00142
Sb8 -0.00146 -0.00539 0.00694
Sb9 0.00437 -0.00399 -0.00233
Tl1 0.00000 -0.00250 -0.00331
Tl2 -0.00221 0.00359 -0.00229

Rb3 moved by -0.01500 0.00000 0.00000; energy -122169.918076
Li1 0.00043 -0.00089 0.00016
Li2 -0.00126 -0.00041 0.00006
O1 0.00235 -0.00162 0.00034
O2 0.00033 -0.00288 -0.00030
O3 0.00047 0.00076 0.00070
O4 -0.00002 -0.00036 0.00130
O5 -0.00262 -0.00063 0.00179
O6 -0.00054 0.00035 0.00076
O7 -0.00090 0.00005 0.00074
O8 -0.00059 0.00030 0.00009
O9 0.00040 0.00050 0.00043
O10 -0.00161 -0.00068 -0.00120
O11 0.00184 -0.00025 0.00063
O12 0.00200 0.00004 -0.00074
O13 -0.00141 -0.00075 0.00132
O14 0.00686 -0.00146 -0.00024
O15 -0.00581 0.00114 -0.00312
O16 0.00254 -0.00027 0.00120
O17 -0.00641 -0.00345 -0.00309
O18 -0.00154 -0.00029 0.00249
O19 -0.00065 0.00068 0.00005
O20 -0.00141 0.00063 0.00049
O21 -0.00058 -0.00049 0.00022
O22 -0.00168 0.00006 0.00097
O23 0.00031 -0.00043 0.00033
O24 0.00322 -0.00069 0.00280
O25 -0.00201 0.00280 -0.00026
O26 0.00176 -0.00123 0.00038
O27 0.00285 -0.00124 -0.00079
Rb1 -0.00027 0.00265 0.00395
Rb2 -0.00050 0.00011 0.00042
Rb3 0.05633 0.00182 0.01599
Ag1 -0.00092 -0.00177 0.00123
Ag2 -0.00064 0.00056 -0.00043
Sb1 -0.00106 0.00949 -0.00821
Sb2 0.00094 0.00093 -0.00298
Sb3 -0.00115 -0.00144 -0.00305
Sb4 -0.01983 -0.00416 -0.00585
Sb5 -0.02720 -0.00410 -0.00379
Sb6 0.00002 -0.00301 -0.00502
Sb7 0.00151 0.00027 -0.00120
Sb8 -0.00041 0.00553 -0.00622
Sb9 -0.00520 0.00498 0.00109
Tl1 0.00048 0.00239 0.00487
Tl2 0.00159 -0.00352 0.00166

Rb3 moved by 0.00423 0.01439 0.00000; energy -122169.918128
Li1 0.00037 0.00033 -0.00083
Li2 0.00102 0.00014 -0.00076
O1 0.00140 -0.00083 0.00082
O2 0.00199 -0.00244 0.00065
O3 -0.00102 -0.00223 0.00060
O4 0.00144 0.00000 0.00059
O5 0.00077 0.00349 -0.00272
O6 -0.00082 -0.00074 0.00153
O7 -0.00008 -0.00103 -0.00152
O8 -0.00033 0.00069 -0.00014
O9 -0.00068 -0.00219 0.00056
O10 0.00159 0.00244 0.00329
O11 -0.00113 0.00017 -0.00028
O12 -0.00036 -0.00195 -0.00015
O13 0.00109 0.00219 -0.00061
O14 -0.00271 0.00287 0.00022
O15 0.00125 0.00424 -0.00056
O16 -0.00121 0.00117 -0.00088
O17 0.00634 0.00653 0.00395
O18 0.00128 0.00285 -0.00192
O19 -0.00053 0.00038 -0.00021
O20 0.00023 -0.00096 -0.00108
O21 0.00045 0.00104 -0.00152
O22 0.00132 0.00152 0.00100
O23 0.00122 -0.00094 0.00037
O24 0.00002 0.00231 0.00027
O25 -0.00368 0.00639 -0.00048
O26 0.00199 -0.00130 0.00099
O27 -0.00048 -0.00180 -0.00033
Rb1 -0.00261 0.00048 0.00350
Rb2 0.00003 0.00002 0.00063
Rb3 -0.01779 -0.04591 -0.00208
Ag1 0.00159 0.00176 -0.00123
Ag2 -0.00016 0.00010 -0.00008
Sb1 -0.00854 0.00627 -0.00864
Sb2 -0.00189 -0.00230 -0.00401
Sb3 0.00070 0.00231 0.00427
Sb4 0.01208 -0.00287 0.00406
Sb5 0.01258 -0.00642 0.00275
Sb6 0.00327 0.00280 0.00635
Sb7 -0.00005 -0.00012 -0.00164
Sb8 -0.00601 0.00349 -0.00726
Sb9 -0.00562 0.00731 0.00025
Tl1 -0.00211 0.00033 0.00428
Tl2 0.00380 0.01042 -0.00203

Rb3 moved by -0.00423 -0.01439 0.00000; energy -122169.918128
Li1 -0.00017 -0.00132 0.00062
Li2 -0.00011 -0.00028 -0.00017
O1 -0.00085 0.00113 0.00001
O2 -0.00235 0.00274 -0.00064
O3 0.00073 0.00255 -0.00042
O4 -0.00055 -0.00019 -0.00103
O5 -0.00072 -0.00361 0.00242
O6 0.00045 0.00169 -0.00082
O7 0.00034 0.00018 0.00083
O8 0.00027 -0.00094 -0.00014
O9 0.00159 0.00274 -0.00077
O10 -0.00142 -0.00280 -0.00318
O11 0.00081 -0.00021 0.00118
O12 0.00051 0.00163 -0.00080
O13 -0.00057 -0.00174 0.00107
O14 0.00211 -0.00270 0.00074
O15 -0.00046 -0.00368 0.00116
O16 0.00121 -0.00148 0.00063
O17 -0.00769 -0.00729 -0.00519
O18 -0.00098 -0.00256 0.00226
O19 0.00003 -0.00005 -0.00015
O20 -0.00036 0.00105 0.00041
O21 -0.00022 -0.00129 0.00087
O22 -0.00051 -0.00154 -0.00130
O23 -0.00002 0.00008 -0.00082
O24 -0.00120 -0.00225 0.00068
O25 0.00365 -0.00646 0.00135
O26 -0.00137 0.00135 0.00000
O27 0.00009 -0.00011 -0.00069
Rb1 0.00243 -0.00090 -0.00396
Rb2 0.00014 -0.00008 0.00058
Rb3 0.01755 0.04637 0.00249
Ag1 -0.00179 -0.00162 0.00102
Ag2 0.00008 0.00056 -0.00001
Sb1 0.00643 -0.00568 0.00606
Sb2 -0.00041 0.00284 0.00220
Sb3 -0.00167 -0.00179 -0.00336
Sb4 -0.00986 0.00242 -0.00380
Sb5 -0.01102 0.00613 -0.00144
Sb6 -0.00156 -0.00311 -0.00503
Sb7 0.00006 0.00056 0.00188
Sb8 0.00429 -0.00329 0.00806
Sb9 0.00483 -0.00633 -0.00150
Tl1 0.00265 -0.00038 -0.00270
Tl2 -0.00440 -0.01034 0.00141

Rb3 moved by 0.00125 0.00424 0.01433; energy -122169.918162
Li1 -0.00050 -0.00142 0.00064
Li2 0.00075 -0.00061 -0.00120
O1 0.00007 0.00021 0.00227
O2 -0.00016 0.00041 0.00332
O3 -0.00063 0.00017 -0.00031
O4 -0.00057 0.00051 -0.00207
O5 0.00006 -0.00173 0.00444
O6 0.00070 0.00202 -0.00222
O7 0.00024 -0.00133 -0.00385
O8 0.00051 -0.00029 -0.00296
O9 0.00045 0.00067 -0.00053
O10 0.00143 0.00231 0.00506
O11 -0.00099 -0.00044 -0.00140
O12 -0.00071 -0.00111 0.00121
O13 -0.00226 0.00094 0.00467
O14 0.00004 0.00086 0.00438
O15 0.00217 0.00013 0.00428
O16 -0.00108 0.00020 -0.00093
O17 0.00444 0.00434 0.00499
O18 -0.00039 -0.00068 -0.00504
O19 -0.00005 -0.00090 -0.00383
O20 0.00002 -0.00095 -0.00246
O21 -0.00044 -0.00028 -0.00359
O22 -0.00068 0.00112 -0.00070
O23 -0.00040 0.00043 -0.00310
O24 -0.00354 0.00170 -0.00048
O25 -0.00155 0.00282 0.00298
O26 0.00036 0.00004 0.00141
O27 -0.00130 -0.00181 0.00148
Rb1 -0.00464 0.00498 0.00601
Rb2 0.00030 -0.00021 0.00188
Rb3 -0.02015 -0.01170 -0.04176
Ag1 -0.00138 -0.00028 -0.00054
Ag2 0.00048 -0.00036 0.00082
Sb1 0.00324 -0.00813 -0.00140
Sb2 -0.00241 -0.00359 0.00967
Sb3 0.00031 0.00354 0.00850
Sb4 0.01296 0.00171 -0.00268
Sb5 0.01227 -0.00059 -0.00530
Sb6 0.00461 0.00556 0.00703
Sb7 -0.00093 0.00064 0.00921
Sb8 0.00357 -0.00966 0.00370
Sb9 0.00097 0.00147 -0.00474
Tl1 -0.00451 0.00487 0.00664
Tl2 -0.00071 0.00444 -0.00351

Rb3 moved by -0.00125 -0.00424 -0.01433; energy -122169.918161
Li1 0.00070 0.00042 -0.00087
Li2 0.00016 0.00046 0.00026
O1 0.00047 0.00010 -0.00147
O2 -0.00020 -0.00016 -0.00331
O3 0.00035 0.00017 0.00047
O4 0.00147 -0.00072 0.00162
O5 0.00000 0.00168 -0.00476
O6 -0.00107 -0.00106 0.00293
O7 0.00001 0.00047 0.00317
O8 -0.00058 0.00005 0.00268
O9 0.00046 -0.00013 0.00035
O10 -0.00119 -0.00257 -0.00486
O11 0.00067 0.00040 0.00231
O12 0.00086 0.00076 -0.00213
O13 0.00268 -0.00048 -0.00416
O14 -0.00063 -0.00066 -0.00339
O15 -0.00150 0.00049 -0.00375
O16 0.00108 -0.00050 0.00065
O17 -0.00560 -0.00495 -0.00603
O18 0.00069 0.00101 0.00539
O19 -0.00044 0.00124 0.00345
O20 -0.00016 0.00106 0.00176
O21 0.00065 0.00003 0.00293
O22 0.00147 -0.00117 0.00062
O23 0.00159 -0.00128 0.00264
O24 0.00232 -0.00161 0.00144
O25 0.00123 -0.00236 -0.00217
O26 0.00027 0.00001 -0.00039
O27 0.00092 -0.00009 -0.00252
Rb1 0.00434 -0.00523 -0.00633
Rb2 -0.00013 0.00014 -0.00067
Rb3 0.02009 0.01129 0.04173
Ag1 0.00115 0.00041 0.00036
Ag2 -0.00056 0.00102 -0.00092
Sb1 -0.00528 0.00878 -0.00103
Sb2 0.00013 0.00423 -0.01156
Sb3 -0.00123 -0.00297 -0.00759
Sb4 -0.01066 -0.00208 0.00281
Sb5 -0.01071 0.00020 0.00670
Sb6 -0.00297 -0.00596 -0.00564
Sb7 0.00094 -0.00024 -0.00889
Sb8 -0.00528 0.00970 -0.00304
Sb9 -0.00179 -0.00045 0.00348
Tl1 0.00519 -0.00510 -0.00517
Tl2 0.00008 -0.00434 0.00286

Ag1 moved by 0.01500 0.00000 0.00000; energy -122169.918141
Li1 0.00021 -0.00032 0.00083
Li2 0.00056 -0.00009 0.00001
O1 0.01112 0.00789 -0.00182
O2 -0.00660 0.00237 -0.00075
O3 -0.00572 0.00092 0.00125
O4 -0.00645 0.00163 -0.00098
O5 0.00354 0.00441 0.00028
O6 -0.00082 0.00122 -0.00331
O7 -0.00008 -0.00083 -0.00139
O8 0.00157 -0.00255 -0.00230
O9 0.00139 0.00037 -0.00086
O10 0.00139 -0.00081 -0.00099
O11 0.00070 -0.00022 -0.00171
O12 0.00196 0.00170 -0.00387
O13 0.00150 -0.00142 0.00050
O14 -0.00094 0.00068 -0.00002
O15 -0.00506 0.00223 0.00095
O16 -0.00086 0.00096 0.00116
O17 -0.00220 0.00146 0.00096
O18 -0.00094 -0.00200 0.00015
O19 -0.00175 0.00106 -0.00135
O20 0.00101 -0.00102 0.00027
O21 0.00104 0.00064 -0.00145
O22 0.00113 -0.00029 -0.00154
O23 0.00176 -0.00086 -0.00166
O24 -0.00011 0.00024 -0.00044
O25 0.00204 -0.00130 -0.00166
O26 0.00020 -0.00068 -0.00077
O27 -0.00197 -0.00309 -0.00086
Rb1 0.00046 -0.00046 0.00037
Rb2 0.00071 -0.00006 0.00044
Rb3 0.00070 0.00143 -0.00173
Ag1 -0.04745 -0.00103 0.00262
Ag2 0.00205 -0.00329 -0.00634
Sb1 0.03282 -0.00978 -0.01066
Sb2 0.00629 0.00841 0.01390
Sb3 -0.00165 0.00098 0.00381
Sb4 -0.00159 -0.00395 0.00595
Sb5 0.00400 -0.00571 -0.00013
Sb6 0.00683 -0.00482 -0.00117
Sb7 -0.00255 -0.00163 0.00785
Sb8 -0.00260 0.00073 0.00346
Sb9 0.00651 0.00907 0.01491
Tl1 -0.00260 0.00365 -0.00182
Tl2 0.00042 -0.00582 -0.01008

Ag1 moved by -0.01500 0.00000 0.00000; energy -122169.918145
Li1 -0.00001 -0.00068 -0.00108
Li2 0.00035 -0.00006 -0.00095
O1 -0.00919 -0.00672 0.00274
O2 0.00625 -0.00217 0.00070
O3 0.00542 -0.00069 -0.00103
O4 0.00740 -0.00180 0.00061
O5 -0.00487 -0.00508 -0.00051
O6 0.00042 -0.00032 0.00409
O7 0.00033 -0.00001 0.00073
O8 -0.00165 0.00234 0.00207
O9 -0.00047 0.00016 0.00068
O10 -0.00140 0.00026 0.00083
O11 -0.00101 0.00018 0.00262
O12 -0.00171 -0.00194 0.00296
O13 -0.00104 0.00180 0.00007
O14 0.00042 -0.00050 0.00098
O15 0.00592 -0.00156 -0.00039
O16 0.00087 -0.00128 -0.00143
O17 0.00134 -0.00173 -0.00181
O18 0.00129 0.00242 0.00020
O19 0.00120 -0.00071 0.00095
O20 -0.00126 0.00144 -0.00113
O21 -0.00080 -0.00086 0.00079
O22 -0.00035 0.00029 0.00119
O23 -0.00058 0.00000 0.00117
O24 -0.00108 -0.00019 0.00139
O25 -0.00235 0.00172 0.00241
O26 0.00042 0.00072 0.00175
O27 0.00156 0.00111 -0.00017
Rb1 -0.00062 0.00007 -0.00083
Rb2 -0.00055 0.00001 0.00075
Rb3 -0.00092 -0.00162 0.00196
Ag1 0.04719 0.00040 -0.00271
Ag2 -0.00212 0.00381 0.00603
Sb1 -0.03484 0.01049 0.00817
Sb2 -0.00868 -0.00805 -0.01606
Sb3 0.00067 -0.00048 -0.00295
Sb4 0.00369 0.00354 -0.00583
Sb5 -0.00259 0.00526 0.00151
Sb6 -0.00497 0.00448 0.00249
Sb7 0.00263 0.00213 -0.00747
Sb8 0.00085 -0.00057 -0.00270
Sb9 -0.00725 -0.00794 -0.01591
Tl1 0.00310 -0.00374 0.00340
Tl2 -0.00104 0.00606 0.00968

Ag1 moved by 0.00423 0.01439 0.00000; energy -122169.918153
Li1 -0.00004 -0.00049 -0.00030
Li2 0.00047 0.00055 -0.00058
O1 0.00944 0.00827 -0.00088
O2 -0.00336 0.00181 -0.00185
O3 -0.00103 0.00044 0.00045
O4 -0.00235 0.00136 -0.00102
O5 0.00235 0.00462 0.00031
O6 0.00123 0.00331 -0.00025
O7 -0.00015 -0.00026 -0.00019
O8 -0.00018 -0.00191 -0.00160
O9 0.00077 0.00095 -0.00068
O10 -0.00034 0.00141 0.00158
O11 -0.00020 0.00010 0.00033
O12 0.00309 0.00607 -0.00296
O13 0.00303 0.00739 -0.00022
O14 0.00265 -0.00081 0.00270
O15 0.00160 0.00369 -0.00074
O16 0.00144 -0.00215 -0.00127
O17 0.00073 -0.00204 -0.00152
O18 -0.00066 -0.00385 0.00053
O19 0.00201 -0.00149 0.00218
O20 -0.00127 0.00601 -0.00390
O21 -0.00129 -0.00248 0.00143
O22 0.00045 0.00004 0.00035
O23 -0.00009 0.00082 0.00169
O24 -0.00156 -0.00213 0.00259
O25 0.00011 -0.00094 -0.00136
O26 0.00003 -0.00030 0.00030
O27 -0.00197 -0.00668 -0.00060
Rb1 -0.00011 -0.00028 -0.00043
Rb2 0.00024 0.00002 -0.00023
Rb3 0.00188 0.00151 -0.00126
Ag1 -0.01447 -0.04374 -0.00201
Ag2 -0.00280 0.00168 0.00429
Sb1 0.01606 -0.01364 -0.00455
Sb2 0.00331 0.00313 0.00704
Sb3 -0.00008 0.00143 0.00071
Sb4 -0.00201 -0.00697 -0.01261
Sb5 -0.01100 0.01041 0.00246
Sb6 -0.00703 0.00955 0.00262
Sb7 -0.00116 -0.00190 -0.01159
Sb8 0.00034 0.00155 0.00014
Sb9 0.00512 0.00628 0.01359
Tl1 0.00257 0.00743 -0.00018
Tl2 -0.00576 0.00221 0.00747

Ag1 moved by -0.00423 -0.01439 0.00000; energy -122169.918155
Li1 0.00024 -0.00051 0.00007
Li2 0.00045 -0.00071 -0.00035
O1 -0.00769 -0.00752 0.00190
O2 0.00301 -0.00159 0.00186
O3 0.00077 -0.00007 -0.00029
O4 0.00324 -0.00155 0.00056
O5 -0.00277 -0.00487 -0.00049
O6 -0.00159 -0.00235 0.00097
O7 0.00042 -0.00060 -0.00048
O8 0.00013 0.00165 0.00133
O9 0.00015 -0.00041 0.00050
O10 0.00032 -0.00198 -0.00175
O11 -0.00012 -0.00015 0.00058
O12 -0.00291 -0.00640 0.00204
O13 -0.00235 -0.00764 0.00132
O14 -0.00322 0.00099 -0.00175
O15 -0.00082 -0.00316 0.00135
O16 -0.00148 0.00184 0.00101
O17 -0.00156 0.00174 0.00066
O18 0.00099 0.00415 -0.00018
O19 -0.00250 0.00182 -0.00256
O20 0.00077 -0.00534 0.00278
O21 0.00153 0.00222 -0.00205
O22 0.00035 -0.00002 -0.00071
O23 0.00127 -0.00167 -0.00213
O24 0.00037 0.00220 -0.00165
O25 -0.00041 0.00139 0.00214
O26 0.00059 0.00036 0.00069
O27 0.00158 0.00479 -0.00044
Rb1 -0.00005 -0.00010 -0.00003
Rb2 -0.00007 -0.00009 0.00143
Rb3 -0.00213 -0.00168 0.00147
Ag1 0.01353 0.04352 0.00143
Ag2 0.00279 -0.00101 -0.00448
Sb1 -0.01807 0.01425 0.00206
Sb2 -0.00568 -0.00255 -0.00888
Sb3 -0.00089 -0.00089 0.00015
Sb4 0.00420 0.00668 0.01289
Sb5 0.01268 -0.01087 -0.00112
Sb6 0.00872 -0.00983 -0.00125
Sb7 0.00114 0.00233 0.01178
Sb8 -0.00210 -0.00142 0.00059
Sb9 -0.00584 -0.00531 -0.01477
Tl1 -0.00203 -0.00745 0.00175
Tl2 0.00503 -0.00216 -0.00798

Ag1 moved by 0.00125 0.00424 0.01433; energy -122169.918156
Li1 0.00001 -0.00034 0.00070
Li2 0.00077 -0.00036 0.00008
O1 0.00384 0.00491 0.00477
O2 -0.00173 0.00106 0.00121
O3 -0.00263 -0.00016 0.00164
O4 -0.00096 0.00057 0.00059
O5 -0.00094 0.00293 0.00387
O6 -0.00124 0.00063 -0.00188
O7 -0.00010 -0.00104 -0.00210
O8 -0.00042 -0.00234 -0.00277
O9 0.00072 -0.00031 -0.00241
O10 0.00109 -0.00062 -0.00285
O11 0.00042 -0.00041 -0.00318
O12 -0.00043 -0.00091 -0.00298
O13 -0.00147 -0.00140 0.00545
O14 -0.00193 0.00152 -0.00055
O15 -0.00274 0.00024 0.00237
O16 0.00004 -0.00009 0.00247
O17 -0.00055 -0.00022 0.00242
O18 -0.00028 -0.00030 0.00066
O19 -0.00120 0.00077 -0.00133
O20 -0.00119 0.00037 0.00344
O21 0.00085 0.00091 -0.00174
O22 0.00053 -0.00006 -0.00235
O23 0.00090 -0.00051 -0.00414
O24 0.00015 0.00145 -0.00148
O25 0.00017 -0.00131 -0.00096
O26 -0.00022 -0.00124 -0.00204
O27 -0.00099 -0.00046 -0.00022
Rb1 0.00037 -0.00022 0.00102
Rb2 0.00017 -0.00044 0.00099
Rb3 -0.00080 -0.00035 -0.00044
Ag1 -0.00172 -0.01531 -0.04297
Ag2 -0.00651 0.00680 0.00857
Sb1 0.01044 -0.00439 -0.00907
Sb2 0.00459 0.00444 0.00355
Sb3 -0.00159 0.00181 0.00745
Sb4 -0.00002 -0.00800 0.01263
Sb5 0.00665 -0.00504 -0.00435
Sb6 0.00540 -0.00291 -0.00279
Sb7 0.00033 -0.00409 0.00786
Sb8 -0.00235 0.00137 0.00697
Sb9 0.00854 0.01000 0.00329
Tl1 -0.00155 0.00122 -0.00138
Tl2 -0.01239 0.01189 0.01195

Ag1 moved by -0.00125 -0.00424 -0.01433; energy -122169.918160
Li1 0.00019 -0.00065 -0.00093
Li2 0.00015 0.00022 -0.00102
O1 -0.00308 -0.00452 -0.00396
O2 0.00140 -0.00083 -0.00115
O3 0.00235 0.00052 -0.00147
O4 0.00182 -0.00077 -0.00106
O5 0.00082 -0.00320 -0.00393
O6 0.00088 0.00031 0.00258
O7 0.00038 0.00018 0.00142
O8 0.00040 0.00213 0.00250
O9 0.00020 0.00083 0.00220
O10 -0.00108 0.00007 0.00269
O11 -0.00073 0.00038 0.00407
O12 0.00064 0.00058 0.00215
O13 0.00195 0.00167 -0.00481
O14 0.00137 -0.00131 0.00154
O15 0.00351 0.00032 -0.00177
O16 -0.00006 -0.00020 -0.00275
O17 -0.00029 -0.00009 -0.00325
O18 0.00059 0.00062 -0.00033
O19 0.00069 -0.00043 0.00092
O20 0.00103 -0.00015 -0.00417
O21 -0.00060 -0.00115 0.00107
O22 0.00028 0.00006 0.00200
O23 0.00030 -0.00036 0.00372
O24 -0.00134 -0.00138 0.00244
O25 -0.00048 0.00174 0.00177
O26 0.00082 0.00127 0.00304
O27 0.00060 -0.00144 -0.00080
Rb1 -0.00052 -0.00017 -0.00148
Rb2 0.00001 0.00038 0.00023
Rb3 0.00059 0.00019 0.00061
Ag1 0.00142 0.01535 0.04248
Ag2 0.00696 -0.00664 -0.00934
Sb1 -0.01246 0.00505 0.00656
Sb2 -0.00700 -0.00389 -0.00530
Sb3 0.00058 -0.00131 -0.00657
Sb4 0.00216 0.00741 -0.01233
Sb5 -0.00511 0.00465 0.00567
Sb6 -0.00361 0.00253 0.00416
Sb7 -0.00037 0.00464 -0.00754
Sb8 0.00059 -0.00120 -0.00628
Sb9 -0.00913 -0.00883 -0.00465
Tl1 0.00206 -0.00134 0.00300
Tl2 0.01112 -0.01120 -0.01191

Ag2 moved by 0.01500 0.00000 0.00000; energy -122169.918010
Li1 0.00127 -0.00092 0.00001
Li2 0.00029 -0.00004 -0.00029
O1 0.00256 -0.00247 -0.00203
O2 -0.00041 -0.00052 -0.00116
O3 -0.00235 -0.00209 -0.00033
O4 0.01809 0.00953 -0.00142
O5 -0.00691 0.00154 -0.00105
O6 -0.00615 0.00112 0.00142
O7 -0.00748 0.00214 -0.00057
O8 0.01460 0.00617 0.00261
O9 -0.00074 0.00099 -0.00350
O10 -0.00044 -0.00048 -0.00120
O11 0.00097 -0.00216 -0.00229
O12 0.00078 0.00021 -0.00150
O13 0.00138 0.00004 -0.00102
O14 0.00058 -0.00009 -0.00139
O15 0.00086 0.00182 -0.00427
O16 0.00145 -0.00699 0.00185
O17 -0.00183 0.00086 -0.00140
O18 -0.00577 0.00177 0.00068
O19 -0.00218 0.00194 0.00123
O20 -0.00181 0.00093 0.00081
O21 -0.00182 -0.00205 -0.00042
O22 -0.00112 0.00087 -0.00091
O23 0.00250 -0.00622 0.00204
O24 0.00029 0.00065 -0.00070
O25 0.00043 -0.00009 -0.00061
O26 0.00162 -0.00043 -0.00029
O27 0.00055 -0.00058 -0.00143
Rb1 0.00001 -0.00053 -0.00065
Rb2 -0.00074 0.00272 -0.00111
Rb3 0.00048 -0.00039 0.00068
Ag1 0.00196 -0.00339 -0.00617
Ag2 -0.06500 -0.00110 -0.01374
Sb1 0.00555 0.00978 0.01546
Sb2 0.03411 -0.01014 -0.01078
Sb3 0.00697 0.00761 0.01466
Sb4 0.00028 0.00043 0.00358
Sb5 -0.00223 -0.00316 0.00802
Sb6 0.00641 -0.00544 0.00038
Sb7 0.00659 -0.00501 -0.00154
Sb8 -0.00294 -0.00144 0.00806
Sb9 -0.00197 0.00119 0.00196
Tl1 0.00062 0.00374 -0.00233
Tl2 0.00070 -0.00031 0.00060

Ag2 moved by -0.01500 0.00000 0.00000; energy -122169.918011
Li1 -0.00106 -0.00006 -0.00026
Li2 0.00061 -0.00011 -0.00065
O1 -0.00200 0.00277 0.00281
O2 0.00007 0.00073 0.00115
O3 0.00203 0.00232 0.00051
O4 -0.01518 -0.00878 0.00124
O5 0.00694 -0.00182 0.00094
O6 0.00575 -0.00028 -0.00067
O7 0.00774 -0.00296 -0.00006
O8 -0.01656 -0.00715 -0.00321
O9 0.00161 -0.00052 0.00337
O10 0.00042 -0.00007 0.00105
O11 -0.00130 0.00213 0.00323
O12 -0.00062 -0.00054 0.00056
O13 -0.00096 0.00044 0.00152
O14 -0.00114 0.00029 0.00234
O15 -0.00001 -0.00119 0.00480
O16 -0.00146 0.00639 -0.00189
O17 0.00106 -0.00119 0.00059
O18 0.00610 -0.00134 -0.00038
O19 0.00171 -0.00163 -0.00161
O20 0.00167 -0.00082 -0.00149
O21 0.00209 0.00191 -0.00022
O22 0.00185 -0.00085 0.00052
O23 -0.00140 0.00576 -0.00279
O24 -0.00145 -0.00053 0.00161
O25 -0.00076 0.00052 0.00139
O26 -0.00100 0.00047 0.00125
O27 -0.00096 -0.00134 0.00042
Rb1 -0.00019 0.00015 0.00019
Rb2 0.00089 -0.00277 0.00231
Rb3 -0.00071 0.00022 -0.00048
Ag1 -0.00221 0.00366 0.00619
Ag2 0.06491 0.00132 0.01356
Sb1 -0.00750 -0.00896 -0.01769
Sb2 -0.03639 0.01069 0.00897
Sb3 -0.00802 -0.00726 -0.01405
Sb4 0.00186 -0.00082 -0.00336
Sb5 0.00376 0.00264 -0.00688
Sb6 -0.00485 0.00516 0.00106
Sb7 -0.00642 0.00542 0.00172
Sb8 0.00125 0.00165 -0.00717
Sb9 0.00119 -0.00017 -0.00318
Tl1 -0.00006 -0.00389 0.00398
Tl2 -0.00133 0.00039 -0.00125

Ag2 moved by 0.00423 0.01439 0.00000; energy -122169.918088
Li1 0.00007 -0.00120 -0.00033
Li2 0.00061 -0.00005 -0.00133
O1 0.00088 -0.00192 -0.00206
O2 -0.00044 0.00035 0.00027
O3 -0.00210 -0.00547 0.00021
O4 0.00965 0.00739 0.00022
O5 -0.00346 0.00093 -0.00161
O6 -0.00068 0.00117 0.00016
O7 -0.00315 0.00146 -0.00159
O8 0.00850 0.00561 0.00307
O9 0.00182 0.00357 -0.00083
O10 -0.00049 -0.00027 0.00002
O11 -0.00087 -0.00194 -0.00256
O12 0.00065 0.00102 -0.00109
O13 -0.00042 0.00154 0.00225
O14 -0.00036 0.00003 0.00083
O15 0.00280 0.00529 -0.00153
O16 -0.00288 0.01395 -0.00490
O17 0.00263 -0.00183 0.00236
O18 0.00007 0.00234 -0.00047
O19 0.00158 -0.00257 -0.00160
O20 0.00068 -0.00243 -0.00205
O21 -0.00137 -0.00491 -0.00030
O22 0.00321 -0.00163 0.00205
O23 -0.00156 0.01012 -0.00542
O24 -0.00193 -0.00273 0.00279
O25 -0.00011 0.00024 0.00143
O26 0.00003 0.00093 0.00314
O27 -0.00145 -0.00327 0.00185
Rb1 -0.00048 -0.00015 0.00037
Rb2 0.00227 0.00511 -0.00018
Rb3 -0.00016 -0.00033 -0.00037
Ag1 -0.00297 0.00142 0.00455
Ag2 -0.01956 -0.05149 0.00948
Sb1 0.00418 0.00520 0.01080
Sb2 0.01652 -0.01326 -0.00392
Sb3 0.00513 0.00333 0.00956
Sb4 0.00176 0.00149 0.00030
Sb5 -0.00159 -0.00462 -0.01357
Sb6 -0.00904 0.01104 0.00201
Sb7 -0.00881 0.01177 0.00304
Sb8 -0.00283 -0.00255 -0.01248
Sb9 0.00039 0.00202 -0.00099
Tl1 0.00390 0.00468 -0.00087
Tl2 -0.00059 0.00062 -0.00072

Ag2 moved by -0.00423 -0.01439 0.00000; energy -122169.918078
Li1 0.00014 0.00020 0.00011
Li2 0.00031 -0.00011 0.00039
O1 -0.00033 0.00223 0.00286
O2 0.00010 -0.00012 -0.00026
O3 0.00181 0.00582 -0.00004
O4 -0.00776 -0.00741 -0.00040
O5 0.00354 -0.00117 0.00159
O6 0.00033 -0.00019 0.00054
O7 0.00340 -0.00231 0.00087
O8 -0.00942 -0.00591 -0.00362
O9 -0.00089 -0.00303 0.00063
O10 0.00049 -0.00030 -0.00019
O11 0.00056 0.00189 0.00348
O12 -0.00048 -0.00136 0.00014
O13 0.00085 -0.00108 -0.00176
O14 -0.00022 0.00016 0.00013
O15 -0.00203 -0.00473 0.00213
O16 0.00345 -0.01522 0.00546
O17 -0.00345 0.00152 -0.00318
O18 0.00024 -0.00206 0.00084
O19 -0.00210 0.00290 0.00123
O20 -0.00079 0.00253 0.00136
O21 0.00160 0.00463 -0.00033
O22 -0.00241 0.00165 -0.00241
O23 0.00228 -0.01032 0.00438
O24 0.00075 0.00279 -0.00184
O25 -0.00020 0.00019 -0.00066
O26 0.00059 -0.00087 -0.00215
O27 0.00105 0.00137 -0.00288
Rb1 0.00032 -0.00022 -0.00083
Rb2 -0.00207 -0.00514 0.00136
Rb3 -0.00006 0.00017 0.00056
Ag1 0.00267 -0.00129 -0.00466
Ag2 0.01929 0.05234 -0.00991
Sb1 -0.00612 -0.00458 -0.01328
Sb2 -0.01881 0.01379 0.00208
Sb3 -0.00617 -0.00275 -0.00867
Sb4 0.00040 -0.00184 -0.00008
Sb5 0.00321 0.00422 0.01492
Sb6 0.01082 -0.01137 -0.00060
Sb7 0.00876 -0.01130 -0.00281
Sb8 0.00104 0.00267 0.01316
Sb9 -0.00118 -0.00102 -0.00024
Tl1 -0.00343 -0.00480 0.00247
Tl2 -0.00004 -0.00055 0.00008

Ag2 moved by 0.00125 0.00424 0.01433; energy -122169.918195
Li1 0.00073 -0.00075 0.00015
Li2 0.00006 -0.00036 0.00024
O1 0.00082 -0.00146 -0.00182
O2 -0.00034 -0.00054 -0.00161
O3 -0.00080 0.00069 0.00030
O4 0.00502 0.00631 0.00452
O5 -0.00227 0.00045 0.00049
O6 -0.00304 0.00018 0.00178
O7 -0.00115 0.00003 0.00004
O8 0.00390 0.00507 0.00554
O9 -0.00155 0.00043 -0.00289
O10 -0.00069 -0.00042 -0.00177
O11 -0.00104 -0.00224 -0.00300
O12 0.00015 -0.00017 -0.00230
O13 0.00089 -0.00025 -0.00212
O14 0.00019 -0.00014 -0.00187
O15 -0.00123 0.00031 -0.00282
O16 -0.00057 -0.00548 0.00806
O17 -0.00164 0.00077 -0.00136
O18 -0.00240 0.00014 0.00153
O19 -0.00058 0.00041 0.00168
O20 -0.00064 0.00080 0.00166
O21 -0.00057 0.00023 0.00006
O22 -0.00098 0.00070 -0.00144
O23 -0.00048 -0.00320 0.00768
O24 0.00001 0.00103 -0.00112
O25 -0.00041 0.00007 -0.00148
O26 0.00071 -0.00006 -0.00367
O27 0.00055 0.00002 -0.00208
Rb1 -0.00075 0.00052 0.00100
Rb2 -0.00072 0.00049 -0.00072
Rb3 0.00023 -0.00030 0.00084
Ag1 -0.00713 0.00683 0.00927
Ag2 -0.01854 -0.00175 -0.04032
Sb1 0.00590 0.00635 0.00344
Sb2 0.01083 -0.00439 -0.00762
Sb3 0.00580 0.00431 0.00508
Sb4 0.00060 0.00071 0.00644
Sb5 0.00015 -0.00576 0.01096
Sb6 0.00649 -0.00401 -0.00250
Sb7 0.00612 -0.00432 -0.00347
Sb8 0.00004 -0.00367 0.00987
Sb9 -0.00120 0.00181 0.00533
Tl1 -0.00095 0.00081 -0.00093
Tl2 0.00049 -0.00016 0.00094

Ag2 moved by -0.00125 -0.00424 -0.01433; energy -122169.918197
Li1 -0.00053 -0.00024 -0.00036
Li2 0.00086 0.00022 -0.00117
O1 -0.00029 0.00173 0.00261
O2 -0.00001 0.00077 0.00162
O3 0.00052 -0.00037 -0.00010
O4 -0.00389 -0.00642 -0.00499
O5 0.00235 -0.00069 -0.00050
O6 0.00268 0.00078 -0.00107
O7 0.00140 -0.00088 -0.00076
O8 -0.00419 -0.00540 -0.00577
O9 0.00248 0.00009 0.00268
O10 0.00070 -0.00015 0.00158
O11 0.00075 0.00222 0.00392
O12 0.00001 -0.00016 0.00135
O13 -0.00046 0.00072 0.00258
O14 -0.00076 0.00034 0.00281
O15 0.00199 0.00027 0.00342
O16 0.00059 0.00494 -0.00824
O17 0.00082 -0.00108 0.00056
O18 0.00270 0.00016 -0.00117
O19 0.00009 -0.00008 -0.00205
O20 0.00052 -0.00072 -0.00233
O21 0.00080 -0.00048 -0.00072
O22 0.00177 -0.00068 0.00105
O23 0.00160 0.00262 -0.00826
O24 -0.00118 -0.00094 0.00203
O25 0.00010 0.00035 0.00226
O26 -0.00009 0.00009 0.00469
O27 -0.00096 -0.00193 0.00106
Rb1 0.00061 -0.00091 -0.00147
Rb2 0.00088 -0.00058 0.00194
Rb3 -0.00046 0.00013 -0.00065
Ag1 0.00636 -0.00618 -0.00877
Ag2 0.01900 0.00189 0.03956
Sb1 -0.00778 -0.00565 -0.00604
Sb2 -0.01314 0.00493 0.00576
Sb3 -0.00688 -0.00378 -0.00409
Sb4 0.00155 -0.00108 -0.00618
Sb5 0.00145 0.00516 -0.00965
Sb6 -0.00481 0.00376 0.00387
Sb7 -0.00607 0.00471 0.00372
Sb8 -0.00184 0.00391 -0.00908
Sb9 0.00040 -0.00078 -0.00657
Tl1 0.00147 -0.00086 0.00250
Tl2 -0.00112 0.00025 -0.00158

Sb1 moved by 0.01500 0.00000 0.00000; energy -122169.915288
Li1 -0.00033 -0.00109 -0.00169
Li2 0.00012 0.00106 -0.00166
O1 0.09616 -0.02730 0.00726
O2 0.04870 -0.00413 0.02125
O3 0.03765 0.04751 -0.02034
O4 0.05471 0.00266 0.02394
O5 0.10872 -0.03112 0.00753
O6 0.00024 -0.00228 0.01383
O7 0.00302 -0.00135 -0.00063
O8 -0.00720 0.00934 0.00806
O9 -0.00195 0.00017 0.00130
O10 -0.00282 0.00051 0.00112
O11 -0.00211 0.00130 0.00549
O12 -0.00558 -0.00724 0.01198
O13 -0.00672 -0.00018 0.00087
O14 -0.00198 -0.00186 0.00744
O15 0.04122 0.05427 -0.02347
O16 0.00212 -0.01434 -0.00748
O17 0.00362 -0.01355 -0.00741
O18 0.00817 0.01079 0.00022
O19 -0.00185 -0.00152 0.00413
O20 -0.00883 -0.00196 0.00100
O21 -0.00152 -0.00059 0.00070
O22 -0.00247 0.00084 0.00351
O23 -0.00179 -0.00008 0.00054
O24 -0.00200 -0.00082 0.00247
O25 -0.00740 0.00644 0.01068
O26 0.00318 -0.00161 0.00034
O27 0.00696 0.00327 0.00112
Rb1 -0.00134 -0.00018 -0.00117
Rb2 -0.00384 -0.00228 0.00344
Rb3 -0.00005 -0.00793 0.00687
Ag1 0.03366 0.00788 0.00660
Ag2 0.00649 0.00376 0.00551
Sb1 -0.42712 -0.01042 0.09048
Sb2 -0.02532 -0.04615 -0.08359
Sb3 -0.00018 -0.00242 -0.00719
Sb4 0.00940 0.00418 -0.00863
Sb5 0.01581 0.03178 -0.00061
Sb6 0.01388 0.03146 0.00111
Sb7 0.01171 0.00480 -0.00786
Sb8 0.00157 0.00004 -0.00785
Sb9 -0.01651 -0.03174 -0.08516
Tl1 0.00809 -0.01340 0.00943
Tl2 0.01374 0.00346 0.00646

Sb1 moved by -0.01500 0.00000 0.00000; energy -122169.915321
Li1 0.00052 0.00009 0.00147
Li2 0.00080 -0.00121 0.00072
O1 -0.10533 0.03350 -0.00476
O2 -0.04949 0.00409 -0.02223
O3 -0.03835 -0.04625 0.02009
O4 -0.05332 -0.00258 -0.02374
O5 -0.09816 0.02539 -0.00949
O6 -0.00057 0.00328 -0.01303
O7 -0.00272 0.00048 -0.00008
O8 0.00720 -0.00959 -0.00839
O9 0.00285 0.00038 -0.00153
O10 0.00280 -0.00105 -0.00132
O11 0.00179 -0.00133 -0.00460
O12 0.00574 0.00692 -0.01304
O13 0.00709 0.00070 -0.00036
O14 0.00136 0.00206 -0.00638
O15 -0.04038 -0.05556 0.02492
O16 -0.00222 0.01412 0.00715
O17 -0.00435 0.01313 0.00664
O18 -0.00779 -0.01047 0.00017
O19 0.00143 0.00182 -0.00459
O20 0.00874 0.00197 -0.00168
O21 0.00175 0.00031 -0.00134
O22 0.00327 -0.00085 -0.00387
O23 0.00299 -0.00079 -0.00097
O24 0.00079 0.00088 -0.00154
O25 0.00700 -0.00600 -0.00990
O26 -0.00261 0.00168 0.00067
O27 -0.00739 -0.00514 -0.00215
Rb1 0.00118 -0.00021 0.00071
Rb2 0.00407 0.00221 -0.00220
Rb3 -0.00022 0.00772 -0.00666
Ag1 -0.03399 -0.00782 -0.00682
Ag2 -0.00656 -0.00314 -0.00561
Sb1 0.42463 0.01172 -0.09290
Sb2 0.02277 0.04616 0.08110
Sb3 -0.00083 0.00292 0.00811
Sb4 -0.00721 -0.00466 0.00891
Sb5 -0.01408 -0.03226 0.00187
Sb6 -0.01239 -0.03169 0.00027
Sb7 -0.01171 -0.00425 0.00809
Sb8 -0.00329 0.00013 0.00859
Sb9 0.01604 0.03318 0.08455
Tl1 -0.00756 0.01333 -0.00781
Tl2 -0.01429 -0.00333 -0.00707

Sb1 moved by 0.00423 0.01439 0.00000; energy -122169.914237
Li1 -0.00047 -0.00071 0.00047
Li2 0.00124 0.00273 0.00061
O1 -0.00415 0.03644 0.00789
O2 0.01504 0.03190 0.02710
O3 0.05822 0.15957 -0.06807
O4 0.02226 0.04112 0.04097
O5 -0.00001 0.03616 0.00645
O6 0.00477 0.01326 0.00030
O7 0.00374 -0.00353 -0.00534
O8 0.00145 -0.00153 -0.00095
O9 0.00103 0.00199 -0.00199
O10 0.00021 0.00165 0.00081
O11 -0.00066 0.00015 0.00141
O12 0.00301 0.01249 -0.00274
O13 -0.01274 -0.00102 0.00789
O14 -0.00654 -0.00591 0.01742
O15 0.05627 0.13866 -0.05630
O16 0.00124 -0.03298 -0.01268
O17 -0.00032 -0.03050 -0.01344
O18 0.00431 -0.01460 -0.00157
O19 -0.00832 -0.00465 0.01288
O20 -0.01638 0.00204 0.00640
O21 -0.00174 -0.00389 0.00144
O22 -0.00026 0.00080 0.00067
O23 -0.00036 0.00194 -0.00048
O24 -0.00250 -0.00417 0.00288
O25 0.00033 -0.00281 -0.00239
O26 0.00257 -0.00255 -0.00424
O27 -0.00153 -0.01528 -0.00548
Rb1 -0.00042 -0.00124 -0.00119
Rb2 -0.00538 -0.00066 -0.00839
Rb3 -0.00882 0.00626 -0.00821
Ag1 -0.00030 -0.00881 0.00117
Ag2 0.01077 0.00357 0.00607
Sb1 -0.13098 -0.55366 0.00776
Sb2 -0.04920 0.01272 0.03958
Sb3 -0.00247 0.00334 0.00178
Sb4 0.00757 -0.00816 -0.01250
Sb5 0.04145 0.08988 -0.01403
Sb6 0.04796 0.08582 -0.00743
Sb7 0.00733 -0.00785 -0.01264
Sb8 -0.00207 0.00364 0.00314
Sb9 -0.04084 0.00889 0.04025
Tl1 -0.00544 0.00936 -0.00176
Tl2 0.01111 0.00013 0.00643

Sb1 moved by -0.00423 -0.01439 0.00000; energy -122169.914233
Li1 0.00066 -0.00029 -0.00070
Li2 -0.00032 -0.00289 -0.00150
O1 0.00489 -0.03645 -0.00718
O2 -0.01546 -0.03207 -0.02684
O3 -0.05196 -0.14261 0.05993
O4 -0.02163 -0.04159 -0.04333
O5 -0.00035 -0.03600 -0.00640
O6 -0.00514 -0.01221 0.00041
O7 -0.00345 0.00264 0.00464
O8 -0.00149 0.00125 0.00064
O9 -0.00012 -0.00146 0.00178
O10 -0.00024 -0.00221 -0.00099
O11 0.00034 -0.00020 -0.00049
O12 -0.00290 -0.01293 0.00181
O13 0.01310 0.00149 -0.00735
O14 0.00599 0.00612 -0.01635
O15 -0.06316 -0.15424 0.06492
O16 -0.00129 0.03279 0.01240
O17 -0.00047 0.03010 0.01263
O18 -0.00412 0.01492 0.00206
O19 0.00787 0.00498 -0.01339
O20 0.01623 -0.00197 -0.00706
O21 0.00198 0.00363 -0.00206
O22 0.00106 -0.00079 -0.00104
O23 0.00156 -0.00279 0.00002
O24 0.00132 0.00424 -0.00196
O25 -0.00066 0.00329 0.00318
O26 -0.00198 0.00264 0.00526
O27 0.00125 0.01338 0.00428
Rb1 0.00026 0.00087 0.00073
Rb2 0.00552 0.00056 0.00958
Rb3 0.00868 -0.00643 0.00849
Ag1 0.00009 0.00894 -0.00139
Ag2 -0.01090 -0.00288 -0.00622
Sb1 0.13071 0.55454 -0.00824
Sb2 0.04719 -0.01173 -0.04162
Sb3 0.00149 -0.00279 -0.00089
Sb4 -0.00542 0.00784 0.01277
Sb5 -0.04033 -0.09081 0.01576
Sb6 -0.04588 -0.08567 0.00834
Sb7 -0.00732 0.00828 0.01285
Sb8 0.00031 -0.00351 -0.00240
Sb9 0.03983 -0.00842 -0.04143
Tl1 0.00593 -0.00946 0.00335
Tl2 -0.01169 -0.00012 -0.00701

Sb1 moved by 0.00125 0.00424 0.01433; energy -122169.914277
Li1 -0.00096 0.00001 0.00535
Li2 0.00108 0.00283 0.00383
O1 0.00139 0.01717 0.04903
O2 0.03266 0.03032 0.15596
O3 -0.00157 -0.01153 0.02883
O4 0.03347 0.03830 0.12468
O5 0.00106 0.01770 0.04554
O6 0.01561 0.01052 -0.00783
O7 0.00890 -0.01022 -0.01550
O8 0.00479 -0.00358 -0.00074
O9 0.00400 0.00122 -0.00665
O10 0.00143 -0.00109 -0.00785
O11 0.00059 0.00030 -0.00767
O12 0.01461 0.00981 -0.00737
O13 0.00356 -0.00093 0.00364
O14 -0.00091 -0.00038 -0.00008
O15 -0.00238 -0.00911 0.02321
O16 -0.00131 -0.00002 0.01463
O17 -0.00242 0.00337 0.01150
O18 0.00358 -0.01962 0.00732
O19 -0.00062 0.00087 -0.00109
O20 0.00368 0.00007 0.00369
O21 0.00114 0.00062 -0.00243
O22 0.00148 0.00040 -0.00893
O23 0.00006 0.00069 -0.00968
O24 0.00001 -0.00134 -0.00384
O25 0.00029 -0.00410 -0.00365
O26 0.00807 -0.00995 -0.01740
O27 -0.00375 -0.02547 0.00576
Rb1 0.00108 -0.00249 0.00985
Rb2 0.00482 -0.01170 0.01314
Rb3 0.00394 -0.00750 -0.00041
Ag1 -0.00915 -0.00319 -0.00657
Ag2 0.01893 0.00857 0.00294
Sb1 0.04829 -0.17984 -0.53909
Sb2 -0.09646 0.06782 0.05388
Sb3 -0.00966 0.00503 0.01537
Sb4 -0.00524 -0.01124 0.01138
Sb5 0.00825 0.00600 -0.01479
Sb6 0.00604 0.00618 -0.00882
Sb7 -0.00819 -0.01026 0.00492
Sb8 -0.01146 0.00846 0.01915
Sb9 -0.09265 0.07458 0.05759
Tl1 -0.00483 0.00578 -0.00615
Tl2 0.01877 0.00698 0.00532

Sb1 moved by -0.00125 -0.00424 -0.01433; energy -122169.914319
Li1 0.00116 -0.00102 -0.00560
Li2 -0.00015 -0.00297 -0.00475
O1 -0.00044 -0.01713 -0.04840
O2 -0.03059 -0.02602 -0.13879
O3 0.00077 0.01066 -0.02785
O4 -0.03580 -0.04485 -0.14029
O5 -0.00135 -0.01773 -0.04542
O6 -0.01618 -0.00960 0.00858
O7 -0.00864 0.00937 0.01478
O8 -0.00488 0.00335 0.00040
O9 -0.00309 -0.00068 0.00644
O10 -0.00145 0.00054 0.00767
O11 -0.00090 -0.00035 0.00858
O12 -0.01435 -0.01012 0.00644
O13 -0.00322 0.00138 -0.00304
O14 0.00032 0.00057 0.00117
O15 0.00383 0.01115 -0.02345
O16 0.00124 -0.00020 -0.01499
O17 0.00165 -0.00375 -0.01227
O18 -0.00332 0.02001 -0.00700
O19 0.00015 -0.00055 0.00058
O20 -0.00372 0.00002 -0.00447
O21 -0.00090 -0.00086 0.00177
O22 -0.00069 -0.00041 0.00858
O23 0.00116 -0.00157 0.00925
O24 -0.00120 0.00139 0.00479
O25 -0.00064 0.00451 0.00444
O26 -0.00745 0.01000 0.01841
O27 0.00338 0.02336 -0.00676
Rb1 -0.00124 0.00210 -0.01026
Rb2 -0.00470 0.01177 -0.01205
Rb3 -0.00416 0.00730 0.00054
Ag1 0.00894 0.00333 0.00635
Ag2 -0.01914 -0.00800 -0.00307
Sb1 -0.04946 0.18275 0.53453
Sb2 0.09571 -0.06861 -0.05672
Sb3 0.00869 -0.00452 -0.01444
Sb4 0.00739 0.01076 -0.01120
Sb5 -0.00652 -0.00616 0.01596
Sb6 -0.00445 -0.00673 0.01027
Sb7 0.00824 0.01086 -0.00454
Sb8 0.00969 -0.00828 -0.01841
Sb9 0.09023 -0.07229 -0.05762
Tl1 0.00538 -0.00591 0.00778
Tl2 -0.01929 -0.00685 -0.00596

Sb2 moved by 0.01500 0.00000 0.00000; energy -122169.915342
Li1 -0.00768 -0.00126 -0.00603
Li2 0.00072 -0.00024 -0.00056
O1 -0.00798 0.01006 0.01133
O2 0.00364 -0.00079 0.00014
O3 0.01055 0.00838 0.00170
O4 0.12234 -0.03405 0.00694
O5 0.05716 0.00327 0.02671
O6 0.03363 0.02900 -0.01040
O7 0.05333 -0.00260 0.02244
O8 0.10422 -0.02033 -0.00189
O9 0.00385 -0.00211 0.01109
O10 0.00385 -0.00200 -0.00009
O11 -0.00525 0.00859 0.01240
O12 -0.00161 -0.00158 0.00257
O13 -0.00222 0.00059 0.00127
O14 -0.00273 0.00095 0.00572
O15 -0.00304 -0.00673 0.01499
O16 -0.00598 -0.00203 0.00170
O17 -0.00058 -0.00247 0.00372
O18 0.03728 0.03485 -0.01461
O19 0.00299 -0.01119 -0.00633
O20 0.00351 -0.00956 -0.00490
O21 0.01008 0.00955 -0.00011
O22 -0.00127 -0.00162 0.00300
O23 -0.00661 -0.00206 0.00182
O24 -0.00201 0.00002 0.00167
O25 -0.00223 0.00130 0.00285
O26 -0.00209 0.00030 0.00095
O27 -0.00171 -0.00131 0.00103
Rb1 0.00158 0.00184 0.00212
Rb2 0.00286 -0.00852 0.00542
Rb3 -0.00220 -0.00024 -0.00102
Ag1 0.00738 0.00257 0.00458
Ag2 0.03518 0.00838 0.00704
Sb1 -0.02492 -0.04257 -0.08659
Sb2 -0.41945 0.02747 0.07808
Sb3 -0.02910 -0.03617 -0.07492
Sb4 0.00049 -0.00263 -0.00914
Sb5 0.01129 0.00656 -0.00897
Sb6 0.00774 0.02586 -0.00021
Sb7 0.00828 0.02503 -0.00009
Sb8 0.00834 0.00381 -0.00759
Sb9 0.00137 -0.00110 -0.00828
Tl1 -0.00067 -0.01628 0.01230
Tl2 -0.00237 0.00111 -0.00188

Sb2 moved by -0.01500 0.00000 0.00000; energy -122169.915366
Li1 0.00782 0.00022 0.00594
Li2 0.00020 0.00009 -0.00037
O1 0.00847 -0.00971 -0.01051
O2 -0.00402 0.00104 -0.00012
O3 -0.01090 -0.00802 -0.00156
O4 -0.13346 0.04020 -0.00520
O5 -0.05766 -0.00378 -0.02734
O6 -0.03434 -0.02785 0.01104
O7 -0.05262 0.00201 -0.02238
O8 -0.09417 0.01520 -0.00087
O9 -0.00288 0.00266 -0.01122
O10 -0.00382 0.00143 -0.00011
O11 0.00496 -0.00864 -0.01151
O12 0.00177 0.00125 -0.00353
O13 0.00265 -0.00012 -0.00082
O14 0.00215 -0.00075 -0.00478
O15 0.00381 0.00728 -0.01451
O16 0.00593 0.00181 -0.00199
O17 -0.00031 0.00218 -0.00449
O18 -0.03646 -0.03470 0.01506
O19 -0.00355 0.01160 0.00594
O20 -0.00355 0.00957 0.00426
O21 -0.00978 -0.00981 -0.00050
O22 0.00214 0.00161 -0.00343
O23 0.00786 0.00112 -0.00225
O24 0.00083 0.00004 -0.00073
O25 0.00192 -0.00088 -0.00207
O26 0.00271 -0.00025 0.00007
O27 0.00131 -0.00057 -0.00207
Rb1 -0.00173 -0.00225 -0.00261
Rb2 -0.00269 0.00851 -0.00423
Rb3 0.00197 0.00008 0.00119
Ag1 -0.00759 -0.00240 -0.00476
Ag2 -0.03530 -0.00773 -0.00714
Sb1 0.02317 0.04374 0.08474
Sb2 0.41913 -0.02848 -0.07996
Sb3 0.02785 0.03625 0.07524
Sb4 0.00164 0.00228 0.00941
Sb5 -0.00971 -0.00709 0.01036
Sb6 -0.00577 -0.02625 0.00155
Sb7 -0.00852 -0.02450 0.00037
Sb8 -0.01012 -0.00359 0.00825
Sb9 -0.00216 0.00210 0.00704
Tl1 0.00110 0.01612 -0.01069
Tl2 0.00171 -0.00103 0.00125

Sb2 moved by 0.00423 0.01439 0.00000; energy -122169.914648
Li1 -0.00143 -0.00985 -0.01995
Li2 0.00013 -0.00052 -0.00210
O1 0.00315 -0.00374 0.00028
O2 0.00392 -0.00242 -0.00465
O3 0.00148 -0.01476 -0.00351
O4 -0.00172 0.03603 0.00791
O5 0.02363 0.04186 0.04440
O6 0.03036 0.11653 -0.05258
O7 0.02240 0.04041 0.03292
O8 0.00376 0.03319 0.00915
O9 0.00575 0.01367 -0.00058
O10 0.00310 -0.00326 -0.00505
O11 0.00099 -0.00123 -0.00045
O12 0.00098 0.00133 -0.00125
O13 -0.00058 0.00236 0.00030
O14 -0.00112 0.00031 0.00147
O15 0.00478 0.01228 -0.00065
O16 -0.01039 0.00105 0.00571
O17 -0.00741 -0.00566 0.01496
O18 0.04749 0.13334 -0.05606
O19 -0.00159 -0.03018 -0.01394
O20 -0.00186 -0.02829 -0.01173
O21 0.00226 -0.01352 -0.00353
O22 -0.00831 -0.00555 0.01439
O23 -0.01306 0.00114 0.00671
O24 -0.00252 -0.00362 0.00270
O25 -0.00136 0.00124 0.00231
O26 -0.00003 0.00087 0.00167
O27 -0.00187 -0.00442 0.00248
Rb1 0.00293 0.00265 0.00375
Rb2 -0.00699 0.00742 -0.00178
Rb3 -0.00133 -0.00250 -0.00337
Ag1 0.00990 0.00127 0.00457
Ag2 -0.00010 -0.00798 0.00127
Sb1 -0.05221 0.01314 0.03957
Sb2 -0.09231 -0.50741 -0.00569
Sb3 -0.04407 0.01207 0.03821
Sb4 -0.00088 0.00314 0.00150
Sb5 0.00685 -0.00812 -0.01145
Sb6 0.04511 0.08053 -0.00734
Sb7 0.04816 0.08175 -0.00620
Sb8 0.00572 -0.00712 -0.01264
Sb9 -0.00215 0.00435 -0.00173
Tl1 -0.01984 0.01624 -0.01035
Tl2 0.00027 0.00200 0.00031

Sb2 moved by -0.00423 -0.01439 0.00000; energy -122169.914635
Li1 0.00161 0.00875 0.01961
Li2 0.00078 0.00037 0.00117
O1 -0.00262 0.00412 0.00053
O2 -0.00429 0.00269 0.00467
O3 -0.00165 0.01511 0.00353
O4 0.00321 -0.03675 -0.00850
O5 -0.02333 -0.04194 -0.04243
O6 -0.02662 -0.10302 0.04619
O7 -0.02226 -0.04124 -0.03485
O8 -0.00434 -0.03305 -0.00926
O9 -0.00482 -0.01302 0.00037
O10 -0.00309 0.00265 0.00485
O11 -0.00130 0.00114 0.00134
O12 -0.00081 -0.00166 0.00030
O13 0.00101 -0.00191 0.00018
O14 0.00054 -0.00013 -0.00051
O15 -0.00403 -0.01184 0.00126
O16 0.01038 -0.00136 -0.00601
O17 0.00654 0.00537 -0.01570
O18 -0.05211 -0.14837 0.06467
O19 0.00106 0.03073 0.01358
O20 0.00172 0.02821 0.01101
O21 -0.00217 0.01326 0.00302
O22 0.00914 0.00556 -0.01485
O23 0.01424 -0.00201 -0.00713
O24 0.00134 0.00369 -0.00174
O25 0.00106 -0.00080 -0.00156
O26 0.00065 -0.00082 -0.00068
O27 0.00147 0.00253 -0.00354
Rb1 -0.00310 -0.00301 -0.00426
Rb2 0.00708 -0.00745 0.00295
Rb3 0.00111 0.00235 0.00358
Ag1 -0.01011 -0.00117 -0.00474
Ag2 0.00001 0.00865 -0.00138
Sb1 0.04993 -0.01300 -0.04190
Sb2 0.09060 0.51089 0.00194
Sb3 0.04334 -0.01108 -0.03750
Sb4 0.00304 -0.00347 -0.00125
Sb5 -0.00526 0.00774 0.01287
Sb6 -0.04364 -0.08131 0.00921
Sb7 -0.04780 -0.08090 0.00604
Sb8 -0.00749 0.00722 0.01328
Sb9 0.00134 -0.00338 0.00052
Tl1 0.02052 -0.01639 0.01205
Tl2 -0.00091 -0.00194 -0.00093

Sb2 moved by 0.00125 0.00424 0.01433; energy -122169.914193
Li1 -0.00712 -0.02099 0.02158
Li2 0.00081 -0.00154 0.00287
O1 0.00529 -0.00234 -0.00190
O2 0.00787 -0.00760 -0.01422
O3 -0.00018 -0.01944 0.00674
O4 -0.00374 0.02069 0.04456
O5 0.03931 0.04993 0.14694
O6 0.00431 -0.00643 0.03826
O7 0.04401 0.03086 0.12579
O8 0.00126 0.01797 0.04917
O9 0.01770 0.01324 -0.01385
O10 0.00785 -0.00934 -0.01847
O11 0.00287 -0.00314 -0.00253
O12 0.00278 0.00115 -0.00633
O13 0.00062 0.00160 -0.00864
O14 0.00008 -0.00052 -0.00799
O15 0.01544 0.01005 -0.00720
O16 0.00356 -0.00130 0.00310
O17 -0.00157 0.00072 -0.00083
O18 -0.00098 -0.01334 0.03071
O19 -0.00348 0.00413 0.01366
O20 -0.00238 -0.00020 0.01313
O21 0.00054 -0.01900 0.00774
O22 0.00053 0.00150 -0.00251
O23 0.00504 -0.00099 0.00196
O24 0.00124 -0.00024 -0.00230
O25 -0.00082 0.00052 -0.00722
O26 0.00130 -0.00080 -0.00773
O27 0.00129 -0.00116 -0.00333
Rb1 0.00614 0.00468 0.00729
Rb2 -0.00079 0.00012 -0.00361
Rb3 0.00151 -0.00449 0.01064
Ag1 0.01720 0.00419 0.00337
Ag2 -0.00949 -0.00233 -0.00546
Sb1 -0.09554 0.06838 0.05460
Sb2 0.04669 -0.17684 -0.55166
Sb3 -0.09202 0.06696 0.05709
Sb4 -0.00824 0.00554 0.01741
Sb5 -0.00667 -0.01040 0.00810
Sb6 0.00650 0.00460 -0.01140
Sb7 0.00296 0.00088 -0.01288
Sb8 -0.01035 -0.00929 0.00897
Sb9 -0.01014 0.00662 0.01322
Tl1 0.00219 -0.00199 -0.00513
Tl2 0.00661 -0.00063 0.00829

Sb2 moved by -0.00125 -0.00424 -0.01433; energy -122169.914220
Li1 0.00747 0.02037 -0.02220
Li2 0.00011 0.00139 -0.00381
O1 -0.00470 0.00264 0.00275
O2 -0.00822 0.00780 0.01426
O3 -0.00006 0.01969 -0.00655
O4 0.00511 -0.02119 -0.04527
O5 -0.03571 -0.04365 -0.13099
O6 -0.00492 0.00671 -0.03691
O7 -0.04686 -0.03707 -0.14232
O8 -0.00145 -0.01811 -0.04931
O9 -0.01697 -0.01275 0.01373
O10 -0.00788 0.00876 0.01826
O11 -0.00322 0.00310 0.00340
O12 -0.00261 -0.00149 0.00539
O13 -0.00020 -0.00112 0.00911
O14 -0.00065 0.00073 0.00893
O15 -0.01448 -0.00944 0.00778
O16 -0.00364 0.00099 -0.00329
O17 0.00071 -0.00102 0.00010
O18 0.00164 0.01461 -0.03115
O19 0.00297 -0.00371 -0.01409
O20 0.00229 0.00021 -0.01378
O21 -0.00036 0.01881 -0.00839
O22 0.00029 -0.00150 0.00203
O23 -0.00378 0.00013 -0.00249
O24 -0.00241 0.00032 0.00322
O25 0.00051 -0.00010 0.00802
O26 -0.00066 0.00083 0.00874
O27 -0.00168 -0.00075 0.00232
Rb1 -0.00634 -0.00511 -0.00781
Rb2 0.00098 -0.00020 0.00484
Rb3 -0.00173 0.00429 -0.01036
Ag1 -0.01732 -0.00398 -0.00353
Ag2 0.00940 0.00300 0.00537
Sb1 0.09197 -0.06640 -0.05608
Sb2 -0.04997 0.17570 0.55042
Sb3 0.09254 -0.06767 -0.05731
Sb4 0.01042 -0.00591 -0.01714
Sb5 0.00822 0.00981 -0.00685
Sb6 -0.00460 -0.00468 0.01272
Sb7 -0.00311 -0.00068 0.01319
Sb8 0.00863 0.00957 -0.00818
Sb9 0.00933 -0.00559 -0.01451
Tl1 -0.00175 0.00198 0.00663
Tl2 -0.00728 0.00070 -0.00893

Sb3 moved by 0.01500 0.00000 0.00000; energy -122169.914954
Li1 -0.00804 -0.01561 0.00709
Li2 0.00186 -0.00253 0.00016
O1 -0.00203 0.00096 0.00504
O2 -0.00148 0.00082 0.00074
O3 -0.00163 -0.00013 0.00136
O4 -0.00707 0.00883 0.01105
O5 0.00362 -0.00138 0.00017
O6 0.01226 0.01202 0.00353
O7 0.11747 -0.03514 0.00746
O8 0.05952 0.00244 0.02247
O9 0.03591 0.01480 -0.00814
O10 0.06667 0.00355 0.02846
O11 0.16805 -0.04939 -0.01178
O12 0.00091 -0.00783 0.01427
O13 0.00480 -0.00102 -0.00026
O14 -0.00612 0.00860 0.01309
O15 -0.00162 -0.00134 0.00365
O16 -0.00158 0.00028 0.00041
O17 -0.00330 0.00111 0.00379
O18 0.00182 -0.00420 0.01307
O19 -0.00620 -0.00193 0.00267
O20 0.00026 -0.00111 0.00415
O21 0.03573 0.02755 -0.01204
O22 0.00299 -0.00976 -0.00681
O23 0.00355 -0.00999 -0.00574
O24 0.01122 0.00874 0.00197
O25 0.00026 -0.00110 0.00360
O26 -0.00549 -0.00115 0.00161
O27 -0.00040 -0.00070 0.00162
Rb1 0.02503 0.00456 0.00696
Rb2 0.00384 -0.01029 0.00614
Rb3 0.00055 0.00095 0.00053
Ag1 -0.00129 0.00083 -0.00136
Ag2 0.00745 0.00404 0.00485
Sb1 -0.00068 -0.00184 -0.01024
Sb2 -0.02948 -0.03668 -0.08369
Sb3 -0.47264 0.07964 0.08364
Sb4 -0.03512 -0.03654 -0.08577
Sb5 0.00082 -0.00122 -0.00987
Sb6 0.01087 0.00463 -0.00874
Sb7 0.00634 0.02371 -0.00075
Sb8 0.00501 0.02239 0.00071
Sb9 0.00801 0.00594 -0.00823
Tl1 -0.00556 -0.00243 -0.00063
Tl2 -0.00511 -0.00308 -0.00025

Sb3 moved by -0.01500 0.00000 0.00000; energy -122169.914984
Li1 0.00836 0.01470 -0.00733
Li2 -0.00095 0.00239 -0.00109
O1 0.00259 -0.00067 -0.00423
O2 0.00114 -0.00060 -0.00070
O3 0.00134 0.00049 -0.00121
O4 0.00791 -0.00901 -0.01148
O5 -0.00362 0.00115 -0.00021
O6 -0.01269 -0.01104 -0.00287
O7 -0.12730 0.04062 -0.00601
O8 -0.05995 -0.00283 -0.02299
O9 -0.03523 -0.01441 0.00797
O10 -0.06632 -0.00409 -0.02874
O11 -0.15521 0.04257 0.00838
O12 -0.00070 0.00752 -0.01512
O13 -0.00433 0.00148 0.00073
O14 0.00561 -0.00844 -0.01217
O15 0.00240 0.00190 -0.00306
O16 0.00156 -0.00058 -0.00073
O17 0.00245 -0.00140 -0.00466
O18 -0.00156 0.00447 -0.01280
O19 0.00564 0.00240 -0.00310
O20 -0.00047 0.00122 -0.00478
O21 -0.03510 -0.02785 0.01143
O22 -0.00226 0.00988 0.00646
O23 -0.00226 0.00903 0.00531
O24 -0.01235 -0.00870 -0.00098
O25 -0.00051 0.00152 -0.00290
O26 0.00617 0.00109 -0.00059
O27 0.00002 -0.00121 -0.00264
Rb1 -0.02542 -0.00501 -0.00756
Rb2 -0.00368 0.01015 -0.00492
Rb3 -0.00076 -0.00113 -0.00035
Ag1 0.00104 -0.00069 0.00116
Ag2 -0.00754 -0.00334 -0.00493
Sb1 -0.00133 0.00248 0.00774
Sb2 0.02746 0.03768 0.08245
Sb3 0.46861 -0.07838 -0.08018
Sb4 0.03694 0.03579 0.08545
Sb5 0.00075 0.00079 0.01121
Sb6 -0.00911 -0.00505 0.01022
Sb7 -0.00608 -0.02337 0.00101
Sb8 -0.00701 -0.02218 0.00003
Sb9 -0.00883 -0.00483 0.00690
Tl1 0.00605 0.00237 0.00215
Tl2 0.00453 0.00314 -0.00031

Sb3 moved by 0.00423 0.01439 0.00000; energy -122169.914976
Li1 -0.01486 0.02289 -0.00118
Li2 -0.00054 0.00328 -0.00021
O1 -0.00059 0.00114 0.00035
O2 0.00079 0.00068 -0.00006
O3 -0.00182 -0.00381 0.00270
O4 0.00295 -0.00237 -0.00216
O5 0.00339 -0.00253 -0.00454
O6 0.00150 -0.01470 -0.00320
O7 -0.00984 0.04106 0.00421
O8 0.02197 0.04384 0.03889
O9 0.02350 0.09180 -0.03940
O10 0.02676 0.04005 0.03090
O11 -0.00538 0.03551 0.01009
O12 0.00476 0.01396 -0.00278
O13 0.00406 -0.00090 -0.00598
O14 0.00095 -0.00120 -0.00154
O15 0.00152 0.00277 -0.00125
O16 -0.00107 0.00247 -0.00090
O17 -0.00164 0.00066 -0.00173
O18 0.00505 0.01412 -0.00107
O19 -0.01367 0.00001 0.00845
O20 -0.00523 -0.00601 0.01435
O21 0.02927 0.10884 -0.04839
O22 -0.00262 -0.02988 -0.01158
O23 -0.00043 -0.02970 -0.01136
O24 0.00027 -0.01541 -0.00318
O25 -0.00512 -0.00454 0.01538
O26 -0.01095 -0.00216 0.00713
O27 -0.00218 -0.00519 0.00122
Rb1 0.00771 -0.00503 0.00216
Rb2 -0.00807 0.00803 -0.00395
Rb3 0.00172 0.00178 0.00287
Ag1 0.00025 0.00124 0.00077
Ag2 0.00922 0.00229 0.00452
Sb1 -0.00349 0.00352 0.00012
Sb2 -0.04403 0.01137 0.03993
Sb3 -0.05653 -0.47280 -0.03340
Sb4 -0.04481 0.00869 0.04625
Sb5 -0.00177 0.00214 0.00312
Sb6 0.00571 -0.00644 -0.01201
Sb7 0.04661 0.08074 -0.00749
Sb8 0.04465 0.07861 -0.00883
Sb9 0.00483 -0.00483 -0.01018
Tl1 -0.00489 -0.00825 -0.00850
Tl2 -0.00784 -0.00573 -0.00857

Sb3 moved by -0.00423 -0.01439 0.00000; energy -122169.914966
Li1 0.01475 -0.02354 0.00085
Li2 0.00149 -0.00343 -0.00074
O1 0.00116 -0.00084 0.00045
O2 -0.00112 -0.00044 0.00008
O3 0.00154 0.00416 -0.00256
O4 -0.00207 0.00221 0.00173
O5 -0.00339 0.00232 0.00450
O6 -0.00175 0.01566 0.00376
O7 0.01033 -0.04227 -0.00497
O8 -0.02164 -0.04363 -0.03691
O9 -0.01962 -0.08038 0.03302
O10 -0.02719 -0.04080 -0.03288
O11 0.00413 -0.03490 -0.00886
O12 -0.00456 -0.01416 0.00181
O13 -0.00359 0.00132 0.00644
O14 -0.00151 0.00134 0.00248
O15 -0.00073 -0.00221 0.00183
O16 0.00107 -0.00278 0.00063
O17 0.00080 -0.00097 0.00089
O18 -0.00476 -0.01389 0.00142
O19 0.01320 0.00036 -0.00890
O20 0.00503 0.00609 -0.01494
O21 -0.03281 -0.12193 0.05538
O22 0.00340 0.03005 0.01126
O23 0.00165 0.02864 0.01082
O24 -0.00158 0.01547 0.00429
O25 0.00487 0.00499 -0.01467
O26 0.01156 0.00219 -0.00607
O27 0.00178 0.00328 -0.00222
Rb1 -0.00790 0.00471 -0.00265
Rb2 0.00832 -0.00812 0.00521
Rb3 -0.00194 -0.00194 -0.00271
Ag1 -0.00049 -0.00110 -0.00096
Ag2 -0.00927 -0.00168 -0.00456
Sb1 0.00145 -0.00289 -0.00260
Sb2 0.04152 -0.01123 -0.04158
Sb3 0.05737 0.47422 0.03214
Sb4 0.04716 -0.00850 -0.04613
Sb5 0.00336 -0.00255 -0.00181
Sb6 -0.00396 0.00614 0.01350
Sb7 -0.04688 -0.08073 0.00830
Sb8 -0.04610 -0.07797 0.00906
Sb9 -0.00565 0.00579 0.00881
Tl1 0.00543 0.00820 0.01007
Tl2 0.00718 0.00576 0.00795

Sb3 moved by 0.00125 0.00424 0.01433; energy -122169.914388
Li1 0.00121 0.00278 -0.01024
Li2 -0.00176 0.00160 -0.00005
O1 0.00002 0.00259 -0.00865
O2 0.00154 -0.00069 -0.00750
O3 0.00119 0.00043 -0.00259
O4 0.00512 -0.00321 -0.00341
O5 0.00712 -0.00868 -0.01492
O6 0.00037 -0.01699 0.00704
O7 -0.00954 0.01888 0.04670
O8 0.03609 0.05118 0.11858
O9 0.00138 -0.00685 0.03075
O10 0.04368 0.04033 0.10491
O11 -0.02433 0.02653 0.05257
O12 0.01420 0.01366 -0.01354
O13 0.00786 -0.00718 -0.01853
O14 0.00291 -0.00352 -0.00414
O15 0.00325 0.00292 -0.00586
O16 -0.00104 0.00197 -0.00987
O17 -0.00199 0.00254 -0.01154
O18 0.01369 0.01174 -0.00998
O19 0.00338 -0.00004 0.00331
O20 0.00022 0.00030 -0.00294
O21 -0.00031 -0.01670 0.03582
O22 -0.00260 0.00376 0.01403
O23 -0.00135 0.00008 0.01648
O24 -0.00093 -0.02296 0.00713
O25 -0.00010 0.00054 -0.00323
O26 0.00399 -0.00023 0.00202
O27 -0.00003 -0.00125 -0.00546
Rb1 0.00483 -0.00148 -0.00505
Rb2 -0.00062 0.00069 -0.00418
Rb3 0.00376 0.00327 0.00782
Ag1 0.00322 -0.00027 0.00706
Ag2 0.01644 0.00601 0.00321
Sb1 -0.00906 0.00476 0.01364
Sb2 -0.08620 0.06300 0.05764
Sb3 0.06070 -0.19538 -0.52151
Sb4 -0.08950 0.06941 0.08236
Sb5 -0.00657 0.00609 0.01810
Sb6 -0.00781 -0.00995 0.01003
Sb7 0.00231 0.00296 -0.01179
Sb8 0.00359 0.00164 -0.01523
Sb9 -0.00929 -0.01015 0.01342
Tl1 0.00510 -0.01693 0.02045
Tl2 0.00587 -0.01720 0.01713

Sb3 moved by -0.00125 -0.00424 -0.01433; energy -122169.914372
Li1 -0.00097 -0.00391 0.00999
Li2 0.00269 -0.00177 -0.00087
O1 0.00051 -0.00226 0.00947
O2 -0.00188 0.00091 0.00751
O3 -0.00149 -0.00009 0.00278
O4 -0.00420 0.00301 0.00301
O5 -0.00709 0.00844 0.01491
O6 -0.00068 0.01788 -0.00628
O7 0.01004 -0.01990 -0.04758
O8 -0.03254 -0.04501 -0.10469
O9 -0.00056 0.00694 -0.03045
O10 -0.04813 -0.04638 -0.11940
O11 0.02431 -0.02657 -0.05128
O12 -0.01417 -0.01405 0.01264
O13 -0.00744 0.00764 0.01897
O14 -0.00351 0.00372 0.00506
O15 -0.00247 -0.00237 0.00646
O16 0.00103 -0.00225 0.00958
O17 0.00119 -0.00287 0.01071
O18 -0.01322 -0.01137 0.01030
O19 -0.00397 0.00040 -0.00360
O20 -0.00037 -0.00019 0.00238
O21 0.00070 0.01692 -0.03714
O22 0.00337 -0.00364 -0.01442
O23 0.00259 -0.00106 -0.01689
O24 -0.00032 0.02316 -0.00620
O25 -0.00020 -0.00011 0.00387
O26 -0.00330 0.00028 -0.00110
O27 -0.00036 -0.00063 0.00442
Rb1 -0.00500 0.00111 0.00465
Rb2 0.00076 -0.00073 0.00535
Rb3 -0.00400 -0.00346 -0.00766
Ag1 -0.00346 0.00039 -0.00730
Ag2 -0.01644 -0.00526 -0.00326
Sb1 0.00703 -0.00410 -0.01618
Sb2 0.08254 -0.06121 -0.05846
Sb3 -0.06169 0.19539 0.52303
Sb4 0.09325 -0.07119 -0.08371
Sb5 0.00816 -0.00651 -0.01676
Sb6 0.00950 0.00946 -0.00876
Sb7 -0.00214 -0.00230 0.01201
Sb8 -0.00555 -0.00177 0.01605
Sb9 0.00853 0.01128 -0.01462
Tl1 -0.00454 0.01671 -0.01870
Tl2 -0.00652 0.01736 -0.01785

Sb4 moved by 0.01500 0.00000 0.00000; energy -122169.915089
Li1 0.00232 -0.00315 0.00116
Li2 -0.01003 -0.01465 0.00544
O1 0.00054 -0.00131 0.00647
O2 -0.00521 -0.00072 0.00162
O3 -0.00122 -0.00017 0.00172
O4 -0.00178 0.00152 0.00503
O5 -0.00294 0.00043 0.00047
O6 -0.00094 0.00096 0.00172
O7 -0.00653 0.00798 0.01111
O8 0.00383 -0.00227 -0.00086
O9 0.01113 0.00827 0.00031
O10 0.13320 -0.02849 -0.00659
O11 0.06450 0.00264 0.03116
O12 0.03790 0.04325 -0.01847
O13 0.05581 -0.00306 0.02018
O14 0.12062 -0.04515 0.00687
O15 -0.00512 -0.00722 0.01367
O16 0.00326 -0.00145 0.00001
O17 -0.00849 0.00923 0.00909
O18 -0.00115 -0.00105 0.00284
O19 -0.00270 0.00108 -0.00009
O20 -0.00208 0.00092 0.00241
O21 0.00314 -0.00311 0.01184
O22 -0.00657 -0.00186 0.00159
O23 0.00007 -0.00204 0.00392
O24 0.03677 0.02639 -0.01353
O25 0.00428 -0.01161 -0.00578
O26 0.00331 -0.01166 -0.00647
O27 0.01235 0.00875 0.00249
Rb1 0.02330 0.00699 0.00900
Rb2 -0.00277 -0.00208 0.00337
Rb3 0.02078 0.00511 0.00898
Ag1 -0.00273 -0.00241 -0.00025
Ag2 -0.00084 0.00127 -0.00076
Sb1 0.00728 0.00473 -0.00991
Sb2 -0.00171 -0.00160 -0.01007
Sb3 -0.03633 -0.03687 -0.08069
Sb4 -0.45515 0.03881 0.08369
Sb5 -0.02082 -0.02684 -0.08603
Sb6 0.00264 -0.00041 -0.00648
Sb7 0.00923 0.00369 -0.00760
Sb8 0.00863 0.02639 0.00091
Sb9 0.00955 0.02611 -0.00241
Tl1 -0.00120 0.00102 -0.00076
Tl2 0.00185 -0.01633 0.00967

Sb4 moved by -0.01500 0.00000 0.00000; energy -122169.915041
Li1 -0.00213 0.00214 -0.00140
Li2 0.01082 0.01446 -0.00638
O1 0.00009 0.00160 -0.00576
O2 0.00493 0.00086 -0.00160
O3 0.00095 0.00052 -0.00154
O4 0.00269 -0.00173 -0.00545
O5 0.00297 -0.00069 -0.00049
O6 0.00057 0.00000 -0.00102
O7 0.00672 -0.00883 -0.01178
O8 -0.00394 0.00204 0.00059
O9 -0.01027 -0.00772 -0.00054
O10 -0.14514 0.03378 0.01017
O11 -0.06527 -0.00273 -0.03030
O12 -0.03822 -0.04291 0.01720
O13 -0.05509 0.00368 -0.01928
O14 -0.11195 0.03884 -0.00797
O15 0.00593 0.00776 -0.01292
O16 -0.00322 0.00114 -0.00027
O17 0.00773 -0.00956 -0.00992
O18 0.00145 0.00137 -0.00249
O19 0.00220 -0.00073 -0.00033
O20 0.00194 -0.00081 -0.00311
O21 -0.00297 0.00282 -0.01254
O22 0.00730 0.00199 -0.00198
O23 0.00106 0.00120 -0.00429
O24 -0.03771 -0.02665 0.01466
O25 -0.00471 0.01217 0.00654
O26 -0.00260 0.01161 0.00747
O27 -0.01270 -0.01066 -0.00348
Rb1 -0.02317 -0.00720 -0.00928
Rb2 0.00289 0.00202 -0.00217
Rb3 -0.02124 -0.00540 -0.00896
Ag1 0.00255 0.00252 0.00012
Ag2 0.00074 -0.00061 0.00065
Sb1 -0.00933 -0.00393 0.00733
Sb2 -0.00056 0.00214 0.00824
Sb3 0.03573 0.03780 0.08214
Sb4 0.46036 -0.03900 -0.08549
Sb5 0.02206 0.02603 0.08678
Sb6 -0.00092 0.00008 0.00785
Sb7 -0.00918 -0.00334 0.00795
Sb8 -0.01014 -0.02633 -0.00019
Sb9 -0.01054 -0.02505 0.00117
Tl1 0.00175 -0.00111 0.00238
Tl2 -0.00243 0.01646 -0.01031

Sb4 moved by 0.00423 0.01439 0.00000; energy -122169.914500
Li1 -0.00112 0.00352 0.00043
Li2 -0.01543 0.02867 0.00208
O1 -0.00518 -0.00359 0.01791
O2 -0.01080 -0.00156 0.00838
O3 -0.00186 -0.00328 0.00255
O4 0.00042 0.00032 0.00030
O5 -0.00121 0.00117 0.00039
O6 -0.00176 -0.00345 0.00230
O7 0.00083 -0.00199 -0.00278
O8 0.00205 -0.00369 -0.00607
O9 0.00247 -0.01446 -0.00375
O10 0.00017 0.03392 0.00955
O11 0.02783 0.04105 0.04130
O12 0.06031 0.15747 -0.06257
O13 0.01520 0.03678 0.01719
O14 -0.01479 0.04524 0.00217
O15 0.00441 0.01338 -0.00197
O16 0.00269 -0.00191 -0.00394
O17 0.00294 -0.00520 -0.00200
O18 0.00107 0.00133 -0.00052
O19 -0.00013 0.00153 0.00038
O20 -0.00008 -0.00019 0.00080
O21 0.00529 0.01257 -0.00128
O22 -0.01334 -0.00138 0.00760
O23 -0.00514 -0.00625 0.01399
O24 0.02699 0.09632 -0.04182
O25 -0.00307 -0.02842 -0.01317
O26 -0.00280 -0.03285 -0.01390
O27 -0.00145 -0.01663 -0.00716
Rb1 0.01176 -0.00268 0.00478
Rb2 -0.00388 -0.00174 -0.00599
Rb3 0.00967 -0.00236 0.00528
Ag1 -0.00446 -0.00642 -0.00586
Ag2 0.00033 0.00208 0.00016
Sb1 0.00556 -0.00772 -0.01241
Sb2 -0.00366 0.00373 0.00128
Sb3 -0.04544 0.00828 0.04561
Sb4 -0.09238 -0.52946 -0.00307
Sb5 -0.03305 0.00896 0.04338
Sb6 -0.00072 0.00261 0.00181
Sb7 0.00541 -0.00746 -0.01269
Sb8 0.04698 0.08499 -0.00658
Sb9 0.04153 0.08463 -0.01441
Tl1 0.00130 0.00186 0.00232
Tl2 -0.01344 0.01226 -0.01004

Sb4 moved by -0.00423 -0.01439 0.00000; energy -122169.914516
Li1 0.00130 -0.00451 -0.00065
Li2 0.01671 -0.02934 -0.00297
O1 0.00579 0.00387 -0.01721
O2 0.01051 0.00176 -0.00832
O3 0.00157 0.00363 -0.00236
O4 0.00048 -0.00051 -0.00074
O5 0.00124 -0.00141 -0.00044
O6 0.00139 0.00441 -0.00161
O7 -0.00058 0.00118 0.00211
O8 -0.00213 0.00349 0.00581
O9 -0.00141 0.01499 0.00341
O10 0.00061 -0.03501 -0.00998
O11 -0.02777 -0.04092 -0.03864
O12 -0.05416 -0.14117 0.05334
O13 -0.01477 -0.03609 -0.01718
O14 0.01441 -0.04487 -0.00119
O15 -0.00358 -0.01272 0.00257
O16 -0.00267 0.00157 0.00366
O17 -0.00376 0.00484 0.00116
O18 -0.00076 -0.00102 0.00087
O19 -0.00037 -0.00121 -0.00076
O20 -0.00007 0.00029 -0.00147
O21 -0.00508 -0.01294 0.00065
O22 0.01414 0.00144 -0.00800
O23 0.00631 0.00538 -0.01434
O24 -0.03258 -0.10919 0.04954
O25 0.00274 0.02906 0.01400
O26 0.00348 0.03273 0.01486
O27 0.00094 0.01476 0.00634
Rb1 -0.01182 0.00223 -0.00518
Rb2 0.00406 0.00171 0.00721
Rb3 -0.00997 0.00226 -0.00514
Ag1 0.00422 0.00651 0.00567
Ag2 -0.00042 -0.00143 -0.00026
Sb1 -0.00760 0.00833 0.00981
Sb2 0.00138 -0.00320 -0.00311
Sb3 0.04428 -0.00826 -0.04459
Sb4 0.09129 0.52582 0.00367
Sb5 0.03479 -0.00891 -0.04215
Sb6 0.00247 -0.00291 -0.00047
Sb7 -0.00538 0.00792 0.01304
Sb8 -0.04903 -0.08529 0.00774
Sb9 -0.04209 -0.08314 0.01265
Tl1 -0.00078 -0.00193 -0.00074
Tl2 0.01268 -0.01215 0.00934

Sb4 moved by 0.00125 0.00424 0.01433; energy -122169.914458
Li1 -0.00226 0.00116 -0.00112
Li2 0.00073 0.00623 -0.01078
O1 0.00084 0.00249 0.00138
O2 0.00259 -0.00061 0.00303
O3 0.00058 0.00023 -0.00398
O4 0.00112 0.00040 -0.00858
O5 -0.00113 -0.00034 -0.00745
O6 0.00064 0.00027 -0.00312
O7 0.00338 -0.00437 -0.00525
O8 0.00644 -0.00929 -0.01804
O9 0.00255 -0.02181 0.00779
O10 -0.01313 0.02050 0.05314
O11 0.05197 0.04202 0.13579
O12 -0.00351 -0.01355 0.02625
O13 0.03259 0.02686 0.09559
O14 -0.01226 0.02035 0.04985
O15 0.01572 0.01010 -0.00834
O16 0.00704 -0.00795 -0.01499
O17 0.00401 -0.00526 -0.00409
O18 0.00284 0.00137 -0.00508
O19 0.00166 -0.00105 -0.00821
O20 0.00033 -0.00031 -0.00812
O21 0.01573 0.01347 -0.01434
O22 0.00358 -0.00016 0.00189
O23 -0.00029 0.00056 -0.00166
O24 -0.00070 -0.00635 0.02933
O25 -0.00314 0.00364 0.01122
O26 -0.00316 0.00352 0.01311
O27 -0.00433 -0.02212 0.00470
Rb1 0.01058 0.00149 -0.00373
Rb2 0.00459 -0.00945 0.01209
Rb3 0.00857 0.00144 -0.00225
Ag1 0.00423 -0.01613 0.01437
Ag2 0.00338 0.00006 0.00626
Sb1 -0.00745 -0.01210 0.01050
Sb2 -0.01076 0.00528 0.01659
Sb3 -0.09633 0.07347 0.08398
Sb4 0.05411 -0.18405 -0.51464
Sb5 -0.08043 0.06935 0.06208
Sb6 -0.00811 0.00702 0.01441
Sb7 -0.00984 -0.00979 0.00941
Sb8 0.00539 0.00436 -0.00974
Sb9 0.00720 0.00446 -0.01259
Tl1 0.00657 0.00152 0.01090
Tl2 -0.00213 0.00307 -0.00758

Sb4 moved by -0.00125 -0.00424 -0.01433; energy -122169.914465
Li1 0.00245 -0.00214 0.00088
Li2 0.00015 -0.00626 0.00991
O1 -0.00026 -0.00220 -0.00068
O2 -0.00285 0.00083 -0.00309
O3 -0.00087 0.00012 0.00414
O4 -0.00023 -0.00059 0.00814
O5 0.00118 0.00008 0.00742
O6 -0.00103 0.00067 0.00384
O7 -0.00310 0.00350 0.00460
O8 -0.00650 0.00906 0.01780
O9 -0.00159 0.02224 -0.00798
O10 0.01291 -0.02101 -0.05356
O11 -0.04783 -0.03626 -0.11971
O12 0.00315 0.01186 -0.02634
O13 -0.03502 -0.03006 -0.10930
O14 0.01163 -0.02002 -0.04868
O15 -0.01504 -0.00957 0.00897
O16 -0.00704 0.00764 0.01470
O17 -0.00487 0.00497 0.00322
O18 -0.00253 -0.00106 0.00542
O19 -0.00216 0.00139 0.00782
O20 -0.00046 0.00042 0.00741
O21 -0.01533 -0.01369 0.01364
O22 -0.00287 0.00018 -0.00218
O23 0.00147 -0.00141 0.00132
O24 -0.00025 0.00720 -0.02894
O25 0.00277 -0.00312 -0.01049
O26 0.00383 -0.00355 -0.01208
O27 0.00390 0.02040 -0.00578
Rb1 -0.01070 -0.00186 0.00321
Rb2 -0.00438 0.00930 -0.01078
Rb3 -0.00886 -0.00162 0.00249
Ag1 -0.00447 0.01639 -0.01471
Ag2 -0.00348 0.00060 -0.00636
Sb1 0.00542 0.01288 -0.01298
Sb2 0.00846 -0.00471 -0.01843
Sb3 0.09378 -0.07146 -0.08145
Sb4 -0.05292 0.18154 0.51328
Sb5 0.08344 -0.07100 -0.06206
Sb6 0.00986 -0.00737 -0.01302
Sb7 0.00980 0.01007 -0.00919
Sb8 -0.00695 -0.00398 0.01038
Sb9 -0.00817 -0.00372 0.01146
Tl1 -0.00603 -0.00160 -0.00929
Tl2 0.00158 -0.00309 0.00702

Sb5 moved by 0.01500 0.00000 0.00000; energy -122169.914917
Li1 0.00035 -0.00077 -0.00054
Li2 -0.00814 0.00009 -0.00907
O1 0.00920 -0.01541 -0.00755
O2 0.00358 -0.01997 -0.01104
O3 0.00963 0.00642 0.00221
O4 -0.00140 -0.00091 0.01169
O5 -0.01119 -0.00118 0.00093
O6 -0.00159 -0.00023 0.00216
O7 -0.00223 0.00119 0.00478
O8 -0.00334 0.00106 0.00068
O9 -0.00157 -0.00030 0.00107
O10 -0.00645 0.00745 0.00772
O11 0.00249 -0.00149 0.00067
O12 0.00987 0.01173 0.00000
O13 0.10452 -0.03581 -0.00219
O14 0.04944 -0.00664 0.01838
O15 0.08603 0.09798 -0.02396
O16 0.04364 -0.00660 0.02060
O17 0.10712 -0.04951 0.00479
O18 -0.00975 -0.00504 0.01167
O19 0.00160 -0.00086 0.00064
O20 -0.00861 0.00508 0.00821
O21 -0.00214 -0.00081 0.00044
O22 -0.00190 0.00052 0.00039
O23 -0.00142 0.00046 0.00333
O24 0.00097 -0.00075 0.00987
O25 -0.00935 0.00108 0.00248
O26 -0.00220 -0.00225 0.00816
O27 0.04443 0.05083 -0.02230
Rb1 0.00000 0.00155 0.00116
Rb2 -0.00145 0.00075 -0.00051
Rb3 0.02788 0.00410 0.00856
Ag1 0.00318 -0.01320 0.00969
Ag2 -0.00302 -0.00132 0.00004
Sb1 0.01392 0.03869 -0.00615
Sb2 0.00935 0.00359 -0.01062
Sb3 -0.00043 -0.00240 -0.00649
Sb4 -0.02020 -0.02904 -0.07489
Sb5 -0.47839 -0.03840 0.11029
Sb6 -0.00782 -0.02873 -0.08269
Sb7 0.00320 0.00067 -0.00699
Sb8 0.01005 0.00166 -0.00813
Sb9 0.01447 0.03588 0.00051
Tl1 0.01962 0.00392 0.01147
Tl2 0.00803 -0.01305 0.01048

Sb5 moved by -0.01500 0.00000 0.00000; energy -122169.914898
Li1 -0.00016 -0.00023 0.00030
Li2 0.00915 -0.00020 0.00801
O1 -0.00878 0.01581 0.00829
O2 -0.00382 0.02013 0.01112
O3 -0.00990 -0.00612 -0.00201
O4 0.00236 0.00066 -0.01223
O5 0.01133 0.00084 -0.00099
O6 0.00124 0.00119 -0.00144
O7 0.00250 -0.00206 -0.00543
O8 0.00326 -0.00134 -0.00093
O9 0.00247 0.00083 -0.00126
O10 0.00638 -0.00802 -0.00786
O11 -0.00286 0.00146 0.00026
O12 -0.00974 -0.01207 -0.00099
O13 -0.11354 0.04227 0.00514
O14 -0.05030 0.00674 -0.01801
O15 -0.08272 -0.09127 0.02295
O16 -0.04322 0.00651 -0.01987
O17 -0.10002 0.04252 -0.00685
O18 0.01009 0.00533 -0.01114
O19 -0.00204 0.00116 -0.00103
O20 0.00857 -0.00496 -0.00890
O21 0.00239 0.00055 -0.00103
O22 0.00270 -0.00049 -0.00077
O23 0.00260 -0.00130 -0.00378
O24 -0.00220 0.00081 -0.00899
O25 0.00895 -0.00052 -0.00169
O26 0.00275 0.00232 -0.00705
O27 -0.04548 -0.05555 0.02251
Rb1 -0.00018 -0.00192 -0.00161
Rb2 0.00163 -0.00081 0.00170
Rb3 -0.02774 -0.00415 -0.00820
Ag1 -0.00341 0.01341 -0.00991
Ag2 0.00297 0.00193 -0.00007
Sb1 -0.01597 -0.03779 0.00364
Sb2 -0.01165 -0.00287 0.00870
Sb3 -0.00051 0.00297 0.00734
Sb4 0.02268 0.02906 0.07563
Sb5 0.47904 0.03504 -0.11031
Sb6 0.00914 0.02797 0.08348
Sb7 -0.00322 -0.00026 0.00723
Sb8 -0.01177 -0.00162 0.00889
Sb9 -0.01509 -0.03498 -0.00175
Tl1 -0.01922 -0.00407 -0.00996
Tl2 -0.00869 0.01310 -0.01114

Sb5 moved by 0.00423 0.01439 0.00000; energy -122169.914151
Li1 0.00024 -0.00109 -0.00075
Li2 -0.00100 -0.00579 -0.02475
O1 0.00189 -0.02833 -0.01026
O2 0.00099 -0.03207 -0.01232
O3 -0.00281 -0.01368 -0.00562
O4 -0.00391 -0.00200 0.01974
O5 -0.01259 -0.00346 0.00723
O6 -0.00268 -0.00292 0.00157
O7 -0.00143 0.00017 -0.00046
O8 -0.00130 0.00196 -0.00097
O9 -0.00179 -0.00321 0.00147
O10 0.00154 -0.00310 -0.00307
O11 0.00185 -0.00202 -0.00351
O12 0.00255 -0.01489 -0.00324
O13 -0.01008 0.03613 0.00126
O14 0.01268 0.03529 0.01624
O15 0.12336 0.18111 -0.04232
O16 0.00628 0.03697 0.02163
O17 -0.02345 0.04720 0.00200
O18 0.00100 0.01461 -0.00241
O19 0.00096 -0.00091 -0.00320
O20 0.00144 -0.00487 -0.00472
O21 0.00025 0.00127 -0.00272
O22 -0.00048 0.00098 0.00010
O23 0.00064 -0.00059 0.00068
O24 0.00375 0.01342 0.00055
O25 -0.01731 0.00025 0.00962
O26 -0.00601 -0.00538 0.01523
O27 0.05831 0.11344 -0.04469
Rb1 0.00126 0.00269 0.00329
Rb2 0.00003 0.00087 0.00182
Rb3 0.01142 -0.00630 0.00393
Ag1 -0.00448 0.00849 -0.00536
Ag2 -0.00367 -0.00376 -0.00418
Sb1 0.03414 0.09262 -0.02342
Sb2 0.00838 -0.00867 -0.01146
Sb3 -0.00144 0.00214 0.00413
Sb4 -0.03043 0.00779 0.04676
Sb5 -0.17308 -0.55440 0.01556
Sb6 -0.02953 0.00822 0.05031
Sb7 0.00029 0.00351 0.00421
Sb8 0.00581 -0.00700 -0.01176
Sb9 0.04088 0.08678 -0.00992
Tl1 0.01265 -0.00185 0.00927
Tl2 -0.00512 0.01037 -0.00549

Sb5 moved by -0.00423 -0.01439 0.00000; energy -122169.914178
Li1 -0.00004 0.00010 0.00052
Li2 0.00193 0.00573 0.02403
O1 -0.00140 0.02862 0.01104
O2 -0.00127 0.03229 0.01242
O3 0.00242 0.01406 0.00597
O4 0.00479 0.00175 -0.02024
O5 0.01276 0.00320 -0.00732
O6 0.00231 0.00388 -0.00084
O7 0.00169 -0.00103 -0.00023
O8 0.00124 -0.00222 0.00070
O9 0.00271 0.00374 -0.00168
O10 -0.00157 0.00257 0.00292
O11 -0.00219 0.00200 0.00443
O12 -0.00223 0.01455 0.00217
O13 0.01049 -0.03598 -0.00075
O14 -0.01322 -0.03524 -0.01526
O15 -0.10910 -0.16247 0.03763
O16 -0.00612 -0.03684 -0.02156
O17 0.02367 -0.04776 -0.00289
O18 -0.00062 -0.01422 0.00279
O19 -0.00144 0.00121 0.00282
O20 -0.00156 0.00494 0.00402
O21 -0.00002 -0.00153 0.00209
O22 0.00129 -0.00097 -0.00045
O23 0.00056 -0.00026 -0.00112
O24 -0.00495 -0.01347 0.00038
O25 0.01692 0.00026 -0.00884
O26 0.00663 0.00543 -0.01412
O27 -0.06684 -0.12938 0.05053
Rb1 -0.00142 -0.00308 -0.00371
Rb2 0.00013 -0.00093 -0.00064
Rb3 -0.01161 0.00607 -0.00371
Ag1 0.00419 -0.00838 0.00514
Ag2 0.00358 0.00436 0.00413
Sb1 -0.03570 -0.09158 0.02061
Sb2 -0.01063 0.00921 0.00958
Sb3 0.00047 -0.00161 -0.00324
Sb4 0.03240 -0.00860 -0.04645
Sb5 0.16774 0.55015 -0.01654
Sb6 0.03152 -0.00807 -0.04911
Sb7 -0.00028 -0.00308 -0.00397
Sb8 -0.00758 0.00716 0.01254
Sb9 -0.04203 -0.08614 0.00904
Tl1 -0.01219 0.00185 -0.00772
Tl2 0.00453 -0.01028 0.00485

Sb5 moved by 0.00125 0.00424 0.01433; energy -122169.914545
Li1 0.00144 -0.00299 0.00333
Li2 -0.00899 -0.02316 0.01738
O1 -0.00149 -0.00054 0.00994
O2 -0.00359 0.00319 0.00872
O3 -0.00493 -0.02184 0.00446
O4 0.00452 0.00364 0.00515
O5 0.00219 -0.00095 0.00551
O6 0.00060 0.00019 -0.00338
O7 -0.00035 -0.00119 -0.00884
O8 -0.00227 -0.00122 -0.00744
O9 0.00269 -0.00019 -0.00250
O10 0.00447 -0.00485 -0.00244
O11 0.00882 -0.01053 -0.01674
O12 0.00174 -0.02015 0.00525
O13 -0.00883 0.01682 0.05199
O14 0.03659 0.01323 0.10905
O15 0.01194 0.01612 0.01414
O16 0.02151 0.02431 0.13677
O17 -0.00625 0.01672 0.04864
O18 0.01323 0.00845 -0.00491
O19 0.00828 -0.00952 -0.01538
O20 0.00206 -0.00493 -0.00319
O21 0.00349 0.00095 -0.00624
O22 0.00141 -0.00112 -0.00912
O23 0.00170 0.00002 -0.00818
O24 0.01942 0.01428 -0.01093
O25 0.00300 -0.00020 0.00342
O26 0.00045 0.00133 0.00123
O27 -0.00030 -0.00315 0.02728
Rb1 0.00446 0.00439 0.00710
Rb2 0.00246 0.00063 0.00851
Rb3 0.00744 -0.00104 -0.00543
Ag1 -0.00215 0.00453 -0.00716
Ag2 0.00600 -0.01710 0.01317
Sb1 0.00802 0.01286 -0.01862
Sb2 -0.00758 -0.01170 0.00705
Sb3 -0.01086 0.00625 0.01823
Sb4 -0.09155 0.06972 0.06397
Sb5 0.05586 -0.17775 -0.50402
Sb6 -0.08213 0.07937 0.05456
Sb7 -0.00907 0.00780 0.01498
Sb8 -0.01112 -0.01112 0.00978
Sb9 0.00784 0.00894 -0.01040
Tl1 0.01468 0.00583 0.00291
Tl2 -0.00485 0.00571 -0.00764

Sb5 moved by -0.00125 -0.00424 -0.01433; energy -122169.914509
Li1 -0.00124 0.00199 -0.00356
Li2 0.00975 0.02262 -0.01801
O1 0.00197 0.00092 -0.00918
O2 0.00331 -0.00300 -0.00865
O3 0.00462 0.02241 -0.00433
O4 -0.00364 -0.00387 -0.00572
O5 -0.00207 0.00071 -0.00564
O6 -0.00096 0.00079 0.00409
O7 0.00061 0.00032 0.00816
O8 0.00224 0.00097 0.00717
O9 -0.00177 0.00071 0.00232
O10 -0.00445 0.00427 0.00231
O11 -0.00911 0.01049 0.01767
O12 -0.00152 0.01971 -0.00615
O13 0.00931 -0.01646 -0.05171
O14 -0.03462 -0.01015 -0.09441
O15 -0.01230 -0.01730 -0.01337
O16 -0.02329 -0.02756 -0.15408
O17 0.00509 -0.01673 -0.04923
O18 -0.01295 -0.00815 0.00526
O19 -0.00878 0.00984 0.01499
O20 -0.00218 0.00508 0.00249
O21 -0.00326 -0.00121 0.00561
O22 -0.00063 0.00116 0.00876
O23 -0.00051 -0.00086 0.00772
O24 -0.02042 -0.01415 0.01181
O25 -0.00341 0.00065 -0.00257
O26 0.00017 -0.00126 -0.00012
O27 0.00059 0.00242 -0.02895
Rb1 -0.00459 -0.00473 -0.00753
Rb2 -0.00229 -0.00070 -0.00731
Rb3 -0.00764 0.00087 0.00555
Ag1 0.00197 -0.00447 0.00700
Ag2 -0.00610 0.01786 -0.01338
Sb1 -0.01021 -0.01247 0.01633
Sb2 0.00529 0.01236 -0.00886
Sb3 0.00986 -0.00568 -0.01735
Sb4 0.09214 -0.06880 -0.06244
Sb5 -0.05421 0.17792 0.50877
Sb6 0.08534 -0.08098 -0.05432
Sb7 0.00909 -0.00739 -0.01471
Sb8 0.00931 0.01112 -0.00911
Sb9 -0.00845 -0.00772 0.00902
Tl1 -0.01423 -0.00596 -0.00129
Tl2 0.00417 -0.00559 0.00695

Sb6 moved by 0.01500 0.00000 0.00000; energy -122169.915083
Li1 -0.00002 0.00076 -0.00114
Li2 -0.00024 -0.00020 -0.00204
O1 -0.01524 0.00183 0.00167
O2 -0.00239 -0.00128 0.01186
O3 0.08055 0.06586 -0.00914
O4 0.01182 -0.01896 -0.01008
O5 0.01313 -0.02165 -0.01079
O6 0.00977 0.00432 0.00174
O7 -0.00149 -0.00251 0.01016
O8 -0.01350 -0.00174 0.00212
O9 -0.00147 -0.00047 0.00183
O10 -0.00245 0.00160 0.00486
O11 -0.00361 0.00109 0.00193
O12 -0.00155 -0.00049 0.00125
O13 -0.00579 0.00471 0.00996
O14 0.00147 -0.00067 0.00205
O15 0.01149 0.00737 0.00188
O16 0.07516 -0.03871 0.00850
O17 0.04139 -0.00610 0.02044
O18 0.06973 0.06107 -0.01013
O19 0.04094 -0.00808 0.01306
O20 0.06945 -0.03978 0.00498
O21 -0.00519 -0.00472 0.01034
O22 0.00194 -0.00106 0.00093
O23 -0.00476 0.00476 0.01001
O24 -0.00288 -0.00052 0.00276
O25 -0.00247 0.00105 0.00196
O26 -0.00219 0.00110 0.00502
O27 -0.00229 -0.00219 0.00854
Rb1 -0.00185 -0.00023 -0.00121
Rb2 0.01028 0.00433 0.01006
Rb3 0.00074 0.00219 0.00334
Ag1 0.00579 -0.00988 0.00702
Ag2 0.00558 -0.01164 0.00893
Sb1 0.01206 0.04523 -0.01020
Sb2 0.00567 0.04471 -0.00883
Sb3 0.00951 0.00243 -0.01014
Sb4 0.00287 -0.00236 -0.00880
Sb5 -0.00751 -0.02930 -0.07723
Sb6 -0.45588 -0.02710 0.07242
Sb7 -0.00715 -0.02633 -0.07665
Sb8 0.00291 0.00018 -0.00839
Sb9 0.01194 0.00137 -0.00834
Tl1 0.04877 0.00242 0.01217
Tl2 -0.00304 -0.00243 0.00129

Sb6 moved by -0.01500 0.00000 0.00000; energy -122169.915046
Li1 0.00023 -0.00176 0.00090
Li2 0.00117 0.00005 0.00111
O1 0.01571 -0.00141 -0.00082
O2 0.00204 0.00155 -0.01177
O3 -0.08525 -0.07213 0.01069
O4 -0.01099 0.01867 0.00953
O5 -0.01303 0.02147 0.01082
O6 -0.01016 -0.00343 -0.00097
O7 0.00176 0.00161 -0.01089
O8 0.01355 0.00141 -0.00244
O9 0.00239 0.00100 -0.00202
O10 0.00244 -0.00217 -0.00501
O11 0.00329 -0.00115 -0.00099
O12 0.00172 0.00015 -0.00219
O13 0.00619 -0.00426 -0.00946
O14 -0.00208 0.00088 -0.00107
O15 -0.01071 -0.00679 -0.00135
O16 -0.08225 0.04431 -0.00782
O17 -0.04265 0.00557 -0.02256
O18 -0.06542 -0.05479 0.00936
O19 -0.04123 0.00862 -0.01195
O20 -0.06418 0.03456 -0.00637
O21 0.00544 0.00448 -0.01085
O22 -0.00110 0.00105 -0.00131
O23 0.00599 -0.00562 -0.01050
O24 0.00171 0.00059 -0.00181
O25 0.00217 -0.00061 -0.00121
O26 0.00281 -0.00104 -0.00404
O27 0.00185 0.00026 -0.00968
Rb1 0.00169 -0.00015 0.00076
Rb2 -0.01020 -0.00450 -0.00899
Rb3 -0.00098 -0.00233 -0.00311
Ag1 -0.00601 0.01000 -0.00725
Ag2 -0.00569 0.01237 -0.00902
Sb1 -0.01420 -0.04490 0.00777
Sb2 -0.00784 -0.04386 0.00694
Sb3 -0.01048 -0.00177 0.01096
Sb4 -0.00069 0.00201 0.00902
Sb5 0.00945 0.02933 0.07915
Sb6 0.45970 0.02684 -0.07180
Sb7 0.00679 0.02636 0.07641
Sb8 -0.00470 -0.00004 0.00913
Sb9 -0.01278 -0.00050 0.00715
Tl1 -0.04783 -0.00244 -0.01052
Tl2 0.00235 0.00252 -0.00197

Sb6 moved by 0.00423 0.01439 0.00000; energy -122169.914868
Li1 0.00052 0.00191 0.00061
Li2 0.00011 -0.00036 0.00048
O1 -0.01518 0.00066 0.00729
O2 -0.00520 -0.00448 0.01364
O3 0.08591 0.10546 -0.01525
O4 0.00177 -0.02962 -0.00950
O5 0.00293 -0.03124 -0.00975
O6 -0.00206 -0.01262 -0.00596
O7 -0.00391 -0.00453 0.01543
O8 -0.01169 -0.00277 0.00674
O9 -0.00114 -0.00350 0.00233
O10 -0.00090 -0.00038 -0.00020
O11 -0.00044 0.00161 0.00088
O12 -0.00214 -0.00413 0.00129
O13 0.00293 -0.00246 -0.00454
O14 0.00100 -0.00071 -0.00297
O15 -0.00116 -0.01467 -0.00425
O16 -0.01720 0.04239 -0.00450
O17 0.00582 0.03485 0.02612
O18 0.07512 0.10138 -0.01627
O19 0.00557 0.03301 0.01949
O20 -0.01061 0.04605 -0.00342
O21 0.00413 0.01370 -0.00152
O22 0.00122 -0.00050 -0.00271
O23 0.00297 -0.00460 -0.00528
O24 -0.00030 0.00209 -0.00163
O25 0.00053 0.00160 0.00018
O26 -0.00028 0.00083 0.00046
O27 0.00473 0.01124 -0.00256
Rb1 -0.00085 -0.00111 -0.00179
Rb2 0.00969 0.00019 0.00914
Rb3 0.00287 0.00270 0.00595
Ag1 -0.00288 0.00827 -0.00369
Ag2 -0.00358 0.00964 -0.00474
Sb1 0.03268 0.08967 -0.02253
Sb2 0.02605 0.08655 -0.02257
Sb3 0.00702 -0.00682 -0.01042
Sb4 0.00135 0.00204 0.00402
Sb5 -0.02896 0.00743 0.05677
Sb6 -0.15370 -0.45902 -0.06753
Sb7 -0.03002 0.00673 0.05660
Sb8 -0.00043 0.00150 0.00415
Sb9 0.00646 -0.00733 -0.00966
Tl1 0.01612 -0.01935 0.00659
Tl2 -0.00488 -0.00131 -0.00497

Sb6 moved by -0.00423 -0.01439 0.00000; energy -122169.914854
Li1 -0.00031 -0.00290 -0.00087
Li2 0.00080 0.00021 -0.00142
O1 0.01563 -0.00032 -0.00641
O2 0.00490 0.00471 -0.01359
O3 -0.09777 -0.11726 0.01830
O4 -0.00089 0.02925 0.00896
O5 -0.00286 0.03114 0.00976
O6 0.00157 0.01358 0.00683
O7 0.00410 0.00367 -0.01609
O8 0.01172 0.00253 -0.00712
O9 0.00202 0.00403 -0.00252
O10 0.00088 -0.00018 0.00002
O11 0.00013 -0.00167 0.00002
O12 0.00231 0.00380 -0.00223
O13 -0.00252 0.00296 0.00506
O14 -0.00159 0.00093 0.00393
O15 0.00209 0.01523 0.00470
O16 0.01606 -0.04232 0.00434
O17 -0.00676 -0.03562 -0.02742
O18 -0.06465 -0.09031 0.01435
O19 -0.00596 -0.03227 -0.01887
O20 0.01197 -0.04693 0.00260
O21 -0.00384 -0.01386 0.00089
O22 -0.00041 0.00046 0.00234
O23 -0.00176 0.00371 0.00479
O24 -0.00088 -0.00202 0.00258
O25 -0.00086 -0.00116 0.00061
O26 0.00091 -0.00078 0.00054
O27 -0.00518 -0.01323 0.00153
Rb1 0.00068 0.00071 0.00133
Rb2 -0.00962 -0.00021 -0.00802
Rb3 -0.00307 -0.00287 -0.00568
Ag1 0.00272 -0.00812 0.00349
Ag2 0.00341 -0.00899 0.00463
Sb1 -0.03529 -0.08943 0.02034
Sb2 -0.02773 -0.08557 0.02047
Sb3 -0.00790 0.00730 0.01130
Sb4 0.00082 -0.00240 -0.00378
Sb5 0.03025 -0.00832 -0.05533
Sb6 0.15646 0.46074 0.06778
Sb7 0.03032 -0.00583 -0.05647
Sb8 -0.00133 -0.00134 -0.00344
Sb9 -0.00732 0.00836 0.00841
Tl1 -0.01554 0.01915 -0.00498
Tl2 0.00428 0.00144 0.00430

Sb6 moved by 0.00125 0.00424 0.01433; energy -122169.913895
Li1 0.00063 0.00194 0.00401
Li2 -0.00097 0.00008 0.00506
O1 -0.00001 -0.00059 0.00533
O2 -0.00130 -0.00038 0.00248
O3 0.01455 0.01519 0.02157
O4 -0.00301 -0.00318 0.00656
O5 -0.00269 -0.00300 0.00613
O6 -0.00404 -0.02339 0.00453
O7 0.00218 0.00002 0.00226
O8 0.00098 -0.00155 0.00487
O9 0.00069 -0.00192 -0.00380
O10 -0.00049 0.00090 -0.01038
O11 -0.00010 0.00003 -0.00717
O12 -0.00131 -0.00016 -0.00305
O13 0.00321 -0.00147 -0.00102
O14 0.00691 -0.00929 -0.01483
O15 -0.00243 -0.02239 0.00557
O16 -0.00102 0.01287 0.04827
O17 0.02917 0.03165 0.17322
O18 0.01567 0.01611 0.02090
O19 0.02717 0.01311 0.16416
O20 0.00418 0.01163 0.04955
O21 0.01912 0.01043 -0.00428
O22 0.00879 -0.01129 -0.01699
O23 0.00344 -0.00459 -0.00333
O24 0.00308 0.00195 -0.00565
O25 0.00197 -0.00085 -0.00669
O26 0.00070 0.00086 -0.00633
O27 0.01901 0.01184 -0.00842
Rb1 0.00150 -0.00440 0.01067
Rb2 0.01278 0.00577 0.00545
Rb3 0.00622 0.00484 0.00649
Ag1 -0.00270 0.00495 -0.00522
Ag2 -0.00138 0.00444 -0.00498
Sb1 0.00949 0.01887 -0.01490
Sb2 0.00588 0.01755 -0.01675
Sb3 -0.00734 -0.01179 0.01043
Sb4 -0.00569 0.00363 0.01462
Sb5 -0.08816 0.07562 0.05754
Sb6 0.02339 -0.22388 -0.57898
Sb7 -0.08893 0.08389 0.05666
Sb8 -0.01083 0.00807 0.01489
Sb9 -0.00654 -0.01018 0.00290
Tl1 -0.00066 -0.00434 -0.00711
Tl2 0.00888 -0.01762 0.01573

Sb6 moved by -0.00125 -0.00424 -0.01433; energy -122169.913873
Li1 -0.00043 -0.00295 -0.00425
Li2 0.00189 -0.00024 -0.00598
O1 0.00048 0.00089 -0.00442
O2 0.00095 0.00060 -0.00235
O3 -0.01405 -0.01386 -0.02138
O4 0.00385 0.00300 -0.00707
O5 0.00279 0.00273 -0.00612
O6 0.00361 0.02454 -0.00385
O7 -0.00193 -0.00090 -0.00305
O8 -0.00094 0.00129 -0.00526
O9 0.00021 0.00245 0.00358
O10 0.00046 -0.00144 0.01018
O11 -0.00019 -0.00010 0.00810
O12 0.00146 -0.00019 0.00213
O13 -0.00276 0.00193 0.00157
O14 -0.00746 0.00949 0.01582
O15 0.00325 0.02274 -0.00491
O16 0.00129 -0.01344 -0.04866
O17 -0.02800 -0.02837 -0.15537
O18 -0.01603 -0.01664 -0.02063
O19 -0.02857 -0.01524 -0.18361
O20 -0.00449 -0.01135 -0.05018
O21 -0.01897 -0.01065 0.00362
O22 -0.00800 0.01130 0.01658
O23 -0.00226 0.00376 0.00282
O24 -0.00426 -0.00187 0.00659
O25 -0.00229 0.00130 0.00747
O26 -0.00009 -0.00080 0.00733
O27 -0.01924 -0.01371 0.00735
Rb1 -0.00166 0.00405 -0.01121
Rb2 -0.01276 -0.00591 -0.00428
Rb3 -0.00639 -0.00495 -0.00625
Ag1 0.00245 -0.00476 0.00498
Ag2 0.00133 -0.00383 0.00493
Sb1 -0.01136 -0.01799 0.01218
Sb2 -0.00829 -0.01721 0.01518
Sb3 0.00638 0.01245 -0.00947
Sb4 0.00784 -0.00397 -0.01443
Sb5 0.08811 -0.07468 -0.05509
Sb6 -0.02287 0.22246 0.58095
Sb7 0.09052 -0.08484 -0.05753
Sb8 0.00908 -0.00796 -0.01414
Sb9 0.00571 0.01106 -0.00424
Tl1 0.00112 0.00424 0.00866
Tl2 -0.00947 0.01760 -0.01630

Sb7 moved by 0.01500 0.00000 0.00000; energy -122169.914835
Li1 0.00154 0.01309 0.01419
Li2 0.00336 -0.00016 -0.00101
O1 -0.00359 0.00053 0.00189
O2 -0.00270 0.00200 0.00465
O3 -0.00671 -0.00594 0.01228
O4 -0.01428 -0.00099 0.00222
O5 -0.00058 -0.00157 0.01184
O6 0.07344 0.04178 0.00136
O7 0.00858 -0.02375 -0.01152
O8 0.01215 -0.01988 -0.01129
O9 0.01225 0.00149 0.00225
O10 0.00055 -0.00296 0.01124
O11 -0.01055 -0.00078 0.00527
O12 -0.00120 -0.00148 0.00195
O13 -0.00213 0.00101 0.00446
O14 -0.00425 0.00068 0.00218
O15 -0.00105 -0.00044 0.00245
O16 -0.00652 0.00604 0.01038
O17 0.00169 -0.00149 0.00182
O18 0.01296 0.00697 0.00224
O19 0.10493 -0.06417 0.00943
O20 0.04371 -0.01135 0.01493
O21 0.08503 0.05813 -0.00731
O22 0.05131 -0.00715 0.01764
O23 0.08955 -0.05153 0.00165
O24 -0.00366 -0.00368 0.01156
O25 0.00287 -0.00146 0.00029
O26 -0.00487 0.00583 0.01130
O27 -0.00220 -0.00157 0.00258
Rb1 0.00124 -0.00673 0.00670
Rb2 0.03022 0.00027 0.00535
Rb3 -0.00162 0.00030 -0.00086
Ag1 -0.00272 -0.00035 0.00060
Ag2 0.00647 -0.01076 0.00902
Sb1 0.01068 0.00444 -0.01206
Sb2 0.00720 0.04767 -0.01252
Sb3 0.00578 0.04733 -0.01168
Sb4 0.01029 0.00280 -0.01186
Sb5 0.00402 -0.00086 -0.00895
Sb6 -0.00592 -0.02933 -0.08360
Sb7 -0.48817 0.02067 0.06293
Sb8 -0.02099 -0.01771 -0.07309
Sb9 0.00189 -0.00134 -0.00954
Tl1 0.00476 0.00469 0.01133
Tl2 -0.00275 0.00173 -0.00273

Sb7 moved by -0.01500 0.00000 0.00000; energy -122169.914830
Li1 -0.00124 -0.01426 -0.01454
Li2 -0.00244 -0.00001 0.00005
O1 0.00417 -0.00022 -0.00111
O2 0.00236 -0.00177 -0.00466
O3 0.00640 0.00625 -0.01227
O4 0.01506 0.00089 -0.00263
O5 0.00060 0.00138 -0.01184
O6 -0.07824 -0.04666 0.00020
O7 -0.00837 0.02283 0.01074
O8 -0.01215 0.01974 0.01108
O9 -0.01137 -0.00103 -0.00239
O10 -0.00055 0.00235 -0.01144
O11 0.01034 0.00065 -0.00441
O12 0.00137 0.00114 -0.00290
O13 0.00256 -0.00056 -0.00395
O14 0.00368 -0.00050 -0.00118
O15 0.00183 0.00100 -0.00186
O16 0.00646 -0.00633 -0.01061
O17 -0.00257 0.00120 -0.00264
O18 -0.01261 -0.00661 -0.00195
O19 -0.11235 0.07161 -0.00868
O20 -0.04406 0.01131 -0.01677
O21 -0.08028 -0.05217 0.00568
O22 -0.05025 0.00724 -0.01733
O23 -0.08274 0.04489 -0.00348
O24 0.00251 0.00378 -0.01048
O25 -0.00314 0.00188 0.00046
O26 0.00553 -0.00578 -0.01034
O27 0.00180 -0.00032 -0.00361
Rb1 -0.00137 0.00638 -0.00718
Rb2 -0.03001 -0.00032 -0.00413
Rb3 0.00139 -0.00047 0.00106
Ag1 0.00246 0.00052 -0.00084
Ag2 -0.00655 0.01137 -0.00915
Sb1 -0.01274 -0.00394 0.00965
Sb2 -0.00959 -0.04744 0.01074
Sb3 -0.00663 -0.04649 0.01252
Sb4 -0.00812 -0.00303 0.01203
Sb5 -0.00241 0.00043 0.01023
Sb6 0.00802 0.02945 0.08553
Sb7 0.48927 -0.02193 -0.06181
Sb8 0.01882 0.01756 0.07347
Sb9 -0.00272 0.00234 0.00831
Tl1 -0.00427 -0.00473 -0.00969
Tl2 0.00213 -0.00164 0.00209

Sb7 moved by 0.00423 0.01439 0.00000; energy -122169.914835
Li1 0.01107 0.01545 0.02022
Li2 0.00109 -0.00091 0.00133
O1 -0.00063 0.00191 0.00118
O2 -0.00081 0.00036 0.00021
O3 0.00403 0.01383 -0.00210
O4 -0.01109 -0.00275 0.00886
O5 -0.00255 -0.00264 0.01562
O6 0.06779 0.07865 -0.00445
O7 0.00193 -0.03330 -0.00889
O8 0.00177 -0.03028 -0.00891
O9 -0.00183 -0.01417 -0.00726
O10 -0.00342 -0.00346 0.01542
O11 -0.01075 -0.00336 0.01011
O12 -0.00176 -0.00470 0.00172
O13 -0.00058 -0.00066 0.00022
O14 -0.00028 0.00182 0.00082
O15 -0.00182 -0.00358 0.00221
O16 0.00311 -0.00458 -0.00507
O17 0.00045 -0.00049 -0.00224
O18 -0.00263 -0.01451 -0.00532
O19 -0.03654 0.06454 -0.00489
O20 0.00089 0.03598 0.01025
O21 0.08530 0.09865 -0.01490
O22 0.01040 0.03511 0.01432
O23 -0.02265 0.05191 -0.00112
O24 0.00410 0.01418 -0.00191
O25 0.00037 -0.00085 -0.00460
O26 0.00303 -0.00341 -0.00674
O27 0.00027 0.00128 -0.00285
Rb1 -0.00508 0.00452 -0.00746
Rb2 0.00857 -0.01007 0.00242
Rb3 -0.00059 -0.00031 0.00038
Ag1 -0.00264 -0.00161 -0.00367
Ag2 -0.00318 0.01022 -0.00544
Sb1 0.00659 -0.00781 -0.01252
Sb2 0.02471 0.08782 -0.02735
Sb3 0.02413 0.08779 -0.02434
Sb4 0.00709 -0.00806 -0.01094
Sb5 0.00215 0.00276 0.00461
Sb6 -0.02652 0.00503 0.05977
Sb7 -0.11750 -0.47484 -0.07638
Sb8 -0.02615 0.00731 0.05995
Sb9 -0.00019 0.00216 0.00456
Tl1 0.00959 0.00418 0.01488
Tl2 0.00076 0.00089 0.00028

Sb7 moved by -0.00423 -0.01439 0.00000; energy -122169.914830
Li1 -0.01113 -0.01664 -0.02081
Li2 -0.00018 0.00076 -0.00227
O1 0.00118 -0.00159 -0.00035
O2 0.00048 -0.00014 -0.00020
O3 -0.00438 -0.01360 0.00227
O4 0.01191 0.00257 -0.00924
O5 0.00264 0.00241 -0.01568
O6 -0.07801 -0.08770 0.00674
O7 -0.00171 0.03231 0.00813
O8 -0.00181 0.03025 0.00868
O9 0.00262 0.01469 0.00722
O10 0.00333 0.00286 -0.01554
O11 0.01051 0.00330 -0.00929
O12 0.00190 0.00436 -0.00266
O13 0.00100 0.00113 0.00025
O14 -0.00029 -0.00162 0.00013
O15 0.00262 0.00414 -0.00162
O16 -0.00317 0.00432 0.00485
O17 -0.00129 0.00022 0.00140
O18 0.00304 0.01482 0.00551
O19 0.03398 -0.06325 0.00477
O20 -0.00108 -0.03614 -0.01180
O21 -0.07462 -0.08826 0.01236
O22 -0.00954 -0.03491 -0.01427
O23 0.02568 -0.05383 0.00028
O24 -0.00524 -0.01401 0.00285
O25 -0.00068 0.00125 0.00535
O26 -0.00240 0.00342 0.00769
O27 -0.00067 -0.00317 0.00181
Rb1 0.00485 -0.00492 0.00694
Rb2 -0.00841 0.01000 -0.00121
Rb3 0.00036 0.00013 -0.00017
Ag1 0.00242 0.00181 0.00344
Ag2 0.00316 -0.00955 0.00533
Sb1 -0.00870 0.00850 0.01004
Sb2 -0.02752 -0.08767 0.02578
Sb3 -0.02451 -0.08685 0.02497
Sb4 -0.00484 0.00766 0.01117
Sb5 -0.00055 -0.00320 -0.00329
Sb6 0.02798 -0.00582 -0.05826
Sb7 0.11743 0.47498 0.07794
Sb8 0.02462 -0.00677 -0.05934
Sb9 -0.00061 -0.00115 -0.00581
Tl1 -0.00898 -0.00433 -0.01317
Tl2 -0.00140 -0.00078 -0.00094

Sb7 moved by 0.00125 0.00424 0.01433; energy -122169.914312
Li1 0.01709 0.02210 0.00356
Li2 0.00004 0.00152 0.00283
O1 -0.00111 -0.00074 -0.00669
O2 0.00018 0.00028 -0.00602
O3 0.01595 0.00933 -0.00443
O4 0.00048 -0.00058 0.00599
O5 0.00425 0.00260 0.00363
O6 0.01576 0.01428 0.03025
O7 -0.00213 -0.00519 0.00598
O8 -0.00254 -0.00493 0.00670
O9 -0.00447 -0.02536 0.00119
O10 0.00111 0.00317 0.00112
O11 -0.00203 -0.00111 0.00549
O12 0.00028 -0.00109 -0.00401
O13 0.00036 -0.00085 -0.00739
O14 0.00030 0.00082 -0.00819
O15 0.00089 0.00023 -0.00220
O16 0.00135 -0.00352 -0.00222
O17 0.00610 -0.00907 -0.01444
O18 -0.00470 -0.01954 0.00372
O19 -0.01211 0.02365 0.04652
O20 0.01497 0.01243 0.14942
O21 0.01750 0.01512 0.02329
O22 0.03219 0.00575 0.11049
O23 -0.00759 0.01917 0.05031
O24 0.01693 0.00980 -0.00682
O25 0.00586 -0.01067 -0.01728
O26 0.00381 -0.00321 -0.00436
O27 0.00300 0.00071 -0.00715
Rb1 0.00308 -0.00679 -0.00086
Rb2 -0.00038 -0.00270 -0.00577
Rb3 0.00100 -0.00227 0.00973
Ag1 0.00647 -0.01426 0.01004
Ag2 -0.00255 0.00664 -0.00611
Sb1 -0.00639 -0.01258 0.00389
Sb2 0.00639 0.02022 -0.02011
Sb3 0.00578 0.01829 -0.01627
Sb4 -0.00458 -0.01306 0.00997
Sb5 -0.00561 0.00674 0.01545
Sb6 -0.08108 0.07989 0.05906
Sb7 0.02548 -0.23340 -0.51790
Sb8 -0.08297 0.08015 0.06696
Sb9 -0.00961 0.00723 0.01634
Tl1 0.01745 0.01244 0.00741
Tl2 0.00580 -0.00165 0.00882

Sb7 moved by -0.00125 -0.00424 -0.01433; energy -122169.914312
Li1 -0.01719 -0.02349 -0.00386
Li2 0.00089 -0.00170 -0.00376
O1 0.00165 0.00106 0.00748
O2 -0.00053 -0.00005 0.00602
O3 -0.01614 -0.00900 0.00461
O4 0.00034 0.00039 -0.00633
O5 -0.00419 -0.00282 -0.00360
O6 -0.01558 -0.01264 -0.02943
O7 0.00235 0.00435 -0.00674
O8 0.00254 0.00467 -0.00690
O9 0.00535 0.02608 -0.00140
O10 -0.00115 -0.00379 -0.00139
O11 0.00179 0.00106 -0.00470
O12 -0.00012 0.00076 0.00305
O13 0.00007 0.00130 0.00788
O14 -0.00085 -0.00066 0.00917
O15 -0.00011 0.00031 0.00280
O16 -0.00136 0.00320 0.00200
O17 -0.00693 0.00878 0.01361
O18 0.00502 0.01967 -0.00332
O19 0.01187 -0.02366 -0.04716
O20 -0.01388 -0.01045 -0.13307
O21 -0.01783 -0.01607 -0.02406
O22 -0.03387 -0.00813 -0.12570
O23 0.00895 -0.02014 -0.05057
O24 -0.01822 -0.00970 0.00776
O25 -0.00617 0.01111 0.01802
O26 -0.00322 0.00327 0.00532
O27 -0.00339 -0.00259 0.00611
Rb1 -0.00325 0.00645 0.00044
Rb2 0.00053 0.00263 0.00697
Rb3 -0.00122 0.00211 -0.00958
Ag1 -0.00667 0.01432 -0.01016
Ag2 0.00243 -0.00592 0.00597
Sb1 0.00433 0.01313 -0.00643
Sb2 -0.00856 -0.01946 0.01801
Sb3 -0.00687 -0.01797 0.01742
Sb4 0.00676 0.01283 -0.00970
Sb5 0.00718 -0.00715 -0.01416
Sb6 0.08129 -0.07888 -0.05658
Sb7 -0.02427 0.23517 0.51630
Sb8 0.08264 -0.08144 -0.06758
Sb9 0.00883 -0.00627 -0.01757
Tl1 -0.01681 -0.01243 -0.00576
Tl2 -0.00643 0.00175 -0.00947

Sb8 moved by 0.01500 0.00000 0.00000; energy -122169.914365
Li1 0.03507 0.00745 -0.01000
Li2 0.03418 0.00821 -0.01502
O1 0.00347 -0.00160 0.00215
O2 -0.00795 0.00764 0.01321
O3 -0.00282 -0.00085 0.00270
O4 -0.00378 0.00104 0.00140
O5 -0.00273 0.00151 0.00465
O6 -0.00561 -0.00610 0.01569
O7 -0.01134 -0.00254 0.00345
O8 0.00106 -0.00200 0.01093
O9 0.08313 0.05419 -0.00884
O10 0.00907 -0.02086 -0.01208
O11 0.00797 -0.01953 -0.01075
O12 0.01196 0.00440 0.00095
O13 0.00049 -0.00301 0.01123
O14 -0.01257 -0.00174 0.00538
O15 -0.00141 -0.00013 0.00266
O16 -0.00210 0.00105 0.00509
O17 -0.00457 0.00128 0.00202
O18 -0.00038 -0.00069 0.00260
O19 -0.00677 0.00745 0.01114
O20 0.00251 -0.00099 0.00074
O21 0.01013 0.00304 0.00130
O22 0.10325 -0.04845 0.00831
O23 0.04751 -0.01220 0.01636
O24 0.07796 0.05492 -0.00583
O25 0.05022 -0.01143 0.02254
O26 0.12354 -0.05551 0.00344
O27 -0.00212 -0.00675 0.01597
Rb1 0.00557 -0.00882 0.00299
Rb2 0.00822 0.00392 0.00836
Rb3 -0.00062 -0.00529 0.00631
Ag1 -0.00184 0.00185 -0.00201
Ag2 -0.00216 -0.00105 0.00151
Sb1 0.00140 -0.00163 -0.01194
Sb2 0.00808 0.00438 -0.01286
Sb3 0.00548 0.04568 -0.00876
Sb4 0.01049 0.04724 -0.00825
Sb5 0.01171 0.00361 -0.01213
Sb6 0.00469 -0.00080 -0.00987
Sb7 -0.01970 -0.02025 -0.07846
Sb8 -0.55029 -0.00987 0.09741
Sb9 -0.02628 -0.02289 -0.08293
Tl1 -0.00241 0.00144 -0.00184
Tl2 0.01026 0.00469 0.01107

Sb8 moved by -0.01500 0.00000 0.00000; energy -122169.914396
Li1 -0.03563 -0.00866 0.01011
Li2 -0.03255 -0.00817 0.01364
O1 -0.00288 0.00188 -0.00135
O2 0.00766 -0.00742 -0.01324
O3 0.00253 0.00119 -0.00254
O4 0.00469 -0.00122 -0.00186
O5 0.00278 -0.00175 -0.00471
O6 0.00522 0.00702 -0.01514
O7 0.01149 0.00180 -0.00409
O8 -0.00114 0.00180 -0.01119
O9 -0.08640 -0.05982 0.00983
O10 -0.00916 0.02024 0.01185
O11 -0.00822 0.01955 0.01173
O12 -0.01182 -0.00480 -0.00184
O13 -0.00004 0.00345 -0.01082
O14 0.01212 0.00181 -0.00444
O15 0.00219 0.00068 -0.00206
O16 0.00209 -0.00136 -0.00535
O17 0.00373 -0.00160 -0.00285
O18 0.00068 0.00101 -0.00226
O19 0.00623 -0.00710 -0.01148
O20 -0.00268 0.00112 -0.00141
O21 -0.00987 -0.00322 -0.00199
O22 -0.10964 0.05481 -0.00697
O23 -0.04659 0.01122 -0.01768
O24 -0.07560 -0.04923 0.00554
O25 -0.05016 0.01194 -0.02111
O26 -0.11432 0.04906 -0.00484
O27 0.00176 0.00488 -0.01684
Rb1 -0.00572 0.00841 -0.00345
Rb2 -0.00801 -0.00390 -0.00707
Rb3 0.00043 0.00514 -0.00613
Ag1 0.00162 -0.00171 0.00181
Ag2 0.00204 0.00175 -0.00165
Sb1 -0.00347 0.00228 0.00945
Sb2 -0.01038 -0.00396 0.01108
Sb3 -0.00653 -0.04540 0.00968
Sb4 -0.00827 -0.04735 0.00846
Sb5 -0.01010 -0.00394 0.01339
Sb6 -0.00292 0.00049 0.01124
Sb7 0.02011 0.02096 0.07914
Sb8 0.54766 0.01072 -0.09558
Sb9 0.02507 0.02364 0.08124
Tl1 0.00293 -0.00154 0.00346
Tl2 -0.01091 -0.00466 -0.01175

Sb8 moved by 0.00423 0.01439 0.00000; energy -122169.914738
Li1 0.01542 -0.01536 -0.00624
Li2 0.01656 -0.01550 -0.00907
O1 0.00116 -0.00078 -0.00269
O2 0.00103 -0.00226 -0.00514
O3 -0.00010 0.00219 -0.00249
O4 -0.00116 0.00161 0.00024
O5 -0.00100 -0.00092 -0.00090
O6 0.00316 0.01456 -0.00178
O7 -0.01235 -0.00443 0.01161
O8 -0.00102 -0.00192 0.01493
O9 0.07984 0.10510 -0.01664
O10 0.00275 -0.03100 -0.00985
O11 0.00193 -0.02949 -0.00899
O12 -0.00178 -0.01487 -0.00574
O13 -0.00294 -0.00538 0.01446
O14 -0.01415 -0.00383 0.01313
O15 -0.00147 -0.00446 0.00284
O16 0.00020 -0.00066 0.00035
O17 -0.00131 0.00252 0.00114
O18 -0.00182 -0.00338 0.00174
O19 0.00133 -0.00316 -0.00604
O20 -0.00026 0.00048 -0.00410
O21 -0.00156 -0.01171 -0.00718
O22 -0.02409 0.05798 -0.00123
O23 0.00368 0.03473 0.01017
O24 0.08583 0.11421 -0.01427
O25 0.00504 0.03237 0.01370
O26 -0.01823 0.05190 0.00150
O27 0.00434 0.01335 -0.00043
Rb1 -0.00263 0.00771 -0.00031
Rb2 0.00716 0.00076 0.00861
Rb3 -0.00553 0.00336 -0.00890
Ag1 0.00002 0.00188 0.00020
Ag2 -0.00211 -0.00221 -0.00265
Sb1 -0.00038 0.00337 0.00307
Sb2 0.00497 -0.00674 -0.01164
Sb3 0.02231 0.08495 -0.02347
Sb4 0.02923 0.09101 -0.02340
Sb5 0.00547 -0.00671 -0.01202
Sb6 0.00205 0.00104 0.00535
Sb7 -0.02266 0.00620 0.05704
Sb8 -0.16515 -0.47409 -0.04300
Sb9 -0.02433 0.00448 0.05274
Tl1 0.00032 0.00070 0.00181
Tl2 0.01222 0.00240 0.01353

Sb8 moved by -0.00423 -0.01439 0.00000; energy -122169.914747
Li1 -0.01530 0.01448 0.00603
Li2 -0.01554 0.01520 0.00807
O1 -0.00060 0.00105 0.00350
O2 -0.00133 0.00245 0.00511
O3 -0.00019 -0.00185 0.00265
O4 0.00205 -0.00180 -0.00066
O5 0.00106 0.00066 0.00086
O6 -0.00359 -0.01371 0.00248
O7 0.01253 0.00358 -0.01221
O8 0.00101 0.00170 -0.01527
O9 -0.08988 -0.11630 0.01892
O10 -0.00281 0.03025 0.00964
O11 -0.00218 0.02962 0.00998
O12 0.00185 0.01453 0.00499
O13 0.00332 0.00585 -0.01400
O14 0.01368 0.00398 -0.01224
O15 0.00224 0.00502 -0.00223
O16 -0.00022 0.00037 -0.00061
O17 0.00049 -0.00285 -0.00198
O18 0.00214 0.00369 -0.00140
O19 -0.00184 0.00353 0.00570
O20 0.00011 -0.00034 0.00343
O21 0.00189 0.01146 0.00636
O22 0.02356 -0.05751 0.00112
O23 -0.00259 -0.03584 -0.01137
O24 -0.07642 -0.10192 0.01227
O25 -0.00524 -0.03168 -0.01231
O26 0.01959 -0.05178 -0.00064
O27 -0.00468 -0.01510 -0.00060
Rb1 0.00249 -0.00810 -0.00015
Rb2 -0.00691 -0.00086 -0.00733
Rb3 0.00524 -0.00355 0.00903
Ag1 -0.00025 -0.00173 -0.00042
Ag2 0.00203 0.00293 0.00252
Sb1 -0.00166 -0.00271 -0.00559
Sb2 -0.00734 0.00733 0.00981
Sb3 -0.02382 -0.08474 0.02464
Sb4 -0.02661 -0.09107 0.02334
Sb5 -0.00383 0.00624 0.01332
Sb6 -0.00030 -0.00137 -0.00397
Sb7 0.02242 -0.00621 -0.05662
Sb8 0.16444 0.47314 0.04426
Sb9 0.02373 -0.00298 -0.05406
Tl1 0.00021 -0.00082 -0.00016
Tl2 -0.01293 -0.00225 -0.01426

Sb8 moved by 0.00125 0.00424 0.01433; energy -122169.914420
Li1 -0.00654 -0.00760 -0.00812
Li2 -0.00806 -0.00741 -0.00666
O1 0.00448 -0.00850 -0.01587
O2 -0.00010 -0.00303 -0.00517
O3 0.00276 0.00146 -0.00616
O4 -0.00227 -0.00035 -0.00816
O5 0.00045 -0.00136 -0.00916
O6 0.01587 0.00976 -0.00557
O7 -0.00158 -0.00029 0.00679
O8 0.00475 0.00531 0.00120
O9 0.01724 0.01891 0.02272
O10 -0.00107 -0.00330 0.00784
O11 -0.00181 -0.00231 0.00912
O12 -0.00596 -0.02513 0.00310
O13 -0.00025 -0.00038 -0.00014
O14 -0.00222 -0.00011 0.00606
O15 0.00054 -0.00040 -0.00318
O16 0.00105 -0.00027 -0.00683
O17 0.00153 -0.00112 -0.00823
O18 0.00032 0.00057 -0.00315
O19 0.00254 -0.00430 -0.00380
O20 0.00608 -0.00930 -0.01627
O21 -0.00546 -0.02258 0.00132
O22 -0.01059 0.02542 0.04659
O23 0.02738 0.01351 0.13568
O24 0.01198 0.01449 0.02287
O25 0.02262 0.00397 0.11607
O26 -0.01363 0.02731 0.04892
O27 0.01701 0.01351 -0.01013
Rb1 -0.00215 0.00417 -0.00456
Rb2 0.00931 0.00564 0.00488
Rb3 0.00458 -0.00851 0.00309
Ag1 0.00287 -0.00049 0.00667
Ag2 0.00663 -0.01537 0.01250
Sb1 -0.00867 0.00627 0.01798
Sb2 -0.00690 -0.01253 0.00830
Sb3 0.00670 0.01641 -0.01979
Sb4 0.00976 0.01923 -0.01458
Sb5 -0.00595 -0.01177 0.00996
Sb6 -0.00715 0.00645 0.01545
Sb7 -0.07739 0.08268 0.06725
Sb8 0.04285 -0.20987 -0.51118
Sb9 -0.07751 0.07186 0.07358
Tl1 0.00475 -0.00290 0.01233
Tl2 0.02121 0.01226 0.00643

Sb8 moved by -0.00125 -0.00424 -0.01433; energy -122169.914412
Li1 0.00687 0.00661 0.00778
Li2 0.00888 0.00727 0.00586
O1 -0.00392 0.00878 0.01667
O2 -0.00021 0.00326 0.00515
O3 -0.00305 -0.00112 0.00634
O4 0.00314 0.00017 0.00770
O5 -0.00040 0.00113 0.00913
O6 -0.01616 -0.00882 0.00630
O7 0.00176 -0.00056 -0.00737
O8 -0.00478 -0.00552 -0.00141
O9 -0.01559 -0.01748 -0.02280
O10 0.00099 0.00278 -0.00807
O11 0.00154 0.00224 -0.00817
O12 0.00612 0.02504 -0.00409
O13 0.00068 0.00085 0.00054
O14 0.00174 0.00029 -0.00522
O15 0.00025 0.00098 0.00377
O16 -0.00105 -0.00004 0.00657
O17 -0.00237 0.00080 0.00741
O18 0.00000 -0.00026 0.00351
O19 -0.00303 0.00462 0.00346
O20 -0.00623 0.00942 0.01562
O21 0.00571 0.02210 -0.00194
O22 0.01130 -0.02542 -0.04715
O23 -0.02425 -0.01269 -0.12014
O24 -0.01391 -0.01534 -0.02196
O25 -0.02554 -0.00535 -0.13105
O26 0.01450 -0.02732 -0.04771
O27 -0.01755 -0.01545 0.00913
Rb1 0.00199 -0.00456 0.00410
Rb2 -0.00904 -0.00565 -0.00364
Rb3 -0.00482 0.00840 -0.00288
Ag1 -0.00309 0.00063 -0.00690
Ag2 -0.00671 0.01597 -0.01248
Sb1 0.00665 -0.00565 -0.02050
Sb2 0.00460 0.01298 -0.01017
Sb3 -0.00754 -0.01562 0.02040
Sb4 -0.00775 -0.01988 0.01509
Sb5 0.00756 0.01147 -0.00862
Sb6 0.00889 -0.00674 -0.01409
Sb7 0.07601 -0.08092 -0.06563
Sb8 -0.04410 0.21030 0.51164
Sb9 0.07815 -0.07220 -0.07638
Tl1 -0.00424 0.00280 -0.01071
Tl2 -0.02199 -0.01228 -0.00712

Sb9 moved by 0.01500 0.00000 0.00000; energy -122169.914608
Li1 0.00295 -0.00067 -0.00121
Li2 0.00395 0.01764 0.01568
O1 0.05157 -0.00090 0.02395
O2 0.12785 -0.06522 0.00149
O3 -0.00106 -0.00302 0.01261
O4 0.00240 -0.00132 0.00081
O5 -0.00758 0.00671 0.00954
O6 -0.00168 -0.00015 0.00394
O7 -0.00356 0.00006 0.00191
O8 -0.00193 0.00233 0.00398
O9 -0.00356 -0.00530 0.01111
O10 -0.00719 -0.00158 0.00214
O11 -0.00034 -0.00212 0.01183
O12 0.07305 0.07594 -0.02817
O13 0.00684 -0.02116 -0.01142
O14 0.00420 -0.01825 -0.00996
O15 0.01188 0.01102 0.00116
O16 -0.00036 -0.00222 0.00881
O17 -0.01145 0.00239 0.00055
O18 -0.00149 -0.00044 0.00201
O19 -0.00341 0.00199 0.00357
O20 -0.00245 0.00082 0.00127
O21 -0.00156 -0.00156 0.00172
O22 -0.00409 0.00653 0.01116
O23 0.00406 -0.00258 -0.00012
O24 0.00971 0.00031 0.00156
O25 0.09304 -0.05659 -0.00028
O26 0.05604 -0.00519 0.01893
O27 0.05907 0.06237 -0.01329
Rb1 -0.00029 -0.00666 0.00724
Rb2 -0.00140 0.00071 -0.00060
Rb3 0.00467 -0.00693 0.00315
Ag1 0.00677 0.00374 0.00744
Ag2 -0.00162 0.00161 -0.00113
Sb1 -0.01745 -0.03718 -0.08485
Sb2 0.00061 -0.00207 -0.01057
Sb3 0.00794 0.00320 -0.01048
Sb4 0.01109 0.04035 -0.00473
Sb5 0.01553 0.03876 -0.00360
Sb6 0.01325 0.00345 -0.00789
Sb7 0.00233 -0.00024 -0.00960
Sb8 -0.02638 -0.01730 -0.07348
Sb9 -0.51874 -0.02354 0.08648
Tl1 -0.00196 -0.00452 0.00523
Tl2 0.05072 0.00678 0.01208

Sb9 moved by -0.01500 0.00000 0.00000; energy -122169.914634
Li1 -0.00275 -0.00031 0.00100
Li2 -0.00315 -0.01755 -0.01647
O1 -0.05057 0.00131 -0.02257
O2 -0.11736 0.05810 -0.00344
O3 0.00080 0.00338 -0.01233
O4 -0.00146 0.00111 -0.00125
O5 0.00768 -0.00694 -0.00959
O6 0.00131 0.00110 -0.00322
O7 0.00382 -0.00091 -0.00261
O8 0.00187 -0.00256 -0.00426
O9 0.00445 0.00580 -0.01141
O10 0.00706 0.00110 -0.00229
O11 0.00001 0.00213 -0.01084
O12 -0.07579 -0.08221 0.02920
O13 -0.00651 0.02164 0.01181
O14 -0.00467 0.01843 0.01099
O15 -0.01103 -0.01041 -0.00050
O16 0.00038 0.00189 -0.00916
O17 0.01070 -0.00282 -0.00139
O18 0.00179 0.00075 -0.00166
O19 0.00291 -0.00167 -0.00393
O20 0.00229 -0.00072 -0.00193
O21 0.00179 0.00131 -0.00236
O22 0.00485 -0.00650 -0.01147
O23 -0.00291 0.00175 -0.00031
O24 -0.01088 -0.00017 -0.00067
O25 -0.10020 0.06349 0.00320
O26 -0.05567 0.00518 -0.01831
O27 -0.05751 -0.05972 0.01115
Rb1 0.00008 0.00625 -0.00767
Rb2 0.00155 -0.00077 0.00180
Rb3 -0.00489 0.00677 -0.00296
Ag1 -0.00699 -0.00364 -0.00767
Ag2 0.00155 -0.00095 0.00102
Sb1 0.01510 0.03732 0.08162
Sb2 -0.00293 0.00261 0.00872
Sb3 -0.00890 -0.00277 0.01141
Sb4 -0.00899 -0.04093 0.00499
Sb5 -0.01402 -0.03900 0.00494
Sb6 -0.01147 -0.00365 0.00919
Sb7 -0.00229 0.00067 0.00983
Sb8 0.02497 0.01770 0.07455
Sb9 0.51510 0.02682 -0.08889
Tl1 0.00255 0.00440 -0.00357
Tl2 -0.05168 -0.00674 -0.01274

Sb9 moved by 0.00423 0.01439 0.00000; energy -122169.914254
Li1 0.00064 -0.00144 0.00021
Li2 0.01701 0.01922 0.02375
O1 0.01344 0.03461 0.02780
O2 -0.01857 0.04382 0.00033
O3 0.00497 0.01267 -0.00082
O4 0.00187 -0.00265 -0.00440
O5 0.00235 -0.00201 -0.00339
O6 0.00087 0.00224 -0.00079
O7 0.00090 0.00097 0.00103
O8 0.00003 -0.00113 0.00179
O9 0.00525 0.01377 -0.00101
O10 -0.01105 -0.00354 0.00695
O11 -0.00452 -0.00349 0.01768
O12 0.08606 0.13006 -0.04263
O13 0.00344 -0.03296 -0.00996
O14 -0.00034 -0.03098 -0.00933
O15 0.00045 -0.01519 -0.00312
O16 -0.00459 -0.00532 0.01125
O17 -0.01790 0.00208 0.00724
O18 0.00000 -0.00418 0.00214
O19 -0.00043 0.00035 0.00031
O20 -0.00012 0.00301 0.00003
O21 -0.00094 -0.00348 0.00286
O22 0.00316 -0.00263 -0.00490
O23 0.00208 -0.00139 -0.00436
O24 -0.00153 -0.01454 -0.00610
O25 -0.02290 0.05581 0.00707
O26 0.01442 0.03281 0.01480
O27 0.08547 0.13221 -0.02704
Rb1 -0.00630 0.00256 -0.00932
Rb2 0.00045 0.00039 0.00154
Rb3 -0.00308 0.00608 -0.00009
Ag1 0.00995 0.00452 0.00973
Ag2 0.00017 0.00202 0.00049
Sb1 -0.03667 0.00789 0.04643
Sb2 -0.00219 0.00394 0.00134
Sb3 0.00702 -0.00570 -0.01183
Sb4 0.02816 0.08777 -0.02182
Sb5 0.03915 0.08743 -0.01792
Sb6 0.00527 -0.00729 -0.01008
Sb7 -0.00112 0.00225 0.00368
Sb8 -0.03056 0.00521 0.05078
Sb9 -0.16951 -0.54080 -0.04655
Tl1 -0.00745 0.00074 -0.00911
Tl2 0.00719 -0.01572 0.00533

Sb9 moved by -0.00423 -0.01439 0.00000; energy -122169.914252
Li1 -0.00044 0.00044 -0.00044
Li2 -0.01572 -0.01906 -0.02419
O1 -0.01293 -0.03413 -0.02752
O2 0.01850 -0.04315 -0.00032
O3 -0.00523 -0.01222 0.00099
O4 -0.00096 0.00242 0.00397
O5 -0.00228 0.00172 0.00330
O6 -0.00124 -0.00129 0.00151
O7 -0.00064 -0.00183 -0.00169
O8 -0.00008 0.00087 -0.00206
O9 -0.00435 -0.01334 0.00081
O10 0.01092 0.00297 -0.00702
O11 0.00427 0.00349 -0.01676
O12 -0.09756 -0.14464 0.04699
O13 -0.00306 0.03335 0.01038
O14 -0.00016 0.03123 0.01039
O15 0.00019 0.01576 0.00388
O16 0.00457 0.00502 -0.01159
O17 0.01713 -0.00246 -0.00811
O18 0.00033 0.00449 -0.00177
O19 -0.00007 -0.00001 -0.00069
O20 0.00000 -0.00290 -0.00072
O21 0.00120 0.00323 -0.00349
O22 -0.00236 0.00268 0.00458
O23 -0.00091 0.00057 0.00393
O24 0.00046 0.01461 0.00686
O25 0.02128 -0.05492 -0.00599
O26 -0.01385 -0.03291 -0.01396
O27 -0.07527 -0.11883 0.02202
Rb1 0.00621 -0.00291 0.00893
Rb2 -0.00028 -0.00047 -0.00032
Rb3 0.00284 -0.00623 0.00029
Ag1 -0.01025 -0.00435 -0.01000
Ag2 -0.00025 -0.00135 -0.00060
Sb1 0.03482 -0.00671 -0.04901
Sb2 -0.00011 -0.00337 -0.00320
Sb3 -0.00806 0.00627 0.01271
Sb4 -0.02656 -0.08849 0.02237
Sb5 -0.03715 -0.08744 0.01894
Sb6 -0.00350 0.00692 0.01142
Sb7 0.00113 -0.00184 -0.00342
Sb8 0.02858 -0.00550 -0.04993
Sb9 0.17071 0.53936 0.04376
Tl1 0.00793 -0.00090 0.01071
Tl2 -0.00782 0.01586 -0.00596

Sb9 moved by 0.00125 0.00424 0.01433; energy -122169.914503
Li1 0.00077 0.00043 0.00214
Li2 0.02024 0.02597 0.00162
O1 0.02449 0.02735 0.12099
O2 -0.00871 0.02136 0.04661
O3 0.01590 0.01199 -0.00812
O4 0.00736 -0.00874 -0.01348
O5 0.00461 -0.00184 -0.00083
O6 0.00271 0.00145 -0.00539
O7 0.00046 -0.00002 -0.00941
O8 -0.00005 0.00086 -0.00991
O9 0.01804 0.00893 -0.00569
O10 0.00069 -0.00261 0.00259
O11 0.00119 0.00103 0.00125
O12 0.00649 0.00645 0.01633
O13 -0.00017 -0.00228 0.01185
O14 -0.00284 -0.00139 0.01020
O15 -0.00019 -0.02023 0.00607
O16 -0.00135 -0.00059 0.00263
O17 -0.00198 -0.00027 0.00482
O18 -0.00172 0.00064 -0.00302
O19 0.00084 0.00019 -0.00904
O20 -0.00040 0.00168 -0.00775
O21 0.00064 -0.00062 -0.00484
O22 0.00402 -0.00345 -0.00497
O23 0.00810 -0.00888 -0.01845
O24 -0.00442 -0.02739 0.00460
O25 -0.00998 0.02881 0.05053
O26 0.03880 0.01156 0.11323
O27 0.00765 0.00992 0.02235
Rb1 0.00571 -0.01127 0.00340
Rb2 0.00207 0.00034 0.00843
Rb3 -0.00262 0.00308 -0.00432
Ag1 0.01752 0.01112 0.00258
Ag2 0.00248 -0.00026 0.00617
Sb1 -0.09186 0.06633 0.05779
Sb2 -0.00877 0.00238 0.01396
Sb3 -0.00549 -0.00889 0.01362
Sb4 0.00750 0.01295 -0.01454
Sb5 0.01303 0.01570 -0.01161
Sb6 -0.00522 -0.00902 0.00379
Sb7 -0.00886 0.00850 0.01661
Sb8 -0.08880 0.07857 0.07523
Sb9 0.03311 -0.22799 -0.49223
Tl1 0.00882 -0.01728 0.01304
Tl2 -0.00985 -0.00456 -0.00885

Sb9 moved by -0.00125 -0.00424 -0.01433; energy -122169.914509
Li1 -0.00058 -0.00141 -0.00238
Li2 -0.01897 -0.02568 -0.00250
O1 -0.02687 -0.03146 -0.13593
O2 0.00792 -0.02073 -0.04629
O3 -0.01637 -0.01170 0.00833
O4 -0.00645 0.00854 0.01303
O5 -0.00459 0.00159 0.00074
O6 -0.00309 -0.00050 0.00610
O7 -0.00021 -0.00082 0.00871
O8 -0.00001 -0.00113 0.00967
O9 -0.01705 -0.00842 0.00550
O10 -0.00079 0.00205 -0.00266
O11 -0.00150 -0.00103 -0.00023
O12 -0.00524 -0.00527 -0.01773
O13 0.00053 0.00277 -0.01146
O14 0.00232 0.00153 -0.00916
O15 0.00093 0.02092 -0.00551
O16 0.00135 0.00028 -0.00300
O17 0.00124 -0.00006 -0.00577
O18 0.00209 -0.00032 0.00336
O19 -0.00135 0.00014 0.00867
O20 0.00026 -0.00158 0.00707
O21 -0.00041 0.00036 0.00421
O22 -0.00319 0.00345 0.00465
O23 -0.00690 0.00802 0.01803
O24 0.00327 0.02725 -0.00365
O25 0.00928 -0.02820 -0.04994
O26 -0.03512 -0.00897 -0.09831
O27 -0.00882 -0.01307 -0.02320
Rb1 -0.00585 0.01081 -0.00388
Rb2 -0.00190 -0.00041 -0.00723
Rb3 0.00240 -0.00324 0.00452
Ag1 -0.01789 -0.01108 -0.00282
Ag2 -0.00255 0.00093 -0.00626
Sb1 0.09141 -0.06696 -0.06148
Sb2 0.00648 -0.00182 -0.01577
Sb3 0.00451 0.00931 -0.01278
Sb4 -0.00521 -0.01306 0.01455
Sb5 -0.01162 -0.01634 0.01309
Sb6 0.00699 0.00882 -0.00234
Sb7 0.00887 -0.00804 -0.01634
Sb8 0.08555 -0.07702 -0.07295
Sb9 -0.03384 0.22965 0.49256
Tl1 -0.00834 0.01729 -0.01149
Tl2 0.00929 0.00465 0.00823

Tl1 moved by 0.01500 0.00000 0.00000; energy -122169.918139
Li1 0.00022 -0.00079 0.00054
Li2 0.00082 0.00003 0.00092
O1 0.00028 0.00273 0.00036
O2 -0.00235 0.00162 -0.00089
O3 -0.00767 0.00266 0.00080
O4 -0.00378 0.00422 0.00162
O5 -0.00185 0.00378 0.00248
O6 -0.00205 -0.00106 -0.00068
O7 0.00095 0.00071 -0.00362
O8 0.00565 0.00164 -0.00226
O9 0.00158 0.00082 -0.00136
O10 0.00151 -0.00094 -0.00286
O11 0.00154 -0.00046 -0.00061
O12 0.00062 -0.00013 -0.00195
O13 0.00027 -0.00287 -0.00434
O14 -0.00172 -0.00020 -0.00094
O15 -0.00302 0.00002 0.00071
O16 -0.00585 0.00184 -0.00089
O17 -0.00965 0.00238 0.00220
O18 0.00743 -0.00031 0.00314
O19 -0.00598 0.00033 -0.00236
O20 -0.00013 -0.00087 -0.00149
O21 0.00282 0.00082 -0.00612
O22 0.00068 -0.00111 -0.00206
O23 0.00232 -0.00221 -0.00265
O24 0.00063 -0.00003 -0.00118
O25 0.00216 -0.00035 -0.00307
O26 0.00093 0.00005 -0.00159
O27 -0.00283 -0.00039 -0.00520
Rb1 0.00078 -0.00040 0.00070
Rb2 0.00097 -0.00329 -0.00423
Rb3 -0.00033 -0.00249 -0.00423
Ag1 -0.00295 0.00331 -0.00268
Ag2 0.00028 0.00408 -0.00247
Sb1 0.00674 -0.00791 -0.00479
Sb2 -0.00192 -0.02039 0.00728
Sb3 -0.00626 -0.00341 0.00713
Sb4 -0.00041 0.00135 0.00641
Sb5 0.02026 0.00715 0.01216
Sb6 0.04899 0.00203 -0.00519
Sb7 0.00457 0.00854 0.01509
Sb8 -0.00356 0.00091 0.00502
Sb9 -0.00275 -0.00686 0.01068
Tl1 -0.04785 0.00456 -0.00638
Tl2 -0.00008 0.00091 -0.00114

Tl1 moved by -0.01500 0.00000 0.00000; energy -122169.918125
Li1 0.00000 -0.00020 -0.00077
Li2 0.00009 -0.00018 -0.00184
O1 0.00040 -0.00256 0.00049
O2 0.00204 -0.00139 0.00090
O3 0.00740 -0.00218 -0.00065
O4 0.00468 -0.00445 -0.00206
O5 0.00184 -0.00402 -0.00255
O6 0.00167 0.00205 0.00141
O7 -0.00075 -0.00156 0.00298
O8 -0.00581 -0.00186 0.00197
O9 -0.00068 -0.00029 0.00116
O10 -0.00153 0.00039 0.00266
O11 -0.00184 0.00041 0.00151
O12 -0.00046 -0.00023 0.00102
O13 0.00023 0.00331 0.00481
O14 0.00117 0.00036 0.00187
O15 0.00378 0.00043 -0.00014
O16 0.00619 -0.00206 0.00054
O17 0.00881 -0.00267 -0.00315
O18 -0.00819 0.00100 -0.00312
O19 0.00546 0.00005 0.00207
O20 -0.00043 0.00075 0.00069
O21 -0.00272 -0.00112 0.00544
O22 0.00010 0.00113 0.00173
O23 -0.00113 0.00135 0.00221
O24 -0.00179 0.00011 0.00211
O25 -0.00245 0.00077 0.00396
O26 -0.00028 0.00000 0.00258
O27 0.00254 -0.00145 0.00413
Rb1 -0.00094 0.00002 -0.00117
Rb2 -0.00086 0.00320 0.00539
Rb3 0.00016 0.00232 0.00446
Ag1 0.00276 -0.00317 0.00250
Ag2 -0.00041 -0.00336 0.00232
Sb1 -0.00890 0.00853 0.00238
Sb2 -0.00015 0.02116 -0.00930
Sb3 0.00534 0.00393 -0.00614
Sb4 0.00255 -0.00168 -0.00614
Sb5 -0.01857 -0.00733 -0.01043
Sb6 -0.04762 -0.00260 0.00646
Sb7 -0.00447 -0.00816 -0.01504
Sb8 0.00177 -0.00078 -0.00435
Sb9 0.00176 0.00784 -0.01201
Tl1 0.04973 -0.00496 0.00854
Tl2 -0.00051 -0.00085 0.00054

Tl1 moved by 0.00423 0.01439 0.00000; energy -122169.918172
Li1 -0.00004 0.00009 -0.00051
Li2 0.00042 -0.00030 -0.00045
O1 0.00192 0.00730 0.00048
O2 0.00236 -0.00119 0.00140
O3 0.00052 0.00127 -0.00017
O4 0.00191 -0.00246 -0.00110
O5 0.00256 -0.00435 -0.00136
O6 -0.00153 -0.00480 0.00030
O7 0.00280 -0.00056 0.00233
O8 0.00368 0.00355 0.00052
O9 -0.00031 -0.00230 0.00295
O10 0.00024 -0.00057 -0.00052
O11 -0.00011 0.00144 0.00250
O12 -0.00168 -0.00370 0.00165
O13 -0.00109 -0.00063 -0.00285
O14 -0.00105 0.00065 -0.00004
O15 -0.00044 -0.00335 0.00024
O16 -0.00094 0.00322 -0.00330
O17 -0.00345 0.00312 -0.00142
O18 0.00264 0.00762 -0.00195
O19 -0.00302 0.00326 -0.00162
O20 -0.00028 0.00574 -0.00278
O21 0.00297 0.00732 -0.00298
O22 0.00010 -0.00022 -0.00013
O23 0.00084 -0.00290 -0.00203
O24 -0.00004 0.00120 -0.00031
O25 -0.00021 0.00126 0.00379
O26 0.00074 -0.00001 0.00120
O27 0.00182 0.00312 -0.00104
Rb1 -0.00004 -0.00030 -0.00050
Rb2 -0.00254 0.00012 0.00383
Rb3 -0.00253 0.00025 0.00376
Ag1 0.00261 0.00734 -0.00173
Ag2 0.00374 0.00505 -0.00130
Sb1 -0.01159 0.01114 0.00082
Sb2 -0.01706 0.01524 -0.00541
Sb3 -0.00445 -0.00837 -0.01214
Sb4 0.00168 0.00184 0.00291
Sb5 0.01011 -0.00121 0.01032
Sb6 0.01681 -0.01929 0.00044
Sb7 0.00578 0.00554 0.01548
Sb8 -0.00020 0.00066 -0.00143
Sb9 -0.00529 0.00058 -0.01494
Tl1 -0.00879 -0.04262 0.00882
Tl2 0.00040 0.00123 -0.00175

Tl1 moved by -0.00423 -0.01439 0.00000; energy -122169.918168
Li1 0.00024 -0.00109 0.00028
Li2 0.00049 0.00015 -0.00049
O1 -0.00124 -0.00749 0.00048
O2 -0.00273 0.00143 -0.00141
O3 -0.00080 -0.00097 0.00036
O4 -0.00104 0.00231 0.00068
O5 -0.00247 0.00412 0.00131
O6 0.00118 0.00576 0.00044
O7 -0.00252 -0.00028 -0.00302
O8 -0.00371 -0.00345 -0.00114
O9 0.00122 0.00283 -0.00314
O10 -0.00025 0.00002 0.00034
O11 -0.00020 -0.00148 -0.00160
O12 0.00186 0.00339 -0.00263
O13 0.00154 0.00118 0.00338
O14 0.00047 -0.00045 0.00099
O15 0.00122 0.00395 0.00035
O16 0.00110 -0.00348 0.00301
O17 0.00260 -0.00345 0.00058
O18 -0.00244 -0.00725 0.00222
O19 0.00254 -0.00298 0.00126
O20 -0.00023 -0.00604 0.00200
O21 -0.00281 -0.00764 0.00227
O22 0.00070 0.00022 -0.00021
O23 0.00036 0.00204 0.00163
O24 -0.00114 -0.00113 0.00124
O25 -0.00011 -0.00086 -0.00297
O26 -0.00012 0.00005 -0.00019
O27 -0.00218 -0.00505 0.00006
Rb1 -0.00012 -0.00009 0.00003
Rb2 0.00272 -0.00014 -0.00264
Rb3 0.00230 -0.00047 -0.00359
Ag1 -0.00287 -0.00729 0.00157
Ag2 -0.00377 -0.00437 0.00119
Sb1 0.00965 -0.01058 -0.00334
Sb2 0.01453 -0.01482 0.00355
Sb3 0.00342 0.00879 0.01302
Sb4 0.00047 -0.00221 -0.00263
Sb5 -0.00849 0.00067 -0.00898
Sb6 -0.01509 0.01928 0.00094
Sb7 -0.00581 -0.00503 -0.01546
Sb8 -0.00156 -0.00050 0.00209
Sb9 0.00454 0.00057 0.01384
Tl1 0.00957 0.04301 -0.00683
Tl2 -0.00103 -0.00114 0.00113

Tl1 moved by 0.00125 0.00424 0.01433; energy -122169.918256
Li1 0.00021 -0.00067 0.00087
Li2 0.00075 0.00017 0.00134
O1 -0.00211 0.00683 0.00014
O2 -0.00150 0.00108 -0.00042
O3 -0.00293 0.00004 0.00258
O4 -0.00097 0.00114 0.00229
O5 -0.00056 0.00041 0.00322
O6 -0.00114 0.00050 0.00023
O7 -0.00133 0.00169 -0.00210
O8 0.00083 -0.00243 0.00643
O9 0.00144 0.00199 -0.00311
O10 0.00057 -0.00069 -0.00557
O11 0.00150 -0.00048 -0.00418
O12 0.00070 0.00104 -0.00269
O13 -0.00101 -0.00158 -0.00220
O14 -0.00104 -0.00075 -0.00230
O15 -0.00094 0.00020 0.00123
O16 -0.00713 -0.00065 0.00351
O17 -0.00189 0.00114 0.00207
O18 -0.00205 0.00052 0.00281
O19 -0.00366 0.00082 0.00075
O20 0.00109 0.00208 0.00478
O21 -0.00205 -0.00041 -0.00497
O22 0.00002 -0.00198 -0.00416
O23 0.00123 -0.00281 -0.00317
O24 -0.00019 -0.00077 -0.00283
O25 0.00061 0.00098 -0.00471
O26 0.00004 0.00014 -0.00299
O27 -0.00209 -0.00065 -0.00265
Rb1 0.00049 -0.00047 0.00137
Rb2 -0.00484 0.00418 0.00421
Rb3 -0.00481 0.00472 0.00612
Ag1 -0.00180 0.00203 -0.00250
Ag2 -0.00196 0.00093 -0.00163
Sb1 0.00408 -0.00140 -0.00688
Sb2 0.00519 -0.00971 -0.00477
Sb3 -0.00296 -0.01100 0.01898
Sb4 -0.00022 0.00240 0.01061
Sb5 0.01391 0.00499 0.00303
Sb6 0.01643 -0.00326 -0.00896
Sb7 0.01163 0.01270 0.00717
Sb8 -0.00322 0.00195 0.01113
Sb9 0.00239 -0.01074 0.01030
Tl1 -0.00948 -0.00283 -0.03282
Tl2 -0.00121 -0.00136 0.00044

Tl1 moved by -0.00125 -0.00424 -0.01433; energy -122169.918232
Li1 -0.00001 -0.00033 -0.00109
Li2 0.00017 -0.00032 -0.00226
O1 0.00266 -0.00645 0.00080
O2 0.00118 -0.00084 0.00047
O3 0.00269 0.00027 -0.00238
O4 0.00186 -0.00133 -0.00273
O5 0.00062 -0.00065 -0.00324
O6 0.00077 0.00047 0.00046
O7 0.00160 -0.00258 0.00138
O8 -0.00094 0.00241 -0.00689
O9 -0.00051 -0.00144 0.00290
O10 -0.00059 0.00011 0.00541
O11 -0.00184 0.00042 0.00510
O12 -0.00056 -0.00140 0.00177
O13 0.00142 0.00205 0.00274
O14 0.00045 0.00094 0.00325
O15 0.00171 0.00034 -0.00061
O16 0.00708 0.00037 -0.00366
O17 0.00105 -0.00144 -0.00285
O18 0.00247 -0.00023 -0.00243
O19 0.00320 -0.00050 -0.00118
O20 -0.00141 -0.00208 -0.00555
O21 0.00215 0.00011 0.00398
O22 0.00080 0.00200 0.00379
O23 -0.00003 0.00199 0.00270
O24 -0.00100 0.00085 0.00375
O25 -0.00092 -0.00051 0.00551
O26 0.00056 -0.00007 0.00396
O27 0.00169 -0.00123 0.00166
Rb1 -0.00066 0.00009 -0.00183
Rb2 0.00515 -0.00435 -0.00308
Rb3 0.00443 -0.00475 -0.00580
Ag1 0.00158 -0.00183 0.00228
Ag2 0.00187 -0.00030 0.00155
Sb1 -0.00615 0.00213 0.00433
Sb2 -0.00747 0.01020 0.00303
Sb3 0.00201 0.01178 -0.01824
Sb4 0.00242 -0.00271 -0.01032
Sb5 -0.01206 -0.00537 -0.00185
Sb6 -0.01468 0.00295 0.01038
Sb7 -0.01187 -0.01246 -0.00686
Sb8 0.00145 -0.00183 -0.01031
Sb9 -0.00312 0.01147 -0.01160
Tl1 0.01021 0.00262 0.03464
Tl2 0.00055 0.00143 -0.00109

Tl2 moved by 0.01500 0.00000 0.00000; energy -122169.918153
Li1 -0.00264 -0.00008 0.00027
Li2 0.00343 -0.00204 -0.00255
O1 -0.00811 0.00277 0.00131
O2 -0.00406 0.00474 -0.00082
O3 -0.00212 0.00124 -0.00474
O4 -0.00087 -0.00034 -0.00202
O5 0.00055 -0.00377 -0.00587
O6 0.00096 0.00068 -0.00201
O7 0.00261 -0.00068 -0.00176
O8 0.00151 -0.00078 -0.00333
O9 0.00190 0.00249 -0.00734
O10 0.00360 0.00173 -0.00058
O11 -0.00074 0.00158 -0.00162
O12 -0.00227 0.00392 0.00224
O13 -0.00069 0.00248 0.00338
O14 -0.00311 0.00371 0.00320
O15 -0.00276 -0.00143 0.00029
O16 -0.00254 0.00128 -0.00196
O17 -0.00111 0.00129 -0.00101
O18 0.00125 0.00072 -0.00163
O19 0.00056 -0.00037 -0.00233
O20 0.00183 -0.00019 -0.00437
O21 0.00094 0.00044 -0.00173
O22 0.00201 -0.00286 -0.00379
O23 0.00018 -0.00160 -0.00287
O24 -0.00360 -0.00209 -0.00023
O25 0.00061 0.00502 -0.00045
O26 -0.00883 0.00213 0.00018
O27 -0.00862 0.00109 0.00079
Rb1 0.00182 0.00116 -0.00239
Rb2 0.00095 -0.00027 0.00163
Rb3 -0.00201 0.00475 -0.00158
Ag1 0.00057 -0.00584 -0.01085
Ag2 0.00097 -0.00026 0.00088
Sb1 0.01297 0.00798 0.01492
Sb2 -0.00318 0.00148 0.00616
Sb3 -0.00534 -0.00615 0.00921
Sb4 0.00312 -0.01451 0.00228
Sb5 0.00920 -0.00768 -0.00263
Sb6 -0.00175 -0.00413 0.01173
Sb7 -0.00243 0.00207 0.00624
Sb8 0.00968 0.01013 0.01926
Sb9 0.05093 -0.00663 -0.01299
Tl1 0.00046 0.00065 -0.00037
Tl2 -0.04584 -0.00380 -0.00019

Tl2 moved by -0.01500 0.00000 0.00000; energy -122169.918166
Li1 0.00284 -0.00094 -0.00057
Li2 -0.00250 0.00193 0.00165
O1 0.00876 -0.00245 -0.00037
O2 0.00312 -0.00474 0.00085
O3 0.00178 -0.00096 0.00500
O4 0.00174 0.00017 0.00160
O5 -0.00058 0.00355 0.00584
O6 -0.00134 0.00027 0.00273
O7 -0.00236 -0.00017 0.00110
O8 -0.00156 0.00054 0.00305
O9 -0.00082 -0.00191 0.00716
O10 -0.00348 -0.00232 0.00043
O11 0.00048 -0.00163 0.00248
O12 0.00284 -0.00423 -0.00312
O13 0.00119 -0.00205 -0.00285
O14 0.00252 -0.00349 -0.00225
O15 0.00358 0.00211 0.00033
O16 0.00249 -0.00157 0.00170
O17 0.00016 -0.00152 0.00011
O18 -0.00093 -0.00039 0.00197
O19 -0.00109 0.00071 0.00195
O20 -0.00198 0.00032 0.00359
O21 -0.00070 -0.00070 0.00109
O22 -0.00119 0.00287 0.00342
O23 0.00104 0.00073 0.00239
O24 0.00242 0.00209 0.00115
O25 -0.00020 -0.00415 0.00136
O26 0.00947 -0.00214 0.00071
O27 0.00821 -0.00315 -0.00176
Rb1 -0.00196 -0.00157 0.00199
Rb2 -0.00078 0.00021 -0.00043
Rb3 0.00179 -0.00492 0.00177
Ag1 -0.00088 0.00583 0.01041
Ag2 -0.00106 0.00092 -0.00098
Sb1 -0.01506 -0.00755 -0.01788
Sb2 0.00090 -0.00095 -0.00802
Sb3 0.00429 0.00667 -0.00839
Sb4 -0.00116 0.01396 -0.00189
Sb5 -0.00752 0.00729 0.00384
Sb6 0.00364 0.00383 -0.01030
Sb7 0.00246 -0.00162 -0.00590
Sb8 -0.01149 -0.00986 -0.01819
Sb9 -0.05147 0.00781 0.01170
Tl1 0.00002 -0.00072 0.00193
Tl2 0.04436 0.00388 -0.00042

Tl2 moved by 0.00423 0.01439 0.00000; energy -122169.918145
Li1 -0.00106 -0.00145 0.00180
Li2 0.00011 -0.00015 0.00044
O1 -0.00378 0.00286 -0.00067
O2 -0.00209 0.00393 -0.00374
O3 0.00184 0.00450 -0.00093
O4 -0.00021 -0.00007 -0.00039
O5 0.00050 -0.00091 -0.00261
O6 0.00069 0.00190 -0.00048
O7 0.00061 0.00109 0.00267
O8 0.00044 -0.00058 0.00026
O9 0.00493 0.00801 -0.00163
O10 0.00572 0.00112 0.00196
O11 0.00282 -0.00002 0.00267
O12 0.00109 0.00663 -0.00315
O13 0.00251 -0.00213 -0.00114
O14 0.00154 -0.00276 -0.00065
O15 -0.00125 -0.00509 0.00051
O16 0.00274 -0.00246 0.00231
O17 0.00199 0.00630 -0.00171
O18 -0.00171 -0.00307 0.00244
O19 0.00012 -0.00016 0.00054
O20 -0.00087 0.00160 0.00318
O21 -0.00073 -0.00267 0.00262
O22 -0.00003 -0.00217 -0.00377
O23 -0.00001 -0.00012 -0.00061
O24 -0.00207 -0.00569 0.00021
O25 0.00413 0.01021 -0.00226
O26 -0.00456 0.00295 -0.00148
O27 -0.00006 0.00072 -0.00074
Rb1 0.00223 0.00122 -0.00256
Rb2 0.00000 0.00008 0.00034
Rb3 0.00275 0.01065 0.00095
Ag1 -0.00555 0.00231 0.00779
Ag2 -0.00010 0.00085 -0.00017
Sb1 0.00617 0.00171 0.01025
Sb2 -0.00069 0.00229 -0.00018
Sb3 -0.00480 -0.00632 -0.01268
Sb4 -0.01393 0.01265 0.00018
Sb5 -0.00944 0.01172 0.00237
Sb6 -0.00227 -0.00201 -0.01353
Sb7 0.00093 0.00109 -0.00007
Sb8 0.00660 0.00384 0.01740
Sb9 0.02055 -0.01933 -0.00407
Tl1 0.00117 0.00109 -0.00129
Tl2 -0.01698 -0.04414 -0.00041

Tl2 moved by -0.00423 -0.01439 0.00000; energy -122169.918149
Li1 0.00125 0.00042 -0.00207
Li2 0.00083 -0.00003 -0.00138
O1 0.00435 -0.00254 0.00149
O2 0.00153 -0.00378 0.00372
O3 -0.00213 -0.00414 0.00108
O4 0.00111 -0.00012 -0.00004
O5 -0.00049 0.00062 0.00255
O6 -0.00106 -0.00094 0.00120
O7 -0.00035 -0.00197 -0.00334
O8 -0.00050 0.00032 -0.00052
O9 -0.00392 -0.00745 0.00152
O10 -0.00578 -0.00196 -0.00196
O11 -0.00318 -0.00005 -0.00178
O12 -0.00083 -0.00702 0.00225
O13 -0.00210 0.00257 0.00166
O14 -0.00209 0.00292 0.00159
O15 0.00204 0.00562 0.00010
O16 -0.00274 0.00214 -0.00256
O17 -0.00298 -0.00614 0.00059
O18 0.00201 0.00338 -0.00208
O19 -0.00062 0.00050 -0.00093
O20 0.00074 -0.00147 -0.00390
O21 0.00096 0.00243 -0.00329
O22 0.00084 0.00220 0.00336
O23 0.00121 -0.00071 0.00015
O24 0.00086 0.00578 0.00071
O25 -0.00384 -0.00935 0.00311
O26 0.00514 -0.00287 0.00245
O27 -0.00035 -0.00259 -0.00030
Rb1 -0.00242 -0.00159 0.00212
Rb2 0.00017 -0.00015 0.00087
Rb3 -0.00300 -0.01082 -0.00077
Ag1 0.00544 -0.00212 -0.00810
Ag2 0.00001 -0.00018 0.00007
Sb1 -0.00825 -0.00100 -0.01281
Sb2 -0.00159 -0.00174 -0.00168
Sb3 0.00388 0.00703 0.01365
Sb4 0.01632 -0.01298 0.00004
Sb5 0.01094 -0.01209 -0.00106
Sb6 0.00400 0.00159 0.01481
Sb7 -0.00092 -0.00067 0.00041
Sb8 -0.00833 -0.00381 -0.01642
Sb9 -0.02129 0.02012 0.00280
Tl1 -0.00064 -0.00117 0.00286
Tl2 0.01578 0.04380 -0.00020

Tl2 moved by 0.00125 0.00424 0.01433; energy -122169.918231
Li1 -0.00262 0.00254 0.00494
Li2 0.00125 -0.00023 -0.00148
O1 -0.00370 0.00156 0.00189
O2 -0.00702 0.00013 -0.00012
O3 -0.00243 0.00019 -0.00300
O4 0.00050 -0.00081 -0.00226
O5 0.00186 -0.00058 -0.00105
O6 0.00028 -0.00027 -0.00277
O7 0.00201 -0.00068 -0.00538
O8 0.00015 -0.00045 -0.00493
O9 0.00086 0.00028 -0.00112
O10 0.00060 -0.00105 0.00269
O11 -0.00207 0.00217 -0.00082
O12 -0.00752 0.00245 0.00058
O13 -0.00101 0.00205 0.00357
O14 -0.00140 0.00173 0.00324
O15 -0.00082 0.00009 0.00061
O16 -0.00214 0.00114 -0.00180
O17 -0.00339 0.00357 -0.00285
O18 0.00153 0.00198 -0.00227
O19 0.00035 -0.00019 -0.00322
O20 0.00128 -0.00123 -0.00271
O21 0.00076 0.00131 -0.00290
O22 0.00056 -0.00299 -0.00356
O23 -0.00032 -0.00191 -0.00412
O24 -0.00230 -0.00004 0.00042
O25 0.00240 0.00307 0.00395
O26 -0.00373 0.00050 0.00175
O27 -0.00402 -0.00095 0.00174
Rb1 -0.00062 -0.00048 -0.00044
Rb2 0.00072 -0.00030 0.00178
Rb3 -0.00116 0.00191 -0.00233
Ag1 -0.01083 0.01086 0.01151
Ag2 0.00083 -0.00018 0.00130
Sb1 0.00749 0.00550 0.00582
Sb2 -0.00253 0.00191 0.00773
Sb3 -0.00174 -0.01003 0.01658
Sb4 0.00619 -0.00887 -0.00434
Sb5 0.00813 -0.00493 -0.00459
Sb6 0.00148 -0.00568 0.01389
Sb7 -0.00202 0.00177 0.00902
Sb8 0.01234 0.01192 0.00804
Sb9 0.01765 -0.00316 -0.01187
Tl1 -0.00027 -0.00090 0.00138
Tl2 -0.00555 -0.01268 -0.03258

Tl2 moved by -0.00125 -0.00424 -0.01433; energy -122169.918237
Li1 0.00274 -0.00348 -0.00511
Li2 -0.00027 0.00004 0.00052
O1 0.00427 -0.00126 -0.00111
O2 0.00679 0.00007 0.00004
O3 0.00218 0.00013 0.00318
O4 0.00040 0.00062 0.00182
O5 -0.00186 0.00029 0.00093
O6 -0.00064 0.00122 0.00348
O7 -0.00171 -0.00017 0.00468
O8 -0.00020 0.00022 0.00462
O9 0.00032 0.00025 0.00134
O10 -0.00057 0.00048 -0.00290
O11 0.00173 -0.00219 0.00175
O12 0.00758 -0.00273 -0.00151
O13 0.00145 -0.00160 -0.00309
O14 0.00081 -0.00150 -0.00228
O15 0.00160 0.00047 -0.00003
O16 0.00211 -0.00144 0.00150
O17 0.00259 -0.00398 0.00193
O18 -0.00120 -0.00165 0.00260
O19 -0.00084 0.00051 0.00286
O20 -0.00142 0.00136 0.00194
O21 -0.00054 -0.00157 0.00225
O22 0.00025 0.00297 0.00321
O23 0.00150 0.00104 0.00367
O24 0.00110 0.00011 0.00053
O25 -0.00267 -0.00269 -0.00321
O26 0.00429 -0.00045 -0.00072
O27 0.00358 -0.00093 -0.00280
Rb1 0.00046 0.00011 -0.00004
Rb2 -0.00056 0.00023 -0.00058
Rb3 0.00092 -0.00210 0.00253
Ag1 0.01131 -0.01140 -0.01247
Ag2 -0.00091 0.00083 -0.00139
Sb1 -0.00970 -0.00489 -0.00829
Sb2 0.00020 -0.00140 -0.00957
Sb3 0.00077 0.01039 -0.01551
Sb4 -0.00399 0.00849 0.00451
Sb5 -0.00653 0.00442 0.00595
Sb6 0.00021 0.00553 -0.01253
Sb7 0.00204 -0.00131 -0.00877
Sb8 -0.01386 -0.01161 -0.00729
Sb9 -0.01841 0.00419 0.01058
Tl1 0.00081 0.00082 0.00023
Tl2 0.00389 0.01352 0.03256
```

The force constants are Φ(iα, jβ) = −ΔF(jβ)/Δu(iα), with the forces at rest taken off. In the first cell the force on Li1 changes by -0.08096 eV/Å along its shift, so its spring that way is 0.08096/0.015 = 5.397 eV/Å² from this one sense. The two senses are averaged, and symmetry supplies the other atoms.

An exact Φ is symmetric, and each row sums to zero over the atoms, since moving the whole crystal costs nothing. The raw one is asymmetric by 0.0011 eV/Å² in root mean square and 0.025 at most, and its sums miss zero by up to 0.0005. Both faults were taken out. That repair, weighted by the masses and applied to a mode's eigenvector, measures the mode's noise, which is taken as no less than the root-mean-square asymmetry divided by the mode's mean mass, weighted by the squared displacements. For the lowest mode its size is 2.39e-05 eV/Å²/amu, which is worth 521.47 × √2.39e-05 = 2.6 cm⁻¹. A mode whose frequency is under its own noise can't be told from zero.

Each site's own block of Φ gives the springs that hold it when all other atoms stand still, and the frequencies at which it would rattle alone:

| Site | Atoms | Principal springs (eV/Å²) | Lone frequencies (cm⁻¹) |
| --- | --- | --- | --- |
| Li1 | 1 | 3.08 5.32 7.80 | 347 457 553 |
| Li2 | 1 | 5.04 6.47 6.56 | 444 504 507 |
| O1 | 1 | 6.93 14.45 15.82 | 343 496 518 |
| O2 | 1 | 6.29 17.01 17.15 | 327 538 540 |
| O3 | 1 | 4.32 5.42 33.11 | 271 304 750 |
| O4 | 1 | 7.39 15.74 17.30 | 354 517 542 |
| O5 | 1 | 6.38 14.02 17.09 | 329 488 539 |
| O6 | 1 | 5.78 10.26 27.68 | 313 418 686 |
| O7 | 1 | 7.28 16.00 17.93 | 352 521 552 |
| O8 | 1 | 6.54 13.66 16.39 | 333 482 528 |
| O9 | 1 | 5.80 9.70 28.11 | 314 406 691 |
| O10 | 1 | 6.37 15.42 17.65 | 329 512 548 |
| O11 | 1 | 6.94 15.96 19.71 | 343 521 579 |
| O12 | 1 | 3.53 4.69 36.00 | 245 282 782 |
| O13 | 1 | 6.48 13.89 15.93 | 332 486 520 |
| O14 | 1 | 9.16 14.70 16.02 | 395 500 522 |
| O15 | 1 | 3.35 4.68 38.62 | 239 282 810 |
| O16 | 1 | 6.04 14.40 16.84 | 320 495 535 |
| O17 | 1 | 7.14 16.01 17.97 | 348 522 553 |
| O18 | 1 | 4.61 6.17 30.01 | 280 324 714 |
| O19 | 1 | 6.65 17.32 19.30 | 336 543 573 |
| O20 | 1 | 6.32 13.04 17.00 | 328 471 538 |
| O21 | 1 | 4.83 6.22 27.86 | 287 325 688 |
| O22 | 1 | 6.77 15.29 16.74 | 339 510 533 |
| O23 | 1 | 6.61 14.53 16.96 | 335 497 537 |
| O24 | 1 | 5.08 9.37 29.38 | 294 399 707 |
| O25 | 1 | 7.32 14.98 17.19 | 353 505 541 |
| O26 | 1 | 8.12 14.32 17.82 | 372 493 550 |
| O27 | 1 | 4.42 7.13 33.48 | 274 348 754 |
| Rb1 | 1 | 2.08 3.40 4.53 | 81 104 120 |
| Rb2 | 1 | 1.64 3.73 5.37 | 72 109 131 |
| Rb3 | 1 | 2.14 3.20 4.44 | 83 101 119 |
| Ag1 | 1 | 2.74 3.11 3.27 | 83 89 91 |
| Ag2 | 1 | 2.02 3.97 4.91 | 71 100 111 |
| Sb1 | 1 | 25.23 38.16 40.91 | 237 292 302 |
| Sb2 | 1 | 25.65 35.01 41.59 | 239 280 305 |
| Sb3 | 1 | 26.69 31.20 43.70 | 244 264 312 |
| Sb4 | 1 | 26.79 35.36 41.58 | 245 281 305 |
| Sb5 | 1 | 25.64 38.08 41.51 | 239 292 304 |
| Sb6 | 1 | 24.95 32.68 43.40 | 236 270 311 |
| Sb7 | 1 | 26.68 31.54 42.26 | 244 265 307 |
| Sb8 | 1 | 26.29 34.81 43.00 | 242 279 310 |
| Sb9 | 1 | 26.00 37.55 41.37 | 241 290 304 |
| Tl1 | 1 | 2.00 2.87 3.96 | 52 62 73 |
| Tl2 | 1 | 2.27 2.74 3.25 | 55 60 66 |

#### The modes

Dividing Φ by the square roots of the two masses gives the dynamical matrix, whose eigenvalues are the squared frequencies. Three are the crystal's rigid translations, which leaves 132 optical modes. The matrix was first split by the point group's representations, so that each mode has a label however close two frequencies lie. By symmetry the optical modes are 132A, allowed in both Raman and infrared spectra.

For the highest mode the eigenvalue is 2.6663 eV/Å²/amu, and 521.47 × √2.6663 = 851.5 cm⁻¹. These are transverse frequencies, without the field of a long polar wave. The number of atoms that take part is the inverse of the sum of the squares of their shares of the kinetic energy.

| Mode | cm⁻¹ | THz | Symmetry | Allowed in | Atoms taking part | Kinetic energy and motion |
| --- | --- | --- | --- | --- | --- | --- |
| 1 | 34.8 | 1.04 | A | Raman and infrared | 3.5 | Tl 66%, Ag 20% |
| 2 | 34.9 | 1.05 | A | Raman and infrared | 5.6 | Tl 49%, Sb 21% |
| 3 | 47.3 | 1.42 | A | Raman and infrared | 1.8 | Tl 83% |
| 4 | 51.0 | 1.53 | A | Raman and infrared | 3.0 | Tl 79% |
| 5 | 57.3 | 1.72 | A | Raman and infrared | 6.2 | Rb 37%, Tl 31%, Sb 16% |
| 6 | 58.8 | 1.76 | A | Raman and infrared | 3.8 | Tl 71% |
| 7 | 62.6 | 1.88 | A | Raman and infrared | 6.3 | Tl 43%, Rb 34% |
| 8 | 64.7 | 1.94 | A | Raman and infrared | 3.3 | Ag 54%, Tl 24%, Rb 17% |
| 9 | 67.4 | 2.02 | A | Raman and infrared | 6.2 | Rb 39%, Tl 31%, Sb 15% |
| 10 | 70.9 | 2.13 | A | Raman and infrared | 10.4 | Rb 38%, Ag 24%, Tl 16% |
| 11 | 75.1 | 2.25 | A | Raman and infrared | 2.3 | Ag 66%, Rb 15% |
| 12 | 77.1 | 2.31 | A | Raman and infrared | 4.2 | Ag 56%, Sb 18% |
| 13 | 82.7 | 2.48 | A | Raman and infrared | 4.5 | Ag 58%, Rb 21% |
| 14 | 87.7 | 2.63 | A | Raman and infrared | 7.5 | Rb 36%, Ag 27%, Sb 20% |
| 15 | 92.1 | 2.76 | A | Raman and infrared | 7.1 | Rb 59%, Sb 17% |
| 16 | 94.4 | 2.83 | A | Raman and infrared | 4.8 | Rb 68% |
| 17 | 96.6 | 2.89 | A | Raman and infrared | 5.1 | Rb 54%, Ag 26% |
| 18 | 98.9 | 2.97 | A | Raman and infrared | 12.2 | Sb 35%, Rb 29%, O 17% |
| 19 | 101.9 | 3.06 | A | Raman and infrared | 2.1 | Ag 83% |
| 20 | 103.0 | 3.09 | A | Raman and infrared | 9.6 | Sb 34%, Rb 34%, Ag 16% |
| 21 | 104.3 | 3.13 | A | Raman and infrared | 6.7 | Rb 62%, Sb 22% |
| 22 | 113.1 | 3.39 | A | Raman and infrared | 4.4 | Rb 67%, Sb 21% |
| 23 | 122.8 | 3.68 | A | Raman and infrared | 8.2 | Sb 42%, Rb 34%, O 17% |
| 24 | 125.9 | 3.77 | A | Raman and infrared | 11.7 | Sb 44%, Rb 34%, O 17% |
| 25 | 129.3 | 3.88 | A | Raman and infrared | 8.1 | Sb 39%, Rb 35% |
| 26 | 134.7 | 4.04 | A | Raman and infrared | 9.5 | Sb 63%, O 26% |
| 27 | 137.1 | 4.11 | A | Raman and infrared | 10.5 | Sb 67%, O 19% |
| 28 | 138.9 | 4.16 | A | Raman and infrared | 13.9 | Sb 65%, O 20% |
| 29 | 141.0 | 4.23 | A | Raman and infrared | 8.9 | Sb 71%, O 16% |
| 30 | 141.8 | 4.25 | A | Raman and infrared | 9.7 | Sb 72%, O 18% |
| 31 | 143.0 | 4.29 | A | Raman and infrared | 10.7 | Sb 66%, Rb 16% |
| 32 | 149.7 | 4.49 | A | Raman and infrared | 17.0 | Sb 53%, O 31% |
| 33 | 152.5 | 4.57 | A | Raman and infrared | 10.6 | Sb 80%, O 15% |
| 34 | 160.1 | 4.80 | A | Raman and infrared | 19.0 | Sb 53%, O 31% |
| 35 | 182.7 | 5.48 | A | Raman and infrared | 9.2 | Sb 49%, O 48% |
| 36 | 187.6 | 5.62 | A | Raman and infrared | 16.6 | Sb 51%, O 44% |
| 37 | 192.7 | 5.78 | A | Raman and infrared | 14.2 | Sb 50%, O 46% |
| 38 | 193.3 | 5.80 | A | Raman and infrared | 15.3 | Sb 59%, O 39% |
| 39 | 198.8 | 5.96 | A | Raman and infrared | 13.7 | Sb 57%, O 42% |
| 40 | 200.4 | 6.01 | A | Raman and infrared | 15.2 | O 71%, Sb 27% |
| 41 | 208.0 | 6.23 | A | Raman and infrared | 10.7 | O 70%, Sb 29% |
| 42 | 210.5 | 6.31 | A | Raman and infrared | 19.1 | O 69%, Sb 28% |
| 43 | 214.0 | 6.42 | A | Raman and infrared | 18.7 | O 51%, Sb 46% |
| 44 | 221.4 | 6.64 | A | Raman and infrared | 17.1 | O 67%, Sb 28% |
| 45 | 232.3 | 6.96 | A | Raman and infrared | 14.2 | O 69%, Sb 29% |
| 46 | 237.2 | 7.11 | A | Raman and infrared | 14.2 | O 76%, Sb 22% |
| 47 | 238.7 | 7.16 | A | Raman and infrared | 15.1 | O 56%, Sb 39% |
| 48 | 244.0 | 7.32 | A | Raman and infrared | 16.8 | O 81% |
| 49 | 248.7 | 7.46 | A | Raman and infrared | 14.1 | O 73%, Sb 23% |
| 50 | 250.4 | 7.51 | A | Raman and infrared | 7.4 | O 80%, Sb 19% |
| 51 | 260.8 | 7.82 | A | Raman and infrared | 10.8 | O 70%, Sb 24% |
| 52 | 273.1 | 8.19 | A | Raman and infrared | 17.9 | O 68%, Sb 29% |
| 53 | 279.3 | 8.37 | A | Raman and infrared | 18.5 | O 48%, Sb 44% |
| 54 | 288.1 | 8.64 | A | Raman and infrared | 18.0 | O 47%, Sb 47% |
| 55 | 289.7 | 8.69 | A | Raman and infrared | 19.9 | O 62%, Sb 34% |
| 56 | 294.6 | 8.83 | A | Raman and infrared | 18.2 | O 65%, Sb 30% |
| 57 | 299.1 | 8.97 | A | Raman and infrared | 18.3 | O 74%, Sb 25% |
| 58 | 300.8 | 9.02 | A | Raman and infrared | 20.7 | O 69%, Sb 29% |
| 59 | 304.8 | 9.14 | A | Raman and infrared | 13.9 | O 50%, Sb 49% |
| 60 | 311.8 | 9.35 | A | Raman and infrared | 11.4 | O 82% |
| 61 | 315.5 | 9.46 | A | Raman and infrared | 15.1 | O 74%, Sb 23% |
| 62 | 318.6 | 9.55 | A | Raman and infrared | 17.7 | O 74%, Sb 18% |
| 63 | 320.7 | 9.61 | A | Raman and infrared | 12.3 | O 75%, Sb 19% |
| 64 | 325.1 | 9.75 | A | Raman and infrared | 16.9 | O 87% |
| 65 | 328.9 | 9.86 | A | Raman and infrared | 15.5 | O 51%, Sb 36% |
| 66 | 340.3 | 10.20 | A | Raman and infrared | 16.9 | O 77%, Sb 22% |
| 67 | 342.0 | 10.25 | A | Raman and infrared | 17.6 | O 65%, Sb 34% |
| 68 | 344.5 | 10.33 | A | Raman and infrared | 16.0 | O 75%, Sb 21% |
| 69 | 352.5 | 10.57 | A | Raman and infrared | 21.1 | O 82% |
| 70 | 354.1 | 10.62 | A | Raman and infrared | 21.6 | O 76%, Sb 20% |
| 71 | 357.2 | 10.71 | A | Raman and infrared | 16.0 | O 79%, Sb 17% |
| 72 | 361.5 | 10.84 | A | Raman and infrared | 13.8 | O 74% |
| 73 | 364.1 | 10.92 | A | Raman and infrared | 8.3 | O 47%, Li 30%, Sb 22% |
| 74 | 365.5 | 10.96 | A | Raman and infrared | 20.3 | O 88% |
| 75 | 394.7 | 11.83 | A | Raman and infrared | 14.8 | O 70%, Li 17% |
| 76 | 398.5 | 11.95 | A | Raman and infrared | 19.8 | O 78% |
| 77 | 404.5 | 12.13 | A | Raman and infrared | 20.2 | O 90% |
| 78 | 406.0 | 12.17 | A | Raman and infrared | 21.4 | O 90% |
| 79 | 411.5 | 12.34 | A | Raman and infrared | 15.7 | O 91% |
| 80 | 422.8 | 12.67 | A | Raman and infrared | 17.9 | O 88% |
| 81 | 431.7 | 12.94 | A | Raman and infrared | 12.9 | O 89%; stretches Sb–O |
| 82 | 432.5 | 12.97 | A | Raman and infrared | 10.1 | O 92%; stretches Sb–O |
| 83 | 443.4 | 13.29 | A | Raman and infrared | 14.2 | O 95%; stretches Sb–O |
| 84 | 444.9 | 13.34 | A | Raman and infrared | 18.5 | O 73%, Sb 18% |
| 85 | 451.9 | 13.55 | A | Raman and infrared | 13.0 | O 84%; stretches Sb–O |
| 86 | 460.9 | 13.82 | A | Raman and infrared | 17.5 | O 79%, Sb 17% |
| 87 | 469.5 | 14.08 | A | Raman and infrared | 13.3 | O 89%; stretches Sb–O |
| 88 | 472.0 | 14.15 | A | Raman and infrared | 9.9 | O 89%; stretches Sb–O |
| 89 | 474.2 | 14.22 | A | Raman and infrared | 12.6 | O 87%; stretches Sb–O |
| 90 | 479.8 | 14.38 | A | Raman and infrared | 12.4 | O 89%; stretches Sb–O |
| 91 | 483.3 | 14.49 | A | Raman and infrared | 12.9 | O 73%, Li 22%; stretches Sb–O |
| 92 | 489.6 | 14.68 | A | Raman and infrared | 14.1 | O 82%; stretches Sb–O |
| 93 | 491.7 | 14.74 | A | Raman and infrared | 16.3 | O 84%; stretches Sb–O |
| 94 | 493.4 | 14.79 | A | Raman and infrared | 14.9 | O 91%; stretches Sb–O |
| 95 | 502.0 | 15.05 | A | Raman and infrared | 14.2 | O 91%; stretches Sb–O |
| 96 | 505.2 | 15.14 | A | Raman and infrared | 19.4 | O 90%; stretches Sb–O |
| 97 | 506.0 | 15.17 | A | Raman and infrared | 16.2 | O 81%; stretches Sb–O |
| 98 | 513.7 | 15.40 | A | Raman and infrared | 15.4 | O 75%, Li 18%; stretches Sb–O |
| 99 | 515.7 | 15.46 | A | Raman and infrared | 12.8 | O 81%, Li 16%; stretches Sb–O |
| 100 | 518.6 | 15.55 | A | Raman and infrared | 18.5 | O 84%; stretches Sb–O |
| 101 | 525.8 | 15.76 | A | Raman and infrared | 11.9 | O 69%, Li 27% |
| 102 | 533.4 | 15.99 | A | Raman and infrared | 19.1 | O 86%; stretches Sb–O |
| 103 | 534.3 | 16.02 | A | Raman and infrared | 16.7 | O 84%; stretches Sb–O |
| 104 | 541.6 | 16.24 | A | Raman and infrared | 18.4 | O 77%; stretches Sb–O |
| 105 | 543.6 | 16.30 | A | Raman and infrared | 12.4 | O 70%, Li 22%; stretches Sb–O and Li–O |
| 106 | 550.1 | 16.49 | A | Raman and infrared | 13.7 | O 82%; stretches Sb–O |
| 107 | 551.4 | 16.53 | A | Raman and infrared | 17.6 | O 83%; stretches Sb–O |
| 108 | 558.8 | 16.75 | A | Raman and infrared | 18.5 | O 94%; stretches Sb–O |
| 109 | 559.8 | 16.78 | A | Raman and infrared | 15.5 | O 83%; stretches Sb–O |
| 110 | 570.2 | 17.10 | A | Raman and infrared | 13.4 | O 86%; stretches Sb–O |
| 111 | 571.8 | 17.14 | A | Raman and infrared | 16.2 | O 88%; stretches Sb–O |
| 112 | 575.4 | 17.25 | A | Raman and infrared | 12.1 | O 90%; stretches Sb–O |
| 113 | 582.2 | 17.45 | A | Raman and infrared | 18.0 | O 83%; stretches Sb–O |
| 114 | 588.8 | 17.65 | A | Raman and infrared | 12.5 | O 88%; stretches Sb–O |
| 115 | 589.1 | 17.66 | A | Raman and infrared | 6.0 | O 91%; stretches Sb–O |
| 116 | 593.8 | 17.80 | A | Raman and infrared | 13.6 | O 94%; stretches Sb–O |
| 117 | 596.4 | 17.88 | A | Raman and infrared | 14.5 | O 90%; stretches Sb–O |
| 118 | 599.1 | 17.96 | A | Raman and infrared | 17.9 | O 85%; stretches Sb–O |
| 119 | 603.9 | 18.11 | A | Raman and infrared | 10.2 | O 91%; stretches Sb–O |
| 120 | 609.0 | 18.26 | A | Raman and infrared | 13.6 | O 90%; stretches Sb–O |
| 121 | 614.7 | 18.43 | A | Raman and infrared | 4.8 | O 89%; stretches Sb–O |
| 122 | 621.3 | 18.63 | A | Raman and infrared | 4.3 | O 50%, Li 46%; stretches Li–O and Sb–O |
| 123 | 626.0 | 18.77 | A | Raman and infrared | 5.0 | O 95%; stretches Sb–O |
| 124 | 712.1 | 21.35 | A | Raman and infrared | 3.7 | O 94%; stretches Sb–O |
| 125 | 725.5 | 21.75 | A | Raman and infrared | 4.2 | O 96%; stretches Sb–O |
| 126 | 735.9 | 22.06 | A | Raman and infrared | 6.7 | O 95%; stretches Sb–O |
| 127 | 751.4 | 22.53 | A | Raman and infrared | 4.0 | O 96%; stretches Sb–O |
| 128 | 759.4 | 22.76 | A | Raman and infrared | 7.6 | O 98%; stretches Sb–O |
| 129 | 784.8 | 23.53 | A | Raman and infrared | 3.3 | O 96%; stretches Sb–O |
| 130 | 791.0 | 23.71 | A | Raman and infrared | 3.4 | O 96%; stretches Sb–O |
| 131 | 820.3 | 24.59 | A | Raman and infrared | 2.2 | O 97%; stretches Sb–O |
| 132 | 851.5 | 25.53 | A | Raman and infrared | 1.8 | O 97%; stretches Sb–O |

The eigenvectors of the lowest and highest modes follow, weighted by mass and of unit length, with one partner of any degenerate set:

| Atom | 35 cm⁻¹ (A) | 35 cm⁻¹ (A) | 47 cm⁻¹ (A) | 820 cm⁻¹ (A) | 852 cm⁻¹ (A) |
| --- | --- | --- | --- | --- | --- |
| Li1 | -0.013 0.007 -0.005 | -0.027 0.002 0.014 | 0.004 -0.002 0.021 | -0.004 0.000 0.008 | 0.000 -0.003 0.007 |
| Li2 | -0.004 0.007 0.022 | -0.033 0.022 0.008 | -0.013 -0.005 0.008 | 0.019 0.058 0.010 | -0.019 -0.043 0.018 |
| O1 | 0.008 0.005 0.022 | -0.029 -0.023 0.058 | 0.014 0.006 -0.007 | -0.042 0.039 0.114 | -0.052 0.045 -0.009 |
| O2 | 0.023 0.012 0.016 | 0.023 0.091 0.024 | -0.022 -0.022 0.021 | -0.060 0.088 0.082 | 0.027 0.055 0.071 |
| O3 | 0.007 -0.001 0.027 | -0.072 0.046 -0.005 | 0.037 -0.006 0.037 | 0.006 0.013 0.003 | 0.084 0.144 -0.046 |
| O4 | -0.014 0.007 0.018 | -0.031 -0.005 0.061 | 0.028 -0.004 0.011 | -0.001 0.000 -0.028 | 0.006 -0.020 -0.079 |
| O5 | 0.001 -0.005 0.001 | -0.004 0.051 0.017 | 0.011 -0.005 0.038 | 0.021 0.004 -0.005 | 0.065 -0.016 -0.027 |
| O6 | -0.021 0.010 -0.001 | -0.050 0.016 0.021 | 0.033 -0.006 0.036 | 0.011 0.015 -0.008 | 0.015 0.023 -0.014 |
| O7 | -0.019 0.013 0.004 | -0.036 0.003 0.045 | 0.007 -0.004 0.036 | -0.013 0.005 0.004 | 0.007 -0.012 -0.014 |
| O8 | -0.015 0.003 0.006 | -0.024 0.030 0.026 | 0.027 -0.005 0.009 | 0.007 0.004 0.013 | 0.012 -0.009 -0.011 |
| O9 | -0.019 0.008 -0.003 | -0.034 0.016 0.033 | -0.008 -0.003 0.012 | 0.049 0.083 -0.032 | -0.010 -0.018 0.006 |
| O10 | 0.001 0.018 -0.007 | -0.014 0.031 0.026 | -0.016 0.000 0.012 | -0.069 0.015 0.030 | 0.026 -0.012 -0.019 |
| O11 | -0.016 0.005 0.027 | -0.029 0.007 0.062 | -0.001 -0.002 -0.008 | -0.006 0.019 0.077 | 0.007 -0.014 -0.034 |
| O12 | 0.054 -0.011 0.040 | 0.066 0.014 0.106 | -0.026 -0.020 -0.038 | 0.360 0.674 -0.262 | -0.124 -0.235 0.091 |
| O13 | 0.010 0.010 0.015 | 0.024 0.075 0.026 | -0.018 -0.036 0.002 | 0.007 -0.058 -0.084 | 0.061 -0.015 0.007 |
| O14 | 0.001 -0.001 0.026 | -0.024 0.001 0.062 | -0.016 -0.003 0.008 | 0.056 -0.031 -0.052 | 0.017 0.001 -0.084 |
| O15 | 0.013 0.001 0.028 | 0.083 0.015 0.112 | -0.022 -0.004 -0.001 | -0.155 -0.277 0.092 | -0.398 -0.722 0.244 |
| O16 | -0.009 0.001 0.025 | 0.019 0.076 0.042 | 0.025 -0.013 0.011 | 0.008 0.009 0.016 | 0.016 0.022 0.070 |
| O17 | 0.008 0.002 0.014 | -0.036 -0.013 0.049 | 0.015 0.005 0.022 | 0.008 0.017 -0.011 | -0.051 0.073 0.033 |
| O18 | -0.022 0.011 -0.001 | 0.013 0.006 0.069 | 0.036 -0.004 0.038 | -0.016 -0.035 0.013 | -0.037 -0.067 0.024 |
| O19 | -0.028 0.004 0.014 | -0.025 0.041 0.031 | 0.030 -0.006 0.021 | 0.003 -0.001 0.007 | -0.007 0.008 0.014 |
| O20 | -0.003 0.010 0.000 | -0.047 0.005 0.025 | 0.030 -0.003 0.029 | 0.002 0.002 0.003 | -0.011 0.018 0.004 |
| O21 | -0.036 0.016 -0.008 | -0.025 0.009 0.035 | 0.026 -0.003 0.018 | -0.021 -0.034 0.018 | 0.004 0.007 -0.005 |
| O22 | -0.014 0.008 0.002 | -0.040 0.019 0.028 | -0.003 -0.002 0.027 | 0.013 -0.019 -0.009 | -0.007 0.007 -0.002 |
| O23 | -0.022 0.004 0.008 | -0.040 0.022 0.029 | 0.023 -0.007 0.001 | 0.003 -0.005 -0.022 | -0.006 0.006 -0.001 |
| O24 | -0.014 0.009 0.015 | -0.056 0.030 0.012 | -0.017 -0.007 -0.004 | -0.077 -0.151 0.039 | 0.038 0.067 -0.025 |
| O25 | 0.003 -0.004 0.006 | -0.034 -0.004 0.035 | -0.017 -0.005 -0.002 | 0.066 -0.077 -0.024 | -0.025 0.031 0.013 |
| O26 | -0.003 0.013 0.025 | -0.010 0.052 0.041 | -0.021 -0.015 0.002 | -0.008 -0.025 -0.073 | 0.000 0.012 0.026 |
| O27 | 0.005 0.009 0.026 | -0.079 0.070 0.004 | 0.022 -0.032 0.010 | -0.134 -0.228 0.072 | 0.116 0.194 -0.059 |
| Rb1 | -0.046 0.029 0.048 | -0.025 0.012 -0.048 | -0.005 -0.005 0.075 | 0.000 -0.003 0.001 | 0.001 0.004 -0.001 |
| Rb2 | -0.147 0.100 0.187 | 0.078 -0.177 -0.183 | 0.091 -0.025 -0.023 | 0.000 0.002 -0.002 | 0.001 -0.004 0.003 |
| Rb3 | -0.029 0.049 0.131 | 0.175 -0.090 -0.124 | -0.022 0.000 0.063 | 0.000 0.004 0.000 | 0.000 0.002 -0.001 |
| Ag1 | 0.182 -0.177 -0.272 | 0.016 -0.047 -0.124 | 0.141 -0.079 0.151 | -0.003 -0.004 0.001 | 0.000 0.005 -0.003 |
| Ag2 | 0.066 -0.137 -0.188 | -0.042 0.014 -0.066 | 0.072 0.010 0.036 | 0.001 0.000 0.000 | 0.002 0.005 -0.002 |
| Sb1 | 0.014 -0.001 0.054 | -0.020 0.087 0.117 | 0.010 -0.024 0.029 | 0.028 0.013 -0.040 | 0.031 0.073 -0.029 |
| Sb2 | -0.039 0.030 0.002 | -0.074 0.027 0.116 | 0.098 -0.018 0.086 | -0.003 0.006 0.002 | -0.009 0.022 0.012 |
| Sb3 | -0.055 0.034 0.002 | -0.084 0.046 0.097 | 0.007 0.003 0.009 | 0.011 -0.020 -0.015 | -0.007 0.011 0.009 |
| Sb4 | 0.008 0.013 0.058 | -0.028 0.077 0.131 | -0.069 -0.001 0.002 | -0.028 -0.077 0.041 | -0.006 0.042 0.004 |
| Sb5 | 0.023 0.009 0.069 | 0.020 0.125 0.132 | -0.013 -0.032 0.046 | 0.035 0.088 -0.007 | 0.061 0.078 -0.027 |
| Sb6 | -0.022 0.013 0.032 | -0.070 0.072 0.104 | 0.092 -0.001 0.038 | 0.003 0.001 -0.005 | -0.002 -0.027 -0.018 |
| Sb7 | -0.060 0.030 0.004 | -0.129 0.051 0.072 | 0.095 -0.022 0.072 | 0.000 0.006 0.001 | -0.001 -0.010 0.001 |
| Sb8 | -0.041 0.012 0.022 | -0.109 0.053 0.085 | -0.049 -0.026 0.000 | -0.007 0.027 0.023 | 0.001 -0.015 -0.004 |
| Sb9 | 0.046 0.008 0.065 | -0.016 0.097 0.110 | -0.081 -0.030 0.020 | -0.044 -0.070 0.007 | 0.018 -0.013 -0.016 |
| Tl1 | -0.178 0.212 0.332 | 0.242 -0.327 -0.476 | 0.311 0.020 -0.002 | -0.001 0.003 -0.003 | -0.001 -0.003 0.000 |
| Tl2 | 0.274 -0.261 -0.571 | 0.176 -0.169 -0.204 | -0.625 0.224 -0.541 | -0.002 -0.005 0.002 | -0.001 -0.002 0.000 |

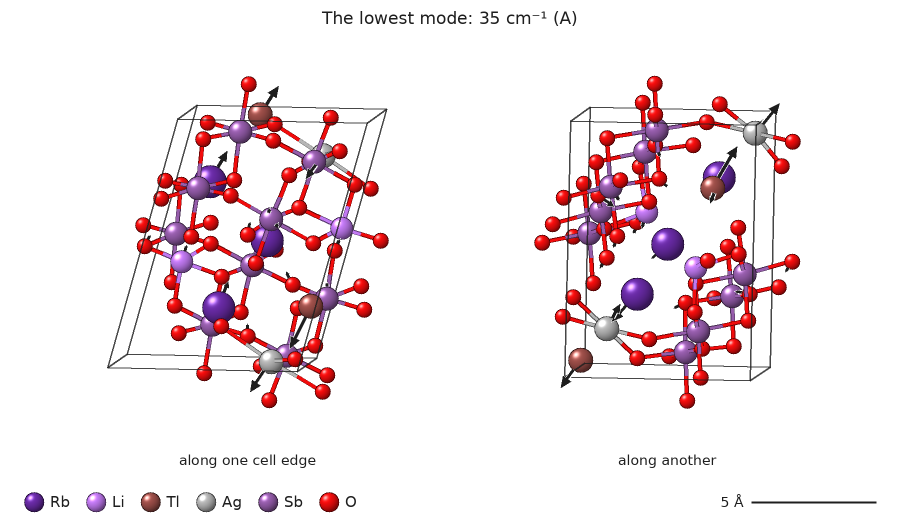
The lowest mode of ordering F1-1 (P1), at 35 cm⁻¹ (A). Its kinetic energy and motion: Tl 66%, Ag 20%. The arrows give the atoms' displacements, much enlarged and seen along two edges of the cell. Those under 15% of the largest are left out.

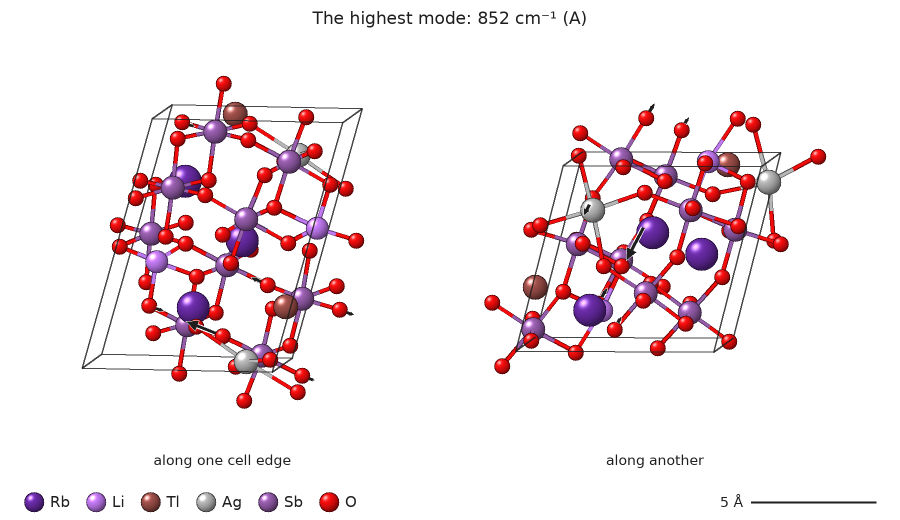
The highest mode of ordering F1-1 (P1), at 852 cm⁻¹ (A). Its kinetic energy and motion: O 97%; stretches Sb–O. The arrows give the atoms' displacements, much enlarged and seen along two edges of the cell. Those under 15% of the largest are left out.

#### Convergence and error bars

To test the settings, a mode was frozen in, by 0.03 Å for the atom that moves most, in both senses. The table has its normal coordinate Q in Å √amu, and the returned forces projected on it, in eV/(Å √amu). The frequency is 521.47 times the root of (F₋ − F₊)/2Q.

| Mode | k-mesh | Cutoff (eV) | Q | F₊ | F₋ | cm⁻¹ |
| --- | --- | --- | --- | --- | --- | --- |
| 35 cm⁻¹ (A) | 4×4×3 | 500 | 0.68524 | -0.003114 | 0.003049 | 34.97 |
| 35 cm⁻¹ (A) | 6×6×5 | 500 | 0.68524 | -0.003114 | 0.003049 | 34.97 |
| 35 cm⁻¹ (A) | 4×4×3 | 650 | 0.68524 | -0.003113 | 0.003061 | 35.00 |
| 852 cm⁻¹ (A) | 4×4×3 | 500 | 0.13959 | -0.375023 | 0.371221 | 852.55 |
| 852 cm⁻¹ (A) | 6×6×5 | 500 | 0.13959 | -0.375023 | 0.371220 | 852.55 |
| 852 cm⁻¹ (A) | 4×4×3 | 650 | 0.13959 | -0.374599 | 0.370910 | 852.13 |

So the mode at 35 cm⁻¹ (A) moves by 0.00 for the finer mesh, 0.03 for the higher cutoff, 0.05 for freezing the mode in place of single atoms and 0.28 for the noise in the force constants, which add in quadrature to ±0.3 cm⁻¹.

So the mode at 852 cm⁻¹ (A) moves by 0.00 for the finer mesh, 0.42 for the higher cutoff, 1.05 for freezing the mode in place of single atoms and 0.09 for the noise in the force constants, which add in quadrature to ±1.2 cm⁻¹.

The error bars are numerical, and rounded up. They leave out the functional's own error, which is usually the larger, and all effects of temperature.

#### Against the learned potential

The search for structures calculated the same modes in its learned interatomic potential, which is neither PET-MAD nor PET-OMat, and returned the frequencies in the last column.

| Place | DFT (cm⁻¹) | Potential (cm⁻¹) |
| --- | --- | --- |
| 1 | 35 | 34 |
| 2 | 35 | 35 |
| 3 | 47 | 45 |
| 4 | 51 | 51 |
| 5 | 57 | 58 |
| 6 | 59 | 59 |
| 7 | 63 | 60 |
| 8 | 65 | 63 |
| 9 | 67 | 69 |
| 10 | 71 | 70 |
| 11 | 75 | 73 |
| 12 | 77 | 77 |
| 13 | 83 | 82 |
| 14 | 88 | 88 |
| 15 | 92 | 91 |
| 16 | 94 | 92 |
| 17 | 97 | 95 |
| 18 | 99 | 96 |
| 19 | 102 | 100 |
| 20 | 103 | 103 |
| 21 | 104 | 105 |
| 22 | 113 | 113 |
| 23 | 123 | 124 |
| 24 | 126 | 127 |
| 25 | 129 | 129 |
| 26 | 135 | 138 |
| 27 | 137 | 140 |
| 28 | 139 | 142 |
| 29 | 141 | 144 |
| 30 | 142 | 145 |
| 31 | 143 | 146 |
| 32 | 150 | 152 |
| 33 | 152 | 156 |
| 34 | 160 | 163 |
| 35 | 183 | 186 |
| 36 | 188 | 191 |
| 37 | 193 | 197 |
| 38 | 193 | 198 |
| 39 | 199 | 203 |
| 40 | 200 | 205 |
| 41 | 208 | 213 |
| 42 | 210 | 215 |
| 43 | 214 | 219 |
| 44 | 221 | 226 |
| 45 | 232 | 238 |
| 46 | 237 | 244 |
| 47 | 239 | 245 |
| 48 | 244 | 250 |
| 49 | 249 | 255 |
| 50 | 250 | 257 |
| 51 | 261 | 268 |
| 52 | 273 | 280 |
| 53 | 279 | 287 |
| 54 | 288 | 296 |
| 55 | 290 | 298 |
| 56 | 295 | 302 |
| 57 | 299 | 307 |
| 58 | 301 | 309 |
| 59 | 305 | 312 |
| 60 | 312 | 320 |
| 61 | 315 | 323 |
| 62 | 319 | 326 |
| 63 | 321 | 330 |
| 64 | 325 | 334 |
| 65 | 329 | 339 |
| 66 | 340 | 349 |
| 67 | 342 | 351 |
| 68 | 345 | 354 |
| 69 | 353 | 363 |
| 70 | 354 | 364 |
| 71 | 357 | 366 |
| 72 | 362 | 372 |
| 73 | 364 | 374 |
| 74 | 366 | 375 |
| 75 | 395 | 406 |
| 76 | 398 | 410 |
| 77 | 405 | 416 |
| 78 | 406 | 419 |
| 79 | 411 | 423 |
| 80 | 423 | 436 |
| 81 | 432 | 446 |
| 82 | 433 | 449 |
| 83 | 443 | 458 |
| 84 | 445 | 460 |
| 85 | 452 | 466 |
| 86 | 461 | 476 |
| 87 | 470 | 484 |
| 88 | 472 | 484 |
| 89 | 474 | 487 |
| 90 | 480 | 496 |
| 91 | 483 | 499 |
| 92 | 490 | 504 |
| 93 | 492 | 507 |
| 94 | 493 | 512 |
| 95 | 502 | 519 |
| 96 | 505 | 522 |
| 97 | 506 | 523 |
| 98 | 514 | 530 |
| 99 | 516 | 535 |
| 100 | 519 | 538 |
| 101 | 526 | 542 |
| 102 | 533 | 551 |
| 103 | 534 | 553 |
| 104 | 542 | 556 |
| 105 | 544 | 560 |
| 106 | 550 | 567 |
| 107 | 551 | 572 |
| 108 | 559 | 578 |
| 109 | 560 | 580 |
| 110 | 570 | 587 |
| 111 | 572 | 590 |
| 112 | 575 | 594 |
| 113 | 582 | 601 |
| 114 | 589 | 607 |
| 115 | 589 | 608 |
| 116 | 594 | 612 |
| 117 | 596 | 617 |
| 118 | 599 | 619 |
| 119 | 604 | 623 |
| 120 | 609 | 630 |
| 121 | 615 | 632 |
| 122 | 621 | 639 |
| 123 | 626 | 643 |
| 124 | 712 | 739 |
| 125 | 725 | 750 |
| 126 | 736 | 762 |
| 127 | 751 | 778 |
| 128 | 759 | 787 |
| 129 | 785 | 811 |
| 130 | 791 | 821 |
| 131 | 820 | 843 |
| 132 | 852 | 882 |

Paired in order of frequency, the learned potential's 132 optical modes differ from DFT's by 13 cm⁻¹ in root mean square, and by 31 at most. Above 100 cm⁻¹ the potential is 2.8% higher at the median. Its lowest is 34 cm⁻¹ and its highest 882. Each method is on its own relaxed cell.

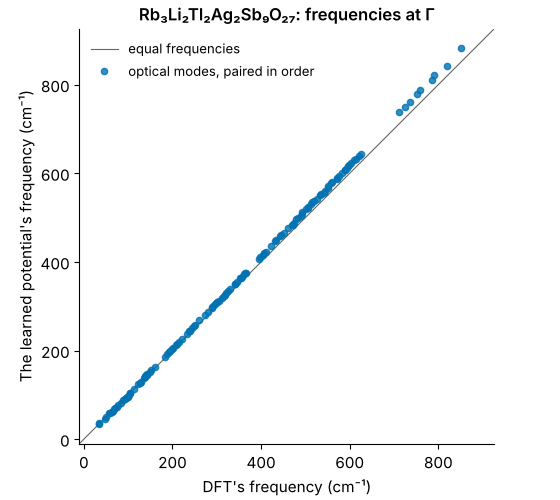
The optical frequencies at Γ of ordering F1-1 (P1), in the learned potential against DFT, paired in order of frequency and not by symmetry. An imaginary frequency is drawn as negative.

### Ordering F1-12 (P1)

#### The relaxed cell

Frequencies are curvatures of the energy at its minimum, and a low one moves a lot with a small error in the structure. So the cell and the atoms were relaxed again with the settings that give the forces: r²SCAN+rVV10 in our DFT code, with projector-augmented waves up to 500 eV and a mesh of 4×4×3 k-points through Γ. All the runs here are without spin polarisation or spin–orbit coupling. Our DFT code's steps follow, between which the energy can also shift slightly as the basis follows the cell. The aim was forces under 0.004 eV/Å and stresses under 0.01 GPa.

| Step | Energy above the lowest (meV/atom) | Largest force component (eV/Å) | Pressure (GPa) |
| --- | --- | --- | --- |
| 1 | 0.132 | 0.0718 | -0.535 |
| 2 | 0.013 | 0.0273 | -0.042 |
| 3 | 0.011 | 0.0272 | 0.034 |
| 4 | 0.004 | 0.0079 | 0.007 |
| 5 | 0.004 | 0.0101 | 0.008 |
| 6 | 0.002 | 0.0053 | 0.002 |
| 7 | 0.001 | 0.0061 | 0.001 |
| 8 | 0.000 | 0.0052 | -0.003 |
| 9 | 0.000 | 0.0032 | -0.001 |
| 10 | 0.016 | 0.0032 | -0.001 |

The volume went from 14.258 to 14.221 Å³ per atom. The total energy at rest is -2714.8839 eV per atom, which compares only with runs of the same build and settings. The space group is P1 and the point group 1. The gap on this mesh is 1.65 eV. The primitive cell that it returned, averaged over that symmetry, has these vectors, as rows in Å. They fix the Cartesian axes x, y and z of every tensor below:

```
 8.2034  -0.0017   0.0046
 2.2671   7.8879   0.0016
 0.8374   2.9681   9.8896
```

| Atom | Fractional coordinates in the primitive cell |
| --- | --- |
| Li1 | 0.09950 0.79812 0.08226 |
| Li2 | 0.31834 0.18448 0.40184 |
| O1 | 0.19614 0.01890 0.05161 |
| O2 | 0.43662 0.84039 0.23607 |
| O3 | 0.51851 0.08270 0.99852 |
| O4 | 0.45782 0.86636 0.84853 |
| O5 | 0.69491 0.74053 0.03738 |
| O6 | 0.72270 0.98584 0.75484 |
| O7 | 0.66887 0.72188 0.65645 |
| O8 | 0.94943 0.65145 0.79637 |
| O9 | 0.89402 0.89637 0.51694 |
| O10 | 0.86359 0.61810 0.42805 |
| O11 | 0.15125 0.56892 0.54851 |
| O12 | 0.09677 0.79453 0.27166 |
| O13 | 0.07569 0.53396 0.17746 |
| O14 | 0.34494 0.43996 0.33277 |
| O15 | 0.33220 0.67801 0.06607 |
| O16 | 0.33328 0.42019 0.95421 |
| O17 | 0.57677 0.31396 0.13716 |
| O18 | 0.69047 0.49847 0.91699 |
| O19 | 0.58296 0.33613 0.74797 |
| O20 | 0.82673 0.15259 0.93106 |
| O21 | 0.92821 0.38433 0.70168 |
| O22 | 0.78119 0.24117 0.53084 |
| O23 | 0.04314 0.04334 0.68701 |
| O24 | 0.10887 0.29151 0.45873 |
| O25 | 0.97314 0.14228 0.28653 |
| O26 | 0.23128 0.95193 0.45012 |
| O27 | 0.29962 0.19144 0.22416 |
| Rb1 | 0.74279 0.95070 0.23158 |
| Rb2 | 0.28136 0.71188 0.73274 |
| Rb3 | 0.53113 0.56990 0.47246 |
| Ag1 | 0.04310 0.32504 0.93538 |
| Ag2 | 0.82987 0.42659 0.14644 |
| Sb1 | 0.44500 0.87007 0.03928 |
| Sb2 | 0.70431 0.74186 0.84312 |
| Sb3 | 0.91131 0.63778 0.60915 |
| Sb4 | 0.10114 0.54403 0.36859 |
| Sb5 | 0.32914 0.43022 0.14339 |
| Sb6 | 0.58441 0.30165 0.94553 |
| Sb7 | 0.81938 0.18855 0.73266 |
| Sb8 | 0.00200 0.09439 0.48771 |
| Sb9 | 0.20344 0.99034 0.25121 |
| Tl1 | 0.59098 0.04714 0.54005 |
| Tl2 | 0.26988 0.22196 0.72204 |

#### Displaced cells and force constants

Each atom that symmetry doesn't relate to an earlier one was moved by 0.015 Å, in as many directions as its site's symmetry needs, and in both senses unless symmetry turns one into the other. That takes 270 cells, where there would be 270 without symmetry. Our DFT code returned these energies in eV (at zero smearing) and forces along x, y and z in eV/Å, with the shifts in Å:

```
at rest; energy -122169.775750
Li1 -0.00099 -0.00012 -0.00028
Li2 0.00060 -0.00088 0.00042
O1 0.00203 -0.00142 0.00160
O2 -0.00007 -0.00009 -0.00053
O3 0.00136 0.00107 -0.00055
O4 -0.00077 0.00019 0.00007
O5 0.00044 -0.00056 -0.00042
O6 -0.00088 -0.00006 -0.00141
O7 -0.00027 0.00000 0.00023
O8 -0.00022 0.00038 0.00109
O9 -0.00085 -0.00032 -0.00028
O10 0.00109 0.00018 0.00014
O11 -0.00151 0.00032 -0.00109
O12 0.00062 0.00084 0.00021
O13 0.00111 -0.00074 -0.00133
O14 0.00017 0.00034 -0.00044
O15 0.00133 -0.00083 -0.00042
O16 0.00039 0.00043 0.00059
O17 -0.00012 -0.00048 0.00009
O18 -0.00088 0.00056 0.00050
O19 -0.00024 0.00030 0.00041
O20 0.00038 -0.00027 -0.00004
O21 -0.00076 -0.00050 0.00117
O22 -0.00029 -0.00068 0.00035
O23 -0.00064 0.00094 0.00065
O24 -0.00089 0.00096 -0.00058
O25 0.00036 -0.00058 -0.00050
O26 -0.00085 0.00073 0.00036
O27 0.00015 0.00039 -0.00116
Rb1 0.00004 0.00054 0.00021
Rb2 0.00013 -0.00025 -0.00006
Rb3 -0.00032 0.00055 -0.00050
Ag1 -0.00143 -0.00009 -0.00061
Ag2 0.00003 0.00071 0.00001
Sb1 -0.00142 0.00036 0.00043
Sb2 0.00183 -0.00104 -0.00088
Sb3 0.00011 0.00120 0.00085
Sb4 0.00139 -0.00267 -0.00002
Sb5 -0.00316 0.00184 0.00265
Sb6 -0.00008 -0.00124 -0.00069
Sb7 0.00216 0.00086 -0.00055
Sb8 0.00290 -0.00068 -0.00124
Sb9 -0.00251 -0.00023 0.00016
Tl1 0.00068 0.00014 0.00201
Tl2 -0.00016 -0.00006 -0.00062

Li1 moved by 0.01500 0.00000 0.00001; energy -122169.775250
Li1 -0.06630 0.01486 0.00357
Li2 0.00047 -0.00094 0.00066
O1 0.00685 -0.00711 0.00037
O2 -0.00281 -0.00151 -0.00336
O3 -0.00157 0.00036 -0.00024
O4 -0.00455 0.00101 0.00195
O5 -0.00725 -0.00040 -0.00063
O6 -0.00219 -0.00042 -0.00223
O7 -0.00110 0.00041 0.00040
O8 -0.00058 -0.00063 -0.00047
O9 -0.00059 -0.00003 -0.00047
O10 0.00172 0.00034 0.00119
O11 -0.00075 0.00000 -0.00137
O12 0.01025 0.00298 -0.00065
O13 0.01077 -0.00335 -0.00066
O14 0.00304 0.00071 -0.00238
O15 0.02972 -0.01138 -0.00306
O16 0.00069 0.00244 0.00188
O17 -0.00242 0.00255 0.00023
O18 -0.00206 0.00105 0.00055
O19 -0.00160 0.00092 -0.00011
O20 -0.00128 0.00382 -0.00235
O21 -0.00042 -0.00044 0.00096
O22 -0.00037 -0.00071 0.00005
O23 -0.00010 0.00072 -0.00005
O24 -0.00041 0.00044 0.00002
O25 0.00139 -0.00113 -0.00133
O26 -0.00027 0.00051 0.00003
O27 -0.00077 -0.00271 -0.00172
Rb1 0.00475 -0.00375 -0.00344
Rb2 -0.00063 -0.00055 -0.00112
Rb3 0.00017 0.00047 -0.00007
Ag1 -0.00311 0.00152 -0.00173
Ag2 0.00152 0.00207 -0.00022
Sb1 0.03114 0.00626 -0.00542
Sb2 0.00755 -0.00025 0.00123
Sb3 -0.00014 0.00119 0.00140
Sb4 -0.00477 -0.00275 -0.00493
Sb5 -0.01143 -0.01212 0.00885
Sb6 0.00454 -0.00426 -0.00258
Sb7 0.00238 0.00002 0.00301
Sb8 0.00261 -0.00027 -0.00036
Sb9 -0.00276 0.00959 0.01382
Tl1 0.00113 0.00008 0.00227
Tl2 -0.00051 0.00041 -0.00149

Li1 moved by -0.01500 0.00000 -0.00001; energy -122169.775295
Li1 0.06120 -0.01378 -0.00369
Li2 0.00072 -0.00082 0.00018
O1 -0.00241 0.00451 0.00277
O2 0.00269 0.00130 0.00227
O3 0.00430 0.00175 -0.00084
O4 0.00302 -0.00063 -0.00178
O5 0.00825 -0.00070 -0.00018
O6 0.00043 0.00029 -0.00057
O7 0.00055 -0.00040 0.00007
O8 0.00012 0.00139 0.00267
O9 -0.00111 -0.00060 -0.00008
O10 0.00044 0.00004 -0.00090
O11 -0.00228 0.00063 -0.00078
O12 -0.00900 -0.00135 0.00091
O13 -0.00864 0.00170 -0.00190
O14 -0.00267 -0.00005 0.00148
O15 -0.02462 0.00815 0.00199
O16 0.00012 -0.00158 -0.00069
O17 0.00219 -0.00352 -0.00005
O18 0.00030 0.00008 0.00045
O19 0.00112 -0.00032 0.00094
O20 0.00201 -0.00438 0.00230
O21 -0.00112 -0.00057 0.00139
O22 -0.00023 -0.00065 0.00065
O23 -0.00118 0.00116 0.00133
O24 -0.00138 0.00147 -0.00116
O25 -0.00069 -0.00002 0.00035
O26 -0.00141 0.00095 0.00070
O27 0.00107 0.00347 -0.00060
Rb1 -0.00469 0.00491 0.00392
Rb2 0.00087 0.00006 0.00102
Rb3 -0.00081 0.00062 -0.00094
Ag1 0.00026 -0.00172 0.00050
Ag2 -0.00146 -0.00068 0.00025
Sb1 -0.03354 -0.00543 0.00618
Sb2 -0.00389 -0.00187 -0.00308
Sb3 0.00038 0.00120 0.00029
Sb4 0.00762 -0.00253 0.00474
Sb5 0.00497 0.01586 -0.00356
Sb6 -0.00471 0.00181 0.00118
Sb7 0.00196 0.00169 -0.00414
Sb8 0.00322 -0.00109 -0.00213
Sb9 -0.00241 -0.01002 -0.01346
Tl1 0.00024 0.00020 0.00174
Tl2 0.00018 -0.00053 0.00024

Li1 moved by 0.00414 0.01442 0.00000; energy -122169.775411
Li1 -0.00538 -0.04525 -0.01189
Li2 0.00045 -0.00018 0.00021
O1 -0.00070 0.00314 0.00086
O2 -0.00290 0.00265 -0.00181
O3 -0.00091 -0.00042 0.00024
O4 -0.00169 0.00205 -0.00097
O5 -0.00146 0.00079 -0.00124
O6 -0.00056 0.00109 -0.00164
O7 -0.00074 0.00022 0.00011
O8 -0.00115 -0.00051 -0.00106
O9 -0.00053 0.00019 -0.00095
O10 0.00153 0.00168 0.00138
O11 -0.00128 0.00047 -0.00219
O12 0.00545 0.01483 0.00295
O13 0.00171 -0.00146 0.00651
O14 0.00275 0.00046 0.00246
O15 -0.00019 0.01475 -0.00110
O16 0.00210 -0.00216 -0.00034
O17 0.00077 -0.00196 -0.00021
O18 -0.00128 -0.00096 0.00039
O19 0.00074 -0.00056 0.00121
O20 0.00308 -0.00265 0.00262
O21 -0.00122 -0.00169 0.00201
O22 -0.00039 -0.00078 0.00040
O23 -0.00071 0.00129 0.00162
O24 -0.00154 -0.00147 0.00203
O25 0.00062 -0.00304 -0.00238
O26 -0.00098 0.00008 -0.00016
O27 -0.00186 -0.00579 -0.00117
Rb1 -0.00253 0.00011 0.00147
Rb2 -0.00050 -0.00019 0.00154
Rb3 -0.00027 0.00029 -0.00053
Ag1 -0.00134 0.00419 -0.00200
Ag2 0.00263 0.00287 -0.00009
Sb1 0.01301 -0.01450 -0.00160
Sb2 0.00425 -0.00140 0.00154
Sb3 -0.00023 0.00188 0.00188
Sb4 -0.00185 -0.01175 -0.01545
Sb5 -0.01908 0.02424 -0.00168
Sb6 -0.00298 0.00394 -0.00015
Sb7 0.00162 -0.00002 -0.00411
Sb8 0.00393 0.00088 -0.00053
Sb9 0.00907 0.01428 0.02132
Tl1 0.00065 0.00012 0.00219
Tl2 -0.00014 0.00025 -0.00172

Li1 moved by -0.00414 -0.01442 0.00000; energy -122169.775425
Li1 0.00237 0.04485 0.01064
Li2 0.00075 -0.00158 0.00062
O1 0.00557 -0.00487 0.00224
O2 0.00276 -0.00281 0.00072
O3 0.00362 0.00256 -0.00134
O4 0.00014 -0.00166 0.00111
O5 0.00235 -0.00192 0.00040
O6 -0.00119 -0.00121 -0.00119
O7 0.00020 -0.00022 0.00035
O8 0.00071 0.00126 0.00326
O9 -0.00117 -0.00082 0.00040
O10 0.00066 -0.00133 -0.00109
O11 -0.00175 0.00016 0.00001
O12 -0.00422 -0.01315 -0.00250
O13 0.00024 -0.00090 -0.00878
O14 -0.00244 0.00021 -0.00334
O15 0.00286 -0.01634 0.00025
O16 -0.00135 0.00302 0.00152
O17 -0.00101 0.00099 0.00037
O18 -0.00048 0.00207 0.00060
O19 -0.00123 0.00116 -0.00038
O20 -0.00230 0.00212 -0.00269
O21 -0.00031 0.00068 0.00033
O22 -0.00020 -0.00058 0.00029
O23 -0.00056 0.00059 -0.00034
O24 -0.00025 0.00340 -0.00320
O25 0.00009 0.00188 0.00137
O26 -0.00071 0.00139 0.00089
O27 0.00216 0.00657 -0.00116
Rb1 0.00261 0.00094 -0.00105
Rb2 0.00076 -0.00029 -0.00165
Rb3 -0.00036 0.00081 -0.00049
Ag1 -0.00151 -0.00436 0.00076
Ag2 -0.00260 -0.00146 0.00011
Sb1 -0.01587 0.01508 0.00248
Sb2 -0.00059 -0.00065 -0.00330
Sb3 0.00045 0.00051 -0.00019
Sb4 0.00469 0.00652 0.01540
Sb5 0.01304 -0.02077 0.00708
Sb6 0.00283 -0.00641 -0.00122
Sb7 0.00270 0.00171 0.00301
Sb8 0.00188 -0.00225 -0.00193
Sb9 -0.01390 -0.01464 -0.02071
Tl1 0.00071 0.00016 0.00182
Tl2 -0.00018 -0.00039 0.00048

Li1 moved by 0.00121 0.00430 0.01432; energy -122169.775256
Li1 0.00137 -0.02638 -0.06157
Li2 0.00084 -0.00092 0.00069
O1 -0.00046 -0.00005 0.01264
O2 -0.00296 0.00104 0.00249
O3 0.00019 0.00018 0.00067
O4 0.00028 0.00045 -0.00010
O5 -0.00086 -0.00012 0.00112
O6 -0.00176 0.00042 -0.00309
O7 -0.00059 -0.00027 -0.00150
O8 -0.00165 -0.00149 -0.00209
O9 -0.00024 -0.00100 -0.00221
O10 0.00291 0.00054 -0.00272
O11 -0.00127 0.00036 -0.00585
O12 0.00210 0.00889 0.02553
O13 0.00167 0.00573 0.00749
O14 -0.00112 0.00323 0.00089
O15 -0.00247 0.00406 0.00811
O16 0.00096 -0.00092 0.00156
O17 0.00010 -0.00121 0.00149
O18 -0.00088 0.00052 0.00072
O19 -0.00051 0.00031 -0.00040
O20 -0.00151 0.00283 0.00052
O21 -0.00042 0.00001 -0.00003
O22 -0.00056 -0.00063 -0.00129
O23 -0.00079 0.00136 -0.00352
O24 -0.00065 0.00149 -0.00153
O25 0.00080 -0.00340 -0.00163
O26 -0.00170 -0.00148 -0.00274
O27 -0.00039 0.00043 -0.00048
Rb1 -0.00423 0.00263 -0.00024
Rb2 -0.00118 0.00168 0.00372
Rb3 0.00010 0.00027 0.00038
Ag1 -0.00190 0.00060 -0.00135
Ag2 -0.00081 0.00151 -0.00104
Sb1 -0.00236 -0.00636 -0.00684
Sb2 0.00468 0.00028 0.00081
Sb3 -0.00106 0.00269 0.00753
Sb4 -0.00389 -0.02065 0.01702
Sb5 -0.00120 0.00471 -0.00727
Sb6 0.00115 -0.00081 -0.00217
Sb7 0.00341 -0.00218 0.00345
Sb8 0.00192 0.00139 0.00462
Sb9 0.01457 0.02120 0.00469
Tl1 0.00082 0.00015 0.00319
Tl2 -0.00046 -0.00108 0.00030

Li1 moved by -0.00121 -0.00430 -0.01432; energy -122169.775287
Li1 -0.00349 0.02492 0.05719
Li2 0.00036 -0.00084 0.00014
O1 0.00446 -0.00280 -0.00937
O2 0.00280 -0.00121 -0.00351
O3 0.00254 0.00197 -0.00178
O4 -0.00184 -0.00007 0.00021
O5 0.00176 -0.00100 -0.00198
O6 0.00002 -0.00055 0.00027
O7 0.00007 0.00027 0.00196
O8 0.00124 0.00227 0.00430
O9 -0.00145 0.00036 0.00166
O10 -0.00071 -0.00017 0.00301
O11 -0.00175 0.00028 0.00368
O12 -0.00056 -0.00629 -0.02180
O13 0.00055 -0.00716 -0.01007
O14 0.00147 -0.00253 -0.00172
O15 0.00507 -0.00564 -0.00883
O16 -0.00019 0.00178 -0.00041
O17 -0.00033 0.00023 -0.00132
O18 -0.00087 0.00060 0.00026
O19 0.00001 0.00029 0.00121
O20 0.00227 -0.00338 -0.00064
O21 -0.00110 -0.00101 0.00236
O22 -0.00002 -0.00074 0.00200
O23 -0.00047 0.00050 0.00487
O24 -0.00115 0.00042 0.00040
O25 -0.00009 0.00221 0.00065
O26 0.00001 0.00294 0.00348
O27 0.00069 0.00034 -0.00183
Rb1 0.00429 -0.00154 0.00063
Rb2 0.00146 -0.00222 -0.00388
Rb3 -0.00074 0.00082 -0.00140
Ag1 -0.00094 -0.00081 0.00014
Ag2 0.00087 -0.00008 0.00106
Sb1 -0.00066 0.00702 0.00777
Sb2 -0.00108 -0.00235 -0.00253
Sb3 0.00127 -0.00032 -0.00585
Sb4 0.00662 0.01512 -0.01692
Sb5 -0.00517 -0.00083 0.01254
Sb6 -0.00131 -0.00167 0.00081
Sb7 0.00086 0.00395 -0.00454
Sb8 0.00389 -0.00274 -0.00714
Sb9 -0.01938 -0.02140 -0.00434
Tl1 0.00053 0.00014 0.00081
Tl2 0.00015 0.00096 -0.00154

Li2 moved by 0.01500 0.00000 0.00001; energy -122169.774992
Li1 -0.00111 -0.00023 0.00001
Li2 -0.10137 0.02681 -0.01003
O1 0.00242 -0.00172 0.00073
O2 0.00123 -0.00116 -0.00162
O3 0.00194 0.00117 -0.00096
O4 -0.00030 -0.00004 -0.00074
O5 0.00060 -0.00059 -0.00117
O6 -0.00460 -0.00083 -0.00589
O7 -0.00179 0.00349 -0.00086
O8 -0.00112 0.00086 0.00113
O9 -0.00575 0.00012 0.00076
O10 -0.00082 0.00301 0.00147
O11 -0.00080 0.00132 -0.00003
O12 -0.00006 -0.00172 -0.00009
O13 0.00363 0.00013 -0.00287
O14 0.01174 0.00031 -0.00126
O15 0.00174 -0.00141 0.00002
O16 0.00131 0.00023 -0.00004
O17 0.00017 -0.00010 0.00235
O18 -0.00120 0.00052 0.00039
O19 -0.00015 0.00003 0.00023
O20 -0.00017 -0.00035 -0.00005
O21 -0.00084 0.00024 0.00224
O22 -0.00486 -0.00096 0.00179
O23 -0.00278 0.00188 0.00383
O24 0.03771 -0.01784 -0.01180
O25 -0.00278 -0.00153 -0.00328
O26 0.00013 -0.00643 0.00020
O27 0.01007 0.00437 0.00440
Rb1 0.00150 -0.00077 -0.00042
Rb2 -0.00031 0.00005 -0.00080
Rb3 -0.00002 0.00161 -0.00048
Ag1 -0.00123 -0.00032 -0.00048
Ag2 0.00128 0.00013 0.00099
Sb1 -0.00197 0.00124 0.00193
Sb2 0.00168 -0.00258 0.00157
Sb3 0.00251 -0.00130 -0.00209
Sb4 -0.00623 -0.01716 0.00470
Sb5 -0.01224 0.00240 -0.00430
Sb6 -0.00088 -0.00162 -0.00148
Sb7 0.00590 0.00165 -0.00202
Sb8 0.03745 0.00564 -0.01490
Sb9 0.00034 0.01360 0.01598
Tl1 0.03328 -0.01243 0.02545
Tl2 -0.00330 0.00029 -0.00253

Li2 moved by -0.01500 0.00000 -0.00001; energy -122169.774964
Li1 -0.00086 0.00000 -0.00058
Li2 0.10458 -0.03001 0.00820
O1 0.00163 -0.00113 0.00245
O2 -0.00137 0.00097 0.00055
O3 0.00079 0.00097 -0.00014
O4 -0.00124 0.00042 0.00088
O5 0.00029 -0.00053 0.00034
O6 0.00284 0.00070 0.00307
O7 0.00124 -0.00348 0.00131
O8 0.00067 -0.00011 0.00105
O9 0.00408 -0.00077 -0.00132
O10 0.00301 -0.00264 -0.00119
O11 -0.00222 -0.00069 -0.00216
O12 0.00129 0.00342 0.00051
O13 -0.00143 -0.00161 0.00023
O14 -0.01129 0.00057 0.00032
O15 0.00092 -0.00025 -0.00087
O16 -0.00050 0.00063 0.00121
O17 -0.00039 -0.00087 -0.00212
O18 -0.00056 0.00059 0.00061
O19 -0.00034 0.00057 0.00060
O20 0.00092 -0.00019 -0.00003
O21 -0.00069 -0.00125 0.00011
O22 0.00430 -0.00038 -0.00109
O23 0.00151 -0.00001 -0.00254
O24 -0.04190 0.02182 0.01178
O25 0.00350 0.00039 0.00230
O26 -0.00209 0.00776 0.00059
O27 -0.00965 -0.00352 -0.00645
Rb1 -0.00142 0.00184 0.00084
Rb2 0.00056 -0.00055 0.00069
Rb3 -0.00061 -0.00050 -0.00053
Ag1 -0.00161 0.00013 -0.00075
Ag2 -0.00123 0.00130 -0.00098
Sb1 -0.00088 -0.00051 -0.00105
Sb2 0.00199 0.00051 -0.00333
Sb3 -0.00228 0.00369 0.00379
Sb4 0.00914 0.01174 -0.00471
Sb5 0.00578 0.00121 0.00976
Sb6 0.00070 -0.00086 0.00008
Sb7 -0.00159 0.00008 0.00091
Sb8 -0.03229 -0.00711 0.01276
Sb9 -0.00521 -0.01417 -0.01579
Tl1 -0.03105 0.01228 -0.02059
Tl2 0.00299 -0.00043 0.00126

Li2 moved by 0.00414 0.01442 0.00000; energy -122169.775341
Li1 -0.00108 0.00057 -0.00045
Li2 -0.00011 -0.05617 -0.01691
O1 0.00181 -0.00208 0.00077
O2 0.00021 -0.00272 -0.00358
O3 0.00172 0.00141 -0.00117
O4 -0.00113 0.00036 0.00055
O5 0.00068 -0.00113 -0.00050
O6 -0.00070 -0.00064 -0.00023
O7 -0.00091 0.00102 -0.00053
O8 -0.00023 0.00001 0.00108
O9 -0.00454 -0.00212 0.00080
O10 0.00141 -0.00066 -0.00011
O11 -0.00031 -0.00222 -0.00312
O12 -0.00099 -0.00484 0.00043
O13 0.00415 -0.00018 0.00213
O14 0.00375 0.00399 0.00398
O15 0.00008 -0.00370 0.00210
O16 0.00106 0.00076 -0.00028
O17 -0.00035 0.00156 0.00187
O18 -0.00099 0.00047 0.00059
O19 -0.00024 0.00038 0.00023
O20 0.00023 0.00010 0.00012
O21 -0.00032 0.00005 0.00070
O22 0.00270 0.00039 -0.00021
O23 -0.00120 0.00304 0.00144
O24 -0.00940 0.02149 0.00203
O25 -0.00284 0.00223 -0.00229
O26 -0.00871 0.00191 0.00066
O27 0.00744 0.01600 0.01143
Rb1 -0.00085 0.00101 0.00069
Rb2 0.00018 0.00046 -0.00136
Rb3 0.00072 0.00272 -0.00001
Ag1 -0.00124 -0.00030 -0.00041
Ag2 -0.00010 -0.00004 0.00028
Sb1 -0.00029 0.00272 0.00240
Sb2 0.00229 -0.00016 -0.00107
Sb3 -0.00028 0.00362 0.00085
Sb4 -0.01595 0.02227 -0.00104
Sb5 -0.00574 -0.00611 -0.02001
Sb6 -0.00078 -0.00189 -0.00133
Sb7 0.00220 -0.00061 -0.00061
Sb8 0.01887 -0.01426 -0.00699
Sb9 0.01249 0.01628 0.02323
Tl1 -0.00263 -0.00432 0.00157
Tl2 -0.00011 -0.00070 0.00223

Li2 moved by -0.00414 -0.01442 0.00000; energy -122169.775364
Li1 -0.00089 -0.00080 -0.00012
Li2 0.00225 0.05364 0.01864
O1 0.00225 -0.00078 0.00243
O2 -0.00035 0.00255 0.00256
O3 0.00100 0.00071 0.00007
O4 -0.00042 0.00001 -0.00040
O5 0.00020 0.00001 -0.00033
O6 -0.00105 0.00051 -0.00257
O7 0.00036 -0.00104 0.00099
O8 -0.00022 0.00074 0.00111
O9 0.00288 0.00147 -0.00136
O10 0.00077 0.00104 0.00040
O11 -0.00269 0.00284 0.00091
O12 0.00222 0.00653 -0.00001
O13 -0.00190 -0.00130 -0.00478
O14 -0.00293 -0.00183 -0.00536
O15 0.00258 0.00203 -0.00293
O16 -0.00027 0.00011 0.00146
O17 0.00011 -0.00250 -0.00170
O18 -0.00078 0.00064 0.00040
O19 -0.00025 0.00022 0.00059
O20 0.00053 -0.00064 -0.00020
O21 -0.00121 -0.00106 0.00164
O22 -0.00329 -0.00174 0.00091
O23 -0.00006 -0.00118 -0.00015
O24 0.00754 -0.01971 -0.00316
O25 0.00356 -0.00342 0.00133
O26 0.00639 -0.00141 0.00021
O27 -0.00709 -0.01506 -0.01374
Rb1 0.00093 0.00008 -0.00026
Rb2 0.00007 -0.00096 0.00125
Rb3 -0.00133 -0.00162 -0.00100
Ag1 -0.00161 0.00011 -0.00082
Ag2 0.00015 0.00145 -0.00025
Sb1 -0.00254 -0.00198 -0.00157
Sb2 0.00138 -0.00191 -0.00071
Sb3 0.00048 -0.00123 0.00086
Sb4 0.01846 -0.02731 0.00092
Sb5 -0.00063 0.00962 0.02527
Sb6 0.00061 -0.00058 -0.00006
Sb7 0.00211 0.00232 -0.00050
Sb8 -0.01305 0.01306 0.00451
Sb9 -0.01779 -0.01689 -0.02328
Tl1 0.00372 0.00471 0.00225
Tl2 -0.00022 0.00055 -0.00348

Li2 moved by 0.00121 0.00430 0.01432; energy -122169.774876
Li1 -0.00079 -0.00018 0.00000
Li2 -0.00767 -0.03172 -0.11115
O1 0.00113 -0.00343 -0.00162
O2 0.00027 -0.00310 -0.00125
O3 0.00184 0.00043 -0.00250
O4 -0.00074 0.00024 -0.00163
O5 0.00078 -0.00080 -0.00172
O6 -0.00080 -0.00001 -0.00308
O7 -0.00063 0.00135 -0.00157
O8 -0.00032 0.00029 -0.00011
O9 -0.00488 0.00101 0.00015
O10 0.00158 -0.00073 0.00117
O11 -0.00183 -0.00017 -0.00026
O12 0.00018 0.00072 0.00130
O13 -0.00065 0.00266 0.00079
O14 0.00012 0.00631 0.00951
O15 0.00140 -0.00076 -0.00069
O16 0.00134 0.00030 -0.00348
O17 0.00272 -0.00024 -0.00224
O18 -0.00014 0.00140 -0.00093
O19 -0.00015 -0.00029 -0.00102
O20 0.00081 -0.00073 -0.00154
O21 -0.00029 -0.00088 0.00073
O22 -0.00062 -0.00168 -0.00023
O23 -0.00004 0.00115 -0.00013
O24 -0.01905 0.01511 0.01265
O25 -0.00293 0.00056 0.00362
O26 -0.00331 0.00251 0.01190
O27 0.00831 0.01417 0.05080
Rb1 -0.00149 0.00154 -0.00022
Rb2 0.00006 -0.00076 0.00066
Rb3 -0.00036 0.00130 -0.00138
Ag1 -0.00046 -0.00060 0.00048
Ag2 0.00020 0.00040 0.00034
Sb1 -0.00267 0.00223 0.00455
Sb2 0.00122 -0.00159 0.00259
Sb3 0.00030 0.00071 0.00146
Sb4 0.00311 0.00207 -0.01085
Sb5 -0.01139 -0.02031 0.02412
Sb6 -0.00254 0.00000 0.00393
Sb7 0.00108 0.00189 0.00250
Sb8 -0.00127 -0.00695 -0.00857
Sb9 0.01662 0.02228 0.00371
Tl1 0.02160 -0.00781 0.01345
Tl2 0.00031 0.00210 0.00573

Li2 moved by -0.00121 -0.00430 -0.01432; energy -122169.774838
Li1 -0.00119 -0.00005 -0.00057
Li2 0.01005 0.03144 0.11804
O1 0.00292 0.00058 0.00480
O2 -0.00041 0.00296 0.00018
O3 0.00087 0.00171 0.00140
O4 -0.00082 0.00015 0.00179
O5 0.00010 -0.00032 0.00089
O6 -0.00092 -0.00012 0.00033
O7 0.00010 -0.00138 0.00204
O8 -0.00012 0.00045 0.00230
O9 0.00318 -0.00166 -0.00070
O10 0.00060 0.00112 -0.00088
O11 -0.00118 0.00080 -0.00190
O12 0.00105 0.00098 -0.00089
O13 0.00287 -0.00419 -0.00348
O14 0.00021 -0.00574 -0.01040
O15 0.00126 -0.00089 -0.00016
O16 -0.00055 0.00056 0.00465
O17 -0.00299 -0.00074 0.00242
O18 -0.00163 -0.00030 0.00193
O19 -0.00036 0.00089 0.00186
O20 -0.00005 0.00020 0.00147
O21 -0.00123 -0.00014 0.00163
O22 0.00003 0.00033 0.00095
O23 -0.00121 0.00073 0.00146
O24 0.01668 -0.01290 -0.01397
O25 0.00367 -0.00172 -0.00466
O26 0.00167 -0.00104 -0.01125
O27 -0.00906 -0.01481 -0.05865
Rb1 0.00158 -0.00046 0.00065
Rb2 0.00019 0.00026 -0.00077
Rb3 -0.00027 -0.00020 0.00037
Ag1 -0.00239 0.00041 -0.00172
Ag2 -0.00015 0.00102 -0.00031
Sb1 -0.00017 -0.00153 -0.00369
Sb2 0.00246 -0.00046 -0.00439
Sb3 -0.00010 0.00170 0.00022
Sb4 -0.00030 -0.00762 0.01082
Sb5 0.00514 0.02428 -0.01907
Sb6 0.00240 -0.00247 -0.00534
Sb7 0.00321 -0.00020 -0.00363
Sb8 0.00724 0.00566 0.00598
Sb9 -0.02187 -0.02298 -0.00344
Tl1 -0.01992 0.00792 -0.00944
Tl2 -0.00063 -0.00219 -0.00687

O1 moved by 0.01500 0.00000 0.00001; energy -122169.774567
Li1 0.00344 -0.00498 -0.00181
Li2 0.00099 -0.00123 -0.00043
O1 -0.16071 0.03455 -0.02644
O2 0.01276 -0.01051 0.02758
O3 0.03213 0.01755 -0.00960
O4 0.00277 -0.00419 -0.00385
O5 0.00795 -0.00594 -0.00194
O6 0.00146 0.00157 -0.00262
O7 0.00137 -0.00099 -0.00118
O8 0.00038 0.00047 -0.00030
O9 0.00017 0.00063 -0.00172
O10 0.00365 -0.00012 -0.00121
O11 -0.00192 0.00068 -0.00393
O12 0.00330 0.01863 -0.02016
O13 -0.00103 0.00244 -0.00002
O14 -0.00207 0.00286 0.00133
O15 -0.00612 -0.00835 0.00184
O16 -0.00243 0.00146 -0.00026
O17 0.00164 0.00102 0.00117
O18 0.00012 -0.00211 0.00104
O19 0.00265 -0.00044 -0.00038
O20 0.01635 -0.00338 0.00278
O21 -0.00047 -0.00113 0.00221
O22 0.00115 -0.00164 -0.00164
O23 -0.00070 0.00125 0.00128
O24 -0.00241 0.00037 -0.00092
O25 0.00137 -0.00607 -0.01313
O26 -0.00425 0.00271 0.00146
O27 -0.00060 0.00850 0.00430
Rb1 -0.00612 0.00034 0.00005
Rb2 0.00107 -0.00042 0.00025
Rb3 -0.00059 0.00154 -0.00186
Ag1 -0.00002 0.00194 -0.00256
Ag2 -0.00135 0.00255 -0.00140
Sb1 0.06171 -0.02249 0.01006
Sb2 -0.00434 0.00388 0.00210
Sb3 -0.00159 0.00273 0.00286
Sb4 0.00109 -0.01097 0.00264
Sb5 0.00054 0.00097 -0.00054
Sb6 -0.01309 -0.01364 0.00617
Sb7 -0.00131 0.00012 -0.00265
Sb8 0.00542 -0.00119 0.00586
Sb9 0.04536 -0.00743 0.02248
Tl1 -0.00030 -0.00011 0.00276
Tl2 0.00252 -0.00140 0.00035

O1 moved by -0.01500 0.00000 -0.00001; energy -122169.774534
Li1 -0.00582 0.00422 0.00135
Li2 0.00021 -0.00053 0.00130
O1 0.15923 -0.03201 0.03032
O2 -0.01272 0.01011 -0.02788
O3 -0.02851 -0.01508 0.00827
O4 -0.00425 0.00447 0.00389
O5 -0.00706 0.00482 0.00113
O6 -0.00321 -0.00171 -0.00022
O7 -0.00190 0.00098 0.00161
O8 -0.00081 0.00027 0.00249
O9 -0.00186 -0.00127 0.00115
O10 -0.00144 0.00048 0.00147
O11 -0.00110 -0.00004 0.00173
O12 -0.00195 -0.01694 0.02059
O13 0.00325 -0.00393 -0.00262
O14 0.00241 -0.00222 -0.00223
O15 0.00865 0.00680 -0.00267
O16 0.00315 -0.00058 0.00148
O17 -0.00193 -0.00193 -0.00094
O18 -0.00189 0.00323 -0.00004
O19 -0.00315 0.00105 0.00115
O20 -0.01566 0.00288 -0.00297
O21 -0.00105 0.00013 0.00011
O22 -0.00173 0.00028 0.00231
O23 -0.00057 0.00062 -0.00001
O24 0.00063 0.00156 -0.00026
O25 -0.00065 0.00494 0.01217
O26 0.00254 -0.00126 -0.00081
O27 0.00074 -0.00782 -0.00662
Rb1 0.00621 0.00074 0.00034
Rb2 -0.00080 -0.00007 -0.00036
Rb3 -0.00004 -0.00044 0.00086
Ag1 -0.00287 -0.00213 0.00132
Ag2 0.00139 -0.00114 0.00142
Sb1 -0.05912 0.01864 -0.00972
Sb2 0.00795 -0.00591 -0.00386
Sb3 0.00179 -0.00034 -0.00113
Sb4 0.00166 0.00553 -0.00259
Sb5 -0.00681 0.00279 0.00576
Sb6 0.01293 0.01097 -0.00756
Sb7 0.00559 0.00161 0.00161
Sb8 0.00037 -0.00014 -0.00825
Sb9 -0.05067 0.00673 -0.02284
Tl1 0.00166 0.00040 0.00127
Tl2 -0.00282 0.00125 -0.00156

O1 moved by 0.00414 0.01442 0.00000; energy -122169.774825
Li1 -0.00565 0.00366 -0.00043
Li2 0.00042 -0.00154 -0.00165
O1 -0.01004 -0.12439 -0.00316
O2 -0.00746 -0.00858 -0.00914
O3 0.01141 -0.00253 -0.00259
O4 -0.00731 0.00336 0.00433
O5 -0.00322 0.00092 -0.00020
O6 -0.00220 -0.00204 -0.00052
O7 -0.00120 0.00050 0.00122
O8 -0.00029 0.00004 0.00204
O9 -0.00111 -0.00222 0.00061
O10 0.00224 0.00071 -0.00133
O11 -0.00126 0.00078 -0.00300
O12 0.00782 0.00750 -0.01767
O13 0.00358 0.00420 -0.00283
O14 0.00116 0.00489 -0.00223
O15 -0.00111 0.04319 -0.01052
O16 0.00754 0.00694 0.00206
O17 0.00001 0.00311 -0.00018
O18 -0.00104 0.00304 -0.00028
O19 -0.00017 0.00062 -0.00008
O20 -0.00209 -0.00312 -0.00162
O21 -0.00071 0.00077 -0.00011
O22 -0.00043 -0.00037 0.00177
O23 -0.00065 0.00050 0.00198
O24 -0.00053 0.00296 -0.00037
O25 -0.00190 0.00068 0.00782
O26 -0.00010 -0.00083 0.00237
O27 0.01349 0.01656 0.01189
Rb1 -0.00053 0.00210 0.00024
Rb2 -0.00028 -0.00136 -0.00129
Rb3 0.00000 0.00007 0.00021
Ag1 -0.00125 0.00816 -0.00372
Ag2 0.00028 -0.00057 0.00111
Sb1 0.00473 0.03490 -0.00016
Sb2 0.00674 -0.00483 -0.00226
Sb3 -0.00003 0.00107 0.00215
Sb4 -0.00052 -0.01099 0.00398
Sb5 -0.01419 -0.02727 0.01273
Sb6 -0.00231 -0.00403 -0.00031
Sb7 0.00172 0.00303 0.00013
Sb8 0.00213 -0.00041 -0.00800
Sb9 0.00353 0.03866 0.01796
Tl1 0.00053 0.00068 0.00071
Tl2 0.00020 0.00151 -0.00166

O1 moved by -0.00414 -0.01442 0.00000; energy -122169.774840
Li1 0.00295 -0.00501 0.00008
Li2 0.00078 -0.00021 0.00248
O1 0.01451 0.12323 0.00670
O2 0.00711 0.00863 0.00785
O3 -0.00873 0.00448 0.00153
O4 0.00583 -0.00302 -0.00425
O5 0.00404 -0.00198 -0.00059
O6 0.00044 0.00192 -0.00230
O7 0.00066 -0.00051 -0.00078
O8 -0.00018 0.00069 0.00016
O9 -0.00059 0.00157 -0.00116
O10 -0.00006 -0.00034 0.00161
O11 -0.00176 -0.00014 0.00080
O12 -0.00664 -0.00572 0.01819
O13 -0.00141 -0.00567 0.00023
O14 -0.00081 -0.00418 0.00142
O15 0.00390 -0.04596 0.00985
O16 -0.00665 -0.00610 -0.00094
O17 -0.00019 -0.00416 0.00035
O18 -0.00070 -0.00191 0.00126
O19 -0.00032 -0.00003 0.00090
O20 0.00279 0.00256 0.00155
O21 -0.00082 -0.00176 0.00245
O22 -0.00017 -0.00098 -0.00106
O23 -0.00063 0.00138 -0.00070
O24 -0.00126 -0.00103 -0.00077
O25 0.00255 -0.00181 -0.00868
O26 -0.00158 0.00223 -0.00172
O27 -0.01288 -0.01553 -0.01384
Rb1 0.00063 -0.00100 0.00019
Rb2 0.00053 0.00086 0.00120
Rb3 -0.00063 0.00101 -0.00120
Ag1 -0.00188 -0.00770 0.00210
Ag2 -0.00021 0.00198 -0.00108
Sb1 -0.00672 -0.03461 0.00057
Sb2 -0.00309 0.00274 0.00047
Sb3 0.00025 0.00134 -0.00043
Sb4 0.00330 0.00551 -0.00402
Sb5 0.00785 0.03093 -0.00750
Sb6 0.00214 0.00174 -0.00107
Sb7 0.00260 -0.00133 -0.00124
Sb8 0.00366 -0.00092 0.00551
Sb9 -0.00895 -0.03910 -0.01785
Tl1 0.00083 -0.00040 0.00330
Tl2 -0.00054 -0.00165 0.00044

O1 moved by 0.00121 0.00430 0.01432; energy -122169.773995
Li1 -0.00348 0.00081 0.01086
Li2 -0.00028 -0.00167 -0.00317
O1 -0.02910 -0.03685 -0.23594
O2 0.02459 -0.01766 0.00713
O3 -0.00766 -0.00565 -0.00492
O4 -0.01414 0.01091 0.00586
O5 -0.00181 -0.00008 -0.00527
O6 -0.00227 -0.00116 0.00097
O7 -0.00221 0.00192 0.00391
O8 -0.00049 0.00100 0.00175
O9 -0.00330 -0.00109 0.00255
O10 -0.00106 0.00025 0.00485
O11 -0.00083 -0.00111 0.00526
O12 -0.01093 -0.02094 0.01830
O13 0.00177 -0.00099 -0.00560
O14 0.00201 0.00167 -0.00123
O15 0.00169 0.01813 -0.01356
O16 0.00029 0.00033 -0.00223
O17 0.00118 -0.00031 -0.00451
O18 -0.00170 0.00154 -0.00087
O19 -0.00103 -0.00022 0.00219
O20 0.00381 -0.00222 0.00038
O21 -0.00039 -0.00202 0.00440
O22 -0.00080 -0.00015 0.00463
O23 -0.00006 0.00186 0.00580
O24 0.00045 0.00223 0.00330
O25 -0.00342 0.00547 0.01111
O26 -0.00011 0.00298 0.01077
O27 0.01362 0.02069 0.00359
Rb1 0.00028 0.00009 0.00183
Rb2 -0.00061 -0.00162 -0.00248
Rb3 -0.00083 0.00176 -0.00314
Ag1 -0.00161 -0.00021 0.00233
Ag2 0.00163 -0.00094 0.00262
Sb1 0.01413 0.00227 0.05011
Sb2 0.01158 -0.00611 -0.00048
Sb3 0.00233 0.00171 -0.00641
Sb4 0.00457 0.00908 -0.00826
Sb5 -0.01407 -0.01559 0.02007
Sb6 -0.00016 0.00517 0.00141
Sb7 0.00117 0.00100 -0.00742
Sb8 0.00415 -0.00389 -0.01786
Sb9 0.01368 0.02514 0.14209
Tl1 0.00160 0.00055 0.00040
Tl2 -0.00222 0.00394 -0.00512

O1 moved by -0.00121 -0.00430 -0.01432; energy -122169.774040
Li1 0.00142 -0.00108 -0.01142
Li2 0.00147 -0.00010 0.00399
O1 0.03171 0.03134 0.22266
O2 -0.02418 0.01702 -0.00823
O3 0.01009 0.00762 0.00394
O4 0.01275 -0.01066 -0.00577
O5 0.00263 -0.00099 0.00445
O6 0.00052 0.00105 -0.00377
O7 0.00166 -0.00193 -0.00345
O8 0.00003 -0.00023 0.00046
O9 0.00159 0.00043 -0.00308
O10 0.00321 0.00012 -0.00454
O11 -0.00220 0.00176 -0.00743
O12 0.01187 0.02218 -0.01761
O13 0.00047 -0.00049 0.00286
O14 -0.00163 -0.00097 0.00034
O15 0.00100 -0.01940 0.01269
O16 0.00048 0.00053 0.00341
O17 -0.00141 -0.00066 0.00464
O18 -0.00009 -0.00045 0.00187
O19 0.00054 0.00081 -0.00131
O20 -0.00308 0.00169 -0.00039
O21 -0.00115 0.00099 -0.00203
O22 0.00019 -0.00118 -0.00388
O23 -0.00122 0.00003 -0.00451
O24 -0.00223 -0.00028 -0.00446
O25 0.00395 -0.00641 -0.01183
O26 -0.00155 -0.00157 -0.01009
O27 -0.01290 -0.01940 -0.00582
Rb1 -0.00017 0.00101 -0.00137
Rb2 0.00086 0.00114 0.00235
Rb3 0.00019 -0.00067 0.00214
Ag1 -0.00127 0.00011 -0.00351
Ag2 -0.00155 0.00232 -0.00255
Sb1 -0.01673 -0.00171 -0.04929
Sb2 -0.00789 0.00402 -0.00136
Sb3 -0.00209 0.00069 0.00806
Sb4 -0.00179 -0.01439 0.00822
Sb5 0.00760 0.01902 -0.01450
Sb6 0.00010 -0.00745 -0.00285
Sb7 0.00320 0.00067 0.00621
Sb8 0.00162 0.00254 0.01524
Sb9 -0.01769 -0.02268 -0.12600
Tl1 -0.00024 -0.00027 0.00359
Tl2 0.00189 -0.00413 0.00390

O2 moved by 0.01500 0.00000 0.00001; energy -122169.774218
Li1 -0.00376 -0.00226 -0.00240
Li2 0.00189 -0.00097 0.00070
O1 0.01471 -0.01255 0.02908
O2 -0.20303 0.07925 -0.02000
O3 0.00548 0.01434 -0.01514
O4 -0.00449 0.00121 -0.00085
O5 0.00820 -0.01076 -0.01933
O6 0.00008 0.00114 -0.00362
O7 0.00014 0.00008 -0.00052
O8 0.00128 -0.00116 -0.00158
O9 0.00124 0.00016 -0.00108
O10 0.00578 -0.00057 -0.00095
O11 -0.00037 0.00019 -0.00385
O12 0.02529 0.00834 -0.00448
O13 0.00259 0.00139 0.00044
O14 -0.00141 0.00201 -0.00090
O15 -0.00084 0.00744 0.00590
O16 -0.00260 0.00350 0.00224
O17 -0.00254 0.00216 0.00091
O18 -0.00253 -0.00256 0.00028
O19 0.00058 0.00036 -0.00117
O20 0.00449 -0.00102 -0.00083
O21 -0.00009 -0.00074 0.00105
O22 0.00116 -0.00163 -0.00071
O23 0.00093 -0.00025 -0.00078
O24 -0.00053 -0.00052 -0.00074
O25 0.00694 -0.00504 -0.00191
O26 0.00292 -0.00566 -0.00584
O27 -0.00685 -0.00408 0.00062
Rb1 0.00600 0.00290 -0.00276
Rb2 0.00055 -0.00076 0.00026
Rb3 0.00066 -0.00007 0.00024
Ag1 -0.00315 0.00349 -0.00250
Ag2 -0.00185 0.00330 -0.00103
Sb1 0.04182 -0.00475 0.02297
Sb2 0.00421 0.00225 0.00993
Sb3 -0.00216 0.00210 0.00373
Sb4 -0.00407 -0.01403 0.00787
Sb5 0.00141 0.00011 -0.00095
Sb6 -0.00299 -0.00867 0.00052
Sb7 -0.00199 0.00134 0.00090
Sb8 -0.00436 0.00406 0.00200
Sb9 0.10954 -0.06286 0.00212
Tl1 0.00049 -0.00007 0.00243
Tl2 0.00122 -0.00013 -0.00028

O2 moved by -0.01500 0.00000 -0.00001; energy -122169.774184
Li1 0.00174 0.00206 0.00188
Li2 -0.00070 -0.00081 0.00016
O1 -0.01076 0.00995 -0.02663
O2 0.21010 -0.08745 0.01736
O3 -0.00290 -0.01228 0.01404
O4 0.00293 -0.00081 0.00106
O5 -0.00725 0.00954 0.01836
O6 -0.00184 -0.00126 0.00081
O7 -0.00069 -0.00007 0.00100
O8 -0.00172 0.00190 0.00377
O9 -0.00294 -0.00079 0.00055
O10 -0.00362 0.00092 0.00130
O11 -0.00264 0.00044 0.00170
O12 -0.02486 -0.00691 0.00504
O13 -0.00033 -0.00295 -0.00317
O14 0.00179 -0.00136 -0.00002
O15 0.00370 -0.00900 -0.00678
O16 0.00339 -0.00262 -0.00104
O17 0.00226 -0.00310 -0.00076
O18 0.00075 0.00366 0.00072
O19 -0.00108 0.00024 0.00201
O20 -0.00377 0.00048 0.00075
O21 -0.00145 -0.00028 0.00131
O22 -0.00175 0.00028 0.00142
O23 -0.00221 0.00214 0.00210
O24 -0.00124 0.00245 -0.00043
O25 -0.00617 0.00387 0.00089
O26 -0.00465 0.00725 0.00677
O27 0.00725 0.00478 -0.00298
Rb1 -0.00509 -0.00156 0.00316
Rb2 -0.00030 0.00026 -0.00040
Rb3 -0.00132 0.00121 -0.00131
Ag1 0.00030 -0.00370 0.00127
Ag2 0.00191 -0.00188 0.00107
Sb1 -0.04438 0.00569 -0.02103
Sb2 -0.00051 -0.00435 -0.01178
Sb3 0.00239 0.00029 -0.00210
Sb4 0.00681 0.00892 -0.00796
Sb5 -0.00777 0.00346 0.00634
Sb6 0.00293 0.00629 -0.00193
Sb7 0.00634 0.00036 -0.00204
Sb8 0.01020 -0.00546 -0.00450
Sb9 -0.12220 0.06987 -0.00064
Tl1 0.00088 0.00035 0.00157
Tl2 -0.00155 0.00000 -0.00097

O2 moved by 0.00414 0.01442 0.00000; energy -122169.774829
Li1 -0.00310 0.00238 -0.00056
Li2 -0.00006 -0.00324 -0.00178
O1 -0.00428 -0.01037 -0.00553
O2 0.02368 -0.13466 -0.02358
O3 0.00613 0.00466 -0.01304
O4 -0.00067 -0.00093 0.00238
O5 -0.00495 0.00213 0.00931
O6 -0.00124 -0.00175 0.00027
O7 -0.00061 -0.00037 0.00071
O8 -0.00056 0.00108 0.00253
O9 -0.00208 -0.00162 0.00058
O10 0.00073 0.00003 -0.00021
O11 -0.00111 0.00026 -0.00155
O12 0.01058 -0.00350 -0.00051
O13 0.00144 0.00371 -0.00272
O14 0.00437 0.00716 -0.00094
O15 0.01809 0.01736 0.01357
O16 0.00119 0.00484 -0.00001
O17 0.00111 0.00269 -0.00066
O18 -0.00009 0.00298 0.00049
O19 0.00015 0.00122 -0.00142
O20 0.00091 0.00020 -0.00065
O21 -0.00063 0.00039 0.00085
O22 -0.00064 0.00026 0.00073
O23 -0.00148 0.00184 0.00185
O24 -0.00028 0.00388 -0.00066
O25 -0.00283 0.00149 0.00010
O26 -0.00810 0.00503 0.00753
O27 -0.00024 0.03805 -0.00839
Rb1 0.00487 0.00405 -0.00069
Rb2 -0.00022 0.00001 -0.00129
Rb3 -0.00077 0.00506 -0.00648
Ag1 -0.00102 -0.00105 -0.00005
Ag2 0.00092 -0.00142 0.00071
Sb1 0.00327 0.03633 0.01971
Sb2 0.00161 -0.00246 -0.00763
Sb3 0.00023 0.00202 0.00005
Sb4 -0.00232 -0.00631 0.00230
Sb5 -0.01499 -0.02687 0.01391
Sb6 -0.00316 -0.00793 0.00127
Sb7 0.00308 0.00055 0.00002
Sb8 0.00804 -0.00492 -0.00373
Sb9 -0.03454 0.05801 0.00283
Tl1 -0.00018 0.00004 0.00082
Tl2 -0.00027 -0.00027 -0.00044

O2 moved by -0.00414 -0.01442 0.00000; energy -122169.774835
Li1 0.00112 -0.00266 -0.00001
Li2 0.00126 0.00148 0.00259
O1 0.00849 0.00736 0.00886
O2 -0.02227 0.13335 0.02178
O3 -0.00340 -0.00258 0.01183
O4 -0.00088 0.00135 -0.00218
O5 0.00593 -0.00327 -0.01021
O6 -0.00051 0.00163 -0.00309
O7 0.00007 0.00037 -0.00025
O8 0.00012 -0.00033 -0.00035
O9 0.00038 0.00098 -0.00114
O10 0.00147 0.00033 0.00050
O11 -0.00191 0.00038 -0.00064
O12 -0.00937 0.00527 0.00091
O13 0.00071 -0.00512 0.00008
O14 -0.00407 -0.00650 0.00013
O15 -0.01581 -0.01932 -0.01483
O16 -0.00039 -0.00402 0.00114
O17 -0.00133 -0.00369 0.00081
O18 -0.00167 -0.00187 0.00050
O19 -0.00064 -0.00063 0.00226
O20 -0.00013 -0.00075 0.00058
O21 -0.00090 -0.00141 0.00150
O22 0.00005 -0.00162 -0.00003
O23 0.00020 0.00005 -0.00053
O24 -0.00152 -0.00196 -0.00048
O25 0.00358 -0.00271 -0.00113
O26 0.00633 -0.00353 -0.00667
O27 0.00041 -0.03628 0.00594
Rb1 -0.00458 -0.00296 0.00112
Rb2 0.00047 -0.00051 0.00118
Rb3 0.00019 -0.00398 0.00565
Ag1 -0.00184 0.00091 -0.00120
Ag2 -0.00087 0.00285 -0.00068
Sb1 -0.00580 -0.03533 -0.01832
Sb2 0.00207 0.00037 0.00584
Sb3 -0.00001 0.00038 0.00165
Sb4 0.00514 0.00085 -0.00235
Sb5 0.00863 0.03055 -0.00854
Sb6 0.00301 0.00556 -0.00264
Sb7 0.00123 0.00115 -0.00116
Sb8 -0.00222 0.00358 0.00126
Sb9 0.02776 -0.05807 -0.00206
Tl1 0.00154 0.00025 0.00319
Tl2 -0.00004 0.00015 -0.00082

O2 moved by 0.00121 0.00430 0.01432; energy -122169.773628
Li1 -0.00430 0.00013 0.00298
Li2 -0.00063 -0.00435 -0.00002
O1 0.02629 -0.01985 0.00969
O2 -0.01049 -0.05573 -0.27496
O3 -0.01017 -0.01584 0.00986
O4 -0.00068 0.00245 0.00875
O5 -0.00701 0.00634 0.01177
O6 -0.00140 -0.00135 0.00335
O7 0.00014 0.00103 0.00447
O8 -0.00080 0.00152 0.00515
O9 -0.00415 -0.00149 0.00141
O10 0.00189 -0.00030 0.00080
O11 -0.00241 -0.00022 0.00176
O12 -0.00783 -0.00387 -0.00554
O13 0.00187 0.00014 -0.00687
O14 0.00062 0.00009 -0.00482
O15 0.01762 0.02086 0.00430
O16 0.00176 0.00194 0.00034
O17 0.00026 0.00013 -0.00348
O18 -0.00046 0.00259 0.00168
O19 -0.00143 -0.00022 0.00690
O20 -0.00078 0.00018 0.00286
O21 -0.00101 -0.00104 0.00361
O22 0.00051 -0.00111 0.00228
O23 -0.00233 0.00393 0.00628
O24 0.00009 0.00532 -0.00104
O25 -0.00281 0.00147 -0.00507
O26 -0.02073 0.02105 0.01770
O27 0.00219 0.01962 -0.01371
Rb1 0.00119 0.00085 0.00336
Rb2 -0.00017 -0.00012 -0.00417
Rb3 0.00007 -0.00446 0.01028
Ag1 -0.00236 0.00279 -0.00225
Ag2 0.00154 -0.00164 0.00189
Sb1 0.00797 0.03191 0.17090
Sb2 0.00329 -0.00497 -0.01624
Sb3 0.00058 0.00199 -0.00656
Sb4 0.00283 0.00264 0.00203
Sb5 -0.01304 -0.01761 0.02156
Sb6 0.00666 0.00778 -0.00262
Sb7 0.00575 -0.00112 -0.00845
Sb8 0.01516 -0.01064 -0.00358
Sb9 -0.00082 0.00877 0.04827
Tl1 -0.00077 -0.00023 -0.00071
Tl2 -0.00173 0.00065 -0.00413

O2 moved by -0.00121 -0.00430 -0.01432; energy -122169.773548
Li1 0.00232 -0.00041 -0.00361
Li2 0.00184 0.00256 0.00089
O1 -0.02279 0.01751 -0.00644
O2 0.01058 0.05926 0.29294
O3 0.01313 0.01839 -0.01116
O4 -0.00090 -0.00202 -0.00853
O5 0.00825 -0.00772 -0.01288
O6 -0.00035 0.00124 -0.00620
O7 -0.00068 -0.00103 -0.00403
O8 0.00038 -0.00079 -0.00300
O9 0.00245 0.00083 -0.00198
O10 0.00034 0.00067 -0.00057
O11 -0.00061 0.00085 -0.00400
O12 0.00937 0.00568 0.00587
O13 0.00033 -0.00163 0.00428
O14 -0.00028 0.00061 0.00394
O15 -0.01551 -0.02316 -0.00526
O16 -0.00100 -0.00110 0.00085
O17 -0.00052 -0.00110 0.00371
O18 -0.00133 -0.00152 -0.00069
O19 0.00094 0.00082 -0.00610
O20 0.00157 -0.00073 -0.00295
O21 -0.00051 0.00004 -0.00128
O22 -0.00107 -0.00027 -0.00160
O23 0.00106 -0.00204 -0.00496
O24 -0.00185 -0.00337 -0.00015
O25 0.00357 -0.00270 0.00403
O26 0.01879 -0.01934 -0.01671
O27 -0.00195 -0.01919 0.01139
Rb1 -0.00119 0.00021 -0.00296
Rb2 0.00043 -0.00038 0.00406
Rb3 -0.00061 0.00515 -0.01082
Ag1 -0.00050 -0.00298 0.00102
Ag2 -0.00151 0.00310 -0.00189
Sb1 -0.01057 -0.03452 -0.18890
Sb2 0.00040 0.00294 0.01461
Sb3 -0.00039 0.00043 0.00835
Sb4 -0.00011 -0.00819 -0.00193
Sb5 0.00685 0.02155 -0.01654
Sb6 -0.00683 -0.01028 0.00121
Sb7 -0.00147 0.00283 0.00736
Sb8 -0.00940 0.00931 0.00119
Sb9 -0.00425 -0.00920 -0.04819
Tl1 0.00212 0.00050 0.00473
Tl2 0.00142 -0.00079 0.00290

O3 moved by 0.01500 0.00000 0.00001; energy -122169.774305
Li1 -0.00392 -0.00161 -0.00081
Li2 0.00117 -0.00067 0.00081
O1 0.03186 0.00034 -0.01063
O2 0.00415 0.00365 -0.01407
O3 -0.19412 -0.21739 0.07104
O4 -0.00427 0.01694 0.01022
O5 -0.00957 -0.00111 0.00247
O6 -0.00412 -0.00738 -0.00467
O7 -0.00204 0.00151 0.00073
O8 0.00042 0.00071 0.00081
O9 -0.00052 -0.00064 -0.00046
O10 0.00222 -0.00049 -0.00046
O11 -0.00003 -0.00047 -0.00164
O12 0.00457 0.00417 -0.00279
O13 0.00161 -0.00056 -0.00122
O14 -0.00169 0.00173 -0.00004
O15 0.00508 0.00697 -0.00215
O16 -0.01007 -0.00277 0.00377
O17 -0.00268 0.01731 0.00916
O18 0.00324 0.00916 -0.00140
O19 0.00107 0.00323 -0.01164
O20 0.03659 0.00465 -0.01838
O21 0.00315 0.00329 -0.00241
O22 0.00034 -0.00217 -0.00181
O23 0.00153 -0.00074 -0.00229
O24 0.00017 0.00059 -0.00055
O25 0.00291 -0.00242 -0.00214
O26 0.00065 -0.00097 -0.00173
O27 -0.00193 -0.00784 -0.00480
Rb1 0.00362 0.00201 0.00253
Rb2 -0.00043 -0.00134 -0.00014
Rb3 0.00047 -0.00049 0.00098
Ag1 -0.00679 0.00178 -0.00310
Ag2 -0.00243 -0.00035 -0.00052
Sb1 0.06993 0.08735 -0.02236
Sb2 0.01295 -0.00544 -0.00357
Sb3 -0.00108 -0.00056 0.00307
Sb4 -0.00006 -0.00411 0.00185
Sb5 0.00854 -0.00227 -0.00019
Sb6 0.06233 0.07773 -0.02686
Sb7 -0.00251 0.00739 0.01805
Sb8 0.00009 0.00050 0.00221
Sb9 -0.01013 0.00732 0.01646
Tl1 0.00240 0.00078 0.00268
Tl2 -0.00269 0.00267 -0.00402

O3 moved by -0.01500 0.00000 -0.00001; energy -122169.774262
Li1 0.00195 0.00141 0.00024
Li2 0.00002 -0.00109 0.00003
O1 -0.02878 -0.00319 0.01416
O2 -0.00422 -0.00385 0.01327
O3 0.19720 0.22058 -0.07236
O4 0.00284 -0.01676 -0.01031
O5 0.01049 0.00025 -0.00332
O6 0.00233 0.00724 0.00188
O7 0.00151 -0.00152 -0.00027
O8 -0.00088 0.00005 0.00141
O9 -0.00117 0.00000 -0.00008
O10 -0.00003 0.00085 0.00074
O11 -0.00299 0.00111 -0.00054
O12 -0.00336 -0.00253 0.00324
O13 0.00061 -0.00095 -0.00147
O14 0.00203 -0.00105 -0.00084
O15 -0.00237 -0.00861 0.00128
O16 0.01087 0.00334 -0.00260
O17 0.00235 -0.01807 -0.00877
O18 -0.00505 -0.00809 0.00243
O19 -0.00167 -0.00263 0.01233
O20 -0.03473 -0.00510 0.01788
O21 -0.00467 -0.00426 0.00472
O22 -0.00093 0.00081 0.00252
O23 -0.00279 0.00260 0.00356
O24 -0.00196 0.00133 -0.00062
O25 -0.00221 0.00128 0.00118
O26 -0.00234 0.00243 0.00245
O27 0.00229 0.00867 0.00246
Rb1 -0.00336 -0.00095 -0.00183
Rb2 0.00069 0.00085 0.00001
Rb3 -0.00111 0.00158 -0.00199
Ag1 0.00390 -0.00205 0.00189
Ag2 0.00249 0.00173 0.00056
Sb1 -0.07528 -0.09302 0.02490
Sb2 -0.00932 0.00328 0.00165
Sb3 0.00129 0.00293 -0.00139
Sb4 0.00285 -0.00121 -0.00187
Sb5 -0.01483 0.00606 0.00568
Sb6 -0.06066 -0.07479 0.02375
Sb7 0.00695 -0.00565 -0.01907
Sb8 0.00572 -0.00186 -0.00469
Sb9 0.00503 -0.00783 -0.01631
Tl1 -0.00104 -0.00050 0.00131
Tl2 0.00233 -0.00281 0.00277

O3 moved by 0.00414 0.01442 0.00000; energy -122169.771912
Li1 -0.00246 -0.00184 -0.00089
Li2 0.00085 -0.00050 -0.00022
O1 0.02603 -0.00878 -0.00743
O2 0.01385 0.00097 -0.02239
O3 -0.26275 -0.45842 0.12064
O4 0.00256 0.02617 0.01890
O5 -0.01509 0.04081 0.00116
O6 -0.00810 -0.00782 0.00485
O7 -0.00267 0.00280 0.00207
O8 -0.00128 0.00320 0.00208
O9 -0.00112 -0.00116 -0.00024
O10 0.00132 0.00047 -0.00104
O11 -0.00085 0.00048 -0.00176
O12 0.00466 0.00466 -0.00263
O13 -0.00165 0.00198 0.00021
O14 -0.00253 0.00351 0.00079
O15 0.01189 0.01640 -0.00265
O16 -0.01778 0.04154 0.00368
O17 0.00632 0.02716 0.01671
O18 0.01067 0.01893 -0.00163
O19 0.00906 0.00110 -0.01918
O20 0.02747 -0.00551 -0.01375
O21 0.00342 0.00393 -0.00213
O22 0.00028 -0.00332 -0.00181
O23 -0.00049 -0.00108 -0.00181
O24 -0.00099 0.00071 -0.00070
O25 0.00177 -0.00344 -0.00123
O26 0.00091 -0.00245 -0.00169
O27 -0.00788 -0.00720 0.00561
Rb1 0.00130 0.00532 -0.00054
Rb2 -0.00088 -0.00309 0.00105
Rb3 0.00020 -0.00125 0.00213
Ag1 -0.00213 0.00166 -0.00214
Ag2 -0.00285 -0.00442 0.00089
Sb1 0.09616 0.15644 -0.03790
Sb2 0.01609 -0.02019 -0.01851
Sb3 -0.00003 -0.00252 0.00304
Sb4 0.00120 -0.00727 0.00206
Sb5 0.01062 -0.01836 -0.01638
Sb6 0.09518 0.15831 -0.05164
Sb7 -0.00275 0.01575 0.01373
Sb8 0.00134 0.00199 0.00104
Sb9 -0.01007 0.01779 0.01184
Tl1 0.00140 0.00169 0.00020
Tl2 -0.00026 0.00486 -0.00240

O3 moved by -0.00414 -0.01442 0.00000; energy -122169.771863
Li1 0.00050 0.00158 0.00031
Li2 0.00035 -0.00126 0.00106
O1 -0.02208 0.00628 0.01062
O2 -0.01406 -0.00098 0.02176
O3 0.26704 0.46152 -0.12063
O4 -0.00429 -0.02630 -0.01941
O5 0.01656 -0.04287 -0.00186
O6 0.00635 0.00780 -0.00761
O7 0.00215 -0.00282 -0.00166
O8 0.00084 -0.00245 0.00006
O9 -0.00059 0.00053 -0.00033
O10 0.00087 -0.00010 0.00132
O11 -0.00217 0.00013 -0.00042
O12 -0.00345 -0.00294 0.00303
O13 0.00385 -0.00346 -0.00282
O14 0.00284 -0.00283 -0.00163
O15 -0.00915 -0.01790 0.00178
O16 0.01792 -0.03980 -0.00261
O17 -0.00634 -0.02754 -0.01594
O18 -0.01253 -0.01797 0.00264
O19 -0.00955 -0.00064 0.01969
O20 -0.02653 0.00461 0.01362
O21 -0.00493 -0.00496 0.00448
O22 -0.00085 0.00194 0.00250
O23 -0.00077 0.00296 0.00310
O24 -0.00079 0.00120 -0.00044
O25 -0.00106 0.00227 0.00024
O26 -0.00262 0.00392 0.00242
O27 0.00819 0.00784 -0.00801
Rb1 -0.00123 -0.00422 0.00094
Rb2 0.00114 0.00259 -0.00114
Rb3 -0.00084 0.00234 -0.00315
Ag1 -0.00073 -0.00181 0.00091
Ag2 0.00285 0.00590 -0.00089
Sb1 -0.11197 -0.17318 0.04409
Sb2 -0.01254 0.01806 0.01683
Sb3 0.00023 0.00494 -0.00129
Sb4 0.00161 0.00190 -0.00214
Sb5 -0.01681 0.02211 0.02156
Sb6 -0.08385 -0.14431 0.04393
Sb7 0.00712 -0.01400 -0.01495
Sb8 0.00447 -0.00335 -0.00352
Sb9 0.00500 -0.01830 -0.01139
Tl1 -0.00005 -0.00142 0.00382
Tl2 -0.00014 -0.00499 0.00110

O3 moved by 0.00121 0.00430 0.01432; energy -122169.775395
Li1 -0.00114 0.00008 0.00053
Li2 0.00028 -0.00127 -0.00154
O1 0.00064 -0.00321 -0.00492
O2 -0.00991 -0.00821 0.00720
O3 -0.00889 -0.03552 -0.03827
O4 0.00346 0.01637 0.00307
O5 -0.00086 0.00210 -0.00907
O6 -0.00459 0.00401 0.00581
O7 -0.00132 0.00102 0.00187
O8 -0.00071 0.00114 0.00072
O9 -0.00164 0.00004 0.00165
O10 0.00141 -0.00037 0.00255
O11 -0.00102 -0.00034 0.00136
O12 0.00047 0.00005 0.00070
O13 0.00031 -0.00012 -0.00145
O14 -0.00083 0.00152 0.00146
O15 0.00186 0.00094 -0.00273
O16 -0.00135 0.00262 -0.00771
O17 0.00496 0.01510 0.00190
O18 -0.00073 0.00211 -0.00188
O19 -0.00750 -0.00630 0.00602
O20 -0.00233 -0.00301 -0.00693
O21 -0.00078 -0.00115 0.00145
O22 -0.00091 -0.00018 0.00273
O23 -0.00046 0.00155 0.00191
O24 -0.00080 0.00110 0.00191
O25 0.00017 -0.00005 0.00107
O26 -0.00171 0.00157 0.00329
O27 -0.00593 0.00620 0.00595
Rb1 0.00137 0.00140 0.00495
Rb2 -0.00051 -0.00053 -0.00022
Rb3 -0.00059 0.00128 -0.00256
Ag1 -0.00074 -0.00009 0.00054
Ag2 -0.00111 -0.00034 0.00086
Sb1 0.00928 0.01840 0.01545
Sb2 0.00792 -0.01106 0.00128
Sb3 0.00107 0.00142 -0.00234
Sb4 0.00262 -0.00169 -0.00385
Sb5 0.00191 -0.00853 0.00468
Sb6 0.00122 0.00237 0.01682
Sb7 0.01059 0.00078 -0.00170
Sb8 0.00494 -0.00265 -0.00609
Sb9 0.00719 -0.00046 -0.00131
Tl1 0.00009 -0.00010 -0.00099
Tl2 -0.00546 0.00205 -0.00416

O3 moved by -0.00121 -0.00430 -0.01432; energy -122169.775402
Li1 -0.00084 -0.00032 -0.00109
Li2 0.00091 -0.00049 0.00238
O1 0.00344 0.00047 0.00809
O2 0.00966 0.00791 -0.00807
O3 0.01130 0.03783 0.03636
O4 -0.00514 -0.01635 -0.00308
O5 0.00181 -0.00311 0.00825
O6 0.00294 -0.00425 -0.00878
O7 0.00078 -0.00102 -0.00141
O8 0.00026 -0.00039 0.00148
O9 -0.00004 -0.00068 -0.00220
O10 0.00078 0.00073 -0.00226
O11 -0.00201 0.00098 -0.00355
O12 0.00078 0.00164 -0.00030
O13 0.00191 -0.00137 -0.00123
O14 0.00117 -0.00084 -0.00235
O15 0.00084 -0.00255 0.00187
O16 0.00206 -0.00189 0.00888
O17 -0.00508 -0.01576 -0.00158
O18 -0.00108 -0.00105 0.00289
O19 0.00710 0.00702 -0.00535
O20 0.00307 0.00237 0.00689
O21 -0.00077 0.00014 0.00091
O22 0.00032 -0.00117 -0.00202
O23 -0.00082 0.00033 -0.00061
O24 -0.00100 0.00083 -0.00308
O25 0.00055 -0.00112 -0.00207
O26 0.00002 -0.00012 -0.00257
O27 0.00609 -0.00529 -0.00813
Rb1 -0.00097 -0.00038 -0.00411
Rb2 0.00076 0.00003 0.00010
Rb3 -0.00004 -0.00019 0.00155
Ag1 -0.00212 -0.00008 -0.00178
Ag2 0.00116 0.00174 -0.00083
Sb1 -0.01149 -0.01666 -0.01457
Sb2 -0.00426 0.00900 -0.00316
Sb3 -0.00085 0.00098 0.00402
Sb4 0.00016 -0.00366 0.00383
Sb5 -0.00823 0.01220 0.00072
Sb6 -0.00195 -0.00587 -0.01785
Sb7 -0.00628 0.00089 0.00052
Sb8 0.00086 0.00130 0.00362
Sb9 -0.01222 0.00005 0.00170
Tl1 0.00127 0.00038 0.00500
Tl2 0.00519 -0.00220 0.00291

O4 moved by 0.01500 0.00000 0.00001; energy -122169.773918
Li1 -0.00478 0.00003 0.00109
Li2 0.00107 -0.00138 0.00057
O1 0.00553 -0.00923 -0.01039
O2 -0.00378 0.00109 -0.00048
O3 -0.00229 0.00555 0.00288
O4 -0.24538 0.04588 -0.01774
O5 0.01620 -0.00741 0.03144
O6 0.03619 0.02190 -0.01911
O7 0.00398 -0.00608 -0.00823
O8 0.00790 -0.00435 -0.00233
O9 0.00100 -0.00030 -0.00187
O10 0.00397 -0.00092 -0.00079
O11 0.00243 -0.00184 0.00170
O12 0.00211 0.00147 -0.00110
O13 0.00649 -0.00102 -0.00231
O14 0.00063 0.00136 -0.00315
O15 0.00963 0.01868 -0.02627
O16 -0.00198 0.00351 0.00041
O17 -0.00412 0.00167 0.00142
O18 -0.00599 -0.00917 0.00299
O19 -0.00352 0.00268 -0.00003
O20 0.00195 0.00005 0.00137
O21 0.00227 -0.00184 0.00121
O22 0.00208 -0.00020 -0.00343
O23 0.00674 -0.00126 -0.00005
O24 0.00097 0.00171 -0.00023
O25 0.00188 -0.00174 -0.00237
O26 -0.00060 0.00028 0.00079
O27 -0.00117 -0.00060 -0.00177
Rb1 -0.00072 -0.00037 -0.00066
Rb2 0.01167 0.00973 0.00672
Rb3 0.00127 0.00030 -0.00062
Ag1 -0.00405 0.00215 -0.00141
Ag2 -0.00134 0.00432 -0.00179
Sb1 0.04224 -0.00382 0.02153
Sb2 0.13026 -0.05627 0.01060
Sb3 -0.01021 0.00672 0.00526
Sb4 -0.00258 -0.00300 -0.00053
Sb5 -0.00475 -0.00881 0.00596
Sb6 0.00881 -0.00081 -0.00291
Sb7 -0.00974 -0.01260 0.00162
Sb8 -0.00160 0.00029 0.00090
Sb9 -0.00090 0.00104 0.00789
Tl1 0.00437 -0.00099 0.00771
Tl2 -0.00214 0.00362 -0.00451

O4 moved by -0.01500 0.00000 -0.00001; energy -122169.773996
Li1 0.00279 -0.00024 -0.00169
Li2 0.00013 -0.00038 0.00027
O1 -0.00149 0.00645 0.01366
O2 0.00364 -0.00127 -0.00064
O3 0.00481 -0.00363 -0.00397
O4 0.23291 -0.03750 0.01948
O5 -0.01508 0.00615 -0.03139
O6 -0.03686 -0.02143 0.01572
O7 -0.00449 0.00595 0.00851
O8 -0.00838 0.00512 0.00457
O9 -0.00268 -0.00035 0.00130
O10 -0.00177 0.00127 0.00105
O11 -0.00547 0.00247 -0.00390
O12 -0.00087 0.00022 0.00150
O13 -0.00425 -0.00047 -0.00039
O14 -0.00028 -0.00068 0.00225
O15 -0.00681 -0.02036 0.02553
O16 0.00280 -0.00267 0.00080
O17 0.00387 -0.00267 -0.00127
O18 0.00412 0.01020 -0.00195
O19 0.00301 -0.00205 0.00090
O20 -0.00123 -0.00055 -0.00138
O21 -0.00378 0.00082 0.00115
O22 -0.00265 -0.00114 0.00406
O23 -0.00797 0.00315 0.00130
O24 -0.00274 0.00022 -0.00094
O25 -0.00117 0.00058 0.00136
O26 -0.00109 0.00117 -0.00010
O27 0.00148 0.00139 -0.00058
Rb1 0.00081 0.00145 0.00110
Rb2 -0.01181 -0.01071 -0.00725
Rb3 -0.00190 0.00079 -0.00038
Ag1 0.00120 -0.00233 0.00017
Ag2 0.00140 -0.00287 0.00183
Sb1 -0.04531 0.00425 -0.02165
Sb2 -0.11618 0.04700 -0.01289
Sb3 0.01040 -0.00429 -0.00357
Sb4 0.00535 -0.00234 0.00055
Sb5 -0.00163 0.01234 -0.00056
Sb6 -0.00886 -0.00156 0.00140
Sb7 0.01400 0.01415 -0.00280
Sb8 0.00736 -0.00164 -0.00330
Sb9 -0.00415 -0.00147 -0.00750
Tl1 -0.00299 0.00128 -0.00368
Tl2 0.00178 -0.00382 0.00329

O4 moved by 0.00414 0.01442 0.00000; energy -122169.774873
Li1 -0.00124 0.00156 -0.00019
Li2 0.00051 -0.00078 0.00045
O1 -0.00121 0.00084 0.00822
O2 -0.00011 -0.00120 0.00205
O3 0.01675 0.02416 0.00922
O4 -0.02652 -0.11398 -0.04821
O5 -0.00039 -0.01184 -0.00203
O6 0.01677 -0.00022 -0.00981
O7 -0.01133 0.00641 0.01094
O8 -0.00227 0.00105 0.00139
O9 -0.00214 -0.00232 0.00063
O10 -0.00059 0.00127 0.00171
O11 -0.00246 0.00427 -0.00228
O12 0.00015 -0.00085 0.00077
O13 0.00218 -0.00027 -0.00206
O14 0.00054 0.00079 -0.00166
O15 0.01092 0.00007 -0.01823
O16 0.00082 0.00445 -0.00035
O17 0.00164 0.00369 -0.00013
O18 -0.00704 0.01873 -0.00666
O19 0.00063 0.00264 0.00010
O20 0.00223 0.00288 -0.00048
O21 -0.00386 0.00274 0.00025
O22 -0.00064 -0.00064 -0.00059
O23 0.00068 -0.00053 -0.00025
O24 -0.00166 0.00127 -0.00187
O25 -0.00001 -0.00020 0.00052
O26 -0.00082 0.00036 0.00174
O27 0.00055 0.00188 -0.00047
Rb1 -0.00061 0.00096 -0.00083
Rb2 0.01209 0.01051 0.00812
Rb3 -0.00065 -0.00019 -0.00120
Ag1 0.00030 -0.00235 -0.00029
Ag2 0.00058 0.00082 0.00177
Sb1 0.00508 0.04152 0.04170
Sb2 -0.00523 0.03487 0.00110
Sb3 0.00765 -0.00414 -0.00193
Sb4 0.00218 -0.00258 0.00146
Sb5 -0.00482 -0.00504 0.00504
Sb6 -0.01479 -0.02503 0.00683
Sb7 0.00038 -0.00271 0.00039
Sb8 0.00308 0.00144 -0.00161
Sb9 -0.00246 -0.00064 -0.00627
Tl1 0.00206 0.00363 0.00154
Tl2 0.00303 0.00274 0.00146

O4 moved by -0.00414 -0.01442 0.00000; energy -122169.774872
Li1 -0.00073 -0.00177 -0.00037
Li2 0.00069 -0.00098 0.00039
O1 0.00519 -0.00361 -0.00493
O2 -0.00001 0.00099 -0.00318
O3 -0.01368 -0.02153 -0.00992
O4 0.02558 0.11456 0.04821
O5 0.00106 0.01079 0.00098
O6 -0.01845 -0.00007 0.00691
O7 0.01090 -0.00650 -0.01066
O8 0.00175 -0.00025 0.00086
O9 0.00045 0.00171 -0.00119
O10 0.00277 -0.00092 -0.00145
O11 -0.00059 -0.00361 0.00005
O12 0.00107 0.00253 -0.00036
O13 0.00003 -0.00120 -0.00063
O14 -0.00020 -0.00012 0.00075
O15 -0.00832 -0.00160 0.01748
O16 -0.00004 -0.00356 0.00156
O17 -0.00187 -0.00460 0.00036
O18 0.00552 -0.01795 0.00780
O19 -0.00112 -0.00208 0.00071
O20 -0.00145 -0.00346 0.00038
O21 0.00230 -0.00375 0.00209
O22 0.00005 -0.00073 0.00130
O23 -0.00198 0.00241 0.00155
O24 -0.00014 0.00065 0.00069
O25 0.00072 -0.00096 -0.00151
O26 -0.00088 0.00110 -0.00104
O27 -0.00025 -0.00109 -0.00185
Rb1 0.00069 0.00015 0.00127
Rb2 -0.01253 -0.01143 -0.00871
Rb3 0.00001 0.00129 0.00021
Ag1 -0.00315 0.00216 -0.00095
Ag2 -0.00054 0.00055 -0.00175
Sb1 -0.00837 -0.04100 -0.03999
Sb2 0.00918 -0.03689 -0.00320
Sb3 -0.00740 0.00651 0.00362
Sb4 0.00061 -0.00274 -0.00143
Sb5 -0.00151 0.00858 0.00026
Sb6 0.01461 0.02254 -0.00820
Sb7 0.00400 0.00455 -0.00149
Sb8 0.00274 -0.00281 -0.00087
Sb9 -0.00257 0.00021 0.00658
Tl1 -0.00070 -0.00337 0.00241
Tl2 -0.00341 -0.00268 -0.00276

O4 moved by 0.00121 0.00430 0.01432; energy -122169.773531
Li1 0.00073 -0.00116 -0.00010
Li2 -0.00020 -0.00016 -0.00143
O1 -0.00273 0.00468 0.00821
O2 -0.00098 0.00209 0.00816
O3 0.01591 0.02437 -0.00030
O4 -0.02567 -0.07949 -0.28757
O5 0.03180 -0.01495 0.01298
O6 -0.01809 -0.01319 -0.00330
O7 -0.02022 0.01623 0.01745
O8 -0.00086 0.00007 -0.00435
O9 -0.00428 -0.00201 0.00205
O10 -0.00102 0.00281 0.00638
O11 -0.00098 0.00165 0.00338
O12 -0.00085 0.00008 0.00405
O13 -0.00138 -0.00142 0.00334
O14 -0.00003 -0.00015 0.00613
O15 -0.01653 -0.02255 0.02092
O16 -0.00056 0.00090 -0.00489
O17 0.00167 0.00034 0.00012
O18 -0.00247 0.00682 -0.00870
O19 0.00107 0.00012 -0.00400
O20 0.00271 -0.00085 -0.00579
O21 -0.00001 0.00177 -0.00040
O22 -0.00231 -0.00174 0.00235
O23 -0.00219 0.00007 0.00176
O24 -0.00203 0.00026 0.00170
O25 -0.00030 0.00003 0.00371
O26 -0.00103 0.00130 0.00529
O27 0.00008 0.00082 0.00119
Rb1 -0.00125 -0.00026 -0.00274
Rb2 0.01067 0.00953 0.00870
Rb3 -0.00107 -0.00006 -0.00346
Ag1 0.00016 -0.00215 0.00195
Ag2 -0.00031 0.00469 -0.00003
Sb1 0.01408 0.05014 0.18345
Sb2 0.01222 0.00986 0.04778
Sb3 0.01143 -0.00428 -0.00236
Sb4 0.00506 -0.00455 -0.01110
Sb5 0.00039 0.01616 -0.00270
Sb6 -0.01278 -0.01515 0.01308
Sb7 0.00255 0.00659 0.00476
Sb8 0.00609 0.00046 -0.00902
Sb9 -0.00017 -0.00386 -0.01264
Tl1 0.00432 0.00470 -0.00414
Tl2 -0.00066 0.00146 0.00012

O4 moved by -0.00121 -0.00430 -0.01432; energy -122169.773626
Li1 -0.00268 0.00093 -0.00046
Li2 0.00140 -0.00160 0.00226
O1 0.00658 -0.00731 -0.00481
O2 0.00087 -0.00231 -0.00931
O3 -0.01279 -0.02166 -0.00075
O4 0.02442 0.07446 0.26895
O5 -0.03008 0.01335 -0.01368
O6 0.01598 0.01284 0.00075
O7 0.01993 -0.01650 -0.01720
O8 0.00033 0.00072 0.00658
O9 0.00262 0.00137 -0.00258
O10 0.00321 -0.00246 -0.00611
O11 -0.00205 -0.00103 -0.00554
O12 0.00207 0.00159 -0.00361
O13 0.00354 -0.00007 -0.00597
O14 0.00038 0.00083 -0.00697
O15 0.01874 0.02034 -0.02142
O16 0.00136 -0.00004 0.00603
O17 -0.00186 -0.00129 0.00004
O18 0.00067 -0.00540 0.00960
O19 -0.00153 0.00048 0.00481
O20 -0.00194 0.00034 0.00567
O21 -0.00151 -0.00281 0.00277
O22 0.00173 0.00039 -0.00157
O23 0.00086 0.00182 -0.00043
O24 0.00023 0.00166 -0.00283
O25 0.00099 -0.00118 -0.00468
O26 -0.00067 0.00016 -0.00456
O27 0.00023 -0.00001 -0.00351
Rb1 0.00133 0.00135 0.00317
Rb2 -0.01096 -0.01040 -0.00897
Rb3 0.00043 0.00117 0.00244
Ag1 -0.00297 0.00192 -0.00315
Ag2 0.00039 -0.00325 0.00008
Sb1 -0.01670 -0.04339 -0.16433
Sb2 -0.00883 -0.01165 -0.04951
Sb3 -0.01116 0.00666 0.00398
Sb4 -0.00226 -0.00079 0.01101
Sb5 -0.00674 -0.01241 0.00798
Sb6 0.01237 0.01246 -0.01434
Sb7 0.00190 -0.00471 -0.00589
Sb8 -0.00027 -0.00184 0.00648
Sb9 -0.00485 0.00338 0.01282
Tl1 -0.00307 -0.00446 0.00808
Tl2 0.00032 -0.00161 -0.00135

O5 moved by 0.01500 0.00000 0.00001; energy -122169.774502
Li1 -0.00876 0.00011 -0.00109
Li2 0.00075 -0.00067 0.00069
O1 0.00953 -0.00734 0.00040
O2 0.00758 -0.00787 -0.00669
O3 -0.00858 -0.01251 0.00295
O4 0.01474 -0.00500 0.03228
O5 -0.16551 0.05244 -0.04364
O6 -0.00432 0.00509 -0.01074
O7 -0.00390 0.00129 0.00026
O8 0.00154 -0.00696 -0.01294
O9 -0.00045 0.00085 -0.00173
O10 0.00140 0.00044 0.00077
O11 0.00017 -0.00131 -0.00242
O12 0.00423 0.00272 -0.00064
O13 0.01317 -0.00252 0.00035
O14 0.00276 0.00029 -0.00148
O15 0.01693 0.00604 -0.00436
O16 0.00140 0.00025 0.00115
O17 -0.00344 0.00012 -0.00043
O18 -0.01084 0.00564 0.00346
O19 -0.00217 0.00110 0.00129
O20 -0.00090 0.00325 -0.00023
O21 -0.00132 -0.00251 0.00117
O22 0.00003 -0.00043 -0.00065
O23 0.00112 0.00037 0.00002
O24 -0.00027 0.00028 -0.00006
O25 0.00105 -0.00087 -0.00180
O26 0.00095 -0.00101 -0.00120
O27 -0.00014 -0.00303 -0.00112
Rb1 0.00178 -0.00027 -0.00031
Rb2 -0.00233 -0.00136 -0.00118
Rb3 0.00040 -0.00013 0.00030
Ag1 -0.00246 0.00223 -0.00158
Ag2 0.00245 0.00265 0.00047
Sb1 0.09230 -0.03277 0.00939
Sb2 0.05204 -0.00192 0.02298
Sb3 0.00330 0.00398 0.00854
Sb4 -0.00162 -0.00383 -0.00149
Sb5 -0.01064 -0.00650 0.01002
Sb6 0.00904 0.00271 -0.00463
Sb7 -0.00034 -0.00385 0.00093
Sb8 0.00005 0.00039 -0.00032
Sb9 -0.01159 0.00677 0.00338
Tl1 0.00320 0.00052 0.00297
Tl2 -0.00240 0.00316 -0.00306

O5 moved by -0.01500 0.00000 -0.00001; energy -122169.774445
Li1 0.00673 -0.00038 0.00049
Li2 0.00044 -0.00109 0.00013
O1 -0.00548 0.00452 0.00277
O2 -0.00786 0.00788 0.00586
O3 0.01149 0.01466 -0.00410
O4 -0.01653 0.00550 -0.03306
O5 0.17515 -0.06024 0.04224
O6 0.00251 -0.00528 0.00803
O7 0.00338 -0.00128 0.00028
O8 -0.00197 0.00765 0.01502
O9 -0.00125 -0.00147 0.00118
O10 0.00078 -0.00007 -0.00046
O11 -0.00319 0.00194 0.00025
O12 -0.00301 -0.00102 0.00109
O13 -0.01094 0.00097 -0.00292
O14 -0.00240 0.00037 0.00064
O15 -0.01471 -0.00787 0.00357
O16 -0.00057 0.00054 -0.00001
O17 0.00328 -0.00110 0.00057
O18 0.00938 -0.00414 -0.00241
O19 0.00170 -0.00049 -0.00043
O20 0.00163 -0.00371 0.00013
O21 -0.00023 0.00149 0.00119
O22 -0.00064 -0.00093 0.00139
O23 -0.00242 0.00152 0.00129
O24 -0.00153 0.00162 -0.00107
O25 -0.00035 -0.00030 0.00084
O26 -0.00267 0.00249 0.00196
O27 0.00045 0.00382 -0.00121
Rb1 -0.00171 0.00136 0.00075
Rb2 0.00258 0.00087 0.00108
Rb3 -0.00105 0.00124 -0.00133
Ag1 -0.00036 -0.00241 0.00036
Ag2 -0.00235 -0.00115 -0.00048
Sb1 -0.10391 0.03941 -0.00823
Sb2 -0.04811 0.00012 -0.02394
Sb3 -0.00305 -0.00161 -0.00690
Sb4 0.00444 -0.00151 0.00137
Sb5 0.00427 0.01040 -0.00475
Sb6 -0.00935 -0.00527 0.00332
Sb7 0.00477 0.00562 -0.00205
Sb8 0.00580 -0.00177 -0.00219
Sb9 0.00664 -0.00731 -0.00308
Tl1 -0.00187 -0.00025 0.00100
Tl2 0.00207 -0.00331 0.00182

O5 moved by 0.00414 0.01442 0.00000; energy -122169.774756
Li1 -0.00299 0.00128 -0.00046
Li2 0.00062 -0.00139 0.00042
O1 -0.00104 -0.00015 0.00128
O2 -0.00773 0.00325 0.00403
O3 -0.00219 0.03980 -0.00961
O4 -0.00283 -0.01075 -0.00164
O5 0.00750 -0.13953 -0.04930
O6 -0.00053 0.00069 -0.00971
O7 0.00040 -0.00077 0.00351
O8 -0.00189 0.00040 0.00535
O9 -0.00095 -0.00132 0.00062
O10 0.00125 -0.00047 0.00086
O11 -0.00159 0.00050 -0.00022
O12 -0.00016 -0.00123 0.00095
O13 -0.00357 -0.00208 -0.00281
O14 -0.00013 0.00030 -0.00159
O15 0.00529 -0.00444 -0.00045
O16 0.00076 0.00526 0.00086
O17 0.00604 0.00465 0.00023
O18 0.01816 0.03898 0.01881
O19 0.00186 0.00460 0.00130
O20 0.00159 0.00641 -0.00124
O21 -0.00082 0.00098 0.00178
O22 0.00010 -0.00010 -0.00037
O23 -0.00032 0.00117 0.00053
O24 -0.00073 0.00176 -0.00100
O25 0.00119 -0.00132 0.00096
O26 -0.00174 0.00181 0.00138
O27 0.00092 0.00346 -0.00146
Rb1 -0.00133 0.00089 -0.00097
Rb2 -0.00026 0.00004 -0.00062
Rb3 -0.00043 0.00120 -0.00103
Ag1 0.00012 -0.00187 -0.00030
Ag2 -0.00154 0.01276 -0.00692
Sb1 -0.00507 0.03595 0.00199
Sb2 0.01066 0.04087 0.03645
Sb3 0.00022 0.00068 -0.00383
Sb4 0.00126 -0.00004 0.00094
Sb5 -0.00590 -0.00175 0.00327
Sb6 -0.02106 -0.02944 0.00648
Sb7 -0.00027 -0.00440 0.00063
Sb8 0.00333 -0.00181 -0.00119
Sb9 0.00180 -0.00467 -0.00062
Tl1 0.00123 0.00064 0.00265
Tl2 0.00075 -0.00077 0.00004

O5 moved by -0.00414 -0.01442 0.00000; energy -122169.774765
Li1 0.00100 -0.00150 -0.00010
Li2 0.00058 -0.00037 0.00040
O1 0.00515 -0.00274 0.00190
O2 0.00752 -0.00341 -0.00500
O3 0.00463 -0.03676 0.00832
O4 0.00155 0.01103 0.00203
O5 -0.00658 0.13917 0.04881
O6 -0.00128 -0.00087 0.00684
O7 -0.00094 0.00082 -0.00300
O8 0.00150 0.00034 -0.00323
O9 -0.00074 0.00070 -0.00117
O10 0.00095 0.00083 -0.00056
O11 -0.00142 0.00013 -0.00195
O12 0.00140 0.00293 -0.00052
O13 0.00584 0.00061 0.00016
O14 0.00047 0.00038 0.00072
O15 -0.00265 0.00285 -0.00043
O16 -0.00004 -0.00434 0.00034
O17 -0.00634 -0.00561 -0.00002
O18 -0.02039 -0.03898 -0.01852
O19 -0.00236 -0.00406 -0.00057
O20 -0.00078 -0.00700 0.00113
O21 -0.00069 -0.00199 0.00054
O22 -0.00069 -0.00128 0.00107
O23 -0.00096 0.00070 0.00077
O24 -0.00106 0.00015 -0.00015
O25 -0.00049 0.00021 -0.00200
O26 0.00003 -0.00035 -0.00065
O27 -0.00064 -0.00270 -0.00085
Rb1 0.00145 0.00033 0.00151
Rb2 0.00050 -0.00056 0.00050
Rb3 -0.00019 -0.00011 0.00002
Ag1 -0.00298 0.00169 -0.00093
Ag2 0.00193 -0.01218 0.00750
Sb1 0.00185 -0.03532 -0.00074
Sb2 -0.00653 -0.04272 -0.03882
Sb3 -0.00001 0.00169 0.00553
Sb4 0.00152 -0.00531 -0.00101
Sb5 -0.00040 0.00534 0.00202
Sb6 0.02095 0.02702 -0.00789
Sb7 0.00459 0.00622 -0.00168
Sb8 0.00248 0.00046 -0.00129
Sb9 -0.00681 0.00421 0.00093
Tl1 0.00014 -0.00035 0.00132
Tl2 -0.00108 0.00068 -0.00130

O5 moved by 0.00121 0.00430 0.01432; energy -122169.773905
Li1 -0.00180 -0.00044 0.00146
Li2 -0.00011 -0.00091 -0.00085
O1 -0.00033 -0.00044 -0.00342
O2 -0.02045 0.01584 0.01026
O3 0.00309 0.01297 -0.01229
O4 0.02811 -0.01295 0.01325
O5 -0.03771 -0.07657 -0.22812
O6 -0.00493 -0.00962 0.00964
O7 0.00122 0.00313 0.00966
O8 -0.00246 0.00441 0.00813
O9 -0.00208 -0.00074 0.00296
O10 0.00190 0.00106 0.00567
O11 -0.00122 0.00109 0.00370
O12 -0.00096 -0.00032 0.00197
O13 0.00515 -0.00234 -0.00086
O14 0.00033 -0.00015 0.00209
O15 -0.00360 -0.00269 -0.00498
O16 0.00124 0.00098 -0.00320
O17 -0.00044 -0.00178 -0.00492
O18 0.01508 0.03361 0.00223
O19 0.00177 0.00099 0.00048
O20 0.00005 0.00268 -0.00343
O21 -0.00051 0.00066 0.00245
O22 -0.00182 -0.00141 0.00483
O23 -0.00250 0.00137 0.00334
O24 -0.00129 0.00048 0.00165
O25 0.00029 0.00033 0.00076
O26 -0.00291 0.00362 0.00558
O27 0.00076 0.00329 -0.00169
Rb1 -0.00249 -0.00087 -0.00004
Rb2 -0.00082 -0.00107 -0.00086
Rb3 -0.00022 0.00138 -0.00474
Ag1 0.00045 -0.00196 0.00186
Ag2 -0.00012 0.00461 0.00598
Sb1 0.01215 0.00167 0.05276
Sb2 0.01580 0.03516 0.13917
Sb3 0.00003 -0.00310 -0.01266
Sb4 0.00065 -0.00122 -0.00850
Sb5 -0.00472 0.00581 0.00473
Sb6 -0.01667 -0.01529 0.01162
Sb7 0.00907 0.00769 -0.00148
Sb8 0.00742 -0.00232 -0.00855
Sb9 0.00783 -0.00968 0.00006
Tl1 -0.00096 0.00052 -0.00377
Tl2 -0.00134 0.00247 -0.00192

O5 moved by -0.00121 -0.00430 -0.01432; energy -122169.773834
Li1 -0.00020 0.00023 -0.00203
Li2 0.00131 -0.00086 0.00170
O1 0.00446 -0.00245 0.00659
O2 0.02011 -0.01589 -0.01122
O3 -0.00044 -0.01130 0.01127
O4 -0.03049 0.01377 -0.01321
O5 0.03935 0.08069 0.24379
O6 0.00327 0.00980 -0.01276
O7 -0.00181 -0.00311 -0.00917
O8 0.00216 -0.00385 -0.00619
O9 0.00039 0.00012 -0.00354
O10 0.00030 -0.00071 -0.00538
O11 -0.00178 -0.00049 -0.00593
O12 0.00219 0.00199 -0.00158
O13 -0.00294 0.00085 -0.00185
O14 0.00001 0.00082 -0.00302
O15 0.00646 0.00108 0.00409
O16 -0.00044 -0.00016 0.00442
O17 0.00019 0.00084 0.00512
O18 -0.01722 -0.03334 -0.00118
O19 -0.00230 -0.00039 0.00037
O20 0.00069 -0.00326 0.00339
O21 -0.00104 -0.00171 -0.00010
O22 0.00125 0.00006 -0.00417
O23 0.00125 0.00050 -0.00205
O24 -0.00048 0.00145 -0.00282
O25 0.00046 -0.00153 -0.00176
O26 0.00123 -0.00217 -0.00486
O27 -0.00045 -0.00250 -0.00066
Rb1 0.00264 0.00213 0.00064
Rb2 0.00106 0.00057 0.00073
Rb3 -0.00040 -0.00028 0.00372
Ag1 -0.00332 0.00180 -0.00312
Ag2 0.00016 -0.00318 -0.00600
Sb1 -0.01471 -0.00102 -0.05196
Sb2 -0.01234 -0.04203 -0.15713
Sb3 0.00024 0.00554 0.01450
Sb4 0.00211 -0.00409 0.00855
Sb5 -0.00165 -0.00228 0.00067
Sb6 0.01676 0.01301 -0.01314
Sb7 -0.00482 -0.00606 0.00032
Sb8 -0.00166 0.00096 0.00611
Sb9 -0.01293 0.00927 0.00032
Tl1 0.00235 -0.00024 0.00782
Tl2 0.00100 -0.00261 0.00067

O6 moved by 0.01500 0.00000 0.00001; energy -122169.774376
Li1 -0.00230 0.00059 -0.00133
Li2 -0.00313 0.00038 0.00041
O1 0.00436 -0.00345 0.00057
O2 0.00090 -0.00076 -0.00097
O3 -0.00185 -0.00553 -0.00224
O4 0.03519 0.00787 -0.02289
O5 -0.00291 0.00082 -0.00487
O6 -0.18286 -0.15422 0.03714
O7 -0.00201 0.01625 0.00874
O8 -0.00484 -0.00847 0.00229
O9 -0.00497 -0.00693 -0.00625
O10 -0.00025 0.00140 0.00029
O11 -0.00058 0.00002 -0.00176
O12 0.00079 0.00024 -0.00021
O13 0.00211 -0.00070 -0.00191
O14 0.00213 -0.00092 -0.00095
O15 0.00431 0.00262 -0.00377
O16 0.00034 0.00103 0.00208
O17 -0.00137 0.00063 0.00149
O18 -0.00022 0.00802 -0.00149
O19 -0.00607 0.00267 0.00213
O20 0.00003 0.01588 0.01184
O21 0.00378 0.00720 -0.00139
O22 -0.00071 0.00325 -0.01290
O23 0.02925 0.00515 -0.01670
O24 0.00235 0.00448 -0.00385
O25 0.00105 -0.00159 -0.00188
O26 0.00186 -0.00100 -0.00282
O27 0.00153 0.00025 -0.00056
Rb1 0.00122 0.00040 -0.00093
Rb2 -0.00280 0.00032 -0.00105
Rb3 -0.00020 -0.00060 0.00004
Ag1 -0.00349 -0.00092 -0.00160
Ag2 0.00036 -0.00042 0.00038
Sb1 -0.00214 0.00709 0.01549
Sb2 0.03938 0.03743 -0.01701
Sb3 0.00975 -0.00148 0.00128
Sb4 -0.00021 -0.00399 0.00274
Sb5 -0.00416 -0.00009 0.00218
Sb6 0.01027 -0.00660 -0.00628
Sb7 0.06887 0.06093 -0.00509
Sb8 0.00077 0.00505 0.01792
Sb9 -0.00490 0.00055 0.00243
Tl1 0.01819 0.00553 0.01436
Tl2 -0.00684 0.00165 -0.00308

O6 moved by -0.01500 0.00000 -0.00001; energy -122169.774413
Li1 0.00032 -0.00082 0.00074
Li2 0.00431 -0.00213 0.00041
O1 -0.00030 0.00063 0.00265
O2 -0.00102 0.00056 -0.00011
O3 0.00460 0.00764 0.00114
O4 -0.03786 -0.00779 0.02368
O5 0.00392 -0.00191 0.00395
O6 0.17890 0.15006 -0.03895
O7 0.00153 -0.01645 -0.00840
O8 0.00426 0.00944 -0.00006
O9 0.00318 0.00624 0.00576
O10 0.00244 -0.00103 -0.00001
O11 -0.00246 0.00064 -0.00040
O12 0.00044 0.00145 0.00064
O13 0.00009 -0.00079 -0.00076
O14 -0.00178 0.00160 0.00008
O15 -0.00166 -0.00431 0.00295
O16 0.00044 -0.00017 -0.00089
O17 0.00112 -0.00158 -0.00132
O18 -0.00148 -0.00678 0.00244
O19 0.00543 -0.00206 -0.00127
O20 0.00070 -0.01618 -0.01163
O21 -0.00530 -0.00818 0.00375
O22 0.00006 -0.00457 0.01330
O23 -0.02947 -0.00321 0.01752
O24 -0.00411 -0.00251 0.00266
O25 -0.00033 0.00041 0.00088
O26 -0.00353 0.00242 0.00350
O27 -0.00123 0.00053 -0.00177
Rb1 -0.00114 0.00070 0.00136
Rb2 0.00306 -0.00079 0.00093
Rb3 -0.00044 0.00169 -0.00105
Ag1 0.00063 0.00069 0.00039
Ag2 -0.00030 0.00181 -0.00034
Sb1 -0.00088 -0.00633 -0.01467
Sb2 -0.03566 -0.04094 0.01584
Sb3 -0.00959 0.00373 0.00025
Sb4 0.00299 -0.00138 -0.00278
Sb5 -0.00217 0.00377 0.00313
Sb6 -0.01037 0.00412 0.00492
Sb7 -0.06178 -0.05374 0.00311
Sb8 0.00510 -0.00631 -0.02021
Sb9 -0.00014 -0.00099 -0.00211
Tl1 -0.01699 -0.00533 -0.01110
Tl2 0.00645 -0.00183 0.00184

O6 moved by 0.00414 0.01442 0.00000; energy -122169.772797
Li1 -0.00169 0.00133 -0.00043
Li2 -0.00120 -0.00088 0.00063
O1 0.00425 -0.00441 0.00081
O2 0.00135 -0.00229 -0.00144
O3 -0.00657 -0.00658 0.00547
O4 0.02991 -0.00354 -0.01929
O5 0.00451 -0.00078 -0.01157
O6 -0.19975 -0.35239 0.08690
O7 0.00637 0.02695 0.01676
O8 -0.01434 0.02983 0.00336
O9 -0.00815 -0.00748 0.00850
O10 -0.00023 0.00282 0.00179
O11 -0.00167 0.00249 0.00105
O12 0.00031 -0.00043 0.00057
O13 0.00107 -0.00015 -0.00261
O14 0.00115 0.00041 -0.00125
O15 0.00478 0.00325 -0.00405
O16 -0.00258 0.00329 0.00376
O17 -0.00107 0.00186 0.00056
O18 0.00666 0.01804 -0.00342
O19 -0.00708 0.03833 0.00864
O20 0.00740 0.01855 0.01887
O21 0.00945 0.01635 -0.00212
O22 0.00978 0.00233 -0.02810
O23 0.01827 -0.00487 -0.01036
O24 0.00336 0.00521 -0.00356
O25 0.00143 -0.00274 -0.00194
O26 -0.00036 -0.00117 -0.00207
O27 0.00056 0.00059 -0.00102
Rb1 0.00065 0.00166 -0.00098
Rb2 -0.00022 -0.00074 -0.00135
Rb3 -0.00013 -0.00195 0.00095
Ag1 -0.00443 -0.00511 0.00079
Ag2 0.00036 -0.00206 0.00130
Sb1 -0.00452 0.01684 0.01395
Sb2 0.04319 0.10427 -0.04600
Sb3 0.00914 -0.01546 -0.01609
Sb4 0.00042 -0.00628 0.00166
Sb5 -0.00349 -0.00302 0.00280
Sb6 0.00859 -0.01740 -0.02152
Sb7 0.08061 0.11119 -0.01496
Sb8 -0.00191 0.01553 0.01260
Sb9 -0.00390 0.00211 0.00160
Tl1 0.01056 0.01571 0.00251
Tl2 -0.00087 0.00081 -0.00173

O6 moved by -0.00414 -0.01442 0.00000; energy -122169.772812
Li1 -0.00028 -0.00156 -0.00014
Li2 0.00232 -0.00084 0.00018
O1 -0.00019 0.00158 0.00241
O2 -0.00149 0.00212 0.00039
O3 0.00928 0.00864 -0.00658
O4 -0.03190 0.00426 0.01967
O5 -0.00358 -0.00023 0.01086
O6 0.19315 0.35241 -0.09441
O7 -0.00725 -0.02783 -0.01691
O8 0.01438 -0.02959 -0.00110
O9 0.00642 0.00701 -0.00900
O10 0.00245 -0.00246 -0.00155
O11 -0.00134 -0.00186 -0.00327
O12 0.00093 0.00213 -0.00014
O13 0.00115 -0.00134 -0.00003
O14 -0.00079 0.00023 0.00039
O15 -0.00213 -0.00492 0.00322
O16 0.00333 -0.00243 -0.00252
O17 0.00082 -0.00282 -0.00033
O18 -0.00834 -0.01679 0.00441
O19 0.00624 -0.03666 -0.00772
O20 -0.00643 -0.01888 -0.01849
O21 -0.01100 -0.01748 0.00449
O22 -0.01022 -0.00374 0.02817
O23 -0.01952 0.00649 0.01165
O24 -0.00512 -0.00332 0.00241
O25 -0.00069 0.00154 0.00095
O26 -0.00129 0.00263 0.00280
O27 -0.00025 0.00017 -0.00126
Rb1 -0.00056 -0.00058 0.00138
Rb2 0.00050 0.00021 0.00125
Rb3 -0.00049 0.00304 -0.00192
Ag1 0.00157 0.00494 -0.00204
Ag2 -0.00031 0.00347 -0.00129
Sb1 0.00160 -0.01611 -0.01308
Sb2 -0.04459 -0.11868 0.05144
Sb3 -0.00913 0.01782 0.01793
Sb4 0.00233 0.00096 -0.00169
Sb5 -0.00284 0.00671 0.00242
Sb6 -0.00870 0.01495 0.01992
Sb7 -0.06595 -0.09751 0.01171
Sb8 0.00769 -0.01677 -0.01517
Sb9 -0.00115 -0.00258 -0.00135
Tl1 -0.00918 -0.01545 0.00145
Tl2 0.00053 -0.00089 0.00050

O6 moved by 0.00121 0.00430 0.01432; energy -122169.774965
Li1 -0.00199 0.00032 -0.00194
Li2 -0.00417 0.00149 -0.00158
O1 0.00154 -0.00110 0.00345
O2 -0.00176 0.00152 0.00346
O3 -0.00419 0.00596 0.00675
O4 -0.00818 -0.00447 -0.00532
O5 -0.00736 -0.00635 0.00998
O6 -0.02191 -0.02528 -0.09801
O7 0.00273 0.01302 -0.00113
O8 -0.00185 -0.00119 -0.00881
O9 -0.00792 0.00780 0.00965
O10 0.00025 0.00135 0.00146
O11 -0.00198 0.00127 -0.00238
O12 0.00008 0.00088 0.00209
O13 0.00204 -0.00091 0.00094
O14 0.00144 -0.00147 0.00271
O15 -0.00025 -0.00169 0.00080
O16 -0.00094 0.00146 0.00108
O17 -0.00162 0.00102 0.00339
O18 -0.00136 0.00136 -0.00084
O19 -0.00115 0.00558 -0.00687
O20 0.00848 0.01875 0.00874
O21 0.00042 0.00192 -0.00214
O22 -0.00938 -0.00972 0.00917
O23 -0.00359 -0.00139 -0.00854
O24 -0.00152 0.00026 -0.00072
O25 -0.00023 -0.00045 0.00294
O26 0.00080 0.00114 0.00183
O27 0.00067 0.00028 0.00218
Rb1 -0.00032 -0.00051 -0.00377
Rb2 -0.00001 -0.00037 0.00161
Rb3 -0.00088 0.00066 -0.00075
Ag1 -0.00349 -0.00137 -0.00037
Ag2 -0.00112 0.00298 -0.00175
Sb1 0.01105 -0.00048 -0.00474
Sb2 0.00402 -0.00377 0.02918
Sb3 0.00503 -0.00872 0.00749
Sb4 0.00181 -0.00214 -0.00284
Sb5 -0.00125 0.00302 -0.00294
Sb6 0.00646 -0.01387 -0.00297
Sb7 0.01394 0.01358 0.02611
Sb8 0.01270 0.00091 -0.00172
Sb9 -0.00079 -0.00301 -0.00594
Tl1 0.01486 0.00179 0.02883
Tl2 0.00086 -0.00004 0.00216

O6 moved by -0.00121 -0.00430 -0.01432; energy -122169.774989
Li1 0.00001 -0.00055 0.00137
Li2 0.00543 -0.00328 0.00241
O1 0.00252 -0.00174 -0.00028
O2 0.00162 -0.00171 -0.00454
O3 0.00679 -0.00370 -0.00771
O4 0.00675 0.00492 0.00535
O5 0.00815 0.00510 -0.01065
O6 0.02180 0.02524 0.09914
O7 -0.00338 -0.01332 0.00149
O8 0.00142 0.00210 0.01101
O9 0.00643 -0.00866 -0.01051
O10 0.00195 -0.00100 -0.00116
O11 -0.00103 -0.00064 0.00024
O12 0.00116 0.00081 -0.00167
O13 0.00017 -0.00058 -0.00361
O14 -0.00112 0.00218 -0.00360
O15 0.00292 0.00004 -0.00168
O16 0.00173 -0.00060 0.00006
O17 0.00138 -0.00198 -0.00325
O18 -0.00039 -0.00018 0.00178
O19 0.00064 -0.00509 0.00764
O20 -0.00750 -0.01896 -0.00866
O21 -0.00198 -0.00297 0.00451
O22 0.00893 0.00856 -0.00870
O23 0.00218 0.00322 0.00997
O24 -0.00028 0.00165 -0.00041
O25 0.00094 -0.00071 -0.00394
O26 -0.00253 0.00032 -0.00109
O27 -0.00040 0.00050 -0.00453
Rb1 0.00039 0.00160 0.00420
Rb2 0.00027 -0.00014 -0.00173
Rb3 0.00025 0.00044 -0.00028
Ag1 0.00063 0.00116 -0.00083
Ag2 0.00117 -0.00156 0.00179
Sb1 -0.01386 0.00128 0.00572
Sb2 -0.00027 0.00206 -0.03172
Sb3 -0.00485 0.01112 -0.00595
Sb4 0.00099 -0.00320 0.00277
Sb5 -0.00507 0.00062 0.00830
Sb6 -0.00665 0.01137 0.00173
Sb7 -0.01000 -0.01231 -0.02771
Sb8 -0.00691 -0.00233 -0.00093
Sb9 -0.00421 0.00258 0.00627
Tl1 -0.01499 -0.00158 -0.02721
Tl2 -0.00119 -0.00006 -0.00343

O7 moved by 0.01500 0.00000 0.00001; energy -122169.773786
Li1 -0.00181 -0.00037 -0.00049
Li2 -0.00093 -0.00111 0.00022
O1 0.00367 -0.00285 -0.00014
O2 0.00034 -0.00056 0.00000
O3 -0.00041 -0.00093 -0.00090
O4 0.00349 -0.01255 -0.01745
O5 -0.00320 0.00117 0.00093
O6 -0.00274 0.00744 -0.00033
O7 -0.26381 0.04312 -0.00498
O8 0.03008 -0.00273 0.02984
O9 0.02035 0.01925 -0.01442
O10 0.00211 -0.00278 -0.00370
O11 0.00568 -0.00329 -0.00412
O12 0.00190 0.00100 -0.00092
O13 0.00303 -0.00121 -0.00130
O14 0.00307 -0.00074 0.00027
O15 0.00311 0.00100 -0.00193
O16 0.00265 0.00019 0.00002
O17 0.00010 -0.00040 0.00025
O18 -0.00839 0.00517 -0.00792
O19 -0.00141 0.00572 -0.00151
O20 -0.00177 0.00100 0.00138
O21 -0.00366 -0.01196 0.00355
O22 -0.00723 0.00057 -0.00082
O23 0.00042 0.00058 0.00079
O24 0.00002 0.00012 -0.00075
O25 0.00211 0.00000 -0.00374
O26 0.00322 -0.00051 -0.00020
O27 0.00119 0.00050 -0.00108
Rb1 0.00125 0.00012 0.00051
Rb2 -0.00600 -0.00049 0.00073
Rb3 0.00099 0.00117 -0.00101
Ag1 -0.00131 0.00331 -0.00333
Ag2 0.00095 0.00065 0.00085
Sb1 0.00043 0.00159 0.00815
Sb2 0.05874 0.00498 0.03457
Sb3 0.15578 -0.05050 -0.01963
Sb4 -0.00533 0.00091 0.00349
Sb5 -0.00569 0.00113 0.00214
Sb6 -0.00017 -0.00339 0.00166
Sb7 0.00982 0.00028 -0.00070
Sb8 -0.00505 -0.01153 0.00002
Sb9 -0.00576 0.00102 0.00228
Tl1 0.01402 0.00348 0.00134
Tl2 -0.00387 0.00244 -0.00163

O7 moved by -0.01500 0.00000 -0.00001; energy -122169.773855
Li1 -0.00016 0.00013 -0.00009
Li2 0.00210 -0.00066 0.00060
O1 0.00039 0.00002 0.00333
O2 -0.00048 0.00038 -0.00109
O3 0.00314 0.00307 -0.00020
O4 -0.00499 0.01300 0.01764
O5 0.00408 -0.00231 -0.00182
O6 0.00079 -0.00774 -0.00247
O7 0.25096 -0.03678 0.00852
O8 -0.02960 0.00343 -0.02654
O9 -0.02155 -0.01942 0.01342
O10 0.00008 0.00306 0.00384
O11 -0.00875 0.00393 0.00195
O12 -0.00066 0.00068 0.00133
O13 -0.00080 -0.00028 -0.00136
O14 -0.00271 0.00139 -0.00114
O15 -0.00044 -0.00266 0.00109
O16 -0.00181 0.00064 0.00117
O17 -0.00030 -0.00056 -0.00011
O18 0.00671 -0.00389 0.00865
O19 0.00095 -0.00517 0.00235
O20 0.00251 -0.00154 -0.00146
O21 0.00206 0.01078 -0.00113
O22 0.00660 -0.00189 0.00155
O23 -0.00172 0.00134 0.00054
O24 -0.00180 0.00179 -0.00040
O25 -0.00139 -0.00115 0.00269
O26 -0.00490 0.00198 0.00089
O27 -0.00087 0.00029 -0.00124
Rb1 -0.00116 0.00096 -0.00007
Rb2 0.00606 0.00000 -0.00080
Rb3 -0.00167 -0.00013 -0.00008
Ag1 -0.00151 -0.00345 0.00208
Ag2 -0.00087 0.00077 -0.00080
Sb1 -0.00328 -0.00083 -0.00717
Sb2 -0.05540 -0.00704 -0.03600
Sb3 -0.14384 0.04647 0.01759
Sb4 0.00808 -0.00622 -0.00351
Sb5 -0.00069 0.00256 0.00314
Sb6 -0.00014 0.00083 -0.00304
Sb7 -0.00538 0.00151 -0.00048
Sb8 0.01081 0.01006 -0.00252
Sb9 0.00073 -0.00147 -0.00192
Tl1 -0.01268 -0.00332 0.00266
Tl2 0.00353 -0.00255 0.00037

O7 moved by 0.00414 0.01442 0.00000; energy -122169.774748
Li1 -0.00082 -0.00007 -0.00067
Li2 0.00355 -0.00087 0.00144
O1 0.00153 -0.00104 0.00291
O2 0.00012 -0.00061 0.00075
O3 0.00232 0.00291 -0.00045
O4 -0.00545 0.00480 0.00982
O5 0.00068 -0.00124 0.00332
O6 0.01458 0.02528 0.00411
O7 -0.03289 -0.12993 -0.03653
O8 0.00466 -0.01118 0.00270
O9 0.01252 0.00239 -0.00894
O10 -0.00975 0.00591 0.01034
O11 -0.00396 0.00036 -0.00189
O12 -0.00101 -0.00107 0.00115
O13 -0.00052 0.00030 -0.00002
O14 -0.00084 0.00322 -0.00096
O15 0.00041 -0.00225 0.00061
O16 0.00114 0.00051 0.00003
O17 0.00084 -0.00025 -0.00157
O18 -0.00197 0.00205 -0.01493
O19 0.00160 0.00903 -0.00261
O20 0.00162 0.00311 0.00012
O21 -0.01159 0.02070 -0.00650
O22 0.00490 0.00302 0.00169
O23 0.00195 0.00329 0.00114
O24 -0.00117 0.00420 -0.00098
O25 0.00100 -0.00029 -0.00191
O26 0.00035 -0.00009 -0.00017
O27 -0.00011 0.00082 -0.00196
Rb1 0.00007 0.00185 -0.00033
Rb2 -0.00099 0.00137 0.00088
Rb3 -0.00094 0.00089 -0.00051
Ag1 -0.00011 0.00033 0.00085
Ag2 0.00018 0.00077 0.00082
Sb1 -0.00180 -0.00126 -0.00620
Sb2 0.02087 0.04150 0.03833
Sb3 0.01087 0.02960 0.00650
Sb4 0.01026 -0.00703 -0.00313
Sb5 -0.00217 0.00175 0.00369
Sb6 -0.00314 -0.00547 0.00402
Sb7 -0.01206 -0.02219 0.00216
Sb8 -0.00221 -0.00500 -0.00076
Sb9 -0.00264 0.00201 0.00002
Tl1 -0.00301 0.02065 -0.00677
Tl2 0.00311 -0.00276 0.00040

O7 moved by -0.00414 -0.01442 0.00000; energy -122169.774760
Li1 -0.00115 -0.00015 0.00011
Li2 -0.00232 -0.00088 -0.00060
O1 0.00252 -0.00179 0.00029
O2 -0.00026 0.00043 -0.00184
O3 0.00039 -0.00077 -0.00063
O4 0.00379 -0.00437 -0.00955
O5 0.00023 0.00009 -0.00421
O6 -0.01589 -0.02466 -0.00662
O7 0.03264 0.12776 0.03605
O8 -0.00534 0.01185 -0.00068
O9 -0.01407 -0.00312 0.00824
O10 0.01198 -0.00556 -0.01017
O11 0.00087 0.00032 -0.00025
O12 0.00224 0.00277 -0.00073
O13 0.00273 -0.00179 -0.00267
O14 0.00114 -0.00252 0.00005
O15 0.00224 0.00058 -0.00146
O16 -0.00036 0.00036 0.00115
O17 -0.00106 -0.00071 0.00170
O18 0.00027 -0.00080 0.01591
O19 -0.00216 -0.00849 0.00353
O20 -0.00084 -0.00359 -0.00014
O21 0.01036 -0.02198 0.00897
O22 -0.00548 -0.00443 -0.00100
O23 -0.00319 -0.00144 0.00014
O24 -0.00062 -0.00228 -0.00018
O25 -0.00030 -0.00088 0.00092
O26 -0.00205 0.00154 0.00090
O27 0.00040 -0.00005 -0.00038
Rb1 0.00000 -0.00076 0.00076
Rb2 0.00126 -0.00187 -0.00101
Rb3 0.00017 0.00006 -0.00067
Ag1 -0.00274 -0.00056 -0.00207
Ag2 -0.00012 0.00064 -0.00078
Sb1 -0.00106 0.00202 0.00708
Sb2 -0.01716 -0.04326 -0.03818
Sb3 -0.01119 -0.02693 -0.00494
Sb4 -0.00742 0.00165 0.00307
Sb5 -0.00417 0.00194 0.00167
Sb6 0.00291 0.00285 -0.00546
Sb7 0.01625 0.02386 -0.00323
Sb8 0.00806 0.00373 -0.00172
Sb9 -0.00236 -0.00247 0.00028
Tl1 0.00423 -0.01895 0.00998
Tl2 -0.00342 0.00262 -0.00166

O7 moved by 0.00121 0.00430 0.01432; energy -122169.774039
Li1 -0.00078 -0.00027 -0.00209
Li2 0.00043 -0.00134 -0.00087
O1 0.00053 0.00009 0.00538
O2 -0.00075 0.00045 0.00396
O3 0.00215 0.00336 0.00056
O4 -0.01034 0.01482 0.01725
O5 0.00052 0.00246 0.00913
O6 0.01197 0.02192 -0.00615
O7 -0.01819 -0.07499 -0.21783
O8 0.02927 -0.00872 0.00300
O9 -0.01821 -0.01594 0.00240
O10 -0.01874 0.01434 0.01770
O11 -0.00547 0.00049 -0.00555
O12 -0.00224 -0.00162 0.00316
O13 -0.00072 0.00141 0.00418
O14 0.00096 0.00140 0.00411
O15 -0.00153 -0.00291 0.00333
O16 -0.00146 0.00026 0.00171
O17 -0.00381 -0.00047 0.00608
O18 -0.00638 -0.01998 0.02429
O19 -0.00032 0.00170 -0.00513
O20 0.00241 -0.00185 -0.00143
O21 -0.00301 0.00625 -0.00856
O22 -0.00244 -0.00103 -0.00444
O23 0.00042 0.00106 -0.00447
O24 -0.00194 0.00440 -0.00173
O25 -0.00011 -0.00110 0.00387
O26 -0.00229 0.00063 0.00191
O27 -0.00105 -0.00009 0.00099
Rb1 -0.00051 0.00207 -0.00391
Rb2 0.00018 0.00050 0.00361
Rb3 -0.00079 0.00238 0.00156
Ag1 -0.00223 0.00261 -0.00108
Ag2 -0.00267 0.00116 -0.00425
Sb1 0.00121 -0.00560 -0.01602
Sb2 0.03221 0.03424 0.10491
Sb3 -0.00815 0.02269 0.05183
Sb4 0.01573 -0.00809 -0.00560
Sb5 0.00278 0.00057 -0.00503
Sb6 0.01065 0.01054 -0.00013
Sb7 -0.01053 -0.01043 0.01184
Sb8 0.00696 0.00382 -0.00012
Sb9 -0.00009 0.00083 -0.00639
Tl1 0.00461 0.00014 0.01114
Tl2 0.00175 -0.00217 0.00287

O7 moved by -0.00121 -0.00430 -0.01432; energy -122169.774104
Li1 -0.00119 0.00004 0.00152
Li2 0.00074 -0.00042 0.00169
O1 0.00350 -0.00289 -0.00216
O2 0.00060 -0.00062 -0.00503
O3 0.00061 -0.00117 -0.00166
O4 0.00843 -0.01401 -0.01675
O5 0.00040 -0.00361 -0.01000
O6 -0.01348 -0.02168 0.00327
O7 0.01346 0.07042 0.20507
O8 -0.02921 0.00926 -0.00100
O9 0.01643 0.01522 -0.00280
O10 0.02119 -0.01423 -0.01772
O11 0.00239 0.00018 0.00341
O12 0.00349 0.00334 -0.00273
O13 0.00294 -0.00292 -0.00686
O14 -0.00062 -0.00076 -0.00496
O15 0.00416 0.00122 -0.00414
O16 0.00223 0.00059 -0.00053
O17 0.00354 -0.00049 -0.00585
O18 0.00449 0.02052 -0.02269
O19 -0.00014 -0.00106 0.00591
O20 -0.00161 0.00128 0.00131
O21 0.00142 -0.00702 0.01085
O22 0.00182 -0.00035 0.00510
O23 -0.00168 0.00085 0.00576
O24 0.00014 -0.00253 0.00060
O25 0.00079 -0.00007 -0.00482
O26 0.00057 0.00083 -0.00117
O27 0.00134 0.00087 -0.00329
Rb1 0.00057 -0.00100 0.00436
Rb2 0.00011 -0.00099 -0.00372
Rb3 -0.00004 -0.00148 -0.00278
Ag1 -0.00061 -0.00281 -0.00012
Ag2 0.00271 0.00027 0.00425
Sb1 -0.00407 0.00629 0.01676
Sb2 -0.02513 -0.03126 -0.09420
Sb3 0.00900 -0.02042 -0.04986
Sb4 -0.01296 0.00275 0.00551
Sb5 -0.00909 0.00314 0.01029
Sb6 -0.01074 -0.01295 -0.00120
Sb7 0.01467 0.01201 -0.01286
Sb8 -0.00103 -0.00507 -0.00238
Sb9 -0.00490 -0.00134 0.00665
Tl1 -0.00323 0.00011 -0.00698
Tl2 -0.00202 0.00200 -0.00408

O8 moved by 0.01500 0.00000 0.00001; energy -122169.773990
Li1 -0.00134 -0.00099 -0.00152
Li2 -0.00029 -0.00063 0.00031
O1 0.00262 -0.00165 0.00135
O2 0.00142 -0.00086 -0.00103
O3 0.00201 -0.00021 -0.00073
O4 0.00738 -0.00424 0.00008
O5 0.00216 -0.00279 -0.00224
O6 -0.00535 -0.01361 0.00130
O7 0.02912 -0.00336 0.02880
O8 -0.23290 0.03104 -0.02211
O9 -0.00700 0.00346 -0.00435
O10 -0.00243 0.00214 0.00214
O11 -0.00139 -0.00805 -0.01617
O12 0.00074 0.00196 -0.00124
O13 0.00090 -0.00053 -0.00027
O14 0.00208 -0.00172 -0.00227
O15 0.00378 -0.00014 -0.00031
O16 0.00843 -0.00195 0.00252
O17 0.00396 -0.00065 -0.00288
O18 0.02002 0.01612 -0.00936
O19 0.00143 -0.00058 0.00088
O20 -0.00167 0.00110 0.00006
O21 -0.00655 0.00444 0.00333
O22 -0.00349 -0.00020 0.00157
O23 -0.00267 0.00566 -0.00019
O24 -0.00216 -0.00021 -0.00082
O25 -0.00002 -0.00033 -0.00083
O26 -0.00028 0.00094 -0.00105
O27 0.00091 0.00017 -0.00090
Rb1 0.00073 0.00047 0.00046
Rb2 0.00523 -0.00052 -0.00296
Rb3 -0.00217 0.00024 -0.00111
Ag1 0.00301 0.00447 -0.00323
Ag2 0.00189 0.00037 0.00179
Sb1 -0.00765 0.00313 0.00213
Sb2 0.11903 -0.03898 -0.01225
Sb3 0.06032 0.00696 0.03706
Sb4 0.00571 -0.00025 0.00656
Sb5 -0.00707 0.00299 0.00111
Sb6 -0.01111 -0.00880 0.00164
Sb7 0.01180 0.00264 -0.00257
Sb8 0.00460 -0.00389 0.00072
Sb9 -0.00410 -0.00027 0.00106
Tl1 0.00207 0.00443 -0.00289
Tl2 -0.00174 0.00270 -0.00161

O8 moved by -0.01500 0.00000 -0.00001; energy -122169.773948
Li1 -0.00064 0.00075 0.00094
Li2 0.00150 -0.00113 0.00052
O1 0.00143 -0.00120 0.00186
O2 -0.00158 0.00070 -0.00002
O3 0.00072 0.00236 -0.00037
O4 -0.00889 0.00462 0.00005
O5 -0.00134 0.00174 0.00153
O6 0.00375 0.01366 -0.00421
O7 -0.03055 0.00338 -0.02944
O8 0.24223 -0.03610 0.02209
O9 0.00530 -0.00423 0.00397
O10 0.00465 -0.00177 -0.00179
O11 -0.00166 0.00866 0.01394
O12 0.00049 -0.00027 0.00168
O13 0.00131 -0.00096 -0.00236
O14 -0.00174 0.00240 0.00142
O15 -0.00113 -0.00152 -0.00052
O16 -0.00764 0.00278 -0.00130
O17 -0.00421 -0.00032 0.00312
O18 -0.02236 -0.01543 0.01070
O19 -0.00189 0.00113 -0.00009
O20 0.00248 -0.00167 -0.00018
O21 0.00531 -0.00511 -0.00096
O22 0.00295 -0.00116 -0.00086
O23 0.00137 -0.00373 0.00149
O24 0.00036 0.00213 -0.00032
O25 0.00071 -0.00084 -0.00012
O26 -0.00145 0.00053 0.00177
O27 -0.00063 0.00060 -0.00141
Rb1 -0.00067 0.00062 -0.00004
Rb2 -0.00415 0.00007 0.00264
Rb3 0.00154 0.00088 0.00011
Ag1 -0.00579 -0.00462 0.00201
Ag2 -0.00185 0.00105 -0.00179
Sb1 0.00485 -0.00246 -0.00128
Sb2 -0.12537 0.04264 0.01370
Sb3 -0.05973 -0.00458 -0.03573
Sb4 -0.00292 -0.00513 -0.00671
Sb5 0.00077 0.00069 0.00413
Sb6 0.01096 0.00646 -0.00300
Sb7 -0.00768 -0.00101 0.00154
Sb8 0.00133 0.00261 -0.00325
Sb9 -0.00087 -0.00020 -0.00078
Tl1 -0.00079 -0.00419 0.00693
Tl2 0.00147 -0.00284 0.00039

O8 moved by 0.00414 0.01442 0.00000; energy -122169.774840
Li1 -0.00206 -0.00097 -0.00226
Li2 0.00081 -0.00131 0.00042
O1 0.00228 -0.00181 0.00224
O2 -0.00113 0.00082 0.00028
O3 0.00185 0.00344 -0.00067
O4 -0.00305 0.00089 -0.00046
O5 -0.00614 0.00088 0.00324
O6 -0.01091 0.02862 -0.01135
O7 0.00514 -0.01157 0.00276
O8 -0.03361 -0.11672 -0.04654
O9 -0.00276 0.00018 -0.00898
O10 0.00202 0.00044 0.00389
O11 -0.00317 0.00138 0.00391
O12 0.00031 -0.00004 0.00119
O13 0.00122 -0.00126 -0.00010
O14 0.00016 0.00082 0.00075
O15 0.00096 -0.00226 0.00034
O16 -0.00153 -0.00016 -0.00001
O17 0.00025 -0.00011 -0.00157
O18 0.01197 0.00089 -0.00462
O19 0.00128 0.00378 0.00070
O20 0.00293 0.00305 -0.00049
O21 0.01843 0.03445 0.01253
O22 0.00159 0.00267 0.00015
O23 0.00187 0.00928 -0.00154
O24 -0.00036 0.00274 -0.00019
O25 0.00051 0.00002 -0.00143
O26 -0.00087 0.00090 -0.00023
O27 0.00035 0.00114 -0.00161
Rb1 -0.00010 0.00019 -0.00001
Rb2 0.00151 0.00151 -0.00027
Rb3 -0.00058 0.00070 -0.00090
Ag1 -0.00152 0.00561 -0.00179
Ag2 0.00058 0.00193 -0.00012
Sb1 0.00307 -0.00334 0.00023
Sb2 0.00775 0.02962 0.00517
Sb3 0.01797 0.04342 0.03684
Sb4 0.00090 -0.00421 -0.00527
Sb5 -0.00389 0.00416 0.00287
Sb6 -0.00288 -0.00692 -0.00059
Sb7 -0.01698 -0.02495 0.00423
Sb8 0.00055 -0.00476 0.00191
Sb9 -0.00159 -0.00098 0.00049
Tl1 0.00437 0.00091 0.00651
Tl2 0.00245 -0.00306 0.00035

O8 moved by -0.00414 -0.01442 0.00000; energy -122169.774825
Li1 0.00007 0.00073 0.00167
Li2 0.00038 -0.00045 0.00041
O1 0.00176 -0.00098 0.00094
O2 0.00098 -0.00099 -0.00134
O3 0.00086 -0.00132 -0.00041
O4 0.00155 -0.00057 0.00059
O5 0.00695 -0.00197 -0.00399
O6 0.00880 -0.02822 0.00831
O7 -0.00542 0.01162 -0.00213
O8 0.03320 0.11870 0.05041
O9 0.00101 -0.00088 0.00841
O10 0.00015 -0.00003 -0.00354
O11 0.00021 -0.00078 -0.00619
O12 0.00092 0.00174 -0.00077
O13 0.00101 -0.00022 -0.00254
O14 0.00020 -0.00015 -0.00163
O15 0.00170 0.00060 -0.00118
O16 0.00236 0.00102 0.00120
O17 -0.00047 -0.00086 0.00174
O18 -0.01383 0.00032 0.00566
O19 -0.00180 -0.00314 0.00014
O20 -0.00220 -0.00357 0.00046
O21 -0.02047 -0.03653 -0.01067
O22 -0.00222 -0.00408 0.00047
O23 -0.00308 -0.00741 0.00276
O24 -0.00143 -0.00082 -0.00099
O25 0.00020 -0.00120 0.00045
O26 -0.00083 0.00055 0.00095
O27 -0.00005 -0.00036 -0.00071
Rb1 0.00018 0.00090 0.00042
Rb2 -0.00124 -0.00204 0.00016
Rb3 -0.00007 0.00038 -0.00011
Ag1 -0.00122 -0.00633 0.00092
Ag2 -0.00052 -0.00050 0.00014
Sb1 -0.00590 0.00406 0.00065
Sb2 -0.00370 -0.03193 -0.00669
Sb3 -0.01768 -0.04117 -0.03686
Sb4 0.00189 -0.00116 0.00522
Sb5 -0.00246 -0.00047 0.00241
Sb6 0.00268 0.00437 -0.00081
Sb7 0.02141 0.02670 -0.00537
Sb8 0.00531 0.00351 -0.00432
Sb9 -0.00342 0.00052 -0.00017
Tl1 -0.00299 -0.00054 -0.00250
Tl2 -0.00280 0.00295 -0.00160

O8 moved by 0.00121 0.00430 0.01432; energy -122169.774276
Li1 -0.00282 -0.00209 -0.00343
Li2 0.00070 -0.00103 -0.00078
O1 0.00078 -0.00023 0.00215
O2 -0.00295 0.00235 0.00335
O3 0.00124 0.00288 -0.00128
O4 -0.00472 0.00161 -0.00564
O5 -0.01496 0.00802 0.00660
O6 -0.00266 0.01013 -0.01489
O7 0.02790 -0.00939 0.00256
O8 -0.02859 -0.07438 -0.17984
O9 -0.00229 -0.01549 0.01370
O10 0.00368 0.00394 0.01020
O11 -0.00406 0.00867 0.01258
O12 -0.00022 0.00013 0.00427
O13 0.00236 0.00020 0.00516
O14 -0.00005 0.00236 0.00550
O15 0.00043 -0.00055 0.00080
O16 0.00240 -0.00054 0.00039
O17 -0.00171 -0.00071 0.00406
O18 -0.01906 -0.01167 -0.00031
O19 0.00134 -0.00026 -0.00463
O20 0.00205 -0.00133 -0.00415
O21 0.01425 0.02687 -0.00262
O22 0.00129 -0.00125 -0.00116
O23 -0.00058 0.00317 -0.00263
O24 -0.00078 0.00276 0.00077
O25 -0.00090 -0.00186 0.00513
O26 -0.00277 0.00090 0.00358
O27 -0.00082 -0.00056 0.00106
Rb1 -0.00133 0.00019 -0.00268
Rb2 -0.00196 0.00024 0.00457
Rb3 -0.00054 -0.00008 -0.00220
Ag1 -0.00015 0.00465 0.00319
Ag2 -0.00089 0.00386 -0.00312
Sb1 0.01002 -0.00820 0.00163
Sb2 0.00034 0.01458 0.05204
Sb3 0.02547 0.03255 0.10086
Sb4 -0.00048 -0.00982 -0.01848
Sb5 -0.00288 0.00227 -0.00547
Sb6 0.00231 0.00778 0.00143
Sb7 -0.01471 -0.01217 0.01078
Sb8 0.01200 0.00862 -0.00474
Sb9 0.00215 -0.00049 -0.00573
Tl1 -0.00059 0.00596 0.00424
Tl2 0.00275 -0.00259 0.00320

O8 moved by -0.00121 -0.00430 -0.01432; energy -122169.774169
Li1 0.00082 0.00184 0.00284
Li2 0.00049 -0.00072 0.00161
O1 0.00329 -0.00261 0.00103
O2 0.00280 -0.00252 -0.00441
O3 0.00151 -0.00071 0.00016
O4 0.00325 -0.00126 0.00577
O5 0.01564 -0.00903 -0.00727
O6 0.00095 -0.01063 0.01212
O7 -0.02896 0.00963 -0.00188
O8 0.03284 0.08015 0.19545
O9 0.00059 0.01526 -0.01461
O10 -0.00154 -0.00354 -0.00985
O11 0.00125 -0.00830 -0.01517
O12 0.00146 0.00159 -0.00388
O13 -0.00013 -0.00170 -0.00779
O14 0.00044 -0.00174 -0.00641
O15 0.00223 -0.00112 -0.00166
O16 -0.00162 0.00139 0.00076
O17 0.00150 -0.00025 -0.00395
O18 0.01745 0.01288 0.00115
O19 -0.00184 0.00082 0.00546
O20 -0.00132 0.00080 0.00407
O21 -0.01602 -0.02842 0.00515
O22 -0.00192 -0.00008 0.00191
O23 -0.00072 -0.00134 0.00397
O24 -0.00103 -0.00089 -0.00191
O25 0.00161 0.00071 -0.00615
O26 0.00110 0.00056 -0.00286
O27 0.00114 0.00134 -0.00339
Rb1 0.00142 0.00088 0.00311
Rb2 0.00215 -0.00074 -0.00468
Rb3 -0.00011 0.00118 0.00118
Ag1 -0.00271 -0.00488 -0.00435
Ag2 0.00099 -0.00242 0.00314
Sb1 -0.01287 0.00890 -0.00071
Sb2 0.00260 -0.01641 -0.05387
Sb3 -0.02871 -0.03500 -0.11231
Sb4 0.00334 0.00455 0.01858
Sb5 -0.00352 0.00148 0.01082
Sb6 -0.00257 -0.01040 -0.00277
Sb7 0.01926 0.01405 -0.01193
Sb8 -0.00626 -0.01007 0.00220
Sb9 -0.00720 0.00000 0.00607
Tl1 0.00197 -0.00570 -0.00030
Tl2 -0.00309 0.00251 -0.00448

O9 moved by 0.01500 0.00000 0.00001; energy -122169.774472
Li1 -0.00073 0.00014 0.00025
Li2 -0.00432 -0.00334 -0.00264
O1 0.00304 -0.00199 -0.00087
O2 0.00203 -0.00199 -0.00362
O3 0.00169 0.00070 -0.00130
O4 0.00107 -0.00168 -0.00312
O5 0.00086 -0.00079 -0.00169
O6 -0.00492 -0.00649 -0.00665
O7 0.02041 0.00766 -0.02174
O8 -0.00633 0.00020 0.00005
O9 -0.16988 -0.10662 0.04008
O10 -0.00366 0.01759 0.00885
O11 -0.00347 -0.01324 0.00005
O12 -0.00105 -0.00486 -0.00355
O13 0.00098 -0.00008 -0.00116
O14 0.00258 -0.00139 0.00043
O15 0.00191 -0.00117 -0.00114
O16 0.00054 -0.00011 -0.00053
O17 0.00026 -0.00075 -0.00084
O18 -0.00078 0.00304 -0.00277
O19 -0.00006 0.00070 0.00035
O20 -0.00110 0.00069 0.00024
O21 0.00073 0.00510 -0.00002
O22 -0.00669 0.00261 0.00255
O23 0.00209 0.01814 0.01411
O24 0.00344 0.00895 -0.00227
O25 0.00130 0.00445 -0.01174
O26 0.02312 0.00586 -0.01290
O27 0.00337 0.00418 -0.00378
Rb1 0.00137 0.00162 -0.00033
Rb2 -0.00395 0.00134 -0.00328
Rb3 -0.00227 0.00095 -0.00145
Ag1 -0.00107 -0.00101 -0.00005
Ag2 0.00094 -0.00114 0.00172
Sb1 -0.00354 0.00139 0.00507
Sb2 0.00559 0.00197 0.01290
Sb3 0.03578 0.01618 -0.00671
Sb4 0.01102 -0.00143 0.00109
Sb5 -0.00476 0.00012 0.00414
Sb6 -0.00100 -0.00205 0.00095
Sb7 0.01360 -0.00555 -0.00576
Sb8 0.07439 0.04792 -0.00944
Sb9 -0.00686 0.00477 0.01806
Tl1 0.01922 -0.00096 0.00070
Tl2 -0.00494 0.00034 -0.00225

O9 moved by -0.01500 0.00000 -0.00001; energy -122169.774507
Li1 -0.00124 -0.00037 -0.00082
Li2 0.00551 0.00156 0.00351
O1 0.00101 -0.00086 0.00408
O2 -0.00215 0.00178 0.00251
O3 0.00104 0.00144 0.00020
O4 -0.00261 0.00207 0.00329
O5 0.00006 -0.00035 0.00084
O6 0.00323 0.00630 0.00384
O7 -0.02149 -0.00796 0.02277
O8 0.00597 0.00060 0.00188
O9 0.16644 0.09955 -0.03971
O10 0.00598 -0.01725 -0.00858
O11 0.00030 0.01400 -0.00217
O12 0.00221 0.00649 0.00400
O13 0.00123 -0.00140 -0.00150
O14 -0.00224 0.00211 -0.00130
O15 0.00074 -0.00050 0.00030
O16 0.00025 0.00097 0.00171
O17 -0.00050 -0.00021 0.00102
O18 -0.00095 -0.00192 0.00377
O19 -0.00042 -0.00011 0.00049
O20 0.00185 -0.00122 -0.00031
O21 -0.00223 -0.00599 0.00230
O22 0.00597 -0.00393 -0.00179
O23 -0.00334 -0.01604 -0.01254
O24 -0.00525 -0.00700 0.00111
O25 -0.00064 -0.00557 0.01050
O26 -0.02405 -0.00436 0.01327
O27 -0.00305 -0.00335 0.00141
Rb1 -0.00134 -0.00053 0.00066
Rb2 0.00421 -0.00181 0.00313
Rb3 0.00163 0.00016 0.00044
Ag1 -0.00178 0.00078 -0.00116
Ag2 -0.00088 0.00253 -0.00168
Sb1 0.00068 -0.00065 -0.00419
Sb2 -0.00214 -0.00401 -0.01466
Sb3 -0.03567 -0.01399 0.00851
Sb4 -0.00820 -0.00410 -0.00133
Sb5 -0.00158 0.00352 0.00116
Sb6 0.00082 -0.00043 -0.00233
Sb7 -0.00925 0.00727 0.00467
Sb8 -0.06527 -0.04376 0.00573
Sb9 0.00191 -0.00515 -0.01756
Tl1 -0.01946 0.00223 0.00349
Tl2 0.00466 -0.00054 0.00100

O9 moved by 0.00414 0.01442 0.00000; energy -122169.773192
Li1 -0.00064 0.00038 -0.00098
Li2 -0.00036 -0.00347 0.00143
O1 0.00323 -0.00374 0.00071
O2 0.00096 -0.00204 -0.00215
O3 0.00115 0.00020 -0.00014
O4 -0.00025 -0.00234 -0.00191
O5 0.00167 -0.00195 -0.00090
O6 -0.00836 -0.00732 0.00755
O7 0.02386 -0.00036 -0.02218
O8 0.00182 -0.00015 -0.01476
O9 -0.14994 -0.31169 0.07707
O10 0.00466 0.03343 0.01572
O11 -0.01467 0.02251 0.00159
O12 -0.00551 -0.00551 0.00668
O13 0.00033 0.00204 0.00018
O14 0.00014 0.00332 0.00202
O15 0.00106 -0.00129 -0.00032
O16 -0.00011 0.00120 0.00005
O17 -0.00025 -0.00016 -0.00131
O18 0.00157 0.00546 -0.00363
O19 -0.00090 0.00336 0.00366
O20 -0.00040 0.00191 0.00086
O21 0.00502 0.01678 -0.00464
O22 -0.00439 0.03564 0.01258
O23 0.00900 0.01508 0.01765
O24 0.00729 0.01758 -0.00404
O25 0.01258 0.00160 -0.02466
O26 0.00872 -0.00380 -0.00651
O27 0.00409 0.00422 -0.00360
Rb1 0.00019 0.00437 -0.00164
Rb2 0.00017 0.00248 -0.00028
Rb3 -0.00109 -0.00143 -0.00073
Ag1 -0.00122 -0.00263 0.00150
Ag2 0.00084 -0.00275 0.00265
Sb1 -0.00313 0.00300 0.00235
Sb2 -0.00048 0.01444 0.01239
Sb3 0.01928 0.07226 -0.02510
Sb4 0.01325 -0.02026 -0.01720
Sb5 -0.00350 -0.00264 0.00336
Sb6 -0.00148 -0.00478 -0.00107
Sb7 0.00615 -0.01294 -0.02111
Sb8 0.07499 0.10197 -0.01915
Sb9 -0.00704 0.01560 0.00935
Tl1 0.00352 0.01757 -0.00195
Tl2 -0.00185 -0.00514 0.00061

O9 moved by -0.00414 -0.01442 0.00000; energy -122169.773217
Li1 -0.00133 -0.00061 0.00040
Li2 0.00151 0.00172 -0.00065
O1 0.00084 0.00089 0.00246
O2 -0.00110 0.00187 0.00109
O3 0.00158 0.00193 -0.00095
O4 -0.00131 0.00274 0.00206
O5 -0.00078 0.00083 0.00006
O6 0.00657 0.00707 -0.01045
O7 -0.02489 0.00050 0.02308
O8 -0.00219 0.00103 0.01700
O9 0.14151 0.31119 -0.08104
O10 -0.00275 -0.03402 -0.01599
O11 0.01204 -0.02219 -0.00373
O12 0.00675 0.00728 -0.00625
O13 0.00192 -0.00355 -0.00288
O14 0.00023 -0.00268 -0.00290
O15 0.00160 -0.00037 -0.00052
O16 0.00089 -0.00035 0.00113
O17 0.00001 -0.00081 0.00149
O18 -0.00331 -0.00435 0.00464
O19 0.00037 -0.00276 -0.00278
O20 0.00115 -0.00245 -0.00093
O21 -0.00645 -0.01771 0.00701
O22 0.00358 -0.03575 -0.01159
O23 -0.01002 -0.01311 -0.01599
O24 -0.00907 -0.01579 0.00293
O25 -0.01174 -0.00284 0.02320
O26 -0.01038 0.00508 0.00727
O27 -0.00377 -0.00345 0.00130
Rb1 -0.00013 -0.00330 0.00206
Rb2 0.00011 -0.00298 0.00018
Rb3 0.00049 0.00252 -0.00027
Ag1 -0.00164 0.00244 -0.00272
Ag2 -0.00077 0.00415 -0.00260
Sb1 0.00027 -0.00229 -0.00148
Sb2 0.00403 -0.01658 -0.01416
Sb3 -0.02139 -0.08033 0.03270
Sb4 -0.01067 0.01496 0.01726
Sb5 -0.00285 0.00634 0.00194
Sb6 0.00133 0.00231 -0.00035
Sb7 -0.00181 0.01473 0.01976
Sb8 -0.05962 -0.09314 0.01422
Sb9 0.00201 -0.01602 -0.00915
Tl1 -0.00228 -0.01717 0.00600
Tl2 0.00146 0.00504 -0.00188

O9 moved by 0.00121 0.00430 0.01432; energy -122169.775132
Li1 -0.00107 -0.00058 -0.00223
Li2 0.00132 -0.00086 0.00083
O1 0.00101 -0.00084 0.00389
O2 -0.00055 0.00041 0.00043
O3 0.00110 0.00092 0.00149
O4 -0.00214 0.00077 0.00153
O5 -0.00059 0.00031 0.00242
O6 -0.00893 0.00826 0.00890
O7 -0.00637 -0.00485 -0.00133
O8 -0.00361 -0.00738 0.01324
O9 -0.00547 -0.02538 -0.07768
O10 0.00468 0.01573 0.00025
O11 -0.00433 0.00193 -0.00767
O12 -0.00383 0.00560 0.00594
O13 0.00021 0.00022 0.00015
O14 -0.00032 0.00098 -0.00087
O15 0.00061 -0.00064 0.00083
O16 0.00045 0.00048 0.00220
O17 0.00005 -0.00094 0.00182
O18 -0.00245 -0.00070 0.00204
O19 -0.00044 0.00110 0.00079
O20 0.00002 0.00100 0.00267
O21 -0.00036 -0.00006 0.00014
O22 -0.00024 0.00401 -0.00594
O23 0.00849 0.01446 0.00595
O24 -0.00045 0.00323 -0.00293
O25 -0.00853 -0.00974 0.01138
O26 -0.00503 -0.00079 -0.00375
O27 -0.00153 -0.00036 -0.00071
Rb1 -0.00253 0.00128 -0.00161
Rb2 -0.00199 0.00078 -0.00043
Rb3 -0.00049 0.00017 0.00067
Ag1 -0.00193 0.00166 -0.00241
Ag2 -0.00102 0.00236 -0.00182
Sb1 0.00074 -0.00129 -0.00338
Sb2 0.01129 0.00010 -0.00815
Sb3 -0.00022 -0.00928 0.03253
Sb4 0.00636 -0.01126 0.00177
Sb5 -0.00178 0.00190 0.00019
Sb6 0.00164 -0.00086 -0.00448
Sb7 0.00445 -0.00979 -0.00216
Sb8 0.01815 0.01790 0.01991
Sb9 0.00694 -0.00071 -0.00315
Tl1 0.00066 0.00200 0.00919
Tl2 -0.00199 -0.00123 -0.00047

O9 moved by -0.00121 -0.00430 -0.01432; energy -122169.775140
Li1 -0.00090 0.00035 0.00166
Li2 -0.00013 -0.00089 -0.00001
O1 0.00305 -0.00200 -0.00070
O2 0.00040 -0.00058 -0.00148
O3 0.00160 0.00123 -0.00259
O4 0.00057 -0.00040 -0.00139
O5 0.00146 -0.00144 -0.00326
O6 0.00698 -0.00815 -0.01140
O7 0.00574 0.00485 0.00180
O8 0.00315 0.00795 -0.01077
O9 0.00453 0.02493 0.07803
O10 -0.00259 -0.01559 -0.00004
O11 0.00134 -0.00123 0.00549
O12 0.00516 -0.00402 -0.00565
O13 0.00201 -0.00171 -0.00280
O14 0.00066 -0.00031 0.00002
O15 0.00205 -0.00102 -0.00168
O16 0.00034 0.00037 -0.00102
O17 -0.00030 -0.00002 -0.00164
O18 0.00068 0.00181 -0.00105
O19 -0.00005 -0.00049 0.00002
O20 0.00074 -0.00153 -0.00277
O21 -0.00115 -0.00089 0.00216
O22 -0.00038 -0.00532 0.00663
O23 -0.00950 -0.01233 -0.00451
O24 -0.00137 -0.00135 0.00179
O25 0.00935 0.00871 -0.01262
O26 0.00333 0.00220 0.00454
O27 0.00182 0.00114 -0.00159
Rb1 0.00252 -0.00023 0.00180
Rb2 0.00224 -0.00128 0.00033
Rb3 -0.00014 0.00093 -0.00169
Ag1 -0.00092 -0.00183 0.00118
Ag2 0.00108 -0.00095 0.00185
Sb1 -0.00356 0.00202 0.00424
Sb2 -0.00757 -0.00213 0.00640
Sb3 0.00036 0.01191 -0.03135
Sb4 -0.00358 0.00593 -0.00190
Sb5 -0.00454 0.00179 0.00508
Sb6 -0.00180 -0.00163 0.00310
Sb7 -0.00017 0.01145 0.00112
Sb8 -0.01294 -0.01980 -0.02270
Sb9 -0.01199 0.00021 0.00338
Tl1 0.00072 -0.00174 -0.00525
Tl2 0.00167 0.00108 -0.00076

O10 moved by 0.01500 0.00000 0.00001; energy -122169.773641
Li1 -0.00035 0.00015 0.00149
Li2 -0.00131 0.00000 0.00082
O1 0.00458 -0.00095 -0.00101
O2 0.00463 -0.00182 0.00039
O3 0.00250 0.00099 -0.00028
O4 0.00210 -0.00238 -0.00162
O5 0.00076 -0.00049 0.00037
O6 -0.00222 -0.00107 -0.00189
O7 0.00077 -0.01158 -0.01727
O8 -0.00378 0.00236 0.00351
O9 -0.00578 0.00478 0.00236
O10 -0.28438 0.04621 -0.01357
O11 0.03595 0.00013 0.02807
O12 0.01487 0.01239 -0.01052
O13 0.00103 -0.00221 -0.00300
O14 0.00743 -0.00340 -0.00213
O15 0.00301 -0.00069 -0.00125
O16 0.00165 -0.00018 0.00029
O17 0.00161 -0.00167 -0.00021
O18 -0.00064 0.00175 -0.00113
O19 0.00063 0.00040 -0.00132
O20 -0.00007 -0.00001 -0.00009
O21 -0.00753 0.00257 -0.00418
O22 -0.00183 0.00553 -0.00096
O23 -0.00331 0.00188 0.00181
O24 -0.00394 -0.01218 0.00053
O25 -0.00167 0.00096 -0.00062
O26 0.00024 -0.00028 0.00025
O27 0.00106 -0.00021 -0.00165
Rb1 0.00172 0.00015 0.00069
Rb2 -0.00181 -0.00077 -0.00078
Rb3 0.00605 0.00089 -0.00323
Ag1 -0.00050 -0.00042 0.00000
Ag2 0.00100 -0.00017 -0.00034
Sb1 -0.00539 0.00132 0.00086
Sb2 0.00530 0.00104 0.00655
Sb3 0.06820 0.01312 0.04646
Sb4 0.16466 -0.05487 -0.03049
Sb5 -0.00786 0.00439 0.00523
Sb6 -0.00229 -0.00096 0.00021
Sb7 0.00392 -0.00218 0.00222
Sb8 0.01243 -0.00079 -0.00406
Sb9 -0.01141 -0.00795 0.00192
Tl1 0.00112 0.00292 0.00132
Tl2 -0.00117 0.00331 -0.00374

O10 moved by -0.01500 0.00000 -0.00001; energy -122169.773666
Li1 -0.00162 -0.00039 -0.00204
Li2 0.00251 -0.00176 0.00000
O1 -0.00051 -0.00187 0.00416
O2 -0.00476 0.00165 -0.00148
O3 0.00024 0.00116 -0.00082
O4 -0.00364 0.00275 0.00175
O5 0.00014 -0.00063 -0.00122
O6 0.00048 0.00094 -0.00094
O7 -0.00127 0.01160 0.01776
O8 0.00330 -0.00162 -0.00137
O9 0.00385 -0.00569 -0.00292
O10 0.27487 -0.03978 0.01718
O11 -0.03775 0.00056 -0.02906
O12 -0.01330 -0.01039 0.01063
O13 0.00120 0.00064 0.00020
O14 -0.00714 0.00408 0.00125
O15 -0.00034 -0.00097 0.00040
O16 -0.00085 0.00103 0.00089
O17 -0.00184 0.00069 0.00038
O18 -0.00112 -0.00065 0.00210
O19 -0.00108 0.00018 0.00216
O20 0.00086 -0.00053 -0.00003
O21 0.00602 -0.00342 0.00627
O22 0.00127 -0.00694 0.00167
O23 0.00200 0.00000 -0.00052
O24 0.00201 0.01392 -0.00158
O25 0.00235 -0.00211 -0.00033
O26 -0.00196 0.00177 0.00050
O27 -0.00077 0.00098 -0.00067
Rb1 -0.00163 0.00089 -0.00024
Rb2 0.00207 0.00025 0.00066
Rb3 -0.00769 0.00014 0.00241
Ag1 -0.00232 0.00023 -0.00120
Ag2 -0.00094 0.00161 0.00038
Sb1 0.00253 -0.00060 0.00006
Sb2 -0.00164 -0.00307 -0.00820
Sb3 -0.06832 -0.01049 -0.04397
Sb4 -0.15006 0.04332 0.02554
Sb5 0.00150 -0.00067 0.00010
Sb6 0.00208 -0.00149 -0.00158
Sb7 0.00024 0.00380 -0.00330
Sb8 -0.00647 -0.00050 0.00150
Sb9 0.00637 0.00738 -0.00162
Tl1 0.00020 -0.00261 0.00268
Tl2 0.00089 -0.00339 0.00248

O10 moved by 0.00414 0.01442 0.00000; energy -122169.774845
Li1 -0.00067 0.00142 0.00010
Li2 0.00279 -0.00227 -0.00014
O1 0.00244 -0.00068 0.00080
O2 0.00050 -0.00051 -0.00072
O3 0.00102 0.00151 -0.00112
O4 -0.00104 0.00089 0.00193
O5 0.00077 -0.00126 0.00088
O6 -0.00008 0.00196 -0.00114
O7 -0.00285 0.00337 0.00812
O8 0.00069 0.00060 0.00543
O9 0.01477 0.03045 0.00626
O10 -0.03478 -0.11622 -0.05308
O11 0.00935 -0.01145 0.00261
O12 0.01084 0.00180 -0.00688
O13 -0.00569 0.00210 0.00470
O14 -0.00170 0.00006 -0.00095
O15 -0.00014 -0.00262 0.00015
O16 -0.00058 0.00101 0.00146
O17 -0.00078 0.00081 0.00039
O18 -0.00096 -0.00068 0.00183
O19 -0.00013 0.00030 -0.00009
O20 0.00082 0.00011 -0.00074
O21 -0.00363 -0.00144 -0.00795
O22 0.00334 0.00878 -0.00313
O23 0.00093 0.00373 0.00024
O24 -0.01274 0.02555 -0.00594
O25 0.00173 0.00279 -0.00112
O26 0.00105 0.00441 0.00020
O27 0.00004 0.00253 -0.00090
Rb1 0.00054 0.00752 -0.00493
Rb2 -0.00020 -0.00036 -0.00062
Rb3 0.00226 0.00220 -0.00060
Ag1 -0.00139 0.00002 -0.00063
Ag2 -0.00159 -0.00049 -0.00157
Sb1 -0.00130 0.00182 -0.00031
Sb2 0.00099 -0.00285 -0.00750
Sb3 0.02339 0.04271 0.04423
Sb4 0.00356 0.03122 0.00942
Sb5 0.00301 -0.00072 0.00105
Sb6 0.00085 -0.00212 -0.00022
Sb7 0.00049 -0.00215 0.00325
Sb8 -0.01413 -0.02396 0.00445
Sb9 -0.00617 -0.00579 0.00002
Tl1 0.00287 -0.00453 0.00211
Tl2 0.00148 0.00045 0.00066

O10 moved by -0.00414 -0.01442 0.00000; energy -122169.774836
Li1 -0.00131 -0.00165 -0.00068
Li2 -0.00159 0.00050 0.00097
O1 0.00161 -0.00216 0.00241
O2 -0.00066 0.00034 -0.00034
O3 0.00169 0.00062 0.00002
O4 -0.00052 -0.00050 -0.00178
O5 0.00011 0.00014 -0.00173
O6 -0.00168 -0.00210 -0.00166
O7 0.00221 -0.00331 -0.00753
O8 -0.00112 0.00011 -0.00331
O9 -0.01608 -0.03026 -0.00654
O10 0.03715 0.11558 0.05116
O11 -0.01254 0.01193 -0.00491
O12 -0.00954 -0.00018 0.00722
O13 0.00797 -0.00361 -0.00745
O14 0.00199 0.00068 0.00010
O15 0.00280 0.00097 -0.00099
O16 0.00136 -0.00016 -0.00029
O17 0.00053 -0.00177 -0.00022
O18 -0.00080 0.00179 -0.00084
O19 -0.00035 0.00030 0.00091
O20 -0.00006 -0.00064 0.00064
O21 0.00215 0.00049 0.01029
O22 -0.00402 -0.01020 0.00393
O23 -0.00216 -0.00181 0.00113
O24 0.01130 -0.02404 0.00493
O25 -0.00099 -0.00398 0.00009
O26 -0.00272 -0.00299 0.00050
O27 0.00025 -0.00175 -0.00142
Rb1 -0.00055 -0.00620 0.00505
Rb2 0.00046 -0.00012 0.00051
Rb3 -0.00292 -0.00107 -0.00040
Ag1 -0.00146 -0.00021 -0.00059
Ag2 0.00165 0.00192 0.00163
Sb1 -0.00152 -0.00110 0.00117
Sb2 0.00266 0.00079 0.00572
Sb3 -0.02303 -0.04019 -0.04029
Sb4 -0.00151 -0.03615 -0.00948
Sb5 -0.00933 0.00438 0.00423
Sb6 -0.00101 -0.00035 -0.00114
Sb7 0.00377 0.00377 -0.00441
Sb8 0.01983 0.02261 -0.00691
Sb9 0.00118 0.00542 0.00031
Tl1 -0.00147 0.00480 0.00189
Tl2 -0.00179 -0.00062 -0.00189

O10 moved by 0.00121 0.00430 0.01432; energy -122169.773948
Li1 0.00009 0.00127 -0.00341
Li2 0.00254 -0.00192 0.00134
O1 0.00085 -0.00230 0.00652
O2 -0.00099 -0.00025 0.00022
O3 0.00068 0.00019 0.00205
O4 -0.00176 0.00224 0.00641
O5 0.00112 -0.00023 0.00528
O6 -0.00048 0.00218 -0.00053
O7 -0.00477 0.01242 0.01745
O8 0.00195 0.00358 0.01129
O9 0.01219 0.02225 -0.00300
O10 -0.02712 -0.08487 -0.22715
O11 0.02784 -0.00768 -0.00395
O12 -0.01712 -0.01342 0.00247
O13 -0.01465 0.01079 0.01136
O14 -0.00418 0.00105 -0.00491
O15 -0.00224 -0.00294 0.00205
O16 -0.00167 0.00222 0.00464
O17 -0.00048 -0.00086 0.00238
O18 -0.00171 -0.00084 0.00500
O19 -0.00233 0.00069 0.00290
O20 -0.00179 -0.00060 0.00533
O21 -0.00205 -0.01647 0.02027
O22 0.00093 0.00146 -0.00383
O23 0.00138 0.00006 -0.00151
O24 -0.00427 0.01384 -0.01122
O25 0.00145 -0.00059 -0.00489
O26 0.00027 0.00154 -0.00427
O27 -0.00024 0.00301 -0.00193
Rb1 -0.00056 -0.00148 0.00494
Rb2 -0.00019 -0.00085 -0.00162
Rb3 -0.00246 0.00099 0.00364
Ag1 -0.00348 0.00039 -0.00488
Ag2 -0.00332 -0.00177 -0.00308
Sb1 -0.00004 0.00103 -0.00738
Sb2 0.00104 -0.00717 -0.01965
Sb3 0.04044 0.04735 0.13145
Sb4 -0.01044 0.02051 0.05487
Sb5 0.01037 -0.00468 0.00021
Sb6 0.00493 -0.00194 -0.00793
Sb7 0.01134 0.01067 -0.00253
Sb8 -0.01401 -0.01419 0.01134
Sb9 0.00189 0.00736 0.00173
Tl1 0.00281 -0.00474 0.00420
Tl2 -0.00180 0.00270 -0.00171

O10 moved by -0.00121 -0.00430 -0.01432; energy -122169.774019
Li1 -0.00209 -0.00153 0.00283
Li2 -0.00131 0.00014 -0.00053
O1 0.00318 -0.00055 -0.00328
O2 0.00082 0.00008 -0.00125
O3 0.00203 0.00194 -0.00313
O4 0.00016 -0.00182 -0.00624
O5 -0.00025 -0.00088 -0.00613
O6 -0.00125 -0.00226 -0.00231
O7 0.00394 -0.01205 -0.01656
O8 -0.00235 -0.00286 -0.00916
O9 -0.01367 -0.02253 0.00233
O10 0.02290 0.07955 0.21307
O11 -0.03049 0.00812 0.00142
O12 0.01827 0.01509 -0.00193
O13 0.01709 -0.01245 -0.01427
O14 0.00445 -0.00033 0.00407
O15 0.00490 0.00131 -0.00289
O16 0.00246 -0.00137 -0.00347
O17 0.00022 -0.00010 -0.00219
O18 -0.00006 0.00193 -0.00398
O19 0.00182 -0.00010 -0.00208
O20 0.00253 0.00005 -0.00538
O21 0.00054 0.01505 -0.01748
O22 -0.00147 -0.00275 0.00448
O23 -0.00262 0.00179 0.00276
O24 0.00242 -0.01162 0.01010
O25 -0.00071 -0.00059 0.00390
O26 -0.00195 -0.00005 0.00500
O27 0.00051 -0.00226 -0.00036
Rb1 0.00060 0.00273 -0.00459
Rb2 0.00046 0.00036 0.00152
Rb3 0.00193 0.00011 -0.00467
Ag1 0.00061 -0.00057 0.00363
Ag2 0.00339 0.00324 0.00314
Sb1 -0.00275 -0.00035 0.00820
Sb2 0.00257 0.00503 0.01775
Sb3 -0.03553 -0.03924 -0.11561
Sb4 0.01458 -0.02635 -0.05491
Sb5 -0.01673 0.00837 0.00503
Sb6 -0.00507 -0.00050 0.00653
Sb7 -0.00698 -0.00888 0.00148
Sb8 0.01961 0.01268 -0.01377
Sb9 -0.00680 -0.00769 -0.00146
Tl1 -0.00145 0.00497 -0.00015
Tl2 0.00148 -0.00284 0.00050

O11 moved by 0.01500 0.00000 0.00001; energy -122169.773800
Li1 -0.00023 -0.00010 -0.00012
Li2 0.00132 0.00014 -0.00029
O1 0.00160 -0.00105 0.00226
O2 0.00104 0.00001 -0.00161
O3 0.00283 0.00132 -0.00023
O4 0.00317 -0.00191 0.00094
O5 0.00212 -0.00112 -0.00009
O6 0.00006 -0.00051 -0.00186
O7 0.00697 -0.00459 -0.00313
O8 -0.00010 -0.00139 -0.00109
O9 -0.00268 -0.01359 0.00088
O10 0.03732 0.00094 0.02677
O11 -0.25656 0.02384 -0.02095
O12 -0.00597 0.00306 -0.00455
O13 -0.00294 0.00145 0.00143
O14 0.00101 -0.01038 -0.01704
O15 0.00149 -0.00005 -0.00129
O16 0.00041 0.00006 0.00124
O17 0.00216 -0.00253 -0.00176
O18 0.00068 0.00055 -0.00039
O19 0.00344 -0.00133 0.00041
O20 0.00253 -0.00018 -0.00268
O21 0.01398 0.01400 -0.01129
O22 0.00098 -0.00134 0.00005
O23 -0.00437 0.00284 -0.00037
O24 -0.00416 0.00785 0.00155
O25 -0.00170 0.00056 0.00098
O26 -0.00206 0.00740 -0.00092
O27 -0.00129 -0.00091 -0.00141
Rb1 -0.00072 0.00223 -0.00157
Rb2 0.00215 0.00112 0.00097
Rb3 -0.00573 0.00058 -0.00047
Ag1 0.00020 -0.00057 0.00110
Ag2 -0.00039 0.00047 -0.00035
Sb1 -0.00410 0.00020 -0.00024
Sb2 -0.00438 0.00216 0.00263
Sb3 0.13924 -0.03444 -0.01810
Sb4 0.07103 0.00793 0.03977
Sb5 0.00055 0.00370 0.00934
Sb6 -0.00370 0.00001 0.00069
Sb7 -0.00559 -0.00753 0.00134
Sb8 0.01097 -0.00192 -0.00266
Sb9 -0.00109 -0.00348 0.00262
Tl1 -0.00311 0.00250 0.00193
Tl2 0.00359 0.00402 -0.00247

O11 moved by -0.01500 0.00000 -0.00001; energy -122169.773785
Li1 -0.00175 -0.00015 -0.00048
Li2 -0.00010 -0.00192 0.00112
O1 0.00242 -0.00180 0.00098
O2 -0.00122 -0.00017 0.00053
O3 -0.00013 0.00080 -0.00086
O4 -0.00473 0.00232 -0.00079
O5 -0.00124 0.00001 -0.00074
O6 -0.00182 0.00038 -0.00097
O7 -0.00747 0.00459 0.00357
O8 -0.00036 0.00220 0.00340
O9 0.00108 0.01312 -0.00151
O10 -0.03637 -0.00066 -0.02763
O11 0.26553 -0.02847 0.01556
O12 0.00716 -0.00148 0.00522
O13 0.00518 -0.00293 -0.00405
O14 -0.00071 0.01103 0.01615
O15 0.00115 -0.00160 0.00046
O16 0.00037 0.00080 -0.00003
O17 -0.00241 0.00157 0.00196
O18 -0.00245 0.00056 0.00139
O19 -0.00393 0.00191 0.00045
O20 -0.00178 -0.00037 0.00264
O21 -0.01583 -0.01531 0.01396
O22 -0.00155 -0.00005 0.00063
O23 0.00311 -0.00099 0.00162
O24 0.00258 -0.00573 -0.00273
O25 0.00244 -0.00174 -0.00197
O26 0.00033 -0.00589 0.00163
O27 0.00157 0.00169 -0.00090
Rb1 0.00078 -0.00116 0.00201
Rb2 -0.00183 -0.00152 -0.00096
Rb3 0.00537 0.00050 -0.00060
Ag1 -0.00307 0.00039 -0.00236
Ag2 0.00044 0.00096 0.00038
Sb1 0.00131 0.00051 0.00110
Sb2 0.00808 -0.00427 -0.00442
Sb3 -0.15033 0.04232 0.02437
Sb4 -0.06802 -0.01358 -0.04066
Sb5 -0.00688 -0.00006 -0.00417
Sb6 0.00356 -0.00248 -0.00212
Sb7 0.00993 0.00934 -0.00244
Sb8 -0.00530 0.00053 0.00027
Sb9 -0.00377 0.00311 -0.00234
Tl1 0.00448 -0.00222 0.00209
Tl2 -0.00385 -0.00409 0.00123

O11 moved by 0.00414 0.01442 0.00000; energy -122169.774840
Li1 -0.00108 0.00013 -0.00025
Li2 0.00175 -0.00341 0.00050
O1 0.00225 -0.00096 0.00021
O2 0.00012 -0.00009 -0.00135
O3 0.00102 0.00153 -0.00117
O4 -0.00174 0.00414 0.00048
O5 -0.00065 -0.00009 0.00042
O6 -0.00091 0.00207 -0.00123
O7 -0.00171 -0.00028 -0.00057
O8 -0.00824 0.00327 0.00873
O9 -0.01462 0.02226 -0.00514
O10 0.01114 -0.01114 0.00327
O11 -0.04865 -0.11203 -0.05867
O12 -0.00159 -0.00068 -0.00915
O13 0.00187 -0.00027 0.00309
O14 -0.00264 0.00372 0.00874
O15 0.00113 -0.00187 0.00074
O16 0.00037 -0.00031 0.00194
O17 -0.00075 0.00029 0.00169
O18 -0.00223 -0.00110 0.00127
O19 0.00079 -0.00042 0.00043
O20 0.00107 0.00014 -0.00076
O21 0.00959 0.00257 -0.00660
O22 0.00214 0.00224 0.00035
O23 0.00098 0.00439 0.00091
O24 0.01406 0.02704 0.00426
O25 0.00153 0.00245 -0.00099
O26 0.00145 0.01086 -0.00342
O27 0.00101 0.00267 -0.00128
Rb1 0.00057 0.00082 0.00077
Rb2 0.00165 0.00255 0.00216
Rb3 -0.00123 0.00200 0.00043
Ag1 -0.00127 0.00150 -0.00071
Ag2 -0.00033 0.00065 -0.00037
Sb1 -0.00020 -0.00093 0.00149
Sb2 0.00859 -0.00380 -0.00305
Sb3 0.01216 0.03021 0.00867
Sb4 0.02641 0.04101 0.04062
Sb5 -0.00371 -0.00027 -0.00433
Sb6 -0.00018 0.00078 -0.00169
Sb7 -0.00169 -0.00448 -0.00098
Sb8 -0.01135 -0.02301 0.00367
Sb9 -0.00438 -0.00342 0.00598
Tl1 0.00470 -0.00271 0.00183
Tl2 0.00277 0.00200 -0.00094

O11 moved by -0.00414 -0.01442 0.00000; energy -122169.774840
Li1 -0.00089 -0.00037 -0.00034
Li2 -0.00057 0.00164 0.00034
O1 0.00179 -0.00189 0.00302
O2 -0.00026 -0.00009 0.00029
O3 0.00171 0.00060 0.00009
O4 0.00022 -0.00377 -0.00032
O5 0.00154 -0.00103 -0.00124
O6 -0.00084 -0.00220 -0.00159
O7 0.00124 0.00022 0.00099
O8 0.00775 -0.00251 -0.00645
O9 0.01259 -0.02259 0.00448
O10 -0.00879 0.01167 -0.00286
O11 0.04537 0.11347 0.05863
O12 0.00278 0.00233 0.00959
O13 0.00033 -0.00118 -0.00569
O14 0.00308 -0.00310 -0.00974
O15 0.00153 0.00022 -0.00158
O16 0.00042 0.00117 -0.00074
O17 0.00052 -0.00127 -0.00152
O18 0.00047 0.00221 -0.00028
O19 -0.00127 0.00101 0.00039
O20 -0.00030 -0.00068 0.00068
O21 -0.01121 -0.00352 0.00905
O22 -0.00276 -0.00356 0.00037
O23 -0.00226 -0.00248 0.00042
O24 -0.01626 -0.02585 -0.00568
O25 -0.00085 -0.00365 -0.00006
O26 -0.00307 -0.00935 0.00405
O27 -0.00071 -0.00189 -0.00106
Rb1 -0.00050 0.00030 -0.00036
Rb2 -0.00121 -0.00288 -0.00202
Rb3 0.00057 -0.00091 -0.00143
Ag1 -0.00157 -0.00169 -0.00052
Ag2 0.00038 0.00076 0.00039
Sb1 -0.00264 0.00166 -0.00066
Sb2 -0.00496 0.00175 0.00130
Sb3 -0.01119 -0.02809 -0.00694
Sb4 -0.02389 -0.04667 -0.04307
Sb5 -0.00260 0.00392 0.00962
Sb6 0.00000 -0.00324 0.00030
Sb7 0.00596 0.00612 -0.00013
Sb8 0.01728 0.02167 -0.00619
Sb9 -0.00059 0.00307 -0.00561
Tl1 -0.00332 0.00300 0.00218
Tl2 -0.00305 -0.00235 -0.00011

O11 moved by 0.00121 0.00430 0.01432; energy -122169.774035
Li1 -0.00129 -0.00105 -0.00470
Li2 0.00196 -0.00391 0.00185
O1 -0.00060 -0.00239 0.00805
O2 -0.00265 0.00022 0.00223
O3 0.00073 0.00069 0.00191
O4 0.00161 -0.00053 0.00500
O5 -0.00117 0.00081 0.00440
O6 -0.00153 0.00292 -0.00333
O7 -0.00358 -0.00007 -0.00426
O8 -0.01709 0.01047 0.01584
O9 -0.00379 0.00858 -0.00909
O10 0.03108 -0.00723 -0.00259
O11 -0.02967 -0.08407 -0.20836
O12 -0.00225 -0.01332 0.01990
O13 0.00333 0.00282 0.00926
O14 -0.00478 0.01320 0.01826
O15 -0.00091 -0.00238 0.00431
O16 0.00024 0.00078 0.00517
O17 -0.00215 0.00196 0.00558
O18 -0.00366 -0.00219 0.00331
O19 -0.00129 0.00029 0.00102
O20 -0.00070 -0.00041 0.00400
O21 -0.01581 -0.01377 0.00381
O22 0.00130 0.00033 -0.00437
O23 -0.00123 0.00081 -0.00457
O24 0.01174 0.02217 -0.00402
O25 0.00247 -0.00161 -0.00188
O26 -0.00075 0.00220 -0.00458
O27 0.00113 0.00338 0.00013
Rb1 -0.00135 0.00233 -0.00107
Rb2 0.00195 0.00366 0.00478
Rb3 -0.00025 0.00115 0.00323
Ag1 -0.00232 0.00236 -0.00429
Ag2 -0.00138 0.00095 -0.00196
Sb1 0.00434 -0.00102 -0.00874
Sb2 0.01365 -0.00584 -0.00394
Sb3 -0.01181 0.02553 0.05618
Sb4 0.03452 0.03170 0.10184
Sb5 -0.00264 -0.00462 -0.01666
Sb6 0.00190 -0.00070 -0.00795
Sb7 0.00581 0.00543 0.00089
Sb8 -0.01224 -0.01316 0.01173
Sb9 0.00760 0.01176 -0.00161
Tl1 0.00226 -0.00144 0.00364
Tl2 -0.00075 0.00320 0.00164

O11 moved by -0.00121 -0.00430 -0.01432; energy -122169.773995
Li1 -0.00068 0.00082 0.00415
Li2 -0.00076 0.00218 -0.00104
O1 0.00467 -0.00043 -0.00492
O2 0.00253 -0.00039 -0.00330
O3 0.00200 0.00145 -0.00302
O4 -0.00314 0.00095 -0.00486
O5 0.00204 -0.00192 -0.00522
O6 -0.00021 -0.00302 0.00047
O7 0.00311 0.00003 0.00467
O8 0.01643 -0.00955 -0.01338
O9 0.00219 -0.00951 0.00853
O10 -0.02928 0.00778 0.00319
O11 0.03249 0.08980 0.21911
O12 0.00352 0.01545 -0.01996
O13 -0.00116 -0.00427 -0.01187
O14 0.00541 -0.01292 -0.01955
O15 0.00358 0.00074 -0.00519
O16 0.00054 0.00006 -0.00399
O17 0.00195 -0.00296 -0.00544
O18 0.00189 0.00328 -0.00233
O19 0.00082 0.00029 -0.00022
O20 0.00148 -0.00013 -0.00412
O21 0.01435 0.01281 -0.00159
O22 -0.00190 -0.00172 0.00506
O23 -0.00007 0.00108 0.00588
O24 -0.01373 -0.02058 0.00296
O25 -0.00179 0.00046 0.00093
O26 -0.00097 -0.00081 0.00536
O27 -0.00087 -0.00266 -0.00244
Rb1 0.00143 -0.00123 0.00148
Rb2 -0.00140 -0.00385 -0.00458
Rb3 -0.00042 -0.00007 -0.00425
Ag1 -0.00051 -0.00253 0.00308
Ag2 0.00143 0.00047 0.00198
Sb1 -0.00720 0.00171 0.00965
Sb2 -0.00996 0.00375 0.00223
Sb3 0.01078 -0.02276 -0.05447
Sb4 -0.03633 -0.04262 -0.11484
Sb5 -0.00364 0.00836 0.02210
Sb6 -0.00210 -0.00172 0.00661
Sb7 -0.00160 -0.00382 -0.00197
Sb8 0.01821 0.01195 -0.01427
Sb9 -0.01269 -0.01232 0.00186
Tl1 -0.00096 0.00175 0.00037
Tl2 0.00047 -0.00339 -0.00286

O12 moved by 0.01500 0.00000 0.00001; energy -122169.774470
Li1 0.00865 0.00218 -0.00034
Li2 -0.00008 -0.00238 0.00046
O1 0.00463 0.00538 -0.01274
O2 0.02543 0.00311 -0.01276
O3 0.00534 0.00417 -0.00199
O4 0.00071 -0.00072 -0.00131
O5 0.00408 -0.00243 -0.00184
O6 -0.00070 -0.00044 -0.00188
O7 0.00101 -0.00205 -0.00225
O8 -0.00009 0.00002 0.00030
O9 -0.00247 -0.00623 -0.00307
O10 0.01501 0.00666 -0.02133
O11 -0.00804 -0.00005 -0.00353
O12 -0.17197 -0.12715 0.03510
O13 -0.00360 0.02536 0.01040
O14 -0.00428 -0.00515 0.00081
O15 0.00054 -0.01007 -0.00641
O16 -0.00051 0.00076 0.00067
O17 0.00102 -0.00219 0.00040
O18 -0.00039 0.00046 0.00015
O19 0.00046 0.00031 -0.00007
O20 0.00055 -0.00060 0.00021
O21 -0.00089 0.00184 -0.00175
O22 0.00030 -0.00023 0.00041
O23 -0.00194 0.00213 0.00127
O24 -0.00089 0.00795 -0.00285
O25 -0.00505 0.00103 0.00095
O26 -0.00139 0.01335 0.00887
O27 0.00384 0.00978 -0.00350
Rb1 0.00861 -0.00274 -0.00134
Rb2 0.00046 0.00028 -0.00039
Rb3 -0.00377 0.00199 -0.00298
Ag1 -0.00040 -0.00217 0.00050
Ag2 -0.00211 -0.00050 -0.00005
Sb1 -0.00950 0.00545 0.01685
Sb2 0.00031 0.00040 0.00158
Sb3 0.00396 0.00585 0.01511
Sb4 0.03416 0.01001 -0.00436
Sb5 0.00810 0.00141 0.00230
Sb6 -0.00212 -0.00220 -0.00036
Sb7 0.00135 -0.00072 0.00029
Sb8 0.01202 -0.00527 -0.00467
Sb9 0.07993 0.06348 -0.00733
Tl1 -0.00073 0.00118 0.00198
Tl2 0.00042 -0.00120 0.00050

O12 moved by -0.01500 0.00000 -0.00001; energy -122169.774468
Li1 -0.01059 -0.00235 -0.00015
Li2 0.00127 0.00058 0.00037
O1 -0.00061 -0.00814 0.01561
O2 -0.02473 -0.00324 0.01142
O3 -0.00260 -0.00199 0.00085
O4 -0.00227 0.00109 0.00145
O5 -0.00317 0.00127 0.00096
O6 -0.00105 0.00031 -0.00095
O7 -0.00155 0.00206 0.00272
O8 -0.00034 0.00072 0.00186
O9 0.00079 0.00558 0.00252
O10 -0.01317 -0.00645 0.02206
O11 0.00509 0.00073 0.00114
O12 0.16992 0.12251 -0.03354
O13 0.00600 -0.02696 -0.01317
O14 0.00456 0.00595 -0.00165
O15 0.00204 0.00832 0.00553
O16 0.00130 0.00010 0.00050
O17 -0.00128 0.00127 -0.00021
O18 -0.00138 0.00065 0.00084
O19 -0.00094 0.00029 0.00088
O20 0.00021 0.00006 -0.00030
O21 -0.00061 -0.00284 0.00410
O22 -0.00088 -0.00113 0.00028
O23 0.00067 -0.00024 0.00004
O24 -0.00087 -0.00592 0.00164
O25 0.00566 -0.00218 -0.00191
O26 -0.00032 -0.01172 -0.00793
O27 -0.00356 -0.00899 0.00119
Rb1 -0.00939 0.00422 0.00166
Rb2 -0.00020 -0.00077 0.00028
Rb3 0.00313 -0.00086 0.00194
Ag1 -0.00244 0.00197 -0.00172
Ag2 0.00215 0.00192 0.00007
Sb1 0.00673 -0.00464 -0.01578
Sb2 0.00334 -0.00246 -0.00333
Sb3 -0.00392 -0.00344 -0.01340
Sb4 -0.03132 -0.01566 0.00444
Sb5 -0.01440 0.00212 0.00283
Sb6 0.00194 -0.00031 -0.00101
Sb7 0.00295 0.00244 -0.00138
Sb8 -0.00618 0.00390 0.00222
Sb9 -0.08137 -0.05791 0.00668
Tl1 0.00209 -0.00090 0.00203
Tl2 -0.00072 0.00105 -0.00171

O12 moved by 0.00414 0.01442 0.00000; energy -122169.773009
Li1 0.00376 0.01391 0.00304
Li2 -0.00207 -0.00627 0.00200
O1 0.01995 0.00206 -0.02627
O2 0.01421 -0.00581 -0.00734
O3 0.00569 0.00479 -0.00287
O4 0.00024 -0.00193 -0.00056
O5 0.00324 -0.00366 -0.00133
O6 -0.00141 -0.00128 -0.00112
O7 0.00023 -0.00252 -0.00237
O8 0.00088 -0.00092 0.00041
O9 -0.00676 -0.00682 0.00569
O10 0.01581 -0.00008 -0.02034
O11 -0.00109 -0.00185 -0.01582
O12 -0.17024 -0.33279 0.07920
O13 0.00891 0.04539 0.02013
O14 -0.00763 0.01919 0.00105
O15 -0.00796 -0.00732 0.00693
O16 -0.00137 0.00296 0.00160
O17 -0.00264 0.00224 0.00174
O18 -0.00069 0.00110 0.00020
O19 -0.00022 0.00121 -0.00041
O20 -0.00010 0.00032 -0.00187
O21 0.00084 0.00408 -0.00308
O22 -0.00013 0.00159 0.00291
O23 -0.00137 0.00304 0.00181
O24 0.00509 0.01815 -0.00581
O25 -0.00397 0.03562 0.00836
O26 0.00456 0.01497 0.01388
O27 0.00881 0.01794 -0.00425
Rb1 -0.00074 0.00430 -0.00091
Rb2 0.00058 0.00103 -0.00095
Rb3 -0.00048 0.00229 -0.00092
Ag1 -0.00049 -0.00417 0.00153
Ag2 -0.00311 -0.00459 0.00250
Sb1 -0.00937 0.01802 0.01038
Sb2 0.00040 0.00135 0.00041
Sb3 -0.00124 0.01431 0.01422
Sb4 0.03037 0.08943 -0.03900
Sb5 0.01205 -0.01613 -0.01112
Sb6 -0.00028 -0.00641 0.00026
Sb7 0.00097 -0.00217 0.00058
Sb8 0.00774 -0.01340 -0.02048
Sb9 0.07704 0.10167 -0.01568
Tl1 0.00141 0.00009 0.00149
Tl2 0.00056 -0.00288 0.00219

O12 moved by -0.00414 -0.01442 0.00000; energy -122169.772985
Li1 -0.00572 -0.01411 -0.00377
Li2 0.00325 0.00450 -0.00117
O1 -0.01570 -0.00507 0.02889
O2 -0.01429 0.00541 0.00630
O3 -0.00295 -0.00266 0.00180
O4 -0.00178 0.00230 0.00071
O5 -0.00235 0.00256 0.00051
O6 -0.00034 0.00115 -0.00169
O7 -0.00078 0.00253 0.00285
O8 -0.00132 0.00167 0.00177
O9 0.00506 0.00610 -0.00627
O10 -0.01387 0.00061 0.02091
O11 -0.00183 0.00262 0.01353
O12 0.16459 0.33526 -0.08342
O13 -0.00714 -0.04810 -0.02362
O14 0.00826 -0.01873 -0.00189
O15 0.01057 0.00579 -0.00771
O16 0.00220 -0.00211 -0.00044
O17 0.00241 -0.00322 -0.00157
O18 -0.00108 0.00002 0.00079
O19 -0.00027 -0.00062 0.00124
O20 0.00086 -0.00087 0.00181
O21 -0.00234 -0.00508 0.00542
O22 -0.00048 -0.00293 -0.00215
O23 0.00009 -0.00115 -0.00048
O24 -0.00680 -0.01609 0.00463
O25 0.00438 -0.03569 -0.00920
O26 -0.00607 -0.01337 -0.01277
O27 -0.00855 -0.01728 0.00197
Rb1 0.00090 -0.00325 0.00133
Rb2 -0.00032 -0.00152 0.00083
Rb3 -0.00013 -0.00121 -0.00007
Ag1 -0.00235 0.00399 -0.00274
Ag2 0.00324 0.00596 -0.00241
Sb1 0.00655 -0.01723 -0.00965
Sb2 0.00326 -0.00345 -0.00221
Sb3 0.00131 -0.01190 -0.01246
Sb4 -0.03090 -0.10629 0.04632
Sb5 -0.01852 0.01972 0.01646
Sb6 0.00010 0.00397 -0.00166
Sb7 0.00334 0.00388 -0.00173
Sb8 -0.00189 0.01207 0.01782
Sb9 -0.07166 -0.09109 0.01409
Tl1 -0.00005 0.00021 0.00252
Tl2 -0.00088 0.00273 -0.00342

O12 moved by 0.00121 0.00430 0.01432; energy -122169.774853
Li1 -0.00042 0.00650 0.02189
Li2 -0.00048 -0.00219 0.00193
O1 -0.01204 -0.01252 0.01650
O2 -0.00044 -0.00119 -0.00801
O3 -0.00023 0.00019 0.00011
O4 -0.00171 0.00048 0.00354
O5 0.00044 -0.00051 0.00087
O6 -0.00144 0.00005 0.00045
O7 -0.00120 0.00049 0.00211
O8 -0.00129 0.00136 0.00467
O9 -0.00627 0.00528 0.00544
O10 -0.00462 -0.00403 -0.00171
O11 -0.00607 -0.00843 0.01744
O12 -0.01583 -0.02643 -0.11578
O13 0.00716 0.02409 0.00109
O14 -0.00058 -0.00149 -0.00740
O15 -0.00773 0.00701 0.00669
O16 -0.00049 0.00178 0.00241
O17 -0.00080 -0.00021 -0.00045
O18 -0.00154 0.00032 0.00164
O19 -0.00044 0.00045 0.00242
O20 0.00077 -0.00082 0.00271
O21 -0.00256 -0.00244 0.00349
O22 -0.00058 -0.00001 0.00090
O23 -0.00126 0.00227 0.00323
O24 -0.00090 0.00148 -0.00163
O25 0.00006 0.00443 -0.00848
O26 0.00575 0.01447 0.00427
O27 0.00088 0.00336 -0.00433
Rb1 0.00185 0.00011 0.00239
Rb2 -0.00072 -0.00058 -0.00294
Rb3 -0.00168 0.00138 -0.00034
Ag1 -0.00255 0.00185 -0.00255
Ag2 -0.00127 -0.00080 0.00074
Sb1 0.00955 0.00092 -0.00061
Sb2 0.00433 -0.00214 -0.00587
Sb3 0.01056 0.00062 -0.00806
Sb4 0.00160 -0.01755 0.04007
Sb5 0.00208 -0.00789 0.00711
Sb6 0.00110 -0.00083 -0.00310
Sb7 0.00411 0.00031 -0.00522
Sb8 0.00670 -0.01101 -0.00224
Sb9 0.01731 0.02069 0.02663
Tl1 0.00211 -0.00074 0.00148
Tl2 -0.00125 0.00195 -0.00354

O12 moved by -0.00121 -0.00430 -0.01432; energy -122169.774813
Li1 -0.00172 -0.00771 -0.02584
Li2 0.00167 0.00041 -0.00108
O1 0.01628 0.00981 -0.01364
O2 0.00022 0.00097 0.00702
O3 0.00296 0.00195 -0.00118
O4 0.00017 -0.00010 -0.00340
O5 0.00044 -0.00060 -0.00169
O6 -0.00032 -0.00017 -0.00327
O7 0.00065 -0.00050 -0.00167
O8 0.00084 -0.00061 -0.00248
O9 0.00446 -0.00581 -0.00586
O10 0.00677 0.00440 0.00195
O11 0.00304 0.00884 -0.01925
O12 0.01767 0.02977 0.12090
O13 -0.00507 -0.02594 -0.00390
O14 0.00094 0.00225 0.00653
O15 0.01055 -0.00881 -0.00766
O16 0.00129 -0.00093 -0.00122
O17 0.00056 -0.00076 0.00064
O18 -0.00023 0.00079 -0.00064
O19 -0.00005 0.00014 -0.00160
O20 -0.00002 0.00029 -0.00279
O21 0.00102 0.00143 -0.00116
O22 0.00000 -0.00134 -0.00021
O23 -0.00001 -0.00038 -0.00194
O24 -0.00088 0.00051 0.00043
O25 0.00061 -0.00560 0.00748
O26 -0.00725 -0.01277 -0.00342
O27 -0.00061 -0.00262 0.00202
Rb1 -0.00173 0.00097 -0.00195
Rb2 0.00097 0.00008 0.00283
Rb3 0.00104 -0.00028 -0.00065
Ag1 -0.00030 -0.00204 0.00132
Ag2 0.00132 0.00222 -0.00072
Sb1 -0.01243 -0.00024 0.00136
Sb2 -0.00066 0.00007 0.00409
Sb3 -0.01029 0.00182 0.00981
Sb4 0.00107 0.01226 -0.04084
Sb5 -0.00840 0.01157 -0.00193
Sb6 -0.00125 -0.00164 0.00169
Sb7 0.00020 0.00140 0.00413
Sb8 -0.00090 0.00959 -0.00017
Sb9 -0.02285 -0.02164 -0.02688
Tl1 -0.00073 0.00102 0.00254
Tl2 0.00094 -0.00207 0.00230

O13 moved by 0.01500 0.00000 0.00001; energy -122169.774224
Li1 0.00876 -0.00210 0.00002
Li2 0.00315 0.00155 -0.00237
O1 -0.00014 0.00181 0.00152
O2 0.00137 -0.00010 0.00019
O3 0.00186 -0.00193 -0.00052
O4 0.00460 -0.00023 -0.00287
O5 0.01247 -0.00888 0.00526
O6 0.00014 -0.00039 -0.00042
O7 0.00165 -0.00225 -0.00118
O8 -0.00043 0.00054 0.00236
O9 -0.00097 -0.00111 -0.00098
O10 0.00101 -0.00688 -0.01432
O11 -0.00558 0.00228 0.00099
O12 -0.00436 0.01039 0.00408
O13 -0.20603 0.01994 -0.03682
O14 0.02600 -0.00335 0.03177
O15 0.03216 0.01859 -0.01274
O16 0.00362 -0.00347 -0.00313
O17 0.00677 -0.00631 -0.00204
O18 0.00345 0.00236 0.00102
O19 0.00137 -0.00052 -0.00006
O20 0.00155 -0.00051 -0.00006
O21 -0.00069 0.00061 -0.00004
O22 0.00077 -0.00102 -0.00085
O23 -0.00088 0.00123 0.00000
O24 -0.00736 0.00411 -0.00573
O25 -0.00424 0.01122 -0.00650
O26 -0.00447 0.00202 0.00127
O27 -0.00662 -0.01247 0.00158
Rb1 -0.00188 0.00364 0.00006
Rb2 0.00066 -0.00043 0.00096
Rb3 -0.00332 -0.00016 -0.00150
Ag1 -0.00022 -0.00103 -0.00089
Ag2 0.00291 0.00050 0.00139
Sb1 -0.01794 -0.00894 0.00443
Sb2 -0.00187 0.00009 -0.00512
Sb3 0.00420 0.00305 0.00702
Sb4 0.05979 -0.00055 0.02730
Sb5 0.08409 -0.02048 0.00406
Sb6 -0.00835 0.00178 0.00260
Sb7 0.00057 0.00078 0.00013
Sb8 0.00350 -0.00299 0.00375
Sb9 0.00885 -0.00140 -0.00424
Tl1 -0.00132 0.00136 0.00103
Tl2 0.00137 -0.00036 -0.00040

O13 moved by -0.01500 0.00000 -0.00001; energy -122169.774230
Li1 -0.01065 0.00196 -0.00073
Li2 -0.00191 -0.00330 0.00321
O1 0.00414 -0.00461 0.00172
O2 -0.00155 -0.00002 -0.00119
O3 0.00086 0.00408 -0.00057
O4 -0.00614 0.00062 0.00292
O5 -0.01163 0.00784 -0.00618
O6 -0.00188 0.00028 -0.00242
O7 -0.00218 0.00223 0.00163
O8 -0.00002 0.00021 -0.00019
O9 -0.00072 0.00047 0.00041
O10 0.00117 0.00727 0.01465
O11 0.00253 -0.00166 -0.00324
O12 0.00523 -0.00906 -0.00370
O13 0.20033 -0.01629 0.03570
O14 -0.02488 0.00391 -0.03150
O15 -0.02872 -0.01973 0.01145
O16 -0.00277 0.00423 0.00419
O17 -0.00692 0.00536 0.00224
O18 -0.00524 -0.00127 -0.00003
O19 -0.00185 0.00111 0.00087
O20 -0.00079 -0.00004 -0.00002
O21 -0.00084 -0.00162 0.00237
O22 -0.00133 -0.00035 0.00154
O23 -0.00038 0.00065 0.00126
O24 0.00560 -0.00211 0.00444
O25 0.00500 -0.01253 0.00556
O26 0.00277 -0.00058 -0.00056
O27 0.00679 0.01315 -0.00384
Rb1 0.00193 -0.00256 0.00036
Rb2 -0.00040 -0.00008 -0.00106
Rb3 0.00268 0.00124 0.00048
Ag1 -0.00263 0.00086 -0.00032
Ag2 -0.00397 0.00052 -0.00152
Sb1 0.01507 0.00952 -0.00360
Sb2 0.00551 -0.00215 0.00341
Sb3 -0.00398 -0.00062 -0.00521
Sb4 -0.05732 -0.00492 -0.02721
Sb5 -0.08228 0.01950 -0.00056
Sb6 0.00813 -0.00423 -0.00401
Sb7 0.00370 0.00095 -0.00122
Sb8 0.00218 0.00157 -0.00621
Sb9 -0.01371 0.00105 0.00447
Tl1 0.00267 -0.00107 0.00298
Tl2 -0.00166 0.00023 -0.00082

O13 moved by 0.00414 0.01442 0.00000; energy -122169.774782
Li1 -0.00056 0.00015 0.00623
Li2 0.00212 0.00008 0.00292
O1 0.00452 0.00352 -0.00018
O2 0.00244 0.00369 -0.00078
O3 0.00169 0.00291 -0.00073
O4 0.00044 0.00061 -0.00155
O5 0.00209 -0.00374 -0.00004
O6 -0.00056 0.00042 -0.00148
O7 -0.00020 0.00056 0.00170
O8 -0.00007 -0.00016 0.00255
O9 -0.00025 0.00208 -0.00033
O10 -0.00033 0.00148 0.00703
O11 -0.00052 0.00068 0.00289
O12 0.02471 0.04363 0.01269
O13 -0.03778 -0.12324 -0.04510
O14 0.00379 -0.01216 0.00187
O15 0.01930 0.00198 -0.00759
O16 -0.00588 0.00226 0.00406
O17 -0.00344 -0.00067 -0.00077
O18 -0.00021 -0.00048 0.00157
O19 -0.00122 0.00119 0.00134
O20 0.00007 0.00078 -0.00004
O21 -0.00090 -0.00171 0.00258
O22 0.00001 -0.00077 0.00000
O23 -0.00033 0.00127 0.00009
O24 -0.00236 0.00021 -0.00888
O25 -0.00023 0.01198 -0.00613
O26 0.00050 0.00487 0.00049
O27 -0.00737 0.02556 -0.00869
Rb1 0.00251 -0.00247 0.00037
Rb2 0.00012 0.00024 -0.00029
Rb3 -0.00071 0.00070 -0.00107
Ag1 -0.00268 -0.00109 -0.00185
Ag2 0.00559 0.00455 0.00296
Sb1 -0.00705 -0.00580 0.00180
Sb2 0.00101 0.00112 -0.00187
Sb3 -0.00062 -0.00110 -0.00572
Sb4 0.01410 0.03634 0.02467
Sb5 0.00043 0.03780 0.00828
Sb6 0.00414 -0.00484 -0.00072
Sb7 0.00288 0.00039 -0.00042
Sb8 0.00132 -0.00371 0.00286
Sb9 -0.02142 -0.02853 0.00402
Tl1 0.00077 -0.00030 0.00214
Tl2 0.00008 -0.00028 -0.00089

O13 moved by -0.00414 -0.01442 0.00000; energy -122169.774802
Li1 -0.00106 0.00045 -0.00711
Li2 -0.00094 -0.00190 -0.00209
O1 -0.00042 -0.00636 0.00333
O2 -0.00254 -0.00392 -0.00030
O3 0.00104 -0.00076 -0.00038
O4 -0.00200 -0.00023 0.00170
O5 -0.00121 0.00260 -0.00079
O6 -0.00120 -0.00055 -0.00135
O7 -0.00036 -0.00055 -0.00125
O8 -0.00038 0.00091 -0.00038
O9 -0.00146 -0.00272 -0.00021
O10 0.00246 -0.00110 -0.00665
O11 -0.00249 -0.00010 -0.00515
O12 -0.02294 -0.04078 -0.01184
O13 0.03974 0.12033 0.04151
O14 -0.00373 0.01277 -0.00296
O15 -0.01656 -0.00373 0.00666
O16 0.00675 -0.00144 -0.00295
O17 0.00316 -0.00022 0.00098
O18 -0.00158 0.00160 -0.00059
O19 0.00073 -0.00059 -0.00053
O20 0.00068 -0.00132 -0.00005
O21 -0.00063 0.00070 -0.00025
O22 -0.00059 -0.00058 0.00069
O23 -0.00094 0.00061 0.00119
O24 0.00064 0.00181 0.00773
O25 0.00088 -0.01315 0.00523
O26 -0.00216 -0.00336 0.00032
O27 0.00800 -0.02529 0.00654
Rb1 -0.00241 0.00354 0.00006
Rb2 0.00013 -0.00074 0.00017
Rb3 0.00009 0.00041 0.00007
Ag1 -0.00015 0.00092 0.00065
Ag2 -0.00600 -0.00324 -0.00304
Sb1 0.00423 0.00663 -0.00091
Sb2 0.00267 -0.00321 0.00010
Sb3 0.00082 0.00351 0.00744
Sb4 -0.01152 -0.04157 -0.02337
Sb5 -0.00685 -0.03409 -0.00332
Sb6 -0.00430 0.00236 -0.00069
Sb7 0.00143 0.00134 -0.00067
Sb8 0.00443 0.00224 -0.00541
Sb9 0.01633 0.02808 -0.00370
Tl1 0.00061 0.00057 0.00188
Tl2 -0.00040 0.00015 -0.00033

O13 moved by 0.00121 0.00430 0.01432; energy -122169.774138
Li1 -0.00034 0.00733 0.00817
Li2 -0.00043 0.00327 0.00230
O1 0.00403 -0.00184 -0.00271
O2 0.00240 -0.00082 -0.00577
O3 0.00157 0.00307 -0.00115
O4 -0.00135 -0.00013 0.00451
O5 0.00248 -0.00343 0.00065
O6 -0.00134 -0.00105 0.00123
O7 -0.00025 0.00150 0.00582
O8 0.00081 0.00114 0.00763
O9 -0.00049 0.00190 0.00072
O10 -0.00094 0.00716 0.01340
O11 0.00143 0.00403 0.00935
O12 0.01914 0.03221 -0.00021
O13 -0.04646 -0.07261 -0.20072
O14 0.02964 -0.01060 0.00405
O15 -0.01694 -0.01361 -0.00217
O16 -0.01464 0.01011 0.00847
O17 -0.00380 -0.00012 -0.00466
O18 -0.00056 0.00035 0.00283
O19 -0.00250 0.00267 0.00448
O20 -0.00017 0.00046 0.00146
O21 -0.00131 -0.00155 0.00548
O22 -0.00274 -0.00053 0.00295
O23 -0.00199 0.00030 0.00546
O24 -0.00395 -0.01322 0.01304
O25 -0.00083 0.00463 -0.00620
O26 0.00079 0.00038 -0.00113
O27 -0.00037 0.00952 -0.01215
Rb1 0.00187 -0.00095 0.00260
Rb2 0.00019 0.00038 -0.00362
Rb3 -0.00080 -0.00003 -0.00146
Ag1 -0.00429 -0.00244 -0.00299
Ag2 0.00064 0.00088 0.00442
Sb1 -0.00024 0.00857 0.00173
Sb2 0.00131 0.00028 -0.00955
Sb3 -0.00154 -0.00545 -0.01715
Sb4 0.02431 0.03158 0.11275
Sb5 0.01029 0.01181 0.05250
Sb6 0.01006 -0.00902 -0.00036
Sb7 0.00662 -0.00053 -0.00678
Sb8 0.01235 0.00918 -0.00195
Sb9 -0.01988 -0.01552 0.00958
Tl1 0.00071 0.00058 0.00037
Tl2 -0.00249 0.00016 -0.00523

O13 moved by -0.00121 -0.00430 -0.01432; energy -122169.774253
Li1 -0.00164 -0.00745 -0.00881
Li2 0.00162 -0.00503 -0.00141
O1 0.00006 -0.00103 0.00589
O2 -0.00253 0.00067 0.00468
O3 0.00113 -0.00097 0.00008
O4 -0.00023 0.00051 -0.00427
O5 -0.00159 0.00229 -0.00144
O6 -0.00043 0.00091 -0.00404
O7 -0.00033 -0.00146 -0.00531
O8 -0.00127 -0.00038 -0.00546
O9 -0.00118 -0.00248 -0.00129
O10 0.00296 -0.00658 -0.01274
O11 -0.00439 -0.00342 -0.01156
O12 -0.01760 -0.02990 0.00051
O13 0.04522 0.06628 0.18440
O14 -0.02867 0.01096 -0.00508
O15 0.01931 0.01179 0.00150
O16 0.01563 -0.00937 -0.00740
O17 0.00349 -0.00080 0.00485
O18 -0.00121 0.00079 -0.00183
O19 0.00201 -0.00208 -0.00365
O20 0.00091 -0.00100 -0.00153
O21 -0.00022 0.00051 -0.00310
O22 0.00213 -0.00083 -0.00225
O23 0.00070 0.00157 -0.00413
O24 0.00213 0.01477 -0.01386
O25 0.00154 -0.00570 0.00512
O26 -0.00246 0.00105 0.00180
O27 0.00066 -0.00842 0.00978
Rb1 -0.00177 0.00202 -0.00214
Rb2 0.00005 -0.00088 0.00351
Rb3 0.00019 0.00113 0.00046
Ag1 0.00147 0.00232 0.00179
Ag2 -0.00068 0.00048 -0.00433
Sb1 -0.00248 -0.00766 -0.00090
Sb2 0.00243 -0.00242 0.00770
Sb3 0.00169 0.00777 0.01870
Sb4 -0.01897 -0.03225 -0.09953
Sb5 -0.01620 -0.00837 -0.04720
Sb6 -0.01021 0.00655 -0.00109
Sb7 -0.00227 0.00226 0.00564
Sb8 -0.00648 -0.01044 -0.00046
Sb9 0.01465 0.01488 -0.00921
Tl1 0.00067 -0.00030 0.00364
Tl2 0.00214 -0.00027 0.00396

O14 moved by 0.01500 0.00000 0.00001; energy -122169.773856
Li1 0.00184 0.00176 -0.00245
Li2 0.01209 -0.00081 -0.00057
O1 -0.00020 0.00024 0.00320
O2 -0.00168 0.00478 -0.00139
O3 -0.00051 -0.00120 -0.00075
O4 -0.00034 0.00045 -0.00023
O5 0.00301 -0.00161 -0.00014
O6 0.00107 0.00038 -0.00036
O7 0.00262 -0.00186 0.00139
O8 0.00168 -0.00019 0.00086
O9 0.00156 -0.00105 -0.00078
O10 0.00840 -0.00385 -0.00381
O11 -0.00066 -0.00285 -0.00545
O12 -0.00376 -0.00610 0.00185
O13 0.02617 -0.00411 0.02756
O14 -0.25096 0.03601 -0.02203
O15 -0.00419 0.00536 -0.00928
O16 -0.00357 0.00172 0.00108
O17 0.00598 -0.01377 -0.01913
O18 0.00167 0.00285 -0.00091
O19 -0.00011 -0.00020 0.00098
O20 0.00235 -0.00177 -0.00194
O21 0.00036 -0.00056 -0.00017
O22 0.00513 -0.00231 -0.00081
O23 0.00153 0.00126 -0.00357
O24 0.02903 0.02108 -0.01779
O25 0.00144 0.00036 0.00034
O26 -0.00268 0.00387 0.00062
O27 -0.00299 0.00730 0.00226
Rb1 -0.00183 0.00223 -0.00016
Rb2 0.00125 -0.00062 0.00017
Rb3 0.00659 0.00667 0.00420
Ag1 -0.00188 -0.00039 -0.00092
Ag2 -0.00715 -0.00077 -0.00047
Sb1 -0.00342 -0.00356 0.00282
Sb2 -0.00062 -0.00151 -0.00213
Sb3 -0.00704 0.00465 0.00507
Sb4 0.13489 -0.05041 -0.00836
Sb5 0.04927 0.00916 0.04013
Sb6 0.00179 0.00076 0.00836
Sb7 -0.00182 0.00211 0.00224
Sb8 -0.00891 -0.01225 0.00156
Sb9 0.00448 -0.00210 -0.00270
Tl1 -0.00248 0.00159 0.00035
Tl2 0.00258 -0.00073 0.00124

O14 moved by -0.01500 0.00000 -0.00001; energy -122169.773795
Li1 -0.00387 -0.00200 0.00188
Li2 -0.01095 -0.00112 0.00155
O1 0.00428 -0.00309 0.00001
O2 0.00151 -0.00491 0.00031
O3 0.00321 0.00332 -0.00032
O4 -0.00125 -0.00007 0.00042
O5 -0.00216 0.00050 -0.00068
O6 -0.00284 -0.00052 -0.00245
O7 -0.00316 0.00187 -0.00091
O8 -0.00214 0.00095 0.00134
O9 -0.00326 0.00043 0.00021
O10 -0.00617 0.00418 0.00406
O11 -0.00238 0.00358 0.00342
O12 0.00508 0.00790 -0.00150
O13 -0.02471 0.00268 -0.03127
O14 0.26237 -0.04227 0.01790
O15 0.00675 -0.00715 0.00860
O16 0.00436 -0.00084 0.00016
O17 -0.00622 0.01272 0.01923
O18 -0.00345 -0.00173 0.00191
O19 -0.00039 0.00080 -0.00013
O20 -0.00159 0.00123 0.00187
O21 -0.00189 -0.00045 0.00253
O22 -0.00576 0.00095 0.00153
O23 -0.00281 0.00059 0.00493
O24 -0.03160 -0.01974 0.01726
O25 -0.00070 -0.00156 -0.00138
O26 0.00102 -0.00245 0.00004
O27 0.00355 -0.00629 -0.00458
Rb1 0.00192 -0.00115 0.00060
Rb2 -0.00100 0.00011 -0.00030
Rb3 -0.00692 -0.00524 -0.00487
Ag1 -0.00098 0.00022 -0.00032
Ag2 0.00724 0.00221 0.00051
Sb1 0.00073 0.00438 -0.00198
Sb2 0.00434 -0.00058 0.00033
Sb3 0.00728 -0.00228 -0.00337
Sb4 -0.14269 0.05191 0.01104
Sb5 -0.05511 -0.00533 -0.03458
Sb6 -0.00193 -0.00327 -0.00986
Sb7 0.00616 -0.00039 -0.00340
Sb8 0.01476 0.01102 -0.00399
Sb9 -0.00964 0.00155 0.00310
Tl1 0.00385 -0.00127 0.00364
Tl2 -0.00291 0.00061 -0.00251

O14 moved by 0.00414 0.01442 0.00000; energy -122169.774764
Li1 0.00017 0.00045 0.00198
Li2 0.00335 0.00142 0.00551
O1 0.00384 0.00285 0.00197
O2 0.00114 0.00762 -0.00311
O3 0.00218 0.00323 -0.00038
O4 0.00032 0.00043 -0.00063
O5 0.00113 -0.00089 -0.00081
O6 -0.00154 0.00050 -0.00298
O7 -0.00049 0.00265 0.00078
O8 -0.00168 0.00127 0.00295
O9 -0.00186 0.00297 -0.00067
O10 -0.00046 -0.00023 -0.00018
O11 -0.01161 0.00582 0.00987
O12 -0.00605 0.01956 -0.00698
O13 0.00478 -0.01313 -0.00023
O14 -0.03303 -0.12748 -0.05810
O15 0.00119 -0.00033 -0.01260
O16 0.00084 0.00013 0.00396
O17 -0.00533 0.00383 0.00972
O18 -0.00208 -0.00143 0.00206
O19 -0.00029 -0.00004 0.00181
O20 -0.00010 0.00013 0.00114
O21 -0.00203 -0.00266 0.00234
O22 0.00149 -0.00183 -0.00042
O23 -0.00033 0.00132 -0.00076
O24 0.01782 0.00432 -0.01160
O25 0.00264 0.00234 -0.00069
O26 0.00133 0.00521 -0.00072
O27 0.02078 0.03240 0.00865
Rb1 0.00132 -0.00112 0.00093
Rb2 -0.00007 -0.00092 -0.00066
Rb3 0.00683 0.00794 0.00514
Ag1 -0.00180 -0.00002 -0.00126
Ag2 0.00040 0.00130 -0.00015
Sb1 -0.00455 -0.00451 0.00387
Sb2 0.00234 -0.00111 -0.00094
Sb3 0.00754 -0.00244 -0.00263
Sb4 -0.00222 0.03663 0.00608
Sb5 0.00998 0.04532 0.03913
Sb6 -0.00004 -0.00333 -0.00748
Sb7 0.00215 0.00292 -0.00094
Sb8 -0.00186 -0.00632 0.00021
Sb9 -0.01936 -0.02618 0.00477
Tl1 0.00317 -0.00028 0.00300
Tl2 0.00000 0.00171 -0.00099

O14 moved by -0.00414 -0.01442 0.00000; energy -122169.774743
Li1 -0.00214 -0.00063 -0.00255
Li2 -0.00279 -0.00455 -0.00428
O1 0.00020 -0.00574 0.00115
O2 -0.00122 -0.00779 0.00198
O3 0.00054 -0.00110 -0.00073
O4 -0.00189 -0.00006 0.00080
O5 -0.00022 -0.00025 -0.00001
O6 -0.00021 -0.00063 0.00017
O7 -0.00004 -0.00265 -0.00030
O8 0.00123 -0.00052 -0.00074
O9 0.00017 -0.00360 0.00011
O10 0.00271 0.00055 0.00042
O11 0.00851 -0.00513 -0.01190
O12 0.00704 -0.01756 0.00726
O13 -0.00231 0.01168 -0.00225
O14 0.03367 0.13000 0.05773
O15 0.00141 -0.00143 0.01172
O16 -0.00007 0.00077 -0.00271
O17 0.00521 -0.00482 -0.00964
O18 0.00032 0.00256 -0.00107
O19 -0.00020 0.00064 -0.00097
O20 0.00086 -0.00067 -0.00122
O21 0.00050 0.00165 0.00001
O22 -0.00206 0.00046 0.00111
O23 -0.00094 0.00056 0.00205
O24 -0.01966 -0.00230 0.01056
O25 -0.00198 -0.00345 -0.00029
O26 -0.00306 -0.00375 0.00148
O27 -0.02097 -0.03247 -0.01132
Rb1 -0.00126 0.00222 -0.00049
Rb2 0.00033 0.00042 0.00053
Rb3 -0.00706 -0.00662 -0.00582
Ag1 -0.00105 -0.00018 0.00003
Ag2 -0.00040 0.00009 0.00018
Sb1 0.00176 0.00536 -0.00294
Sb2 0.00134 -0.00097 -0.00087
Sb3 -0.00734 0.00484 0.00434
Sb4 0.00515 -0.04226 -0.00587
Sb5 -0.01606 -0.04160 -0.03517
Sb6 -0.00011 0.00082 0.00608
Sb7 0.00215 -0.00119 -0.00017
Sb8 0.00762 0.00486 -0.00270
Sb9 0.01443 0.02572 -0.00447
Tl1 -0.00183 0.00056 0.00101
Tl2 -0.00031 -0.00184 -0.00025

O14 moved by 0.00121 0.00430 0.01432; energy -122169.773761
Li1 -0.00248 0.00345 0.00081
Li2 0.00076 0.00484 0.01043
O1 0.00425 -0.00243 0.00149
O2 -0.00015 0.00177 -0.00549
O3 0.00198 0.00279 0.00105
O4 -0.00302 -0.00019 0.00674
O5 -0.00037 -0.00151 0.00236
O6 -0.00157 -0.00057 0.00150
O7 0.00033 0.00010 0.00507
O8 -0.00242 0.00234 0.00725
O9 -0.00032 0.00289 -0.00158
O10 -0.00096 0.00000 -0.00430
O11 -0.02047 0.01581 0.01842
O12 -0.00014 0.00739 -0.00928
O13 0.03200 -0.01059 0.00289
O14 -0.02697 -0.08758 -0.24610
O15 -0.00423 -0.01721 0.01514
O16 0.00143 0.00365 0.01024
O17 -0.00869 0.01126 0.01553
O18 -0.00334 -0.00172 0.00483
O19 -0.00079 0.00101 0.00503
O20 -0.00093 0.00126 0.00451
O21 -0.00319 -0.00297 0.00453
O22 -0.00237 -0.00112 0.00197
O23 -0.00134 0.00048 0.00419
O24 -0.02417 -0.01686 0.00179
O25 0.00125 -0.00011 -0.00727
O26 0.00039 -0.00006 -0.00515
O27 0.01694 0.02527 -0.00147
Rb1 0.00117 -0.00067 0.00250
Rb2 -0.00087 -0.00115 -0.00364
Rb3 0.00673 0.00757 0.00705
Ag1 -0.00258 0.00031 -0.00283
Ag2 -0.00060 -0.00073 0.00050
Sb1 0.00860 0.01142 -0.00104
Sb2 0.00699 -0.00175 -0.01023
Sb3 0.01333 -0.00387 -0.00519
Sb4 0.00126 0.01517 0.04860
Sb5 0.02075 0.04212 0.13698
Sb6 0.00178 -0.00702 -0.01709
Sb7 0.00469 0.00104 -0.00805
Sb8 0.00564 0.00646 0.00286
Sb9 -0.01701 -0.01377 0.01136
Tl1 -0.00007 0.00076 -0.00009
Tl2 -0.00123 0.00273 -0.00687

O14 moved by -0.00121 -0.00430 -0.01432; energy -122169.773683
Li1 0.00053 -0.00368 -0.00143
Li2 0.00049 -0.00666 -0.00962
O1 -0.00024 -0.00038 0.00173
O2 -0.00002 -0.00199 0.00447
O3 0.00072 -0.00069 -0.00215
O4 0.00149 0.00057 -0.00664
O5 0.00127 0.00038 -0.00319
O6 -0.00018 0.00045 -0.00435
O7 -0.00086 -0.00009 -0.00463
O8 0.00198 -0.00157 -0.00504
O9 -0.00136 -0.00349 0.00100
O10 0.00323 0.00033 0.00454
O11 0.01723 -0.01492 -0.02033
O12 0.00140 -0.00594 0.00977
O13 -0.03042 0.00936 -0.00540
O14 0.03017 0.09351 0.26166
O15 0.00702 0.01604 -0.01639
O16 -0.00068 -0.00275 -0.00900
O17 0.00884 -0.01256 -0.01568
O18 0.00161 0.00287 -0.00387
O19 0.00030 -0.00042 -0.00422
O20 0.00171 -0.00183 -0.00463
O21 0.00165 0.00194 -0.00220
O22 0.00182 -0.00024 -0.00129
O23 0.00009 0.00140 -0.00295
O24 0.02260 0.01892 -0.00319
O25 -0.00055 -0.00108 0.00630
O26 -0.00210 0.00153 0.00590
O27 -0.01700 -0.02505 -0.00082
Rb1 -0.00112 0.00177 -0.00208
Rb2 0.00113 0.00064 0.00353
Rb3 -0.00689 -0.00616 -0.00784
Ag1 -0.00027 -0.00050 0.00160
Ag2 0.00061 0.00215 -0.00048
Sb1 -0.01151 -0.01077 0.00187
Sb2 -0.00335 -0.00034 0.00849
Sb3 -0.01313 0.00628 0.00695
Sb4 0.00108 -0.02038 -0.04885
Sb5 -0.02958 -0.04411 -0.14764
Sb6 -0.00192 0.00458 0.01584
Sb7 -0.00041 0.00072 0.00699
Sb8 0.00001 -0.00798 -0.00532
Sb9 0.01221 0.01349 -0.01113
Tl1 0.00145 -0.00048 0.00410
Tl2 0.00095 -0.00283 0.00562

O15 moved by 0.01500 0.00000 0.00001; energy -122169.774318
Li1 0.02495 -0.00866 -0.00355
Li2 0.00101 -0.00232 0.00089
O1 -0.00542 -0.00195 0.00274
O2 -0.00239 0.01832 0.01166
O3 0.00508 0.01095 -0.00329
O4 0.00744 0.00788 -0.02162
O5 0.01652 -0.00096 -0.00699
O6 0.00211 0.00269 -0.00416
O7 0.00150 -0.00147 -0.00248
O8 0.00224 -0.00073 0.00025
O9 -0.00026 -0.00076 -0.00095
O10 0.00277 -0.00183 -0.00312
O11 -0.00133 0.00005 -0.00339
O12 -0.00011 -0.00857 -0.00645
O13 0.03115 0.00905 -0.02560
O14 -0.00522 0.00182 -0.00641
O15 -0.19262 -0.14035 0.05317
O16 -0.00859 0.02026 0.01052
O17 -0.00439 -0.00640 0.00057
O18 -0.00017 -0.00545 -0.00057
O19 -0.00179 0.00141 0.00060
O20 0.00153 -0.00121 -0.00061
O21 -0.00062 -0.00041 0.00032
O22 0.00088 -0.00062 -0.00057
O23 0.00042 0.00068 0.00025
O24 -0.00029 0.00376 -0.00376
O25 0.00054 0.00043 -0.00130
O26 -0.00297 0.00225 0.00109
O27 0.00073 0.00735 -0.00342
Rb1 -0.00251 0.00068 -0.00059
Rb2 0.00224 0.00045 -0.00231
Rb3 -0.00009 0.00134 -0.00176
Ag1 -0.00327 -0.00089 -0.00099
Ag2 -0.00623 0.00194 -0.00240
Sb1 0.08538 0.06326 -0.00852
Sb2 -0.00898 0.00687 0.01144
Sb3 -0.00178 0.00264 0.00424
Sb4 0.00233 0.00192 0.01771
Sb5 0.03565 0.02999 -0.00755
Sb6 0.01049 -0.00322 0.00224
Sb7 -0.00001 -0.00048 0.00113
Sb8 0.00127 -0.00248 0.00073
Sb9 0.01144 -0.00457 -0.00198
Tl1 0.00017 -0.00039 0.00383
Tl2 0.00115 -0.00227 0.00096

O15 moved by -0.01500 0.00000 -0.00001; energy -122169.774286
Li1 -0.02938 0.01017 0.00331
Li2 0.00018 0.00052 -0.00005
O1 0.00934 -0.00095 0.00049
O2 0.00215 -0.01827 -0.01244
O3 -0.00237 -0.00879 0.00220
O4 -0.00900 -0.00741 0.02126
O5 -0.01512 -0.00014 0.00598
O6 -0.00386 -0.00279 0.00130
O7 -0.00204 0.00146 0.00291
O8 -0.00267 0.00145 0.00190
O9 -0.00143 0.00013 0.00039
O10 -0.00058 0.00220 0.00343
O11 -0.00167 0.00056 0.00118
O12 0.00138 0.01026 0.00691
O13 -0.02973 -0.01078 0.02348
O14 0.00573 -0.00108 0.00529
O15 0.19375 0.13101 -0.05325
O16 0.00961 -0.01931 -0.00933
O17 0.00401 0.00560 -0.00033
O18 -0.00162 0.00645 0.00156
O19 0.00129 -0.00081 0.00022
O20 -0.00078 0.00068 0.00054
O21 -0.00091 -0.00061 0.00202
O22 -0.00147 -0.00074 0.00126
O23 -0.00168 0.00120 0.00104
O24 -0.00145 -0.00183 0.00261
O25 0.00018 -0.00160 0.00031
O26 0.00126 -0.00078 -0.00036
O27 -0.00037 -0.00645 0.00104
Rb1 0.00259 0.00038 0.00101
Rb2 -0.00200 -0.00095 0.00217
Rb3 -0.00053 -0.00024 0.00075
Ag1 0.00039 0.00071 -0.00024
Ag2 0.00632 -0.00044 0.00241
Sb1 -0.08419 -0.05632 0.00811
Sb2 0.01265 -0.00888 -0.01301
Sb3 0.00197 -0.00023 -0.00251
Sb4 0.00023 -0.00722 -0.01777
Sb5 -0.04180 -0.02698 0.01306
Sb6 -0.01054 0.00063 -0.00380
Sb7 0.00431 0.00218 -0.00222
Sb8 0.00452 0.00112 -0.00319
Sb9 -0.01643 0.00410 0.00233
Tl1 0.00120 0.00066 0.00021
Tl2 -0.00147 0.00212 -0.00219

O15 moved by 0.00414 0.01442 0.00000; energy -122169.772584
Li1 -0.00289 0.01549 -0.00102
Li2 0.00015 -0.00399 0.00147
O1 -0.00753 0.04577 0.00740
O2 0.00732 0.02114 0.01973
O3 0.00984 0.01871 -0.00466
O4 0.02031 -0.00242 -0.02782
O5 0.01149 -0.00629 -0.00298
O6 0.00327 0.00381 -0.00425
O7 0.00198 -0.00233 -0.00217
O8 0.00112 -0.00154 0.00159
O9 -0.00101 -0.00082 -0.00013
O10 0.00170 -0.00220 -0.00236
O11 -0.00071 -0.00101 -0.00298
O12 -0.00842 -0.00584 0.00823
O13 0.02769 -0.00033 -0.02159
O14 0.00473 -0.00033 -0.01889
O15 -0.18517 -0.38510 0.09961
O16 0.00340 0.04102 0.02104
O17 -0.01066 0.01660 0.00212
O18 -0.00651 -0.00563 0.00411
O19 -0.00304 0.00350 0.00210
O20 -0.00197 0.00175 0.00038
O21 -0.00114 -0.00018 0.00065
O22 0.00054 0.00001 -0.00055
O23 0.00025 0.00130 -0.00081
O24 0.00212 0.00555 -0.00437
O25 -0.00103 0.00355 0.00065
O26 -0.00295 0.00415 0.00196
O27 0.00824 0.01804 -0.00574
Rb1 -0.00108 -0.00112 0.00002
Rb2 0.00146 0.00320 -0.00251
Rb3 0.00022 0.00263 -0.00155
Ag1 -0.00272 -0.00562 0.00130
Ag2 -0.00094 0.00150 -0.00064
Sb1 0.07981 0.10121 -0.01486
Sb2 -0.01026 0.01439 0.00296
Sb3 -0.00184 0.00280 0.00197
Sb4 -0.00229 0.01418 0.01252
Sb5 0.03787 0.13546 -0.04669
Sb6 0.01703 -0.01989 -0.01197
Sb7 0.00202 -0.00285 0.00113
Sb8 0.00157 -0.00447 0.00001
Sb9 0.00741 -0.01898 -0.01886
Tl1 0.00039 -0.00106 0.00456
Tl2 0.00021 -0.00378 0.00189

O15 moved by -0.00414 -0.01442 0.00000; energy -122169.772578
Li1 0.00083 -0.01578 0.00046
Li2 0.00104 0.00221 -0.00064
O1 0.01110 -0.04729 -0.00423
O2 -0.00722 -0.02110 -0.02027
O3 -0.00721 -0.01675 0.00361
O4 -0.02177 0.00247 0.02764
O5 -0.01061 0.00507 0.00219
O6 -0.00504 -0.00396 0.00145
O7 -0.00251 0.00232 0.00262
O8 -0.00156 0.00231 0.00061
O9 -0.00068 0.00017 -0.00042
O10 0.00050 0.00258 0.00266
O11 -0.00230 0.00165 0.00079
O12 0.00968 0.00739 -0.00790
O13 -0.02596 -0.00094 0.01920
O14 -0.00429 0.00123 0.01811
O15 0.18290 0.38885 -0.10556
O16 -0.00280 -0.04124 -0.02069
O17 0.01071 -0.01780 -0.00189
O18 0.00475 0.00682 -0.00312
O19 0.00258 -0.00293 -0.00132
O20 0.00274 -0.00231 -0.00048
O21 -0.00038 -0.00082 0.00169
O22 -0.00112 -0.00138 0.00125
O23 -0.00152 0.00057 0.00212
O24 -0.00389 -0.00362 0.00322
O25 0.00172 -0.00472 -0.00160
O26 0.00125 -0.00270 -0.00121
O27 -0.00787 -0.01713 0.00340
Rb1 0.00114 0.00222 0.00041
Rb2 -0.00122 -0.00375 0.00232
Rb3 -0.00084 -0.00153 0.00056
Ag1 -0.00007 0.00538 -0.00248
Ag2 0.00102 -0.00010 0.00070
Sb1 -0.07203 -0.09006 0.01331
Sb2 0.01397 -0.01652 -0.00485
Sb3 0.00204 -0.00042 -0.00028
Sb4 0.00491 -0.01957 -0.01248
Sb5 -0.04927 -0.14760 0.05985
Sb6 -0.01733 0.01742 0.01060
Sb7 0.00227 0.00462 -0.00223
Sb8 0.00423 0.00312 -0.00252
Sb9 -0.01236 0.01863 0.01905
Tl1 0.00096 0.00135 -0.00056
Tl2 -0.00051 0.00367 -0.00311

O15 moved by 0.00121 0.00430 0.01432; energy -122169.775136
Li1 -0.00398 0.00455 0.00812
Li2 0.00089 0.00058 -0.00028
O1 0.00137 0.00172 -0.00676
O2 0.00828 0.01876 0.00610
O3 0.00225 0.00458 -0.00341
O4 -0.01913 -0.01109 0.01810
O5 -0.00007 -0.00119 -0.00571
O6 -0.00286 -0.00160 0.00007
O7 -0.00105 0.00075 0.00295
O8 0.00027 0.00053 0.00225
O9 -0.00158 -0.00016 0.00099
O10 0.00048 0.00027 0.00170
O11 -0.00211 0.00131 0.00275
O12 -0.00788 0.00788 0.00768
O13 -0.00252 -0.00439 -0.00710
O14 -0.00707 -0.00964 0.01361
O15 -0.00215 -0.02896 -0.07631
O16 0.00508 0.02513 0.00430
O17 -0.00108 -0.00131 -0.00541
O18 -0.00412 0.00259 0.00038
O19 -0.00132 0.00144 0.00174
O20 0.00004 -0.00008 -0.00082
O21 -0.00099 -0.00066 0.00208
O22 -0.00059 -0.00073 0.00202
O23 -0.00054 0.00063 0.00280
O24 -0.00308 -0.00047 0.00104
O25 -0.00016 0.00044 -0.00030
O26 -0.00180 0.00229 0.00326
O27 0.00010 0.00203 -0.00312
Rb1 -0.00013 -0.00003 0.00070
Rb2 -0.00166 -0.00112 -0.00648
Rb3 -0.00152 0.00066 -0.00336
Ag1 -0.00222 -0.00132 0.00005
Ag2 0.00074 0.00083 0.00110
Sb1 0.01395 0.01815 0.02086
Sb2 0.01061 -0.00269 -0.00074
Sb3 0.00174 0.00009 -0.00364
Sb4 0.01242 -0.00120 -0.00606
Sb5 -0.00463 -0.00920 0.03147
Sb6 0.00654 -0.00878 0.00179
Sb7 0.00321 0.00128 -0.00189
Sb8 0.00490 -0.00114 -0.00481
Sb9 0.00207 -0.01274 0.00076
Tl1 0.00059 0.00078 0.00007
Tl2 -0.00133 0.00121 -0.00260

O15 moved by -0.00121 -0.00430 -0.01432; energy -122169.775148
Li1 0.00203 -0.00484 -0.00879
Li2 0.00030 -0.00234 0.00112
O1 0.00260 -0.00455 0.00996
O2 -0.00816 -0.01851 -0.00691
O3 0.00045 -0.00249 0.00233
O4 0.01783 0.01166 -0.01834
O5 0.00096 0.00004 0.00489
O6 0.00110 0.00146 -0.00288
O7 0.00051 -0.00075 -0.00248
O8 -0.00072 0.00022 -0.00005
O9 -0.00011 -0.00047 -0.00155
O10 0.00170 0.00010 -0.00141
O11 -0.00091 -0.00068 -0.00493
O12 0.00892 -0.00603 -0.00712
O13 0.00466 0.00298 0.00445
O14 0.00733 0.01009 -0.01412
O15 0.00516 0.02686 0.07639
O16 -0.00442 -0.02472 -0.00330
O17 0.00086 0.00039 0.00558
O18 0.00238 -0.00149 0.00062
O19 0.00084 -0.00085 -0.00091
O20 0.00071 -0.00046 0.00075
O21 -0.00054 -0.00035 0.00026
O22 0.00000 -0.00063 -0.00132
O23 -0.00074 0.00126 -0.00150
O24 0.00128 0.00239 -0.00219
O25 0.00087 -0.00161 -0.00070
O26 0.00010 -0.00083 -0.00254
O27 0.00022 -0.00119 0.00075
Rb1 0.00021 0.00112 -0.00026
Rb2 0.00193 0.00060 0.00633
Rb3 0.00088 0.00044 0.00234
Ag1 -0.00063 0.00113 -0.00129
Ag2 -0.00067 0.00058 -0.00107
Sb1 -0.01730 -0.01787 -0.02029
Sb2 -0.00691 0.00058 -0.00109
Sb3 -0.00152 0.00230 0.00533
Sb4 -0.00961 -0.00413 0.00605
Sb5 -0.00161 0.01365 -0.02688
Sb6 -0.00671 0.00630 -0.00325
Sb7 0.00110 0.00044 0.00076
Sb8 0.00091 -0.00022 0.00234
Sb9 -0.00707 0.01227 -0.00039
Tl1 0.00077 -0.00050 0.00393
Tl2 0.00101 -0.00133 0.00135

O16 moved by 0.01500 0.00000 0.00001; energy -122169.774432
Li1 -0.00072 0.00160 -0.00022
Li2 0.00152 -0.00044 0.00121
O1 -0.00073 0.00667 -0.00068
O2 -0.00307 0.00158 0.00065
O3 -0.00921 -0.01449 0.00325
O4 -0.00319 0.00133 -0.00105
O5 0.00141 -0.00039 0.00036
O6 -0.00094 -0.00313 -0.00188
O7 0.00195 0.00015 -0.00195
O8 0.00779 -0.00391 0.00376
O9 -0.00070 -0.00087 -0.00008
O10 0.00234 -0.00119 -0.00172
O11 -0.00148 0.00028 -0.00125
O12 -0.00028 -0.00075 -0.00017
O13 0.00431 -0.00820 -0.01515
O14 -0.00380 0.00195 0.00049
O15 -0.00793 0.00480 0.00353
O16 -0.17781 0.05623 -0.04074
O17 0.02042 -0.00292 0.03246
O18 0.01562 0.00936 -0.00292
O19 0.00729 -0.00740 -0.00674
O20 0.00749 -0.00622 -0.00194
O21 0.00260 0.00122 0.00073
O22 0.00146 -0.00261 -0.00160
O23 0.00095 0.00026 -0.00030
O24 0.00005 0.00164 -0.00168
O25 0.00307 -0.00176 -0.00093
O26 0.00033 0.00103 -0.00094
O27 -0.00202 0.00717 -0.01327
Rb1 -0.00098 0.00268 -0.00144
Rb2 0.00120 -0.00009 -0.00095
Rb3 0.00005 -0.00010 0.00009
Ag1 -0.01182 -0.00330 -0.00243
Ag2 -0.00627 -0.00088 -0.00187
Sb1 0.01012 0.00180 -0.00399
Sb2 -0.00581 -0.00916 0.00704
Sb3 -0.00229 0.00048 0.00066
Sb4 0.00492 -0.00019 0.00765
Sb5 0.04910 0.00415 0.02715
Sb6 0.10677 -0.03855 0.00704
Sb7 -0.00785 0.00716 0.00333
Sb8 -0.00043 0.00027 0.00003
Sb9 -0.00604 -0.00551 0.00334
Tl1 0.00140 0.00080 0.00314
Tl2 0.00119 -0.00054 -0.00003

O16 moved by -0.01500 0.00000 -0.00001; energy -122169.774468
Li1 -0.00129 -0.00182 -0.00036
Li2 -0.00030 -0.00131 -0.00035
O1 0.00484 -0.00970 0.00396
O2 0.00292 -0.00178 -0.00174
O3 0.01175 0.01664 -0.00429
O4 0.00159 -0.00093 0.00124
O5 -0.00057 -0.00066 -0.00115
O6 -0.00083 0.00300 -0.00093
O7 -0.00251 -0.00013 0.00237
O8 -0.00827 0.00475 -0.00169
O9 -0.00098 0.00025 -0.00050
O10 -0.00015 0.00155 0.00199
O11 -0.00153 0.00035 -0.00096
O12 0.00153 0.00245 0.00058
O13 -0.00209 0.00678 0.01260
O14 0.00414 -0.00128 -0.00143
O15 0.01027 -0.00689 -0.00444
O16 0.16900 -0.04861 0.04270
O17 -0.02031 0.00192 -0.03127
O18 -0.01695 -0.00807 0.00386
O19 -0.00767 0.00784 0.00731
O20 -0.00670 0.00571 0.00189
O21 -0.00414 -0.00225 0.00159
O22 -0.00204 0.00123 0.00228
O23 -0.00220 0.00161 0.00159
O24 -0.00183 0.00026 0.00050
O25 -0.00232 0.00058 -0.00007
O26 -0.00199 0.00042 0.00162
O27 0.00247 -0.00631 0.01083
Rb1 0.00106 -0.00159 0.00187
Rb2 -0.00096 -0.00050 0.00095
Rb3 -0.00067 0.00119 -0.00108
Ag1 0.00877 0.00313 0.00121
Ag2 0.00630 0.00228 0.00188
Sb1 -0.01284 -0.00098 0.00477
Sb2 0.00955 0.00689 -0.00881
Sb3 0.00249 0.00191 0.00113
Sb4 -0.00216 -0.00513 -0.00762
Sb5 -0.05582 -0.00082 -0.02265
Sb6 -0.09719 0.03011 -0.00913
Sb7 0.01211 -0.00537 -0.00445
Sb8 0.00618 -0.00159 -0.00248
Sb9 0.00087 0.00497 -0.00306
Tl1 -0.00003 -0.00052 0.00088
Tl2 -0.00150 0.00043 -0.00120

O16 moved by 0.00414 0.01442 0.00000; energy -122169.774781
Li1 0.00103 -0.00279 -0.00085
Li2 0.00066 -0.00038 0.00042
O1 0.00222 0.00709 -0.00108
O2 0.00205 0.00399 0.00004
O3 -0.00427 0.03785 -0.00934
O4 0.00155 0.00364 -0.00098
O5 0.00061 0.00428 -0.00107
O6 -0.00031 0.00179 -0.00137
O7 0.00013 0.00017 -0.00055
O8 -0.00029 -0.00076 0.00105
O9 -0.00133 0.00045 -0.00040
O10 0.00085 0.00056 0.00126
O11 -0.00186 -0.00033 -0.00055
O12 0.00068 0.00285 0.00072
O13 -0.00175 0.00012 0.00412
O14 0.00031 0.00009 0.00312
O15 0.01802 0.03698 0.01371
O16 0.00278 -0.13586 -0.05214
O17 0.00301 -0.01238 0.00249
O18 0.00539 -0.00095 -0.00016
O19 -0.00630 0.00289 0.00521
O20 -0.00207 -0.00030 -0.00051
O21 -0.00135 -0.00174 0.00184
O22 -0.00104 0.00014 0.00145
O23 -0.00034 0.00229 0.00098
O24 -0.00078 -0.00015 0.00095
O25 0.00071 -0.00062 -0.00038
O26 -0.00063 0.00158 -0.00089
O27 0.00084 0.00015 -0.01085
Rb1 0.00090 0.00023 0.00103
Rb2 0.00062 0.00739 -0.00989
Rb3 -0.00068 0.00097 -0.00105
Ag1 -0.00257 0.00126 -0.00070
Ag2 0.00009 0.00091 -0.00036
Sb1 -0.02177 -0.02652 0.00706
Sb2 -0.00125 -0.00521 0.00078
Sb3 0.00040 0.00221 0.00020
Sb4 0.00181 -0.00336 -0.00539
Sb5 0.00946 0.04350 0.04683
Sb6 -0.00832 0.03743 0.00464
Sb7 0.00572 -0.00239 -0.00134
Sb8 0.00397 -0.00175 -0.00167
Sb9 -0.00489 -0.00458 0.00279
Tl1 0.00073 -0.00041 0.00246
Tl2 -0.00273 -0.00033 -0.00164

O16 moved by -0.00414 -0.01442 0.00000; energy -122169.774767
Li1 -0.00298 0.00255 0.00027
Li2 0.00054 -0.00138 0.00044
O1 0.00179 -0.00990 0.00432
O2 -0.00218 -0.00412 -0.00102
O3 0.00736 -0.03658 0.00847
O4 -0.00308 -0.00329 0.00110
O5 0.00034 -0.00547 0.00024
O6 -0.00144 -0.00191 -0.00146
O7 -0.00067 -0.00018 0.00102
O8 -0.00018 0.00150 0.00114
O9 -0.00036 -0.00109 -0.00016
O10 0.00133 -0.00019 -0.00097
O11 -0.00116 0.00096 -0.00164
O12 0.00054 -0.00115 -0.00028
O13 0.00389 -0.00158 -0.00670
O14 0.00005 0.00054 -0.00406
O15 -0.01500 -0.03759 -0.01406
O16 -0.00208 0.13649 0.05225
O17 -0.00348 0.01135 -0.00251
O18 -0.00711 0.00198 0.00119
O19 0.00586 -0.00230 -0.00446
O20 0.00278 -0.00017 0.00046
O21 -0.00018 0.00073 0.00050
O22 0.00045 -0.00150 -0.00076
O23 -0.00095 -0.00041 0.00032
O24 -0.00101 0.00206 -0.00212
O25 -0.00001 -0.00053 -0.00063
O26 -0.00106 -0.00011 0.00158
O27 -0.00050 0.00067 0.00858
Rb1 -0.00082 0.00084 -0.00059
Rb2 -0.00040 -0.00774 0.00937
Rb3 0.00004 0.00013 0.00004
Ag1 -0.00038 -0.00148 -0.00054
Ag2 0.00001 0.00054 0.00038
Sb1 0.01886 0.02722 -0.00617
Sb2 0.00491 0.00321 -0.00256
Sb3 -0.00017 0.00017 0.00150
Sb4 0.00097 -0.00197 0.00535
Sb5 -0.01624 -0.04006 -0.04031
Sb6 0.00832 -0.03964 -0.00635
Sb7 -0.00138 0.00408 0.00021
Sb8 0.00184 0.00040 -0.00078
Sb9 -0.00014 0.00401 -0.00253
Tl1 0.00063 0.00069 0.00156
Tl2 0.00244 0.00018 0.00039

O16 moved by 0.00121 0.00430 0.01432; energy -122169.773607
Li1 0.00084 -0.00220 0.00082
Li2 0.00002 -0.00143 -0.00340
O1 0.00127 0.00287 -0.00250
O2 0.00215 0.00009 -0.00047
O3 0.00272 0.01469 -0.01246
O4 -0.00024 0.00032 -0.00541
O5 0.00103 0.00101 -0.00451
O6 0.00070 0.00319 -0.00180
O7 -0.00070 -0.00035 0.00131
O8 0.00156 -0.00109 0.00110
O9 -0.00206 -0.00032 0.00146
O10 0.00072 0.00126 0.00429
O11 -0.00101 0.00128 0.00326
O12 0.00073 0.00245 0.00187
O13 -0.00335 0.00409 0.00731
O14 0.00067 0.00343 0.00922
O15 0.01591 0.02861 0.00127
O16 -0.03912 -0.08427 -0.27501
O17 0.03227 -0.01156 0.01191
O18 -0.00627 -0.00194 -0.00488
O19 -0.01968 0.01550 0.01181
O20 -0.00206 0.00004 -0.00505
O21 -0.00284 -0.00216 0.00255
O22 -0.00219 0.00202 0.00558
O23 0.00152 0.00079 0.00248
O24 -0.00156 0.00010 0.00417
O25 -0.00095 -0.00101 0.00333
O26 -0.00245 -0.00015 0.00774
O27 -0.00847 -0.01272 0.01326
Rb1 -0.00018 0.00178 -0.00005
Rb2 -0.00095 -0.00729 0.01185
Rb3 -0.00064 0.00077 -0.00389
Ag1 -0.00227 -0.00096 0.00207
Ag2 -0.00123 0.00013 0.00191
Sb1 -0.01843 -0.01478 0.01105
Sb2 0.00030 0.00179 0.00301
Sb3 -0.00021 0.00184 -0.00535
Sb4 0.00244 -0.00658 -0.01471
Sb5 0.01904 0.05735 0.17874
Sb6 0.01260 0.00607 0.04886
Sb7 0.01165 -0.00753 0.00045
Sb8 0.00715 -0.00254 -0.01045
Sb9 0.00629 0.00952 -0.00142
Tl1 0.00021 0.00006 0.00083
Tl2 -0.00500 -0.00215 -0.00219

O16 moved by -0.00121 -0.00430 -0.01432; energy -122169.773682
Li1 -0.00281 0.00194 -0.00138
Li2 0.00117 -0.00034 0.00422
O1 0.00280 -0.00564 0.00564
O2 -0.00225 -0.00028 -0.00063
O3 0.00006 -0.01205 0.01132
O4 -0.00126 0.00005 0.00556
O5 -0.00015 -0.00209 0.00365
O6 -0.00247 -0.00334 -0.00098
O7 0.00016 0.00034 -0.00080
O8 -0.00203 0.00183 0.00114
O9 0.00036 -0.00033 -0.00200
O10 0.00145 -0.00087 -0.00397
O11 -0.00201 -0.00064 -0.00543
O12 0.00052 -0.00072 -0.00145
O13 0.00535 -0.00540 -0.00974
O14 -0.00029 -0.00280 -0.01017
O15 -0.01293 -0.02959 -0.00218
O16 0.03836 0.07802 0.25827
O17 -0.03165 0.01025 -0.01167
O18 0.00428 0.00295 0.00591
O19 0.01941 -0.01503 -0.01113
O20 0.00274 -0.00053 0.00500
O21 0.00132 0.00117 -0.00018
O22 0.00159 -0.00337 -0.00489
O23 -0.00284 0.00111 -0.00116
O24 -0.00025 0.00182 -0.00532
O25 0.00163 -0.00015 -0.00432
O26 0.00074 0.00159 -0.00698
O27 0.00857 0.01305 -0.01521
Rb1 0.00027 -0.00070 0.00050
Rb2 0.00122 0.00722 -0.01233
Rb3 0.00000 0.00033 0.00287
Ag1 -0.00062 0.00076 -0.00327
Ag2 0.00131 0.00127 -0.00184
Sb1 0.01532 0.01529 -0.01008
Sb2 0.00341 -0.00371 -0.00490
Sb3 0.00044 0.00053 0.00697
Sb4 0.00030 0.00118 0.01455
Sb5 -0.02436 -0.04737 -0.15562
Sb6 -0.01295 -0.00851 -0.05019
Sb7 -0.00726 0.00919 -0.00164
Sb8 -0.00130 0.00118 0.00796
Sb9 -0.01124 -0.00987 0.00179
Tl1 0.00114 0.00024 0.00316
Tl2 0.00473 0.00205 0.00093

O17 moved by 0.01500 0.00000 0.00001; energy -122169.773943
Li1 -0.00329 0.00147 -0.00033
Li2 0.00087 -0.00120 0.00347
O1 0.00383 -0.00185 0.00288
O2 -0.00245 0.00185 -0.00053
O3 -0.00102 0.00851 0.00273
O4 -0.00476 0.00318 0.00138
O5 -0.00292 0.00688 -0.00271
O6 -0.00212 -0.00070 -0.00267
O7 -0.00007 0.00092 -0.00390
O8 0.00385 -0.00042 -0.00067
O9 -0.00048 -0.00057 -0.00004
O10 0.00282 -0.00099 -0.00001
O11 0.00077 -0.00099 -0.00302
O12 0.00176 -0.00212 0.00028
O13 0.00790 -0.00616 -0.00414
O14 0.00623 -0.00681 -0.00785
O15 -0.00282 -0.01067 0.00185
O16 0.02058 -0.00204 0.03259
O17 -0.23902 0.04842 -0.01165
O18 0.00549 0.01952 -0.02997
O19 -0.00425 0.00139 0.00044
O20 0.00342 -0.00683 -0.01240
O21 0.00070 0.00017 -0.00039
O22 -0.00010 -0.00062 0.00081
O23 0.00123 -0.00028 -0.00141
O24 0.00218 0.00231 -0.00217
O25 0.01218 -0.00818 0.00342
O26 0.00327 0.00056 -0.00179
O27 0.03195 0.01914 -0.01272
Rb1 0.00175 -0.00227 0.00029
Rb2 0.00049 0.00079 -0.00159
Rb3 0.00114 0.00028 -0.00032
Ag1 -0.00737 -0.00019 -0.00131
Ag2 0.00393 0.00374 0.00071
Sb1 0.00908 -0.00089 -0.00291
Sb2 -0.00017 -0.01139 0.00430
Sb3 -0.00321 0.00219 0.00332
Sb4 -0.00803 0.00289 0.00432
Sb5 0.12161 -0.04456 0.01328
Sb6 0.04893 -0.00348 0.01706
Sb7 0.00323 0.00132 0.00731
Sb8 -0.00150 -0.00096 -0.00231
Sb9 -0.01621 -0.01012 0.00442
Tl1 0.00185 -0.00049 0.00270
Tl2 -0.00124 -0.00073 -0.00077

O17 moved by -0.01500 0.00000 -0.00001; energy -122169.773889
Li1 0.00132 -0.00171 -0.00023
Li2 0.00031 -0.00057 -0.00265
O1 0.00026 -0.00103 0.00024
O2 0.00235 -0.00206 -0.00058
O3 0.00400 -0.00611 -0.00382
O4 0.00323 -0.00277 -0.00121
O5 0.00379 -0.00793 0.00183
O6 0.00036 0.00056 -0.00012
O7 -0.00048 -0.00093 0.00438
O8 -0.00432 0.00117 0.00289
O9 -0.00124 -0.00009 -0.00049
O10 -0.00063 0.00136 0.00030
O11 -0.00380 0.00164 0.00087
O12 -0.00054 0.00379 0.00013
O13 -0.00579 0.00463 0.00142
O14 -0.00596 0.00765 0.00719
O15 0.00558 0.00915 -0.00278
O16 -0.02015 0.00292 -0.03243
O17 0.25027 -0.05726 0.01118
O18 -0.00754 -0.01843 0.03077
O19 0.00377 -0.00081 0.00044
O20 -0.00268 0.00625 0.01229
O21 -0.00223 -0.00118 0.00275
O22 -0.00049 -0.00073 -0.00008
O23 -0.00250 0.00217 0.00273
O24 -0.00397 -0.00037 0.00103
O25 -0.01146 0.00695 -0.00431
O26 -0.00496 0.00087 0.00260
O27 -0.03257 -0.01889 0.01078
Rb1 -0.00168 0.00335 0.00018
Rb2 -0.00024 -0.00129 0.00146
Rb3 -0.00178 0.00081 -0.00070
Ag1 0.00456 0.00000 0.00008
Ag2 -0.00279 -0.00192 -0.00056
Sb1 -0.01207 0.00150 0.00388
Sb2 0.00388 0.00945 -0.00616
Sb3 0.00345 0.00020 -0.00167
Sb4 0.01088 -0.00826 -0.00434
Sb5 -0.13938 0.05544 -0.00740
Sb6 -0.04886 0.00131 -0.01789
Sb7 0.00109 0.00037 -0.00853
Sb8 0.00734 -0.00041 -0.00025
Sb9 0.01123 0.00983 -0.00405
Tl1 -0.00049 0.00078 0.00130
Tl2 0.00091 0.00061 -0.00049

O17 moved by 0.00414 0.01442 0.00000; energy -122169.774896
Li1 0.00129 -0.00199 -0.00057
Li2 0.00104 0.00096 0.00091
O1 0.00392 0.00172 0.00106
O2 0.00178 0.00293 -0.00085
O3 0.01750 0.02528 0.00754
O4 0.00021 0.00453 -0.00002
O5 0.00012 0.00645 -0.00394
O6 -0.00016 0.00179 -0.00096
O7 -0.00014 0.00047 -0.00096
O8 0.00075 0.00057 0.00027
O9 -0.00100 0.00001 -0.00077
O10 0.00045 0.00147 -0.00066
O11 -0.00285 0.00131 0.00062
O12 -0.00072 0.00323 -0.00031
O13 -0.00259 -0.00089 -0.00172
O14 -0.01093 0.00634 0.00823
O15 -0.00571 0.01545 -0.00588
O16 0.00381 -0.01144 0.00225
O17 -0.01734 -0.11283 -0.03011
O18 0.00767 0.00097 -0.02004
O19 -0.00026 -0.00061 0.00381
O20 -0.00328 0.00150 0.00813
O21 -0.00139 -0.00233 0.00200
O22 -0.00045 -0.00072 0.00156
O23 -0.00085 0.00134 0.00216
O24 -0.00264 -0.00115 0.00048
O25 0.00303 -0.00365 -0.00026
O26 -0.00006 0.00087 -0.00006
O27 0.01637 0.00075 -0.00705
Rb1 -0.00096 0.01139 -0.00123
Rb2 0.00033 -0.00012 0.00041
Rb3 -0.00099 -0.00050 -0.00166
Ag1 -0.00149 0.00117 -0.00050
Ag2 0.00516 0.00512 0.00184
Sb1 -0.01559 -0.02431 0.00650
Sb2 0.00060 -0.00725 0.00266
Sb3 0.00080 0.00162 0.00173
Sb4 0.00880 -0.00712 -0.00165
Sb5 -0.01172 0.04257 0.00859
Sb6 0.00954 0.03832 0.02613
Sb7 0.00207 0.00037 -0.00767
Sb8 0.00303 0.00061 -0.00219
Sb9 -0.00680 -0.00491 0.00197
Tl1 0.00062 0.00047 0.00195
Tl2 -0.00098 0.00023 -0.00176

O17 moved by -0.00414 -0.01442 0.00000; energy -122169.774907
Li1 -0.00327 0.00176 0.00001
Li2 0.00015 -0.00272 -0.00006
O1 0.00010 -0.00451 0.00215
O2 -0.00195 -0.00308 -0.00019
O3 -0.01513 -0.02368 -0.00897
O4 -0.00176 -0.00420 0.00011
O5 0.00080 -0.00757 0.00304
O6 -0.00160 -0.00193 -0.00187
O7 -0.00040 -0.00047 0.00144
O8 -0.00119 0.00017 0.00194
O9 -0.00069 -0.00065 0.00023
O10 0.00176 -0.00112 0.00097
O11 -0.00017 -0.00066 -0.00279
O12 0.00197 -0.00155 0.00074
O13 0.00485 -0.00067 -0.00099
O14 0.01117 -0.00563 -0.00896
O15 0.00813 -0.01679 0.00490
O16 -0.00279 0.01232 -0.00087
O17 0.01638 0.11296 0.03106
O18 -0.00940 -0.00005 0.02092
O19 -0.00025 0.00124 -0.00292
O20 0.00412 -0.00209 -0.00832
O21 -0.00013 0.00133 0.00034
O22 -0.00014 -0.00064 -0.00085
O23 -0.00041 0.00053 -0.00087
O24 0.00085 0.00306 -0.00164
O25 -0.00229 0.00250 -0.00075
O26 -0.00163 0.00059 0.00077
O27 -0.01617 0.00015 0.00479
Rb1 0.00126 -0.01099 0.00190
Rb2 -0.00007 -0.00036 -0.00054
Rb3 0.00036 0.00159 0.00063
Ag1 -0.00140 -0.00138 -0.00073
Ag2 -0.00469 -0.00361 -0.00173
Sb1 0.01278 0.02501 -0.00564
Sb2 0.00306 0.00532 -0.00441
Sb3 -0.00058 0.00076 -0.00007
Sb4 -0.00603 0.00181 0.00162
Sb5 0.00552 -0.03912 -0.00301
Sb6 -0.00933 -0.04080 -0.02861
Sb7 0.00225 0.00133 0.00658
Sb8 0.00276 -0.00196 -0.00028
Sb9 0.00175 0.00433 -0.00167
Tl1 0.00075 -0.00019 0.00206
Tl2 0.00066 -0.00037 0.00052

O17 moved by 0.00121 0.00430 0.01432; energy -122169.773970
Li1 -0.00019 -0.00099 0.00112
Li2 0.00289 0.00083 -0.00229
O1 0.00360 -0.00106 -0.00304
O2 0.00127 -0.00014 -0.00399
O3 0.01462 0.02185 -0.00122
O4 0.00079 0.00087 0.00018
O5 -0.00014 0.00177 -0.00647
O6 0.00067 0.00053 0.00192
O7 -0.00006 -0.00154 0.00631
O8 -0.00278 -0.00038 0.00532
O9 -0.00178 -0.00135 0.00171
O10 0.00062 0.00095 0.00208
O11 -0.00369 0.00272 0.00444
O12 0.00051 0.00313 -0.00100
O13 -0.00201 -0.00107 -0.00595
O14 -0.02156 0.01710 0.01490
O15 -0.00027 0.00573 -0.00810
O16 0.03132 -0.00919 0.01205
O17 -0.01530 -0.05883 -0.22681
O18 -0.02128 -0.02394 0.02344
O19 -0.00028 0.00207 0.00905
O20 -0.00362 0.00443 0.00750
O21 -0.00218 -0.00126 0.00410
O22 -0.00059 -0.00008 0.00453
O23 -0.00070 0.00157 0.00431
O24 -0.00385 -0.00145 0.00252
O25 0.00186 -0.00326 0.00135
O26 -0.00068 0.00014 0.00319
O27 -0.01233 -0.00926 -0.00517
Rb1 0.00086 0.00090 0.00220
Rb2 -0.00014 0.00111 -0.00217
Rb3 -0.00150 -0.00107 -0.00346
Ag1 -0.00186 -0.00121 0.00069
Ag2 -0.00169 0.00097 0.00586
Sb1 -0.01340 -0.01354 0.01112
Sb2 0.00564 0.01338 -0.00443
Sb3 0.00323 0.00042 -0.00728
Sb4 0.01440 -0.00890 -0.00283
Sb5 0.01130 0.01513 0.04878
Sb6 0.01654 0.03826 0.12869
Sb7 0.00322 -0.00290 -0.01288
Sb8 0.00421 0.00021 -0.00845
Sb9 -0.00328 0.00493 0.00362
Tl1 -0.00086 0.00264 -0.00218
Tl2 -0.00158 -0.00022 -0.00328

O17 moved by -0.00121 -0.00430 -0.01432; energy -122169.773887
Li1 -0.00182 0.00078 -0.00169
Li2 -0.00165 -0.00259 0.00314
O1 0.00045 -0.00181 0.00628
O2 -0.00144 -0.00002 0.00295
O3 -0.01224 -0.02022 0.00010
O4 -0.00238 -0.00050 -0.00001
O5 0.00101 -0.00291 0.00572
O6 -0.00244 -0.00069 -0.00474
O7 -0.00048 0.00153 -0.00589
O8 0.00238 0.00114 -0.00317
O9 0.00009 0.00072 -0.00228
O10 0.00158 -0.00059 -0.00182
O11 0.00068 -0.00208 -0.00663
O12 0.00073 -0.00142 0.00139
O13 0.00431 -0.00046 0.00326
O14 0.02167 -0.01624 -0.01562
O15 0.00298 -0.00765 0.00731
O16 -0.03141 0.01041 -0.01097
O17 0.01561 0.06327 0.24307
O18 0.02007 0.02568 -0.02290
O19 -0.00024 -0.00143 -0.00817
O20 0.00457 -0.00515 -0.00779
O21 0.00066 0.00027 -0.00178
O22 0.00001 -0.00129 -0.00384
O23 -0.00055 0.00028 -0.00305
O24 0.00205 0.00334 -0.00369
O25 -0.00111 0.00210 -0.00240
O26 -0.00100 0.00132 -0.00254
O27 0.01298 0.01026 0.00268
Rb1 -0.00080 0.00028 -0.00182
Rb2 0.00039 -0.00161 0.00205
Rb3 0.00087 0.00215 0.00245
Ag1 -0.00100 0.00103 -0.00193
Ag2 0.00173 0.00046 -0.00586
Sb1 0.01078 0.01447 -0.01036
Sb2 -0.00194 -0.01552 0.00264
Sb3 -0.00303 0.00197 0.00904
Sb4 -0.01167 0.00359 0.00286
Sb5 -0.01722 -0.01178 -0.04364
Sb6 -0.01747 -0.04638 -0.14527
Sb7 0.00110 0.00463 0.01191
Sb8 0.00154 -0.00153 0.00606
Sb9 -0.00185 -0.00557 -0.00330
Tl1 0.00222 -0.00234 0.00618
Tl2 0.00127 0.00009 0.00204

O18 moved by 0.01500 0.00000 0.00001; energy -122169.774634
Li1 -0.00216 -0.00019 -0.00017
Li2 0.00028 -0.00090 0.00123
O1 0.00304 -0.00190 0.00080
O2 -0.00171 0.00120 -0.00032
O3 0.00551 0.01194 -0.00399
O4 -0.00576 -0.00499 0.00035
O5 -0.00980 0.02238 0.01048
O6 -0.00027 0.00750 -0.00422
O7 -0.00789 0.00094 -0.00494
O8 0.02128 0.00785 -0.02233
O9 -0.00078 0.00219 -0.00268
O10 0.00132 0.00004 -0.00068
O11 0.00005 -0.00154 -0.00359
O12 0.00111 0.00091 -0.00053
O13 0.00545 -0.00126 -0.00117
O14 0.00273 -0.00164 -0.00264
O15 0.00206 -0.00684 -0.00206
O16 0.01642 0.00221 -0.00677
O17 0.00646 0.00650 -0.02395
O18 -0.14746 -0.17023 0.05381
O19 -0.00059 0.01911 0.01330
O20 -0.00912 0.00002 0.00085
O21 -0.00227 -0.00839 -0.00271
O22 -0.00183 0.00113 0.00202
O23 0.00027 0.00115 0.00105
O24 -0.00043 0.00054 -0.00086
O25 0.00117 -0.00058 0.00042
O26 0.00005 0.00073 -0.00003
O27 0.00345 0.00305 -0.00344
Rb1 0.00044 -0.00121 0.00076
Rb2 -0.00435 0.00175 -0.00333
Rb3 0.00012 0.00111 -0.00161
Ag1 -0.00386 0.00342 -0.00174
Ag2 0.00603 0.00112 0.00028
Sb1 0.01026 -0.00217 0.00340
Sb2 0.04539 0.04935 -0.01795
Sb3 0.00278 0.00646 0.01617
Sb4 -0.00088 -0.00142 0.00166
Sb5 -0.01613 0.00979 0.01535
Sb6 0.07092 0.05163 -0.00782
Sb7 0.01419 -0.00529 -0.00424
Sb8 0.00175 -0.00249 -0.00137
Sb9 -0.00490 -0.00144 0.00181
Tl1 0.00117 -0.00213 0.00264
Tl2 -0.00355 0.00061 -0.00125

O18 moved by -0.01500 0.00000 -0.00001; energy -122169.774645
Li1 0.00020 -0.00005 -0.00040
Li2 0.00092 -0.00086 -0.00040
O1 0.00103 -0.00096 0.00238
O2 0.00157 -0.00138 -0.00074
O3 -0.00278 -0.00981 0.00288
O4 0.00434 0.00519 -0.00026
O5 0.01042 -0.02353 -0.01127
O6 -0.00153 -0.00773 0.00147
O7 0.00721 -0.00105 0.00572
O8 -0.02111 -0.00682 0.02390
O9 -0.00095 -0.00283 0.00212
O10 0.00084 0.00034 0.00099
O11 -0.00308 0.00215 0.00138
O12 0.00012 0.00079 0.00096
O13 -0.00324 -0.00019 -0.00144
O14 -0.00239 0.00232 0.00178
O15 0.00061 0.00528 0.00123
O16 -0.01615 -0.00144 0.00813
O17 -0.00656 -0.00751 0.02462
O18 0.14895 0.17628 -0.05392
O19 0.00017 -0.01875 -0.01276
O20 0.00997 -0.00052 -0.00096
O21 0.00071 0.00736 0.00500
O22 0.00123 -0.00250 -0.00133
O23 -0.00156 0.00074 0.00025
O24 -0.00136 0.00139 -0.00030
O25 -0.00046 -0.00059 -0.00139
O26 -0.00175 0.00073 0.00075
O27 -0.00316 -0.00230 0.00115
Rb1 -0.00036 0.00230 -0.00033
Rb2 0.00460 -0.00229 0.00326
Rb3 -0.00077 -0.00002 0.00060
Ag1 0.00125 -0.00366 0.00057
Ag2 -0.00590 0.00029 0.00002
Sb1 -0.01320 0.00299 -0.00236
Sb2 -0.04184 -0.05003 0.01563
Sb3 -0.00232 -0.00408 -0.01441
Sb4 0.00370 -0.00393 -0.00172
Sb5 0.00979 -0.00615 -0.01024
Sb6 -0.07467 -0.06006 0.00765
Sb7 -0.00991 0.00700 0.00307
Sb8 0.00406 0.00113 -0.00112
Sb9 -0.00010 0.00100 -0.00151
Tl1 0.00021 0.00247 0.00133
Tl2 0.00323 -0.00070 0.00000

O18 moved by 0.00414 0.01442 0.00000; energy -122169.772438
Li1 -0.00086 -0.00177 0.00015
Li2 0.00048 -0.00096 0.00152
O1 -0.00027 0.00168 0.00164
O2 -0.00354 0.00357 0.00088
O3 0.01084 0.02023 -0.00545
O4 -0.01162 0.01994 0.00076
O5 0.00245 0.04398 0.02511
O6 0.00637 0.01734 -0.00663
O7 0.00196 0.00033 -0.02207
O8 0.02100 -0.00179 -0.01784
O9 0.00155 0.00460 -0.00368
O10 0.00232 -0.00143 -0.00111
O11 -0.00108 -0.00185 -0.00405
O12 0.00066 0.00142 -0.00039
O13 0.00404 -0.00244 -0.00121
O14 0.00307 -0.00284 -0.00275
O15 -0.00419 -0.00712 0.00303
O16 0.01322 -0.00288 -0.00347
O17 0.01993 -0.00307 -0.03152
O18 -0.20676 -0.40131 0.11405
O19 0.00847 0.02072 0.02126
O20 -0.00730 0.03942 0.00829
O21 -0.00887 -0.00810 0.00807
O22 -0.00076 0.00247 0.00239
O23 -0.00039 0.00343 0.00340
O24 -0.00106 0.00001 -0.00033
O25 0.00012 0.00083 -0.00268
O26 -0.00088 0.00172 -0.00058
O27 0.00438 0.00422 -0.00352
Rb1 -0.00054 -0.00284 0.00150
Rb2 0.00030 0.00182 -0.00023
Rb3 0.00018 0.00213 -0.00164
Ag1 0.00092 0.00509 -0.00224
Ag2 0.00360 0.00709 -0.00126
Sb1 0.01781 -0.02038 -0.01046
Sb2 0.06321 0.16244 -0.05946
Sb3 -0.00300 0.01590 0.01343
Sb4 -0.00103 -0.00010 0.00124
Sb5 -0.01693 0.01837 0.00778
Sb6 0.07318 0.09350 -0.01565
Sb7 0.01078 -0.01578 -0.02204
Sb8 0.00151 -0.00425 -0.00063
Sb9 -0.00246 -0.00488 0.00198
Tl1 0.00000 -0.00541 0.00478
Tl2 -0.00079 -0.00301 -0.00039

O18 moved by -0.00414 -0.01442 0.00000; energy -122169.772450
Li1 -0.00114 0.00156 -0.00074
Li2 0.00073 -0.00080 -0.00069
O1 0.00430 -0.00449 0.00158
O2 0.00335 -0.00371 -0.00191
O3 -0.00804 -0.01792 0.00432
O4 0.00978 -0.01927 -0.00068
O5 -0.00136 -0.04396 -0.02493
O6 -0.00821 -0.01761 0.00382
O7 -0.00260 -0.00057 0.02249
O8 -0.02104 0.00230 0.01976
O9 -0.00326 -0.00523 0.00311
O10 -0.00013 0.00179 0.00139
O11 -0.00194 0.00247 0.00184
O12 0.00057 0.00026 0.00081
O13 -0.00185 0.00093 -0.00147
O14 -0.00275 0.00352 0.00188
O15 0.00685 0.00539 -0.00388
O16 -0.01253 0.00386 0.00467
O17 -0.02017 0.00252 0.03210
O18 0.20873 0.39700 -0.10840
O19 -0.00924 -0.02036 -0.02097
O20 0.00853 -0.04120 -0.00845
O21 0.00734 0.00719 -0.00568
O22 0.00018 -0.00384 -0.00173
O23 -0.00085 -0.00156 -0.00216
O24 -0.00073 0.00191 -0.00084
O25 0.00057 -0.00198 0.00163
O26 -0.00084 -0.00025 0.00129
O27 -0.00408 -0.00343 0.00119
Rb1 0.00061 0.00391 -0.00109
Rb2 -0.00007 -0.00230 0.00009
Rb3 -0.00082 -0.00103 0.00063
Ag1 -0.00369 -0.00534 0.00099
Ag2 -0.00354 -0.00559 0.00142
Sb1 -0.02047 0.02108 0.01131
Sb2 -0.05320 -0.14807 0.04969
Sb3 0.00336 -0.01349 -0.01175
Sb4 0.00383 -0.00522 -0.00125
Sb5 0.01056 -0.01466 -0.00239
Sb6 -0.08395 -0.10707 0.01689
Sb7 -0.00651 0.01745 0.02113
Sb8 0.00430 0.00290 -0.00177
Sb9 -0.00251 0.00435 -0.00168
Tl1 0.00138 0.00572 -0.00075
Tl2 0.00051 0.00285 -0.00084

O18 moved by 0.00121 0.00430 0.01432; energy -122169.775113
Li1 -0.00090 -0.00073 0.00011
Li2 0.00046 -0.00078 -0.00071
O1 0.00186 -0.00142 0.00047
O2 -0.00131 0.00106 0.00106
O3 0.00235 0.00518 -0.00377
O4 -0.00161 -0.00186 -0.00671
O5 0.00388 0.03060 0.00328
O6 -0.00059 0.00175 -0.00309
O7 -0.00748 -0.01277 0.02143
O8 -0.00353 -0.00264 -0.00371
O9 -0.00325 -0.00207 0.00149
O10 -0.00008 0.00147 0.00386
O11 -0.00223 0.00069 0.00062
O12 0.00030 0.00082 0.00126
O13 0.00248 -0.00031 0.00073
O14 -0.00031 0.00134 0.00275
O15 -0.00134 0.00120 -0.00059
O16 0.00098 -0.00030 -0.00582
O17 -0.02340 -0.01346 0.02011
O18 -0.01141 -0.02236 -0.08220
O19 0.00829 0.01894 0.00733
O20 -0.00021 0.00326 -0.00761
O21 -0.00755 0.00443 0.00635
O22 -0.00168 0.00090 0.00318
O23 -0.00085 0.00175 0.00134
O24 -0.00154 0.00104 0.00115
O25 0.00092 -0.00088 0.00330
O26 -0.00071 0.00068 0.00283
O27 -0.00212 -0.00114 -0.00035
Rb1 -0.00051 0.00092 -0.00101
Rb2 -0.00177 0.00090 -0.00005
Rb3 -0.00106 0.00040 -0.00335
Ag1 0.00018 -0.00013 0.00240
Ag2 0.00358 -0.00107 0.00316
Sb1 0.00664 -0.00782 0.00392
Sb2 0.00273 -0.00548 0.02321
Sb3 0.01102 0.00151 -0.00549
Sb4 0.00338 -0.00415 -0.00567
Sb5 0.00607 -0.00026 0.00362
Sb6 0.00963 0.00972 0.01989
Sb7 0.00713 -0.01057 -0.00078
Sb8 0.00517 -0.00133 -0.00669
Sb9 -0.00169 0.00080 -0.00120
Tl1 0.00077 0.00286 -0.00007
Tl2 -0.00071 -0.00068 0.00002

O18 moved by -0.00121 -0.00430 -0.01432; energy -122169.775104
Li1 -0.00108 0.00050 -0.00068
Li2 0.00074 -0.00098 0.00155
O1 0.00220 -0.00143 0.00272
O2 0.00116 -0.00123 -0.00213
O3 0.00039 -0.00298 0.00264
O4 0.00004 0.00215 0.00685
O5 -0.00291 -0.03100 -0.00390
O6 -0.00119 -0.00194 0.00031
O7 0.00699 0.01305 -0.02145
O8 0.00316 0.00331 0.00586
O9 0.00156 0.00143 -0.00204
O10 0.00227 -0.00111 -0.00358
O11 -0.00079 -0.00006 -0.00281
O12 0.00093 0.00087 -0.00084
O13 -0.00025 -0.00117 -0.00337
O14 0.00066 -0.00066 -0.00363
O15 0.00399 -0.00286 -0.00026
O16 -0.00018 0.00119 0.00698
O17 0.02270 0.01225 -0.01945
O18 0.00890 0.02380 0.08155
O19 -0.00904 -0.01872 -0.00677
O20 0.00107 -0.00382 0.00751
O21 0.00616 -0.00554 -0.00412
O22 0.00110 -0.00226 -0.00248
O23 -0.00042 0.00012 -0.00004
O24 -0.00024 0.00088 -0.00231
O25 -0.00021 -0.00028 -0.00426
O26 -0.00099 0.00077 -0.00210
O27 0.00240 0.00191 -0.00198
Rb1 0.00059 0.00017 0.00144
Rb2 0.00202 -0.00141 -0.00009
Rb3 0.00043 0.00069 0.00235
Ag1 -0.00303 -0.00005 -0.00361
Ag2 -0.00297 0.00240 -0.00242
Sb1 -0.00943 0.00857 -0.00297
Sb2 0.00087 0.00261 -0.02423
Sb3 -0.01081 0.00086 0.00717
Sb4 -0.00059 -0.00120 0.00563
Sb5 -0.01242 0.00393 0.00175
Sb6 -0.00928 -0.01177 -0.02093
Sb7 -0.00282 0.01229 -0.00037
Sb8 0.00063 -0.00003 0.00421
Sb9 -0.00333 -0.00125 0.00153
Tl1 0.00059 -0.00259 0.00408
Tl2 0.00039 0.00057 -0.00128

O19 moved by 0.01500 0.00000 0.00001; energy -122169.774334
Li1 -0.00235 0.00130 -0.00087
Li2 0.00069 -0.00091 0.00053
O1 0.00494 -0.00218 0.00076
O2 0.00077 0.00008 -0.00191
O3 0.00280 0.01040 -0.01111
O4 -0.00403 0.00204 0.00116
O5 -0.00149 0.00218 0.00105
O6 -0.00668 -0.00530 -0.00026
O7 -0.00147 0.00229 -0.00043
O8 0.00141 0.00153 0.00231
O9 -0.00068 -0.00104 -0.00028
O10 0.00195 0.00005 -0.00207
O11 0.00219 0.00033 -0.00253
O12 0.00132 0.00067 0.00000
O13 0.00272 -0.00222 -0.00339
O14 0.00032 0.00025 -0.00100
O15 -0.00020 -0.00331 -0.00068
O16 0.00786 -0.00802 -0.01791
O17 -0.00412 0.00065 0.00003
O18 -0.00137 0.00983 0.00682
O19 -0.18991 0.07992 -0.02246
O20 0.01439 -0.01033 0.02738
O21 0.02528 0.00484 -0.00363
O22 0.00317 -0.00825 -0.00687
O23 0.00999 -0.00266 -0.00016
O24 0.00158 0.00094 -0.00021
O25 0.00188 -0.00141 -0.00144
O26 0.00015 0.00014 0.00001
O27 0.00109 0.00167 -0.00327
Rb1 0.00115 0.00071 -0.00039
Rb2 -0.00084 0.00260 -0.00111
Rb3 0.00102 0.00000 -0.00084
Ag1 -0.00700 -0.00157 -0.00219
Ag2 -0.00031 0.00036 -0.00051
Sb1 -0.00335 -0.00527 0.00068
Sb2 0.00479 -0.00243 -0.00371
Sb3 -0.00382 -0.00919 0.00755
Sb4 -0.00012 -0.00145 0.00253
Sb5 -0.00017 0.00466 0.01246
Sb6 0.04402 -0.00786 0.02125
Sb7 0.10844 -0.05815 0.00682
Sb8 -0.00412 0.00411 -0.00036
Sb9 -0.00618 0.00003 0.00100
Tl1 0.00353 -0.00031 0.00270
Tl2 -0.00927 0.00026 -0.00549

O19 moved by -0.01500 0.00000 -0.00001; energy -122169.774378
Li1 0.00037 -0.00153 0.00030
Li2 0.00051 -0.00085 0.00031
O1 -0.00086 -0.00067 0.00244
O2 -0.00089 -0.00026 0.00081
O3 0.00006 -0.00816 0.00998
O4 0.00251 -0.00166 -0.00099
O5 0.00238 -0.00332 -0.00190
O6 0.00482 0.00525 -0.00252
O7 0.00089 -0.00229 0.00094
O8 -0.00190 -0.00072 -0.00006
O9 -0.00103 0.00038 -0.00027
O10 0.00023 0.00032 0.00234
O11 -0.00519 0.00031 0.00031
O12 -0.00008 0.00102 0.00041
O13 -0.00051 0.00073 0.00072
O14 0.00004 0.00042 0.00010
O15 0.00288 0.00165 -0.00017
O16 -0.00712 0.00894 0.01922
O17 0.00389 -0.00164 0.00008
O18 -0.00062 -0.00882 -0.00580
O19 0.18193 -0.07205 0.02467
O20 -0.01352 0.00956 -0.02671
O21 -0.02614 -0.00565 0.00583
O22 -0.00374 0.00680 0.00735
O23 -0.01137 0.00454 0.00146
O24 -0.00337 0.00099 -0.00098
O25 -0.00117 0.00024 0.00042
O26 -0.00185 0.00130 0.00069
O27 -0.00078 -0.00090 0.00093
Rb1 -0.00106 0.00037 0.00084
Rb2 0.00105 -0.00306 0.00098
Rb3 -0.00165 0.00107 -0.00013
Ag1 0.00416 0.00136 0.00092
Ag2 0.00038 0.00105 0.00057
Sb1 0.00039 0.00591 0.00019
Sb2 -0.00109 0.00045 0.00184
Sb3 0.00409 0.01141 -0.00584
Sb4 0.00289 -0.00390 -0.00251
Sb5 -0.00619 -0.00094 -0.00707
Sb6 -0.04449 0.00519 -0.02358
Sb7 -0.09657 0.05284 -0.00897
Sb8 0.00990 -0.00542 -0.00207
Sb9 0.00112 -0.00047 -0.00065
Tl1 -0.00218 0.00060 0.00127
Tl2 0.00884 -0.00037 0.00428

O19 moved by 0.00414 0.01442 0.00000; energy -122169.774920
Li1 -0.00076 -0.00077 -0.00017
Li2 0.00037 -0.00073 -0.00017
O1 0.00211 -0.00109 0.00074
O2 0.00022 0.00087 -0.00172
O3 0.00457 0.00372 -0.01037
O4 0.00059 0.00243 -0.00051
O5 0.00067 0.00433 -0.00059
O6 -0.00011 0.03484 -0.00693
O7 0.00467 0.00792 -0.00123
O8 -0.00056 0.00434 -0.00017
O9 -0.00040 0.00244 -0.00041
O10 0.00144 0.00011 -0.00006
O11 -0.00206 0.00005 -0.00127
O12 0.00082 0.00172 0.00003
O13 0.00077 -0.00003 0.00023
O14 -0.00027 0.00011 0.00023
O15 0.00197 0.00139 -0.00030
O16 -0.00491 0.00278 0.01007
O17 -0.00017 -0.00142 0.00209
O18 0.01740 0.01857 0.01527
O19 0.02063 -0.12126 -0.02613
O20 -0.00634 -0.00864 -0.00754
O21 0.00938 -0.00533 0.00079
O22 -0.00622 0.00377 0.00850
O23 -0.00264 0.00360 0.00189
O24 -0.00204 -0.00038 0.00056
O25 -0.00036 0.00003 0.00089
O26 -0.00115 0.00134 0.00082
O27 -0.00066 -0.00141 0.00018
Rb1 0.00004 0.00038 0.00045
Rb2 0.00215 -0.00291 0.00073
Rb3 -0.00037 0.00239 -0.00160
Ag1 -0.00135 0.00149 -0.00071
Ag2 -0.00102 0.00067 -0.00252
Sb1 -0.00372 -0.00623 0.00190
Sb2 -0.00854 -0.02588 0.01011
Sb3 -0.00316 -0.00124 0.00304
Sb4 0.00168 -0.00200 -0.00123
Sb5 -0.00335 0.00020 -0.00368
Sb6 0.00371 0.03169 0.01497
Sb7 -0.02657 0.05386 0.00116
Sb8 0.00775 -0.00503 -0.00406
Sb9 -0.00161 0.00006 0.00057
Tl1 -0.00214 -0.00360 -0.00163
Tl2 -0.00046 0.00288 -0.00226

O19 moved by -0.00414 -0.01442 0.00000; energy -122169.774911
Li1 -0.00120 0.00052 -0.00039
Li2 0.00083 -0.00103 0.00101
O1 0.00194 -0.00173 0.00244
O2 -0.00036 -0.00104 0.00064
O3 -0.00182 -0.00153 0.00939
O4 -0.00216 -0.00201 0.00067
O5 0.00020 -0.00541 -0.00019
O6 -0.00151 -0.03592 0.00420
O7 -0.00514 -0.00786 0.00161
O8 0.00016 -0.00367 0.00235
O9 -0.00128 -0.00307 -0.00017
O10 0.00075 0.00024 0.00035
O11 -0.00098 0.00058 -0.00092
O12 0.00041 -0.00002 0.00038
O13 0.00145 -0.00145 -0.00289
O14 0.00061 0.00057 -0.00111
O15 0.00068 -0.00305 -0.00054
O16 0.00561 -0.00193 -0.00883
O17 -0.00007 0.00041 -0.00198
O18 -0.01878 -0.01720 -0.01386
O19 -0.02257 0.12281 0.02765
O20 0.00694 0.00827 0.00732
O21 -0.01092 0.00425 0.00158
O22 0.00569 -0.00514 -0.00792
O23 0.00133 -0.00166 -0.00055
O24 0.00026 0.00231 -0.00171
O25 0.00107 -0.00120 -0.00190
O26 -0.00055 0.00011 -0.00011
O27 0.00096 0.00218 -0.00250
Rb1 0.00003 0.00070 0.00000
Rb2 -0.00191 0.00244 -0.00085
Rb3 -0.00027 -0.00130 0.00057
Ag1 -0.00147 -0.00164 -0.00052
Ag2 0.00107 0.00075 0.00252
Sb1 0.00087 0.00686 -0.00106
Sb2 0.01224 0.02383 -0.01197
Sb3 0.00334 0.00375 -0.00132
Sb4 0.00110 -0.00335 0.00119
Sb5 -0.00299 0.00349 0.00900
Sb6 -0.00425 -0.03440 -0.01695
Sb7 0.03240 -0.05245 -0.00272
Sb8 -0.00196 0.00365 0.00157
Sb9 -0.00340 -0.00050 -0.00023
Tl1 0.00352 0.00387 0.00568
Tl2 0.00008 -0.00302 0.00102

O19 moved by 0.00121 0.00430 0.01432; energy -122169.773602
Li1 -0.00142 0.00062 -0.00129
Li2 0.00035 -0.00097 -0.00115
O1 0.00130 -0.00159 0.00324
O2 -0.00152 -0.00119 0.00617
O3 -0.00923 -0.01436 0.00808
O4 -0.00079 0.00067 -0.00445
O5 0.00135 0.00159 -0.00070
O6 0.00100 0.01831 -0.01276
O7 -0.00065 -0.00020 -0.00479
O8 0.00014 0.00171 -0.00444
O9 -0.00079 0.00370 -0.00087
O10 -0.00046 0.00014 0.00274
O11 -0.00172 0.00026 -0.00050
O12 0.00021 0.00041 0.00242
O13 0.00055 0.00054 0.00294
O14 0.00057 0.00150 0.00398
O15 0.00172 0.00151 0.00042
O16 -0.00810 0.00800 0.01363
O17 -0.00011 0.00256 0.00827
O18 0.01722 0.02357 0.00568
O19 -0.01646 -0.05795 -0.28510
O20 0.02543 -0.01701 0.00647
O21 -0.00856 -0.00475 -0.00345
O22 -0.01780 0.02044 0.02051
O23 -0.00237 0.00277 -0.00262
O24 -0.00431 -0.00046 0.00130
O25 -0.00154 0.00170 0.00530
O26 -0.00102 0.00113 0.00277
O27 -0.00156 -0.00101 0.00261
Rb1 -0.00070 0.00116 -0.00308
Rb2 0.00037 -0.00069 0.00319
Rb3 -0.00167 0.00040 0.00345
Ag1 -0.00272 -0.00092 0.00139
Ag2 -0.00195 0.00112 -0.00353
Sb1 0.00651 0.00866 0.00016
Sb2 -0.00688 -0.01865 0.01864
Sb3 0.00242 0.00540 0.00279
Sb4 0.00272 -0.00204 -0.00763
Sb5 -0.00198 -0.00355 -0.01266
Sb6 0.01573 0.02650 0.18508
Sb7 0.00374 0.01011 0.04774
Sb8 0.01549 -0.01115 -0.00571
Sb9 0.00163 -0.00113 -0.00633
Tl1 -0.00306 -0.00625 0.00042
Tl2 -0.00112 -0.00060 0.00165

O19 moved by -0.00121 -0.00430 -0.01432; energy -122169.773682
Li1 -0.00055 -0.00086 0.00072
Li2 0.00085 -0.00080 0.00197
O1 0.00272 -0.00123 -0.00005
O2 0.00136 0.00102 -0.00723
O3 0.01177 0.01614 -0.00899
O4 -0.00074 -0.00029 0.00454
O5 -0.00044 -0.00269 -0.00013
O6 -0.00270 -0.01811 0.00994
O7 0.00010 0.00015 0.00527
O8 -0.00057 -0.00096 0.00657
O9 -0.00092 -0.00437 0.00035
O10 0.00266 0.00022 -0.00241
O11 -0.00134 0.00037 -0.00163
O12 0.00101 0.00127 -0.00199
O13 0.00164 -0.00200 -0.00556
O14 -0.00023 -0.00082 -0.00484
O15 0.00096 -0.00312 -0.00127
O16 0.00849 -0.00689 -0.01211
O17 -0.00009 -0.00357 -0.00816
O18 -0.01845 -0.02186 -0.00454
O19 0.01486 0.05556 0.26726
O20 -0.02415 0.01602 -0.00666
O21 0.00673 0.00364 0.00589
O22 0.01748 -0.02207 -0.02012
O23 0.00107 -0.00082 0.00397
O24 0.00254 0.00240 -0.00243
O25 0.00226 -0.00288 -0.00631
O26 -0.00069 0.00034 -0.00202
O27 0.00184 0.00177 -0.00491
Rb1 0.00076 -0.00007 0.00351
Rb2 -0.00011 0.00018 -0.00327
Rb3 0.00101 0.00091 -0.00494
Ag1 -0.00008 0.00075 -0.00258
Ag2 0.00199 0.00030 0.00354
Sb1 -0.00933 -0.00791 0.00076
Sb2 0.01045 0.01635 -0.02017
Sb3 -0.00216 -0.00283 -0.00121
Sb4 0.00009 -0.00332 0.00751
Sb5 -0.00437 0.00718 0.01781
Sb6 -0.01535 -0.02613 -0.16786
Sb7 0.00063 -0.00844 -0.04866
Sb8 -0.00965 0.00977 0.00314
Sb9 -0.00661 0.00068 0.00662
Tl1 0.00441 0.00660 0.00353
Tl2 0.00084 0.00047 -0.00288

O20 moved by 0.01500 0.00000 0.00001; energy -122169.774471
Li1 -0.00262 0.00317 -0.00311
Li2 0.00005 -0.00088 0.00090
O1 0.01809 -0.00861 0.00607
O2 0.00406 -0.00075 -0.00188
O3 0.03650 0.01872 -0.01158
O4 0.00084 0.00161 0.00190
O5 -0.00080 0.00102 -0.00115
O6 -0.00111 0.00729 0.00482
O7 -0.00241 0.00191 0.00196
O8 -0.00230 0.00366 0.00204
O9 -0.00232 -0.00071 -0.00040
O10 0.00063 0.00077 -0.00224
O11 0.00063 0.00041 -0.00243
O12 0.00078 0.00029 0.00079
O13 0.00228 -0.00140 -0.00179
O14 0.00214 -0.00072 -0.00165
O15 0.00248 -0.00362 -0.00004
O16 0.00748 -0.00414 -0.00118
O17 0.00290 -0.00515 -0.00299
O18 -0.01040 -0.00500 0.00227
O19 0.01363 -0.01051 0.02812
O20 -0.16992 0.04604 -0.02397
O21 0.00116 0.01338 -0.01761
O22 -0.00371 0.00114 0.00138
O23 0.00080 -0.00375 -0.01222
O24 -0.00003 0.00193 -0.00203
O25 0.00016 -0.00041 0.00027
O26 0.00043 -0.00043 -0.00178
O27 0.00273 0.00155 -0.00226
Rb1 0.00255 -0.00002 0.00124
Rb2 -0.00142 0.00154 -0.00048
Rb3 -0.00019 0.00097 -0.00164
Ag1 0.00077 0.00133 -0.00102
Ag2 0.00168 0.00042 0.00090
Sb1 -0.01657 -0.01209 0.00583
Sb2 0.00587 -0.00351 -0.00446
Sb3 0.00055 -0.00727 0.00322
Sb4 -0.00058 -0.00184 0.00191
Sb5 -0.01031 0.00619 0.00572
Sb6 0.07469 -0.03318 0.00731
Sb7 0.04859 -0.00757 0.01972
Sb8 0.00588 -0.00086 0.00514
Sb9 -0.00645 -0.00034 -0.00192
Tl1 0.00033 -0.00050 0.00002
Tl2 -0.00758 -0.00008 -0.00173

O20 moved by -0.01500 0.00000 -0.00001; energy -122169.774429
Li1 0.00067 -0.00338 0.00253
Li2 0.00114 -0.00088 -0.00008
O1 -0.01392 0.00567 -0.00273
O2 -0.00420 0.00055 0.00089
O3 -0.03482 -0.01697 0.01083
O4 -0.00234 -0.00130 -0.00182
O5 0.00173 -0.00217 0.00027
O6 -0.00045 -0.00729 -0.00759
O7 0.00187 -0.00188 -0.00148
O8 0.00185 -0.00287 0.00013
O9 0.00062 0.00007 -0.00013
O10 0.00156 -0.00041 0.00254
O11 -0.00367 0.00022 0.00026
O12 0.00044 0.00138 -0.00034
O13 -0.00006 -0.00009 -0.00086
O14 -0.00181 0.00140 0.00080
O15 0.00018 0.00194 -0.00081
O16 -0.00671 0.00498 0.00232
O17 -0.00319 0.00429 0.00327
O18 0.00870 0.00598 -0.00129
O19 -0.01428 0.01134 -0.02803
O20 0.17690 -0.05278 0.02259
O21 -0.00280 -0.01439 0.01982
O22 0.00313 -0.00251 -0.00061
O23 -0.00208 0.00559 0.01348
O24 -0.00177 -0.00001 0.00089
O25 0.00054 -0.00075 -0.00122
O26 -0.00213 0.00189 0.00252
O27 -0.00243 -0.00075 -0.00004
Rb1 -0.00249 0.00111 -0.00080
Rb2 0.00168 -0.00204 0.00037
Rb3 -0.00045 0.00013 0.00061
Ag1 -0.00300 -0.00110 -0.00018
Ag2 -0.00162 0.00098 -0.00087
Sb1 0.01369 0.01301 -0.00492
Sb2 -0.00225 0.00136 0.00276
Sb3 -0.00032 0.00972 -0.00158
Sb4 0.00338 -0.00350 -0.00200
Sb5 0.00402 -0.00253 -0.00041
Sb6 -0.08116 0.03638 -0.00792
Sb7 -0.04390 0.00957 -0.02003
Sb8 -0.00006 -0.00051 -0.00772
Sb9 0.00147 -0.00014 0.00212
Tl1 0.00100 0.00079 0.00393
Tl2 0.00727 -0.00005 0.00051

O20 moved by 0.00414 0.01442 0.00000; energy -122169.774914
Li1 0.00248 -0.00272 0.00277
Li2 0.00037 -0.00049 -0.00003
O1 0.00346 -0.00536 0.00169
O2 0.00035 0.00042 -0.00060
O3 0.01589 -0.00033 -0.00482
O4 -0.00007 0.00372 -0.00096
O5 0.00342 0.00564 0.00040
O6 0.01429 0.01612 0.01351
O7 0.00036 0.00351 -0.00191
O8 0.00055 0.00419 -0.00073
O9 -0.00033 0.00149 0.00030
O10 0.00122 0.00065 -0.00095
O11 -0.00083 0.00072 -0.00173
O12 0.00034 0.00138 -0.00037
O13 0.00121 0.00019 -0.00104
O14 -0.00073 0.00086 0.00067
O15 0.00073 0.00069 -0.00073
O16 -0.00337 0.00073 0.00038
O17 -0.00561 0.00184 0.00353
O18 -0.00335 0.03982 -0.00763
O19 -0.00585 -0.00852 -0.00584
O20 0.00022 -0.11615 -0.01358
O21 0.00294 0.00163 -0.01240
O22 0.00050 -0.00188 0.00277
O23 -0.00341 0.00261 0.01023
O24 -0.00161 -0.00090 0.00038
O25 0.00068 -0.00128 0.00120
O26 -0.00081 0.00119 0.00233
O27 -0.00064 -0.00112 -0.00044
Rb1 0.00011 0.00177 0.00128
Rb2 0.00094 -0.00153 0.00039
Rb3 -0.00026 0.00037 -0.00036
Ag1 0.00323 0.00667 -0.00041
Ag2 -0.00173 0.00014 -0.00172
Sb1 -0.00477 -0.00470 0.00148
Sb2 -0.00916 -0.02677 0.00988
Sb3 -0.00088 -0.00486 0.00386
Sb4 0.00155 -0.00284 0.00024
Sb5 0.00165 -0.00054 0.00138
Sb6 -0.01645 0.04729 0.00189
Sb7 0.00547 0.03393 0.00803
Sb8 0.00216 -0.00062 -0.00909
Sb9 -0.00295 0.00120 -0.00092
Tl1 -0.00144 -0.00021 -0.00199
Tl2 0.00007 0.00208 -0.00039

O20 moved by -0.00414 -0.01442 0.00000; energy -122169.774925
Li1 -0.00449 0.00250 -0.00337
Li2 0.00083 -0.00128 0.00086
O1 0.00063 0.00252 0.00151
O2 -0.00049 -0.00059 -0.00047
O3 -0.01317 0.00262 0.00373
O4 -0.00153 -0.00326 0.00111
O5 -0.00258 -0.00672 -0.00117
O6 -0.01634 -0.01647 -0.01671
O7 -0.00090 -0.00354 0.00230
O8 -0.00097 -0.00346 0.00288
O9 -0.00136 -0.00213 -0.00086
O10 0.00097 -0.00029 0.00125
O11 -0.00220 -0.00009 -0.00045
O12 0.00089 0.00031 0.00080
O13 0.00102 -0.00168 -0.00162
O14 0.00107 -0.00018 -0.00153
O15 0.00192 -0.00236 -0.00011
O16 0.00418 0.00008 0.00075
O17 0.00529 -0.00275 -0.00328
O18 0.00138 -0.03762 0.00845
O19 0.00554 0.00893 0.00686
O20 0.00118 0.11413 0.01288
O21 -0.00444 -0.00271 0.01461
O22 -0.00109 0.00056 -0.00199
O23 0.00221 -0.00078 -0.00906
O24 -0.00018 0.00283 -0.00153
O25 0.00003 0.00012 -0.00217
O26 -0.00088 0.00026 -0.00161
O27 0.00093 0.00189 -0.00190
Rb1 -0.00002 -0.00068 -0.00084
Rb2 -0.00069 0.00106 -0.00050
Rb3 -0.00037 0.00074 -0.00068
Ag1 -0.00554 -0.00658 -0.00076
Ag2 0.00177 0.00128 0.00173
Sb1 0.00191 0.00526 -0.00063
Sb2 0.01280 0.02468 -0.01157
Sb3 0.00109 0.00735 -0.00216
Sb4 0.00124 -0.00252 -0.00031
Sb5 -0.00796 0.00425 0.00394
Sb6 0.01507 -0.04936 -0.00279
Sb7 -0.00075 -0.03215 -0.00862
Sb8 0.00366 -0.00076 0.00660
Sb9 -0.00208 -0.00164 0.00123
Tl1 0.00281 0.00048 0.00603
Tl2 -0.00042 -0.00224 -0.00085

O20 moved by 0.00121 0.00430 0.01432; energy -122169.773941
Li1 -0.00216 0.00237 0.00043
Li2 0.00052 -0.00060 -0.00127
O1 0.00519 -0.00494 0.00244
O2 -0.00070 -0.00033 0.00250
O3 -0.01148 -0.00792 -0.00474
O4 0.00075 0.00042 -0.00580
O5 0.00116 0.00015 -0.00325
O6 0.01467 0.01986 0.00616
O7 0.00126 0.00077 -0.00180
O8 0.00012 0.00100 -0.00338
O9 -0.00044 0.00102 0.00235
O10 0.00110 -0.00036 0.00537
O11 -0.00383 0.00045 0.00298
O12 0.00078 -0.00089 0.00333
O13 0.00112 -0.00046 0.00024
O14 -0.00192 0.00219 0.00410
O15 0.00061 0.00022 -0.00144
O16 -0.00254 0.00055 -0.00434
O17 -0.01361 0.01184 0.00633
O18 -0.00073 0.01999 -0.01196
O19 0.02359 -0.01686 0.00735
O20 -0.02092 -0.04019 -0.23567
O21 -0.01109 -0.01926 0.01377
O22 0.00148 0.00088 0.01079
O23 -0.00354 0.00564 0.01283
O24 -0.00246 -0.00053 0.00293
O25 0.00132 0.00002 0.00576
O26 -0.00090 0.00183 0.00577
O27 -0.00156 -0.00056 0.00082
Rb1 -0.00042 0.00287 -0.00308
Rb2 0.00063 -0.00041 0.00129
Rb3 -0.00081 0.00128 -0.00354
Ag1 -0.00273 -0.00071 0.00451
Ag2 -0.00261 -0.00091 -0.00114
Sb1 -0.00074 0.00704 0.00278
Sb2 -0.00856 -0.01793 0.01705
Sb3 0.00202 0.01132 -0.00472
Sb4 0.00429 -0.00214 -0.00840
Sb5 0.00795 -0.00300 0.00222
Sb6 0.00962 0.00687 0.04993
Sb7 0.01684 0.02453 0.14958
Sb8 0.00355 -0.00385 -0.01934
Sb9 -0.00356 -0.00021 -0.00789
Tl1 -0.00246 -0.00072 -0.00342
Tl2 0.00118 -0.00035 0.00155

O20 moved by -0.00121 -0.00430 -0.01432; energy -122169.773854
Li1 0.00019 -0.00262 -0.00098
Li2 0.00067 -0.00117 0.00211
O1 -0.00109 0.00211 0.00069
O2 0.00057 0.00016 -0.00364
O3 0.01458 0.01026 0.00348
O4 -0.00231 -0.00004 0.00601
O5 -0.00028 -0.00128 0.00240
O6 -0.01686 -0.02050 -0.00913
O7 -0.00183 -0.00080 0.00227
O8 -0.00057 -0.00026 0.00563
O9 -0.00128 -0.00168 -0.00291
O10 0.00109 0.00071 -0.00510
O11 0.00084 0.00018 -0.00518
O12 0.00047 0.00258 -0.00292
O13 0.00111 -0.00103 -0.00292
O14 0.00227 -0.00151 -0.00498
O15 0.00206 -0.00186 0.00058
O16 0.00339 0.00025 0.00552
O17 0.01322 -0.01265 -0.00607
O18 -0.00110 -0.01923 0.01294
O19 -0.02460 0.01791 -0.00642
O20 0.02308 0.04215 0.25369
O21 0.00982 0.01864 -0.01161
O22 -0.00211 -0.00219 -0.01003
O23 0.00245 -0.00396 -0.01187
O24 0.00070 0.00248 -0.00411
O25 -0.00059 -0.00119 -0.00675
O26 -0.00077 -0.00041 -0.00510
O27 0.00185 0.00132 -0.00317
Rb1 0.00045 -0.00179 0.00369
Rb2 -0.00039 -0.00007 -0.00142
Rb3 0.00018 -0.00018 0.00253
Ag1 -0.00009 0.00054 -0.00575
Ag2 0.00267 0.00227 0.00118
Sb1 -0.00222 -0.00654 -0.00188
Sb2 0.01235 0.01606 -0.01907
Sb3 -0.00179 -0.00894 0.00642
Sb4 -0.00152 -0.00321 0.00839
Sb5 -0.01429 0.00669 0.00314
Sb6 -0.00994 -0.00921 -0.05132
Sb7 -0.01348 -0.02549 -0.16833
Sb8 0.00229 0.00249 0.01703
Sb9 -0.00152 -0.00020 0.00831
Tl1 0.00385 0.00099 0.00746
Tl2 -0.00155 0.00021 -0.00283

O21 moved by 0.01500 0.00000 0.00001; energy -122169.774559
Li1 -0.00063 -0.00069 0.00021
Li2 0.00053 -0.00040 0.00077
O1 0.00231 -0.00145 0.00200
O2 0.00061 -0.00014 -0.00083
O3 0.00526 0.00427 -0.00182
O4 0.00226 -0.00392 0.00182
O5 -0.00010 -0.00047 -0.00011
O6 0.00367 0.00926 -0.00335
O7 -0.00307 -0.01068 0.00130
O8 -0.00625 0.02233 0.01088
O9 0.00062 0.00515 -0.00162
O10 -0.00572 -0.00091 -0.00018
O11 0.01358 0.00695 -0.02034
O12 0.00046 0.00253 -0.00216
O13 0.00117 -0.00089 -0.00185
O14 0.00129 -0.00130 -0.00258
O15 0.00147 -0.00127 -0.00053
O16 0.00375 -0.00113 -0.00137
O17 0.00134 -0.00155 -0.00119
O18 -0.00234 -0.00740 -0.00414
O19 0.02510 0.00345 -0.01060
O20 0.00238 0.00298 -0.01199
O21 -0.15752 -0.12305 0.03701
O22 0.00421 0.01574 0.01247
O23 -0.00558 0.00432 0.00341
O24 -0.00384 -0.00452 -0.00363
O25 -0.00101 0.00039 0.00039
O26 -0.00073 0.00145 0.00082
O27 0.00028 0.00006 -0.00169
Rb1 0.00013 0.00009 0.00123
Rb2 -0.00170 -0.00038 -0.00052
Rb3 -0.00372 0.00197 -0.00332
Ag1 0.00321 0.00251 0.00381
Ag2 0.00099 0.00100 0.00033
Sb1 -0.00323 -0.00117 -0.00048
Sb2 0.01140 -0.00009 0.00052
Sb3 0.03280 0.02490 -0.00800
Sb4 0.00621 0.00130 0.01150
Sb5 -0.00473 0.00339 0.00513
Sb6 -0.00767 0.00422 0.01435
Sb7 0.07421 0.05344 -0.01099
Sb8 0.01178 -0.00720 -0.00729
Sb9 -0.00327 -0.00169 0.00056
Tl1 -0.00340 -0.00148 -0.00051
Tl2 0.00341 0.00008 -0.00740

O21 moved by -0.01500 0.00000 -0.00001; energy -122169.774565
Li1 -0.00134 0.00046 -0.00078
Li2 0.00068 -0.00137 0.00007
O1 0.00174 -0.00139 0.00122
O2 -0.00076 -0.00004 -0.00022
O3 -0.00255 -0.00217 0.00077
O4 -0.00379 0.00423 -0.00167
O5 0.00099 -0.00065 -0.00071
O6 -0.00541 -0.00940 0.00052
O7 0.00266 0.01053 -0.00089
O8 0.00561 -0.02153 -0.00864
O9 -0.00234 -0.00592 0.00113
O10 0.00783 0.00122 0.00072
O11 -0.01624 -0.00612 0.01769
O12 0.00073 -0.00085 0.00258
O13 0.00102 -0.00058 -0.00079
O14 -0.00096 0.00197 0.00169
O15 0.00118 -0.00039 -0.00031
O16 -0.00299 0.00202 0.00260
O17 -0.00158 0.00060 0.00137
O18 0.00064 0.00860 0.00516
O19 -0.02633 -0.00290 0.01168
O20 -0.00157 -0.00355 0.01218
O21 0.15938 0.12849 -0.03637
O22 -0.00484 -0.01732 -0.01205
O23 0.00443 -0.00246 -0.00219
O24 0.00200 0.00649 0.00247
O25 0.00172 -0.00157 -0.00138
O26 -0.00097 0.00000 -0.00011
O27 0.00000 0.00072 -0.00063
Rb1 -0.00006 0.00102 -0.00081
Rb2 0.00196 -0.00014 0.00041
Rb3 0.00308 -0.00089 0.00234
Ag1 -0.00606 -0.00269 -0.00480
Ag2 -0.00095 0.00041 -0.00030
Sb1 0.00041 0.00192 0.00132
Sb2 -0.00778 -0.00184 -0.00212
Sb3 -0.03266 -0.02243 0.00973
Sb4 -0.00320 -0.00667 -0.01158
Sb5 -0.00157 0.00027 0.00014
Sb6 0.00747 -0.00676 -0.01591
Sb7 -0.07352 -0.05776 0.01129
Sb8 -0.00603 0.00584 0.00480
Sb9 -0.00173 0.00123 -0.00026
Tl1 0.00475 0.00185 0.00451
Tl2 -0.00311 -0.00047 0.00612

O21 moved by 0.00414 0.01442 0.00000; energy -122169.772902
Li1 -0.00083 -0.00148 0.00072
Li2 0.00129 -0.00040 -0.00003
O1 0.00150 0.00003 -0.00021
O2 -0.00010 0.00087 -0.00144
O3 0.00606 0.00536 -0.00290
O4 -0.00123 0.00271 0.00188
O5 -0.00166 0.00151 0.00042
O6 0.00778 0.01738 -0.00458
O7 -0.01215 0.02168 0.00076
O8 0.00287 0.04117 0.02138
O9 0.00485 0.01688 -0.00540
O10 0.00206 -0.00198 -0.01556
O11 0.01689 0.00106 -0.02083
O12 0.00282 0.00525 -0.00378
O13 0.00220 -0.00231 -0.00215
O14 0.00044 -0.00227 -0.00286
O15 0.00147 -0.00065 -0.00071
O16 0.00299 -0.00173 -0.00127
O17 0.00093 -0.00278 -0.00049
O18 -0.00886 -0.00718 0.00650
O19 0.01187 -0.00498 -0.00547
O20 0.01422 -0.00095 -0.02286
O21 -0.16208 -0.34793 0.10021
O22 0.01104 0.01446 0.01738
O23 -0.00372 0.03837 0.01375
O24 -0.00696 -0.00613 0.00683
O25 -0.00043 0.00118 0.00055
O26 -0.00108 0.00347 0.00359
O27 -0.00036 -0.00073 -0.00099
Rb1 0.00032 -0.00109 0.00241
Rb2 -0.00112 -0.00223 -0.00019
Rb3 -0.00061 0.00275 -0.00124
Ag1 0.00237 0.00562 -0.00162
Ag2 0.00049 0.00171 -0.00068
Sb1 -0.00160 -0.00508 0.00098
Sb2 0.01714 -0.01706 -0.01381
Sb3 0.03001 0.11665 -0.05134
Sb4 -0.00104 0.01203 0.01305
Sb5 -0.00485 0.00480 0.00461
Sb6 -0.00799 0.01525 0.00905
Sb7 0.07484 0.09628 -0.02334
Sb8 0.00547 -0.01339 -0.02302
Sb9 -0.00417 -0.00387 0.00080
Tl1 -0.00316 -0.00871 0.00399
Tl2 0.00208 0.00649 -0.00214

O21 moved by -0.00414 -0.01442 0.00000; energy -122169.772922
Li1 -0.00115 0.00124 -0.00130
Li2 -0.00010 -0.00137 0.00085
O1 0.00255 -0.00284 0.00337
O2 -0.00005 -0.00104 0.00035
O3 -0.00336 -0.00322 0.00178
O4 -0.00035 -0.00226 -0.00175
O5 0.00249 -0.00262 -0.00123
O6 -0.00952 -0.01737 0.00171
O7 0.01128 -0.02142 -0.00036
O8 -0.00303 -0.03929 -0.01840
O9 -0.00664 -0.01760 0.00485
O10 0.00003 0.00219 0.01583
O11 -0.01953 -0.00055 0.01823
O12 -0.00160 -0.00356 0.00418
O13 0.00001 0.00081 -0.00051
O14 -0.00008 0.00292 0.00196
O15 0.00120 -0.00100 -0.00014
O16 -0.00221 0.00257 0.00244
O17 -0.00118 0.00183 0.00067
O18 0.00711 0.00819 -0.00554
O19 -0.01242 0.00574 0.00625
O20 -0.01358 0.00059 0.02323
O21 0.16767 0.34516 -0.09367
O22 -0.01190 -0.01594 -0.01706
O23 0.00271 -0.03777 -0.01276
O24 0.00519 0.00815 -0.00793
O25 0.00115 -0.00234 -0.00158
O26 -0.00059 -0.00203 -0.00294
O27 0.00065 0.00152 -0.00134
Rb1 -0.00024 0.00218 -0.00199
Rb2 0.00135 0.00175 0.00007
Rb3 -0.00005 -0.00165 0.00021
Ag1 -0.00521 -0.00579 0.00045
Ag2 -0.00044 -0.00028 0.00071
Sb1 -0.00122 0.00576 -0.00009
Sb2 -0.01323 0.01498 0.01198
Sb3 -0.02704 -0.10202 0.04570
Sb4 0.00397 -0.01733 -0.01309
Sb5 -0.00147 -0.00110 0.00071
Sb6 0.00785 -0.01774 -0.01031
Sb7 -0.08076 -0.10513 0.02502
Sb8 0.00033 0.01199 0.02078
Sb9 -0.00085 0.00341 -0.00042
Tl1 0.00460 0.00896 0.00008
Tl2 -0.00238 -0.00666 0.00097

O21 moved by 0.00121 0.00430 0.01432; energy -122169.775108
Li1 -0.00115 0.00037 -0.00143
Li2 0.00182 -0.00149 -0.00002
O1 0.00288 -0.00256 0.00468
O2 -0.00020 -0.00009 0.00175
O3 -0.00065 0.00004 0.00000
O4 -0.00088 0.00002 -0.00071
O5 -0.00019 0.00068 0.00091
O6 -0.00075 0.00255 -0.00469
O7 -0.00153 -0.00193 -0.00700
O8 0.00276 0.02349 -0.00032
O9 -0.00025 -0.00068 -0.00106
O10 -0.00359 -0.00796 0.01685
O11 -0.00811 -0.00376 -0.00188
O12 -0.00152 -0.00127 0.00262
O13 0.00028 0.00052 0.00229
O14 -0.00104 0.00110 0.00186
O15 0.00056 -0.00106 0.00056
O16 0.00076 0.00057 0.00120
O17 -0.00131 0.00008 0.00261
O18 -0.00702 0.00623 0.00553
O19 -0.00115 -0.00038 -0.00591
O20 -0.01350 -0.00887 0.00994
O21 -0.01510 -0.01773 -0.08435
O22 0.01014 0.01445 0.00626
O23 -0.00068 0.00699 -0.00575
O24 -0.00690 0.00802 0.00715
O25 0.00012 0.00033 0.00275
O26 -0.00111 0.00150 0.00130
O27 -0.00043 0.00067 0.00062
Rb1 -0.00048 0.00155 -0.00172
Rb2 -0.00012 -0.00059 0.00142
Rb3 -0.00265 0.00133 -0.00125
Ag1 0.00234 -0.00022 0.00777
Ag2 -0.00095 0.00057 -0.00229
Sb1 -0.00043 0.00096 -0.00120
Sb2 0.00757 -0.00842 0.00283
Sb3 0.00243 -0.00698 0.03443
Sb4 0.01264 -0.00364 -0.01039
Sb5 -0.00071 0.00015 -0.00209
Sb6 0.00910 -0.00210 -0.00112
Sb7 0.01234 0.01260 0.02244
Sb8 0.00518 -0.01172 -0.00406
Sb9 -0.00059 0.00010 -0.00495
Tl1 -0.00208 -0.00180 0.00277
Tl2 0.00411 -0.00161 0.00166

O21 moved by -0.00121 -0.00430 -0.01432; energy -122169.775090
Li1 -0.00083 -0.00060 0.00086
Li2 -0.00063 -0.00026 0.00085
O1 0.00119 -0.00028 -0.00145
O2 0.00006 -0.00008 -0.00281
O3 0.00336 0.00210 -0.00111
O4 -0.00067 0.00037 0.00084
O5 0.00107 -0.00179 -0.00175
O6 -0.00098 -0.00263 0.00186
O7 0.00097 0.00183 0.00746
O8 -0.00313 -0.02228 0.00254
O9 -0.00145 -0.00002 0.00054
O10 0.00578 0.00853 -0.01696
O11 0.00518 0.00440 -0.00033
O12 0.00276 0.00296 -0.00220
O13 0.00194 -0.00202 -0.00496
O14 0.00139 -0.00042 -0.00274
O15 0.00210 -0.00060 -0.00140
O16 0.00004 0.00028 -0.00003
O17 0.00106 -0.00105 -0.00243
O18 0.00510 -0.00500 -0.00444
O19 0.00070 0.00102 0.00666
O20 0.01397 0.00816 -0.00974
O21 0.01245 0.01619 0.08503
O22 -0.01101 -0.01607 -0.00572
O23 -0.00054 -0.00514 0.00705
O24 0.00525 -0.00627 -0.00854
O25 0.00059 -0.00150 -0.00375
O26 -0.00059 -0.00005 -0.00057
O27 0.00072 0.00010 -0.00295
Rb1 0.00056 -0.00046 0.00215
Rb2 0.00037 0.00009 -0.00152
Rb3 0.00203 -0.00024 0.00022
Ag1 -0.00463 0.00001 -0.00802
Ag2 0.00100 0.00085 0.00231
Sb1 -0.00241 -0.00023 0.00209
Sb2 -0.00388 0.00635 -0.00451
Sb3 -0.00208 0.00916 -0.03206
Sb4 -0.00991 -0.00174 0.01035
Sb5 -0.00562 0.00354 0.00740
Sb6 -0.00922 -0.00035 -0.00016
Sb7 -0.00734 -0.01028 -0.02319
Sb8 0.00065 0.01041 0.00152
Sb9 -0.00443 -0.00057 0.00526
Tl1 0.00346 0.00212 0.00123
Tl2 -0.00445 0.00149 -0.00289

O22 moved by 0.01500 0.00000 0.00001; energy -122169.774063
Li1 -0.00106 -0.00020 -0.00054
Li2 -0.00399 0.00354 -0.00086
O1 0.00347 -0.00197 0.00112
O2 0.00138 -0.00087 0.00040
O3 0.00200 0.00148 -0.00137
O4 0.00161 -0.00085 -0.00193
O5 0.00078 -0.00025 -0.00215
O6 -0.00119 0.01049 -0.01412
O7 -0.00715 0.00737 -0.00362
O8 -0.00344 0.00327 0.00217
O9 -0.00721 -0.00257 0.00103
O10 -0.00048 0.00446 0.00027
O11 -0.00026 0.00253 -0.00017
O12 0.00120 0.00085 -0.00014
O13 0.00216 -0.00073 -0.00399
O14 0.00564 0.00062 -0.00319
O15 0.00251 -0.00030 -0.00099
O16 0.00215 -0.00085 -0.00116
O17 0.00008 -0.00071 -0.00018
O18 -0.00241 0.00050 -0.00082
O19 0.00325 -0.00687 -0.01618
O20 -0.00304 0.00154 0.00156
O21 0.00369 0.01012 0.00870
O22 -0.22556 0.09182 -0.00771
O23 0.02102 -0.01493 0.02998
O24 0.02670 0.00769 -0.01056
O25 0.00208 -0.00475 -0.00412
O26 0.00808 -0.00432 -0.00086
O27 0.00209 -0.00019 -0.00155
Rb1 0.00134 0.00020 -0.00020
Rb2 -0.00216 0.00152 0.00014
Rb3 0.00271 -0.00591 -0.00075
Ag1 -0.00168 -0.00055 -0.00151
Ag2 0.00130 -0.00007 0.00102
Sb1 -0.00421 0.00078 0.00125
Sb2 0.00223 -0.00515 0.00318
Sb3 0.00540 -0.00521 -0.00271
Sb4 -0.00345 -0.01643 0.00797
Sb5 -0.00524 0.00329 0.00586
Sb6 0.00172 -0.00159 0.00603
Sb7 0.04894 -0.00912 0.01849
Sb8 0.11360 -0.07158 -0.01308
Sb9 -0.00856 0.00385 0.00131
Tl1 0.02228 0.00049 0.00694
Tl2 -0.00836 -0.00043 -0.00293

O22 moved by -0.01500 0.00000 -0.00001; energy -122169.774100
Li1 -0.00092 -0.00004 -0.00003
Li2 0.00517 -0.00532 0.00171
O1 0.00059 -0.00087 0.00207
O2 -0.00153 0.00068 -0.00149
O3 0.00073 0.00067 0.00026
O4 -0.00312 0.00123 0.00208
O5 0.00011 -0.00087 0.00130
O6 -0.00042 -0.01050 0.01127
O7 0.00667 -0.00740 0.00412
O8 0.00300 -0.00253 0.00001
O9 0.00545 0.00208 -0.00157
O10 0.00263 -0.00408 0.00006
O11 -0.00279 -0.00185 -0.00198
O12 0.00002 0.00083 0.00057
O13 0.00005 -0.00075 0.00130
O14 -0.00525 0.00006 0.00229
O15 0.00016 -0.00135 0.00014
O16 -0.00135 0.00170 0.00232
O17 -0.00031 -0.00027 0.00034
O18 0.00065 0.00061 0.00180
O19 -0.00367 0.00750 0.01703
O20 0.00380 -0.00209 -0.00171
O21 -0.00536 -0.01116 -0.00630
O22 0.21946 -0.08519 0.01038
O23 -0.02197 0.01642 -0.02786
O24 -0.02769 -0.00556 0.00913
O25 -0.00138 0.00356 0.00302
O26 -0.00988 0.00582 0.00159
O27 -0.00179 0.00097 -0.00080
Rb1 -0.00127 0.00090 0.00064
Rb2 0.00243 -0.00200 -0.00027
Rb3 -0.00343 0.00728 -0.00032
Ag1 -0.00115 0.00036 0.00031
Ag2 -0.00124 0.00148 -0.00099
Sb1 0.00134 -0.00005 -0.00034
Sb2 0.00138 0.00297 -0.00489
Sb3 -0.00517 0.00765 0.00439
Sb4 0.00628 0.01092 -0.00800
Sb5 -0.00110 0.00039 -0.00052
Sb6 -0.00190 -0.00084 -0.00727
Sb7 -0.04501 0.01076 -0.01953
Sb8 -0.10169 0.06304 0.00806
Sb9 0.00357 -0.00429 -0.00097
Tl1 -0.02215 -0.00107 -0.00300
Tl2 0.00804 0.00025 0.00166

O22 moved by 0.00414 0.01442 0.00000; energy -122169.774625
Li1 -0.00104 -0.00023 -0.00027
Li2 -0.00094 0.00148 -0.00126
O1 0.00150 -0.00100 0.00189
O2 -0.00059 0.00090 -0.00098
O3 0.00011 -0.00104 0.00051
O4 0.00034 -0.00018 -0.00156
O5 0.00078 0.00005 -0.00181
O6 0.00277 0.00482 -0.01493
O7 -0.00101 0.00545 -0.00229
O8 -0.00065 0.00444 -0.00019
O9 0.00059 0.03327 -0.00590
O10 0.00670 0.00916 -0.00060
O11 -0.00176 0.00396 -0.00068
O12 0.00122 0.00298 0.00009
O13 0.00108 -0.00075 -0.00188
O14 0.00010 -0.00029 -0.00129
O15 0.00171 0.00000 -0.00084
O16 -0.00097 0.00143 0.00257
O17 -0.00002 -0.00060 0.00063
O18 0.00044 0.00319 0.00078
O19 -0.00658 0.00485 0.01591
O20 0.00119 -0.00151 0.00229
O21 0.01651 0.01313 0.01423
O22 0.02284 -0.16173 -0.01210
O23 -0.00826 -0.00714 -0.00687
O24 0.01120 -0.00336 -0.00354
O25 -0.00337 0.00090 0.00391
O26 -0.00183 0.00276 0.00215
O27 -0.00070 -0.00100 -0.00008
Rb1 -0.00051 -0.00017 -0.00076
Rb2 0.00046 -0.00194 0.00045
Rb3 -0.00346 0.00680 -0.00059
Ag1 -0.00240 -0.00039 -0.00269
Ag2 -0.00017 0.00142 -0.00022
Sb1 -0.00099 0.00141 0.00193
Sb2 0.00083 -0.00730 0.00275
Sb3 -0.00584 -0.02526 0.01010
Sb4 -0.00244 -0.00616 0.00271
Sb5 -0.00320 0.00264 0.00183
Sb6 -0.00065 -0.00228 -0.00951
Sb7 0.00359 0.03131 -0.00858
Sb8 -0.04322 0.07471 0.01430
Sb9 0.00116 -0.00422 -0.00241
Tl1 0.01678 0.01254 0.00408
Tl2 -0.00133 0.00296 -0.00134

O22 moved by -0.00414 -0.01442 0.00000; energy -122169.774639
Li1 -0.00094 0.00000 -0.00029
Li2 0.00215 -0.00327 0.00211
O1 0.00255 -0.00184 0.00130
O2 0.00044 -0.00107 -0.00010
O3 0.00262 0.00317 -0.00161
O4 -0.00188 0.00056 0.00171
O5 0.00011 -0.00117 0.00097
O6 -0.00454 -0.00489 0.01229
O7 0.00044 -0.00540 0.00277
O8 0.00020 -0.00366 0.00243
O9 -0.00222 -0.03503 0.00541
O10 -0.00443 -0.00874 0.00079
O11 -0.00122 -0.00341 -0.00151
O12 0.00003 -0.00129 0.00031
O13 0.00114 -0.00075 -0.00078
O14 0.00022 0.00095 0.00042
O15 0.00095 -0.00166 -0.00001
O16 0.00176 -0.00057 -0.00140
O17 -0.00022 -0.00037 -0.00046
O18 -0.00221 -0.00208 0.00021
O19 0.00599 -0.00425 -0.01502
O20 -0.00042 0.00094 -0.00246
O21 -0.01775 -0.01402 -0.01157
O22 -0.02419 0.16210 0.01384
O23 0.00680 0.00926 0.00804
O24 -0.01300 0.00521 0.00242
O25 0.00413 -0.00207 -0.00501
O26 0.00006 -0.00126 -0.00140
O27 0.00100 0.00179 -0.00224
Rb1 0.00059 0.00125 0.00120
Rb2 -0.00020 0.00143 -0.00058
Rb3 0.00254 -0.00533 -0.00052
Ag1 -0.00045 0.00020 0.00145
Ag2 0.00022 -0.00001 0.00024
Sb1 -0.00186 -0.00068 -0.00104
Sb2 0.00283 0.00515 -0.00450
Sb3 0.00610 0.02774 -0.00856
Sb4 0.00521 0.00096 -0.00275
Sb5 -0.00313 0.00104 0.00347
Sb6 0.00047 -0.00017 0.00818
Sb7 0.00043 -0.02947 0.00725
Sb8 0.05140 -0.07699 -0.01778
Sb9 -0.00618 0.00374 0.00272
Tl1 -0.01662 -0.01299 -0.00006
Tl2 0.00105 -0.00306 0.00009

O22 moved by 0.00121 0.00430 0.01432; energy -122169.774111
Li1 -0.00129 -0.00001 -0.00195
Li2 0.00152 -0.00113 -0.00052
O1 -0.00001 0.00065 0.00551
O2 -0.00125 0.00088 0.00117
O3 -0.00109 -0.00113 0.00280
O4 -0.00404 0.00017 0.00183
O5 -0.00044 -0.00081 0.00389
O6 -0.01240 -0.02319 0.01195
O7 -0.00162 0.00328 -0.00574
O8 0.00082 0.00109 -0.00079
O9 0.00168 0.02132 -0.01182
O10 0.00149 -0.00032 -0.00316
O11 -0.00186 0.00148 -0.00570
O12 0.00085 0.00396 0.00000
O13 -0.00004 -0.00076 0.00123
O14 -0.00099 -0.00029 0.00120
O15 0.00056 -0.00123 0.00140
O16 -0.00189 0.00237 0.00611
O17 0.00033 0.00056 0.00407
O18 0.00113 0.00295 0.00280
O19 -0.00913 0.01197 0.02316
O20 0.00159 0.00143 0.01034
O21 0.01626 0.01746 0.00594
O22 -0.00342 -0.05952 -0.21351
O23 0.02361 -0.01797 0.00145
O24 -0.01221 -0.00414 -0.00425
O25 -0.01404 0.01399 0.01413
O26 -0.00306 0.00269 -0.00254
O27 -0.00301 -0.00100 0.00112
Rb1 -0.00153 -0.00062 -0.00189
Rb2 -0.00003 -0.00040 0.00100
Rb3 -0.00096 0.00147 0.00238
Ag1 -0.00318 -0.00010 -0.00426
Ag2 -0.00137 0.00351 -0.00505
Sb1 0.00315 -0.00012 -0.00470
Sb2 0.00672 0.00867 -0.00363
Sb3 -0.00439 -0.01779 0.02039
Sb4 0.00319 0.00340 -0.00051
Sb5 -0.00156 0.00233 -0.00505
Sb6 0.00068 -0.00540 -0.02048
Sb7 0.02311 0.01256 0.10954
Sb8 -0.01444 0.02860 0.05236
Sb9 0.00973 -0.01055 -0.00356
Tl1 0.00486 -0.00025 0.01240
Tl2 -0.00203 -0.00004 0.00093

O22 moved by -0.00121 -0.00430 -0.01432; energy -122169.774178
Li1 -0.00069 -0.00022 0.00137
Li2 -0.00032 -0.00063 0.00132
O1 0.00408 -0.00351 -0.00233
O2 0.00110 -0.00105 -0.00221
O3 0.00379 0.00323 -0.00387
O4 0.00246 0.00021 -0.00168
O5 0.00132 -0.00030 -0.00471
O6 0.01046 0.02265 -0.01458
O7 0.00104 -0.00325 0.00610
O8 -0.00125 -0.00033 0.00296
O9 -0.00333 -0.02185 0.01133
O10 0.00068 0.00065 0.00346
O11 -0.00115 -0.00085 0.00347
O12 0.00037 -0.00231 0.00046
O13 0.00226 -0.00073 -0.00385
O14 0.00129 0.00096 -0.00202
O15 0.00209 -0.00043 -0.00223
O16 0.00263 -0.00149 -0.00488
O17 -0.00059 -0.00152 -0.00390
O18 -0.00286 -0.00179 -0.00181
O19 0.00822 -0.01099 -0.02183
O20 -0.00079 -0.00201 -0.01047
O21 -0.01735 -0.01808 -0.00348
O22 -0.00094 0.05806 0.19982
O23 -0.02459 0.01951 -0.00040
O24 0.01024 0.00602 0.00321
O25 0.01500 -0.01541 -0.01542
O26 0.00136 -0.00119 0.00332
O27 0.00334 0.00180 -0.00341
Rb1 0.00162 0.00174 0.00231
Rb2 0.00029 -0.00012 -0.00110
Rb3 0.00037 -0.00049 -0.00336
Ag1 0.00032 -0.00008 0.00302
Ag2 0.00141 -0.00211 0.00512
Sb1 -0.00596 0.00086 0.00554
Sb2 -0.00305 -0.01073 0.00191
Sb3 0.00460 0.02000 -0.01846
Sb4 -0.00036 -0.00860 0.00035
Sb5 -0.00475 0.00132 0.01027
Sb6 -0.00087 0.00293 0.01894
Sb7 -0.01642 -0.00973 -0.09710
Sb8 0.02138 -0.03078 -0.05460
Sb9 -0.01480 0.01013 0.00380
Tl1 -0.00341 0.00057 -0.00826
Tl2 0.00175 -0.00006 -0.00214

O23 moved by 0.01500 0.00000 0.00001; energy -122169.774269
Li1 -0.00045 -0.00034 -0.00044
Li2 -0.00153 -0.00086 0.00121
O1 0.00196 -0.00140 0.00223
O2 0.00150 -0.00141 -0.00203
O3 0.00352 0.00059 -0.00038
O4 0.00657 -0.00054 -0.00192
O5 0.00222 -0.00074 -0.00246
O6 0.02803 0.01103 -0.01015
O7 0.00082 0.00235 0.00050
O8 -0.00223 0.00353 0.00036
O9 0.00195 0.00881 0.00616
O10 -0.00156 0.00256 0.00176
O11 -0.00527 0.00308 -0.00223
O12 -0.00069 0.00045 -0.00021
O13 0.00086 -0.00036 -0.00282
O14 0.00232 0.00003 -0.00126
O15 0.00238 -0.00021 -0.00059
O16 0.00197 0.00030 0.00281
O17 0.00174 -0.00125 0.00010
O18 0.00004 0.00054 0.00020
O19 0.01049 -0.00486 -0.00076
O20 0.00181 -0.00358 -0.00224
O21 -0.00573 -0.00248 0.00207
O22 0.02105 -0.01451 0.02759
O23 -0.19586 0.08019 -0.01948
O24 -0.00095 0.01344 -0.01376
O25 -0.00271 0.00137 0.00165
O26 0.00022 -0.00505 -0.01458
O27 0.00087 0.00116 -0.00199
Rb1 -0.00019 0.00031 0.00002
Rb2 0.00346 -0.00653 -0.00037
Rb3 -0.00235 0.00232 -0.00056
Ag1 0.00050 -0.00055 -0.00023
Ag2 0.00056 0.00061 -0.00006
Sb1 -0.00456 0.00188 0.00212
Sb2 -0.00477 -0.01438 0.00761
Sb3 0.00394 -0.00392 -0.00130
Sb4 0.00213 -0.00760 0.00145
Sb5 -0.00491 0.00178 0.00222
Sb6 -0.00740 0.00206 -0.00038
Sb7 0.09670 -0.05323 -0.00846
Sb8 0.05344 -0.01062 0.02630
Sb9 0.00033 -0.00072 0.00587
Tl1 -0.00800 -0.00257 -0.00192
Tl2 -0.00224 -0.00066 -0.00164

O23 moved by -0.01500 0.00000 -0.00001; energy -122169.774259
Li1 -0.00152 0.00012 -0.00014
Li2 0.00275 -0.00091 -0.00037
O1 0.00209 -0.00143 0.00100
O2 -0.00164 0.00124 0.00099
O3 -0.00080 0.00154 -0.00068
O4 -0.00814 0.00091 0.00209
O5 -0.00133 -0.00039 0.00166
O6 -0.03068 -0.01142 0.00761
O7 -0.00133 -0.00239 -0.00009
O8 0.00181 -0.00278 0.00178
O9 -0.00349 -0.00942 -0.00675
O10 0.00375 -0.00218 -0.00146
O11 0.00221 -0.00244 0.00002
O12 0.00191 0.00123 0.00065
O13 0.00135 -0.00113 0.00019
O14 -0.00201 0.00064 0.00041
O15 0.00028 -0.00145 -0.00024
O16 -0.00118 0.00057 -0.00158
O17 -0.00198 0.00029 0.00010
O18 -0.00179 0.00058 0.00079
O19 -0.01087 0.00542 0.00157
O20 -0.00106 0.00308 0.00226
O21 0.00427 0.00133 0.00024
O22 -0.02195 0.01353 -0.02770
O23 0.20045 -0.08489 0.01877
O24 -0.00095 -0.01159 0.01266
O25 0.00343 -0.00253 -0.00256
O26 -0.00195 0.00648 0.01529
O27 -0.00058 -0.00038 -0.00031
Rb1 0.00026 0.00078 0.00039
Rb2 -0.00314 0.00579 0.00031
Rb3 0.00171 -0.00123 -0.00044
Ag1 -0.00333 0.00035 -0.00100
Ag2 -0.00052 0.00081 0.00008
Sb1 0.00174 -0.00114 -0.00131
Sb2 0.00839 0.01244 -0.00938
Sb3 -0.00375 0.00625 0.00304
Sb4 0.00069 0.00236 -0.00157
Sb5 -0.00140 0.00189 0.00302
Sb6 0.00720 -0.00456 -0.00104
Sb7 -0.09806 0.06144 0.00980
Sb8 -0.04714 0.00935 -0.02887
Sb9 -0.00534 0.00023 -0.00570
Tl1 0.00935 0.00291 0.00599
Tl2 0.00225 0.00074 0.00048

O23 moved by 0.00414 0.01442 0.00000; energy -122169.774779
Li1 -0.00105 0.00023 0.00000
Li2 0.00092 0.00097 0.00021
O1 0.00231 -0.00194 0.00283
O2 -0.00079 0.00077 0.00179
O3 0.00035 -0.00063 0.00071
O4 -0.00085 -0.00087 -0.00093
O5 0.00038 -0.00021 -0.00062
O6 0.01125 -0.00375 -0.00449
O7 -0.00036 0.00316 -0.00030
O8 0.00370 0.00829 0.00071
O9 0.01617 0.01151 0.01064
O10 0.00126 0.00333 -0.00114
O11 -0.00069 0.00397 -0.00260
O12 0.00139 0.00251 0.00080
O13 0.00132 -0.00039 -0.00248
O14 0.00109 0.00054 -0.00123
O15 0.00137 -0.00022 -0.00089
O16 0.00018 0.00192 0.00064
O17 -0.00079 0.00005 0.00062
O18 -0.00043 0.00299 0.00049
O19 -0.00071 0.00248 0.00108
O20 -0.00375 0.00182 0.00370
O21 0.00110 0.03666 -0.00391
O22 -0.00932 -0.00853 -0.00839
O23 0.02450 -0.14266 -0.01506
O24 0.00287 0.00438 -0.01374
O25 0.00154 -0.00209 0.00213
O26 -0.00405 0.00343 0.01364
O27 -0.00084 -0.00173 0.00021
Rb1 -0.00035 0.00071 -0.00089
Rb2 -0.00370 0.00763 0.00023
Rb3 0.00028 -0.00084 -0.00016
Ag1 -0.00257 -0.00112 -0.00257
Ag2 -0.00011 0.00081 -0.00029
Sb1 -0.00116 0.00249 -0.00060
Sb2 -0.00055 -0.00479 0.00113
Sb3 -0.00672 -0.02432 0.01198
Sb4 0.00026 -0.00801 0.00237
Sb5 -0.00264 0.00206 0.00311
Sb6 0.00390 -0.00556 -0.00307
Sb7 -0.03299 0.06422 0.01436
Sb8 0.00506 0.03181 -0.00080
Sb9 -0.00365 -0.00083 -0.00886
Tl1 -0.00271 0.00385 0.00082
Tl2 -0.00045 0.00592 -0.00120

O23 moved by -0.00414 -0.01442 0.00000; energy -122169.774761
Li1 -0.00093 -0.00046 -0.00057
Li2 0.00029 -0.00274 0.00061
O1 0.00174 -0.00089 0.00038
O2 0.00065 -0.00095 -0.00285
O3 0.00237 0.00275 -0.00180
O4 -0.00067 0.00126 0.00107
O5 0.00050 -0.00090 -0.00022
O6 -0.01300 0.00372 0.00164
O7 -0.00023 -0.00309 0.00075
O8 -0.00420 -0.00754 0.00156
O9 -0.01818 -0.01228 -0.01148
O10 0.00092 -0.00299 0.00137
O11 -0.00231 -0.00337 0.00036
O12 -0.00016 -0.00082 -0.00038
O13 0.00090 -0.00110 -0.00016
O14 -0.00076 0.00013 0.00037
O15 0.00129 -0.00144 0.00006
O16 0.00061 -0.00107 0.00057
O17 0.00054 -0.00101 -0.00043
O18 -0.00134 -0.00187 0.00051
O19 0.00031 -0.00194 -0.00029
O20 0.00445 -0.00232 -0.00368
O21 -0.00268 -0.03655 0.00621
O22 0.00892 0.00696 0.00920
O23 -0.02455 0.14341 0.01515
O24 -0.00464 -0.00255 0.01247
O25 -0.00083 0.00095 -0.00303
O26 0.00244 -0.00200 -0.01302
O27 0.00113 0.00252 -0.00252
Rb1 0.00043 0.00038 0.00132
Rb2 0.00428 -0.00862 -0.00025
Rb3 -0.00092 0.00196 -0.00084
Ag1 -0.00029 0.00095 0.00131
Ag2 0.00016 0.00061 0.00030
Sb1 -0.00167 -0.00176 0.00147
Sb2 0.00423 0.00257 -0.00289
Sb3 0.00693 0.02666 -0.01016
Sb4 0.00254 0.00277 -0.00243
Sb5 -0.00368 0.00160 0.00215
Sb6 -0.00406 0.00309 0.00167
Sb7 0.03523 -0.06168 -0.01451
Sb8 0.00106 -0.03325 -0.00136
Sb9 -0.00135 0.00035 0.00914
Tl1 0.00403 -0.00363 0.00318
Tl2 0.00046 -0.00582 0.00003

O23 moved by 0.00121 0.00430 0.01432; energy -122169.774128
Li1 -0.00167 0.00116 -0.00470
Li2 0.00372 -0.00042 -0.00067
O1 0.00273 -0.00041 0.00672
O2 -0.00165 0.00173 0.00540
O3 -0.00175 -0.00108 0.00180
O4 -0.00143 -0.00083 0.00111
O5 -0.00018 -0.00040 0.00224
O6 -0.01350 -0.00737 -0.00838
O7 -0.00018 0.00140 -0.00517
O8 0.00016 0.00083 -0.00170
O9 0.01677 0.01608 0.00321
O10 0.00225 0.00035 -0.00223
O11 -0.00221 0.00193 -0.00680
O12 0.00142 0.00229 0.00263
O13 0.00056 -0.00102 0.00327
O14 -0.00360 0.00017 0.00330
O15 0.00097 -0.00200 0.00202
O16 -0.00057 0.00146 0.00230
O17 -0.00230 0.00175 0.00347
O18 -0.00036 0.00395 0.00034
O19 -0.00117 0.00237 -0.00305
O20 -0.01321 0.01356 0.01062
O21 0.00247 0.02273 -0.01072
O22 0.02442 -0.01813 0.00102
O23 -0.00915 -0.05154 -0.20873
O24 -0.01021 -0.02071 0.01514
O25 0.00235 0.00021 0.01069
O26 -0.00508 0.00872 0.01963
O27 -0.00207 -0.00147 0.00293
Rb1 -0.00070 0.00088 -0.00273
Rb2 -0.00110 0.00171 0.00296
Rb3 -0.00040 0.00046 0.00046
Ag1 -0.00390 -0.00184 -0.00260
Ag2 -0.00147 0.00164 -0.00221
Sb1 -0.00055 0.00146 -0.00677
Sb2 0.00403 0.00479 -0.00146
Sb3 -0.00501 -0.01812 0.02104
Sb4 0.00453 0.00854 -0.00396
Sb5 0.00122 0.00186 -0.00447
Sb6 0.01177 -0.01047 -0.00362
Sb7 -0.01006 0.02597 0.05433
Sb8 0.02397 0.01315 0.11178
Sb9 -0.00244 -0.00405 -0.01985
Tl1 -0.00434 -0.00054 0.00722
Tl2 -0.00314 -0.00072 0.00414

O23 moved by -0.00121 -0.00430 -0.01432; energy -122169.774027
Li1 -0.00031 -0.00137 0.00410
Li2 -0.00255 -0.00136 0.00151
O1 0.00134 -0.00241 -0.00352
O2 0.00154 -0.00194 -0.00652
O3 0.00445 0.00320 -0.00292
O4 -0.00006 0.00122 -0.00102
O5 0.00107 -0.00072 -0.00311
O6 0.01202 0.00736 0.00543
O7 -0.00038 -0.00139 0.00568
O8 -0.00061 -0.00007 0.00387
O9 -0.01890 -0.01709 -0.00384
O10 -0.00009 0.00000 0.00253
O11 -0.00081 -0.00129 0.00468
O12 -0.00022 -0.00064 -0.00221
O13 0.00165 -0.00048 -0.00596
O14 0.00398 0.00051 -0.00419
O15 0.00171 0.00033 -0.00288
O16 0.00136 -0.00061 -0.00116
O17 0.00205 -0.00270 -0.00330
O18 -0.00139 -0.00280 0.00062
O19 0.00071 -0.00182 0.00385
O20 0.01377 -0.01390 -0.01050
O21 -0.00403 -0.02389 0.01300
O22 -0.02528 0.01712 -0.00004
O23 0.01206 0.05348 0.22543
O24 0.00862 0.02307 -0.01652
O25 -0.00168 -0.00133 -0.01164
O26 0.00367 -0.00757 -0.01939
O27 0.00239 0.00229 -0.00529
Rb1 0.00079 0.00020 0.00316
Rb2 0.00131 -0.00211 -0.00309
Rb3 -0.00025 0.00066 -0.00149
Ag1 0.00104 0.00163 0.00140
Ag2 0.00153 -0.00023 0.00224
Sb1 -0.00234 -0.00071 0.00772
Sb2 -0.00043 -0.00704 -0.00020
Sb3 0.00527 0.02069 -0.01957
Sb4 -0.00173 -0.01392 0.00391
Sb5 -0.00757 0.00182 0.00981
Sb6 -0.01189 0.00798 0.00231
Sb7 0.01313 -0.02330 -0.05548
Sb8 -0.02098 -0.01582 -0.12911
Sb9 -0.00254 0.00360 0.02034
Tl1 0.00569 0.00077 -0.00328
Tl2 0.00287 0.00060 -0.00539

O24 moved by 0.01500 0.00000 0.00001; energy -122169.774149
Li1 -0.00049 -0.00091 0.00017
Li2 0.04162 -0.02227 -0.01622
O1 0.00051 -0.00061 0.00290
O2 0.00028 0.00046 0.00029
O3 0.00242 0.00066 -0.00040
O4 0.00108 -0.00113 -0.00086
O5 0.00107 -0.00057 -0.00088
O6 0.00234 0.00339 -0.00335
O7 0.00065 -0.00057 -0.00079
O8 -0.00148 0.00129 0.00106
O9 0.00350 0.00692 -0.00235
O10 -0.00180 -0.01155 0.00033
O11 -0.00493 0.01709 0.00751
O12 0.00058 0.00696 -0.00163
O13 -0.00542 -0.00047 -0.00392
O14 0.03089 0.01127 -0.03109
O15 0.00189 0.00213 -0.00364
O16 0.00132 0.00029 -0.00011
O17 0.00295 -0.00318 -0.00246
O18 -0.00041 0.00025 -0.00013
O19 0.00222 -0.00159 -0.00279
O20 0.00125 -0.00126 -0.00147
O21 -0.00365 -0.00595 -0.00332
O22 0.02644 0.00406 -0.01494
O23 -0.00062 0.00483 -0.01024
O24 -0.21249 -0.09720 0.06594
O25 0.00112 0.01483 0.01265
O26 -0.00603 0.00202 0.00211
O27 -0.00354 -0.00675 -0.00516
Rb1 -0.00116 0.00036 -0.00036
Rb2 0.00020 -0.00143 0.00033
Rb3 -0.00354 0.00079 -0.00191
Ag1 -0.00041 0.00013 -0.00008
Ag2 -0.00103 0.00277 -0.00233
Sb1 -0.00343 -0.00066 0.00091
Sb2 0.00039 -0.00224 0.00145
Sb3 0.01038 0.00004 0.00205
Sb4 0.03702 0.01408 -0.00801
Sb5 -0.00012 0.00727 0.01955
Sb6 -0.00291 -0.00011 0.00301
Sb7 -0.00075 0.00588 0.01563
Sb8 0.08018 0.05610 -0.00950
Sb9 0.00868 -0.00567 -0.00509
Tl1 -0.00589 -0.00231 0.00068
Tl2 0.00109 0.00258 -0.00351

O24 moved by -0.01500 0.00000 -0.00001; energy -122169.774171
Li1 -0.00147 0.00071 -0.00076
Li2 -0.03800 0.01829 0.01580
O1 0.00355 -0.00224 0.00031
O2 -0.00043 -0.00063 -0.00135
O3 0.00030 0.00148 -0.00068
O4 -0.00264 0.00151 0.00102
O5 -0.00019 -0.00055 0.00007
O6 -0.00412 -0.00357 0.00058
O7 -0.00117 0.00052 0.00122
O8 0.00104 -0.00055 0.00113
O9 -0.00519 -0.00760 0.00178
O10 0.00414 0.01176 -0.00014
O11 0.00181 -0.01637 -0.00968
O12 0.00060 -0.00540 0.00211
O13 0.00754 -0.00106 0.00150
O14 -0.02974 -0.01031 0.02951
O15 0.00073 -0.00378 0.00279
O16 -0.00056 0.00059 0.00132
O17 -0.00320 0.00220 0.00262
O18 -0.00135 0.00087 0.00112
O19 -0.00273 0.00222 0.00366
O20 -0.00049 0.00073 0.00139
O21 0.00219 0.00500 0.00562
O22 -0.02795 -0.00548 0.01606
O23 -0.00061 -0.00298 0.01179
O24 0.21165 0.10704 -0.06698
O25 -0.00040 -0.01623 -0.01396
O26 0.00448 -0.00058 -0.00146
O27 0.00378 0.00760 0.00286
Rb1 0.00123 0.00075 0.00078
Rb2 0.00006 0.00094 -0.00044
Rb3 0.00291 0.00028 0.00091
Ag1 -0.00244 -0.00032 -0.00115
Ag2 0.00105 -0.00139 0.00237
Sb1 0.00060 0.00140 -0.00006
Sb2 0.00329 0.00019 -0.00324
Sb3 -0.01015 0.00251 -0.00013
Sb4 -0.03432 -0.01915 0.00793
Sb5 -0.00600 -0.00363 -0.01426
Sb6 0.00276 -0.00238 -0.00441
Sb7 0.00501 -0.00424 -0.01691
Sb8 -0.07778 -0.06334 0.00831
Sb9 -0.01375 0.00523 0.00539
Tl1 0.00730 0.00268 0.00331
Tl2 -0.00136 -0.00272 0.00233

O24 moved by 0.00414 0.01442 0.00000; energy -122169.772852
Li1 -0.00135 -0.00262 0.00111
Li2 -0.00736 0.01966 0.00387
O1 0.00104 0.00097 0.00260
O2 -0.00139 0.00339 0.00316
O3 0.00129 0.00082 -0.00031
O4 0.00046 -0.00006 -0.00098
O5 -0.00002 0.00042 -0.00129
O6 0.00336 0.00421 -0.00394
O7 -0.00083 0.00333 0.00247
O8 -0.00172 0.00274 0.00241
O9 0.00802 0.01624 -0.00355
O10 -0.01249 0.02555 0.00556
O11 0.00423 0.02994 0.01514
O12 0.00725 0.01771 -0.00494
O13 0.00228 -0.00240 -0.01595
O14 0.02841 0.00086 -0.02798
O15 0.00417 0.00380 -0.00413
O16 0.00131 -0.00092 -0.00015
O17 0.00202 -0.00371 -0.00240
O18 -0.00116 -0.00036 0.00069
O19 0.00040 -0.00157 -0.00152
O20 0.00155 -0.00267 -0.00139
O21 -0.00687 -0.00769 0.00926
O22 0.01362 -0.00538 -0.00778
O23 0.01134 0.00207 -0.02522
O24 -0.15471 -0.35842 0.09605
O25 0.00886 0.01361 0.01883
O26 -0.00289 0.04253 0.01289
O27 -0.00827 -0.00739 0.00727
Rb1 -0.00035 -0.00183 0.00089
Rb2 0.00009 -0.00323 0.00139
Rb3 -0.00075 -0.00034 -0.00174
Ag1 -0.00109 0.00073 -0.00144
Ag2 0.00062 0.00467 -0.00195
Sb1 -0.00275 -0.00394 -0.00033
Sb2 0.00082 -0.00493 0.00055
Sb3 0.00926 -0.01584 -0.01836
Sb4 0.03235 0.10890 -0.04778
Sb5 -0.00421 0.01889 0.01759
Sb6 -0.00138 0.00116 0.00175
Sb7 -0.00361 0.01695 0.00983
Sb8 0.06858 0.09634 -0.01657
Sb9 0.00192 -0.01674 -0.02289
Tl1 -0.00145 -0.00275 0.00252
Tl2 0.00138 0.00733 -0.00323

O24 moved by -0.00414 -0.01442 0.00000; energy -122169.772830
Li1 -0.00062 0.00240 -0.00168
Li2 0.00872 -0.02129 -0.00306
O1 0.00303 -0.00380 0.00056
O2 0.00127 -0.00357 -0.00429
O3 0.00141 0.00133 -0.00081
O4 -0.00201 0.00046 0.00113
O5 0.00091 -0.00155 0.00044
O6 -0.00514 -0.00432 0.00109
O7 0.00027 -0.00330 -0.00200
O8 0.00124 -0.00197 -0.00018
O9 -0.00972 -0.01673 0.00296
O10 0.01424 -0.02481 -0.00528
O11 -0.00697 -0.02844 -0.01681
O12 -0.00608 -0.01611 0.00536
O13 -0.00014 0.00075 0.01323
O14 -0.02758 -0.00043 0.02671
O15 -0.00153 -0.00546 0.00327
O16 -0.00054 0.00176 0.00132
O17 -0.00226 0.00273 0.00255
O18 -0.00060 0.00147 0.00030
O19 -0.00091 0.00216 0.00233
O20 -0.00080 0.00214 0.00131
O21 0.00534 0.00658 -0.00693
O22 -0.01414 0.00421 0.00842
O23 -0.01274 -0.00010 0.02698
O24 0.15923 0.35888 -0.09277
O25 -0.00837 -0.01484 -0.02022
O26 0.00149 -0.04237 -0.01237
O27 0.00857 0.00828 -0.00953
Rb1 0.00043 0.00291 -0.00045
Rb2 0.00015 0.00273 -0.00153
Rb3 0.00010 0.00147 0.00073
Ag1 -0.00176 -0.00091 0.00022
Ag2 -0.00058 -0.00327 0.00197
Sb1 -0.00009 0.00464 0.00125
Sb2 0.00287 0.00283 -0.00233
Sb3 -0.00885 0.01820 0.01993
Sb4 -0.02627 -0.10180 0.04064
Sb5 -0.00198 -0.01516 -0.01231
Sb6 0.00125 -0.00362 -0.00311
Sb7 0.00794 -0.01529 -0.01081
Sb8 -0.07307 -0.10852 0.01673
Sb9 -0.00696 0.01620 0.02342
Tl1 0.00284 0.00298 0.00152
Tl2 -0.00162 -0.00743 0.00208

O24 moved by 0.00121 0.00430 0.01432; energy -122169.775079
Li1 -0.00053 0.00157 -0.00162
Li2 -0.01286 0.01095 0.01406
O1 0.00142 -0.00042 0.00573
O2 -0.00062 0.00090 0.00017
O3 0.00139 0.00085 0.00206
O4 -0.00007 -0.00126 0.00240
O5 0.00078 -0.00082 0.00169
O6 -0.00272 -0.00087 -0.00144
O7 -0.00060 0.00064 -0.00016
O8 -0.00091 0.00155 0.00269
O9 0.00019 0.00161 -0.00258
O10 -0.00189 0.00197 -0.00729
O11 0.00225 0.01345 -0.00128
O12 0.00045 0.00127 -0.00077
O13 -0.00336 -0.00799 0.01010
O14 -0.00823 -0.00571 -0.00274
O15 -0.00086 -0.00235 0.00123
O16 -0.00037 0.00186 0.00466
O17 -0.00101 0.00006 0.00214
O18 -0.00124 0.00062 0.00221
O19 0.00032 0.00076 0.00135
O20 -0.00067 0.00036 0.00279
O21 -0.00557 0.00562 0.00934
O22 -0.00555 -0.00235 -0.00495
O23 -0.00973 -0.00823 0.01272
O24 0.01560 -0.03023 -0.08581
O25 0.00895 0.01417 0.00618
O26 -0.00086 0.00654 -0.00704
O27 -0.00665 0.00765 0.00805
Rb1 -0.00052 0.00019 0.00022
Rb2 -0.00050 -0.00003 -0.00042
Rb3 -0.00001 0.00034 0.00094
Ag1 -0.00220 -0.00017 -0.00303
Ag2 -0.00316 0.00191 -0.00284
Sb1 0.00037 0.00176 -0.00436
Sb2 0.00277 -0.00078 -0.00406
Sb3 0.00433 -0.00740 0.00331
Sb4 -0.00036 -0.01309 0.03373
Sb5 0.00759 0.00271 -0.00638
Sb6 0.00149 -0.00357 -0.00565
Sb7 0.01165 0.00068 -0.00368
Sb8 0.01550 0.01603 0.02276
Sb9 0.00063 -0.01284 -0.00294
Tl1 0.00099 0.00047 0.00265
Tl2 -0.00567 0.00165 -0.00416

O24 moved by -0.00121 -0.00430 -0.01432; energy -122169.775096
Li1 -0.00145 -0.00181 0.00104
Li2 0.01456 -0.01295 -0.01309
O1 0.00264 -0.00242 -0.00250
O2 0.00047 -0.00108 -0.00121
O3 0.00135 0.00128 -0.00314
O4 -0.00147 0.00162 -0.00226
O5 0.00010 -0.00030 -0.00252
O6 0.00097 0.00075 -0.00141
O7 0.00006 -0.00063 0.00059
O8 0.00045 -0.00078 -0.00052
O9 -0.00185 -0.00220 0.00201
O10 0.00404 -0.00171 0.00756
O11 -0.00519 -0.01259 -0.00084
O12 0.00076 0.00035 0.00125
O13 0.00563 0.00666 -0.01304
O14 0.00863 0.00633 0.00194
O15 0.00353 0.00069 -0.00206
O16 0.00117 -0.00100 -0.00347
O17 0.00078 -0.00102 -0.00196
O18 -0.00053 0.00050 -0.00122
O19 -0.00080 -0.00018 -0.00056
O20 0.00142 -0.00090 -0.00287
O21 0.00389 -0.00647 -0.00678
O22 0.00504 0.00104 0.00555
O23 0.00834 0.00993 -0.01119
O24 -0.01855 0.03233 0.08342
O25 -0.00848 -0.01563 -0.00734
O26 -0.00077 -0.00506 0.00780
O27 0.00714 -0.00707 -0.01058
Rb1 0.00059 0.00091 0.00019
Rb2 0.00075 -0.00047 0.00032
Rb3 -0.00063 0.00076 -0.00194
Ag1 -0.00064 -0.00003 0.00179
Ag2 0.00323 -0.00050 0.00287
Sb1 -0.00321 -0.00100 0.00520
Sb2 0.00089 -0.00131 0.00233
Sb3 -0.00410 0.00978 -0.00147
Sb4 0.00320 0.00748 -0.03316
Sb5 -0.01397 0.00091 0.01161
Sb6 -0.00168 0.00108 0.00427
Sb7 -0.00733 0.00110 0.00270
Sb8 -0.00918 -0.01689 -0.02495
Sb9 -0.00563 0.01243 0.00314
Tl1 0.00036 -0.00021 0.00138
Tl2 0.00541 -0.00173 0.00311

O25 moved by 0.01500 0.00000 0.00001; energy -122169.774396
Li1 0.00006 -0.00013 0.00010
Li2 -0.00253 -0.00332 -0.00206
O1 0.00305 -0.00406 -0.00162
O2 0.00646 -0.00529 -0.00285
O3 0.00392 0.00180 -0.00119
O4 0.00075 -0.00063 -0.00049
O5 0.00115 0.00011 -0.00078
O6 -0.00018 0.00084 -0.00236
O7 0.00150 0.00017 -0.00046
O8 -0.00058 0.00064 -0.00028
O9 0.00018 0.01207 -0.01347
O10 -0.00091 0.00217 0.00085
O11 -0.00359 0.00214 0.00076
O12 -0.00478 -0.00193 0.00123
O13 -0.00354 0.00001 -0.00239
O14 0.00122 0.00246 -0.00019
O15 0.00150 -0.00231 -0.00053
O16 0.00309 0.00003 -0.00089
O17 0.01171 -0.00110 0.00081
O18 -0.00007 0.00010 0.00115
O19 0.00128 -0.00089 -0.00136
O20 0.00019 0.00012 0.00085
O21 -0.00213 -0.00093 0.00117
O22 0.00145 -0.00505 -0.01366
O23 -0.00371 0.00305 0.00235
O24 -0.00020 0.00969 0.00588
O25 -0.18184 0.06668 -0.02736
O26 0.01538 -0.01165 0.02710
O27 0.02869 0.01224 -0.01131
Rb1 0.00245 0.00304 0.00004
Rb2 0.00024 0.00027 -0.00133
Rb3 -0.00202 0.00242 -0.00075
Ag1 -0.00006 -0.00122 -0.00011
Ag2 0.00211 -0.00077 -0.00138
Sb1 -0.00731 0.00399 0.00333
Sb2 0.00038 0.00010 -0.00002
Sb3 0.00107 -0.00479 0.00134
Sb4 0.00479 -0.00518 -0.00166
Sb5 -0.01172 -0.01128 0.01121
Sb6 -0.00376 -0.00159 -0.00087
Sb7 0.00518 0.00029 0.00523
Sb8 0.04982 -0.01146 0.02607
Sb9 0.08630 -0.04997 -0.00205
Tl1 -0.00440 -0.00047 0.00335
Tl2 -0.00063 -0.00040 -0.00141

O25 moved by -0.01500 0.00000 -0.00001; energy -122169.774413
Li1 -0.00203 -0.00009 -0.00068
Li2 0.00375 0.00154 0.00286
O1 0.00104 0.00114 0.00471
O2 -0.00665 0.00514 0.00181
O3 -0.00120 0.00033 0.00008
O4 -0.00229 0.00100 0.00063
O5 -0.00025 -0.00124 -0.00008
O6 -0.00156 -0.00097 -0.00048
O7 -0.00201 -0.00017 0.00088
O8 0.00014 0.00011 0.00244
O9 -0.00177 -0.01265 0.01283
O10 0.00312 -0.00181 -0.00055
O11 0.00056 -0.00152 -0.00296
O12 0.00593 0.00369 -0.00077
O13 0.00570 -0.00148 -0.00023
O14 -0.00091 -0.00173 -0.00062
O15 0.00114 0.00065 -0.00030
O16 -0.00230 0.00083 0.00202
O17 -0.01194 0.00016 -0.00068
O18 -0.00169 0.00103 -0.00018
O19 -0.00177 0.00148 0.00216
O20 0.00057 -0.00067 -0.00096
O21 0.00060 -0.00007 0.00116
O22 -0.00202 0.00373 0.01440
O23 0.00243 -0.00118 -0.00113
O24 -0.00172 -0.00781 -0.00699
O25 0.17699 -0.06157 0.02795
O26 -0.01676 0.01278 -0.02558
O27 -0.02750 -0.01122 0.00871
Rb1 -0.00275 -0.00223 0.00028
Rb2 0.00002 -0.00077 0.00122
Rb3 0.00139 -0.00132 -0.00027
Ag1 -0.00279 0.00103 -0.00109
Ag2 -0.00205 0.00217 0.00145
Sb1 0.00446 -0.00323 -0.00245
Sb2 0.00326 -0.00217 -0.00171
Sb3 -0.00087 0.00708 0.00044
Sb4 -0.00197 -0.00011 0.00156
Sb5 0.00542 0.01477 -0.00590
Sb6 0.00358 -0.00088 -0.00046
Sb7 -0.00088 0.00145 -0.00624
Sb8 -0.04444 0.01002 -0.02879
Sb9 -0.08605 0.04375 0.00068
Tl1 0.00573 0.00077 0.00063
Tl2 0.00033 0.00027 0.00020

O25 moved by 0.00414 0.01442 0.00000; energy -122169.774838
Li1 -0.00123 -0.00243 -0.00226
Li2 -0.00119 0.00156 0.00004
O1 -0.00295 0.00061 0.00626
O2 -0.00257 0.00183 0.00030
O3 0.00029 -0.00107 0.00067
O4 -0.00146 0.00066 0.00041
O5 0.00036 -0.00108 0.00064
O6 -0.00165 -0.00168 -0.00090
O7 0.00077 0.00018 -0.00056
O8 -0.00008 0.00099 -0.00076
O9 0.00422 0.00397 -0.01380
O10 0.00200 0.00370 -0.00065
O11 -0.00097 0.00357 -0.00251
O12 0.00071 0.03480 -0.00514
O13 0.01128 0.00875 -0.00021
O14 0.00141 0.00351 -0.00076
O15 0.00237 0.00261 -0.00067
O16 0.00002 0.00059 -0.00023
O17 -0.00414 -0.00164 -0.00149
O18 -0.00065 0.00184 -0.00004
O19 -0.00062 0.00082 0.00205
O20 0.00049 -0.00091 0.00102
O21 -0.00020 0.00087 0.00157
O22 -0.00385 0.00075 0.01088
O23 0.00039 -0.00055 0.00233
O24 0.01440 0.01340 0.01213
O25 0.01192 -0.12945 -0.00706
O26 -0.01098 -0.00611 -0.00966
O27 0.00918 -0.00574 -0.00282
Rb1 0.00198 0.00528 0.00008
Rb2 0.00019 -0.00052 0.00061
Rb3 0.00048 -0.00098 -0.00020
Ag1 -0.00145 0.00125 -0.00093
Ag2 -0.00499 0.01181 -0.00673
Sb1 0.00243 -0.00362 -0.00191
Sb2 0.00205 -0.00177 -0.00019
Sb3 -0.00125 -0.00501 0.00388
Sb4 -0.00696 -0.02946 0.00938
Sb5 -0.00602 -0.00045 0.00386
Sb6 -0.00023 0.00157 -0.00041
Sb7 0.00133 0.00112 -0.00716
Sb8 0.00447 0.03456 0.00799
Sb9 -0.01888 0.04875 0.00319
Tl1 0.00099 0.00288 0.00207
Tl2 -0.00144 0.00026 -0.00231

O25 moved by -0.00414 -0.01442 0.00000; energy -122169.774849
Li1 -0.00074 0.00220 0.00171
Li2 0.00240 -0.00328 0.00080
O1 0.00709 -0.00350 -0.00319
O2 0.00237 -0.00195 -0.00133
O3 0.00243 0.00321 -0.00177
O4 -0.00008 -0.00029 -0.00028
O5 0.00052 -0.00007 -0.00149
O6 -0.00010 0.00154 -0.00193
O7 -0.00131 -0.00018 0.00101
O8 -0.00037 -0.00023 0.00294
O9 -0.00596 -0.00453 0.01336
O10 0.00016 -0.00332 0.00099
O11 -0.00204 -0.00291 0.00037
O12 0.00056 -0.03407 0.00561
O13 -0.00899 -0.01023 -0.00252
O14 -0.00102 -0.00290 -0.00012
O15 0.00031 -0.00428 -0.00019
O16 0.00077 0.00026 0.00141
O17 0.00387 0.00067 0.00167
O18 -0.00111 -0.00071 0.00105
O19 0.00012 -0.00021 -0.00123
O20 0.00026 0.00037 -0.00112
O21 -0.00133 -0.00188 0.00077
O22 0.00319 -0.00209 -0.01007
O23 -0.00166 0.00240 -0.00111
O24 -0.01587 -0.01131 -0.01294
O25 -0.01209 0.12912 0.00748
O26 0.00918 0.00780 0.01031
O27 -0.00887 0.00642 0.00053
Rb1 -0.00221 -0.00440 0.00026
Rb2 0.00006 0.00001 -0.00070
Rb3 -0.00111 0.00206 -0.00082
Ag1 -0.00140 -0.00145 -0.00028
Ag2 0.00465 -0.00976 0.00621
Sb1 -0.00530 0.00436 0.00278
Sb2 0.00161 -0.00029 -0.00157
Sb3 0.00147 0.00730 -0.00218
Sb4 0.00975 0.02417 -0.00953
Sb5 -0.00034 0.00427 0.00143
Sb6 0.00006 -0.00408 -0.00098
Sb7 0.00297 0.00062 0.00608
Sb8 0.00101 -0.03590 -0.01087
Sb9 0.01556 -0.05000 -0.00359
Tl1 0.00037 -0.00258 0.00195
Tl2 0.00112 -0.00038 0.00106

O25 moved by 0.00121 0.00430 0.01432; energy -122169.774057
Li1 -0.00186 -0.00242 -0.00147
Li2 -0.00259 -0.00117 0.00501
O1 -0.01145 0.01076 0.01191
O2 -0.00218 0.00150 -0.00502
O3 -0.00054 0.00016 0.00161
O4 -0.00276 0.00185 0.00407
O5 -0.00085 0.00112 0.00074
O6 -0.00244 -0.00162 0.00263
O7 -0.00305 -0.00047 0.00477
O8 -0.00052 -0.00028 0.00648
O9 -0.01007 -0.01999 0.01493
O10 0.00124 0.00066 -0.00434
O11 0.00008 0.00042 -0.00280
O12 0.00202 0.01955 -0.01198
O13 -0.00165 -0.00191 -0.00496
O14 0.00136 0.00085 -0.00730
O15 0.00085 0.00151 -0.00061
O16 -0.00014 0.00072 0.00417
O17 0.00235 -0.00164 0.00146
O18 0.00003 -0.00146 0.00476
O19 -0.00126 0.00211 0.00632
O20 0.00111 0.00101 0.00603
O21 0.00026 0.00074 0.00423
O22 -0.00488 0.00528 0.01715
O23 0.00170 0.00246 0.01154
O24 0.01655 0.02060 0.00415
O25 -0.02359 -0.03935 -0.22485
O26 0.02253 -0.01705 0.00275
O27 -0.01115 -0.00584 -0.00670
Rb1 0.00095 0.00213 0.00311
Rb2 -0.00047 0.00053 -0.00287
Rb3 0.00018 0.00029 0.00107
Ag1 -0.00295 0.00274 -0.00520
Ag2 0.00049 -0.00152 0.00653
Sb1 0.00994 -0.00733 -0.00175
Sb2 0.00587 0.00074 -0.00906
Sb3 0.00206 0.01227 -0.00507
Sb4 -0.00639 -0.02105 0.02262
Sb5 -0.00139 0.00822 0.00227
Sb6 -0.00025 -0.00174 -0.00878
Sb7 0.00244 -0.00326 -0.02004
Sb8 0.02206 0.01599 0.12426
Sb9 -0.00509 0.01358 0.05252
Tl1 0.00564 0.00068 0.00097
Tl2 -0.00223 -0.00034 -0.00526

O25 moved by -0.00121 -0.00430 -0.01432; energy -122169.774151
Li1 -0.00011 0.00222 0.00087
Li2 0.00380 -0.00056 -0.00412
O1 0.01571 -0.01380 -0.00889
O2 0.00198 -0.00163 0.00397
O3 0.00328 0.00200 -0.00268
O4 0.00122 -0.00148 -0.00391
O5 0.00172 -0.00223 -0.00153
O6 0.00066 0.00145 -0.00542
O7 0.00248 0.00046 -0.00428
O8 0.00008 0.00103 -0.00426
O9 0.00817 0.01895 -0.01525
O10 0.00096 -0.00030 0.00457
O11 -0.00307 0.00023 0.00059
O12 -0.00078 -0.01764 0.01242
O13 0.00381 0.00041 0.00231
O14 -0.00100 -0.00018 0.00634
O15 0.00178 -0.00322 -0.00020
O16 0.00092 0.00014 -0.00292
O17 -0.00259 0.00068 -0.00122
O18 -0.00183 0.00256 -0.00376
O19 0.00074 -0.00148 -0.00545
O20 -0.00037 -0.00155 -0.00611
O21 -0.00177 -0.00171 -0.00188
O22 0.00406 -0.00640 -0.01602
O23 -0.00293 -0.00062 -0.01028
O24 -0.01788 -0.01823 -0.00521
O25 0.02138 0.03720 0.20855
O26 -0.02381 0.01811 -0.00223
O27 0.01119 0.00653 0.00452
Rb1 -0.00094 -0.00108 -0.00267
Rb2 0.00072 -0.00103 0.00276
Rb3 -0.00080 0.00079 -0.00206
Ag1 0.00008 -0.00295 0.00401
Ag2 -0.00047 0.00316 -0.00659
Sb1 -0.01280 0.00808 0.00255
Sb2 -0.00218 -0.00280 0.00723
Sb3 -0.00186 -0.00983 0.00677
Sb4 0.00909 0.01551 -0.02236
Sb5 -0.00486 -0.00436 0.00293
Sb6 0.00014 -0.00078 0.00728
Sb7 0.00183 0.00497 0.01876
Sb8 -0.01429 -0.01587 -0.11206
Sb9 0.00084 -0.01457 -0.05212
Tl1 -0.00422 -0.00037 0.00305
Tl2 0.00190 0.00021 0.00400

O26 moved by 0.01500 0.00000 0.00001; energy -122169.774276
Li1 -0.00042 -0.00042 -0.00115
Li2 0.00188 -0.00885 0.00012
O1 -0.00136 0.00033 0.00216
O2 0.00370 -0.00870 -0.01899
O3 0.00285 0.00247 -0.00199
O4 -0.00054 0.00015 -0.00010
O5 0.00226 -0.00200 -0.00229
O6 0.00182 -0.00035 0.00022
O7 0.00377 0.00007 -0.00162
O8 0.00037 0.00019 -0.00091
O9 0.02238 0.00275 -0.00750
O10 0.00221 0.00180 0.00069
O11 -0.00269 0.00300 -0.00171
O12 0.00013 0.00655 0.00534
O13 -0.00251 0.00169 -0.00004
O14 -0.00169 0.00315 0.00017
O15 -0.00079 -0.00241 -0.00076
O16 0.00155 0.00032 -0.00112
O17 0.00397 -0.00085 0.00003
O18 0.00001 0.00027 0.00066
O19 0.00076 -0.00030 0.00034
O20 0.00165 -0.00060 -0.00010
O21 -0.00064 -0.00079 0.00097
O22 0.00873 -0.00425 -0.00167
O23 0.00044 -0.00271 -0.00284
O24 -0.00610 0.00012 0.00003
O25 0.01627 -0.01549 0.02653
O26 -0.19468 0.07806 -0.01591
O27 0.00255 0.01672 -0.01908
Rb1 -0.00387 0.00000 -0.00037
Rb2 0.00150 -0.00019 -0.00109
Rb3 -0.00157 0.00365 -0.00152
Ag1 -0.00079 -0.00036 -0.00062
Ag2 -0.00135 0.00462 -0.00260
Sb1 0.00014 0.00078 0.00926
Sb2 0.00073 0.00118 0.00119
Sb3 -0.00298 -0.00890 0.00727
Sb4 0.00383 -0.00571 -0.00197
Sb5 -0.00526 -0.00449 0.00390
Sb6 -0.00354 -0.00155 -0.00042
Sb7 -0.00335 0.00374 0.00060
Sb8 0.10991 -0.06086 -0.00703
Sb9 0.04697 -0.00521 0.03431
Tl1 -0.00797 0.00423 0.00012
Tl2 0.00167 -0.00086 -0.00051

O26 moved by -0.01500 0.00000 -0.00001; energy -122169.774267
Li1 -0.00156 0.00019 0.00056
Li2 -0.00034 0.00751 0.00060
O1 0.00543 -0.00317 0.00112
O2 -0.00388 0.00847 0.01788
O3 -0.00014 -0.00034 0.00092
O4 -0.00102 0.00023 0.00028
O5 -0.00137 0.00088 0.00149
O6 -0.00356 0.00022 -0.00299
O7 -0.00434 -0.00009 0.00211
O8 -0.00080 0.00056 0.00313
O9 -0.02478 -0.00356 0.00715
O10 0.00001 -0.00149 -0.00045
O11 -0.00029 -0.00238 -0.00053
O12 0.00120 -0.00482 -0.00495
O13 0.00473 -0.00315 -0.00260
O14 0.00201 -0.00248 -0.00106
O15 0.00343 0.00074 -0.00007
O16 -0.00077 0.00054 0.00233
O17 -0.00425 -0.00011 0.00017
O18 -0.00179 0.00084 0.00035
O19 -0.00125 0.00090 0.00050
O20 -0.00090 0.00007 0.00004
O21 -0.00088 -0.00021 0.00136
O22 -0.00923 0.00287 0.00234
O23 -0.00172 0.00465 0.00428
O24 0.00441 0.00165 -0.00122
O25 -0.01587 0.01475 -0.02838
O26 0.19968 -0.08402 0.01483
O27 -0.00240 -0.01603 0.01684
Rb1 0.00394 0.00110 0.00082
Rb2 -0.00124 -0.00030 0.00095
Rb3 0.00097 -0.00257 0.00052
Ag1 -0.00208 0.00018 -0.00062
Ag2 0.00140 -0.00325 0.00264
Sb1 -0.00296 -0.00009 -0.00853
Sb2 0.00295 -0.00325 -0.00304
Sb3 0.00314 0.01145 -0.00558
Sb4 -0.00107 0.00033 0.00198
Sb5 -0.00101 0.00828 0.00132
Sb6 0.00341 -0.00094 -0.00101
Sb7 0.00766 -0.00206 -0.00173
Sb8 -0.11076 0.06632 0.00676
Sb9 -0.05151 0.00486 -0.03369
Tl1 0.00934 -0.00399 0.00387
Tl2 -0.00198 0.00072 -0.00072

O26 moved by 0.00414 0.01442 0.00000; energy -122169.774811
Li1 -0.00104 -0.00080 -0.00255
Li2 -0.00566 0.00095 0.00150
O1 0.00299 -0.00300 0.00453
O2 -0.00518 0.00358 0.01336
O3 0.00014 -0.00126 0.00086
O4 -0.00113 -0.00007 0.00071
O5 -0.00073 0.00060 0.00165
O6 -0.00178 -0.00157 0.00001
O7 -0.00034 -0.00044 -0.00015
O8 0.00013 0.00045 0.00066
O9 0.01058 -0.00526 -0.00249
O10 0.00039 0.00465 0.00000
O11 0.00450 0.00930 -0.00271
O12 0.01238 0.01304 0.01097
O13 0.00135 0.00367 -0.00258
O14 0.00272 0.00472 -0.00244
O15 0.00220 0.00174 0.00002
O16 0.00101 0.00116 -0.00101
O17 0.00088 -0.00041 -0.00056
O18 -0.00063 0.00146 0.00021
O19 -0.00053 0.00091 0.00061
O20 -0.00039 0.00042 0.00093
O21 -0.00004 0.00196 0.00108
O22 -0.00266 0.00172 0.00111
O23 -0.00591 0.00424 0.00710
O24 -0.00111 0.04342 -0.00735
O25 -0.00686 -0.00845 -0.00847
O26 0.02294 -0.13771 -0.01882
O27 0.00549 0.00619 -0.01755
Rb1 -0.00020 0.00174 -0.00008
Rb2 0.00029 0.00153 -0.00021
Rb3 0.00189 -0.00218 0.00055
Ag1 -0.00154 0.00009 -0.00075
Ag2 0.00029 -0.00021 0.00059
Sb1 -0.00164 -0.00008 -0.00838
Sb2 0.00214 -0.00035 -0.00235
Sb3 -0.00384 -0.00181 0.00306
Sb4 -0.00745 -0.03060 0.01143
Sb5 -0.00534 -0.00536 0.00601
Sb6 0.00040 -0.00053 -0.00041
Sb7 0.00674 -0.00339 -0.00294
Sb8 -0.02742 0.05944 0.00874
Sb9 0.00463 0.03534 0.00802
Tl1 -0.00066 0.00281 0.00078
Tl2 -0.00204 -0.00162 -0.00272

O26 moved by -0.00414 -0.01442 0.00000; energy -122169.774806
Li1 -0.00093 0.00056 0.00198
Li2 0.00735 -0.00177 -0.00091
O1 0.00106 0.00020 -0.00126
O2 0.00514 -0.00379 -0.01453
O3 0.00259 0.00340 -0.00195
O4 -0.00041 0.00044 -0.00055
O5 0.00163 -0.00173 -0.00248
O6 0.00002 0.00144 -0.00284
O7 -0.00019 0.00045 0.00060
O8 -0.00059 0.00031 0.00154
O9 -0.01226 0.00470 0.00190
O10 0.00174 -0.00422 0.00030
O11 -0.00761 -0.00873 0.00063
O12 -0.01141 -0.01153 -0.01083
O13 0.00085 -0.00519 -0.00015
O14 -0.00234 -0.00405 0.00150
O15 0.00046 -0.00340 -0.00087
O16 -0.00022 -0.00030 0.00220
O17 -0.00110 -0.00056 0.00075
O18 -0.00113 -0.00036 0.00080
O19 0.00004 -0.00031 0.00022
O20 0.00114 -0.00096 -0.00099
O21 -0.00150 -0.00297 0.00128
O22 0.00212 -0.00314 -0.00045
O23 0.00458 -0.00234 -0.00569
O24 -0.00073 -0.04034 0.00611
O25 0.00772 0.00706 0.00762
O26 -0.02374 0.13706 0.01906
O27 -0.00516 -0.00548 0.01511
Rb1 0.00026 -0.00067 0.00051
Rb2 -0.00003 -0.00201 0.00011
Rb3 -0.00252 0.00325 -0.00156
Ag1 -0.00131 -0.00028 -0.00050
Ag2 -0.00025 0.00167 -0.00060
Sb1 -0.00119 0.00079 0.00923
Sb2 0.00153 -0.00171 0.00058
Sb3 0.00410 0.00407 -0.00138
Sb4 0.01025 0.02523 -0.01135
Sb5 -0.00098 0.00914 -0.00068
Sb6 -0.00057 -0.00196 -0.00101
Sb7 -0.00241 0.00512 0.00184
Sb8 0.03159 -0.06034 -0.01054
Sb9 -0.00932 -0.03574 -0.00741
Tl1 0.00200 -0.00251 0.00322
Tl2 0.00170 0.00150 0.00144

O26 moved by 0.00121 0.00430 0.01432; energy -122169.773905
Li1 -0.00132 -0.00075 -0.00391
Li2 -0.00149 -0.00016 0.01227
O1 0.00338 -0.00016 0.01230
O2 -0.00747 0.00963 0.01851
O3 -0.00100 -0.00108 0.00340
O4 -0.00045 0.00137 0.00476
O5 -0.00140 0.00122 0.00509
O6 -0.00419 -0.00207 0.00117
O7 -0.00080 -0.00051 0.00179
O8 -0.00147 0.00020 0.00434
O9 -0.00985 -0.00505 -0.00308
O10 0.00077 0.00138 -0.00447
O11 -0.00092 -0.00034 -0.00546
O12 0.01201 0.01522 0.00330
O13 0.00204 0.00039 -0.00318
O14 0.00120 0.00046 -0.00619
O15 0.00227 0.00129 0.00214
O16 -0.00065 -0.00024 0.00784
O17 -0.00190 -0.00027 0.00287
O18 -0.00117 0.00001 0.00315
O19 -0.00065 0.00103 0.00271
O20 -0.00191 0.00249 0.00510
O21 -0.00009 0.00336 0.00109
O22 -0.00217 0.00212 -0.00290
O23 -0.01658 0.01939 0.01824
O24 0.00075 0.02537 -0.01379
O25 0.02311 -0.01982 0.00266
O26 -0.00656 -0.05415 -0.23876
O27 -0.01076 -0.02264 0.01599
Rb1 -0.00001 0.00055 0.00094
Rb2 -0.00082 0.00082 0.00164
Rb3 0.00027 -0.00002 0.00316
Ag1 -0.00277 0.00091 -0.00320
Ag2 -0.00087 0.00281 -0.00227
Sb1 0.00020 -0.00305 -0.01883
Sb2 0.00364 0.00020 -0.00984
Sb3 0.00164 0.00676 0.00075
Sb4 -0.00660 -0.02053 0.02143
Sb5 0.00218 0.01214 -0.00169
Sb6 0.00419 -0.00217 -0.00809
Sb7 0.01511 -0.01058 -0.00545
Sb8 -0.00509 0.01769 0.04976
Sb9 0.01878 0.02025 0.12718
Tl1 0.00094 -0.00057 0.00137
Tl2 -0.00354 -0.00291 -0.00388

O26 moved by -0.00121 -0.00430 -0.01432; energy -122169.773810
Li1 -0.00065 0.00052 0.00335
Li2 0.00278 -0.00156 -0.01146
O1 0.00063 -0.00264 -0.00907
O2 0.00767 -0.01016 -0.02003
O3 0.00374 0.00325 -0.00452
O4 -0.00109 -0.00099 -0.00463
O5 0.00233 -0.00237 -0.00597
O6 0.00240 0.00192 -0.00404
O7 0.00029 0.00052 -0.00138
O8 0.00102 0.00055 -0.00219
O9 0.00838 0.00445 0.00242
O10 0.00141 -0.00103 0.00480
O11 -0.00210 0.00101 0.00326
O12 -0.01114 -0.01394 -0.00295
O13 0.00013 -0.00190 0.00052
O14 -0.00088 0.00020 0.00538
O15 0.00036 -0.00300 -0.00299
O16 0.00145 0.00108 -0.00667
O17 0.00172 -0.00070 -0.00270
O18 -0.00058 0.00110 -0.00216
O19 0.00018 -0.00045 -0.00191
O20 0.00266 -0.00302 -0.00516
O21 -0.00142 -0.00434 0.00123
O22 0.00162 -0.00354 0.00355
O23 0.01508 -0.01726 -0.01662
O24 -0.00258 -0.02371 0.01259
O25 -0.02276 0.01905 -0.00347
O26 0.00814 0.05720 0.25558
O27 0.01131 0.02390 -0.01860
Rb1 0.00006 0.00052 -0.00053
Rb2 0.00108 -0.00146 -0.00139
Rb3 -0.00091 0.00113 -0.00420
Ag1 -0.00007 -0.00111 0.00198
Ag2 0.00091 -0.00138 0.00230
Sb1 -0.00302 0.00379 0.01988
Sb2 0.00000 -0.00225 0.00814
Sb3 -0.00146 -0.00450 0.00105
Sb4 0.00947 0.01543 -0.02174
Sb5 -0.00852 -0.00849 0.00696
Sb6 -0.00438 -0.00032 0.00672
Sb7 -0.01078 0.01230 0.00441
Sb8 0.01002 -0.01851 -0.05244
Sb9 -0.02615 -0.02295 -0.14267
Tl1 0.00039 0.00087 0.00265
Tl2 0.00322 0.00274 0.00266

O27 moved by 0.01500 0.00000 0.00001; energy -122169.774409
Li1 -0.00190 -0.00192 -0.00023
Li2 0.01037 0.00381 0.00718
O1 0.00139 0.01238 0.01123
O2 -0.00705 0.00161 0.00172
O3 -0.00076 -0.00668 -0.00434
O4 -0.00210 0.00098 -0.00012
O5 0.00015 0.00034 -0.00003
O6 0.00050 -0.00004 -0.00097
O7 0.00076 -0.00056 -0.00094
O8 0.00055 0.00036 0.00001
O9 0.00235 0.00282 -0.00323
O10 0.00201 -0.00020 -0.00023
O11 -0.00294 0.00162 -0.00032
O12 0.00432 0.00880 -0.00172
O13 -0.00554 -0.00692 0.00049
O14 -0.00316 0.02309 0.01089
O15 0.00185 0.00733 -0.00297
O16 -0.00193 0.00176 -0.00851
O17 0.03261 0.00731 -0.01841
O18 0.00242 0.00402 -0.00320
O19 0.00068 -0.00080 -0.00110
O20 0.00296 -0.00184 -0.00159
O21 -0.00062 -0.00107 0.00072
O22 0.00164 -0.00211 -0.00268
O23 0.00009 -0.00029 -0.00138
O24 -0.00451 -0.00671 -0.00519
O25 0.02794 0.00074 -0.01476
O26 0.00167 0.00553 -0.01269
O27 -0.17856 -0.17557 0.05154
Rb1 -0.00492 0.00369 -0.00111
Rb2 0.00052 -0.00116 0.00123
Rb3 -0.00082 -0.00037 -0.00068
Ag1 -0.00232 0.00211 -0.00270
Ag2 -0.00577 0.00310 -0.00316
Sb1 0.00909 -0.00363 -0.00337
Sb2 0.00097 -0.00264 0.00063
Sb3 -0.00065 -0.00032 0.00331
Sb4 0.01302 -0.00564 -0.00121
Sb5 0.03661 0.04311 -0.01405
Sb6 -0.00423 0.00506 0.01428
Sb7 -0.00035 0.00192 0.00268
Sb8 -0.00099 0.00470 0.01647
Sb9 0.07570 0.07056 -0.01255
Tl1 -0.00253 0.00143 0.00144
Tl2 0.00146 0.00034 -0.00039

O27 moved by -0.01500 0.00000 -0.00001; energy -122169.774388
Li1 -0.00006 0.00173 -0.00035
Li2 -0.00935 -0.00565 -0.00653
O1 0.00273 -0.01544 -0.00830
O2 0.00705 -0.00174 -0.00279
O3 0.00346 0.00881 0.00323
O4 0.00055 -0.00061 0.00028
O5 0.00074 -0.00145 -0.00080
O6 -0.00226 -0.00009 -0.00184
O7 -0.00131 0.00056 0.00139
O8 -0.00099 0.00039 0.00219
O9 -0.00407 -0.00350 0.00272
O10 0.00018 0.00054 0.00049
O11 -0.00008 -0.00099 -0.00187
O12 -0.00307 -0.00712 0.00213
O13 0.00786 0.00523 -0.00319
O14 0.00339 -0.02222 -0.01160
O15 0.00076 -0.00911 0.00218
O16 0.00256 -0.00092 0.00974
O17 -0.03192 -0.00801 0.01817
O18 -0.00419 -0.00288 0.00417
O19 -0.00119 0.00142 0.00195
O20 -0.00221 0.00129 0.00149
O21 -0.00090 0.00007 0.00161
O22 -0.00224 0.00078 0.00343
O23 -0.00136 0.00218 0.00268
O24 0.00280 0.00869 0.00400
O25 -0.02825 -0.00190 0.01421
O26 -0.00327 -0.00411 0.01371
O27 0.18208 0.18066 -0.05420
Rb1 0.00502 -0.00257 0.00154
Rb2 -0.00026 0.00067 -0.00135
Rb3 0.00019 0.00146 -0.00032
Ag1 -0.00055 -0.00231 0.00149
Ag2 0.00578 -0.00176 0.00323
Sb1 -0.01197 0.00437 0.00417
Sb2 0.00270 0.00056 -0.00242
Sb3 0.00087 0.00274 -0.00160
Sb4 -0.01020 0.00044 0.00135
Sb5 -0.04276 -0.03729 0.01839
Sb6 0.00422 -0.00757 -0.01562
Sb7 0.00468 -0.00022 -0.00379
Sb8 0.00670 -0.00612 -0.01913
Sb9 -0.08401 -0.07735 0.01406
Tl1 0.00391 -0.00114 0.00256
Tl2 -0.00178 -0.00047 -0.00084

O27 moved by 0.00414 0.01442 0.00000; energy -122169.772473
Li1 -0.00421 -0.00595 0.00163
Li2 0.00710 0.01478 0.01224
O1 0.00959 0.01612 0.01943
O2 -0.00610 0.03823 0.00843
O3 -0.00716 -0.00625 0.00645
O4 -0.00209 0.00217 -0.00002
O5 -0.00291 0.00371 0.00165
O6 -0.00064 0.00020 -0.00148
O7 0.00012 0.00026 -0.00071
O8 -0.00022 0.00118 -0.00038
O9 0.00364 0.00337 -0.00301
O10 0.00077 0.00238 0.00207
O11 -0.00318 0.00333 0.00150
O12 0.01068 0.01813 -0.00260
O13 -0.01329 0.02675 0.00053
O14 0.00597 0.03764 0.01864
O15 0.00808 0.01704 -0.00477
O16 0.00622 -0.00141 -0.01486
O17 0.02726 -0.00343 -0.01492
O18 0.00260 0.00459 -0.00320
O19 0.00124 -0.00216 -0.00086
O20 0.00220 -0.00253 -0.00097
O21 -0.00104 -0.00170 0.00167
O22 -0.00032 -0.00232 -0.00149
O23 0.00030 -0.00173 -0.00116
O24 -0.00880 -0.00709 0.00787
O25 0.01939 -0.00939 -0.00891
O26 0.01553 0.00342 -0.02815
O27 -0.21880 -0.39227 0.09019
Rb1 0.00176 0.00120 -0.00057
Rb2 0.00032 -0.00194 0.00228
Rb3 -0.00094 -0.00224 0.00052
Ag1 -0.00144 0.00430 -0.00239
Ag2 -0.00030 0.00320 -0.00168
Sb1 0.00795 -0.01653 -0.02052
Sb2 0.00171 -0.00571 0.00026
Sb3 0.00005 -0.00243 0.00217
Sb4 0.01417 -0.02194 -0.01663
Sb5 0.05532 0.13293 -0.04961
Sb6 -0.00526 0.01561 0.01020
Sb7 0.00047 0.00356 0.00061
Sb8 -0.00340 0.01602 0.01063
Sb9 0.07765 0.11405 -0.01993
Tl1 -0.00036 0.00135 0.00186
Tl2 0.00033 0.00154 -0.00204

O27 moved by -0.00414 -0.01442 0.00000; energy -122169.772456
Li1 0.00224 0.00571 -0.00220
Li2 -0.00593 -0.01671 -0.01137
O1 -0.00572 -0.01916 -0.01671
O2 0.00631 -0.03948 -0.00957
O3 0.00990 0.00850 -0.00751
O4 0.00056 -0.00179 0.00015
O5 0.00383 -0.00484 -0.00253
O6 -0.00113 -0.00032 -0.00138
O7 -0.00066 -0.00024 0.00116
O8 -0.00023 -0.00043 0.00257
O9 -0.00536 -0.00397 0.00244
O10 0.00141 -0.00202 -0.00176
O11 0.00012 -0.00267 -0.00363
O12 -0.00941 -0.01631 0.00298
O13 0.01503 -0.02782 -0.00325
O14 -0.00528 -0.03599 -0.01879
O15 -0.00550 -0.01885 0.00395
O16 -0.00552 0.00210 0.01595
O17 -0.02711 0.00224 0.01496
O18 -0.00437 -0.00349 0.00419
O19 -0.00174 0.00276 0.00169
O20 -0.00145 0.00198 0.00087
O21 -0.00049 0.00068 0.00067
O22 -0.00028 0.00095 0.00218
O23 -0.00159 0.00363 0.00247
O24 0.00702 0.00887 -0.00910
O25 -0.01867 0.00852 0.00787
O26 -0.01735 -0.00185 0.02944
O27 0.22378 0.39262 -0.08838
Rb1 -0.00163 -0.00018 0.00099
Rb2 -0.00006 0.00145 -0.00240
Rb3 0.00029 0.00335 -0.00155
Ag1 -0.00143 -0.00451 0.00114
Ag2 0.00033 -0.00176 0.00170
Sb1 -0.01086 0.01720 0.02157
Sb2 0.00195 0.00364 -0.00200
Sb3 0.00019 0.00480 -0.00049
Sb4 -0.01120 0.01663 0.01651
Sb5 -0.05505 -0.11532 0.04731
Sb6 0.00522 -0.01810 -0.01165
Sb7 0.00386 -0.00184 -0.00170
Sb8 0.00918 -0.01745 -0.01294
Sb9 -0.09436 -0.12777 0.02314
Tl1 0.00176 -0.00108 0.00218
Tl2 -0.00065 -0.00167 0.00080

O27 moved by 0.00121 0.00430 0.01432; energy -122169.774683
Li1 -0.00248 -0.00169 0.00096
Li2 0.00815 0.01559 0.05768
O1 0.00943 0.01492 0.00777
O2 -0.00017 0.00392 -0.00825
O3 -0.00457 0.00657 0.00647
O4 -0.00173 0.00162 0.00220
O5 -0.00052 0.00039 -0.00021
O6 -0.00022 -0.00004 0.00190
O7 -0.00008 -0.00074 0.00233
O8 0.00002 0.00010 0.00301
O9 -0.00199 -0.00095 0.00007
O10 0.00053 0.00123 -0.00016
O11 -0.00225 0.00117 0.00099
O12 0.00138 0.00354 -0.00288
O13 -0.00053 -0.00097 -0.00946
O14 0.00518 0.02042 0.00191
O15 0.00121 0.00055 -0.00227
O16 -0.00930 -0.00635 0.01300
O17 -0.00331 -0.00403 -0.00649
O18 -0.00204 0.00005 0.00093
O19 -0.00180 0.00147 0.00339
O20 -0.00015 0.00009 0.00146
O21 -0.00136 -0.00054 0.00305
O22 -0.00066 0.00001 0.00174
O23 -0.00116 0.00173 0.00382
O24 -0.00714 0.00811 0.00886
O25 -0.00352 -0.00214 -0.00816
O26 -0.01317 -0.00987 0.01408
O27 -0.01564 -0.04299 -0.13510
Rb1 0.00025 0.00091 0.00209
Rb2 -0.00016 0.00053 -0.00217
Rb3 -0.00099 0.00046 -0.00072
Ag1 -0.00472 0.00170 -0.00339
Ag2 0.00084 0.00043 0.00083
Sb1 0.00342 -0.01116 0.00009
Sb2 0.00372 -0.00044 -0.00448
Sb3 0.00130 0.00146 -0.00254
Sb4 0.00758 -0.01393 0.00369
Sb5 -0.00688 -0.01101 0.03721
Sb6 0.01167 -0.00111 -0.00302
Sb7 0.00442 -0.00172 -0.00531
Sb8 0.01484 -0.00097 -0.00400
Sb9 0.01620 0.02266 0.02352
Tl1 -0.00203 0.00134 -0.00026
Tl2 -0.00161 -0.00030 -0.00420

O27 moved by -0.00121 -0.00430 -0.01432; energy -122169.774749
Li1 0.00052 0.00147 -0.00154
Li2 -0.00603 -0.01585 -0.05131
O1 -0.00557 -0.01811 -0.00473
O2 0.00007 -0.00402 0.00721
O3 0.00743 -0.00457 -0.00771
O4 0.00019 -0.00125 -0.00203
O5 0.00140 -0.00152 -0.00060
O6 -0.00152 -0.00010 -0.00470
O7 -0.00046 0.00073 -0.00187
O8 -0.00047 0.00065 -0.00082
O9 0.00030 0.00031 -0.00064
O10 0.00165 -0.00086 0.00043
O11 -0.00078 -0.00053 -0.00318
O12 -0.00012 -0.00181 0.00328
O13 0.00272 -0.00065 0.00679
O14 -0.00472 -0.01941 -0.00262
O15 0.00143 -0.00227 0.00147
O16 0.01023 0.00738 -0.01207
O17 0.00301 0.00299 0.00672
O18 0.00028 0.00106 0.00009
O19 0.00132 -0.00088 -0.00257
O20 0.00090 -0.00063 -0.00154
O21 -0.00018 -0.00047 -0.00071
O22 0.00008 -0.00137 -0.00105
O23 -0.00012 0.00015 -0.00252
O24 0.00523 -0.00605 -0.00983
O25 0.00432 0.00103 0.00706
O26 0.01135 0.01116 -0.01305
O27 0.01452 0.04224 0.12571
Rb1 -0.00015 0.00016 -0.00166
Rb2 0.00042 -0.00103 0.00206
Rb3 0.00036 0.00064 -0.00027
Ag1 0.00190 -0.00189 0.00219
Ag2 -0.00080 0.00100 -0.00082
Sb1 -0.00627 0.01193 0.00068
Sb2 -0.00005 -0.00162 0.00268
Sb3 -0.00108 0.00093 0.00425
Sb4 -0.00477 0.00855 -0.00361
Sb5 0.00030 0.01403 -0.03102
Sb6 -0.01185 -0.00141 0.00156
Sb7 -0.00011 0.00343 0.00420
Sb8 -0.00898 -0.00033 0.00164
Sb9 -0.02059 -0.02235 -0.02276
Tl1 0.00336 -0.00104 0.00425
Tl2 0.00129 0.00016 0.00295

Rb1 moved by 0.01500 0.00000 0.00001; energy -122169.775298
Li1 0.00374 -0.00418 -0.00397
Li2 0.00206 -0.00221 -0.00090
O1 -0.00415 -0.00025 0.00203
O2 0.00504 0.00313 -0.00076
O3 0.00475 0.00138 0.00019
O4 -0.00155 -0.00026 -0.00107
O5 0.00216 -0.00251 -0.00268
O6 0.00031 0.00022 -0.00197
O7 0.00094 -0.00031 -0.00034
O8 0.00048 0.00003 -0.00030
O9 0.00054 -0.00053 -0.00297
O10 0.00279 0.00027 -0.00065
O11 -0.00225 0.00109 -0.00273
O12 0.01007 -0.00279 0.00246
O13 -0.00079 0.00236 -0.00019
O14 -0.00171 0.00222 0.00035
O15 -0.00122 -0.00123 -0.00026
O16 -0.00064 0.00162 0.00009
O17 0.00159 -0.00212 0.00130
O18 -0.00048 -0.00015 0.00010
O19 0.00085 -0.00001 -0.00036
O20 0.00290 -0.00092 -0.00055
O21 -0.00066 -0.00024 0.00053
O22 0.00101 -0.00163 -0.00113
O23 -0.00086 0.00060 -0.00002
O24 -0.00208 0.00089 -0.00105
O25 0.00315 0.00097 -0.00010
O26 -0.00474 0.00160 0.00037
O27 -0.00482 0.00354 -0.00148
Rb1 -0.06043 0.00697 -0.01726
Rb2 0.00055 -0.00038 0.00025
Rb3 0.00053 0.00234 -0.00255
Ag1 -0.00093 0.00025 -0.00083
Ag2 -0.00115 0.00302 -0.00141
Sb1 0.01423 0.00816 0.01244
Sb2 0.00084 0.00046 0.00242
Sb3 -0.00165 -0.00050 0.00618
Sb4 0.00548 -0.01356 0.00410
Sb5 0.00035 -0.00405 0.00211
Sb6 -0.00549 -0.00692 0.00691
Sb7 0.00048 0.00097 0.00032
Sb8 0.00723 0.00310 0.00546
Sb9 0.02494 0.00052 -0.00227
Tl1 -0.00225 -0.00045 0.00001
Tl2 0.00083 -0.00051 0.00017

Rb1 moved by -0.01500 0.00000 -0.00001; energy -122169.775299
Li1 -0.00570 0.00388 0.00334
Li2 -0.00086 0.00047 0.00175
O1 0.00818 -0.00258 0.00121
O2 -0.00605 -0.00353 -0.00032
O3 -0.00224 0.00076 -0.00149
O4 -0.00002 0.00065 0.00123
O5 -0.00132 0.00138 0.00183
O6 -0.00206 -0.00036 -0.00085
O7 -0.00148 0.00031 0.00080
O8 -0.00092 0.00072 0.00249
O9 -0.00217 -0.00009 0.00243
O10 -0.00057 0.00012 0.00089
O11 -0.00075 -0.00045 0.00053
O12 -0.00793 0.00410 -0.00184
O13 0.00303 -0.00385 -0.00246
O14 0.00204 -0.00154 -0.00123
O15 0.00387 -0.00039 -0.00058
O16 0.00140 -0.00076 0.00110
O17 -0.00184 0.00117 -0.00114
O18 -0.00128 0.00127 0.00089
O19 -0.00135 0.00061 0.00118
O20 -0.00214 0.00039 0.00040
O21 -0.00086 -0.00077 0.00180
O22 -0.00159 0.00026 0.00182
O23 -0.00041 0.00127 0.00130
O24 0.00030 0.00101 -0.00012
O25 -0.00204 -0.00190 -0.00078
O26 0.00306 -0.00017 0.00031
O27 0.00512 -0.00284 -0.00083
Rb1 0.06009 -0.00527 0.01784
Rb2 -0.00030 -0.00012 -0.00036
Rb3 -0.00115 -0.00127 0.00156
Ag1 -0.00193 -0.00043 -0.00042
Ag2 0.00118 -0.00159 0.00142
Sb1 -0.01717 -0.00761 -0.01185
Sb2 0.00283 -0.00253 -0.00419
Sb3 0.00183 0.00288 -0.00450
Sb4 -0.00272 0.00812 -0.00406
Sb5 -0.00661 0.00776 0.00315
Sb6 0.00544 0.00441 -0.00821
Sb7 0.00383 0.00075 -0.00138
Sb8 -0.00143 -0.00439 -0.00784
Sb9 -0.02982 -0.00096 0.00262
Tl1 0.00362 0.00072 0.00396
Tl2 -0.00114 0.00038 -0.00141

Rb1 moved by 0.00414 0.01442 0.00000; energy -122169.775393
Li1 -0.00386 -0.00042 0.00093
Li2 -0.00025 -0.00043 0.00092
O1 0.00014 0.00052 0.00078
O2 0.00346 0.00371 -0.00132
O3 0.00376 0.00552 -0.00084
O4 -0.00186 0.00072 -0.00117
O5 0.00011 -0.00068 -0.00270
O6 -0.00070 0.00118 -0.00296
O7 -0.00034 0.00133 0.00123
O8 -0.00010 -0.00005 0.00047
O9 0.00057 0.00317 -0.00140
O10 0.00126 0.00702 -0.00405
O11 -0.00009 0.00032 0.00017
O12 -0.00024 0.00464 -0.00076
O13 0.00355 -0.00374 -0.00161
O14 0.00128 -0.00128 -0.00095
O15 0.00077 -0.00266 -0.00046
O16 0.00217 -0.00014 0.00180
O17 -0.00249 0.01142 -0.00278
O18 -0.00246 -0.00253 0.00178
O19 0.00022 0.00001 0.00086
O20 0.00053 0.00094 0.00179
O21 -0.00119 -0.00194 0.00250
O22 -0.00027 -0.00155 -0.00105
O23 -0.00093 0.00108 0.00076
O24 -0.00141 -0.00138 -0.00036
O25 0.00380 0.00405 -0.00018
O26 -0.00246 0.00233 0.00002
O27 0.00179 0.00111 -0.00108
Rb1 -0.01065 -0.04719 0.01174
Rb2 0.00018 -0.00029 -0.00013
Rb3 0.00172 0.00246 -0.00289
Ag1 -0.00117 0.00013 -0.00099
Ag2 0.00221 0.00585 -0.00134
Sb1 0.00939 -0.00080 0.00952
Sb2 0.00220 0.00118 0.00304
Sb3 -0.00158 -0.00143 -0.00436
Sb4 -0.00733 0.00436 -0.00314
Sb5 -0.00967 0.00912 0.00231
Sb6 -0.00447 0.00058 -0.01394
Sb7 0.00218 0.00100 -0.00144
Sb8 0.00696 0.00127 0.00487
Sb9 0.00599 -0.00882 -0.00024
Tl1 -0.00051 0.00029 0.00742
Tl2 -0.00026 0.00005 -0.00077

Rb1 moved by -0.00414 -0.01442 0.00000; energy -122169.775380
Li1 0.00186 0.00024 -0.00148
Li2 0.00145 -0.00134 -0.00008
O1 0.00393 -0.00334 0.00241
O2 -0.00388 -0.00391 0.00025
O3 -0.00103 -0.00337 -0.00024
O4 0.00031 -0.00035 0.00133
O5 0.00071 -0.00061 0.00173
O6 -0.00106 -0.00132 0.00015
O7 -0.00020 -0.00133 -0.00077
O8 -0.00035 0.00081 0.00173
O9 -0.00225 -0.00379 0.00087
O10 0.00104 -0.00696 0.00473
O11 -0.00293 0.00031 -0.00236
O12 0.00147 -0.00293 0.00120
O13 -0.00137 0.00226 -0.00105
O14 -0.00093 0.00194 0.00006
O15 0.00189 0.00100 -0.00039
O16 -0.00137 0.00100 -0.00061
O17 0.00197 -0.01161 0.00266
O18 0.00070 0.00364 -0.00077
O19 -0.00071 0.00059 -0.00005
O20 0.00023 -0.00146 -0.00191
O21 -0.00034 0.00093 -0.00016
O22 -0.00032 0.00020 0.00172
O23 -0.00035 0.00081 0.00054
O24 -0.00038 0.00330 -0.00080
O25 -0.00270 -0.00497 -0.00071
O26 0.00075 -0.00087 0.00070
O27 -0.00149 -0.00030 -0.00125
Rb1 0.01090 0.04762 -0.01131
Rb2 0.00008 -0.00020 0.00002
Rb3 -0.00238 -0.00136 0.00191
Ag1 -0.00168 -0.00033 -0.00025
Ag2 -0.00214 -0.00440 0.00134
Sb1 -0.01230 0.00163 -0.00871
Sb2 0.00146 -0.00325 -0.00485
Sb3 0.00180 0.00383 0.00603
Sb4 0.01018 -0.00966 0.00315
Sb5 0.00332 -0.00541 0.00296
Sb6 0.00426 -0.00316 0.01245
Sb7 0.00213 0.00072 0.00037
Sb8 -0.00111 -0.00265 -0.00729
Sb9 -0.01100 0.00827 0.00055
Tl1 0.00184 -0.00004 -0.00338
Tl2 -0.00006 -0.00018 -0.00048

Rb1 moved by 0.00121 0.00430 0.01432; energy -122169.775441
Li1 -0.00534 0.00205 -0.00071
Li2 -0.00026 -0.00010 -0.00001
O1 0.00134 -0.00078 0.00293
O2 -0.00178 0.00096 0.00264
O3 0.00399 0.00109 0.00391
O4 -0.00193 -0.00045 -0.00294
O5 -0.00019 -0.00172 -0.00113
O6 -0.00190 -0.00055 -0.00549
O7 -0.00001 -0.00022 -0.00346
O8 0.00005 -0.00003 -0.00192
O9 -0.00084 -0.00098 -0.00165
O10 0.00159 -0.00290 0.00514
O11 -0.00279 0.00138 -0.00215
O12 -0.00112 0.00129 0.00242
O13 0.00170 -0.00145 0.00090
O14 0.00014 0.00066 0.00149
O15 0.00041 -0.00135 0.00010
O16 -0.00066 0.00151 0.00043
O17 -0.00073 0.00134 0.00175
O18 -0.00083 0.00078 -0.00074
O19 -0.00069 0.00060 -0.00281
O20 0.00140 0.00086 -0.00327
O21 0.00008 0.00097 -0.00102
O22 -0.00069 -0.00181 -0.00187
O23 -0.00090 -0.00007 -0.00193
O24 -0.00160 0.00108 -0.00069
O25 0.00124 0.00073 0.00251
O26 -0.00189 0.00107 0.00109
O27 -0.00063 0.00019 0.00096
Rb1 -0.01958 0.00260 -0.04263
Rb2 0.00034 -0.00034 0.00095
Rb3 -0.00148 -0.00037 -0.00040
Ag1 -0.00203 -0.00092 -0.00026
Ag2 -0.00062 0.00280 -0.00153
Sb1 0.01425 0.00593 0.00496
Sb2 0.00130 0.00167 0.00798
Sb3 0.00139 -0.00417 0.01107
Sb4 0.00486 -0.00753 -0.00370
Sb5 -0.00135 0.00190 -0.00053
Sb6 0.00326 -0.01550 0.01067
Sb7 0.00086 0.00215 0.00812
Sb8 0.00907 0.00438 0.00276
Sb9 0.00410 -0.00264 -0.00607
Tl1 -0.00193 0.00616 0.01337
Tl2 0.00037 -0.00028 0.00074

Rb1 moved by -0.00121 -0.00430 -0.01432; energy -122169.775430
Li1 0.00339 -0.00228 0.00018
Li2 0.00145 -0.00166 0.00084
O1 0.00272 -0.00206 0.00024
O2 0.00170 -0.00112 -0.00374
O3 -0.00158 0.00111 -0.00541
O4 0.00039 0.00083 0.00309
O5 0.00101 0.00047 0.00013
O6 0.00017 0.00042 0.00271
O7 -0.00053 0.00022 0.00389
O8 -0.00050 0.00079 0.00411
O9 -0.00073 0.00036 0.00132
O10 0.00065 0.00310 -0.00474
O11 -0.00023 -0.00073 -0.00002
O12 0.00229 0.00042 -0.00199
O13 0.00052 -0.00004 -0.00358
O14 0.00021 0.00001 -0.00236
O15 0.00226 -0.00030 -0.00095
O16 0.00144 -0.00066 0.00074
O17 0.00050 -0.00239 -0.00158
O18 -0.00093 0.00034 0.00172
O19 0.00021 -0.00001 0.00365
O20 -0.00063 -0.00140 0.00302
O21 -0.00162 -0.00199 0.00337
O22 0.00010 0.00043 0.00256
O23 -0.00038 0.00195 0.00323
O24 -0.00019 0.00083 -0.00045
O25 -0.00045 -0.00185 -0.00348
O26 0.00019 0.00038 -0.00035
O27 0.00091 0.00060 -0.00329
Rb1 0.02011 -0.00164 0.04325
Rb2 -0.00008 -0.00016 -0.00106
Rb3 0.00085 0.00147 -0.00064
Ag1 -0.00081 0.00074 -0.00097
Ag2 0.00067 -0.00141 0.00156
Sb1 -0.01734 -0.00524 -0.00410
Sb2 0.00235 -0.00378 -0.00977
Sb3 -0.00113 0.00647 -0.00931
Sb4 -0.00210 0.00224 0.00361
Sb5 -0.00497 0.00174 0.00585
Sb6 -0.00350 0.01325 -0.01212
Sb7 0.00346 -0.00041 -0.00926
Sb8 -0.00317 -0.00569 -0.00524
Sb9 -0.00914 0.00217 0.00636
Tl1 0.00315 -0.00566 -0.00906
Tl2 -0.00068 0.00015 -0.00198

Rb2 moved by 0.01500 0.00000 0.00001; energy -122169.775367
Li1 -0.00173 -0.00056 -0.00148
Li2 0.00016 -0.00070 0.00033
O1 0.00296 -0.00211 0.00096
O2 0.00035 -0.00057 -0.00075
O3 0.00080 0.00018 -0.00090
O4 0.01120 0.00989 0.00779
O5 -0.00201 -0.00026 -0.00130
O6 -0.00381 0.00038 -0.00144
O7 -0.00620 0.00055 0.00059
O8 0.00403 0.00045 -0.00137
O9 -0.00493 0.00087 -0.00248
O10 -0.00086 0.00041 -0.00008
O11 0.00042 0.00118 0.00015
O12 0.00094 0.00121 -0.00082
O13 0.00163 -0.00090 -0.00125
O14 0.00130 -0.00020 -0.00142
O15 0.00347 -0.00004 -0.00271
O16 0.00149 0.00068 -0.00073
O17 0.00025 -0.00038 -0.00025
O18 -0.00537 0.00205 -0.00157
O19 -0.00116 0.00266 0.00003
O20 -0.00117 0.00102 0.00024
O21 -0.00259 -0.00124 0.00130
O22 -0.00260 0.00032 0.00007
O23 0.00262 -0.00404 0.00062
O24 -0.00083 0.00091 -0.00122
O25 0.00046 -0.00055 -0.00115
O26 0.00051 0.00050 -0.00068
O27 0.00054 0.00048 -0.00153
Rb1 0.00046 0.00048 0.00042
Rb2 -0.05119 -0.01021 -0.01594
Rb3 -0.00005 -0.00201 -0.00419
Ag1 -0.00046 0.00156 -0.00182
Ag2 0.00058 0.00062 0.00058
Sb1 -0.00052 0.00371 0.00622
Sb2 0.02379 -0.00002 0.00136
Sb3 0.02020 0.00585 0.00737
Sb4 0.00207 -0.00126 0.00364
Sb5 -0.00527 0.00109 0.00395
Sb6 0.00057 -0.00714 0.00455
Sb7 0.00760 -0.00369 -0.00160
Sb8 0.00391 -0.00632 0.00610
Sb9 -0.00367 -0.00005 0.00184
Tl1 0.00426 0.00176 0.00062
Tl2 -0.00220 0.00344 -0.00207

Rb2 moved by -0.01500 0.00000 -0.00001; energy -122169.775361
Li1 -0.00023 0.00032 0.00090
Li2 0.00103 -0.00106 0.00050
O1 0.00109 -0.00073 0.00224
O2 -0.00049 0.00039 -0.00033
O3 0.00193 0.00195 -0.00019
O4 -0.01227 -0.00898 -0.00722
O5 0.00291 -0.00088 0.00044
O6 0.00205 -0.00055 -0.00137
O7 0.00585 -0.00057 -0.00017
O8 -0.00535 0.00028 0.00378
O9 0.00323 -0.00154 0.00198
O10 0.00302 -0.00003 0.00039
O11 -0.00355 -0.00066 -0.00247
O12 0.00028 0.00048 0.00124
O13 0.00057 -0.00059 -0.00140
O14 -0.00095 0.00087 0.00055
O15 -0.00077 -0.00160 0.00188
O16 -0.00068 0.00025 0.00183
O17 -0.00047 -0.00059 0.00043
O18 0.00359 -0.00091 0.00253
O19 0.00073 -0.00210 0.00079
O20 0.00193 -0.00156 -0.00032
O21 0.00107 0.00028 0.00104
O22 0.00199 -0.00169 0.00062
O23 -0.00398 0.00614 0.00065
O24 -0.00097 0.00101 0.00007
O25 0.00024 -0.00062 0.00015
O26 -0.00223 0.00095 0.00141
O27 -0.00024 0.00030 -0.00080
Rb1 -0.00039 0.00061 0.00001
Rb2 0.05182 0.00913 0.01553
Rb3 -0.00062 0.00309 0.00316
Ag1 -0.00238 -0.00178 0.00061
Ag2 -0.00052 0.00079 -0.00054
Sb1 -0.00234 -0.00296 -0.00531
Sb2 -0.01995 -0.00198 -0.00297
Sb3 -0.02021 -0.00364 -0.00589
Sb4 0.00074 -0.00410 -0.00368
Sb5 -0.00106 0.00259 0.00128
Sb6 -0.00084 0.00464 -0.00590
Sb7 -0.00327 0.00542 0.00048
Sb8 0.00200 0.00500 -0.00860
Sb9 -0.00133 -0.00041 -0.00149
Tl1 -0.00288 -0.00142 0.00335
Tl2 0.00189 -0.00356 0.00082

Rb2 moved by 0.00414 0.01442 0.00000; energy -122169.775305
Li1 -0.00149 -0.00011 0.00133
Li2 0.00077 -0.00021 -0.00034
O1 0.00212 -0.00267 0.00035
O2 -0.00045 0.00018 -0.00055
O3 0.00015 -0.00171 -0.00008
O4 0.01266 0.01118 0.00917
O5 -0.00131 0.00013 -0.00157
O6 -0.00115 -0.00056 -0.00139
O7 -0.00216 0.00185 0.00059
O8 0.00074 0.00226 0.00036
O9 -0.00047 0.00232 -0.00068
O10 0.00006 0.00026 -0.00049
O11 0.00020 0.00281 0.00209
O12 0.00121 0.00208 -0.00079
O13 0.00108 -0.00025 -0.00082
O14 0.00013 -0.00038 -0.00141
O15 0.00260 0.00268 -0.00295
O16 0.00091 0.00791 -0.00911
O17 0.00098 -0.00062 0.00133
O18 -0.00017 0.00246 0.00048
O19 0.00222 -0.00253 0.00067
O20 0.00167 -0.00170 0.00025
O21 -0.00138 -0.00267 0.00146
O22 0.00076 -0.00257 0.00064
O23 -0.00583 0.00964 0.00009
O24 -0.00201 -0.00171 0.00037
O25 0.00088 -0.00098 0.00019
O26 -0.00042 0.00243 0.00066
O27 -0.00063 -0.00103 0.00003
Rb1 0.00003 0.00052 0.00020
Rb2 -0.02348 -0.05494 0.00274
Rb3 -0.00273 0.00153 0.00306
Ag1 0.00010 0.00158 -0.00143
Ag2 -0.00005 0.00060 -0.00015
Sb1 0.00151 0.00416 0.00664
Sb2 0.01168 -0.00640 0.00026
Sb3 0.01150 -0.00059 0.00451
Sb4 0.00267 -0.00027 0.00335
Sb5 -0.00387 -0.00084 -0.00138
Sb6 -0.00678 0.00470 -0.00701
Sb7 -0.00317 0.00848 0.00085
Sb8 -0.00236 0.00223 -0.00970
Sb9 -0.00267 -0.00057 -0.00127
Tl1 0.00283 0.00106 0.00108
Tl2 0.00307 0.01029 -0.00163

Rb2 moved by -0.00414 -0.01442 0.00000; energy -122169.775315
Li1 -0.00049 -0.00014 -0.00191
Li2 0.00043 -0.00156 0.00116
O1 0.00194 -0.00016 0.00282
O2 0.00030 -0.00036 -0.00053
O3 0.00257 0.00386 -0.00102
O4 -0.01347 -0.01033 -0.00849
O5 0.00219 -0.00126 0.00074
O6 -0.00060 0.00044 -0.00143
O7 0.00164 -0.00184 -0.00014
O8 -0.00127 -0.00150 0.00186
O9 -0.00125 -0.00293 0.00011
O10 0.00212 0.00010 0.00078
O11 -0.00343 -0.00240 -0.00457
O12 0.00002 -0.00039 0.00121
O13 0.00113 -0.00124 -0.00183
O14 0.00021 0.00105 0.00054
O15 0.00008 -0.00431 0.00212
O16 -0.00009 -0.00723 0.01075
O17 -0.00122 -0.00034 -0.00115
O18 -0.00159 -0.00136 0.00052
O19 -0.00269 0.00306 0.00015
O20 -0.00091 0.00116 -0.00034
O21 -0.00013 0.00166 0.00088
O22 -0.00136 0.00121 0.00006
O23 0.00419 -0.00720 0.00113
O24 0.00023 0.00362 -0.00151
O25 -0.00018 -0.00018 -0.00119
O26 -0.00129 -0.00095 0.00000
O27 0.00092 0.00181 -0.00235
Rb1 0.00004 0.00057 0.00023
Rb2 0.02357 0.05379 -0.00342
Rb3 0.00211 -0.00040 -0.00408
Ag1 -0.00298 -0.00177 0.00021
Ag2 0.00010 0.00081 0.00018
Sb1 -0.00430 -0.00346 -0.00570
Sb2 -0.00797 0.00426 -0.00204
Sb3 -0.01135 0.00307 -0.00282
Sb4 0.00011 -0.00507 -0.00341
Sb5 -0.00246 0.00453 0.00665
Sb6 0.00668 -0.00714 0.00569
Sb7 0.00746 -0.00676 -0.00197
Sb8 0.00813 -0.00365 0.00716
Sb9 -0.00233 0.00012 0.00163
Tl1 -0.00143 -0.00079 0.00293
Tl2 -0.00341 -0.01041 0.00037

Rb2 moved by 0.00121 0.00430 0.01432; energy -122169.775374
Li1 -0.00217 0.00178 0.00354
Li2 -0.00006 -0.00177 0.00130
O1 0.00234 -0.00312 -0.00081
O2 0.00013 -0.00133 -0.00428
O3 0.00093 0.00135 -0.00088
O4 0.01004 0.01003 0.00916
O5 -0.00116 -0.00060 -0.00138
O6 -0.00191 -0.00123 0.00064
O7 -0.00010 0.00128 0.00371
O8 -0.00261 0.00148 0.00555
O9 -0.00377 0.00110 -0.00072
O10 0.00011 -0.00016 -0.00145
O11 -0.00018 0.00275 0.00378
O12 0.00048 0.00042 -0.00270
O13 0.00207 -0.00110 -0.00468
O14 0.00039 -0.00052 -0.00414
O15 -0.00043 -0.00157 -0.00686
O16 -0.00038 -0.00683 0.01281
O17 -0.00125 0.00037 -0.00179
O18 -0.00382 0.00187 0.00057
O19 -0.00051 0.00053 0.00348
O20 0.00036 -0.00014 0.00127
O21 -0.00139 -0.00114 0.00276
O22 0.00021 -0.00079 0.00132
O23 -0.00246 0.00377 0.00342
O24 -0.00086 0.00151 -0.00111
O25 -0.00070 0.00029 -0.00330
O26 -0.00170 0.00140 0.00184
O27 0.00114 0.00194 -0.00361
Rb1 0.00032 0.00038 0.00123
Rb2 -0.02197 -0.00890 -0.04782
Rb3 -0.00456 0.00541 0.00517
Ag1 -0.00248 -0.00056 -0.00105
Ag2 0.00053 0.00008 0.00091
Sb1 0.00399 0.00798 0.00708
Sb2 0.01038 -0.00171 -0.00551
Sb3 0.01145 0.00235 -0.00292
Sb4 0.00233 0.00080 0.00790
Sb5 -0.00521 -0.00371 0.01469
Sb6 0.00468 -0.00885 -0.00129
Sb7 0.00310 0.00193 -0.00390
Sb8 0.00815 -0.00990 0.00139
Sb9 -0.00361 -0.00009 0.00952
Tl1 0.00044 -0.00064 0.00086
Tl2 -0.00033 0.00387 -0.00371

Rb2 moved by -0.00121 -0.00430 -0.01432; energy -122169.775377
Li1 0.00017 -0.00198 -0.00408
Li2 0.00126 0.00001 -0.00046
O1 0.00171 0.00026 0.00401
O2 -0.00029 0.00114 0.00323
O3 0.00179 0.00079 -0.00020
O4 -0.01104 -0.00923 -0.00877
O5 0.00204 -0.00052 0.00057
O6 0.00014 0.00110 -0.00347
O7 -0.00044 -0.00128 -0.00328
O8 0.00215 -0.00074 -0.00339
O9 0.00211 -0.00176 0.00014
O10 0.00209 0.00052 0.00173
O11 -0.00310 -0.00241 -0.00632
O12 0.00076 0.00127 0.00313
O13 0.00016 -0.00038 0.00201
O14 -0.00004 0.00121 0.00326
O15 0.00309 -0.00009 0.00602
O16 0.00115 0.00727 -0.01119
O17 0.00100 -0.00132 0.00198
O18 0.00204 -0.00076 0.00045
O19 0.00003 0.00006 -0.00266
O20 0.00040 -0.00040 -0.00134
O21 -0.00013 0.00015 -0.00043
O22 -0.00082 -0.00056 -0.00065
O23 0.00120 -0.00193 -0.00217
O24 -0.00092 0.00041 -0.00006
O25 0.00142 -0.00147 0.00231
O26 0.00000 0.00016 -0.00148
O27 -0.00086 -0.00116 0.00130
Rb1 -0.00025 0.00071 -0.00081
Rb2 0.02189 0.00872 0.04784
Rb3 0.00406 -0.00445 -0.00631
Ag1 -0.00037 0.00039 -0.00020
Ag2 -0.00048 0.00134 -0.00089
Sb1 -0.00670 -0.00717 -0.00622
Sb2 -0.00667 -0.00037 0.00367
Sb3 -0.01135 0.00007 0.00476
Sb4 0.00041 -0.00620 -0.00795
Sb5 -0.00113 0.00726 -0.00933
Sb6 -0.00485 0.00637 -0.00016
Sb7 0.00123 -0.00025 0.00278
Sb8 -0.00240 0.00866 -0.00378
Sb9 -0.00141 -0.00032 -0.00926
Tl1 0.00092 0.00091 0.00317
Tl2 0.00001 -0.00402 0.00247

Rb3 moved by 0.01500 0.00000 0.00001; energy -122169.775371
Li1 -0.00050 -0.00021 0.00014
Li2 0.00089 0.00009 0.00005
O1 0.00175 -0.00101 0.00096
O2 0.00093 -0.00089 0.00001
O3 0.00215 0.00138 -0.00100
O4 0.00081 -0.00060 -0.00061
O5 0.00117 -0.00089 -0.00029
O6 -0.00075 0.00009 -0.00206
O7 0.00111 -0.00092 0.00005
O8 -0.00207 0.00064 0.00093
O9 -0.00280 -0.00061 -0.00022
O10 0.00850 0.00092 -0.00307
O11 -0.00720 0.00100 -0.00069
O12 -0.00283 0.00164 -0.00115
O13 -0.00190 -0.00029 -0.00172
O14 0.00674 0.00544 0.00436
O15 0.00154 -0.00035 -0.00185
O16 0.00075 -0.00005 0.00037
O17 0.00134 -0.00160 -0.00094
O18 -0.00043 0.00095 -0.00044
O19 0.00110 -0.00014 -0.00098
O20 0.00052 -0.00025 -0.00058
O21 -0.00417 0.00019 -0.00123
O22 0.00283 -0.00480 0.00062
O23 -0.00266 0.00215 0.00038
O24 -0.00412 0.00147 -0.00013
O25 -0.00135 0.00073 -0.00024
O26 -0.00215 0.00340 0.00030
O27 -0.00036 -0.00010 -0.00168
Rb1 0.00087 0.00245 -0.00166
Rb2 0.00043 -0.00285 -0.00380
Rb3 -0.05037 -0.00259 -0.01385
Ag1 -0.00083 -0.00029 -0.00007
Ag2 0.00010 0.00037 -0.00044
Sb1 -0.00378 0.00009 0.00304
Sb2 0.00203 0.00015 0.00252
Sb3 0.01879 0.00516 0.00720
Sb4 0.02455 -0.00223 0.00124
Sb5 -0.00155 0.00468 0.00822
Sb6 -0.00166 -0.00091 0.00123
Sb7 0.00332 -0.00385 0.00639
Sb8 0.00881 -0.00554 -0.00274
Sb9 -0.00018 -0.00575 0.00451
Tl1 -0.00089 0.00220 0.00102
Tl2 0.00150 0.00153 -0.00212

Rb3 moved by -0.01500 0.00000 -0.00001; energy -122169.775384
Li1 -0.00147 -0.00002 -0.00072
Li2 0.00031 -0.00187 0.00078
O1 0.00229 -0.00182 0.00223
O2 -0.00106 0.00069 -0.00103
O3 0.00057 0.00075 -0.00010
O4 -0.00236 0.00099 0.00076
O5 -0.00028 -0.00023 -0.00055
O6 -0.00099 -0.00023 -0.00076
O7 -0.00155 0.00100 0.00049
O8 0.00164 0.00010 0.00124
O9 0.00110 -0.00008 -0.00033
O10 -0.00524 -0.00053 0.00313
O11 0.00390 -0.00033 -0.00142
O12 0.00407 0.00002 0.00161
O13 0.00410 -0.00118 -0.00092
O14 -0.00677 -0.00513 -0.00560
O15 0.00110 -0.00132 0.00101
O16 0.00003 0.00091 0.00082
O17 -0.00158 0.00064 0.00112
O18 -0.00132 0.00017 0.00144
O19 -0.00157 0.00073 0.00178
O20 0.00026 -0.00029 0.00050
O21 0.00263 -0.00117 0.00351
O22 -0.00332 0.00322 0.00011
O23 0.00140 -0.00027 0.00092
O24 0.00234 0.00050 -0.00103
O25 0.00206 -0.00190 -0.00076
O26 0.00040 -0.00191 0.00043
O27 0.00065 0.00089 -0.00065
Rb1 -0.00081 -0.00134 0.00206
Rb2 -0.00014 0.00236 0.00370
Rb3 0.04911 0.00407 0.01314
Ag1 -0.00202 0.00010 -0.00115
Ag2 -0.00006 0.00104 0.00046
Sb1 0.00095 0.00064 -0.00212
Sb2 0.00163 -0.00222 -0.00428
Sb3 -0.01839 -0.00261 -0.00529
Sb4 -0.02191 -0.00320 -0.00143
Sb5 -0.00477 -0.00103 -0.00295
Sb6 0.00149 -0.00156 -0.00265
Sb7 0.00090 0.00554 -0.00746
Sb8 -0.00302 0.00416 0.00028
Sb9 -0.00474 0.00532 -0.00424
Tl1 0.00224 -0.00189 0.00299
Tl2 -0.00179 -0.00169 0.00092

Rb3 moved by 0.00414 0.01442 0.00000; energy -122169.775442
Li1 -0.00092 -0.00038 -0.00037
Li2 0.00168 0.00127 0.00042
O1 0.00290 -0.00204 0.00278
O2 -0.00044 0.00442 -0.00670
O3 0.00058 -0.00035 0.00061
O4 -0.00057 -0.00070 -0.00052
O5 -0.00001 0.00019 0.00025
O6 -0.00195 -0.00220 -0.00074
O7 0.00080 0.00006 0.00209
O8 -0.00104 0.00070 0.00037
O9 -0.00102 -0.00247 -0.00005
O10 0.00339 0.00190 -0.00077
O11 -0.00301 0.00194 -0.00081
O12 0.00103 0.00243 0.00014
O13 -0.00039 -0.00028 -0.00207
O14 0.00752 0.00730 0.00548
O15 0.00215 0.00116 -0.00133
O16 -0.00013 0.00089 0.00063
O17 0.00003 -0.00176 -0.00150
O18 -0.00021 0.00209 -0.00038
O19 -0.00038 0.00217 -0.00075
O20 0.00083 -0.00057 0.00060
O21 -0.00032 0.00148 0.00066
O22 -0.00562 0.00588 -0.00038
O23 0.00051 -0.00062 0.00090
O24 -0.00154 0.00011 -0.00039
O25 0.00168 -0.00226 -0.00021
O26 0.00178 -0.00208 0.00059
O27 -0.00087 -0.00230 -0.00055
Rb1 0.00201 0.00248 -0.00181
Rb2 -0.00226 0.00069 0.00359
Rb3 -0.01727 -0.03815 0.00500
Ag1 -0.00151 -0.00002 -0.00056
Ag2 -0.00029 0.00066 0.00052
Sb1 -0.00194 -0.00059 -0.00332
Sb2 0.00284 0.00053 0.00186
Sb3 0.00921 -0.00015 0.00451
Sb4 0.01084 -0.00755 0.00045
Sb5 -0.00067 0.00402 0.00736
Sb6 -0.00004 -0.00123 -0.00191
Sb7 -0.00201 0.00303 -0.00706
Sb8 -0.00204 0.00590 0.00004
Sb9 -0.00789 0.00449 -0.00483
Tl1 0.00310 0.00894 0.00008
Tl2 0.00146 0.00096 -0.00192

Rb3 moved by -0.00414 -0.01442 0.00000; energy -122169.775427
Li1 -0.00105 0.00015 -0.00020
Li2 -0.00051 -0.00303 0.00040
O1 0.00115 -0.00078 0.00040
O2 0.00023 -0.00454 0.00540
O3 0.00214 0.00249 -0.00170
O4 -0.00097 0.00108 0.00065
O5 0.00090 -0.00131 -0.00110
O6 0.00018 0.00208 -0.00211
O7 -0.00119 0.00012 -0.00143
O8 0.00059 0.00005 0.00182
O9 -0.00069 0.00184 -0.00051
O10 -0.00112 -0.00157 0.00104
O11 -0.00003 -0.00131 -0.00136
O12 0.00020 -0.00073 0.00027
O13 0.00261 -0.00121 -0.00060
O14 -0.00766 -0.00689 -0.00675
O15 0.00051 -0.00283 0.00048
O16 0.00091 -0.00004 0.00056
O17 -0.00027 0.00080 0.00169
O18 -0.00155 -0.00097 0.00137
O19 -0.00009 -0.00158 0.00163
O20 -0.00006 0.00002 -0.00068
O21 -0.00119 -0.00251 0.00170
O22 0.00536 -0.00768 0.00118
O23 -0.00178 0.00249 0.00040
O24 -0.00024 0.00179 -0.00076
O25 -0.00097 0.00109 -0.00077
O26 -0.00349 0.00360 0.00014
O27 0.00117 0.00306 -0.00176
Rb1 -0.00192 -0.00140 0.00221
Rb2 0.00249 -0.00121 -0.00368
Rb3 0.01663 0.03978 -0.00579
Ag1 -0.00134 -0.00017 -0.00067
Ag2 0.00034 0.00077 -0.00049
Sb1 -0.00089 0.00131 0.00421
Sb2 0.00084 -0.00262 -0.00360
Sb3 -0.00893 0.00246 -0.00281
Sb4 -0.00807 0.00226 -0.00048
Sb5 -0.00568 -0.00032 -0.00209
Sb6 -0.00012 -0.00125 0.00049
Sb7 0.00634 -0.00125 0.00599
Sb8 0.00786 -0.00724 -0.00251
Sb9 0.00284 -0.00499 0.00510
Tl1 -0.00169 -0.00874 0.00399
Tl2 -0.00180 -0.00108 0.00069

Rb3 moved by 0.00121 0.00430 0.01432; energy -122169.775397
Li1 -0.00056 -0.00033 0.00059
Li2 0.00095 0.00024 -0.00060
O1 0.00099 -0.00054 -0.00091
O2 0.00050 -0.00479 0.00975
O3 0.00255 0.00286 -0.00305
O4 -0.00083 -0.00075 -0.00284
O5 0.00108 -0.00109 -0.00428
O6 -0.00068 0.00057 -0.00186
O7 -0.00033 0.00029 0.00303
O8 -0.00105 0.00025 -0.00069
O9 -0.00180 -0.00094 0.00105
O10 -0.00094 0.00137 0.00407
O11 -0.00188 0.00171 0.00247
O12 -0.00159 0.00157 0.00046
O13 -0.00028 -0.00090 -0.00235
O14 0.00650 0.00647 0.00705
O15 0.00038 -0.00094 -0.00322
O16 0.00080 -0.00014 -0.00262
O17 0.00010 -0.00204 -0.00299
O18 -0.00174 0.00019 -0.00228
O19 -0.00062 -0.00021 0.00482
O20 -0.00056 0.00011 -0.00293
O21 -0.00335 0.00015 0.00051
O22 -0.00215 0.00139 0.00302
O23 -0.00034 0.00082 0.00161
O24 -0.00242 -0.00013 0.00128
O25 0.00052 -0.00071 0.00105
O26 -0.00104 0.00121 0.00379
O27 -0.00033 0.00067 -0.00152
Rb1 -0.00134 -0.00071 0.00046
Rb2 -0.00416 0.00466 0.00576
Rb3 -0.01787 -0.00213 -0.04681
Ag1 -0.00089 -0.00047 0.00070
Ag2 -0.00032 0.00151 0.00137
Sb1 -0.00233 -0.00192 0.01089
Sb2 0.00262 0.00198 0.00675
Sb3 0.00991 0.00199 -0.00183
Sb4 0.01032 -0.00386 -0.00553
Sb5 -0.00013 0.00623 0.00999
Sb6 -0.00128 -0.00122 0.00937
Sb7 0.00737 -0.00729 0.00256
Sb8 0.00466 0.00003 -0.00519
Sb9 0.00218 -0.00702 -0.00032
Tl1 0.00088 0.00307 -0.00022
Tl2 -0.00154 -0.00121 -0.00034

Rb3 moved by -0.00121 -0.00430 -0.01432; energy -122169.775408
Li1 -0.00142 0.00010 -0.00116
Li2 0.00024 -0.00201 0.00144
O1 0.00306 -0.00230 0.00409
O2 -0.00075 0.00503 -0.01137
O3 0.00018 -0.00072 0.00195
O4 -0.00072 0.00111 0.00299
O5 -0.00021 -0.00004 0.00347
O6 -0.00108 -0.00071 -0.00094
O7 -0.00003 -0.00010 -0.00231
O8 0.00060 0.00050 0.00289
O9 0.00010 0.00029 -0.00159
O10 0.00312 -0.00101 -0.00376
O11 -0.00113 -0.00107 -0.00463
O12 0.00285 0.00012 -0.00006
O13 0.00249 -0.00059 -0.00033
O14 -0.00666 -0.00614 -0.00822
O15 0.00229 -0.00072 0.00239
O16 -0.00001 0.00100 0.00379
O17 -0.00034 0.00110 0.00318
O18 -0.00004 0.00092 0.00326
O19 0.00015 0.00064 -0.00351
O20 0.00132 -0.00065 0.00285
O21 0.00179 -0.00115 0.00186
O22 0.00154 -0.00272 -0.00228
O23 -0.00091 0.00105 -0.00029
O24 0.00065 0.00205 -0.00244
O25 0.00019 -0.00046 -0.00206
O26 -0.00067 0.00026 -0.00307
O27 0.00062 0.00011 -0.00082
Rb1 0.00141 0.00179 -0.00001
Rb2 0.00428 -0.00502 -0.00575
Rb3 0.01779 0.00296 0.04573
Ag1 -0.00196 0.00028 -0.00193
Ag2 0.00039 -0.00010 -0.00134
Sb1 -0.00051 0.00272 -0.01007
Sb2 0.00109 -0.00402 -0.00853
Sb3 -0.00961 0.00038 0.00341
Sb4 -0.00760 -0.00146 0.00557
Sb5 -0.00629 -0.00260 -0.00468
Sb6 0.00111 -0.00130 -0.01070
Sb7 -0.00300 0.00891 -0.00373
Sb8 0.00112 -0.00135 0.00272
Sb9 -0.00720 0.00659 0.00067
Tl1 0.00050 -0.00274 0.00421
Tl2 0.00121 0.00108 -0.00092

Ag1 moved by 0.01500 0.00000 0.00001; energy -122169.775494
Li1 -0.00266 0.00047 -0.00081
Li2 0.00079 -0.00075 0.00137
O1 0.00350 -0.00162 0.00138
O2 -0.00178 0.00083 -0.00163
O3 -0.00397 0.00193 0.00037
O4 -0.00339 0.00273 0.00117
O5 -0.00062 0.00135 0.00107
O6 -0.00294 -0.00256 -0.00263
O7 -0.00019 0.00134 -0.00102
O8 0.00414 -0.00100 0.00245
O9 -0.00049 -0.00019 -0.00088
O10 0.00201 -0.00004 -0.00202
O11 0.00013 0.00000 -0.00209
O12 0.00163 0.00151 -0.00125
O13 0.00233 -0.00242 -0.00397
O14 -0.00027 0.00007 -0.00155
O15 -0.00051 -0.00174 -0.00084
O16 -0.00979 0.00230 0.00004
O17 -0.00611 0.00118 -0.00039
O18 -0.00361 0.00369 0.00145
O19 -0.00583 0.00198 -0.00096
O20 0.00188 0.00351 -0.00277
O21 0.00383 0.00205 0.00351
O22 -0.00057 -0.00162 -0.00117
O23 0.00129 -0.00080 -0.00157
O24 0.00013 0.00102 -0.00150
O25 0.00173 -0.00101 -0.00205
O26 -0.00019 0.00042 -0.00102
O27 -0.00071 0.00066 -0.00466
Rb1 0.00054 0.00066 -0.00050
Rb2 0.00108 0.00109 -0.00166
Rb3 0.00028 0.00029 0.00008
Ag1 -0.03254 0.00722 -0.00243
Ag2 0.00210 -0.00458 -0.01000
Sb1 0.00598 -0.00470 -0.00153
Sb2 0.00184 -0.01004 0.00140
Sb3 -0.00348 -0.00489 0.00658
Sb4 -0.00003 -0.00199 0.00378
Sb5 0.00381 0.00823 0.01427
Sb6 0.03130 -0.00804 -0.00730
Sb7 0.01049 0.01138 0.01588
Sb8 0.00133 0.00027 0.00190
Sb9 -0.00509 -0.00253 0.00898
Tl1 0.00124 0.00010 0.00322
Tl2 0.00139 -0.00578 -0.01071

Ag1 moved by -0.01500 0.00000 -0.00001; energy -122169.775532
Li1 0.00071 -0.00068 0.00025
Li2 0.00041 -0.00101 -0.00053
O1 0.00066 -0.00146 0.00193
O2 0.00168 -0.00101 0.00059
O3 0.00672 0.00032 -0.00149
O4 0.00186 -0.00238 -0.00102
O5 0.00148 -0.00247 -0.00191
O6 0.00119 0.00249 -0.00018
O7 -0.00040 -0.00134 0.00150
O8 -0.00465 0.00184 -0.00034
O9 -0.00120 -0.00043 0.00031
O10 0.00018 0.00040 0.00229
O11 -0.00314 0.00063 -0.00011
O12 -0.00041 0.00015 0.00169
O13 -0.00008 0.00091 0.00127
O14 0.00063 0.00059 0.00065
O15 0.00315 -0.00003 -0.00001
O16 0.01080 -0.00134 0.00111
O17 0.00582 -0.00215 0.00049
O18 0.00150 -0.00257 -0.00048
O19 0.00533 -0.00135 0.00185
O20 -0.00190 -0.00453 0.00272
O21 -0.00544 -0.00317 -0.00144
O22 -0.00003 0.00026 0.00188
O23 -0.00255 0.00268 0.00289
O24 -0.00191 0.00091 0.00034
O25 -0.00100 -0.00017 0.00110
O26 -0.00149 0.00103 0.00174
O27 0.00105 0.00017 0.00228
Rb1 -0.00045 0.00042 0.00095
Rb2 -0.00084 -0.00156 0.00151
Rb3 -0.00091 0.00081 -0.00110
Ag1 0.03069 -0.00687 0.00152
Ag2 -0.00206 0.00618 0.01034
Sb1 -0.00895 0.00543 0.00246
Sb2 0.00200 0.00805 -0.00328
Sb3 0.00374 0.00727 -0.00476
Sb4 0.00281 -0.00333 -0.00379
Sb5 -0.01009 -0.00437 -0.00865
Sb6 -0.03156 0.00545 0.00591
Sb7 -0.00620 -0.00980 -0.01730
Sb8 0.00445 -0.00164 -0.00442
Sb9 -0.00001 0.00202 -0.00878
Tl1 0.00013 0.00017 0.00079
Tl2 -0.00173 0.00550 0.00922

Ag1 moved by 0.00414 0.01442 0.00000; energy -122169.775473
Li1 0.00011 0.00386 -0.00098
Li2 0.00044 -0.00098 0.00024
O1 0.00455 0.00553 -0.00076
O2 0.00290 -0.00180 0.00236
O3 0.00172 0.00249 -0.00080
O4 0.00065 -0.00198 -0.00099
O5 0.00239 -0.00245 -0.00136
O6 -0.00222 -0.00557 -0.00151
O7 0.00301 -0.00012 0.00249
O8 0.00532 0.00501 0.00429
O9 -0.00161 -0.00258 0.00208
O10 0.00103 0.00033 -0.00001
O11 -0.00152 0.00197 0.00061
O12 -0.00109 -0.00247 0.00297
O13 0.00053 -0.00194 -0.00415
O14 -0.00025 0.00043 -0.00036
O15 0.00005 -0.00634 -0.00012
O16 -0.00545 0.00322 -0.00082
O17 -0.00186 0.00128 -0.00154
O18 0.00181 0.00568 -0.00084
O19 -0.00319 0.00272 -0.00128
O20 0.00171 0.00695 -0.00342
O21 0.00303 0.00522 0.00003
O22 -0.00080 -0.00111 0.00000
O23 -0.00054 -0.00046 -0.00140
O24 -0.00040 0.00173 -0.00116
O25 -0.00034 0.00096 0.00152
O26 -0.00093 0.00090 0.00094
O27 0.00202 0.00424 -0.00164
Rb1 0.00050 0.00072 -0.00089
Rb2 0.00201 0.00134 -0.00148
Rb3 -0.00034 0.00060 -0.00074
Ag1 -0.00313 -0.03697 -0.00278
Ag2 -0.00380 0.00262 0.00598
Sb1 -0.01183 0.01114 0.00265
Sb2 -0.01131 0.01037 0.00044
Sb3 -0.00389 -0.00728 -0.01244
Sb4 0.00186 -0.00050 0.00076
Sb5 0.00086 0.00392 0.01035
Sb6 0.01273 -0.01725 -0.00234
Sb7 0.01028 0.00758 0.01477
Sb8 0.00411 0.00057 -0.00150
Sb9 -0.00407 -0.00359 -0.01446
Tl1 0.00074 0.00086 0.00177
Tl2 -0.00580 0.00120 0.00551

Ag1 moved by -0.00414 -0.01442 0.00000; energy -122169.775485
Li1 -0.00208 -0.00412 0.00045
Li2 0.00077 -0.00078 0.00060
O1 -0.00014 -0.00916 0.00447
O2 -0.00305 0.00163 -0.00343
O3 0.00098 -0.00037 -0.00028
O4 -0.00220 0.00236 0.00114
O5 -0.00149 0.00134 0.00052
O6 0.00047 0.00543 -0.00130
O7 -0.00354 0.00012 -0.00202
O8 -0.00584 -0.00363 -0.00251
O9 -0.00008 0.00193 -0.00263
O10 0.00116 0.00004 0.00029
O11 -0.00150 -0.00131 -0.00280
O12 0.00232 0.00417 -0.00257
O13 0.00169 0.00046 0.00148
O14 0.00058 0.00025 -0.00052
O15 0.00259 0.00469 -0.00072
O16 0.00641 -0.00230 0.00204
O17 0.00161 -0.00225 0.00172
O18 -0.00360 -0.00452 0.00183
O19 0.00271 -0.00213 0.00211
O20 -0.00168 -0.00785 0.00333
O21 -0.00454 -0.00619 0.00232
O22 0.00022 -0.00026 0.00069
O23 -0.00074 0.00232 0.00271
O24 -0.00139 0.00018 -0.00001
O25 0.00106 -0.00214 -0.00252
O26 -0.00077 0.00055 -0.00022
O27 -0.00174 -0.00347 -0.00070
Rb1 -0.00043 0.00037 0.00132
Rb2 -0.00173 -0.00183 0.00135
Rb3 -0.00029 0.00049 -0.00026
Ag1 0.00079 0.03716 0.00151
Ag2 0.00374 -0.00121 -0.00585
Sb1 0.00906 -0.01047 -0.00179
Sb2 0.01481 -0.01240 -0.00222
Sb3 0.00406 0.00958 0.01407
Sb4 0.00092 -0.00486 -0.00076
Sb5 -0.00712 -0.00026 -0.00504
Sb6 -0.01292 0.01485 0.00094
Sb7 -0.00605 -0.00583 -0.01604
Sb8 0.00168 -0.00191 -0.00099
Sb9 -0.00091 0.00316 0.01488
Tl1 0.00061 -0.00057 0.00222
Tl2 0.00554 -0.00127 -0.00681

Ag1 moved by 0.00121 0.00430 0.01432; energy -122169.775334
Li1 -0.00171 0.00002 -0.00084
Li2 0.00069 -0.00075 0.00141
O1 0.00090 -0.00161 0.00462
O2 -0.00098 0.00049 -0.00146
O3 -0.00091 0.00066 0.00099
O4 -0.00109 0.00008 0.00221
O5 0.00010 -0.00055 0.00171
O6 -0.00223 -0.00001 -0.00164
O7 -0.00189 0.00214 -0.00003
O8 -0.00111 0.00112 0.00621
O9 -0.00053 0.00096 -0.00201
O10 0.00164 0.00003 -0.00414
O11 0.00012 0.00023 -0.00424
O12 0.00116 0.00165 -0.00151
O13 0.00065 -0.00228 -0.00420
O14 -0.00025 -0.00019 -0.00244
O15 0.00058 -0.00050 -0.00022
O16 -0.00309 0.00166 0.00287
O17 -0.00129 0.00035 0.00089
O18 -0.00116 0.00078 0.00360
O19 -0.00260 0.00136 0.00191
O20 0.00043 0.00222 0.00402
O21 0.00419 -0.00102 0.00852
O22 -0.00130 -0.00260 -0.00278
O23 -0.00024 -0.00149 -0.00139
O24 -0.00024 0.00023 -0.00292
O25 0.00061 -0.00057 -0.00442
O26 -0.00088 0.00066 -0.00203
O27 -0.00130 0.00037 -0.00357
Rb1 -0.00002 0.00028 0.00035
Rb2 -0.00048 -0.00026 -0.00065
Rb3 0.00018 0.00047 0.00073
Ag1 -0.00339 -0.01283 -0.05307
Ag2 -0.00897 0.00900 0.01038
Sb1 0.00327 -0.00147 -0.00255
Sb2 0.00694 -0.00354 -0.00637
Sb3 -0.00115 -0.01284 0.01535
Sb4 -0.00006 -0.00090 0.00789
Sb5 0.00260 0.00543 0.00558
Sb6 0.00801 -0.00647 -0.00642
Sb7 0.01699 0.01481 0.00351
Sb8 0.00157 0.00123 0.00643
Sb9 -0.00188 -0.00592 0.00879
Tl1 0.00173 -0.00044 0.00285
Tl2 -0.01362 0.01004 0.00809

Ag1 moved by -0.00121 -0.00430 -0.01432; energy -122169.775351
Li1 -0.00025 -0.00022 0.00026
Li2 0.00053 -0.00102 -0.00056
O1 0.00321 -0.00129 -0.00140
O2 0.00085 -0.00067 0.00043
O3 0.00362 0.00148 -0.00208
O4 -0.00044 0.00029 -0.00205
O5 0.00079 -0.00057 -0.00252
O6 0.00047 -0.00010 -0.00120
O7 0.00133 -0.00217 0.00046
O8 0.00058 -0.00021 -0.00415
O9 -0.00114 -0.00158 0.00143
O10 0.00054 0.00031 0.00444
O11 -0.00317 0.00039 0.00205
O12 0.00005 0.00000 0.00196
O13 0.00154 0.00076 0.00150
O14 0.00057 0.00087 0.00155
O15 0.00206 -0.00118 -0.00061
O16 0.00390 -0.00081 -0.00166
O17 0.00105 -0.00130 -0.00068
O18 -0.00057 0.00032 -0.00258
O19 0.00212 -0.00074 -0.00111
O20 0.00023 -0.00276 -0.00412
O21 -0.00627 0.00000 -0.00722
O22 0.00074 0.00126 0.00348
O23 -0.00103 0.00340 0.00267
O24 -0.00156 0.00170 0.00175
O25 0.00009 -0.00057 0.00339
O26 -0.00083 0.00081 0.00273
O27 0.00157 0.00043 0.00123
Rb1 0.00009 0.00081 0.00007
Rb2 0.00073 -0.00024 0.00056
Rb3 -0.00083 0.00063 -0.00173
Ag1 0.00138 0.01250 0.05293
Ag2 0.00837 -0.00701 -0.00966
Sb1 -0.00617 0.00226 0.00341
Sb2 -0.00320 0.00144 0.00458
Sb3 0.00139 0.01557 -0.01378
Sb4 0.00288 -0.00442 -0.00790
Sb5 -0.00877 -0.00171 -0.00034
Sb6 -0.00814 0.00397 0.00504
Sb7 -0.01299 -0.01336 -0.00458
Sb8 0.00422 -0.00261 -0.00886
Sb9 -0.00308 0.00530 -0.00850
Tl1 -0.00039 0.00072 0.00116
Tl2 0.01391 -0.01065 -0.00982

Ag2 moved by 0.01500 0.00000 0.00001; energy -122169.775416
Li1 0.00051 0.00220 -0.00199
Li2 0.00186 -0.00138 0.00065
O1 0.00066 -0.00078 0.00319
O2 -0.00197 0.00140 0.00079
O3 -0.00108 -0.00113 -0.00085
O4 -0.00217 0.00117 -0.00048
O5 0.00282 -0.00296 -0.00008
O6 -0.00054 0.00020 -0.00273
O7 0.00064 -0.00011 -0.00265
O8 0.00165 0.00041 -0.00007
O9 0.00005 0.00024 -0.00161
O10 0.00207 -0.00179 -0.00289
O11 -0.00192 0.00006 -0.00247
O12 -0.00154 -0.00191 -0.00016
O13 0.00510 0.00456 -0.00241
O14 -0.00703 0.00282 -0.00124
O15 -0.00497 -0.00009 0.00064
O16 -0.00589 0.00229 -0.00073
O17 0.00269 0.00345 -0.00322
O18 0.00499 0.00249 0.00267
O19 -0.00060 -0.00069 -0.00132
O20 0.00203 -0.00256 -0.00225
O21 0.00021 -0.00030 0.00000
O22 0.00098 -0.00125 -0.00103
O23 -0.00008 0.00065 -0.00088
O24 -0.00192 0.00191 -0.00415
O25 0.00247 -0.00638 0.00163
O26 -0.00220 0.00140 -0.00064
O27 -0.00561 0.00178 -0.00023
Rb1 -0.00112 0.00314 -0.00114
Rb2 0.00068 -0.00049 0.00050
Rb3 -0.00023 0.00019 -0.00078
Ag1 0.00068 -0.00470 -0.00865
Ag2 -0.04455 0.00609 -0.01312
Sb1 0.00428 -0.00355 -0.00067
Sb2 -0.00242 -0.00684 0.00791
Sb3 -0.00099 0.00186 0.00500
Sb4 0.00813 0.00432 0.01501
Sb5 0.02943 -0.00962 -0.00571
Sb6 0.00882 0.00989 0.01504
Sb7 0.00025 0.00170 0.00308
Sb8 0.00092 -0.00224 0.00681
Sb9 0.00360 -0.00514 -0.00157
Tl1 0.00036 0.00018 0.00253
Tl2 0.00091 -0.00046 0.00025

Ag2 moved by -0.01500 0.00000 -0.00001; energy -122169.775416
Li1 -0.00247 -0.00238 0.00140
Li2 -0.00066 -0.00040 0.00021
O1 0.00341 -0.00208 0.00001
O2 0.00180 -0.00155 -0.00184
O3 0.00384 0.00338 -0.00025
O4 0.00056 -0.00078 0.00061
O5 -0.00198 0.00203 -0.00088
O6 -0.00121 -0.00031 -0.00012
O7 -0.00118 0.00010 0.00309
O8 -0.00209 0.00033 0.00225
O9 -0.00177 -0.00091 0.00109
O10 0.00013 0.00213 0.00313
O11 -0.00109 0.00056 0.00026
O12 0.00272 0.00347 0.00057
O13 -0.00178 -0.00554 -0.00020
O14 0.00736 -0.00215 0.00030
O15 0.00758 -0.00167 -0.00144
O16 0.00668 -0.00141 0.00197
O17 -0.00403 -0.00488 0.00342
O18 -0.00694 -0.00151 -0.00198
O19 0.00009 0.00129 0.00215
O20 -0.00127 0.00204 0.00219
O21 -0.00174 -0.00071 0.00233
O22 -0.00156 -0.00011 0.00176
O23 -0.00117 0.00124 0.00218
O24 0.00017 0.00007 0.00293
O25 -0.00169 0.00484 -0.00240
O26 0.00056 0.00004 0.00140
O27 0.00595 -0.00088 -0.00214
Rb1 0.00121 -0.00206 0.00158
Rb2 -0.00042 -0.00001 -0.00062
Rb3 -0.00039 0.00090 -0.00023
Ag1 -0.00348 0.00433 0.00713
Ag2 0.04463 -0.00422 0.01362
Sb1 -0.00693 0.00425 0.00149
Sb2 0.00612 0.00479 -0.00950
Sb3 0.00120 0.00057 -0.00327
Sb4 -0.00527 -0.00949 -0.01475
Sb5 -0.03573 0.01329 0.01097
Sb6 -0.00903 -0.01254 -0.01678
Sb7 0.00403 0.00000 -0.00422
Sb8 0.00480 0.00082 -0.00944
Sb9 -0.00877 0.00471 0.00198
Tl1 0.00102 0.00010 0.00150
Tl2 -0.00123 0.00032 -0.00148

Ag2 moved by 0.00414 0.01442 0.00000; energy -122169.775419
Li1 0.00077 0.00230 -0.00060
Li2 0.00038 -0.00160 0.00039
O1 0.00342 -0.00303 0.00079
O2 0.00191 -0.00253 -0.00191
O3 -0.00031 -0.00443 -0.00013
O4 0.00231 -0.00040 0.00389
O5 0.00274 0.01120 -0.00041
O6 -0.00186 -0.00245 0.00135
O7 -0.00008 0.00006 -0.00014
O8 -0.00004 0.00170 0.00357
O9 -0.00236 -0.00310 0.00204
O10 0.00051 -0.00132 -0.00285
O11 -0.00187 0.00026 -0.00121
O12 -0.00114 -0.00483 0.00016
O13 0.00237 0.00463 -0.00254
O14 -0.00325 0.00205 -0.00226
O15 0.00075 -0.00013 -0.00026
O16 -0.00287 0.00156 -0.00043
O17 0.00322 0.00420 -0.00191
O18 0.00119 0.00734 -0.00248
O19 -0.00067 0.00008 0.00035
O20 0.00056 -0.00141 -0.00208
O21 -0.00021 0.00046 0.00041
O22 -0.00069 0.00009 0.00257
O23 -0.00058 0.00098 0.00114
O24 0.00081 0.00461 -0.00154
O25 -0.00027 0.00873 -0.00525
O26 0.00254 -0.00111 0.00248
O27 0.00087 0.00255 -0.00192
Rb1 0.00192 0.00574 0.00043
Rb2 0.00020 -0.00040 -0.00050
Rb3 -0.00062 0.00048 0.00024
Ag1 -0.00598 0.00207 0.00463
Ag2 -0.00740 -0.04466 0.01037
Sb1 -0.01317 0.01107 0.00069
Sb2 -0.00160 -0.00863 -0.01772
Sb3 0.00017 0.00259 0.00112
Sb4 0.00604 0.00054 0.01065
Sb5 0.01311 -0.01123 0.00047
Sb6 0.00749 0.00542 0.00945
Sb7 0.00293 0.00229 -0.00039
Sb8 0.00062 -0.00344 -0.01399
Sb9 -0.01237 0.01096 0.00330
Tl1 0.00096 0.00037 0.00075
Tl2 -0.00048 0.00037 -0.00075

Ag2 moved by -0.00414 -0.01442 0.00000; energy -122169.775400
Li1 -0.00270 -0.00253 0.00004
Li2 0.00082 -0.00016 0.00044
O1 0.00063 0.00018 0.00242
O2 -0.00203 0.00235 0.00085
O3 0.00304 0.00656 -0.00096
O4 -0.00384 0.00078 -0.00374
O5 -0.00223 -0.01131 -0.00099
O6 0.00011 0.00232 -0.00416
O7 -0.00046 -0.00005 0.00059
O8 -0.00041 -0.00094 -0.00138
O9 0.00067 0.00248 -0.00262
O10 0.00168 0.00169 0.00313
O11 -0.00116 0.00038 -0.00098
O12 0.00236 0.00654 0.00025
O13 0.00049 -0.00596 0.00001
O14 0.00359 -0.00136 0.00143
O15 0.00193 -0.00150 -0.00060
O16 0.00364 -0.00071 0.00158
O17 -0.00407 -0.00526 0.00201
O18 -0.00290 -0.00622 0.00354
O19 0.00019 0.00051 0.00047
O20 0.00019 0.00084 0.00200
O21 -0.00132 -0.00147 0.00193
O22 0.00010 -0.00146 -0.00188
O23 -0.00069 0.00089 0.00016
O24 -0.00261 -0.00270 0.00038
O25 0.00141 -0.01055 0.00484
O26 -0.00425 0.00257 -0.00175
O27 -0.00061 -0.00181 -0.00038
Rb1 -0.00188 -0.00467 0.00001
Rb2 0.00006 -0.00010 0.00040
Rb3 -0.00002 0.00061 -0.00126
Ag1 0.00322 -0.00224 -0.00596
Ag2 0.00731 0.04571 -0.01029
Sb1 0.01024 -0.01029 0.00016
Sb2 0.00522 0.00647 0.01583
Sb3 0.00005 -0.00021 0.00060
Sb4 -0.00319 -0.00591 -0.01068
Sb5 -0.01942 0.01490 0.00482
Sb6 -0.00775 -0.00786 -0.01090
Sb7 0.00138 -0.00056 -0.00073
Sb8 0.00521 0.00211 0.01160
Sb9 0.00743 -0.01146 -0.00299
Tl1 0.00040 -0.00009 0.00326
Tl2 0.00016 -0.00049 -0.00049

Ag2 moved by 0.00121 0.00430 0.01432; energy -122169.775428
Li1 -0.00070 0.00056 -0.00139
Li2 0.00148 -0.00110 0.00065
O1 0.00110 -0.00043 0.00361
O2 -0.00049 0.00016 0.00074
O3 0.00035 0.00048 0.00015
O4 -0.00159 0.00224 0.00060
O5 0.00158 -0.00442 0.00781
O6 -0.00082 0.00042 -0.00275
O7 0.00057 0.00058 -0.00435
O8 0.00153 0.00015 -0.00126
O9 0.00032 0.00098 -0.00219
O10 0.00056 -0.00177 -0.00338
O11 -0.00197 0.00002 -0.00298
O12 0.00003 0.00160 0.00021
O13 0.00280 0.00342 0.00176
O14 -0.00130 0.00082 -0.00043
O15 -0.00113 -0.00063 0.00090
O16 -0.00235 0.00091 0.00225
O17 0.00150 0.00253 0.00482
O18 -0.00034 0.00119 0.00246
O19 -0.00088 -0.00210 -0.00239
O20 0.00126 -0.00255 -0.00130
O21 -0.00031 -0.00099 -0.00115
O22 0.00055 -0.00094 -0.00402
O23 -0.00069 0.00068 -0.00134
O24 -0.00263 0.00075 -0.00313
O25 -0.00123 -0.00384 0.00654
O26 -0.00233 0.00149 -0.00146
O27 -0.00268 0.00023 -0.00006
Rb1 -0.00074 0.00116 -0.00088
Rb2 0.00068 -0.00061 0.00076
Rb3 -0.00085 0.00116 0.00092
Ag1 -0.01219 0.00894 0.00887
Ag2 -0.01485 0.00143 -0.04416
Sb1 0.00187 -0.00197 -0.00246
Sb2 -0.00156 -0.01884 0.01194
Sb3 -0.00131 0.00204 0.00808
Sb4 0.00665 0.00106 0.00500
Sb5 0.00657 -0.00130 -0.00278
Sb6 0.01514 0.01266 0.00022
Sb7 0.00097 0.00361 0.00547
Sb8 0.00323 -0.00396 0.00938
Sb9 0.00381 -0.00518 -0.00313
Tl1 0.00004 -0.00077 0.00318
Tl2 0.00031 0.00012 0.00065

Ag2 moved by -0.00121 -0.00430 -0.01432; energy -122169.775414
Li1 -0.00128 -0.00080 0.00083
Li2 -0.00027 -0.00067 0.00017
O1 0.00296 -0.00242 -0.00042
O2 0.00034 -0.00033 -0.00179
O3 0.00237 0.00169 -0.00126
O4 0.00002 -0.00189 -0.00051
O5 -0.00080 0.00343 -0.00865
O6 -0.00092 -0.00053 -0.00009
O7 -0.00112 -0.00060 0.00484
O8 -0.00200 0.00061 0.00343
O9 -0.00203 -0.00163 0.00165
O10 0.00160 0.00211 0.00365
O11 -0.00107 0.00061 0.00080
O12 0.00119 0.00008 0.00023
O13 -0.00051 -0.00488 -0.00445
O14 0.00165 -0.00014 -0.00041
O15 0.00379 -0.00103 -0.00176
O16 0.00315 -0.00005 -0.00112
O17 -0.00186 -0.00348 -0.00467
O18 -0.00178 -0.00012 -0.00212
O19 0.00041 0.00273 0.00321
O20 -0.00052 0.00203 0.00120
O21 -0.00124 -0.00001 0.00349
O22 -0.00114 -0.00040 0.00468
O23 -0.00059 0.00120 0.00264
O24 0.00083 0.00118 0.00198
O25 0.00198 0.00247 -0.00742
O26 0.00064 -0.00004 0.00222
O27 0.00296 0.00054 -0.00225
Rb1 0.00082 -0.00005 0.00129
Rb2 -0.00043 0.00011 -0.00087
Rb3 0.00019 -0.00005 -0.00193
Ag1 0.01000 -0.00971 -0.01079
Ag2 0.01487 0.00056 0.04562
Sb1 -0.00463 0.00266 0.00334
Sb2 0.00529 0.01714 -0.01380
Sb3 0.00156 0.00036 -0.00638
Sb4 -0.00376 -0.00639 -0.00511
Sb5 -0.01288 0.00495 0.00808
Sb6 -0.01562 -0.01537 -0.00151
Sb7 0.00335 -0.00193 -0.00657
Sb8 0.00261 0.00250 -0.01188
Sb9 -0.00884 0.00476 0.00343
Tl1 0.00131 0.00106 0.00082
Tl2 -0.00062 -0.00026 -0.00188

Sb1 moved by 0.01500 0.00000 0.00001; energy -122169.772105
Li1 0.03102 0.00553 -0.00554
Li2 0.00006 0.00044 -0.00124
O1 0.05941 -0.01068 0.01629
O2 0.04298 -0.00791 0.00710
O3 0.07518 0.09115 -0.02273
O4 0.04309 -0.00516 0.01505
O5 0.10327 -0.03537 0.01485
O6 -0.00149 -0.00305 0.01264
O7 0.00161 -0.00093 0.00309
O8 -0.00646 0.00684 0.01166
O9 -0.00296 -0.00148 0.00249
O10 -0.00287 0.00144 0.00150
O11 -0.00422 0.00237 0.00455
O12 -0.00750 -0.00511 0.01411
O13 -0.01544 -0.00182 0.00160
O14 -0.00191 -0.00232 0.01110
O15 0.08387 0.05065 -0.00699
O16 0.01184 -0.02397 -0.01075
O17 0.01049 -0.01824 -0.00806
O18 0.01086 0.01711 0.00298
O19 -0.00208 -0.00157 0.00936
O20 -0.01471 0.00054 0.00176
O21 -0.00259 -0.00018 0.00226
O22 -0.00307 0.00056 0.00498
O23 -0.00379 0.00210 0.00152
O24 -0.00292 0.00016 0.00171
O25 -0.00555 0.00512 0.01021
O26 0.00068 0.00005 0.00212
O27 0.01068 0.00716 0.00098
Rb1 0.01582 0.00739 0.01350
Rb2 0.00104 0.00249 0.00462
Rb3 -0.00269 0.00068 -0.00129
Ag1 0.00603 -0.01309 0.00761
Ag2 0.00564 -0.01311 0.00709
Sb1 -0.48491 -0.06595 0.09444
Sb2 0.00556 -0.04897 -0.08951
Sb3 0.00196 -0.00214 -0.00912
Sb4 0.01295 0.00047 -0.01167
Sb5 0.00544 0.04957 -0.00629
Sb6 0.01317 0.03944 -0.00432
Sb7 0.01632 0.00363 -0.00909
Sb8 0.00708 -0.00109 -0.01043
Sb9 -0.00426 -0.03139 -0.08281
Tl1 -0.00181 0.00022 -0.00289
Tl2 -0.00484 -0.00158 0.00155

Sb1 moved by -0.01500 0.00000 -0.00001; energy -122169.772152
Li1 -0.03367 -0.00593 0.00516
Li2 0.00114 -0.00221 0.00208
O1 -0.06143 0.01223 -0.01269
O2 -0.04324 0.00743 -0.00982
O3 -0.07001 -0.08328 0.02014
O4 -0.04447 0.00599 -0.01331
O5 -0.09294 0.02836 -0.01582
O6 -0.00023 0.00296 -0.01536
O7 -0.00211 0.00092 -0.00266
O8 0.00605 -0.00609 -0.00950
O9 0.00126 0.00084 -0.00306
O10 0.00506 -0.00106 -0.00125
O11 0.00119 -0.00172 -0.00676
O12 0.00873 0.00680 -0.01387
O13 0.01757 0.00043 -0.00421
O14 0.00225 0.00305 -0.01192
O15 -0.08570 -0.05839 0.00732
O16 -0.01112 0.02488 0.01187
O17 -0.01066 0.01733 0.00835
O18 -0.01260 -0.01597 -0.00193
O19 0.00166 0.00213 -0.00866
O20 0.01553 -0.00121 -0.00182
O21 0.00105 -0.00083 0.00008
O22 0.00249 -0.00194 -0.00428
O23 0.00251 -0.00023 -0.00018
O24 0.00112 0.00176 -0.00287
O25 0.00622 -0.00630 -0.01118
O26 -0.00242 0.00142 -0.00138
O27 -0.01038 -0.00634 -0.00334
Rb1 -0.01558 -0.00616 -0.01288
Rb2 -0.00078 -0.00303 -0.00477
Rb3 0.00204 0.00042 0.00028
Ag1 -0.00889 0.01294 -0.00883
Ag2 -0.00556 0.01447 -0.00705
Sb1 0.48113 0.06869 -0.09363
Sb2 -0.00196 0.04612 0.08687
Sb3 -0.00176 0.00452 0.01085
Sb4 -0.01018 -0.00597 0.01170
Sb5 -0.01192 -0.04625 0.01160
Sb6 -0.01343 -0.04169 0.00287
Sb7 -0.01200 -0.00179 0.00792
Sb8 -0.00126 -0.00026 0.00794
Sb9 -0.00047 0.03148 0.08383
Tl1 0.00314 0.00006 0.00689
Tl2 0.00460 0.00143 -0.00272

Sb1 moved by 0.00414 0.01442 0.00000; energy -122169.771627
Li1 0.01351 -0.01488 -0.00404
Li2 0.00129 0.00159 0.00117
O1 -0.00131 0.03604 -0.00284
O2 0.00677 0.03484 0.02406
O3 0.11472 0.17386 -0.04076
O4 0.00744 0.04123 0.03836
O5 -0.00695 0.03637 -0.00558
O6 0.00541 0.01378 -0.00338
O7 0.00141 -0.00225 -0.00448
O8 0.00075 -0.00233 -0.00349
O9 -0.00045 0.00172 -0.00198
O10 0.00093 0.00173 0.00078
O11 -0.00240 -0.00037 -0.00052
O12 0.00320 0.01538 -0.00064
O13 -0.01237 -0.00472 0.00953
O14 -0.00419 -0.00423 0.01539
O15 0.07709 0.08812 -0.01174
O16 0.00488 -0.03359 -0.00963
O17 0.00165 -0.02967 -0.00882
O18 -0.00021 -0.01490 -0.00082
O19 -0.00614 -0.00521 0.01314
O20 -0.01582 -0.00158 0.00875
O21 -0.00275 -0.00541 0.00370
O22 -0.00066 0.00060 0.00081
O23 -0.00005 0.00297 0.00133
O24 -0.00243 -0.00327 0.00273
O25 0.00220 -0.00398 -0.00408
O26 -0.00001 0.00000 -0.00246
O27 -0.00072 -0.01351 -0.00722
Rb1 0.01200 -0.00101 0.00990
Rb2 0.00356 0.00340 0.00769
Rb3 -0.00123 -0.00028 -0.00277
Ag1 -0.00425 0.00851 -0.00347
Ag2 -0.00213 0.00867 -0.00357
Sb1 -0.20085 -0.51574 -0.05141
Sb2 -0.03651 0.01072 0.04603
Sb3 -0.00025 0.00491 0.00408
Sb4 0.00862 -0.00992 -0.01286
Sb5 0.02390 0.09526 -0.01983
Sb6 0.04250 0.09002 -0.01431
Sb7 0.00820 -0.00736 -0.01338
Sb8 0.00310 0.00048 0.00133
Sb9 -0.03482 0.00612 0.05012
Tl1 -0.00026 -0.00115 0.00442
Tl2 -0.00640 -0.00097 -0.00927

Sb1 moved by -0.00414 -0.01442 0.00000; energy -122169.771669
Li1 -0.01559 0.01475 0.00350
Li2 -0.00009 -0.00336 -0.00030
O1 0.00474 -0.03851 0.00607
O2 -0.00700 -0.03547 -0.02589
O3 -0.09911 -0.15412 0.03447
O4 -0.00896 -0.04043 -0.03870
O5 0.00809 -0.03724 0.00474
O6 -0.00715 -0.01381 0.00054
O7 -0.00194 0.00221 0.00492
O8 -0.00118 0.00304 0.00565
O9 -0.00125 -0.00236 0.00141
O10 0.00126 -0.00136 -0.00049
O11 -0.00061 0.00100 -0.00167
O12 -0.00202 -0.01379 0.00103
O13 0.01450 0.00324 -0.01212
O14 0.00460 0.00493 -0.01626
O15 -0.08488 -0.10025 0.01316
O16 -0.00413 0.03440 0.01077
O17 -0.00189 0.02882 0.00911
O18 -0.00173 0.01600 0.00189
O19 0.00565 0.00581 -0.01243
O20 0.01667 0.00097 -0.00886
O21 0.00123 0.00440 -0.00135
O22 0.00008 -0.00196 -0.00013
O23 -0.00121 -0.00110 -0.00005
O24 0.00067 0.00519 -0.00389
O25 -0.00149 0.00284 0.00311
O26 -0.00170 0.00149 0.00320
O27 0.00115 0.01428 0.00473
Rb1 -0.01182 0.00203 -0.00939
Rb2 -0.00334 -0.00390 -0.00789
Rb3 0.00061 0.00139 0.00176
Ag1 0.00136 -0.00871 0.00225
Ag2 0.00226 -0.00722 0.00362
Sb1 0.19613 0.50873 0.05651
Sb2 0.04043 -0.01234 -0.04786
Sb3 0.00045 -0.00251 -0.00238
Sb4 -0.00592 0.00461 0.01283
Sb5 -0.03081 -0.09197 0.02536
Sb6 -0.04214 -0.09209 0.01258
Sb7 -0.00387 0.00906 0.01226
Sb8 0.00269 -0.00184 -0.00379
Sb9 0.02955 -0.00704 -0.04972
Tl1 0.00161 0.00142 -0.00039
Tl2 0.00606 0.00078 0.00803

Sb1 moved by 0.00121 0.00430 0.01432; energy -122169.771180
Li1 -0.00217 -0.00498 -0.00812
Li2 0.00223 0.00142 0.00417
O1 0.01061 0.00655 0.05010
O2 0.02287 0.02497 0.19093
O3 0.01002 0.01485 0.01557
O4 0.02188 0.04405 0.16383
O5 0.00603 0.00963 0.04999
O6 0.01532 0.01332 -0.01124
O7 0.00754 -0.00937 -0.01559
O8 0.00169 -0.00111 0.00092
O9 0.00370 0.00091 -0.00516
O10 0.00143 -0.00019 -0.00724
O11 -0.00239 0.00135 -0.01043
O12 0.01701 0.01066 -0.00398
O13 0.00092 -0.00168 0.00287
O14 0.00116 0.00172 0.00185
O15 0.01776 0.01586 0.02066
O16 -0.00249 -0.00188 0.00611
O17 -0.00283 -0.00222 0.00640
O18 0.00204 -0.01564 0.00675
O19 -0.00175 0.00006 0.00340
O20 0.00074 -0.00109 0.00457
O21 -0.00219 -0.00119 0.00010
O22 0.00037 0.00095 -0.00508
O23 0.00119 0.00003 -0.00607
O24 -0.00088 -0.00122 -0.00413
O25 0.00369 -0.00474 -0.00301
O26 0.00791 -0.01068 -0.01717
O27 -0.00373 -0.02373 0.00305
Rb1 0.01525 0.00583 0.00490
Rb2 0.00663 0.00535 0.00705
Rb3 0.00187 -0.00417 0.01047
Ag1 -0.00416 0.00522 -0.00510
Ag2 -0.00168 0.00369 -0.00406
Sb1 0.03074 -0.23023 -0.57259
Sb2 -0.09523 0.06266 0.03504
Sb3 -0.00672 0.00539 0.01337
Sb4 -0.00496 -0.01392 0.01056
Sb5 0.00687 0.01935 -0.01228
Sb6 0.01160 0.01447 -0.00718
Sb7 -0.00287 -0.00823 0.00029
Sb8 -0.00756 0.00673 0.01255
Sb9 -0.09539 0.07896 0.04832
Tl1 -0.00023 -0.00215 0.01229
Tl2 0.00816 -0.01557 0.01230

Sb1 moved by -0.00121 -0.00430 -0.01432; energy -122169.771168
Li1 0.00031 0.00475 0.00752
Li2 -0.00102 -0.00317 -0.00333
O1 -0.00625 -0.00955 -0.04684
O2 -0.02291 -0.02179 -0.17247
O3 -0.00825 -0.01421 -0.01645
O4 -0.02394 -0.04977 -0.18261
O5 -0.00596 -0.01029 -0.05083
O6 -0.01724 -0.01349 0.00844
O7 -0.00809 0.00935 0.01601
O8 -0.00215 0.00186 0.00121
O9 -0.00539 -0.00156 0.00460
O10 0.00074 0.00057 0.00752
O11 -0.00060 -0.00074 0.00828
O12 -0.01572 -0.00900 0.00445
O13 0.00121 0.00019 -0.00541
O14 -0.00081 -0.00101 -0.00261
O15 -0.01430 -0.01668 -0.02146
O16 0.00323 0.00278 -0.00501
O17 0.00263 0.00124 -0.00614
O18 -0.00387 0.01682 -0.00582
O19 0.00129 0.00054 -0.00272
O20 0.00013 0.00053 -0.00473
O21 0.00070 0.00019 0.00221
O22 -0.00095 -0.00232 0.00577
O23 -0.00245 0.00182 0.00738
O24 -0.00089 0.00314 0.00299
O25 -0.00296 0.00355 0.00206
O26 -0.00959 0.01213 0.01795
O27 0.00408 0.02431 -0.00533
Rb1 -0.01499 -0.00468 -0.00447
Rb2 -0.00643 -0.00591 -0.00722
Rb3 -0.00250 0.00523 -0.01140
Ag1 0.00134 -0.00546 0.00392
Ag2 0.00171 -0.00221 0.00406
Sb1 -0.03265 0.23401 0.57230
Sb2 0.10047 -0.06583 -0.03744
Sb3 0.00693 -0.00300 -0.01161
Sb4 0.00773 0.00846 -0.01068
Sb5 -0.01306 -0.01545 0.01733
Sb6 -0.01195 -0.01715 0.00591
Sb7 0.00719 0.01006 -0.00130
Sb8 0.01333 -0.00806 -0.01505
Sb9 0.08884 -0.07819 -0.04713
Tl1 0.00157 0.00242 -0.00830
Tl2 -0.00853 0.01556 -0.01359

Sb2 moved by 0.01500 0.00000 0.00001; energy -122169.772427
Li1 0.00474 0.00078 0.00202
Li2 0.00045 -0.00036 -0.00037
O1 -0.00413 0.00546 0.01026
O2 0.00228 -0.00101 0.00105
O3 0.01247 0.01276 0.00137
O4 0.11697 -0.03925 0.01372
O5 0.05045 -0.00619 0.01119
O6 0.03650 0.03505 -0.01295
O7 0.05699 0.00344 0.02449
O8 0.12732 -0.03170 -0.00326
O9 0.00304 -0.00377 0.01034
O10 0.00459 -0.00170 -0.00041
O11 -0.00772 0.00916 0.00913
O12 -0.00089 -0.00021 0.00326
O13 -0.00257 -0.00054 -0.00170
O14 -0.00232 0.00158 0.00480
O15 -0.00947 -0.01033 0.01243
O16 -0.00730 -0.00053 -0.00010
O17 -0.00219 -0.00116 0.00447
O18 0.04294 0.04802 -0.01640
O19 0.00266 -0.01130 -0.00542
O20 0.00447 -0.01290 -0.00753
O21 0.00885 0.01253 0.00247
O22 0.00016 -0.00184 0.00573
O23 -0.00718 0.00028 0.00374
O24 -0.00234 0.00031 0.00072
O25 -0.00108 0.00006 0.00365
O26 -0.00196 0.00135 0.00218
O27 -0.00072 0.00051 0.00084
Rb1 -0.00096 0.00122 -0.00045
Rb2 0.02190 0.00365 0.00578
Rb3 -0.00011 0.00152 -0.00002
Ag1 -0.00153 -0.01369 0.00879
Ag2 -0.00426 -0.00161 -0.00257
Sb1 0.00237 -0.04030 -0.08960
Sb2 -0.44503 0.04106 0.09868
Sb3 -0.02911 -0.03391 -0.07828
Sb4 0.00066 -0.00407 -0.00815
Sb5 0.00687 0.00836 -0.00527
Sb6 0.00827 0.01942 0.00183
Sb7 0.01056 0.02736 -0.00006
Sb8 0.01082 0.00261 -0.01083
Sb9 -0.00062 -0.00175 -0.00921
Tl1 -0.01308 -0.00665 0.00178
Tl2 0.00818 -0.01173 0.00783

Sb2 moved by -0.01500 0.00000 -0.00001; energy -122169.772371
Li1 -0.00669 -0.00097 -0.00252
Li2 0.00076 -0.00140 0.00120
O1 0.00816 -0.00831 -0.00705
O2 -0.00246 0.00084 -0.00211
O3 -0.00980 -0.01062 -0.00249
O4 -0.12948 0.04675 -0.01325
O5 -0.04971 0.00469 -0.01323
O6 -0.03853 -0.03449 0.00975
O7 -0.05717 -0.00334 -0.02385
O8 -0.11708 0.02675 0.00233
O9 -0.00469 0.00314 -0.01083
O10 -0.00236 0.00205 0.00068
O11 0.00475 -0.00852 -0.01135
O12 0.00213 0.00189 -0.00286
O13 0.00481 -0.00093 -0.00102
O14 0.00265 -0.00089 -0.00570
O15 0.01217 0.00867 -0.01346
O16 0.00805 0.00147 0.00126
O17 0.00186 0.00023 -0.00422
O18 -0.04428 -0.04773 0.01775
O19 -0.00323 0.01199 0.00622
O20 -0.00364 0.01225 0.00747
O21 -0.01034 -0.01354 -0.00009
O22 -0.00069 0.00047 -0.00512
O23 0.00596 0.00148 -0.00241
O24 0.00055 0.00161 -0.00188
O25 0.00180 -0.00124 -0.00463
O26 0.00026 0.00009 -0.00143
O27 0.00101 0.00027 -0.00317
Rb1 0.00103 -0.00012 0.00088
Rb2 -0.02184 -0.00422 -0.00601
Rb3 -0.00051 -0.00044 -0.00100
Ag1 -0.00136 0.01345 -0.00999
Ag2 0.00426 0.00306 0.00246
Sb1 -0.00515 0.04184 0.09136
Sb2 0.44894 -0.04434 -0.09686
Sb3 0.02902 0.03589 0.07943
Sb4 0.00210 -0.00127 0.00815
Sb5 -0.01319 -0.00487 0.01068
Sb6 -0.00825 -0.02202 -0.00323
Sb7 -0.00646 -0.02553 -0.00105
Sb8 -0.00504 -0.00388 0.00828
Sb9 -0.00440 0.00131 0.00952
Tl1 0.01452 0.00688 0.00240
Tl2 -0.00848 0.01161 -0.00904

Sb2 moved by 0.00414 0.01442 0.00000; energy -122169.771935
Li1 0.00138 -0.00048 0.00179
Li2 -0.00093 0.00057 -0.00064
O1 0.00503 -0.00463 0.00004
O2 0.00374 -0.00264 -0.00364
O3 0.00032 -0.01363 -0.00446
O4 -0.01628 0.03830 0.00375
O5 0.01325 0.03980 0.02943
O6 0.04980 0.11643 -0.04447
O7 0.02110 0.04153 0.02634
O8 -0.00591 0.03458 0.00672
O9 0.00310 0.01347 -0.00088
O10 0.00404 -0.00274 -0.00561
O11 -0.00014 -0.00092 -0.00227
O12 0.00157 0.00257 -0.00078
O13 0.00118 0.00116 -0.00071
O14 -0.00096 0.00074 0.00033
O15 0.00589 0.00978 -0.00311
O16 -0.00943 -0.00185 0.00440
O17 -0.01073 -0.00406 0.01775
O18 0.05586 0.14701 -0.05101
O19 -0.00083 -0.02729 -0.01134
O20 -0.00083 -0.02890 -0.01152
O21 0.00266 -0.01318 -0.00104
O22 -0.00405 -0.00608 0.01342
O23 -0.01534 0.00077 0.00857
O24 -0.00246 -0.00278 0.00122
O25 0.00105 -0.00146 0.00265
O26 0.00098 0.00097 0.00190
O27 -0.00163 -0.00382 0.00138
Rb1 0.00120 0.00253 0.00213
Rb2 0.00709 -0.00474 0.00249
Rb3 0.00088 0.00207 0.00217
Ag1 -0.01008 0.01003 -0.00393
Ag2 -0.00670 -0.00583 -0.01650
Sb1 -0.04624 0.01340 0.03663
Sb2 -0.07982 -0.50518 0.01851
Sb3 -0.03952 0.01094 0.04445
Sb4 -0.00050 -0.00109 0.00152
Sb5 0.00551 -0.00594 -0.00608
Sb6 0.04142 0.07713 -0.00943
Sb7 0.04220 0.07764 -0.00596
Sb8 0.00756 -0.00529 -0.01462
Sb9 -0.00567 0.00387 0.00029
Tl1 -0.01419 -0.01055 -0.02736
Tl2 -0.00459 0.00781 -0.00253

Sb2 moved by -0.00414 -0.01442 0.00000; energy -122169.771923
Li1 -0.00334 0.00023 -0.00235
Li2 0.00211 -0.00232 0.00146
O1 -0.00099 0.00184 0.00316
O2 -0.00391 0.00252 0.00259
O3 0.00256 0.01576 0.00321
O4 0.01475 -0.03824 -0.00367
O5 -0.01244 -0.04135 -0.02981
O6 -0.04646 -0.10408 0.03461
O7 -0.02198 -0.04178 -0.02741
O8 0.00492 -0.03336 -0.00437
O9 -0.00479 -0.01400 0.00033
O10 -0.00183 0.00307 0.00588
O11 -0.00288 0.00152 0.00006
O12 -0.00034 -0.00086 0.00120
O13 0.00106 -0.00266 -0.00194
O14 0.00131 -0.00007 -0.00119
O15 -0.00329 -0.01153 0.00228
O16 0.01024 0.00269 -0.00327
O17 0.01044 0.00314 -0.01749
O18 -0.06403 -0.16250 0.05974
O19 0.00032 0.02806 0.01220
O20 0.00161 0.02815 0.01140
O21 -0.00432 0.01215 0.00350
O22 0.00353 0.00476 -0.01284
O23 0.01407 0.00107 -0.00722
O24 0.00067 0.00468 -0.00235
O25 -0.00034 0.00029 -0.00365
O26 -0.00267 0.00049 -0.00116
O27 0.00193 0.00458 -0.00372
Rb1 -0.00112 -0.00145 -0.00167
Rb2 -0.00687 0.00429 -0.00262
Rb3 -0.00151 -0.00097 -0.00321
Ag1 0.00735 -0.01024 0.00276
Ag2 0.00681 0.00734 0.01660
Sb1 0.04314 -0.01324 -0.03568
Sb2 0.08577 0.50791 -0.01984
Sb3 0.03996 -0.00812 -0.04291
Sb4 0.00329 -0.00424 -0.00158
Sb5 -0.01186 0.00970 0.01145
Sb6 -0.04188 -0.08001 0.00850
Sb7 -0.03760 -0.07555 0.00438
Sb8 -0.00177 0.00394 0.01206
Sb9 0.00065 -0.00435 0.00003
Tl1 0.01546 0.01071 0.03123
Tl2 0.00426 -0.00796 0.00129

Sb2 moved by 0.00121 0.00430 0.01432; energy -122169.771733
Li1 0.00178 0.00160 0.00128
Li2 0.00247 -0.00130 0.00365
O1 0.00579 -0.00457 0.00199
O2 0.01143 -0.01051 -0.01484
O3 -0.00146 -0.02024 0.00582
O4 0.00613 0.01028 0.04915
O5 0.02679 0.04509 0.15385
O6 -0.00246 -0.01137 0.03210
O7 0.03797 0.03821 0.08992
O8 -0.01429 0.01996 0.05402
O9 0.01342 0.01315 -0.01167
O10 0.00900 -0.00926 -0.01829
O11 0.00225 -0.00318 -0.00391
O12 0.00324 0.00198 -0.00545
O13 -0.00297 0.00003 -0.00950
O14 -0.00133 0.00076 -0.00957
O15 0.01438 0.00286 -0.00219
O16 0.00500 -0.00077 0.00523
O17 0.00171 0.00053 0.00083
O18 0.00110 -0.00218 0.02359
O19 -0.00309 0.00382 0.01298
O20 -0.00342 0.00284 0.01143
O21 0.00148 -0.01743 0.00799
O22 0.00241 0.00019 0.00035
O23 0.00314 0.00055 0.00174
O24 0.00088 0.00064 -0.00368
O25 0.00137 -0.00040 -0.00790
O26 0.00172 -0.00124 -0.00773
O27 0.00107 -0.00016 -0.00431
Rb1 0.00353 0.00415 0.00849
Rb2 0.00424 -0.00105 -0.00421
Rb3 0.00327 0.00277 0.00711
Ag1 -0.00181 0.00367 -0.00751
Ag2 0.00633 -0.02039 0.01301
Sb1 -0.09967 0.07572 0.03378
Sb2 0.07225 -0.16014 -0.51884
Sb3 -0.08693 0.06502 0.06829
Sb4 -0.00651 0.00174 0.01891
Sb5 -0.00848 -0.00769 0.01059
Sb6 0.00441 0.00309 -0.01484
Sb7 0.00673 0.00314 -0.01385
Sb8 -0.00852 -0.00764 0.00993
Sb9 -0.01256 0.00722 0.01064
Tl1 0.00185 -0.03287 0.02775
Tl2 -0.00369 0.00340 -0.00612

Sb2 moved by -0.00121 -0.00430 -0.01432; energy -122169.771777
Li1 -0.00372 -0.00181 -0.00186
Li2 -0.00129 -0.00046 -0.00283
O1 -0.00171 0.00172 0.00125
O2 -0.01158 0.01036 0.01383
O3 0.00424 0.02222 -0.00686
O4 -0.00664 -0.01048 -0.04907
O5 -0.02538 -0.04114 -0.13772
O6 0.00042 0.01063 -0.03426
O7 -0.04210 -0.04337 -0.10244
O8 0.01405 -0.01925 -0.05162
O9 -0.01525 -0.01387 0.01116
O10 -0.00683 0.00963 0.01856
O11 -0.00531 0.00383 0.00168
O12 -0.00202 -0.00030 0.00588
O13 0.00512 -0.00150 0.00681
O14 0.00167 -0.00009 0.00870
O15 -0.01173 -0.00457 0.00140
O16 -0.00428 0.00162 -0.00400
O17 -0.00198 -0.00148 -0.00051
O18 -0.00235 0.00477 -0.02338
O19 0.00257 -0.00316 -0.01224
O20 0.00422 -0.00348 -0.01147
O21 -0.00308 0.01650 -0.00570
O22 -0.00303 -0.00157 0.00022
O23 -0.00434 0.00131 -0.00053
O24 -0.00267 0.00129 0.00250
O25 -0.00067 -0.00078 0.00693
O26 -0.00342 0.00269 0.00846
O27 -0.00078 0.00094 0.00200
Rb1 -0.00346 -0.00305 -0.00804
Rb2 -0.00400 0.00056 0.00414
Rb3 -0.00392 -0.00169 -0.00815
Ag1 -0.00108 -0.00378 0.00625
Ag2 -0.00625 0.02163 -0.01290
Sb1 0.09537 -0.07399 -0.03228
Sb2 -0.06684 0.15809 0.51388
Sb3 0.08863 -0.06395 -0.06798
Sb4 0.00933 -0.00710 -0.01892
Sb5 0.00220 0.01128 -0.00536
Sb6 -0.00440 -0.00530 0.01337
Sb7 -0.00257 -0.00163 0.01283
Sb8 0.01440 0.00640 -0.01235
Sb9 0.00754 -0.00766 -0.01036
Tl1 -0.00051 0.03358 -0.02401
Tl2 0.00341 -0.00357 0.00493

Sb3 moved by 0.01500 0.00000 0.00001; energy -122169.772174
Li1 -0.00125 -0.00040 -0.00140
Li2 0.00299 -0.00196 0.00075
O1 0.00035 -0.00109 0.00395
O2 -0.00234 0.00069 -0.00005
O3 0.00017 0.00128 0.00049
O4 -0.01112 0.01098 0.00952
O5 0.00359 -0.00135 -0.00057
O6 0.00877 0.00667 0.00092
O7 0.14334 -0.02844 -0.01016
O8 0.05965 0.00165 0.02397
O9 0.03477 0.01032 -0.00675
O10 0.06956 0.00469 0.03263
O11 0.14926 -0.03197 -0.01865
O12 0.00459 -0.00158 0.01155
O13 0.00523 -0.00268 -0.00280
O14 -0.00695 0.01012 0.01108
O15 -0.00054 -0.00231 0.00188
O16 -0.00199 0.00142 0.00013
O17 -0.00345 0.00120 0.00314
O18 0.00164 -0.00349 0.01287
O19 -0.00422 -0.00189 0.00379
O20 0.00077 -0.00141 0.00229
O21 0.03215 0.01992 -0.00538
O22 0.00494 -0.00835 -0.00247
O23 0.00325 -0.00731 -0.00258
O24 0.00940 0.00740 0.00105
O25 0.00135 -0.00228 0.00195
O26 -0.00388 -0.00258 0.00324
O27 -0.00061 0.00053 0.00011
Rb1 -0.00168 -0.00072 0.00207
Rb2 0.02046 0.00591 0.00843
Rb3 0.01816 0.00459 0.00684
Ag1 -0.00505 -0.00318 -0.00075
Ag2 -0.00106 0.00109 -0.00150
Sb1 0.00045 -0.00053 -0.00658
Sb2 -0.02706 -0.03381 -0.08017
Sb3 -0.47709 0.08061 0.07766
Sb4 -0.04041 -0.03769 -0.07787
Sb5 -0.00370 0.00029 -0.00473
Sb6 0.00852 0.00140 -0.00838
Sb7 0.00421 0.02041 -0.00322
Sb8 0.00395 0.01960 -0.00198
Sb9 0.00418 0.00403 -0.00807
Tl1 -0.00639 -0.02427 0.01485
Tl2 0.00307 -0.01551 0.00890

Sb3 moved by -0.01500 0.00000 -0.00001; energy -122169.772169
Li1 -0.00073 0.00016 0.00083
Li2 -0.00180 0.00021 0.00008
O1 0.00372 -0.00177 -0.00075
O2 0.00221 -0.00087 -0.00097
O3 0.00254 0.00087 -0.00160
O4 0.00949 -0.01059 -0.00940
O5 -0.00276 0.00024 -0.00027
O6 -0.01058 -0.00677 -0.00377
O7 -0.15631 0.03485 0.01428
O8 -0.06042 -0.00095 -0.02181
O9 -0.03668 -0.01134 0.00637
O10 -0.06699 -0.00438 -0.03262
O11 -0.14033 0.02706 0.01192
O12 -0.00330 0.00333 -0.01109
O13 -0.00296 0.00118 0.00014
O14 0.00737 -0.00947 -0.01197
O15 0.00320 0.00065 -0.00273
O16 0.00279 -0.00055 0.00101
O17 0.00320 -0.00215 -0.00297
O18 -0.00346 0.00459 -0.01198
O19 0.00369 0.00260 -0.00302
O20 -0.00010 0.00088 -0.00231
O21 -0.03331 -0.02046 0.00751
O22 -0.00563 0.00709 0.00317
O23 -0.00444 0.00908 0.00388
O24 -0.01114 -0.00552 -0.00217
O25 -0.00059 0.00110 -0.00301
O26 0.00223 0.00392 -0.00248
O27 0.00091 0.00024 -0.00242
Rb1 0.00179 0.00181 -0.00164
Rb2 -0.01994 -0.00626 -0.00837
Rb3 -0.01901 -0.00361 -0.00800
Ag1 0.00216 0.00302 -0.00058
Ag2 0.00113 0.00033 0.00154
Sb1 -0.00327 0.00127 0.00747
Sb2 0.03107 0.03211 0.07896
Sb3 0.47755 -0.07926 -0.07464
Sb4 0.04282 0.03202 0.07737
Sb5 -0.00266 0.00339 0.01003
Sb6 -0.00867 -0.00396 0.00708
Sb7 0.00036 -0.01875 0.00212
Sb8 0.00162 -0.02089 -0.00049
Sb9 -0.00924 -0.00442 0.00831
Tl1 0.00785 0.02468 -0.01086
Tl2 -0.00343 0.01532 -0.01014

Sb3 moved by 0.00414 0.01442 0.00000; energy -122169.772518
Li1 -0.00107 0.00049 0.00072
Li2 -0.00113 0.00194 -0.00074
O1 0.00304 -0.00189 0.00280
O2 0.00017 0.00070 0.00015
O3 -0.00064 -0.00212 0.00106
O4 0.00166 -0.00365 -0.00121
O5 0.00399 -0.00204 -0.00465
O6 -0.00064 -0.01413 -0.00583
O7 -0.00502 0.03262 0.00990
O8 0.02203 0.04146 0.02939
O9 0.02480 0.08010 -0.03862
O10 0.03106 0.03953 0.03927
O11 0.00116 0.03219 0.01040
O12 0.00619 0.01205 -0.00121
O13 0.00403 -0.00411 -0.00771
O14 0.00153 -0.00158 -0.00127
O15 0.00220 -0.00002 -0.00138
O16 -0.00094 0.00191 0.00082
O17 -0.00009 0.00013 0.00003
O18 0.00487 0.01262 -0.00015
O19 -0.01122 0.00003 0.00618
O20 -0.00771 -0.00435 0.01265
O21 0.02971 0.10166 -0.03800
O22 -0.00499 -0.02740 -0.01145
O23 -0.00447 -0.02552 -0.01219
O24 0.00069 -0.01395 -0.00360
O25 -0.00507 -0.00557 0.01313
O26 -0.01149 -0.00031 0.00773
O27 -0.00154 -0.00277 0.00055
Rb1 -0.00207 -0.00198 -0.00384
Rb2 0.01030 -0.00174 0.00400
Rb3 0.00852 -0.00067 0.00273
Ag1 -0.00824 -0.00767 -0.01240
Ag2 0.00035 0.00204 0.00001
Sb1 -0.00411 0.00473 0.00160
Sb2 -0.03987 0.00879 0.03922
Sb3 -0.05470 -0.43363 -0.04142
Sb4 -0.04441 0.00880 0.04516
Sb5 -0.00570 0.00443 0.00443
Sb6 0.00603 -0.00935 -0.01037
Sb7 0.04538 0.07525 -0.00606
Sb8 0.04803 0.07246 -0.00908
Sb9 0.00171 -0.00771 -0.01191
Tl1 -0.02555 0.02484 -0.00113
Tl2 -0.01681 0.01338 -0.00773

Sb3 moved by -0.00414 -0.01442 0.00000; energy -122169.772473
Li1 -0.00091 -0.00073 -0.00128
Li2 0.00234 -0.00369 0.00154
O1 0.00103 -0.00095 0.00039
O2 -0.00031 -0.00086 -0.00120
O3 0.00336 0.00427 -0.00219
O4 -0.00323 0.00408 0.00137
O5 -0.00314 0.00096 0.00382
O6 -0.00098 0.01400 0.00287
O7 0.00530 -0.03322 -0.00969
O8 -0.02223 -0.04066 -0.02578
O9 -0.02405 -0.07015 0.03221
O10 -0.02934 -0.03936 -0.04096
O11 -0.00513 -0.03101 -0.01221
O12 -0.00493 -0.01024 0.00160
O13 -0.00177 0.00258 0.00502
O14 -0.00117 0.00220 0.00038
O15 0.00047 -0.00163 0.00053
O16 0.00175 -0.00107 0.00035
O17 -0.00016 -0.00110 0.00016
O18 -0.00668 -0.01162 0.00114
O19 0.01076 0.00058 -0.00545
O20 0.00839 0.00380 -0.01266
O21 -0.03401 -0.11511 0.04750
O22 0.00445 0.02631 0.01226
O23 0.00318 0.02717 0.01338
O24 -0.00261 0.01584 0.00260
O25 0.00582 0.00440 -0.01417
O26 0.00977 0.00174 -0.00692
O27 0.00182 0.00353 -0.00284
Rb1 0.00214 0.00305 0.00426
Rb2 -0.00997 0.00117 -0.00406
Rb3 -0.00921 0.00182 -0.00379
Ag1 0.00543 0.00754 0.01120
Ag2 -0.00029 -0.00062 0.00000
Sb1 0.00127 -0.00404 -0.00072
Sb2 0.04333 -0.01134 -0.04084
Sb3 0.05578 0.43789 0.04217
Sb4 0.04736 -0.01363 -0.04533
Sb5 -0.00063 -0.00072 0.00086
Sb6 -0.00617 0.00692 0.00911
Sb7 -0.04128 -0.07402 0.00550
Sb8 -0.04201 -0.07335 0.00614
Sb9 -0.00675 0.00720 0.01210
Tl1 0.02657 -0.02437 0.00509
Tl2 0.01663 -0.01355 0.00652

Sb3 moved by 0.00121 0.00430 0.01432; energy -122169.771593
Li1 -0.00049 0.00093 0.00638
Li2 -0.00272 0.00075 0.00070
O1 0.00423 -0.00083 -0.00565
O2 0.00279 -0.00146 -0.00754
O3 0.00290 0.00165 -0.00388
O4 0.00420 -0.00496 -0.00264
O5 0.00887 -0.00777 -0.01383
O6 -0.00033 -0.02138 0.00910
O7 -0.01982 0.02062 0.05212
O8 0.04291 0.04182 0.11181
O9 -0.00098 -0.00474 0.02993
O10 0.05070 0.03868 0.11573
O11 -0.02068 0.02324 0.05534
O12 0.01581 0.01351 -0.01308
O13 0.00781 -0.00996 -0.01920
O14 0.00461 -0.00485 -0.00574
O15 0.00482 -0.00040 -0.00553
O16 -0.00023 0.00030 -0.00531
O17 0.00229 -0.00009 -0.00837
O18 0.01551 0.01251 -0.00980
O19 0.00284 0.00055 0.00353
O20 0.00025 0.00085 -0.00268
O21 0.00025 -0.01363 0.03582
O22 -0.00511 0.00162 0.01344
O23 -0.00385 0.00463 0.01385
O24 0.00058 -0.02275 0.00660
O25 -0.00082 0.00082 -0.00331
O26 0.00215 0.00086 0.00171
O27 0.00200 0.00010 -0.00445
Rb1 0.00449 -0.00680 0.01070
Rb2 0.00947 0.00113 -0.00382
Rb3 0.00824 0.00208 -0.00323
Ag1 0.00196 -0.01715 0.01445
Ag2 0.00408 0.00023 0.00718
Sb1 -0.01177 0.00763 0.01229
Sb2 -0.08654 0.06769 0.06687
Sb3 0.05736 -0.19088 -0.52934
Sb4 -0.08864 0.06930 0.08791
Sb5 -0.01348 0.00835 0.01917
Sb6 -0.00978 -0.01312 0.00823
Sb7 0.00563 0.00243 -0.01257
Sb8 0.00827 0.00303 -0.01374
Sb9 -0.01378 -0.01164 0.00996
Tl1 0.00419 0.00475 -0.01049
Tl2 -0.00024 0.00233 -0.00866

Sb3 moved by -0.00121 -0.00430 -0.01432; energy -122169.771548
Li1 -0.00149 -0.00117 -0.00698
Li2 0.00394 -0.00253 0.00014
O1 -0.00019 -0.00203 0.00888
O2 -0.00293 0.00127 0.00648
O3 -0.00018 0.00048 0.00280
O4 -0.00572 0.00532 0.00283
O5 -0.00799 0.00666 0.01304
O6 -0.00137 0.02110 -0.01189
O7 0.01918 -0.02064 -0.05199
O8 -0.03962 -0.03602 -0.09588
O9 -0.00084 0.00363 -0.03007
O10 -0.05347 -0.04409 -0.13010
O11 0.01836 -0.02280 -0.05738
O12 -0.01472 -0.01183 0.01357
O13 -0.00559 0.00846 0.01649
O14 -0.00428 0.00554 0.00484
O15 -0.00216 -0.00126 0.00469
O16 0.00101 0.00057 0.00649
O17 -0.00252 -0.00087 0.00853
O18 -0.01714 -0.01135 0.01074
O19 -0.00340 0.00005 -0.00265
O20 0.00046 -0.00139 0.00271
O21 -0.00163 0.01319 -0.03409
O22 0.00451 -0.00287 -0.01277
O23 0.00260 -0.00286 -0.01254
O24 -0.00243 0.02478 -0.00775
O25 0.00156 -0.00199 0.00221
O26 -0.00378 0.00058 -0.00105
O27 -0.00169 0.00069 0.00212
Rb1 -0.00445 0.00795 -0.01036
Rb2 -0.00918 -0.00162 0.00366
Rb3 -0.00892 -0.00100 0.00226
Ag1 -0.00478 0.01681 -0.01556
Ag2 -0.00400 0.00119 -0.00714
Sb1 0.00891 -0.00688 -0.01145
Sb2 0.08877 -0.06845 -0.06722
Sb3 -0.05664 0.19445 0.53269
Sb4 0.09292 -0.07615 -0.08974
Sb5 0.00715 -0.00469 -0.01387
Sb6 0.00957 0.01051 -0.00968
Sb7 -0.00113 -0.00046 0.01140
Sb8 -0.00265 -0.00460 0.01133
Sb9 0.00883 0.01133 -0.00961
Tl1 -0.00276 -0.00461 0.01450
Tl2 -0.00014 -0.00237 0.00735

Sb4 moved by 0.01500 0.00000 0.00001; energy -122169.772204
Li1 -0.00720 -0.00175 -0.00471
Li2 -0.00715 -0.01662 0.00756
O1 0.00178 -0.00333 0.00548
O2 -0.00548 -0.00247 0.00219
O3 -0.00009 0.00126 0.00081
O4 -0.00473 0.00214 0.00366
O5 -0.00258 0.00017 -0.00112
O6 -0.00248 -0.00059 -0.00069
O7 -0.00701 0.01114 0.01250
O8 0.00407 -0.00137 -0.00075
O9 0.00873 0.00937 0.00119
O10 0.15222 -0.03930 -0.01112
O11 0.06788 0.00656 0.02846
O12 0.03322 0.02322 -0.00895
O13 0.05983 -0.00418 0.01760
O14 0.14457 -0.04686 -0.00026
O15 0.00241 -0.00486 0.01228
O16 0.00397 -0.00017 0.00158
O17 -0.00955 0.00994 0.01141
O18 -0.00317 -0.00131 0.00333
O19 -0.00175 0.00103 0.00168
O20 -0.00161 0.00047 0.00295
O21 0.00391 -0.00448 0.01375
O22 -0.00518 -0.00320 0.00338
O23 0.00005 -0.00045 0.00433
O24 0.03495 0.02124 -0.01152
O25 0.00369 -0.01018 -0.00599
O26 0.00164 -0.00923 -0.00527
O27 0.01179 0.01023 0.00139
Rb1 0.00414 -0.00970 0.00659
Rb2 0.00079 0.00090 0.00056
Rb3 0.02301 0.00373 0.00602
Ag1 -0.00283 0.00080 -0.00230
Ag2 0.00673 0.00358 0.00404
Sb1 0.01013 0.00465 -0.00850
Sb2 0.00113 -0.00280 -0.00861
Sb3 -0.04134 -0.03440 -0.07972
Sb4 -0.47421 0.08010 0.09369
Sb5 -0.02816 -0.03353 -0.08061
Sb6 0.00188 -0.00325 -0.00992
Sb7 0.00918 0.00489 -0.00952
Sb8 0.00840 0.02331 -0.00177
Sb9 0.00296 0.02332 -0.00026
Tl1 0.00600 -0.00477 0.00478
Tl2 -0.00458 -0.00325 0.00036

Sb4 moved by -0.01500 0.00000 -0.00001; energy -122169.772157
Li1 0.00519 0.00150 0.00424
Li2 0.00822 0.01478 -0.00672
O1 0.00235 0.00048 -0.00237
O2 0.00540 0.00217 -0.00320
O3 0.00282 0.00085 -0.00189
O4 0.00320 -0.00178 -0.00349
O5 0.00348 -0.00130 0.00035
O6 0.00072 0.00047 -0.00213
O7 0.00640 -0.01111 -0.01201
O8 -0.00456 0.00214 0.00295
O9 -0.01049 -0.00997 -0.00180
O10 -0.16250 0.04598 0.01625
O11 -0.07118 -0.00582 -0.03023
O12 -0.03227 -0.02154 0.00942
O13 -0.05729 0.00282 -0.01994
O14 -0.13302 0.04074 -0.00315
O15 0.00031 0.00323 -0.01304
O16 -0.00312 0.00101 -0.00040
O17 0.00937 -0.01092 -0.01124
O18 0.00141 0.00243 -0.00232
O19 0.00126 -0.00043 -0.00089
O20 0.00235 -0.00100 -0.00303
O21 -0.00549 0.00343 -0.01144
O22 0.00454 0.00196 -0.00271
O23 -0.00139 0.00234 -0.00294
O24 -0.03639 -0.01908 0.01031
O25 -0.00307 0.00912 0.00497
O26 -0.00326 0.01057 0.00599
O27 -0.01143 -0.00948 -0.00367
Rb1 -0.00405 0.01088 -0.00619
Rb2 -0.00055 -0.00139 -0.00067
Rb3 -0.02345 -0.00259 -0.00692
Ag1 0.00000 -0.00099 0.00107
Ag2 -0.00667 -0.00218 -0.00401
Sb1 -0.01300 -0.00382 0.00927
Sb2 0.00257 0.00072 0.00679
Sb3 0.04189 0.03709 0.08188
Sb4 0.47801 -0.08531 -0.09680
Sb5 0.02158 0.03673 0.08527
Sb6 -0.00207 0.00077 0.00851
Sb7 -0.00482 -0.00325 0.00847
Sb8 -0.00233 -0.02470 -0.00074
Sb9 -0.00825 -0.02372 0.00058
Tl1 -0.00465 0.00504 -0.00077
Tl2 0.00420 0.00314 -0.00167

Sb4 moved by 0.00414 0.01442 0.00000; energy -122169.772170
Li1 -0.00280 -0.00970 -0.01685
Li2 -0.01524 0.02337 -0.00015
O1 -0.00596 -0.00791 0.01691
O2 -0.01261 -0.00115 0.00676
O3 -0.00044 -0.00306 0.00221
O4 -0.00218 0.00090 -0.00086
O5 -0.00151 0.00260 0.00004
O6 -0.00257 -0.00347 0.00039
O7 0.00130 -0.00222 -0.00053
O8 0.00330 -0.00229 -0.00617
O9 0.00316 -0.01562 -0.00331
O10 -0.00212 0.03532 0.00962
O11 0.02833 0.04307 0.03228
O12 0.02370 0.10716 -0.05030
O13 0.01932 0.03661 0.02364
O14 -0.01077 0.04205 0.00602
O15 0.00602 0.01372 -0.00051
O16 0.00377 -0.00112 -0.00284
O17 0.00264 -0.00363 -0.00173
O18 -0.00031 0.00225 -0.00097
O19 0.00052 0.00083 0.00121
O20 0.00063 -0.00046 0.00138
O21 0.00436 0.01193 -0.00069
O22 -0.01477 -0.00116 0.00824
O23 -0.00526 -0.00347 0.01461
O24 0.02339 0.10104 -0.04211
O25 -0.00116 -0.02928 -0.01234
O26 -0.00306 -0.02918 -0.01094
O27 0.00037 -0.01533 -0.00591
Rb1 -0.00928 0.00771 -0.00509
Rb2 0.00168 0.00207 0.00294
Rb3 0.00657 -0.00364 0.00156
Ag1 -0.00116 0.00215 0.00003
Ag2 0.00850 0.00285 0.00389
Sb1 0.00486 -0.00664 -0.01116
Sb2 0.00029 0.00043 0.00096
Sb3 -0.04502 0.01191 0.04840
Sb4 -0.05155 -0.47955 -0.01044
Sb5 -0.04445 0.01226 0.04045
Sb6 -0.00260 0.00356 -0.00010
Sb7 0.00660 -0.00527 -0.01223
Sb8 0.04871 0.07646 -0.01034
Sb9 0.04542 0.08467 -0.00729
Tl1 -0.00151 0.00559 0.00068
Tl2 -0.00713 -0.00633 -0.00941

Sb4 moved by -0.00414 -0.01442 0.00000; energy -122169.772231
Li1 0.00082 0.00940 0.01616
Li2 0.01677 -0.02552 0.00107
O1 0.01008 0.00508 -0.01382
O2 0.01246 0.00095 -0.00775
O3 0.00316 0.00519 -0.00327
O4 0.00065 -0.00052 0.00100
O5 0.00239 -0.00371 -0.00086
O6 0.00082 0.00335 -0.00325
O7 -0.00185 0.00227 0.00100
O8 -0.00378 0.00308 0.00839
O9 -0.00472 0.01500 0.00260
O10 0.00522 -0.03561 -0.00969
O11 -0.03075 -0.04209 -0.03235
O12 -0.01923 -0.09384 0.04364
O13 -0.01722 -0.03816 -0.02749
O14 0.01076 -0.04091 -0.00677
O15 -0.00335 -0.01526 -0.00034
O16 -0.00294 0.00195 0.00401
O17 -0.00285 0.00261 0.00189
O18 -0.00146 -0.00114 0.00197
O19 -0.00101 -0.00024 -0.00039
O20 0.00012 -0.00009 -0.00145
O21 -0.00591 -0.01305 0.00306
O22 0.01421 -0.00016 -0.00761
O23 0.00393 0.00533 -0.01323
O24 -0.02842 -0.11163 0.04796
O25 0.00185 0.02829 0.01141
O26 0.00139 0.03045 0.01162
O27 -0.00020 0.01611 0.00376
Rb1 0.00928 -0.00661 0.00546
Rb2 -0.00142 -0.00258 -0.00302
Rb3 -0.00719 0.00469 -0.00255
Ag1 -0.00168 -0.00233 -0.00127
Ag2 -0.00847 -0.00138 -0.00391
Sb1 -0.00771 0.00733 0.01191
Sb2 0.00338 -0.00253 -0.00273
Sb3 0.04504 -0.01002 -0.04656
Sb4 0.05305 0.47551 0.00977
Sb5 0.03828 -0.00812 -0.03526
Sb6 0.00244 -0.00601 -0.00131
Sb7 -0.00226 0.00701 0.01121
Sb8 -0.04318 -0.07830 0.00836
Sb9 -0.05018 -0.08473 0.00710
Tl1 0.00282 -0.00530 0.00334
Tl2 0.00682 0.00626 0.00815

Sb4 moved by 0.00121 0.00430 0.01432; energy -122169.771685
Li1 -0.00610 -0.01682 0.01622
Li2 0.00031 0.00424 -0.01029
O1 0.00216 -0.00010 -0.00332
O2 0.00379 -0.00027 0.00289
O3 0.00260 0.00141 -0.00420
O4 -0.00171 0.00199 -0.01169
O5 -0.00147 0.00173 -0.00908
O6 0.00125 -0.00018 -0.00416
O7 0.00357 -0.00473 -0.00463
O8 0.00717 -0.00745 -0.01801
O9 0.00149 -0.02240 0.00581
O10 -0.02735 0.02798 0.05496
O11 0.04802 0.04642 0.11116
O12 0.00264 -0.01054 0.03966
O13 0.03108 0.02449 0.09832
O14 -0.01262 0.02146 0.04854
O15 0.01957 0.01103 -0.01020
O16 0.00869 -0.00746 -0.01346
O17 0.00484 -0.00423 -0.00284
O18 0.00090 0.00184 -0.00597
O19 0.00240 -0.00144 -0.00656
O20 0.00233 -0.00059 -0.00810
O21 0.01185 0.01307 -0.01370
O22 0.00298 -0.00030 0.00152
O23 -0.00057 0.00160 0.00020
O24 -0.00082 -0.00874 0.03234
O25 -0.00167 0.00074 0.01562
O26 -0.00339 0.00364 0.01521
O27 -0.00104 -0.02037 0.00597
Rb1 0.00118 -0.00156 -0.00405
Rb2 0.00409 0.00281 0.00777
Rb3 0.00298 -0.00061 -0.00561
Ag1 0.00227 0.00030 0.00728
Ag2 0.01670 0.00781 0.00305
Sb1 -0.01071 -0.01120 0.01148
Sb2 -0.00641 0.00318 0.01810
Sb3 -0.08814 0.07148 0.09122
Sb4 0.07710 -0.18258 -0.51916
Sb5 -0.09069 0.06562 0.05755
Sb6 -0.00972 0.00626 0.01229
Sb7 -0.00917 -0.00718 0.01009
Sb8 0.00742 0.00074 -0.01762
Sb9 -0.00075 0.00162 -0.01216
Tl1 -0.00387 0.00312 0.00136
Tl2 0.00679 -0.01579 0.01621

Sb4 moved by -0.00121 -0.00430 -0.01432; energy -122169.771708
Li1 0.00422 0.01686 -0.01708
Li2 0.00084 -0.00586 0.01116
O1 0.00194 -0.00275 0.00639
O2 -0.00385 0.00008 -0.00402
O3 0.00012 0.00073 0.00309
O4 0.00014 -0.00160 0.01185
O5 0.00239 -0.00287 0.00828
O6 -0.00301 0.00004 0.00136
O7 -0.00408 0.00472 0.00512
O8 -0.00761 0.00821 0.02024
O9 -0.00312 0.02165 -0.00637
O10 0.02871 -0.02740 -0.05491
O11 -0.04622 -0.04015 -0.09988
O12 -0.00155 0.01179 -0.03869
O13 -0.03168 -0.03069 -0.11492
O14 0.01272 -0.02058 -0.04914
O15 -0.01711 -0.01273 0.00939
O16 -0.00788 0.00831 0.01461
O17 -0.00510 0.00328 0.00298
O18 -0.00268 -0.00072 0.00695
O19 -0.00289 0.00204 0.00738
O20 -0.00157 0.00005 0.00801
O21 -0.01325 -0.01402 0.01596
O22 -0.00365 -0.00105 -0.00074
O23 -0.00071 0.00028 0.00121
O24 -0.00084 0.01124 -0.03407
O25 0.00233 -0.00180 -0.01665
O26 0.00173 -0.00231 -0.01446
O27 0.00129 0.02124 -0.00832
Rb1 -0.00107 0.00263 0.00453
Rb2 -0.00382 -0.00328 -0.00785
Rb3 -0.00361 0.00170 0.00455
Ag1 -0.00510 -0.00047 -0.00847
Ag2 -0.01675 -0.00647 -0.00305
Sb1 0.00790 0.01209 -0.01054
Sb2 0.01009 -0.00526 -0.01990
Sb3 0.08686 -0.06765 -0.08777
Sb4 -0.07517 0.17520 0.51909
Sb5 0.08574 -0.06312 -0.05329
Sb6 0.00957 -0.00874 -0.01366
Sb7 0.01341 0.00876 -0.01125
Sb8 -0.00143 -0.00182 0.01507
Sb9 -0.00444 -0.00232 0.01252
Tl1 0.00521 -0.00281 0.00261
Tl2 -0.00706 0.01557 -0.01735

Sb5 moved by 0.01500 0.00000 0.00001; energy -122169.772541
Li1 -0.00914 -0.01443 0.00679
Li2 -0.00837 -0.00093 -0.00751
O1 0.00566 -0.01388 -0.00633
O2 0.00456 -0.01373 -0.00723
O3 0.01308 0.01196 0.00052
O4 -0.00229 -0.00110 0.00427
O5 -0.00697 -0.00132 -0.00116
O6 -0.00187 -0.00012 0.00069
O7 -0.00276 0.00175 0.00614
O8 -0.00414 0.00075 0.00167
O9 -0.00244 -0.00020 0.00126
O10 -0.00361 0.00795 0.01242
O11 0.00218 -0.00132 -0.00038
O12 0.01183 0.01350 0.00093
O13 0.07993 -0.01853 0.01240
O14 0.05214 -0.00128 0.02147
O15 0.03984 0.03337 -0.01556
O16 0.05304 -0.00103 0.02015
O17 0.13640 -0.05067 0.01773
O18 -0.01386 -0.01002 0.01453
O19 0.00279 -0.00077 0.00172
O20 -0.00677 0.00678 0.01009
O21 -0.00234 -0.00181 0.00428
O22 -0.00236 -0.00012 0.00201
O23 -0.00240 0.00200 0.00508
O24 0.00202 -0.00106 0.01104
O25 -0.00824 -0.00103 0.00219
O26 -0.00301 -0.00092 0.00668
O27 0.03990 0.04553 -0.02168
Rb1 0.00352 -0.00724 0.00415
Rb2 -0.00197 -0.00037 -0.00196
Rb3 0.00129 0.00271 0.00195
Ag1 0.00554 0.00205 0.00411
Ag2 0.03261 0.00827 0.00518
Sb1 0.00712 0.02633 0.00236
Sb2 0.01185 0.00520 -0.00922
Sb3 -0.00039 -0.00129 -0.00918
Sb4 -0.02336 -0.03830 -0.07923
Sb5 -0.42548 0.02663 0.09284
Sb6 -0.00058 -0.04549 -0.09303
Sb7 0.00476 0.00028 -0.01052
Sb8 0.01303 0.00236 -0.01127
Sb9 0.01060 0.02920 0.00026
Tl1 0.00154 -0.00067 0.00195
Tl2 -0.00287 0.00103 -0.00261

Sb5 moved by -0.01500 0.00000 -0.00001; energy -122169.772651
Li1 0.00727 0.01429 -0.00737
Li2 0.00964 -0.00078 0.00820
O1 -0.00169 0.01113 0.00946
O2 -0.00462 0.01346 0.00619
O3 -0.01030 -0.00984 -0.00158
O4 0.00083 0.00144 -0.00421
O5 0.00792 0.00012 0.00035
O6 0.00012 -0.00002 -0.00350
O7 0.00224 -0.00177 -0.00566
O8 0.00370 -0.00002 0.00057
O9 0.00073 -0.00043 -0.00182
O10 0.00576 -0.00757 -0.01210
O11 -0.00525 0.00197 -0.00177
O12 -0.01068 -0.01183 -0.00056
O13 -0.08644 0.02181 -0.01333
O14 -0.05225 0.00160 -0.02333
O15 -0.03762 -0.03478 0.01459
O16 -0.05190 0.00236 -0.01758
O17 -0.12459 0.04244 -0.01798
O18 0.01207 0.01115 -0.01339
O19 -0.00323 0.00135 -0.00090
O20 0.00757 -0.00733 -0.01019
O21 0.00082 0.00080 -0.00191
O22 0.00178 -0.00123 -0.00133
O23 0.00112 -0.00010 -0.00378
O24 -0.00386 0.00295 -0.01224
O25 0.00888 -0.00004 -0.00319
O26 0.00124 0.00239 -0.00586
O27 -0.03947 -0.04623 0.02006
Rb1 -0.00344 0.00828 -0.00371
Rb2 0.00224 -0.00012 0.00186
Rb3 -0.00194 -0.00158 -0.00294
Ag1 -0.00837 -0.00226 -0.00533
Ag2 -0.03254 -0.00685 -0.00514
Sb1 -0.01022 -0.02554 -0.00146
Sb2 -0.00821 -0.00711 0.00735
Sb3 0.00064 0.00368 0.01082
Sb4 0.02639 0.03341 0.07980
Sb5 0.41597 -0.01914 -0.08960
Sb6 0.00031 0.04226 0.09078
Sb7 -0.00046 0.00142 0.00939
Sb8 -0.00720 -0.00379 0.00884
Sb9 -0.01539 -0.02974 0.00004
Tl1 -0.00020 0.00096 0.00206
Tl2 0.00258 -0.00117 0.00136

Sb5 moved by 0.00414 0.01442 0.00000; energy -122169.771656
Li1 -0.01685 0.02244 -0.00238
Li2 -0.00129 -0.00888 -0.02177
O1 0.00215 -0.03367 -0.00928
O2 -0.00038 -0.03218 -0.01347
O3 0.00051 -0.01500 -0.00454
O4 -0.01137 -0.00408 0.01762
O5 -0.00974 -0.00196 0.00452
O6 -0.00302 -0.00440 0.00184
O7 -0.00165 0.00059 0.00059
O8 -0.00020 0.00248 0.00095
O9 -0.00292 -0.00431 0.00154
O10 0.00223 -0.00091 -0.00226
O11 0.00131 -0.00273 -0.00679
O12 0.00345 -0.01349 -0.00408
O13 0.00508 0.03503 0.00152
O14 0.02158 0.04137 0.03664
O15 0.04204 0.15019 -0.06246
O16 0.01731 0.04123 0.04537
O17 -0.01218 0.04153 0.00628
O18 0.00323 0.01200 -0.00272
O19 0.00329 -0.00244 -0.00415
O20 0.00259 -0.00194 -0.00140
O21 0.00030 0.00165 -0.00056
O22 0.00053 -0.00013 0.00109
O23 -0.00118 0.00148 0.00183
O24 0.00516 0.01587 -0.00156
O25 -0.01454 0.00053 0.00727
O26 -0.00759 -0.00523 0.01470
O27 0.04660 0.11904 -0.05302
Rb1 -0.00464 0.00728 -0.00080
Rb2 -0.00118 -0.00278 -0.00531
Rb3 0.00288 0.00251 0.00399
Ag1 0.00654 0.00088 0.00366
Ag2 -0.00199 -0.00711 0.00220
Sb1 0.04720 0.08814 -0.00977
Sb2 0.01097 -0.00902 -0.01040
Sb3 -0.00152 0.00351 0.00389
Sb4 -0.03938 0.00710 0.03979
Sb5 -0.09699 -0.54159 0.00785
Sb6 -0.04780 0.01182 0.03366
Sb7 0.00015 0.00425 0.00065
Sb8 0.00789 -0.00682 -0.01395
Sb9 0.04323 0.08524 -0.00772
Tl1 -0.00023 0.00056 -0.00020
Tl2 0.00036 0.00193 0.00113

Sb5 moved by -0.00414 -0.01442 0.00000; energy -122169.771641
Li1 0.01457 -0.02236 0.00170
Li2 0.00251 0.00722 0.02274
O1 0.00187 0.03094 0.01246
O2 0.00029 0.03183 0.01243
O3 0.00206 0.01715 0.00362
O4 0.00984 0.00440 -0.01755
O5 0.01061 0.00086 -0.00531
O6 0.00125 0.00428 -0.00465
O7 0.00111 -0.00059 -0.00014
O8 -0.00024 -0.00173 0.00124
O9 0.00123 0.00367 -0.00211
O10 -0.00005 0.00130 0.00256
O11 -0.00435 0.00340 0.00463
O12 -0.00209 0.01517 0.00435
O13 -0.00256 -0.03675 -0.00428
O14 -0.02117 -0.04075 -0.03635
O15 -0.03436 -0.13597 0.05388
O16 -0.01642 -0.04002 -0.04524
O17 0.01168 -0.04205 -0.00602
O18 -0.00493 -0.01079 0.00368
O19 -0.00376 0.00299 0.00494
O20 -0.00183 0.00136 0.00131
O21 -0.00183 -0.00267 0.00291
O22 -0.00112 -0.00124 -0.00038
O23 -0.00010 0.00040 -0.00052
O24 -0.00695 -0.01406 0.00040
O25 0.01524 -0.00167 -0.00826
O26 0.00588 0.00666 -0.01386
O27 -0.05286 -0.13236 0.05824
Rb1 0.00478 -0.00622 0.00125
Rb2 0.00142 0.00226 0.00517
Rb3 -0.00350 -0.00143 -0.00495
Ag1 -0.00940 -0.00101 -0.00490
Ag2 0.00205 0.00852 -0.00217
Sb1 -0.04973 -0.08695 0.01019
Sb2 -0.00728 0.00687 0.00856
Sb3 0.00174 -0.00112 -0.00218
Sb4 0.04195 -0.01287 -0.03968
Sb5 0.09218 0.54244 -0.00255
Sb6 0.04788 -0.01373 -0.03517
Sb7 0.00416 -0.00252 -0.00179
Sb8 -0.00209 0.00547 0.01152
Sb9 -0.04863 -0.08603 0.00845
Tl1 0.00159 -0.00027 0.00420
Tl2 -0.00068 -0.00204 -0.00239

Sb5 moved by 0.00121 0.00430 0.01432; energy -122169.771394
Li1 0.00029 0.00047 -0.00949
Li2 -0.00677 -0.02405 0.02232
O1 -0.00097 -0.00008 0.01260
O2 -0.00365 0.00250 0.01136
O3 -0.00173 -0.02170 0.00585
O4 -0.00080 0.00039 -0.00081
O5 0.00450 -0.00238 0.00288
O6 -0.00197 -0.00104 -0.00614
O7 -0.00115 0.00132 -0.00764
O8 -0.00163 0.00164 -0.00715
O9 -0.00005 -0.00122 -0.00238
O10 0.00391 -0.00245 -0.00250
O11 0.00579 -0.00936 -0.02007
O12 0.00119 -0.01710 0.00761
O13 0.00440 0.01504 0.04762
O14 0.04349 0.04211 0.14998
O15 0.00260 -0.00887 0.02765
O16 0.02840 0.04590 0.15902
O17 0.00544 0.01528 0.04644
O18 0.01254 0.00552 -0.00107
O19 0.01013 -0.00949 -0.01430
O20 0.00396 -0.00288 -0.00056
O21 0.00194 0.00139 -0.00467
O22 0.00300 -0.00220 -0.00684
O23 -0.00117 0.00169 -0.00629
O24 0.01715 0.01566 -0.01435
O25 0.00405 -0.00140 0.00118
O26 -0.00162 0.00193 -0.00064
O27 -0.00039 -0.00534 0.03046
Rb1 -0.00187 0.00239 -0.00320
Rb2 0.00101 -0.00534 0.01155
Rb3 0.00598 0.00431 0.00678
Ag1 0.01184 0.00466 0.00135
Ag2 -0.00858 -0.00150 -0.00413
Sb1 0.00438 0.00630 -0.01058
Sb2 -0.00310 -0.00988 0.00692
Sb3 -0.00744 0.00569 0.01773
Sb4 -0.09063 0.06130 0.05649
Sb5 0.05627 -0.17955 -0.56223
Sb6 -0.09806 0.06828 0.03574
Sb7 -0.00685 0.00873 0.00984
Sb8 -0.00693 -0.00951 0.00687
Sb9 0.00439 0.00499 -0.00966
Tl1 0.00344 -0.00340 0.00735
Tl2 0.00518 0.00122 0.00909

Sb5 moved by -0.00121 -0.00430 -0.01432; energy -122169.771303
Li1 -0.00222 -0.00083 0.00893
Li2 0.00780 0.02187 -0.02111
O1 0.00498 -0.00267 -0.00947
O2 0.00354 -0.00276 -0.01235
O3 0.00440 0.02399 -0.00698
O4 -0.00071 -0.00004 0.00082
O5 -0.00355 0.00127 -0.00377
O6 0.00021 0.00091 0.00329
O7 0.00060 -0.00131 0.00809
O8 0.00123 -0.00091 0.00937
O9 -0.00167 0.00057 0.00184
O10 -0.00169 0.00280 0.00283
O11 -0.00879 0.01001 0.01792
O12 0.00009 0.01872 -0.00714
O13 -0.00204 -0.01665 -0.05032
O14 -0.04036 -0.03582 -0.13432
O15 -0.00028 0.00596 -0.02778
O16 -0.02891 -0.05139 -0.17640
O17 -0.00677 -0.01562 -0.04617
O18 -0.01435 -0.00439 0.00200
O19 -0.01062 0.01008 0.01507
O20 -0.00323 0.00235 0.00043
O21 -0.00347 -0.00239 0.00701
O22 -0.00360 0.00085 0.00755
O23 -0.00010 0.00020 0.00758
O24 -0.01874 -0.01368 0.01312
O25 -0.00343 0.00024 -0.00208
O26 -0.00008 -0.00047 0.00150
O27 0.00116 0.00708 -0.03351
Rb1 0.00193 -0.00130 0.00361
Rb2 -0.00075 0.00488 -0.01175
Rb3 -0.00657 -0.00317 -0.00774
Ag1 -0.01477 -0.00490 -0.00256
Ag2 0.00864 0.00292 0.00417
Sb1 -0.00741 -0.00584 0.01153
Sb2 0.00673 0.00791 -0.00861
Sb3 0.00763 -0.00329 -0.01606
Sb4 0.09193 -0.06547 -0.05546
Sb5 -0.06329 0.18401 0.56883
Sb6 0.09943 -0.07188 -0.03782
Sb7 0.01118 -0.00704 -0.01092
Sb8 0.01268 0.00803 -0.00944
Sb9 -0.00924 -0.00519 0.00989
Tl1 -0.00207 0.00368 -0.00334
Tl2 -0.00547 -0.00133 -0.01032

Sb6 moved by 0.01500 0.00000 0.00001; energy -122169.772194
Li1 0.00363 -0.00447 0.00191
Li2 -0.00019 -0.00138 -0.00195
O1 -0.01101 0.00005 0.00213
O2 -0.00308 -0.00243 0.00755
O3 0.06196 0.07401 -0.02590
O4 0.00802 -0.01765 -0.00855
O5 0.00967 -0.02507 -0.01130
O6 0.00944 0.00593 0.00279
O7 -0.00029 -0.00316 0.01235
O8 -0.01121 0.00062 0.00446
O9 -0.00175 -0.00151 0.00196
O10 -0.00109 0.00177 0.00509
O11 -0.00514 0.00126 0.00103
O12 -0.00142 0.00124 0.00149
O13 -0.00716 0.00601 0.00798
O14 0.00201 -0.00016 0.00150
O15 0.01182 0.01400 0.00113
O16 0.09722 -0.03462 0.01705
O17 0.04865 -0.00489 0.01449
O18 0.07388 0.06426 -0.01463
O19 0.04414 -0.00815 0.01637
O20 0.08173 -0.04195 0.01491
O21 -0.00833 -0.00657 0.01328
O22 0.00154 -0.00180 0.00131
O23 -0.00790 0.00717 0.01178
O24 -0.00373 0.00040 0.00149
O25 -0.00332 0.00033 -0.00068
O26 -0.00433 0.00224 0.00469
O27 -0.00409 -0.00387 0.01274
Rb1 -0.00546 -0.00242 0.00509
Rb2 0.00084 -0.00745 0.00704
Rb3 -0.00189 0.00104 -0.00177
Ag1 0.03011 0.00424 0.00390
Ag2 0.00897 0.00610 0.01379
Sb1 0.01195 0.04046 -0.00040
Sb2 0.01017 0.04004 -0.00925
Sb3 0.00871 0.00512 -0.01118
Sb4 0.00339 -0.00585 -0.00934
Sb5 -0.00357 -0.04741 -0.08542
Sb6 -0.47401 -0.03117 0.09172
Sb7 -0.00071 -0.03115 -0.08945
Sb8 0.00684 -0.00135 -0.00956
Sb9 0.01335 0.00331 -0.00768
Tl1 -0.00145 0.00233 -0.00171
Tl2 0.01304 0.00256 0.00773

Sb6 moved by -0.01500 0.00000 -0.00001; energy -122169.772191
Li1 -0.00561 0.00423 -0.00249
Li2 0.00140 -0.00038 0.00279
O1 0.01500 -0.00280 0.00107
O2 0.00285 0.00229 -0.00849
O3 -0.06101 -0.07656 0.02637
O4 -0.00965 0.01799 0.00857
O5 -0.00871 0.02390 0.01056
O6 -0.01119 -0.00611 -0.00559
O7 -0.00025 0.00311 -0.01194
O8 0.01086 0.00006 -0.00235
O9 0.00006 0.00088 -0.00252
O10 0.00328 -0.00142 -0.00479
O11 0.00212 -0.00064 -0.00320
O12 0.00264 0.00046 -0.00107
O13 0.00933 -0.00750 -0.01060
O14 -0.00171 0.00085 -0.00235
O15 -0.00922 -0.01569 -0.00205
O16 -0.10674 0.04145 -0.01527
O17 -0.04915 0.00357 -0.01551
O18 -0.07172 -0.05716 0.01429
O19 -0.04438 0.00901 -0.01402
O20 -0.07411 0.03576 -0.01569
O21 0.00681 0.00557 -0.01084
O22 -0.00208 0.00042 -0.00064
O23 0.00671 -0.00530 -0.01051
O24 0.00195 0.00151 -0.00263
O25 0.00403 -0.00148 -0.00035
O26 0.00263 -0.00077 -0.00397
O27 0.00437 0.00461 -0.01515
Rb1 0.00546 0.00354 -0.00472
Rb2 -0.00056 0.00698 -0.00716
Rb3 0.00126 0.00006 0.00075
Ag1 -0.03274 -0.00438 -0.00511
Ag2 -0.00889 -0.00463 -0.01369
Sb1 -0.01465 -0.03991 0.00132
Sb2 -0.00637 -0.04183 0.00751
Sb3 -0.00849 -0.00262 0.01286
Sb4 -0.00057 0.00052 0.00928
Sb5 -0.00267 0.05181 0.09156
Sb6 0.47497 0.02692 -0.09380
Sb7 0.00473 0.03236 0.08771
Sb8 -0.00107 0.00000 0.00710
Sb9 -0.01835 -0.00390 0.00803
Tl1 0.00282 -0.00204 0.00574
Tl2 -0.01341 -0.00275 -0.00902

Sb6 moved by 0.00414 0.01442 0.00000; energy -122169.771746
Li1 -0.00263 0.00470 -0.00080
Li2 0.00002 -0.00157 0.00120
O1 -0.01342 -0.00049 0.00896
O2 -0.00809 -0.00541 0.01286
O3 0.08612 0.14381 -0.04583
O4 0.00203 -0.02869 -0.00910
O5 0.00684 -0.03662 -0.00917
O6 -0.00323 -0.01309 -0.00803
O7 -0.00235 -0.00447 0.01668
O8 -0.01057 -0.00309 0.01281
O9 -0.00189 -0.00398 0.00180
O10 0.00074 -0.00033 0.00105
O11 -0.00131 0.00224 -0.00060
O12 -0.00086 -0.00398 0.00253
O13 0.00172 -0.00329 -0.00550
O14 0.00262 -0.00242 -0.00511
O15 0.00246 -0.01485 -0.00203
O16 -0.00436 0.03773 0.00079
O17 0.01108 0.03850 0.03530
O18 0.07823 0.10778 -0.02401
O19 0.00576 0.03299 0.02154
O20 -0.01102 0.04678 -0.00227
O21 0.00246 0.01284 -0.00132
O22 -0.00014 -0.00196 -0.00328
O23 0.00054 -0.00259 -0.00427
O24 -0.00058 0.00288 -0.00306
O25 -0.00101 0.00259 -0.00187
O26 -0.00210 0.00194 0.00042
O27 0.00505 0.01428 -0.00221
Rb1 -0.00687 0.00318 -0.01343
Rb2 -0.00538 0.00531 -0.00758
Rb3 -0.00044 0.00060 -0.00081
Ag1 0.00078 -0.01309 0.00019
Ag2 0.01334 0.00572 0.01602
Sb1 0.04100 0.09110 -0.01096
Sb2 0.02438 0.08330 -0.02263
Sb3 0.00511 -0.00663 -0.01191
Sb4 0.00002 0.00178 0.00352
Sb5 -0.04563 0.01281 0.04491
Sb6 -0.15963 -0.50755 -0.03749
Sb7 -0.03023 0.00828 0.05053
Sb8 0.00335 0.00130 0.00381
Sb9 0.00576 -0.01017 -0.01232
Tl1 0.00237 0.00352 0.00380
Tl2 0.00997 -0.00168 0.00687

Sb6 moved by -0.00414 -0.01442 0.00000; energy -122169.771755
Li1 0.00064 -0.00492 0.00023
Li2 0.00118 -0.00019 -0.00037
O1 0.01742 -0.00230 -0.00573
O2 0.00794 0.00524 -0.01378
O3 -0.09478 -0.15828 0.05097
O4 -0.00357 0.02893 0.00914
O5 -0.00591 0.03556 0.00841
O6 0.00138 0.01298 0.00538
O7 0.00173 0.00443 -0.01617
O8 0.01021 0.00384 -0.01075
O9 0.00017 0.00333 -0.00235
O10 0.00144 0.00071 -0.00076
O11 -0.00170 -0.00161 -0.00159
O12 0.00208 0.00566 -0.00211
O13 0.00049 0.00184 0.00287
O14 -0.00229 0.00313 0.00425
O15 0.00034 0.01320 0.00108
O16 0.00517 -0.03729 0.00040
O17 -0.01131 -0.03961 -0.03429
O18 -0.06956 -0.09548 0.02236
O19 -0.00614 -0.03197 -0.01993
O20 0.01266 -0.04762 0.00219
O21 -0.00393 -0.01377 0.00366
O22 -0.00044 0.00055 0.00394
O23 -0.00180 0.00444 0.00554
O24 -0.00120 -0.00096 0.00191
O25 0.00170 -0.00375 0.00089
O26 0.00040 -0.00049 0.00032
O27 -0.00476 -0.01360 -0.00011
Rb1 0.00701 -0.00204 0.01394
Rb2 0.00554 -0.00581 0.00739
Rb3 -0.00020 0.00049 -0.00020
Ag1 -0.00361 0.01290 -0.00139
Ag2 -0.01314 -0.00432 -0.01585
Sb1 -0.04437 -0.09080 0.01222
Sb2 -0.02008 -0.08501 0.02066
Sb3 -0.00480 0.00898 0.01362
Sb4 0.00279 -0.00714 -0.00356
Sb5 0.03903 -0.00958 -0.03950
Sb6 0.15912 0.51092 0.03046
Sb7 0.03479 -0.00606 -0.05174
Sb8 0.00246 -0.00264 -0.00630
Sb9 -0.01079 0.00972 0.01263
Tl1 -0.00102 -0.00321 0.00015
Tl2 -0.01033 0.00161 -0.00815

Sb6 moved by 0.00121 0.00430 0.01432; energy -122169.771421
Li1 -0.00328 0.00238 -0.00210
Li2 -0.00032 -0.00150 0.00548
O1 0.00395 -0.00265 0.00585
O2 -0.00130 -0.00006 0.00100
O3 0.00447 0.00624 0.01636
O4 -0.00204 -0.00032 0.00879
O5 -0.00144 -0.00308 0.00726
O6 -0.00694 -0.02290 0.00039
O7 0.00135 0.00272 0.00418
O8 -0.00105 -0.00119 0.00661
O9 0.00041 -0.00221 -0.00335
O10 0.00184 0.00024 -0.00697
O11 -0.00010 -0.00049 -0.00793
O12 0.00048 0.00027 -0.00177
O13 0.00447 -0.00244 -0.00220
O14 0.00961 -0.00972 -0.01625
O15 0.00454 -0.01709 0.00501
O16 0.00692 0.01467 0.04851
O17 0.02024 0.03646 0.14725
O18 0.01319 0.01622 0.01885
O19 0.02236 0.01829 0.16869
O20 0.00383 0.01424 0.04924
O21 0.01461 0.00894 -0.00295
O22 0.00610 -0.01166 -0.01780
O23 0.00004 -0.00255 -0.00310
O24 0.00275 0.00293 -0.00700
O25 -0.00025 0.00072 -0.00903
O26 -0.00094 0.00131 -0.00712
O27 0.01598 0.01133 -0.00702
Rb1 0.00520 -0.01394 0.01150
Rb2 0.00348 -0.00630 -0.00094
Rb3 0.00149 -0.00116 0.00977
Ag1 -0.00713 -0.00379 -0.00563
Ag2 0.01924 0.00799 0.00259
Sb1 0.00793 0.01516 -0.00560
Sb2 0.01081 0.01430 -0.01864
Sb3 -0.00580 -0.00864 0.00893
Sb4 -0.00783 0.00181 0.01382
Sb5 -0.10430 0.06521 0.04207
Sb6 0.04150 -0.21388 -0.54259
Sb7 -0.08880 0.07947 0.05372
Sb8 -0.00631 0.00696 0.01632
Sb9 -0.00718 -0.01017 0.00298
Tl1 0.00512 0.00334 0.00935
Tl2 0.01307 0.00456 0.00344

Sb6 moved by -0.00121 -0.00430 -0.01432; energy -122169.771437
Li1 0.00130 -0.00260 0.00152
Li2 0.00152 -0.00026 -0.00464
O1 0.00000 -0.00018 -0.00258
O2 0.00113 -0.00010 -0.00193
O3 -0.00084 -0.00261 -0.01795
O4 0.00044 0.00070 -0.00874
O5 0.00238 0.00192 -0.00800
O6 0.00516 0.02297 -0.00324
O7 -0.00192 -0.00277 -0.00383
O8 0.00068 0.00194 -0.00455
O9 -0.00211 0.00159 0.00278
O10 0.00033 0.00013 0.00724
O11 -0.00291 0.00111 0.00574
O12 0.00073 0.00141 0.00221
O13 -0.00223 0.00095 -0.00042
O14 -0.00925 0.01039 0.01540
O15 -0.00182 0.01539 -0.00583
O16 -0.00534 -0.01429 -0.04735
O17 -0.01954 -0.03178 -0.13116
O18 -0.01577 -0.01610 -0.01787
O19 -0.02368 -0.02056 -0.18713
O20 -0.00339 -0.01446 -0.04927
O21 -0.01621 -0.00994 0.00526
O22 -0.00668 0.01030 0.01847
O23 -0.00130 0.00445 0.00438
O24 -0.00453 -0.00101 0.00585
O25 0.00093 -0.00185 0.00802
O26 -0.00076 0.00016 0.00785
O27 -0.01551 -0.01050 0.00470
Rb1 -0.00508 0.01486 -0.01101
Rb2 -0.00323 0.00584 0.00087
Rb3 -0.00213 0.00226 -0.01084
Ag1 0.00425 0.00361 0.00442
Ag2 -0.01901 -0.00647 -0.00257
Sb1 -0.01061 -0.01421 0.00639
Sb2 -0.00725 -0.01656 0.01710
Sb3 0.00605 0.01113 -0.00718
Sb4 0.01061 -0.00712 -0.01389
Sb5 0.09642 -0.06041 -0.03613
Sb6 -0.04266 0.20830 0.54539
Sb7 0.09476 -0.07905 -0.05590
Sb8 0.01213 -0.00835 -0.01880
Sb9 0.00217 0.00957 -0.00278
Tl1 -0.00377 -0.00306 -0.00537
Tl2 -0.01347 -0.00473 -0.00467

Sb7 moved by 0.01500 0.00000 0.00001; energy -122169.772045
Li1 -0.00078 -0.00075 0.00122
Li2 0.00433 -0.00191 -0.00072
O1 -0.00142 -0.00088 0.00064
O2 -0.00424 0.00208 0.00294
O3 -0.00338 -0.00272 0.00976
O4 -0.01269 0.00177 0.00097
O5 -0.00214 -0.00233 0.00764
O6 0.06285 0.05453 -0.01113
O7 0.00729 -0.01694 -0.00858
O8 0.00954 -0.02235 -0.01064
O9 0.01054 0.00050 0.00094
O10 0.00293 -0.00207 0.01023
O11 -0.00922 -0.00146 0.00394
O12 -0.00019 -0.00015 0.00262
O13 -0.00045 0.00046 0.00309
O14 -0.00382 0.00147 0.00223
O15 -0.00083 -0.00033 0.00071
O16 -0.00962 0.00699 0.00938
O17 0.00093 -0.00088 0.00123
O18 0.01117 0.00610 0.00300
O19 0.09824 -0.05642 0.01185
O20 0.04648 -0.01042 0.01442
O21 0.07513 0.06216 -0.01339
O22 0.04685 -0.01253 0.02090
O23 0.09981 -0.06579 -0.00184
O24 -0.00375 -0.00420 0.01121
O25 0.00341 -0.00232 0.00006
O26 -0.00633 0.00705 0.01246
O27 -0.00237 -0.00065 0.00173
Rb1 -0.00163 0.00105 -0.00116
Rb2 0.00556 -0.00736 0.00258
Rb3 0.00091 -0.00414 0.00622
Ag1 0.00693 0.00603 0.01258
Ag2 -0.00187 0.00205 -0.00147
Sb1 0.01272 0.00250 -0.00667
Sb2 0.01034 0.03791 -0.00846
Sb3 0.00210 0.04580 -0.00914
Sb4 0.00840 -0.00004 -0.01322
Sb5 -0.00054 -0.00099 -0.00615
Sb6 -0.00266 -0.03397 -0.08633
Sb7 -0.49612 0.01325 0.07171
Sb8 -0.02360 -0.01648 -0.07498
Sb9 0.00036 -0.00041 -0.00765
Tl1 0.01709 0.01465 0.02744
Tl2 0.04371 0.00214 0.00778

Sb7 moved by -0.01500 0.00000 -0.00001; energy -122169.771976
Li1 -0.00121 0.00051 -0.00179
Li2 -0.00315 0.00015 0.00153
O1 0.00548 -0.00195 0.00251
O2 0.00410 -0.00225 -0.00402
O3 0.00608 0.00482 -0.01097
O4 0.01104 -0.00129 -0.00081
O5 0.00298 0.00125 -0.00842
O6 -0.06781 -0.06017 0.00923
O7 -0.00791 0.01687 0.00894
O8 -0.00994 0.02316 0.01291
O9 -0.01230 -0.00121 -0.00146
O10 -0.00074 0.00240 -0.00998
O11 0.00630 0.00203 -0.00619
O12 0.00142 0.00184 -0.00221
O13 0.00267 -0.00195 -0.00575
O14 0.00417 -0.00081 -0.00309
O15 0.00349 -0.00132 -0.00156
O16 0.01035 -0.00614 -0.00818
O17 -0.00122 -0.00006 -0.00104
O18 -0.01293 -0.00494 -0.00207
O19 -0.10678 0.06401 -0.01017
O20 -0.04601 0.00971 -0.01568
O21 -0.07260 -0.05706 0.01425
O22 -0.04710 0.01121 -0.01971
O23 -0.09494 0.06128 0.00085
O24 0.00200 0.00616 -0.01227
O25 -0.00266 0.00113 -0.00108
O26 0.00469 -0.00563 -0.01179
O27 0.00266 0.00143 -0.00406
Rb1 0.00172 0.00004 0.00158
Rb2 -0.00530 0.00684 -0.00270
Rb3 -0.00151 0.00526 -0.00726
Ag1 -0.00977 -0.00617 -0.01374
Ag2 0.00191 -0.00064 0.00150
Sb1 -0.01559 -0.00192 0.00759
Sb2 -0.00669 -0.04019 0.00670
Sb3 -0.00177 -0.04322 0.01083
Sb4 -0.00560 -0.00522 0.01315
Sb5 -0.00576 0.00468 0.01146
Sb6 0.00279 0.03204 0.08564
Sb7 0.50133 -0.01282 -0.07035
Sb8 0.02899 0.01500 0.07230
Sb9 -0.00542 -0.00004 0.00802
Tl1 -0.01577 -0.01459 -0.02365
Tl2 -0.04370 -0.00223 -0.00902

Sb7 moved by 0.00414 0.01442 0.00000; energy -122169.772104
Li1 -0.00172 -0.00092 -0.00269
Li2 0.00237 -0.00284 0.00160
O1 0.00036 0.00111 0.00086
O2 -0.00075 0.00007 -0.00147
O3 0.00630 0.01304 -0.00219
O4 -0.01694 0.00069 0.00710
O5 -0.00479 -0.00506 0.01031
O6 0.06731 0.09822 -0.02129
O7 0.00122 -0.02764 -0.00661
O8 0.00423 -0.03214 -0.00756
O9 -0.00389 -0.01217 -0.00642
O10 -0.00132 -0.00258 0.01369
O11 -0.01173 -0.00313 0.00649
O12 -0.00114 -0.00203 0.00124
O13 0.00058 -0.00086 -0.00137
O14 0.00028 0.00236 -0.00016
O15 -0.00054 -0.00406 0.00143
O16 0.00364 -0.00271 -0.00439
O17 0.00063 -0.00119 -0.00324
O18 -0.00340 -0.01284 -0.00542
O19 -0.02587 0.05233 -0.00320
O20 0.00487 0.03215 0.01898
O21 0.07832 0.10670 -0.02270
O22 0.00320 0.02925 0.00839
O23 -0.02788 0.06177 0.00587
O24 0.00320 0.01430 -0.00238
O25 0.00065 -0.00067 -0.00457
O26 0.00043 -0.00259 -0.00655
O27 0.00049 0.00251 -0.00377
Rb1 -0.00032 0.00080 0.00107
Rb2 -0.00274 0.00666 -0.00053
Rb3 -0.00452 0.00268 -0.00746
Ag1 0.01112 0.00535 0.01529
Ag2 0.00033 0.00226 0.00198
Sb1 0.00505 -0.00795 -0.00827
Sb2 0.02938 0.07885 -0.02342
Sb3 0.01977 0.08290 -0.02298
Sb4 0.00729 -0.00924 -0.00984
Sb5 -0.00299 0.00459 0.00714
Sb6 -0.03151 0.00532 0.05317
Sb7 -0.12362 -0.47155 -0.07392
Sb8 -0.01839 0.00347 0.05685
Sb9 -0.00149 0.00213 0.00699
Tl1 0.02521 0.00961 0.03221
Tl2 0.00931 -0.01697 0.00173

Sb7 moved by -0.00414 -0.01442 0.00000; energy -122169.772051
Li1 -0.00025 0.00070 0.00212
Li2 -0.00120 0.00109 -0.00077
O1 0.00370 -0.00395 0.00236
O2 0.00061 -0.00026 0.00041
O3 -0.00364 -0.01102 0.00111
O4 0.01533 -0.00028 -0.00690
O5 0.00573 0.00393 -0.01114
O6 -0.07924 -0.11050 0.02069
O7 -0.00179 0.02741 0.00700
O8 -0.00465 0.03308 0.00984
O9 0.00212 0.01149 0.00602
O10 0.00343 0.00293 -0.01334
O11 0.00878 0.00378 -0.00878
O12 0.00235 0.00370 -0.00081
O13 0.00162 -0.00062 -0.00129
O14 0.00008 -0.00170 -0.00072
O15 0.00321 0.00240 -0.00228
O16 -0.00289 0.00361 0.00562
O17 -0.00087 0.00026 0.00342
O18 0.00176 0.01395 0.00624
O19 0.02403 -0.05138 0.00410
O20 -0.00420 -0.03311 -0.01977
O21 -0.06959 -0.09692 0.02219
O22 -0.00366 -0.03046 -0.00699
O23 0.02842 -0.06070 -0.00505
O24 -0.00494 -0.01228 0.00122
O25 0.00008 -0.00054 0.00356
O26 -0.00210 0.00401 0.00723
O27 -0.00019 -0.00173 0.00145
Rb1 0.00040 0.00030 -0.00067
Rb2 0.00302 -0.00718 0.00041
Rb3 0.00383 -0.00161 0.00642
Ag1 -0.01383 -0.00558 -0.01636
Ag2 -0.00027 -0.00086 -0.00192
Sb1 -0.00797 0.00874 0.00915
Sb2 -0.02622 -0.08130 0.02187
Sb3 -0.01899 -0.08015 0.02438
Sb4 -0.00441 0.00386 0.00979
Sb5 -0.00333 -0.00092 -0.00185
Sb6 0.03113 -0.00832 -0.05452
Sb7 0.12750 0.47558 0.07423
Sb8 0.02441 -0.00436 -0.05948
Sb9 -0.00354 -0.00258 -0.00669
Tl1 -0.02415 -0.00929 -0.02856
Tl2 -0.00962 0.01677 -0.00297

Sb7 moved by 0.00121 0.00430 0.01432; energy -122169.771457
Li1 0.00222 -0.00489 0.00407
Li2 -0.00027 -0.00112 0.00385
O1 -0.00052 0.00061 -0.00566
O2 0.00114 0.00015 -0.00890
O3 0.02065 0.01382 -0.00641
O4 -0.00350 0.00067 0.00725
O5 0.00029 -0.00115 0.00157
O6 0.01718 0.01922 0.02334
O7 0.00002 -0.00545 0.00971
O8 -0.00085 -0.00399 0.00847
O9 -0.00674 -0.02263 0.00230
O10 0.00301 0.00239 0.00097
O11 -0.00272 -0.00165 0.00268
O12 0.00089 0.00092 -0.00451
O13 0.00160 -0.00084 -0.00759
O14 0.00290 -0.00022 -0.00775
O15 0.00237 -0.00059 -0.00169
O16 0.00510 -0.00236 0.00039
O17 0.00766 -0.00993 -0.01115
O18 -0.00515 -0.02398 0.00499
O19 -0.00006 0.01536 0.04686
O20 0.02115 0.01365 0.17144
O21 0.01011 0.00834 0.02450
O22 0.01753 -0.00541 0.10132
O23 -0.01747 0.03585 0.05294
O24 0.01580 0.01072 -0.00737
O25 0.00592 -0.00874 -0.01913
O26 0.00065 -0.00295 -0.00594
O27 0.00334 0.00128 -0.00703
Rb1 0.00074 -0.00051 0.00945
Rb2 -0.00173 0.00351 -0.00396
Rb3 0.00503 -0.00716 0.00252
Ag1 0.01822 0.01233 0.00356
Ag2 0.00360 0.00034 0.00658
Sb1 -0.00763 -0.01260 0.00242
Sb2 0.01065 0.01761 -0.01953
Sb3 0.00331 0.02030 -0.01632
Sb4 -0.00545 -0.01375 0.01123
Sb5 -0.01263 0.00662 0.01398
Sb6 -0.09480 0.07658 0.05544
Sb7 0.03388 -0.23340 -0.53325
Sb8 -0.07116 0.07711 0.07960
Sb9 -0.00970 0.00746 0.01897
Tl1 0.03143 0.02513 0.00484
Tl2 -0.00602 -0.00660 -0.00905

Sb7 moved by -0.00121 -0.00430 -0.01432; energy -122169.771478
Li1 -0.00417 0.00462 -0.00461
Li2 0.00147 -0.00065 -0.00302
O1 0.00453 -0.00343 0.00883
O2 -0.00128 -0.00031 0.00784
O3 -0.01778 -0.01166 0.00531
O4 0.00186 -0.00027 -0.00702
O5 0.00058 0.00004 -0.00232
O6 -0.01836 -0.01855 -0.02594
O7 -0.00064 0.00550 -0.00935
O8 0.00046 0.00473 -0.00623
O9 0.00506 0.02215 -0.00288
O10 -0.00085 -0.00207 -0.00077
O11 -0.00024 0.00228 -0.00498
O12 0.00033 0.00079 0.00492
O13 0.00061 -0.00065 0.00494
O14 -0.00256 0.00088 0.00689
O15 0.00028 -0.00107 0.00086
O16 -0.00430 0.00321 0.00085
O17 -0.00791 0.00899 0.01136
O18 0.00342 0.02490 -0.00397
O19 0.00007 -0.01525 -0.04620
O20 -0.01923 -0.01153 -0.15309
O21 -0.01238 -0.01026 -0.02217
O22 -0.02063 0.00289 -0.11463
O23 0.01703 -0.03452 -0.05149
O24 -0.01771 -0.00879 0.00623
O25 -0.00521 0.00758 0.01812
O26 -0.00235 0.00442 0.00664
O27 -0.00305 -0.00051 0.00472
Rb1 -0.00066 0.00161 -0.00900
Rb2 0.00198 -0.00401 0.00385
Rb3 -0.00569 0.00831 -0.00352
Ag1 -0.02087 -0.01240 -0.00479
Ag2 -0.00355 0.00107 -0.00654
Sb1 0.00478 0.01318 -0.00162
Sb2 -0.00685 -0.01948 0.01755
Sb3 -0.00316 -0.01816 0.01830
Sb4 0.00827 0.00851 -0.01125
Sb5 0.00629 -0.00292 -0.00872
Sb6 0.09301 -0.07779 -0.05579
Sb7 -0.02887 0.23511 0.52819
Sb8 0.07833 -0.07993 -0.08385
Sb9 0.00468 -0.00794 -0.01865
Tl1 -0.03043 -0.02510 -0.00083
Tl2 0.00563 0.00646 0.00779

Sb8 moved by 0.01500 0.00000 0.00001; energy -122169.771766
Li1 -0.00129 0.00104 -0.00164
Li2 0.03582 0.00582 -0.00918
O1 0.00458 -0.00296 0.00315
O2 -0.00734 0.00733 0.01071
O3 -0.00145 0.00025 0.00207
O4 -0.00525 0.00166 0.00332
O5 -0.00243 0.00071 0.00420
O6 -0.00307 -0.00446 0.01029
O7 -0.00827 -0.00301 0.00603
O8 0.00140 -0.00255 0.01142
O9 0.06710 0.04671 -0.00427
O10 0.01052 -0.02023 -0.01216
O11 0.00666 -0.01687 -0.01252
O12 0.00969 0.00319 0.00273
O13 0.00178 -0.00257 0.00899
O14 -0.01161 -0.00125 0.00395
O15 -0.00029 -0.00175 0.00208
O16 -0.00292 0.00248 0.00468
O17 -0.00455 0.00092 0.00145
O18 -0.00204 -0.00056 0.00330
O19 -0.00728 0.00737 0.01207
O20 0.00333 -0.00190 0.00086
O21 0.00816 -0.00035 0.00274
O22 0.10409 -0.07734 -0.00228
O23 0.04948 -0.01146 0.02345
O24 0.08009 0.05477 -0.01020
O25 0.04765 -0.01228 0.01845
O26 0.11311 -0.06511 0.00081
O27 -0.00368 -0.00503 0.01335
Rb1 0.00436 0.00347 0.00535
Rb2 0.00106 -0.00600 0.00713
Rb3 0.00559 -0.00629 0.00291
Ag1 -0.00299 0.00161 -0.00238
Ag2 -0.00189 -0.00115 0.00108
Sb1 0.00274 -0.00062 -0.01055
Sb2 0.00976 0.00147 -0.01429
Sb3 0.00125 0.04759 -0.00748
Sb4 0.00681 0.04369 -0.00976
Sb5 0.00696 0.00418 -0.00918
Sb6 0.00390 -0.00191 -0.01048
Sb7 -0.02392 -0.01373 -0.07208
Sb8 -0.53441 0.03477 0.09188
Sb9 -0.02260 -0.01889 -0.07783
Tl1 0.05114 0.00575 -0.00233
Tl2 0.01025 0.00347 0.01015

Sb8 moved by -0.01500 0.00000 -0.00001; energy -122169.771683
Li1 -0.00068 -0.00127 0.00106
Li2 -0.03392 -0.00736 0.00961
O1 -0.00047 0.00010 0.00002
O2 0.00723 -0.00752 -0.01180
O3 0.00417 0.00189 -0.00317
O4 0.00371 -0.00127 -0.00321
O5 0.00332 -0.00182 -0.00504
O6 0.00125 0.00429 -0.01324
O7 0.00759 0.00311 -0.00552
O8 -0.00186 0.00334 -0.00919
O9 -0.07256 -0.05301 0.00488
O10 -0.00839 0.02052 0.01240
O11 -0.00962 0.01758 0.01040
O12 -0.00849 -0.00159 -0.00226
O13 0.00047 0.00104 -0.01170
O14 0.01207 0.00182 -0.00487
O15 0.00296 0.00008 -0.00293
O16 0.00370 -0.00163 -0.00350
O17 0.00430 -0.00190 -0.00125
O18 0.00027 0.00168 -0.00231
O19 0.00674 -0.00676 -0.01121
O20 -0.00262 0.00138 -0.00092
O21 -0.00964 -0.00056 -0.00044
O22 -0.11120 0.08312 0.00536
O23 -0.05111 0.01331 -0.02258
O24 -0.07787 -0.04699 0.00782
O25 -0.04663 0.01122 -0.01876
O26 -0.10757 0.05984 -0.00213
O27 0.00401 0.00584 -0.01551
Rb1 -0.00430 -0.00243 -0.00497
Rb2 -0.00085 0.00547 -0.00721
Rb3 -0.00623 0.00741 -0.00391
Ag1 0.00013 -0.00181 0.00115
Ag2 0.00198 0.00252 -0.00101
Sb1 -0.00561 0.00134 0.01144
Sb2 -0.00610 -0.00367 0.01258
Sb3 -0.00111 -0.04538 0.00920
Sb4 -0.00394 -0.04879 0.00965
Sb5 -0.01327 -0.00039 0.01443
Sb6 -0.00402 -0.00057 0.00908
Sb7 0.02867 0.01559 0.07118
Sb8 0.53933 -0.03686 -0.09460
Sb9 0.01720 0.01819 0.07777
Tl1 -0.05050 -0.00557 0.00655
Tl2 -0.01058 -0.00354 -0.01133

Sb8 moved by 0.00414 0.01442 0.00000; energy -122169.772166
Li1 -0.00067 0.00166 0.00093
Li2 0.01638 -0.01454 -0.00443
O1 0.00223 -0.00146 -0.00129
O2 0.00251 -0.00362 -0.00620
O3 0.00172 0.00318 -0.00261
O4 -0.00109 0.00246 0.00150
O5 0.00069 -0.00165 -0.00044
O6 0.00397 0.01325 -0.00138
O7 -0.01288 -0.00225 0.00765
O8 -0.00287 -0.00367 0.01457
O9 0.05784 0.09316 -0.01058
O10 0.00355 -0.02879 -0.00982
O11 -0.00044 -0.02633 -0.01018
O12 -0.00134 -0.00998 -0.00557
O13 -0.00093 -0.00359 0.01230
O14 -0.01424 -0.00246 0.00967
O15 -0.00086 -0.00438 0.00094
O16 0.00037 -0.00033 0.00017
O17 -0.00161 0.00127 0.00095
O18 -0.00293 -0.00282 0.00168
O19 0.00239 -0.00339 -0.00558
O20 0.00102 -0.00059 -0.00300
O21 -0.00453 -0.01135 -0.00583
O22 -0.03628 0.07205 0.00661
O23 0.00358 0.03271 0.01143
O24 0.08356 0.10647 -0.01841
O25 0.00312 0.03449 0.01043
O26 -0.03064 0.06066 0.00076
O27 0.00432 0.01419 -0.00251
Rb1 0.00480 0.00230 0.00609
Rb2 -0.00501 0.00268 -0.00828
Rb3 -0.00335 0.00657 -0.00084
Ag1 -0.00093 0.00134 0.00048
Ag2 -0.00199 -0.00218 -0.00210
Sb1 -0.00068 0.00138 0.00449
Sb2 0.00711 -0.00582 -0.01028
Sb3 0.01966 0.08119 -0.01930
Sb4 0.02624 0.08104 -0.02477
Sb5 0.00262 -0.00455 -0.00760
Sb6 0.00037 0.00073 0.00372
Sb7 -0.02039 0.00484 0.05759
Sb8 -0.11136 -0.46565 -0.05997
Sb9 -0.02457 0.00512 0.05702
Tl1 0.01925 -0.02503 -0.00017
Tl2 0.01226 0.00172 0.01212

Sb8 moved by -0.00414 -0.01442 0.00000; energy -122169.772167
Li1 -0.00129 -0.00188 -0.00154
Li2 -0.01512 0.01265 0.00523
O1 0.00184 -0.00141 0.00448
O2 -0.00263 0.00340 0.00510
O3 0.00100 -0.00105 0.00152
O4 -0.00047 -0.00207 -0.00135
O5 0.00020 0.00052 -0.00038
O6 -0.00577 -0.01350 -0.00146
O7 0.01225 0.00221 -0.00708
O8 0.00249 0.00443 -0.01242
O9 -0.06906 -0.10418 0.01241
O10 -0.00139 0.02896 0.01004
O11 -0.00257 0.02719 0.00803
O12 0.00246 0.01164 0.00616
O13 0.00310 0.00210 -0.01494
O14 0.01467 0.00313 -0.01062
O15 0.00350 0.00272 -0.00178
O16 0.00041 0.00120 0.00101
O17 0.00137 -0.00223 -0.00078
O18 0.00119 0.00395 -0.00070
O19 -0.00291 0.00402 0.00644
O20 -0.00028 0.00008 0.00293
O21 0.00308 0.01037 0.00798
O22 0.03351 -0.07251 -0.00535
O23 -0.00502 -0.03103 -0.01088
O24 -0.07509 -0.09352 0.01472
O25 -0.00229 -0.03541 -0.01072
O26 0.03051 -0.05975 -0.00038
O27 -0.00397 -0.01329 0.00020
Rb1 -0.00479 -0.00119 -0.00573
Rb2 0.00533 -0.00315 0.00822
Rb3 0.00269 -0.00546 -0.00016
Ag1 -0.00191 -0.00155 -0.00167
Ag2 0.00203 0.00354 0.00216
Sb1 -0.00218 -0.00064 -0.00362
Sb2 -0.00351 0.00378 0.00851
Sb3 -0.01996 -0.07911 0.02133
Sb4 -0.02292 -0.08601 0.02440
Sb5 -0.00887 0.00818 0.01288
Sb6 -0.00052 -0.00321 -0.00510
Sb7 0.02448 -0.00359 -0.05854
Sb8 0.11701 0.46324 0.05740
Sb9 0.01981 -0.00512 -0.05684
Tl1 -0.01795 0.02548 0.00418
Tl2 -0.01250 -0.00192 -0.01328

Sb8 moved by 0.00121 0.00430 0.01432; energy -122169.771628
Li1 -0.00005 0.00086 0.00575
Li2 -0.00802 -0.00686 -0.00653
O1 0.00883 -0.01008 -0.01380
O2 0.00380 -0.00451 -0.00389
O3 0.00477 0.00302 -0.00670
O4 0.00115 -0.00007 -0.00714
O5 0.00142 -0.00109 -0.00778
O6 0.01886 0.01250 -0.00593
O7 -0.00283 -0.00053 0.00346
O8 0.00088 0.00173 0.00074
O9 0.01099 0.01493 0.02259
O10 -0.00087 -0.00198 0.00804
O11 -0.00258 -0.00235 0.00777
O12 -0.00328 -0.02036 0.00312
O13 0.00526 0.00115 0.00070
O14 -0.00143 0.00018 0.00619
O15 0.00256 -0.00117 -0.00397
O16 0.00160 -0.00059 -0.00862
O17 -0.00152 -0.00063 -0.00662
O18 -0.00162 0.00015 -0.00477
O19 0.00138 -0.00385 -0.00497
O20 0.00671 -0.00992 -0.01675
O21 -0.00769 -0.02393 0.00284
O22 -0.02132 0.04003 0.05068
O23 0.02842 0.00386 0.13204
O24 0.01370 0.01616 0.02328
O25 0.02610 0.01092 0.11040
O26 -0.01654 0.03015 0.04887
O27 0.01833 0.01131 -0.00789
Rb1 0.00777 0.00525 0.00415
Rb2 0.00560 -0.00979 0.00257
Rb3 -0.00266 0.00403 -0.00495
Ag1 0.00173 -0.00078 0.00745
Ag2 0.00717 -0.01504 0.01378
Sb1 -0.00998 0.00571 0.01469
Sb2 -0.00575 -0.01317 0.01143
Sb3 0.00535 0.01779 -0.01560
Sb4 0.00816 0.01288 -0.02076
Sb5 -0.01107 -0.00989 0.01157
Sb6 -0.00792 0.00668 0.01667
Sb7 -0.07550 0.08085 0.08203
Sb8 0.05868 -0.22313 -0.51283
Sb9 -0.08075 0.07803 0.06996
Tl1 -0.00636 -0.00927 -0.00664
Tl2 0.01849 0.01083 0.00536

Sb8 moved by -0.00121 -0.00430 -0.01432; energy -122169.771664
Li1 -0.00192 -0.00110 -0.00634
Li2 0.00910 0.00510 0.00748
O1 -0.00476 0.00722 0.01697
O2 -0.00395 0.00434 0.00279
O3 -0.00204 -0.00088 0.00561
O4 -0.00268 0.00046 0.00729
O5 -0.00053 -0.00002 0.00695
O6 -0.02046 -0.01261 0.00310
O7 0.00222 0.00053 -0.00289
O8 -0.00132 -0.00095 0.00152
O9 -0.01205 -0.01475 -0.02312
O10 0.00301 0.00237 -0.00779
O11 -0.00039 0.00296 -0.00990
O12 0.00447 0.02224 -0.00271
O13 -0.00305 -0.00265 -0.00344
O14 0.00187 0.00048 -0.00717
O15 0.00010 -0.00048 0.00312
O16 -0.00080 0.00144 0.00979
O17 0.00131 -0.00035 0.00681
O18 -0.00016 0.00096 0.00576
O19 -0.00186 0.00444 0.00582
O20 -0.00596 0.00938 0.01670
O21 0.00616 0.02273 -0.00049
O22 0.01998 -0.04095 -0.05027
O23 -0.02662 -0.00062 -0.11537
O24 -0.01624 -0.01511 -0.02448
O25 -0.02768 -0.01366 -0.12665
O26 0.01517 -0.02884 -0.04790
O27 -0.01814 -0.01054 0.00558
Rb1 -0.00777 -0.00421 -0.00375
Rb2 -0.00534 0.00924 -0.00270
Rb3 0.00203 -0.00293 0.00394
Ag1 -0.00459 0.00060 -0.00864
Ag2 -0.00713 0.01653 -0.01386
Sb1 0.00713 -0.00501 -0.01381
Sb2 0.00938 0.01096 -0.01321
Sb3 -0.00505 -0.01516 0.01703
Sb4 -0.00550 -0.01849 0.02098
Sb5 0.00475 0.01369 -0.00624
Sb6 0.00775 -0.00912 -0.01807
Sb7 0.07844 -0.07766 -0.08135
Sb8 -0.05325 0.22161 0.51005
Sb9 0.07717 -0.07982 -0.07111
Tl1 0.00789 0.00955 0.01055
Tl2 -0.01870 -0.01090 -0.00657

Sb9 moved by 0.01500 0.00000 0.00001; energy -122169.771949
Li1 -0.00111 0.01182 0.01385
Li2 0.00333 0.01417 0.01591
O1 0.05015 -0.00863 0.01674
O2 0.11990 -0.06959 0.01072
O3 -0.00622 -0.00458 0.01204
O4 0.00088 -0.00023 0.00250
O5 -0.00865 0.00654 0.00909
O6 -0.00327 -0.00080 0.00079
O7 -0.00352 0.00080 0.00277
O8 -0.00185 0.00180 0.00569
O9 -0.00524 -0.00378 0.01098
O10 -0.00784 -0.00105 0.00586
O11 -0.00019 -0.00201 0.01014
O12 0.07926 0.05195 -0.00133
O13 0.01235 -0.02363 -0.01354
O14 0.00727 -0.01923 -0.01040
O15 0.01526 0.00542 0.00134
O16 -0.00303 -0.00108 0.01046
O17 -0.01379 -0.00104 0.00065
O18 -0.00328 0.00127 0.00134
O19 -0.00389 0.00227 0.00444
O20 -0.00360 0.00041 -0.00095
O21 -0.00154 -0.00201 0.00369
O22 -0.00639 0.00488 0.01207
O23 0.00218 -0.00106 0.00107
O24 0.01033 0.00239 0.00131
O25 0.08362 -0.04050 0.00266
O26 0.04822 -0.00622 0.02142
O27 0.08183 0.06988 -0.00914
Rb1 0.02734 0.00149 0.00452
Rb2 -0.00104 -0.00009 -0.00115
Rb3 0.00195 -0.00571 0.00610
Ag1 -0.00393 -0.00103 0.00054
Ag2 0.00620 -0.01135 0.00975
Sb1 -0.00344 -0.03283 -0.08634
Sb2 0.00372 -0.00488 -0.01042
Sb3 0.00682 0.00362 -0.01227
Sb4 0.00697 0.04529 -0.01300
Sb5 0.00984 0.04601 -0.00456
Sb6 0.01578 0.00291 -0.00818
Sb7 0.00507 0.00109 -0.00842
Sb8 -0.01679 -0.01787 -0.07686
Sb9 -0.50478 -0.01566 0.05962
Tl1 0.00794 -0.00071 0.00167
Tl2 -0.00284 0.00159 -0.00321

Sb9 moved by -0.01500 0.00000 -0.00001; energy -122169.772034
Li1 -0.00076 -0.01219 -0.01453
Li2 -0.00223 -0.01574 -0.01495
O1 -0.04588 0.00599 -0.01249
O2 -0.11184 0.06199 -0.01272
O3 0.00895 0.00674 -0.01297
O4 -0.00238 0.00059 -0.00236
O5 0.00959 -0.00765 -0.00995
O6 0.00149 0.00068 -0.00364
O7 0.00298 -0.00078 -0.00233
O8 0.00139 -0.00104 -0.00352
O9 0.00353 0.00312 -0.01167
O10 0.00994 0.00149 -0.00551
O11 -0.00286 0.00269 -0.01229
O12 -0.08204 -0.05618 0.00266
O13 -0.01021 0.02211 0.01080
O14 -0.00685 0.01996 0.00963
O15 -0.01261 -0.00713 -0.00212
O16 0.00388 0.00187 -0.00937
O17 0.01364 -0.00003 -0.00048
O18 0.00151 -0.00016 -0.00035
O19 0.00341 -0.00169 -0.00361
O20 0.00433 -0.00097 0.00094
O21 0.00001 0.00100 -0.00135
O22 0.00574 -0.00623 -0.01132
O23 -0.00350 0.00297 0.00026
O24 -0.01209 -0.00039 -0.00251
O25 -0.08872 0.04497 -0.00217
O26 -0.05028 0.00758 -0.02151
O27 -0.07786 -0.06291 0.00565
Rb1 -0.02741 -0.00046 -0.00412
Rb2 0.00130 -0.00041 0.00104
Rb3 -0.00261 0.00677 -0.00709
Ag1 0.00114 0.00081 -0.00171
Ag2 -0.00615 0.01281 -0.00970
Sb1 0.00035 0.03297 0.08653
Sb2 -0.00006 0.00278 0.00865
Sb3 -0.00660 -0.00133 0.01402
Sb4 -0.00426 -0.05091 0.01298
Sb5 -0.01616 -0.04206 0.00981
Sb6 -0.01592 -0.00520 0.00672
Sb7 -0.00071 0.00062 0.00726
Sb8 0.02302 0.01677 0.07473
Sb9 0.49782 0.01689 -0.05967
Tl1 -0.00656 0.00100 0.00235
Tl2 0.00251 -0.00172 0.00197

Sb9 moved by 0.00414 0.01442 0.00000; energy -122169.771675
Li1 0.00827 0.01486 0.02056
Li2 0.01486 0.01612 0.02271
O1 0.00851 0.03754 0.01821
O2 -0.03099 0.05788 -0.00583
O3 0.00658 0.01552 -0.00275
O4 0.00088 -0.00071 -0.00276
O5 0.00471 -0.00500 -0.00600
O6 -0.00080 0.00186 -0.00432
O7 0.00003 0.00212 0.00136
O8 -0.00070 0.00003 0.00235
O9 0.00268 0.01312 -0.00235
O10 -0.00877 -0.00365 0.01101
O11 -0.00428 -0.00265 0.01507
O12 0.07613 0.08981 -0.00691
O13 0.00303 -0.03509 -0.01155
O14 0.00039 -0.03046 -0.00910
O15 0.00094 -0.01668 -0.00682
O16 -0.00561 -0.00283 0.01435
O17 -0.01347 -0.00250 0.00689
O18 -0.00272 -0.00352 0.00315
O19 -0.00101 0.00106 0.00053
O20 -0.00081 0.00136 -0.00074
O21 -0.00237 -0.00415 0.00329
O22 0.00194 -0.00423 -0.00561
O23 -0.00031 -0.00006 -0.00290
O24 -0.00298 -0.01362 -0.00792
O25 -0.02161 0.05037 -0.00037
O26 0.00788 0.03563 0.01705
O27 0.09921 0.12589 -0.01809
Rb1 0.00831 -0.00793 0.00155
Rb2 -0.00002 -0.00059 -0.00015
Rb3 -0.00497 0.00510 -0.00694
Ag1 -0.00431 -0.00313 -0.00491
Ag2 -0.00302 0.00994 -0.00568
Sb1 -0.03208 0.00677 0.05360
Sb2 0.00088 0.00244 0.00274
Sb3 0.00599 -0.00672 -0.01209
Sb4 0.02531 0.08862 -0.02689
Sb5 0.02902 0.09167 -0.02000
Sb6 0.00779 -0.01108 -0.00971
Sb7 0.00277 0.00332 0.00433
Sb8 -0.02057 0.00456 0.05577
Sb9 -0.15760 -0.51980 -0.07835
Tl1 0.00234 -0.00195 0.00427
Tl2 0.00051 0.00082 -0.00005

Sb9 moved by -0.00414 -0.01442 0.00000; energy -122169.771717
Li1 -0.01047 -0.01528 -0.02151
Li2 -0.01335 -0.01765 -0.02147
O1 -0.00441 -0.04010 -0.01458
O2 0.03242 -0.05853 0.00463
O3 -0.00381 -0.01327 0.00167
O4 -0.00243 0.00106 0.00292
O5 -0.00378 0.00384 0.00514
O6 -0.00097 -0.00199 0.00149
O7 -0.00057 -0.00211 -0.00090
O8 0.00026 0.00072 -0.00015
O9 -0.00444 -0.01385 0.00180
O10 0.01089 0.00402 -0.01063
O11 0.00133 0.00332 -0.01730
O12 -0.08531 -0.09929 0.00920
O13 -0.00084 0.03348 0.00880
O14 0.00001 0.03127 0.00831
O15 0.00157 0.01506 0.00613
O16 0.00639 0.00368 -0.01321
O17 0.01330 0.00151 -0.00674
O18 0.00095 0.00464 -0.00215
O19 0.00052 -0.00045 0.00029
O20 0.00156 -0.00191 0.00065
O21 0.00087 0.00316 -0.00096
O22 -0.00254 0.00291 0.00635
O23 -0.00098 0.00198 0.00423
O24 0.00131 0.01555 0.00659
O25 0.02075 -0.05066 -0.00029
O26 -0.00966 -0.03442 -0.01691
O27 -0.08732 -0.11175 0.01301
Rb1 -0.00822 0.00904 -0.00113
Rb2 0.00028 0.00011 0.00002
Rb3 0.00440 -0.00399 0.00598
Ag1 0.00146 0.00288 0.00374
Ag2 0.00301 -0.00853 0.00570
Sb1 0.02948 -0.00558 -0.05282
Sb2 0.00278 -0.00451 -0.00451
Sb3 -0.00585 0.00916 0.01381
Sb4 -0.02307 -0.09436 0.02710
Sb5 -0.03488 -0.08764 0.02503
Sb6 -0.00790 0.00857 0.00830
Sb7 0.00154 -0.00162 -0.00543
Sb8 0.02614 -0.00635 -0.05814
Sb9 0.15133 0.51668 0.07936
Tl1 -0.00097 0.00222 -0.00026
Tl2 -0.00081 -0.00098 -0.00116

Sb9 moved by 0.00121 0.00430 0.01432; energy -122169.771450
Li1 0.01470 0.02130 0.00418
Li2 0.02014 0.02308 0.00367
O1 0.02479 0.02021 0.12700
O2 -0.00866 0.01967 0.04552
O3 0.01851 0.01241 -0.00618
O4 0.00706 -0.00857 -0.01160
O5 0.00479 -0.00354 -0.00201
O6 0.00132 0.00136 -0.00883
O7 0.00183 -0.00007 -0.00592
O8 0.00052 0.00035 -0.00455
O9 0.01727 0.00799 -0.00691
O10 -0.00016 -0.00159 0.00506
O11 0.00004 0.00454 0.00030
O12 0.01809 0.01642 0.02906
O13 -0.00252 -0.00589 0.00386
O14 -0.00253 -0.00346 0.00689
O15 -0.00089 -0.02370 0.00384
O16 0.00167 0.00122 0.00224
O17 0.00000 -0.00043 0.00500
O18 0.00016 0.00070 -0.00064
O19 0.00033 0.00068 -0.00615
O20 -0.00187 -0.00031 -0.00801
O21 -0.00085 -0.00110 -0.00349
O22 0.00148 -0.00462 -0.00435
O23 0.00499 -0.00989 -0.01780
O24 -0.00655 -0.02505 0.00112
O25 -0.00753 0.01836 0.05072
O26 0.03545 0.01069 0.14623
O27 0.01468 0.01744 0.02372
Rb1 0.00014 -0.00170 -0.00548
Rb2 0.00167 -0.00225 0.00977
Rb3 0.00246 -0.00423 -0.00147
Ag1 0.00617 -0.01793 0.01109
Ag2 -0.00255 0.00706 -0.00590
Sb1 -0.08938 0.07412 0.04872
Sb2 -0.00739 0.00269 0.01068
Sb3 -0.00598 -0.01090 0.01036
Sb4 0.00825 0.01762 -0.01839
Sb5 0.00636 0.02032 -0.01132
Sb6 -0.00527 -0.01434 0.00325
Sb7 -0.00516 0.01055 0.01766
Sb8 -0.07903 0.07957 0.07003
Sb9 0.00918 -0.24936 -0.52681
Tl1 0.00055 0.00133 0.00585
Tl2 0.00368 -0.00072 0.00996

Sb9 moved by -0.00121 -0.00430 -0.01432; energy -122169.771456
Li1 -0.01695 -0.02192 -0.00486
Li2 -0.01861 -0.02442 -0.00278
O1 -0.02208 -0.02616 -0.14023
O2 0.00797 -0.01932 -0.04634
O3 -0.01590 -0.01028 0.00507
O4 -0.00861 0.00893 0.01171
O5 -0.00393 0.00243 0.00112
O6 -0.00308 -0.00148 0.00599
O7 -0.00237 0.00008 0.00637
O8 -0.00096 0.00041 0.00672
O9 -0.01887 -0.00865 0.00634
O10 0.00229 0.00196 -0.00466
O11 -0.00303 -0.00384 -0.00240
O12 -0.01630 -0.01402 -0.02851
O13 0.00469 0.00443 -0.00659
O14 0.00292 0.00411 -0.00768
O15 0.00348 0.02226 -0.00475
O16 -0.00086 -0.00038 -0.00115
O17 -0.00015 -0.00053 -0.00490
O18 -0.00193 0.00042 0.00161
O19 -0.00081 -0.00010 0.00697
O20 0.00267 -0.00026 0.00796
O21 -0.00068 0.00008 0.00583
O22 -0.00206 0.00325 0.00508
O23 -0.00626 0.01177 0.01913
O24 0.00479 0.02676 -0.00225
O25 0.00797 -0.01934 -0.05186
O26 -0.03447 -0.00694 -0.12918
O27 -0.01515 -0.01770 -0.02611
Rb1 -0.00005 0.00280 0.00593
Rb2 -0.00141 0.00175 -0.00983
Rb3 -0.00309 0.00530 0.00042
Ag1 -0.00905 0.01788 -0.01240
Ag2 0.00264 -0.00570 0.00597
Sb1 0.08806 -0.07455 -0.04870
Sb2 0.01107 -0.00479 -0.01241
Sb3 0.00616 0.01319 -0.00866
Sb4 -0.00536 -0.02274 0.01805
Sb5 -0.01286 -0.01689 0.01682
Sb6 0.00510 0.01200 -0.00458
Sb7 0.00945 -0.00880 -0.01878
Sb8 0.08341 -0.07951 -0.07105
Sb9 -0.01462 0.24899 0.52655
Tl1 0.00078 -0.00102 -0.00184
Tl2 -0.00400 0.00056 -0.01116

Tl1 moved by 0.01500 0.00000 0.00001; energy -122169.774740
Li1 -0.00055 -0.00027 -0.00013
Li2 0.03240 -0.01322 0.02281
O1 0.00105 -0.00129 0.00262
O2 -0.00029 -0.00091 -0.00177
O3 0.00307 0.00132 -0.00139
O4 0.00288 0.00058 0.00351
O5 0.00297 -0.00072 -0.00230
O6 0.01688 0.00520 0.01154
O7 0.01309 -0.00761 0.00551
O8 0.00124 0.00379 -0.00140
O9 0.01945 -0.00337 -0.00124
O10 0.00158 0.00230 0.00169
O11 -0.00530 0.00558 -0.00067
O12 -0.00079 0.00202 0.00148
O13 -0.00089 -0.00009 -0.00133
O14 -0.00301 0.00384 -0.00201
O15 0.00081 -0.00097 -0.00043
O16 0.00109 0.00028 0.00009
O17 0.00103 -0.00088 -0.00152
O18 -0.00040 -0.00031 0.00083
O19 0.00261 -0.00346 -0.00261
O20 0.00006 -0.00238 -0.00268
O21 -0.00483 -0.00340 -0.00053
O22 0.02269 0.01086 -0.00048
O23 -0.00931 -0.00011 -0.00360
O24 -0.00748 0.00059 0.00042
O25 -0.00470 0.00119 0.00460
O26 -0.00948 0.00183 0.00108
O27 -0.00308 0.00020 -0.00363
Rb1 -0.00291 0.00018 -0.00206
Rb2 0.00369 0.00092 -0.00094
Rb3 -0.00187 0.00348 -0.00105
Ag1 -0.00088 -0.00019 0.00047
Ag2 -0.00031 0.00109 -0.00075
Sb1 -0.00387 0.00010 -0.00023
Sb2 -0.01200 -0.01248 0.00486
Sb3 -0.00712 -0.02397 0.01269
Sb4 0.00672 -0.00644 -0.00411
Sb5 -0.00226 0.00064 0.00580
Sb6 -0.00220 0.00114 0.00343
Sb7 0.01860 0.02193 0.02438
Sb8 0.05413 0.00415 -0.01453
Sb9 0.00475 -0.00062 -0.00054
Tl1 -0.13597 0.01699 -0.05127
Tl2 0.00869 -0.00753 -0.00463

Tl1 moved by -0.01500 0.00000 -0.00001; energy -122169.774739
Li1 -0.00144 0.00004 -0.00045
Li2 -0.03193 0.01189 -0.02279
O1 0.00300 -0.00154 0.00060
O2 0.00011 0.00076 0.00073
O3 -0.00037 0.00081 0.00030
O4 -0.00448 -0.00018 -0.00336
O5 -0.00211 -0.00040 0.00150
O6 -0.01830 -0.00522 -0.01362
O7 -0.01360 0.00761 -0.00501
O8 -0.00161 -0.00306 0.00357
O9 -0.01924 0.00175 0.00056
O10 0.00066 -0.00196 -0.00142
O11 0.00229 -0.00495 -0.00152
O12 0.00204 -0.00030 -0.00104
O13 0.00311 -0.00141 -0.00131
O14 0.00332 -0.00319 0.00116
O15 0.00183 -0.00068 -0.00041
O16 -0.00033 0.00059 0.00109
O17 -0.00130 -0.00007 0.00167
O18 -0.00136 0.00140 0.00020
O19 -0.00310 0.00407 0.00344
O20 0.00072 0.00185 0.00260
O21 0.00332 0.00233 0.00287
O22 -0.02176 -0.01112 0.00119
O23 0.00804 0.00192 0.00482
O24 0.00571 0.00125 -0.00156
O25 0.00543 -0.00236 -0.00552
O26 0.00784 -0.00038 -0.00030
O27 0.00336 0.00056 0.00137
Rb1 0.00296 0.00093 0.00252
Rb2 -0.00345 -0.00146 0.00088
Rb3 0.00125 -0.00240 0.00005
Ag1 -0.00198 -0.00001 -0.00171
Ag2 0.00034 0.00033 0.00075
Sb1 0.00108 0.00062 0.00107
Sb2 0.01561 0.01048 -0.00688
Sb3 0.00711 0.02619 -0.01083
Sb4 -0.00394 0.00113 0.00404
Sb5 -0.00400 0.00305 -0.00055
Sb6 0.00208 -0.00361 -0.00482
Sb7 -0.01426 -0.01999 -0.02505
Sb8 -0.04752 -0.00536 0.01187
Sb9 -0.00975 0.00009 0.00070
Tl1 0.13359 -0.01751 0.05509
Tl2 -0.00900 0.00752 0.00350

Tl1 moved by 0.00414 0.01442 0.00000; energy -122169.775256
Li1 -0.00092 -0.00016 -0.00023
Li2 -0.00223 -0.00551 0.00023
O1 0.00151 -0.00078 0.00214
O2 -0.00032 -0.00037 -0.00120
O3 0.00245 0.00253 -0.00149
O4 -0.00085 0.00408 0.00458
O5 0.00151 -0.00023 -0.00070
O6 0.00923 0.01545 -0.00089
O7 0.00670 0.01601 -0.00385
O8 0.00428 0.00084 0.00605
O9 0.00302 0.01674 -0.00384
O10 0.00384 -0.00465 -0.00289
O11 -0.00029 -0.00175 -0.00173
O12 0.00122 0.00081 -0.00031
O13 0.00172 -0.00134 -0.00075
O14 0.00066 0.00053 -0.00014
O15 0.00068 -0.00193 0.00058
O16 0.00123 -0.00035 0.00052
O17 -0.00041 -0.00009 0.00204
O18 -0.00297 -0.00460 0.00496
O19 0.00011 -0.00435 -0.00583
O20 -0.00034 -0.00100 -0.00153
O21 -0.00352 -0.00965 0.00135
O22 0.00720 0.01535 -0.00415
O23 -0.00567 0.00518 -0.00233
O24 -0.00514 -0.00130 0.00089
O25 -0.00164 0.00282 0.00061
O26 0.00069 0.00255 -0.00099
O27 0.00049 0.00120 -0.00103
Rb1 -0.00133 0.00078 0.00547
Rb2 0.00262 0.00057 -0.00135
Rb3 0.00120 0.00967 -0.00041
Ag1 -0.00130 0.00060 -0.00110
Ag2 -0.00002 0.00103 -0.00118
Sb1 -0.00202 -0.00102 -0.00167
Sb2 -0.00839 -0.01279 -0.02941
Sb3 -0.02512 0.02557 0.00138
Sb4 -0.00181 0.00308 0.00018
Sb5 -0.00370 0.00213 -0.00016
Sb6 0.00141 0.00216 0.00272
Sb7 0.02084 0.01199 0.02898
Sb8 0.02241 -0.02634 -0.00678
Sb9 -0.00133 -0.00216 0.00180
Tl1 -0.02111 -0.06279 0.00853
Tl2 -0.00460 0.00149 0.00289

Tl1 moved by -0.00414 -0.01442 0.00000; energy -122169.775245
Li1 -0.00105 -0.00007 -0.00034
Li2 0.00373 0.00363 0.00081
O1 0.00255 -0.00207 0.00108
O2 0.00019 0.00018 0.00016
O3 0.00027 -0.00037 0.00039
O4 -0.00070 -0.00375 -0.00443
O5 -0.00063 -0.00091 -0.00011
O6 -0.01093 -0.01559 -0.00190
O7 -0.00722 -0.01752 0.00511
O8 -0.00479 -0.00012 -0.00390
O9 -0.00463 -0.01748 0.00333
O10 -0.00174 0.00503 0.00322
O11 -0.00273 0.00235 -0.00047
O12 0.00000 0.00086 0.00073
O13 0.00049 -0.00015 -0.00190
O14 -0.00034 0.00022 -0.00077
O15 0.00197 0.00027 -0.00143
O16 -0.00043 0.00121 0.00064
O17 0.00017 -0.00087 -0.00189
O18 0.00120 0.00573 -0.00403
O19 -0.00060 0.00496 0.00654
O20 0.00109 0.00051 0.00145
O21 0.00193 0.00867 0.00095
O22 -0.00659 -0.01583 0.00480
O23 0.00438 -0.00325 0.00358
O24 0.00330 0.00324 -0.00205
O25 0.00234 -0.00396 -0.00160
O26 -0.00243 -0.00112 0.00167
O27 -0.00020 -0.00041 -0.00132
Rb1 0.00143 0.00035 -0.00507
Rb2 -0.00241 -0.00105 0.00126
Rb3 -0.00187 -0.00851 -0.00066
Ag1 -0.00154 -0.00079 -0.00011
Ag2 0.00008 0.00038 0.00121
Sb1 -0.00080 0.00174 0.00252
Sb2 0.01221 0.01107 0.02788
Sb3 0.02584 -0.02331 0.00031
Sb4 0.00467 -0.00843 -0.00025
Sb5 -0.00262 0.00153 0.00547
Sb6 -0.00159 -0.00467 -0.00400
Sb7 -0.01632 -0.01041 -0.02962
Sb8 -0.01653 0.02466 0.00428
Sb9 -0.00368 0.00173 -0.00147
Tl1 0.02025 0.06402 -0.00593
Tl2 0.00428 -0.00168 -0.00411

Tl1 moved by 0.00121 0.00430 0.01432; energy -122169.775158
Li1 -0.00072 -0.00002 0.00087
Li2 0.02147 -0.00879 0.01189
O1 0.00259 -0.00272 0.00056
O2 0.00028 -0.00146 -0.00309
O3 0.00235 -0.00050 -0.00329
O4 0.00467 -0.00063 -0.00453
O5 0.00170 -0.00006 -0.00650
O6 0.01505 0.00162 0.02790
O7 0.00113 -0.00308 0.01040
O8 -0.00356 0.00637 0.00353
O9 -0.00108 0.00124 0.00707
O10 0.00127 -0.00098 0.00135
O11 -0.00121 -0.00047 0.00039
O12 0.00077 0.00033 -0.00033
O13 0.00037 -0.00052 -0.00284
O14 -0.00123 0.00181 -0.00275
O15 0.00287 0.00089 -0.00281
O16 0.00174 0.00034 -0.00071
O17 0.00047 -0.00062 -0.00347
O18 -0.00089 0.00158 -0.00105
O19 0.00054 -0.00494 -0.00188
O20 -0.00171 -0.00394 -0.00473
O21 -0.00399 -0.00061 0.00142
O22 0.00643 0.00461 0.00871
O23 -0.00592 0.00210 0.00540
O24 -0.00339 0.00114 0.00033
O25 0.00107 0.00010 -0.00125
O26 -0.00213 0.00057 -0.00033
O27 -0.00027 0.00063 -0.00332
Rb1 -0.00220 0.00641 0.01124
Rb2 -0.00043 -0.00056 -0.00134
Rb3 -0.00080 0.00157 -0.00209
Ag1 -0.00022 -0.00044 0.00014
Ag2 0.00051 -0.00059 0.00121
Sb1 -0.00630 0.00369 0.00940
Sb2 -0.00152 -0.03388 0.02534
Sb3 0.00477 0.00199 -0.01059
Sb4 0.00305 -0.00303 -0.00014
Sb5 -0.00340 -0.00022 0.00779
Sb6 -0.00319 0.00264 0.00711
Sb7 0.03233 0.02752 0.00195
Sb8 0.00427 -0.00925 -0.01078
Sb9 -0.00252 0.00153 0.00381
Tl1 -0.05674 0.00295 -0.08142
Tl2 -0.00633 0.00570 0.00136

Tl1 moved by -0.00121 -0.00430 -0.01432; energy -122169.775112
Li1 -0.00125 -0.00021 -0.00144
Li2 -0.02058 0.00720 -0.01103
O1 0.00148 -0.00013 0.00267
O2 -0.00039 0.00129 0.00203
O3 0.00039 0.00261 0.00219
O4 -0.00615 0.00102 0.00472
O5 -0.00082 -0.00104 0.00565
O6 -0.01521 -0.00169 -0.02813
O7 -0.00170 0.00316 -0.01003
O8 0.00310 -0.00555 -0.00129
O9 -0.00063 -0.00184 -0.00760
O10 0.00091 0.00133 -0.00111
O11 -0.00180 0.00107 -0.00260
O12 0.00046 0.00136 0.00073
O13 0.00186 -0.00097 0.00017
O14 0.00160 -0.00116 0.00186
O15 -0.00020 -0.00254 0.00196
O16 -0.00091 0.00053 0.00192
O17 -0.00070 -0.00036 0.00368
O18 -0.00090 -0.00047 0.00206
O19 -0.00104 0.00548 0.00272
O20 0.00243 0.00339 0.00465
O21 0.00241 -0.00041 0.00092
O22 -0.00708 -0.00603 -0.00806
O23 0.00462 -0.00024 -0.00405
O24 0.00162 0.00078 -0.00151
O25 -0.00036 -0.00128 0.00022
O26 0.00050 0.00088 0.00102
O27 0.00059 0.00015 0.00100
Rb1 0.00240 -0.00553 -0.01111
Rb2 0.00068 0.00006 0.00121
Rb3 0.00016 -0.00050 0.00110
Ag1 -0.00261 0.00025 -0.00139
Ag2 -0.00044 0.00200 -0.00119
Sb1 0.00340 -0.00295 -0.00849
Sb2 0.00522 0.03123 -0.02679
Sb3 -0.00462 0.00057 0.01223
Sb4 -0.00030 -0.00231 0.00017
Sb5 -0.00296 0.00393 -0.00253
Sb6 0.00303 -0.00506 -0.00850
Sb7 -0.02749 -0.02544 -0.00308
Sb8 0.00128 0.00785 0.00838
Sb9 -0.00255 -0.00200 -0.00350
Tl1 0.05663 -0.00273 0.08266
Tl2 0.00588 -0.00571 -0.00255

Tl2 moved by 0.01500 0.00000 0.00001; energy -122169.775453
Li1 -0.00132 0.00000 -0.00060
Li2 -0.00254 0.00009 0.00092
O1 0.00471 -0.00181 -0.00062
O2 0.00133 -0.00061 -0.00214
O3 -0.00111 0.00176 -0.00614
O4 -0.00267 0.00407 -0.00143
O5 -0.00178 0.00103 -0.00193
O6 -0.00750 0.00118 -0.00013
O7 -0.00396 0.00444 0.00118
O8 -0.00185 0.00358 0.00332
O9 -0.00563 -0.00064 -0.00167
O10 0.00003 0.00218 -0.00207
O11 0.00214 0.00229 -0.00265
O12 0.00118 0.00143 -0.00116
O13 0.00262 -0.00093 -0.00383
O14 0.00292 -0.00030 -0.00163
O15 0.00264 -0.00084 -0.00176
O16 0.00178 -0.00266 -0.00370
O17 -0.00118 -0.00104 -0.00116
O18 -0.00429 0.00082 0.00010
O19 -0.00921 0.00265 -0.00057
O20 -0.00706 0.00212 0.00125
O21 0.00213 0.00096 0.00491
O22 -0.00847 0.00046 -0.00122
O23 -0.00312 0.00100 -0.00237
O24 0.00026 0.00215 -0.00686
O25 -0.00013 -0.00177 -0.00225
O26 0.00098 -0.00174 -0.00258
O27 0.00178 0.00043 -0.00283
Rb1 0.00103 0.00015 0.00080
Rb2 -0.00192 0.00370 -0.00125
Rb3 0.00132 0.00178 -0.00248
Ag1 0.00016 -0.00635 -0.01309
Ag2 0.00110 0.00007 0.00061
Sb1 -0.00622 -0.00477 0.01109
Sb2 0.01012 -0.00806 -0.00317
Sb3 0.00344 -0.01703 0.00593
Sb4 -0.00296 -0.00866 0.00945
Sb5 -0.00590 0.00317 0.00807
Sb6 0.01314 0.00561 0.01023
Sb7 0.04569 -0.00193 -0.00954
Sb8 0.01330 0.00915 0.01425
Sb9 -0.00519 0.00121 0.00394
Tl1 0.00953 -0.00710 -0.00309
Tl2 -0.03933 0.00875 0.00788

Tl2 moved by -0.01500 0.00000 -0.00001; energy -122169.775451
Li1 -0.00064 -0.00023 0.00004
Li2 0.00375 -0.00183 -0.00004
O1 -0.00064 -0.00104 0.00392
O2 -0.00144 0.00042 0.00109
O3 0.00391 0.00044 0.00499
O4 0.00125 -0.00377 0.00161
O5 0.00270 -0.00215 0.00110
O6 0.00579 -0.00119 -0.00269
O7 0.00344 -0.00448 -0.00072
O8 0.00136 -0.00281 -0.00115
O9 0.00396 0.00004 0.00114
O10 0.00210 -0.00182 0.00240
O11 -0.00530 -0.00162 0.00043
O12 0.00004 0.00025 0.00159
O13 -0.00041 -0.00056 0.00117
O14 -0.00257 0.00096 0.00074
O15 0.00002 -0.00084 0.00092
O16 -0.00092 0.00350 0.00487
O17 0.00097 0.00005 0.00132
O18 0.00250 0.00022 0.00086
O19 0.00890 -0.00199 0.00134
O20 0.00779 -0.00267 -0.00143
O21 -0.00438 -0.00179 -0.00269
O22 0.00792 -0.00176 0.00202
O23 0.00136 0.00066 0.00363
O24 -0.00219 -0.00027 0.00569
O25 0.00083 0.00061 0.00128
O26 -0.00268 0.00321 0.00333
O27 -0.00148 0.00035 0.00051
Rb1 -0.00095 0.00093 -0.00036
Rb2 0.00217 -0.00421 0.00114
Rb3 -0.00197 -0.00066 0.00142
Ag1 -0.00296 0.00633 0.01219
Ag2 -0.00104 0.00135 -0.00058
Sb1 0.00323 0.00550 -0.01030
Sb2 -0.00655 0.00595 0.00148
Sb3 -0.00306 0.01965 -0.00441
Sb4 0.00583 0.00335 -0.00943
Sb5 -0.00044 0.00052 -0.00277
Sb6 -0.01331 -0.00791 -0.01128
Sb7 -0.04174 0.00349 0.00846
Sb8 -0.00753 -0.01063 -0.01702
Sb9 0.00016 -0.00170 -0.00371
Tl1 -0.00817 0.00722 0.00690
Tl2 0.04033 -0.00907 -0.00902

Tl2 moved by 0.00414 0.01442 0.00000; energy -122169.775483
Li1 -0.00063 0.00011 -0.00149
Li2 0.00008 -0.00133 0.00290
O1 0.00149 0.00041 0.00457
O2 0.00025 -0.00043 -0.00018
O3 0.00332 0.00541 -0.00140
O4 0.00229 0.00280 0.00046
O5 0.00292 -0.00174 0.00193
O6 -0.00103 0.00062 -0.00129
O7 0.00110 -0.00214 -0.00079
O8 0.00202 -0.00250 0.00004
O9 -0.00173 -0.00564 -0.00029
O10 0.00404 0.00035 0.00216
O11 0.00342 0.00206 0.00106
O12 -0.00031 -0.00149 0.00271
O13 0.00125 -0.00092 -0.00174
O14 0.00029 0.00213 0.00150
O15 -0.00042 -0.00394 0.00159
O16 0.00031 -0.00052 -0.00264
O17 -0.00107 -0.00014 -0.00050
O18 -0.00119 -0.00246 0.00064
O19 -0.00239 0.00383 -0.00127
O20 -0.00169 0.00254 -0.00060
O21 0.00036 0.00640 -0.00133
O22 -0.00288 0.00272 -0.00098
O23 -0.00210 0.00689 -0.00262
O24 0.00196 0.00793 -0.00285
O25 -0.00010 -0.00051 -0.00136
O26 -0.00110 -0.00130 -0.00281
O27 0.00099 0.00189 -0.00234
Rb1 -0.00012 0.00068 0.00012
Rb2 0.00293 0.01022 0.00049
Rb3 0.00170 0.00146 -0.00251
Ag1 -0.00646 0.00092 0.00594
Ag2 -0.00005 0.00106 0.00024
Sb1 -0.00415 -0.00144 -0.01198
Sb2 -0.00704 0.00810 -0.00040
Sb3 -0.01391 0.01384 0.00059
Sb4 -0.00291 -0.00981 -0.01134
Sb5 -0.00287 0.00388 0.00486
Sb6 0.00614 -0.00179 0.00747
Sb7 0.01632 -0.01726 -0.00454
Sb8 0.00912 0.00294 0.01338
Sb9 -0.00166 0.00062 0.00027
Tl1 -0.00410 0.00185 0.00585
Tl2 -0.00242 -0.03630 -0.00154

Tl2 moved by -0.00414 -0.01442 0.00000; energy -122169.775484
Li1 -0.00135 -0.00033 0.00093
Li2 0.00113 -0.00041 -0.00206
O1 0.00257 -0.00327 -0.00135
O2 -0.00039 0.00024 -0.00087
O3 -0.00057 -0.00329 0.00034
O4 -0.00377 -0.00273 -0.00018
O5 -0.00206 0.00062 -0.00279
O6 -0.00071 -0.00077 -0.00152
O7 -0.00166 0.00216 0.00127
O8 -0.00242 0.00327 0.00213
O9 0.00008 0.00498 -0.00024
O10 -0.00182 0.00002 -0.00187
O11 -0.00643 -0.00114 -0.00342
O12 0.00154 0.00317 -0.00226
O13 0.00098 -0.00056 -0.00093
O14 0.00006 -0.00143 -0.00238
O15 0.00308 0.00229 -0.00246
O16 0.00050 0.00142 0.00381
O17 0.00082 -0.00081 0.00067
O18 -0.00058 0.00359 0.00035
O19 0.00200 -0.00317 0.00211
O20 0.00244 -0.00310 0.00051
O21 -0.00197 -0.00736 0.00364
O22 0.00231 -0.00411 0.00170
O23 0.00047 -0.00533 0.00389
O24 -0.00381 -0.00603 0.00163
O25 0.00082 -0.00068 0.00037
O26 -0.00059 0.00275 0.00359
O27 -0.00069 -0.00111 0.00001
Rb1 0.00019 0.00041 0.00031
Rb2 -0.00267 -0.01073 -0.00059
Rb3 -0.00230 -0.00037 0.00148
Ag1 0.00353 -0.00117 -0.00713
Ag2 0.00011 0.00034 -0.00021
Sb1 0.00134 0.00231 0.01293
Sb2 0.01078 -0.01024 -0.00137
Sb3 0.01391 -0.01148 0.00114
Sb4 0.00565 0.00433 0.01125
Sb5 -0.00348 -0.00022 0.00049
Sb6 -0.00627 -0.00077 -0.00882
Sb7 -0.01202 0.01918 0.00345
Sb8 -0.00337 -0.00423 -0.01605
Sb9 -0.00336 -0.00107 -0.00002
Tl1 0.00547 -0.00152 -0.00191
Tl2 0.00247 0.03635 0.00042

Tl2 moved by 0.00121 0.00430 0.01432; energy -122169.775472
Li1 -0.00171 -0.00091 0.00060
Li2 -0.00134 0.00229 0.00654
O1 0.00278 -0.00219 -0.00168
O2 0.00035 -0.00009 -0.00401
O3 -0.00131 0.00157 -0.00381
O4 -0.00359 0.00420 0.00030
O5 -0.00114 0.00043 -0.00119
O6 -0.00326 -0.00030 0.00175
O7 -0.00081 0.00065 0.00310
O8 -0.00052 0.00076 0.00434
O9 -0.00262 -0.00023 -0.00051
O10 -0.00099 0.00232 -0.00077
O11 -0.00183 0.00090 0.00192
O12 0.00140 0.00264 -0.00281
O13 0.00136 -0.00114 -0.00595
O14 0.00198 -0.00002 -0.00597
O15 0.00230 0.00029 -0.00253
O16 0.00094 -0.00102 -0.00160
O17 -0.00055 -0.00148 -0.00241
O18 -0.00157 0.00004 0.00113
O19 -0.00558 0.00106 0.00269
O20 -0.00131 0.00111 0.00193
O21 -0.00686 0.00184 0.00313
O22 -0.00323 0.00026 0.00168
O23 -0.00206 0.00242 0.00460
O24 -0.00288 0.00119 -0.00422
O25 -0.00054 -0.00200 -0.00488
O26 -0.00082 -0.00195 -0.00324
O27 0.00061 -0.00063 -0.00467
Rb1 0.00074 0.00022 0.00160
Rb2 -0.00041 0.00228 -0.00269
Rb3 -0.00117 -0.00006 -0.00041
Ag1 -0.01274 0.00933 0.00871
Ag2 0.00082 0.00045 0.00139
Sb1 -0.00017 -0.00948 0.01226
Sb2 0.00722 -0.00249 -0.00572
Sb3 0.00505 -0.00471 -0.00507
Sb4 0.00107 -0.01365 0.01595
Sb5 -0.00495 0.00475 0.01248
Sb6 0.00985 0.00379 0.00353
Sb7 0.01439 -0.00452 -0.01086
Sb8 0.01487 0.00995 0.00536
Sb9 -0.00473 0.00127 0.01061
Tl1 -0.00458 0.00517 0.00400
Tl2 0.00753 -0.01432 -0.03462

Tl2 moved by -0.00121 -0.00430 -0.01432; energy -122169.775491
Li1 -0.00028 0.00067 -0.00117
Li2 0.00259 -0.00414 -0.00583
O1 0.00128 -0.00068 0.00494
O2 -0.00050 -0.00007 0.00292
O3 0.00400 0.00059 0.00273
O4 0.00204 -0.00377 -0.00010
O5 0.00202 -0.00154 0.00039
O6 0.00151 0.00017 -0.00457
O7 0.00027 -0.00065 -0.00262
O8 0.00007 0.00001 -0.00212
O9 0.00101 -0.00043 -0.00004
O10 0.00320 -0.00201 0.00100
O11 -0.00121 -0.00024 -0.00417
O12 -0.00016 -0.00094 0.00321
O13 0.00087 -0.00036 0.00331
O14 -0.00167 0.00068 0.00512
O15 0.00034 -0.00197 0.00170
O16 -0.00012 0.00189 0.00281
O17 0.00028 0.00051 0.00258
O18 -0.00020 0.00106 -0.00012
O19 0.00503 -0.00045 -0.00180
O20 0.00204 -0.00164 -0.00197
O21 0.00536 -0.00288 -0.00083
O22 0.00267 -0.00161 -0.00102
O23 0.00074 -0.00057 -0.00336
O24 0.00096 0.00071 0.00280
O25 0.00127 0.00084 0.00388
O26 -0.00086 0.00344 0.00396
O27 -0.00032 0.00142 0.00233
Rb1 -0.00067 0.00087 -0.00115
Rb2 0.00067 -0.00276 0.00257
Rb3 0.00054 0.00116 -0.00057
Ag1 0.00928 -0.00902 -0.00943
Ag2 -0.00078 0.00097 -0.00136
Sb1 -0.00261 0.00999 -0.01134
Sb2 -0.00355 0.00044 0.00388
Sb3 -0.00482 0.00705 0.00684
Sb4 0.00169 0.00854 -0.01609
Sb5 -0.00135 -0.00105 -0.00717
Sb6 -0.00980 -0.00620 -0.00495
Sb7 -0.00998 0.00627 0.00971
Sb8 -0.00933 -0.01149 -0.00776
Sb9 -0.00030 -0.00175 -0.01025
Tl1 0.00605 -0.00503 -0.00015
Tl2 -0.00732 0.01396 0.03322
```

The force constants are Φ(iα, jβ) = −ΔF(jβ)/Δu(iα), with the forces at rest taken off. In the first cell the force on Li1 changes by -0.06531 eV/Å along its shift, so its spring that way is 0.06531/0.015 = 4.354 eV/Å² from this one sense. The two senses are averaged, and symmetry supplies the other atoms.

An exact Φ is symmetric, and each row sums to zero over the atoms, since moving the whole crystal costs nothing. The raw one is asymmetric by 0.0011 eV/Å² in root mean square and 0.022 at most, and its sums miss zero by up to 0.00014. Both faults were taken out. That repair, weighted by the masses and applied to a mode's eigenvector, measures the mode's noise, which is taken as no less than the root-mean-square asymmetry divided by the mode's mean mass, weighted by the squared displacements. For the lowest mode its size is 4.42e-05 eV/Å²/amu, which is worth 521.47 × √4.42e-05 = 3.5 cm⁻¹. A mode whose frequency is under its own noise can't be told from zero.

Each site's own block of Φ gives the springs that hold it when all other atoms stand still, and the frequencies at which it would rattle alone:

| Site | Atoms | Principal springs (eV/Å²) | Lone frequencies (cm⁻¹) |
| --- | --- | --- | --- |
| Li1 | 1 | 2.50 3.82 5.24 | 313 387 453 |
| Li2 | 1 | 3.02 7.87 7.97 | 344 555 559 |
| O1 | 1 | 7.50 11.67 16.63 | 357 445 532 |
| O2 | 1 | 6.37 18.03 19.62 | 329 554 577 |
| O3 | 1 | 2.86 4.16 38.85 | 220 266 813 |
| O4 | 1 | 6.88 16.87 19.35 | 342 536 573 |
| O5 | 1 | 5.77 14.77 17.02 | 313 501 538 |
| O6 | 1 | 5.22 7.38 29.75 | 298 354 711 |
| O7 | 1 | 7.90 14.94 18.04 | 366 504 554 |
| O8 | 1 | 6.33 13.82 16.59 | 328 485 531 |
| O9 | 1 | 5.45 7.35 25.11 | 304 354 653 |
| O10 | 1 | 6.53 15.84 19.42 | 333 519 575 |
| O11 | 1 | 6.03 15.57 17.83 | 320 514 550 |
| O12 | 1 | 6.39 8.38 27.36 | 329 377 682 |
| O13 | 1 | 6.96 12.36 15.56 | 344 458 514 |
| O14 | 1 | 7.24 17.85 18.22 | 351 551 557 |
| O15 | 1 | 5.37 7.88 31.34 | 302 366 730 |
| O16 | 1 | 6.10 14.53 18.92 | 322 497 567 |
| O17 | 1 | 6.97 16.25 17.71 | 344 526 549 |
| O18 | 1 | 3.48 5.73 33.07 | 243 312 750 |
| O19 | 1 | 5.62 16.32 19.10 | 309 527 570 |
| O20 | 1 | 6.55 13.50 17.26 | 334 479 542 |
| O21 | 1 | 5.29 6.62 28.21 | 300 336 692 |
| O22 | 1 | 7.77 14.30 19.85 | 363 493 581 |
| O23 | 1 | 6.57 14.98 18.01 | 334 505 553 |
| O24 | 1 | 5.35 10.75 28.83 | 302 427 700 |
| O25 | 1 | 6.56 13.86 16.73 | 334 485 533 |
| O26 | 1 | 6.42 17.03 17.64 | 330 538 548 |
| O27 | 1 | 4.63 9.19 32.97 | 281 395 749 |
| Rb1 | 1 | 1.97 3.29 5.40 | 79 102 131 |
| Rb2 | 1 | 1.96 3.98 4.48 | 79 113 119 |
| Rb3 | 1 | 1.91 3.10 4.29 | 78 99 117 |
| Ag1 | 1 | 1.83 2.96 3.67 | 68 86 96 |
| Ag2 | 1 | 2.08 2.75 4.72 | 72 83 109 |
| Sb1 | 1 | 23.90 37.82 43.57 | 231 291 312 |
| Sb2 | 1 | 25.36 35.63 41.22 | 238 282 303 |
| Sb3 | 1 | 26.43 29.99 43.37 | 243 259 311 |
| Sb4 | 1 | 25.88 32.77 43.83 | 240 271 313 |
| Sb5 | 1 | 25.37 37.36 42.95 | 238 289 310 |
| Sb6 | 1 | 25.87 35.62 42.19 | 240 282 307 |
| Sb7 | 1 | 26.64 32.39 42.83 | 244 269 309 |
| Sb8 | 1 | 26.87 31.96 44.35 | 245 267 315 |
| Sb9 | 1 | 26.71 34.99 42.48 | 244 280 308 |
| Tl1 | 1 | 3.20 4.63 11.76 | 65 79 125 |
| Tl2 | 1 | 1.86 2.30 3.54 | 50 55 69 |

#### The modes

Dividing Φ by the square roots of the two masses gives the dynamical matrix, whose eigenvalues are the squared frequencies. Three are the crystal's rigid translations, which leaves 132 optical modes. The matrix was first split by the point group's representations, so that each mode has a label however close two frequencies lie. By symmetry the optical modes are 132A, allowed in both Raman and infrared spectra.

For the highest mode the eigenvalue is 2.6648 eV/Å²/amu, and 521.47 × √2.6648 = 851.3 cm⁻¹. These are transverse frequencies, without the field of a long polar wave. The number of atoms that take part is the inverse of the sum of the squares of their shares of the kinetic energy.

| Mode | cm⁻¹ | THz | Symmetry | Allowed in | Atoms taking part | Kinetic energy and motion |
| --- | --- | --- | --- | --- | --- | --- |
| 1 | 36.3 | 1.09 | A | Raman and infrared | 4.1 | Tl 69% |
| 2 | 37.4 | 1.12 | A | Raman and infrared | 3.1 | Tl 50%, Ag 37% |
| 3 | 46.2 | 1.38 | A | Raman and infrared | 3.3 | Tl 63%, Ag 16% |
| 4 | 50.9 | 1.52 | A | Raman and infrared | 2.6 | Tl 74%, Ag 16% |
| 5 | 54.8 | 1.64 | A | Raman and infrared | 7.8 | Rb 42%, Ag 27%, Sb 17% |
| 6 | 55.5 | 1.67 | A | Raman and infrared | 4.1 | Tl 48% |
| 7 | 64.0 | 1.92 | A | Raman and infrared | 3.1 | Ag 58%, Rb 21% |
| 8 | 64.5 | 1.93 | A | Raman and infrared | 6.2 | Tl 38%, Rb 30%, Ag 19% |
| 9 | 71.8 | 2.15 | A | Raman and infrared | 6.0 | Ag 39%, Rb 26% |
| 10 | 73.2 | 2.19 | A | Raman and infrared | 6.3 | Tl 43%, Rb 23%, Ag 18% |
| 11 | 77.1 | 2.31 | A | Raman and infrared | 9.6 | Rb 35%, Ag 25%, Sb 16% |
| 12 | 81.5 | 2.44 | A | Raman and infrared | 10.1 | Rb 35%, Sb 23%, Ag 21% |
| 13 | 82.5 | 2.47 | A | Raman and infrared | 3.2 | Ag 69%, Rb 20% |
| 14 | 88.7 | 2.66 | A | Raman and infrared | 5.2 | Rb 64%, Sb 16% |
| 15 | 92.3 | 2.77 | A | Raman and infrared | 5.6 | Rb 71% |
| 16 | 93.3 | 2.80 | A | Raman and infrared | 5.3 | Rb 42%, Ag 35% |
| 17 | 100.7 | 3.02 | A | Raman and infrared | 6.1 | Ag 53% |
| 18 | 100.9 | 3.02 | A | Raman and infrared | 3.3 | Rb 70% |
| 19 | 102.2 | 3.06 | A | Raman and infrared | 5.5 | Rb 52%, Sb 27% |
| 20 | 105.8 | 3.17 | A | Raman and infrared | 6.1 | Ag 38%, Rb 28%, Tl 17% |
| 21 | 106.7 | 3.20 | A | Raman and infrared | 13.8 | Sb 41%, Rb 24%, O 16% |
| 22 | 112.0 | 3.36 | A | Raman and infrared | 13.5 | Sb 40%, Tl 18%, O 17% |
| 23 | 114.8 | 3.44 | A | Raman and infrared | 6.2 | Rb 56%, Sb 22% |
| 24 | 123.4 | 3.70 | A | Raman and infrared | 10.8 | Sb 55%, Rb 28% |
| 25 | 130.5 | 3.91 | A | Raman and infrared | 7.9 | Sb 58%, O 19%, Rb 18% |
| 26 | 132.8 | 3.98 | A | Raman and infrared | 15.4 | Sb 45%, Rb 24%, O 22% |
| 27 | 136.6 | 4.10 | A | Raman and infrared | 10.7 | Sb 61%, Rb 16% |
| 28 | 138.0 | 4.14 | A | Raman and infrared | 13.4 | Sb 66%, O 20% |
| 29 | 142.2 | 4.26 | A | Raman and infrared | 9.2 | Sb 64%, O 21% |
| 30 | 143.5 | 4.30 | A | Raman and infrared | 12.7 | Sb 72%, O 16% |
| 31 | 145.9 | 4.37 | A | Raman and infrared | 7.6 | Sb 71%, O 20% |
| 32 | 150.6 | 4.52 | A | Raman and infrared | 10.0 | Sb 64%, O 20% |
| 33 | 151.9 | 4.55 | A | Raman and infrared | 13.4 | Sb 61%, O 26% |
| 34 | 161.7 | 4.85 | A | Raman and infrared | 17.5 | Sb 53%, O 36% |
| 35 | 175.3 | 5.25 | A | Raman and infrared | 9.0 | O 61%, Sb 35% |
| 36 | 184.3 | 5.53 | A | Raman and infrared | 15.6 | Sb 51%, O 45% |
| 37 | 188.6 | 5.65 | A | Raman and infrared | 10.3 | Sb 56%, O 40% |
| 38 | 191.1 | 5.73 | A | Raman and infrared | 9.7 | O 53%, Sb 44% |
| 39 | 197.8 | 5.93 | A | Raman and infrared | 12.3 | Sb 64%, O 33% |
| 40 | 200.0 | 6.00 | A | Raman and infrared | 18.1 | O 48%, Sb 47% |
| 41 | 210.5 | 6.31 | A | Raman and infrared | 15.2 | Sb 52%, O 43% |
| 42 | 214.8 | 6.44 | A | Raman and infrared | 17.2 | O 56%, Sb 40% |
| 43 | 216.7 | 6.50 | A | Raman and infrared | 21.0 | O 65%, Sb 31% |
| 44 | 220.8 | 6.62 | A | Raman and infrared | 9.6 | O 82%, Sb 16% |
| 45 | 233.9 | 7.01 | A | Raman and infrared | 21.4 | O 74%, Sb 23% |
| 46 | 235.5 | 7.06 | A | Raman and infrared | 18.6 | Sb 51%, O 44% |
| 47 | 244.2 | 7.32 | A | Raman and infrared | 11.1 | O 67%, Sb 32% |
| 48 | 247.5 | 7.42 | A | Raman and infrared | 16.0 | O 76%, Sb 17% |
| 49 | 250.6 | 7.51 | A | Raman and infrared | 14.9 | O 75%, Sb 20% |
| 50 | 259.7 | 7.79 | A | Raman and infrared | 13.5 | O 63%, Sb 32% |
| 51 | 264.4 | 7.93 | A | Raman and infrared | 15.9 | O 72%, Sb 21% |
| 52 | 275.2 | 8.25 | A | Raman and infrared | 17.5 | O 62%, Sb 35% |
| 53 | 281.0 | 8.42 | A | Raman and infrared | 9.2 | Sb 39%, Li 32%, O 28% |
| 54 | 284.3 | 8.52 | A | Raman and infrared | 15.3 | O 71%, Sb 27% |
| 55 | 286.8 | 8.60 | A | Raman and infrared | 17.9 | O 67%, Sb 24% |
| 56 | 294.7 | 8.84 | A | Raman and infrared | 22.6 | O 63%, Sb 23% |
| 57 | 297.3 | 8.91 | A | Raman and infrared | 18.1 | O 72%, Sb 26% |
| 58 | 299.2 | 8.97 | A | Raman and infrared | 15.8 | O 65%, Sb 32% |
| 59 | 305.5 | 9.16 | A | Raman and infrared | 11.8 | O 84% |
| 60 | 309.2 | 9.27 | A | Raman and infrared | 17.8 | O 72%, Sb 25% |
| 61 | 314.0 | 9.41 | A | Raman and infrared | 12.6 | O 79%, Sb 16% |
| 62 | 316.2 | 9.48 | A | Raman and infrared | 18.5 | O 87% |
| 63 | 319.8 | 9.59 | A | Raman and infrared | 17.4 | O 73%, Sb 17% |
| 64 | 324.6 | 9.73 | A | Raman and infrared | 13.5 | Sb 43%, O 40%, Li 17% |
| 65 | 326.7 | 9.80 | A | Raman and infrared | 16.4 | O 56%, Sb 38% |
| 66 | 335.5 | 10.06 | A | Raman and infrared | 18.8 | O 73%, Sb 17% |
| 67 | 341.4 | 10.23 | A | Raman and infrared | 18.7 | O 72%, Sb 24% |
| 68 | 344.9 | 10.34 | A | Raman and infrared | 22.2 | O 78%, Sb 19% |
| 69 | 345.8 | 10.37 | A | Raman and infrared | 17.9 | O 86% |
| 70 | 350.8 | 10.52 | A | Raman and infrared | 17.0 | O 55%, Sb 26%, Li 19% |
| 71 | 355.0 | 10.64 | A | Raman and infrared | 18.3 | O 64%, Sb 21% |
| 72 | 362.3 | 10.86 | A | Raman and infrared | 10.6 | O 61%, Li 25% |
| 73 | 366.0 | 10.97 | A | Raman and infrared | 16.6 | O 68%, Li 17% |
| 74 | 369.6 | 11.08 | A | Raman and infrared | 15.1 | O 81% |
| 75 | 374.6 | 11.23 | A | Raman and infrared | 12.5 | O 88% |
| 76 | 383.2 | 11.49 | A | Raman and infrared | 8.1 | O 58%, Li 33% |
| 77 | 400.9 | 12.02 | A | Raman and infrared | 17.0 | O 82% |
| 78 | 408.2 | 12.24 | A | Raman and infrared | 16.8 | O 90% |
| 79 | 410.9 | 12.32 | A | Raman and infrared | 17.2 | O 92% |
| 80 | 416.2 | 12.48 | A | Raman and infrared | 14.9 | O 81% |
| 81 | 422.3 | 12.66 | A | Raman and infrared | 9.5 | O 92%; stretches Sb–O |
| 82 | 427.0 | 12.80 | A | Raman and infrared | 18.9 | O 78% |
| 83 | 432.4 | 12.96 | A | Raman and infrared | 13.1 | O 90% |
| 84 | 438.9 | 13.16 | A | Raman and infrared | 19.7 | O 88% |
| 85 | 444.5 | 13.32 | A | Raman and infrared | 14.4 | O 93%; stretches Sb–O |
| 86 | 456.7 | 13.69 | A | Raman and infrared | 13.0 | O 83%; stretches Sb–O |
| 87 | 457.4 | 13.71 | A | Raman and infrared | 18.5 | O 81% |
| 88 | 461.2 | 13.83 | A | Raman and infrared | 12.6 | O 89%; stretches Sb–O |
| 89 | 462.9 | 13.88 | A | Raman and infrared | 18.8 | O 83%; stretches Sb–O |
| 90 | 472.0 | 14.15 | A | Raman and infrared | 16.1 | O 91%; stretches Sb–O |
| 91 | 477.1 | 14.30 | A | Raman and infrared | 14.1 | O 88%; stretches Sb–O |
| 92 | 481.3 | 14.43 | A | Raman and infrared | 14.3 | O 93%; stretches Sb–O |
| 93 | 486.9 | 14.60 | A | Raman and infrared | 6.0 | O 59%, Li 37%; stretches Li–O and Sb–O |
| 94 | 494.4 | 14.82 | A | Raman and infrared | 13.6 | O 92%; stretches Sb–O |
| 95 | 496.4 | 14.88 | A | Raman and infrared | 8.0 | O 93%; stretches Sb–O |
| 96 | 503.9 | 15.11 | A | Raman and infrared | 15.6 | O 92%; stretches Sb–O |
| 97 | 508.3 | 15.24 | A | Raman and infrared | 16.6 | O 92%; stretches Sb–O |
| 98 | 514.0 | 15.41 | A | Raman and infrared | 11.5 | O 86%; stretches Sb–O |
| 99 | 516.7 | 15.49 | A | Raman and infrared | 12.5 | O 92%; stretches Sb–O |
| 100 | 522.2 | 15.65 | A | Raman and infrared | 15.6 | O 90%; stretches Sb–O |
| 101 | 528.8 | 15.85 | A | Raman and infrared | 10.3 | O 92%; stretches Sb–O |
| 102 | 535.8 | 16.06 | A | Raman and infrared | 14.4 | O 87%; stretches Sb–O |
| 103 | 537.5 | 16.11 | A | Raman and infrared | 12.3 | O 87%; stretches Sb–O |
| 104 | 546.6 | 16.39 | A | Raman and infrared | 13.9 | O 89%; stretches Sb–O |
| 105 | 549.9 | 16.48 | A | Raman and infrared | 12.3 | O 83%; stretches Sb–O |
| 106 | 557.4 | 16.71 | A | Raman and infrared | 10.7 | O 90%; stretches Sb–O |
| 107 | 564.7 | 16.93 | A | Raman and infrared | 13.9 | O 92%; stretches Sb–O |
| 108 | 569.7 | 17.08 | A | Raman and infrared | 18.3 | O 94%; stretches Sb–O |
| 109 | 573.1 | 17.18 | A | Raman and infrared | 14.6 | O 86%; stretches Sb–O |
| 110 | 582.5 | 17.46 | A | Raman and infrared | 14.4 | O 94%; stretches Sb–O |
| 111 | 587.1 | 17.60 | A | Raman and infrared | 12.0 | O 83%; stretches Sb–O |
| 112 | 589.1 | 17.66 | A | Raman and infrared | 10.6 | O 75%, Li 22%; stretches Sb–O |
| 113 | 592.5 | 17.76 | A | Raman and infrared | 10.0 | O 83%; stretches Sb–O |
| 114 | 597.8 | 17.92 | A | Raman and infrared | 11.4 | O 94%; stretches Sb–O |
| 115 | 600.5 | 18.00 | A | Raman and infrared | 13.2 | O 82%; stretches Sb–O |
| 116 | 602.6 | 18.06 | A | Raman and infrared | 15.5 | O 87%; stretches Sb–O |
| 117 | 605.2 | 18.14 | A | Raman and infrared | 8.9 | O 86%; stretches Sb–O |
| 118 | 608.8 | 18.25 | A | Raman and infrared | 8.8 | O 91%; stretches Sb–O |
| 119 | 616.4 | 18.48 | A | Raman and infrared | 9.9 | O 90%; stretches Sb–O |
| 120 | 618.3 | 18.54 | A | Raman and infrared | 11.7 | O 85%; stretches Sb–O |
| 121 | 625.1 | 18.74 | A | Raman and infrared | 8.2 | O 81%; stretches Sb–O |
| 122 | 628.9 | 18.86 | A | Raman and infrared | 7.8 | O 66%, Li 31%; stretches Sb–O and Li–O |
| 123 | 637.8 | 19.12 | A | Raman and infrared | 11.7 | O 87%; stretches Sb–O |
| 124 | 694.3 | 20.81 | A | Raman and infrared | 2.7 | O 95%; stretches Sb–O |
| 125 | 716.7 | 21.49 | A | Raman and infrared | 2.5 | O 95%; stretches Sb–O |
| 126 | 726.7 | 21.79 | A | Raman and infrared | 3.1 | O 96%; stretches Sb–O |
| 127 | 748.1 | 22.43 | A | Raman and infrared | 4.6 | O 96%; stretches Sb–O |
| 128 | 756.8 | 22.69 | A | Raman and infrared | 5.9 | O 97%; stretches Sb–O |
| 129 | 764.0 | 22.90 | A | Raman and infrared | 2.2 | O 95%; stretches Sb–O |
| 130 | 788.3 | 23.63 | A | Raman and infrared | 2.1 | O 97%; stretches Sb–O |
| 131 | 794.9 | 23.83 | A | Raman and infrared | 2.8 | O 97%; stretches Sb–O |
| 132 | 851.3 | 25.52 | A | Raman and infrared | 1.5 | O 97%; stretches Sb–O |

The eigenvectors of the lowest and highest modes follow, weighted by mass and of unit length, with one partner of any degenerate set:

| Atom | 36 cm⁻¹ (A) | 37 cm⁻¹ (A) | 46 cm⁻¹ (A) | 795 cm⁻¹ (A) | 851 cm⁻¹ (A) |
| --- | --- | --- | --- | --- | --- |
| Li1 | -0.002 -0.003 0.027 | 0.006 -0.015 -0.014 | -0.038 0.005 -0.019 | -0.007 -0.052 0.001 | -0.018 -0.008 0.001 |
| Li2 | -0.014 0.007 0.014 | 0.003 -0.008 -0.013 | -0.009 -0.007 -0.012 | 0.025 0.048 -0.014 | 0.003 0.006 -0.002 |
| O1 | -0.042 0.007 0.028 | 0.008 -0.016 -0.029 | -0.031 -0.007 -0.017 | 0.001 -0.001 0.067 | 0.068 -0.035 -0.014 |
| O2 | -0.001 0.044 0.011 | 0.010 -0.017 -0.026 | -0.055 -0.018 -0.009 | -0.062 0.082 0.040 | 0.027 -0.004 -0.077 |
| O3 | -0.091 0.043 -0.066 | 0.009 -0.021 -0.037 | -0.032 -0.009 -0.009 | 0.047 0.075 -0.022 | -0.465 -0.749 0.221 |
| O4 | -0.055 0.009 0.021 | 0.011 -0.012 -0.026 | 0.000 0.003 -0.016 | -0.054 0.024 0.052 | 0.000 0.047 0.074 |
| O5 | -0.016 0.053 -0.006 | 0.005 -0.024 -0.023 | -0.035 -0.010 0.015 | -0.017 0.033 0.030 | -0.056 0.074 0.006 |
| O6 | -0.073 0.037 -0.030 | 0.009 -0.011 -0.019 | 0.018 -0.006 0.034 | 0.067 0.109 -0.036 | -0.041 -0.068 0.022 |
| O7 | -0.021 0.007 0.010 | 0.007 -0.009 -0.030 | -0.007 -0.006 0.015 | -0.007 -0.008 -0.029 | -0.001 0.008 0.014 |
| O8 | -0.031 0.034 0.023 | 0.006 -0.014 -0.030 | -0.001 -0.007 0.009 | 0.023 -0.004 -0.014 | -0.016 0.009 0.006 |
| O9 | 0.005 -0.002 0.021 | 0.003 -0.009 -0.028 | -0.021 0.002 0.014 | 0.036 0.057 -0.024 | 0.000 -0.003 0.000 |
| O10 | -0.012 0.016 0.029 | 0.010 -0.015 -0.035 | -0.027 -0.006 0.013 | -0.029 0.014 0.013 | -0.001 0.001 -0.001 |
| O11 | -0.013 0.007 0.037 | 0.008 -0.017 -0.024 | -0.011 0.001 -0.024 | 0.013 0.015 0.019 | 0.001 0.000 0.000 |
| O12 | 0.003 0.005 0.038 | 0.011 -0.019 -0.026 | -0.060 -0.003 -0.025 | 0.095 0.174 -0.054 | 0.020 0.027 -0.013 |
| O13 | -0.017 0.025 0.033 | 0.010 -0.016 -0.029 | -0.044 -0.012 -0.021 | -0.073 0.030 0.014 | -0.015 0.010 0.006 |
| O14 | -0.014 0.006 0.030 | 0.013 -0.019 -0.033 | -0.035 0.002 -0.031 | 0.016 0.070 0.083 | -0.004 0.016 0.016 |
| O15 | -0.005 0.016 0.049 | 0.011 -0.020 -0.030 | -0.053 -0.006 -0.041 | 0.151 0.286 -0.093 | 0.069 0.128 -0.040 |
| O16 | -0.026 0.047 0.018 | 0.020 -0.017 -0.033 | -0.018 -0.017 -0.030 | 0.032 -0.069 -0.109 | -0.057 0.073 0.013 |
| O17 | -0.030 -0.006 0.019 | 0.012 -0.015 -0.027 | -0.043 -0.003 -0.005 | 0.139 -0.059 -0.094 | -0.001 0.050 0.064 |
| O18 | -0.028 0.042 0.033 | 0.015 -0.021 -0.033 | -0.008 -0.012 0.010 | -0.104 -0.196 0.067 | 0.088 0.159 -0.050 |
| O19 | -0.022 0.049 0.004 | 0.003 -0.022 -0.027 | 0.012 -0.014 0.003 | 0.012 -0.009 0.015 | 0.015 -0.007 -0.073 |
| O20 | -0.057 0.014 0.015 | 0.007 -0.019 -0.031 | -0.005 -0.008 0.019 | -0.010 0.012 0.001 | 0.079 -0.033 -0.035 |
| O21 | -0.015 0.008 0.045 | -0.008 -0.005 -0.034 | 0.018 -0.002 0.016 | -0.038 -0.073 0.026 | 0.021 0.031 -0.014 |
| O22 | -0.015 0.022 0.007 | 0.005 -0.016 -0.034 | -0.008 -0.005 0.023 | 0.017 -0.015 0.009 | 0.003 -0.007 -0.014 |
| O23 | -0.039 0.012 0.030 | 0.010 -0.010 -0.029 | 0.019 -0.001 -0.003 | -0.009 0.009 -0.015 | 0.009 -0.012 -0.010 |
| O24 | -0.012 0.012 0.027 | 0.005 -0.016 -0.035 | -0.019 -0.007 -0.023 | -0.084 -0.150 0.058 | 0.000 -0.002 0.000 |
| O25 | -0.024 0.011 0.029 | 0.007 -0.014 -0.029 | -0.038 -0.010 0.004 | 0.065 -0.045 -0.010 | 0.016 -0.015 -0.004 |
| O26 | -0.009 0.020 0.024 | 0.007 -0.019 -0.031 | -0.024 -0.012 -0.016 | 0.030 0.006 -0.093 | 0.009 -0.008 -0.020 |
| O27 | -0.038 0.024 0.014 | 0.016 -0.022 -0.027 | -0.041 -0.010 -0.023 | -0.386 -0.623 0.205 | -0.065 -0.104 0.034 |
| Rb1 | 0.055 -0.120 -0.222 | 0.021 -0.024 -0.039 | -0.196 0.056 0.163 | -0.001 0.000 0.000 | 0.001 0.004 -0.001 |
| Rb2 | -0.096 0.044 0.014 | 0.010 -0.001 -0.070 | 0.009 0.049 -0.037 | -0.001 -0.003 0.005 | -0.001 -0.004 0.001 |
| Rb3 | -0.036 0.073 0.016 | 0.010 -0.028 -0.058 | -0.033 -0.075 -0.058 | -0.001 -0.003 -0.001 | 0.001 -0.003 0.004 |
| Ag1 | 0.020 -0.071 -0.092 | -0.469 0.106 0.139 | 0.186 -0.114 -0.135 | 0.002 0.007 -0.002 | -0.003 0.002 -0.002 |
| Ag2 | 0.030 -0.022 -0.108 | -0.154 0.168 0.255 | 0.023 -0.222 -0.208 | 0.000 0.006 -0.003 | -0.003 -0.005 0.000 |
| Sb1 | -0.077 0.062 0.052 | 0.022 -0.054 -0.060 | -0.100 -0.036 -0.026 | -0.020 -0.069 -0.024 | 0.062 0.091 -0.028 |
| Sb2 | -0.102 0.106 -0.010 | 0.027 -0.046 -0.083 | -0.002 -0.028 0.050 | 0.013 0.008 -0.006 | 0.008 -0.034 -0.010 |
| Sb3 | -0.039 -0.010 0.103 | 0.020 -0.034 -0.099 | -0.018 -0.007 0.013 | -0.001 0.003 0.002 | -0.001 -0.007 0.002 |
| Sb4 | -0.029 0.029 0.113 | 0.037 -0.061 -0.064 | -0.105 -0.019 -0.051 | 0.016 -0.027 -0.020 | 0.000 -0.009 0.001 |
| Sb5 | -0.057 0.043 0.081 | 0.011 -0.057 -0.086 | -0.129 -0.016 -0.074 | 0.006 0.060 -0.006 | 0.013 -0.027 -0.015 |
| Sb6 | -0.085 0.107 0.021 | 0.032 -0.042 -0.075 | -0.022 -0.047 0.015 | -0.008 0.036 0.025 | 0.050 0.082 -0.028 |
| Sb7 | -0.103 0.048 0.029 | 0.035 -0.042 -0.108 | 0.084 -0.024 0.047 | -0.003 -0.006 -0.006 | -0.008 0.020 0.020 |
| Sb8 | -0.024 0.055 0.081 | 0.035 -0.038 -0.075 | -0.036 -0.009 0.016 | -0.006 0.026 0.013 | -0.004 0.006 0.005 |
| Sb9 | -0.063 0.054 0.073 | 0.017 -0.043 -0.082 | -0.133 -0.025 -0.035 | 0.048 0.056 -0.013 | -0.007 0.028 0.014 |
| Tl1 | 0.181 -0.253 -0.515 | -0.036 0.023 -0.005 | -0.113 0.073 0.308 | -0.002 -0.002 0.001 | 0.001 0.002 -0.001 |
| Tl2 | 0.478 -0.216 0.220 | 0.214 0.261 0.619 | 0.621 0.365 -0.031 | 0.000 0.002 -0.001 | 0.000 0.003 -0.001 |

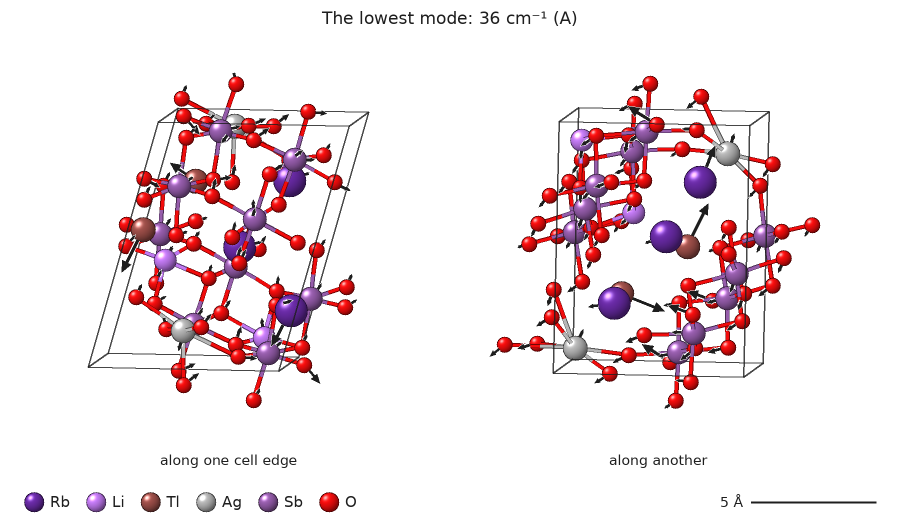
The lowest mode of ordering F1-12 (P1), at 36 cm⁻¹ (A). Its kinetic energy and motion: Tl 69%. The arrows give the atoms' displacements, much enlarged and seen along two edges of the cell. Those under 15% of the largest are left out.

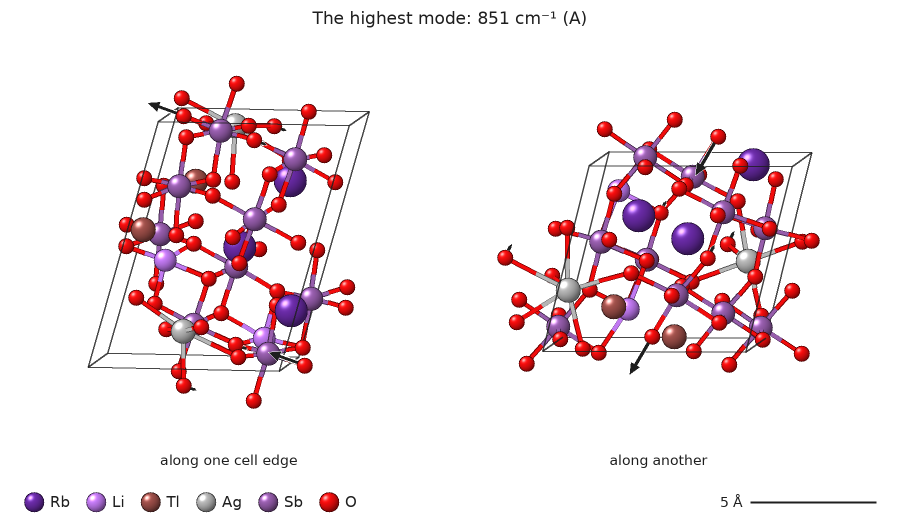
The highest mode of ordering F1-12 (P1), at 851 cm⁻¹ (A). Its kinetic energy and motion: O 97%; stretches Sb–O. The arrows give the atoms' displacements, much enlarged and seen along two edges of the cell. Those under 15% of the largest are left out.

#### Convergence and error bars

To test the settings, a mode was frozen in, by 0.03 Å for the atom that moves most, in both senses. The table has its normal coordinate Q in Å √amu, and the returned forces projected on it, in eV/(Å √amu). The frequency is 521.47 times the root of (F₋ − F₊)/2Q.

| Mode | k-mesh | Cutoff (eV) | Q | F₊ | F₋ | cm⁻¹ |
| --- | --- | --- | --- | --- | --- | --- |
| 36 cm⁻¹ (A) | 4×4×3 | 500 | 0.71228 | -0.003476 | 0.003439 | 36.33 |
| 36 cm⁻¹ (A) | 6×6×5 | 500 | 0.71228 | -0.003476 | 0.003439 | 36.33 |
| 36 cm⁻¹ (A) | 4×4×3 | 650 | 0.71228 | -0.003481 | 0.003427 | 36.31 |
| 851 cm⁻¹ (A) | 4×4×3 | 500 | 0.13204 | -0.351642 | 0.354169 | 852.54 |
| 851 cm⁻¹ (A) | 6×6×5 | 500 | 0.13204 | -0.351641 | 0.354169 | 852.54 |
| 851 cm⁻¹ (A) | 4×4×3 | 650 | 0.13204 | -0.351363 | 0.353699 | 852.09 |

So the mode at 36 cm⁻¹ (A) moves by 0.00 for the finer mesh, 0.02 for the higher cutoff, 0.04 for freezing the mode in place of single atoms and 0.17 for the noise in the force constants, which add in quadrature to ±0.2 cm⁻¹.

So the mode at 851 cm⁻¹ (A) moves by 0.00 for the finer mesh, 0.45 for the higher cutoff, 1.28 for freezing the mode in place of single atoms and 0.09 for the noise in the force constants, which add in quadrature to ±1.4 cm⁻¹.

The error bars are numerical, and rounded up. They leave out the functional's own error, which is usually the larger, and all effects of temperature.

#### Against the learned potential

The search for structures calculated the same modes in its learned interatomic potential, which is neither PET-MAD nor PET-OMat, and returned the frequencies in the last column.

| Place | DFT (cm⁻¹) | Potential (cm⁻¹) |
| --- | --- | --- |
| 1 | 36 | 36 |
| 2 | 37 | 40 |
| 3 | 46 | 46 |
| 4 | 51 | 51 |
| 5 | 55 | 55 |
| 6 | 56 | 56 |
| 7 | 64 | 63 |
| 8 | 65 | 66 |
| 9 | 72 | 70 |
| 10 | 73 | 73 |
| 11 | 77 | 77 |
| 12 | 82 | 81 |
| 13 | 83 | 83 |
| 14 | 89 | 89 |
| 15 | 92 | 92 |
| 16 | 93 | 94 |
| 17 | 101 | 94 |
| 18 | 101 | 101 |
| 19 | 102 | 102 |
| 20 | 106 | 104 |
| 21 | 107 | 107 |
| 22 | 112 | 113 |
| 23 | 115 | 116 |
| 24 | 123 | 125 |
| 25 | 130 | 132 |
| 26 | 133 | 135 |
| 27 | 137 | 139 |
| 28 | 138 | 141 |
| 29 | 142 | 145 |
| 30 | 144 | 147 |
| 31 | 146 | 150 |
| 32 | 151 | 154 |
| 33 | 152 | 154 |
| 34 | 162 | 164 |
| 35 | 175 | 181 |
| 36 | 184 | 189 |
| 37 | 189 | 192 |
| 38 | 191 | 195 |
| 39 | 198 | 203 |
| 40 | 200 | 205 |
| 41 | 210 | 215 |
| 42 | 215 | 221 |
| 43 | 217 | 222 |
| 44 | 221 | 226 |
| 45 | 234 | 241 |
| 46 | 236 | 242 |
| 47 | 244 | 250 |
| 48 | 247 | 254 |
| 49 | 251 | 259 |
| 50 | 260 | 267 |
| 51 | 264 | 272 |
| 52 | 275 | 283 |
| 53 | 281 | 290 |
| 54 | 284 | 294 |
| 55 | 287 | 295 |
| 56 | 295 | 304 |
| 57 | 297 | 305 |
| 58 | 299 | 308 |
| 59 | 306 | 314 |
| 60 | 309 | 316 |
| 61 | 314 | 321 |
| 62 | 316 | 324 |
| 63 | 320 | 329 |
| 64 | 325 | 333 |
| 65 | 327 | 336 |
| 66 | 335 | 345 |
| 67 | 341 | 351 |
| 68 | 345 | 354 |
| 69 | 346 | 356 |
| 70 | 351 | 361 |
| 71 | 355 | 365 |
| 72 | 362 | 371 |
| 73 | 366 | 376 |
| 74 | 370 | 382 |
| 75 | 375 | 388 |
| 76 | 383 | 395 |
| 77 | 401 | 414 |
| 78 | 408 | 422 |
| 79 | 411 | 424 |
| 80 | 416 | 432 |
| 81 | 422 | 440 |
| 82 | 427 | 441 |
| 83 | 432 | 447 |
| 84 | 439 | 454 |
| 85 | 444 | 460 |
| 86 | 457 | 472 |
| 87 | 457 | 472 |
| 88 | 461 | 477 |
| 89 | 463 | 479 |
| 90 | 472 | 487 |
| 91 | 477 | 491 |
| 92 | 481 | 500 |
| 93 | 487 | 502 |
| 94 | 494 | 509 |
| 95 | 496 | 515 |
| 96 | 504 | 521 |
| 97 | 508 | 526 |
| 98 | 514 | 534 |
| 99 | 517 | 537 |
| 100 | 522 | 540 |
| 101 | 529 | 549 |
| 102 | 536 | 554 |
| 103 | 537 | 557 |
| 104 | 547 | 565 |
| 105 | 550 | 566 |
| 106 | 557 | 575 |
| 107 | 565 | 585 |
| 108 | 570 | 588 |
| 109 | 573 | 590 |
| 110 | 582 | 599 |
| 111 | 587 | 601 |
| 112 | 589 | 606 |
| 113 | 593 | 606 |
| 114 | 598 | 615 |
| 115 | 600 | 617 |
| 116 | 603 | 619 |
| 117 | 605 | 622 |
| 118 | 609 | 625 |
| 119 | 616 | 632 |
| 120 | 618 | 635 |
| 121 | 625 | 640 |
| 122 | 629 | 643 |
| 123 | 638 | 654 |
| 124 | 694 | 715 |
| 125 | 717 | 743 |
| 126 | 727 | 747 |
| 127 | 748 | 769 |
| 128 | 757 | 778 |
| 129 | 764 | 796 |
| 130 | 788 | 811 |
| 131 | 795 | 826 |
| 132 | 851 | 886 |

Paired in order of frequency, the learned potential's 132 optical modes differ from DFT's by 13 cm⁻¹ in root mean square, and by 34 at most. Above 100 cm⁻¹ the potential is 2.8% higher at the median. Its lowest is 36 cm⁻¹ and its highest 886. Each method is on its own relaxed cell.

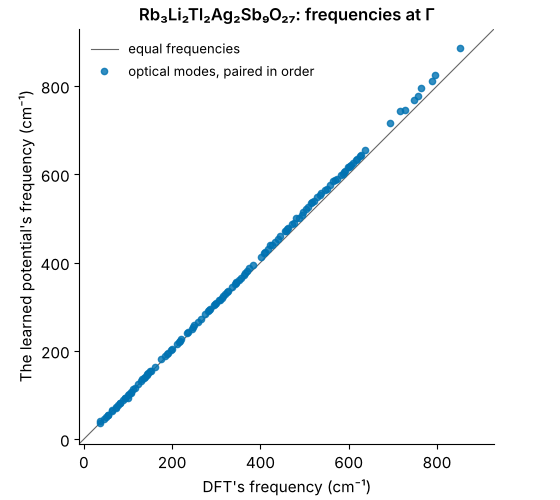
The optical frequencies at Γ of ordering F1-12 (P1), in the learned potential against DFT, paired in order of frequency and not by symmetry. An imaginary frequency is drawn as negative.

```
Our DFT code, r²SCAN+rVV10, a relaxation of the cell and the atoms: 45 atoms (P1 at rest), 4×4×3 k-points, 500 eV, 10 s on one NVIDIA H100 GPU
Our DFT code, r²SCAN+rVV10, the forces and stress at rest: 45 atoms (P1 at rest), 4×4×3 k-points, 500 eV, 5 s on one NVIDIA H100 GPU
Our DFT code, r²SCAN+rVV10, the forces of a displaced cell: 45 atoms (P1 at rest), 4×4×3 k-points, 500 eV, 5 s (median of 270 runs) on one NVIDIA H100 GPU
Our DFT code, r²SCAN+rVV10, the forces of a frozen mode: 45 atoms (P1 at rest), 4×4×3 k-points, 500 eV, 5 s (median of 4 runs) on one NVIDIA H100 GPU
Our DFT code, r²SCAN+rVV10, the forces of a frozen mode: 45 atoms (P1 at rest), 6×6×5 k-points, 500 eV, 9 s (median of 4 runs) on one NVIDIA H100 GPU
Our DFT code, r²SCAN+rVV10, the forces of a frozen mode: 45 atoms (P1 at rest), 4×4×3 k-points, 650 eV, 6 s (median of 4 runs) on one NVIDIA H100 GPU
Our DFT code, r²SCAN+rVV10, a relaxation of the cell and the atoms: 45 atoms (P1 at rest), 4×4×3 k-points, 500 eV, 36 s on one NVIDIA GB200 GPU
Our DFT code, r²SCAN+rVV10, the forces and stress at rest: 45 atoms (P1 at rest), 4×4×3 k-points, 500 eV, 6 s on one NVIDIA GB200 GPU
Our DFT code, r²SCAN+rVV10, the forces of a displaced cell: 45 atoms (P1 at rest), 4×4×3 k-points, 500 eV, 5 s (median of 270 runs) on one NVIDIA GB200 GPU
Our DFT code, r²SCAN+rVV10, the forces of a frozen mode: 45 atoms (P1 at rest), 4×4×3 k-points, 500 eV, 5 s (median of 4 runs) on one NVIDIA GB200 GPU
Our DFT code, r²SCAN+rVV10, the forces of a frozen mode: 45 atoms (P1 at rest), 6×6×5 k-points, 500 eV, 11 s (median of 4 runs) on one NVIDIA GB200 GPU
Our DFT code, r²SCAN+rVV10, the forces of a frozen mode: 45 atoms (P1 at rest), 4×4×3 k-points, 650 eV, 6 s (median of 4 runs) on one NVIDIA GB200 GPU
```

### Limits

Only Γ was calculated, so these modes say nothing of distortions that enlarge the cell. They are harmonic, at 0 K.

## Permittivity and Born charges: polymorph F1 of Rb3Li2Tl2Ag2Sb9O27

Polymorph F1 of Rb3Li2Tl2Ag2Sb9O27 has several orderings, and each that is calculated stands for those nearest to it. At 300 K, ordering F1-1 (P1) stands for 78% and ordering F1-12 (P1) stands for 22% of the polymorph.

### Ordering F1-1 (P1)

#### The electrons' response

A steady field polarises the electrons while the nuclei stay where they are. Density-functional perturbation theory gives that response, local fields included, here in r²SCAN in our DFT code, starting from a mesh of 4×4×3 k-points. The cell is the one that was relaxed for the vibrations, in r²SCAN+rVV10, and the axes are its Cartesian ones. The gap in this run is 1.69 eV.

It returned the following, as our script lays it out, with the sites numbered from 0 in the order Li1, Li2, O1, O2, O3, O4, O5, O6, O7, O8, O9, O10, O11, O12, O13, O14, O15, O16, O17, O18, O19, O20, O21, O22, O23, O24, O25, O26, O27, Rb1, Rb2, Rb3, Ag1, Ag2, Sb1, Sb2, Sb3, Sb4, Sb5, Sb6, Sb7, Sb8, Sb9, Tl1, Tl2.

```
  ε∞ (high-frequency dielectric tensor):
        3.837198     0.039542    -0.189949
        0.039542     4.010768     0.083274
       -0.189949     0.083274     3.907838
  Born effective charges Z* (e; rows j = field, columns β = displacement):
    site 0:
          0.926170    -0.007975    -0.056866
          0.030827     1.010319     0.078044
         -0.004895     0.064128     1.198230
    site 1:
          0.991377    -0.014419    -0.040538
         -0.017604     1.027807     0.020074
         -0.091325     0.054274     0.992708
    site 2:
         -2.242113     0.374875     0.040896
          0.356827    -2.029565    -0.249183
          0.129530    -0.182359    -1.865508
    site 3:
         -2.460887     0.276275     0.139142
          0.285014    -1.645461    -0.374792
          0.231970    -0.251243    -1.866221
    site 4:
         -1.944865    -0.935794     0.383673
         -0.896193    -2.758662     0.437427
          0.315711     0.412940    -1.342138
    site 5:
         -2.301600     0.352951     0.235561
          0.227176    -1.767282    -0.393290
          0.195453    -0.324338    -1.830162
    site 6:
         -2.181922     0.240989     0.140772
          0.194062    -1.818875    -0.573531
          0.114764    -0.426329    -1.957468
    site 7:
         -1.728125    -0.852514     0.413778
         -0.797071    -2.649794     0.295709
          0.392551     0.349634    -1.548369
    site 8:
         -1.703710     0.190468     0.218826
          0.190869    -1.785668    -0.353370
          0.229265    -0.436048    -2.374624
    site 9:
         -1.771865     0.085099     0.165196
          0.116567    -1.919074    -0.137316
          0.085341    -0.237282    -2.385996
    site 10:
         -1.473819    -0.721588     0.299150
         -0.829004    -2.604203     0.343823
          0.152088     0.470161    -2.028384
    site 11:
         -1.575988     0.115310     0.187129
          0.340614    -1.867835    -0.083169
          0.133114    -0.201170    -2.516151
    site 12:
         -1.655535     0.186012     0.324962
          0.271025    -1.655588    -0.281080
          0.277770    -0.414593    -2.356984
    site 13:
         -1.964730    -0.768263     0.318658
         -0.722678    -2.863043     0.631334
          0.292769     0.558415    -1.533063
    site 14:
         -1.771189     0.272540     0.164380
          0.421437    -1.941498    -0.345488
          0.169396    -0.310289    -2.192462
    site 15:
         -1.838173     0.288342     0.370452
          0.212761    -1.845760    -0.313999
          0.244203    -0.389054    -2.170199
    site 16:
         -1.876949    -0.935583     0.440953
         -0.919909    -3.041271     0.570128
          0.380990     0.563755    -1.307236
    site 17:
         -2.294001     0.408149     0.162138
          0.527494    -1.965662    -0.172003
          0.161927    -0.199855    -1.780162
    site 18:
         -1.989591     0.564137     0.118435
          0.578924    -2.144621    -0.006204
          0.108691    -0.145785    -1.861378
    site 19:
         -2.244130    -0.652859     0.233132
         -0.624368    -2.896638     0.570344
          0.283570     0.469829    -1.284160
    site 20:
         -1.813690     0.298303     0.254503
          0.264149    -1.712748    -0.366140
          0.283130    -0.288103    -2.159357
    site 21:
         -1.949265     0.175742     0.077333
          0.071860    -1.955553    -0.336178
          0.143456    -0.192078    -2.121598
    site 22:
         -1.624260    -0.830126     0.308464
         -0.910339    -2.779102     0.439526
          0.311975     0.561504    -1.842666
    site 23:
         -1.610276     0.203251     0.249833
          0.182610    -1.843300    -0.363856
          0.275535    -0.486477    -2.458314
    site 24:
         -1.567750     0.233832     0.172569
          0.256037    -1.835084    -0.275574
          0.192992    -0.258416    -2.466668
    site 25:
         -1.619613    -0.853093     0.389172
         -0.884740    -2.957246     0.493280
          0.507221     0.496432    -1.642109
    site 26:
         -2.023569     0.028406     0.052842
         -0.189727    -1.757794    -0.387428
          0.136635    -0.401782    -2.277798
    site 27:
         -1.765524     0.245522     0.287281
          0.172901    -1.783959    -0.468558
          0.243090    -0.351664    -2.208010
    site 28:
         -1.849508    -0.963474     0.370273
         -0.990723    -2.936541     0.489710
          0.344969     0.403120    -1.510142
    site 29:
          1.499089    -0.031717     0.201746
         -0.057844     1.179896    -0.097787
          0.179614    -0.105669     1.445166
    site 30:
          1.498289    -0.102639     0.323843
         -0.103752     1.150296    -0.158371
          0.333012    -0.181509     1.303708
    site 31:
          1.385724    -0.038127     0.200585
         -0.034071     1.289487    -0.043489
          0.183727    -0.013672     1.289258
    site 32:
          1.592308     0.101739     0.399134
          0.142662     1.352344    -0.339009
          0.476238    -0.362495     1.104181
    site 33:
          1.675400     0.077397     0.419819
          0.134786     1.354406    -0.397019
          0.497012    -0.443763     1.054895
    site 34:
          4.448157     0.301962    -1.195399
          0.029050     5.385575     0.220767
         -0.826068     0.225132     4.047653
    site 35:
          3.859332    -0.016442    -1.396833
         -0.224675     5.490670     0.165487
         -0.958120     0.311432     4.539475
    site 36:
          3.184922     0.469588    -1.086918
         -0.113090     5.082695    -0.199316
         -1.112242     0.157842     5.565445
    site 37:
          3.421199     0.396953    -1.127468
         -0.081881     5.499668    -0.067219
         -0.930337     0.195150     4.949511
    site 38:
          4.416335     0.478893    -1.169168
          0.184910     5.439951     0.373838
         -0.884431     0.436730     4.157547
    site 39:
          4.949457     0.251701    -1.155484
          0.513262     5.059008     0.654808
         -1.086136     0.319551     3.913137
    site 40:
          4.077784     0.377081    -0.769696
          0.890533     5.111544     0.935318
         -1.240277     0.651557     4.582350
    site 41:
          3.799551     0.475593    -0.688290
          1.033621     4.937465     0.805762
         -1.339181     0.782453     5.124316
    site 42:
          4.431537     0.285361    -0.919898
          0.790088     4.950652     0.346016
         -1.124980     0.195268     4.486160
    site 43:
          2.235727    -0.075913     0.671773
         -0.059443     1.775546    -0.481280
          0.695138    -0.476813     1.582008
    site 44:
          2.450290     0.044057     0.870160
          0.037044     1.664498    -0.606745
          0.895146    -0.598518     1.551575
  Z* charge neutrality: 0.01590559 e pre-enforcement
  ε∞ is read to err by 0.000222, Z* by 0.002871 e
```

This build chooses its own k-points for the field. Its relative estimates, times the values, put the error of ε∞ at 0.000222 and that of the charges at 0.00287 e.

The principal values of the electronic permittivity ε∞ are 3.659, 4.007 and 4.090, with a mean of 3.919. Their square roots, 1.913, 2.002 and 2.022, are the refractive indices well below the gap and above the vibrations.

#### Born charges

A Born charge Z*(αβ) is the dipole along α that appears for each Å that the atom moves along β, which is also the force along β in a field along α. The charges have to sum to zero over the cell. Our DFT code's raw ones missed that by 0.016 e, which it took off itself. The printed tensors come to the following in e, for one atom of each site:

| Site | Atoms | Mean | Principal values of the symmetric part |
| --- | --- | --- | --- |
| Li1 | 1 | 1.045 | 0.92 0.99 1.22 |
| Li2 | 1 | 1.004 | 0.92 1.00 1.08 |
| O1 | 1 | -2.046 | -2.57 -1.90 -1.66 |
| O2 | 1 | -1.991 | -2.65 -1.92 -1.41 |
| O3 | 1 | -2.015 | -3.49 -1.37 -1.18 |
| O4 | 1 | -1.966 | -2.59 -1.87 -1.43 |
| O5 | 1 | -1.986 | -2.55 -2.03 -1.37 |
| O6 | 1 | -1.975 | -3.27 -1.52 -1.13 |
| O7 | 1 | -1.955 | -2.66 -1.67 -1.53 |
| O8 | 1 | -2.026 | -2.48 -1.87 -1.72 |
| O9 | 1 | -2.035 | -3.19 -1.84 -1.08 |
| O10 | 1 | -1.987 | -2.59 -1.93 -1.45 |
| O11 | 1 | -1.889 | -2.64 -1.61 -1.42 |
| O12 | 1 | -2.120 | -3.51 -1.55 -1.30 |
| O13 | 1 | -1.968 | -2.57 -1.85 -1.49 |
| O14 | 1 | -1.951 | -2.60 -1.67 -1.59 |
| O15 | 1 | -2.075 | -3.75 -1.39 -1.09 |
| O16 | 1 | -2.013 | -2.69 -1.75 -1.61 |
| O17 | 1 | -1.999 | -2.67 -1.84 -1.49 |
| O18 | 1 | -2.142 | -3.44 -1.86 -1.13 |
| O19 | 1 | -1.895 | -2.53 -1.70 -1.46 |
| O20 | 1 | -2.009 | -2.38 -1.90 -1.75 |
| O21 | 1 | -2.082 | -3.46 -1.63 -1.15 |
| O22 | 1 | -1.971 | -2.77 -1.65 -1.50 |
| O23 | 1 | -1.957 | -2.63 -1.82 -1.42 |
| O24 | 1 | -2.073 | -3.60 -1.52 -1.10 |
| O25 | 1 | -2.020 | -2.49 -2.05 -1.52 |
| O26 | 1 | -1.919 | -2.59 -1.64 -1.52 |
| O27 | 1 | -2.099 | -3.66 -1.41 -1.23 |
| Rb1 | 1 | 1.375 | 1.14 1.30 1.68 |
| Rb2 | 1 | 1.317 | 1.00 1.15 1.80 |
| Rb3 | 1 | 1.321 | 1.14 1.28 1.54 |
| Ag1 | 1 | 1.350 | 0.66 1.53 1.86 |
| Ag2 | 1 | 1.362 | 0.58 1.56 1.94 |
| Sb1 | 1 | 4.627 | 3.18 5.28 5.42 |
| Sb2 | 1 | 4.630 | 2.97 5.19 5.72 |
| Sb3 | 1 | 4.611 | 2.74 5.09 6.00 |
| Sb4 | 1 | 4.623 | 2.89 5.46 5.51 |
| Sb5 | 1 | 4.671 | 3.13 5.32 5.56 |
| Sb6 | 1 | 4.641 | 3.01 5.24 5.67 |
| Sb7 | 1 | 4.591 | 2.86 5.22 5.69 |
| Sb8 | 1 | 4.620 | 2.75 5.23 5.89 |
| Sb9 | 1 | 4.623 | 3.24 5.07 5.55 |
| Tl1 | 1 | 1.864 | 0.97 1.85 2.77 |
| Tl2 | 1 | 1.889 | 0.70 1.91 3.05 |

The mean Born charges are +1.02 on Li (nominally +1), -2.01 on O (nominally -2), +1.34 on Rb (nominally +1), +1.36 on Ag (nominally +1), +4.63 on Sb (nominally +5) and +1.88 on Tl (nominally +1). A Born charge differs from the ion's own charge because electrons shift along the bonds as their lengths change. The nominal charges are only those assumed for the formula, and needn't be the ions' own.

#### The lattice's part

In a slow field the ions move too, along the modes that were calculated for the vibrations at Γ. A mode with the mass-weighted eigenvector e has the dipole p(α) = Σ Z*(αβ) e(β)/√m, summed over the atoms, and adds 4π(e²/4πε₀) p(α) p(β)/(V ω²) to the permittivity, where e²/4πε₀ = 14.400 eV Å.

For the mode that adds most, at 35 cm⁻¹ (A), |p|² is 0.03708 e²/amu, ω² is 0.00448 eV/Å²/amu and V is 638.63 Å³. So it adds 4π × 14.400 × 0.03708/(638.63 × 0.00448) = 2.343 to the trace, or 0.781 to the mean. All the real modes that carry a dipole follow.

| cm⁻¹ | Symmetry | Dipole p (e/√amu) | Δε xx | yy | zz | yz | xz | xy | Mean |
| --- | --- | --- | --- | --- | --- | --- | --- | --- | --- |
| 34.8 | A | -0.0198 0.0081 -0.0131 | 0.025 | 0.004 | 0.011 | -0.007 | 0.016 | -0.010 | 0.013 |
| 34.9 | A | 0.0388 -0.0897 -0.1659 | 0.095 | 0.509 | 1.739 | 0.941 | -0.407 | -0.220 | 0.781 |
| 47.3 | A | -0.0950 0.0682 -0.0769 | 0.311 | 0.160 | 0.204 | -0.181 | 0.252 | -0.223 | 0.225 |
| 51.0 | A | 0.1182 -0.0302 0.0823 | 0.414 | 0.027 | 0.201 | -0.074 | 0.288 | -0.106 | 0.214 |
| 57.3 | A | 0.0096 -0.0791 -0.0007 | 0.002 | 0.147 | 0.000 | 0.001 | 0.000 | -0.018 | 0.050 |
| 58.8 | A | -0.1011 -0.0371 -0.0499 | 0.228 | 0.031 | 0.055 | 0.041 | 0.112 | 0.084 | 0.105 |
| 62.6 | A | -0.0567 -0.0707 -0.0490 | 0.063 | 0.098 | 0.047 | 0.068 | 0.055 | 0.079 | 0.070 |
| 64.7 | A | -0.0544 0.0379 0.0036 | 0.054 | 0.026 | 0.000 | 0.003 | -0.004 | -0.038 | 0.027 |
| 67.4 | A | 0.0184 0.0042 -0.1729 | 0.006 | 0.000 | 0.507 | -0.012 | -0.054 | 0.001 | 0.171 |
| 70.9 | A | 0.1455 -0.0588 0.0596 | 0.324 | 0.053 | 0.054 | -0.054 | 0.133 | -0.131 | 0.144 |
| 75.1 | A | 0.2093 -0.0854 0.1426 | 0.598 | 0.099 | 0.278 | -0.166 | 0.407 | -0.244 | 0.325 |
| 77.1 | A | 0.0563 0.0703 -0.0488 | 0.041 | 0.064 | 0.031 | -0.044 | -0.036 | 0.051 | 0.045 |
| 82.7 | A | -0.0097 -0.0120 0.0278 | 0.001 | 0.002 | 0.009 | -0.004 | -0.003 | 0.001 | 0.004 |
| 87.7 | A | -0.0114 -0.0420 0.0005 | 0.001 | 0.018 | 0.000 | 0.000 | 0.000 | 0.005 | 0.006 |
| 92.1 | A | 0.0217 0.0393 0.0087 | 0.004 | 0.014 | 0.001 | 0.003 | 0.002 | 0.008 | 0.006 |
| 94.4 | A | 0.0815 0.0587 -0.0473 | 0.057 | 0.030 | 0.019 | -0.024 | -0.033 | 0.041 | 0.036 |
| 96.6 | A | -0.0982 0.0460 -0.1017 | 0.080 | 0.017 | 0.085 | -0.039 | 0.083 | -0.037 | 0.061 |
| 98.9 | A | -0.0354 0.0562 -0.0969 | 0.010 | 0.025 | 0.074 | -0.043 | 0.027 | -0.016 | 0.036 |
| 101.9 | A | 0.0218 0.0052 -0.0240 | 0.004 | 0.000 | 0.004 | -0.001 | -0.004 | 0.001 | 0.003 |
| 103.0 | A | 0.0371 0.1185 -0.0247 | 0.010 | 0.102 | 0.004 | -0.021 | -0.007 | 0.032 | 0.039 |
| 104.3 | A | 0.0091 -0.1135 0.0805 | 0.001 | 0.091 | 0.046 | -0.065 | 0.005 | -0.007 | 0.046 |
| 113.1 | A | 0.1386 0.0344 0.0962 | 0.116 | 0.007 | 0.056 | 0.020 | 0.080 | 0.029 | 0.060 |
| 122.8 | A | 0.2096 -0.0223 0.1579 | 0.224 | 0.003 | 0.127 | -0.018 | 0.169 | -0.024 | 0.118 |
| 125.9 | A | -0.1125 0.0073 -0.0703 | 0.062 | 0.000 | 0.024 | -0.002 | 0.038 | -0.004 | 0.029 |
| 129.3 | A | 0.3642 -0.1101 0.2544 | 0.612 | 0.056 | 0.298 | -0.129 | 0.427 | -0.185 | 0.322 |
| 134.7 | A | 0.0162 -0.0004 -0.0460 | 0.001 | 0.000 | 0.009 | 0.000 | -0.003 | 0.000 | 0.003 |
| 137.1 | A | 0.0829 0.0357 0.0756 | 0.028 | 0.005 | 0.023 | 0.011 | 0.026 | 0.012 | 0.019 |
| 138.9 | A | 0.0478 0.0244 0.0926 | 0.009 | 0.002 | 0.034 | 0.009 | 0.018 | 0.005 | 0.015 |
| 141.0 | A | 0.0696 -0.0173 0.0775 | 0.019 | 0.001 | 0.023 | -0.005 | 0.021 | -0.005 | 0.014 |
| 141.8 | A | 0.0988 -0.0138 0.1015 | 0.037 | 0.001 | 0.039 | -0.005 | 0.038 | -0.005 | 0.026 |
| 143.0 | A | 0.1488 -0.1006 0.1544 | 0.083 | 0.038 | 0.090 | -0.059 | 0.087 | -0.056 | 0.070 |
| 149.7 | A | 0.0193 0.0365 -0.0065 | 0.001 | 0.005 | 0.000 | -0.001 | 0.000 | 0.002 | 0.002 |
| 152.5 | A | -0.0524 -0.0127 -0.0078 | 0.009 | 0.001 | 0.000 | 0.000 | 0.001 | 0.002 | 0.003 |
| 160.1 | A | 0.1037 -0.0449 -0.0233 | 0.032 | 0.006 | 0.002 | 0.003 | -0.007 | -0.014 | 0.013 |
| 182.7 | A | -0.1404 0.1323 0.0651 | 0.046 | 0.040 | 0.010 | 0.020 | -0.021 | -0.043 | 0.032 |
| 187.6 | A | -0.0513 0.0989 0.1403 | 0.006 | 0.021 | 0.043 | 0.030 | -0.016 | -0.011 | 0.023 |
| 192.7 | A | -0.1520 0.1865 0.2684 | 0.048 | 0.072 | 0.149 | 0.104 | -0.085 | -0.059 | 0.090 |
| 193.3 | A | 0.0178 0.0206 0.0082 | 0.001 | 0.001 | 0.000 | 0.000 | 0.000 | 0.001 | 0.001 |
| 198.8 | A | -0.0555 0.0767 0.1089 | 0.006 | 0.011 | 0.023 | 0.016 | -0.012 | -0.008 | 0.014 |
| 200.4 | A | 0.2253 -0.3288 -0.4479 | 0.097 | 0.207 | 0.385 | 0.283 | -0.194 | -0.142 | 0.230 |
| 208.0 | A | -0.3513 0.2847 0.4055 | 0.220 | 0.144 | 0.293 | 0.206 | -0.254 | -0.178 | 0.219 |
| 210.5 | A | 0.1238 -0.2545 -0.3313 | 0.027 | 0.113 | 0.191 | 0.147 | -0.071 | -0.055 | 0.110 |
| 214.0 | A | -0.0556 -0.0076 0.0775 | 0.005 | 0.000 | 0.010 | -0.001 | -0.007 | 0.001 | 0.005 |
| 221.4 | A | 0.2790 -0.3042 -0.4866 | 0.122 | 0.145 | 0.372 | 0.233 | -0.213 | -0.133 | 0.213 |
| 232.3 | A | 0.1171 -0.0729 -0.0499 | 0.020 | 0.008 | 0.004 | 0.005 | -0.008 | -0.012 | 0.010 |
| 237.2 | A | 0.3438 -0.2298 -0.2680 | 0.162 | 0.072 | 0.098 | 0.084 | -0.126 | -0.108 | 0.111 |
| 238.7 | A | 0.1016 -0.1251 -0.2887 | 0.014 | 0.021 | 0.113 | 0.049 | -0.040 | -0.017 | 0.049 |
| 244.0 | A | -0.1573 0.0937 0.1905 | 0.032 | 0.011 | 0.047 | 0.023 | -0.039 | -0.019 | 0.030 |
| 248.7 | A | -0.1401 -0.0238 -0.0811 | 0.024 | 0.001 | 0.008 | 0.002 | 0.014 | 0.004 | 0.011 |
| 250.4 | A | -0.1486 0.1124 0.1456 | 0.027 | 0.016 | 0.026 | 0.020 | -0.027 | -0.021 | 0.023 |
| 260.8 | A | -0.0888 0.1691 0.2290 | 0.009 | 0.032 | 0.059 | 0.044 | -0.023 | -0.017 | 0.034 |
| 273.1 | A | -0.1143 0.1942 0.1121 | 0.014 | 0.039 | 0.013 | 0.022 | -0.013 | -0.023 | 0.022 |
| 279.3 | A | -0.0242 0.1726 0.2199 | 0.001 | 0.029 | 0.048 | 0.037 | -0.005 | -0.004 | 0.026 |
| 288.1 | A | 0.0078 -0.2898 -0.1091 | 0.000 | 0.078 | 0.011 | 0.029 | -0.001 | -0.002 | 0.030 |
| 289.7 | A | 0.0284 0.1539 -0.1805 | 0.001 | 0.022 | 0.030 | -0.025 | -0.005 | 0.004 | 0.017 |
| 294.6 | A | 0.0243 -0.1215 -0.0668 | 0.001 | 0.013 | 0.004 | 0.007 | -0.001 | -0.003 | 0.006 |
| 299.1 | A | -0.3390 -0.4046 0.1788 | 0.099 | 0.141 | 0.028 | -0.062 | -0.052 | 0.118 | 0.089 |
| 300.8 | A | 0.2546 0.3362 -0.2461 | 0.055 | 0.096 | 0.052 | -0.070 | -0.053 | 0.073 | 0.068 |
| 304.8 | A | 0.5572 0.9241 -0.3798 | 0.257 | 0.708 | 0.120 | -0.291 | -0.176 | 0.427 | 0.362 |
| 311.8 | A | -0.4894 -0.9661 0.3892 | 0.190 | 0.740 | 0.120 | -0.298 | -0.151 | 0.375 | 0.350 |
| 315.5 | A | -0.4744 -0.9260 0.1721 | 0.174 | 0.664 | 0.023 | -0.123 | -0.063 | 0.340 | 0.287 |
| 318.6 | A | 0.4205 0.7176 -0.3376 | 0.134 | 0.391 | 0.087 | -0.184 | -0.108 | 0.229 | 0.204 |
| 320.7 | A | 0.2309 0.3072 -0.1134 | 0.040 | 0.071 | 0.010 | -0.026 | -0.020 | 0.053 | 0.040 |
| 325.1 | A | 0.0299 0.1619 0.0725 | 0.001 | 0.019 | 0.004 | 0.009 | 0.002 | 0.004 | 0.008 |
| 328.9 | A | 0.0608 0.2980 -0.1313 | 0.003 | 0.063 | 0.012 | -0.028 | -0.006 | 0.013 | 0.026 |
| 340.3 | A | 0.4628 0.1322 -0.0158 | 0.142 | 0.012 | 0.000 | -0.001 | -0.005 | 0.041 | 0.051 |
| 342.0 | A | -0.0937 -0.0747 0.0005 | 0.006 | 0.004 | 0.000 | 0.000 | 0.000 | 0.005 | 0.003 |
| 344.5 | A | -0.1923 0.1912 -0.1048 | 0.024 | 0.024 | 0.007 | -0.013 | 0.013 | -0.024 | 0.018 |
| 352.5 | A | -0.1559 0.2070 -0.0549 | 0.015 | 0.027 | 0.002 | -0.007 | 0.005 | -0.020 | 0.015 |
| 354.1 | A | 0.1597 0.2951 -0.0995 | 0.016 | 0.054 | 0.006 | -0.018 | -0.010 | 0.029 | 0.025 |
| 357.2 | A | -0.0630 -0.0485 0.1112 | 0.002 | 0.001 | 0.007 | -0.003 | -0.004 | 0.002 | 0.004 |
| 361.5 | A | 0.0586 0.0580 0.1216 | 0.002 | 0.002 | 0.009 | 0.004 | 0.004 | 0.002 | 0.004 |
| 364.1 | A | 0.0775 0.1062 -0.0787 | 0.003 | 0.007 | 0.004 | -0.005 | -0.004 | 0.005 | 0.005 |
| 365.5 | A | 0.1341 -0.0988 0.1697 | 0.010 | 0.006 | 0.017 | -0.010 | 0.013 | -0.008 | 0.011 |
| 394.7 | A | 0.1454 0.0844 0.2747 | 0.010 | 0.004 | 0.037 | 0.011 | 0.020 | 0.006 | 0.017 |
| 398.5 | A | -0.2860 0.2785 -0.0316 | 0.040 | 0.038 | 0.000 | -0.004 | 0.004 | -0.039 | 0.026 |
| 404.5 | A | 0.0453 0.1162 0.1720 | 0.001 | 0.006 | 0.014 | 0.009 | 0.004 | 0.002 | 0.007 |
| 406.0 | A | 0.0918 -0.3566 -0.3720 | 0.004 | 0.059 | 0.065 | 0.062 | -0.016 | -0.015 | 0.043 |
| 411.5 | A | 0.0057 0.2437 0.2674 | 0.000 | 0.027 | 0.033 | 0.030 | 0.001 | 0.001 | 0.020 |
| 422.8 | A | 0.0319 0.0131 0.0862 | 0.000 | 0.000 | 0.003 | 0.000 | 0.001 | 0.000 | 0.001 |
| 431.7 | A | -0.0478 -0.0817 0.0560 | 0.001 | 0.003 | 0.001 | -0.002 | -0.001 | 0.002 | 0.002 |
| 432.5 | A | 0.1883 -0.2407 -0.0408 | 0.015 | 0.024 | 0.001 | 0.004 | -0.003 | -0.019 | 0.013 |
| 443.4 | A | -0.2382 -0.2245 0.0730 | 0.022 | 0.020 | 0.002 | -0.006 | -0.007 | 0.021 | 0.015 |
| 444.9 | A | -0.2440 0.1628 -0.1074 | 0.023 | 0.010 | 0.004 | -0.007 | 0.010 | -0.015 | 0.013 |
| 451.9 | A | -0.0888 0.1218 0.2597 | 0.003 | 0.006 | 0.025 | 0.012 | -0.009 | -0.004 | 0.011 |
| 460.9 | A | -0.1103 0.2262 0.3384 | 0.004 | 0.019 | 0.042 | 0.028 | -0.014 | -0.009 | 0.022 |
| 469.5 | A | 0.0070 -0.0688 -0.0958 | 0.000 | 0.002 | 0.003 | 0.002 | 0.000 | 0.000 | 0.002 |
| 472.0 | A | 0.4197 -0.4893 -0.5812 | 0.061 | 0.083 | 0.117 | 0.098 | -0.084 | -0.071 | 0.087 |
| 474.2 | A | 0.0400 -0.0231 0.2795 | 0.001 | 0.000 | 0.027 | -0.002 | 0.004 | 0.000 | 0.009 |
| 479.8 | A | -0.7664 0.6670 1.0393 | 0.197 | 0.149 | 0.362 | 0.232 | -0.267 | -0.171 | 0.236 |
| 483.3 | A | -0.2236 0.2176 0.1914 | 0.016 | 0.016 | 0.012 | 0.014 | -0.014 | -0.016 | 0.015 |
| 489.6 | A | -0.0915 0.2026 0.3930 | 0.003 | 0.013 | 0.050 | 0.026 | -0.012 | -0.006 | 0.022 |
| 491.7 | A | 0.2543 -0.3682 -0.2445 | 0.021 | 0.043 | 0.019 | 0.029 | -0.020 | -0.030 | 0.028 |
| 493.4 | A | -0.0428 -0.0708 -0.3665 | 0.001 | 0.002 | 0.043 | 0.008 | 0.005 | 0.001 | 0.015 |
| 502.0 | A | 0.5122 -0.5291 -0.6790 | 0.080 | 0.086 | 0.141 | 0.110 | -0.106 | -0.083 | 0.102 |
| 505.2 | A | 0.4959 -0.4869 -0.5353 | 0.074 | 0.072 | 0.087 | 0.079 | -0.080 | -0.073 | 0.077 |
| 506.0 | A | 0.0497 0.3623 0.3327 | 0.001 | 0.039 | 0.033 | 0.036 | 0.005 | 0.005 | 0.025 |
| 513.7 | A | -0.3672 0.2246 0.7756 | 0.039 | 0.015 | 0.176 | 0.051 | -0.083 | -0.024 | 0.077 |
| 515.7 | A | -0.3861 -0.2182 -0.4827 | 0.043 | 0.014 | 0.067 | 0.031 | 0.054 | 0.024 | 0.041 |
| 518.6 | A | -0.2676 0.1416 0.0982 | 0.021 | 0.006 | 0.003 | 0.004 | -0.008 | -0.011 | 0.010 |
| 525.8 | A | 0.3947 -0.3644 -0.2473 | 0.043 | 0.037 | 0.017 | 0.025 | -0.027 | -0.040 | 0.032 |
| 533.4 | A | -0.2869 0.0081 0.2665 | 0.022 | 0.000 | 0.019 | 0.001 | -0.021 | -0.001 | 0.014 |
| 534.3 | A | 0.6420 0.1270 0.9745 | 0.111 | 0.004 | 0.256 | 0.033 | 0.169 | 0.022 | 0.124 |
| 541.6 | A | 0.6804 -0.4781 0.7543 | 0.122 | 0.060 | 0.149 | -0.095 | 0.135 | -0.085 | 0.110 |
| 543.6 | A | 0.6565 -0.3004 0.3120 | 0.112 | 0.024 | 0.025 | -0.024 | 0.053 | -0.051 | 0.054 |
| 550.1 | A | -0.5342 0.0227 -0.1116 | 0.073 | 0.000 | 0.003 | -0.001 | 0.015 | -0.003 | 0.025 |
| 551.4 | A | 0.1028 0.0928 0.3439 | 0.003 | 0.002 | 0.030 | 0.008 | 0.009 | 0.002 | 0.012 |
| 558.8 | A | 0.5378 -0.2077 0.1312 | 0.071 | 0.011 | 0.004 | -0.007 | 0.017 | -0.028 | 0.029 |
| 559.8 | A | 0.2101 -0.0388 0.2692 | 0.011 | 0.000 | 0.018 | -0.003 | 0.014 | -0.002 | 0.010 |
| 570.2 | A | 0.3801 -0.1454 -0.0056 | 0.034 | 0.005 | 0.000 | 0.000 | -0.001 | -0.013 | 0.013 |
| 571.8 | A | -0.0703 -0.0867 -0.2106 | 0.001 | 0.002 | 0.010 | 0.004 | 0.003 | 0.001 | 0.004 |
| 575.4 | A | -0.2918 0.2436 -0.2617 | 0.020 | 0.014 | 0.016 | -0.015 | 0.018 | -0.017 | 0.017 |
| 582.2 | A | -0.0374 0.0401 -0.2705 | 0.000 | 0.000 | 0.017 | -0.002 | 0.002 | 0.000 | 0.006 |
| 588.8 | A | 0.0645 0.1265 0.0151 | 0.001 | 0.004 | 0.000 | 0.000 | 0.000 | 0.002 | 0.002 |
| 589.1 | A | 0.2541 -0.0791 0.0443 | 0.014 | 0.001 | 0.000 | -0.001 | 0.002 | -0.004 | 0.005 |
| 593.8 | A | -0.0624 0.0609 0.0554 | 0.001 | 0.001 | 0.001 | 0.001 | -0.001 | -0.001 | 0.001 |
| 596.4 | A | -0.1101 -0.0086 0.0677 | 0.003 | 0.000 | 0.001 | 0.000 | -0.002 | 0.000 | 0.001 |
| 599.1 | A | 0.1751 0.0445 0.1107 | 0.007 | 0.000 | 0.003 | 0.001 | 0.004 | 0.002 | 0.003 |
| 603.9 | A | -0.0088 0.1771 0.2274 | 0.000 | 0.007 | 0.011 | 0.009 | 0.000 | 0.000 | 0.006 |
| 609.0 | A | -0.1039 0.0385 0.2311 | 0.002 | 0.000 | 0.011 | 0.002 | -0.005 | -0.001 | 0.005 |
| 614.7 | A | -0.2793 0.0154 -0.2341 | 0.016 | 0.000 | 0.011 | -0.001 | 0.013 | -0.001 | 0.009 |
| 621.3 | A | 0.1565 -0.2506 -0.2534 | 0.005 | 0.013 | 0.013 | 0.013 | -0.008 | -0.008 | 0.010 |
| 626.0 | A | 0.0724 -0.0881 -0.1808 | 0.001 | 0.002 | 0.006 | 0.003 | -0.003 | -0.001 | 0.003 |
| 712.1 | A | -0.6520 -1.1825 0.4903 | 0.065 | 0.212 | 0.037 | -0.088 | -0.049 | 0.117 | 0.105 |
| 725.5 | A | -0.0018 0.0147 -0.0323 | 0.000 | 0.000 | 0.000 | 0.000 | 0.000 | 0.000 | 0.000 |
| 735.9 | A | -0.4926 -0.8710 0.2887 | 0.035 | 0.108 | 0.012 | -0.036 | -0.020 | 0.061 | 0.051 |
| 751.4 | A | -0.1150 -0.1830 0.0027 | 0.002 | 0.005 | 0.000 | 0.000 | 0.000 | 0.003 | 0.002 |
| 759.4 | A | -0.2767 -0.4785 0.1647 | 0.010 | 0.031 | 0.004 | -0.011 | -0.006 | 0.018 | 0.015 |
| 784.8 | A | 0.2785 0.5081 -0.1696 | 0.010 | 0.032 | 0.004 | -0.011 | -0.006 | 0.018 | 0.015 |
| 791.0 | A | -0.6268 -1.0081 0.3017 | 0.048 | 0.125 | 0.011 | -0.037 | -0.023 | 0.078 | 0.062 |
| 820.3 | A | 0.0055 -0.0062 0.0560 | 0.000 | 0.000 | 0.000 | 0.000 | 0.000 | 0.000 | 0.000 |
| 851.5 | A | 0.3143 0.5548 -0.1850 | 0.010 | 0.033 | 0.004 | -0.011 | -0.006 | 0.019 | 0.016 |

With ε∞, the static permittivity is:

```
10.989  -0.571  -0.558
-0.571  11.266   1.052
-0.558   1.052  12.508
```

Its principal values are 10.49, 10.91 and 13.36, with a mean of 11.59, of which the lattice gives 66%. It is the value at fixed cell shape, harmonic and at 0 K.

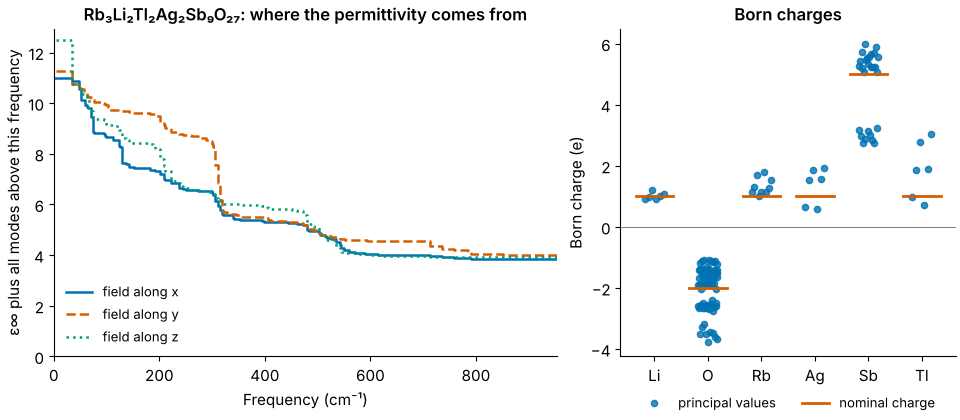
Left: the diagonal entries of the permittivity of ordering F1-1 (P1), as ε∞ plus what each real polar mode adds, summed from the highest mode down, so that they reach the static values at zero frequency. Right: the three principal values of the Born charge of each site, by element.

#### Longitudinal modes

A long longitudinal wave of polarisation carries its own field, which stiffens it. For a wave along the unit vector q, the dynamical matrix gains 4π(e²/4πε₀) (q·p)(q·p)′/(V q·ε∞·q) between any two polar modes. The table has the polar modes' frequencies in cm⁻¹, in order, without that field and for waves along each axis. A row needn't be one mode throughout, since the field mixes them.

| No field | q along x | q along y | q along z |
| --- | --- | --- | --- |
| 34.8 | 34.8 | 34.8 | 34.8 |
| 34.9 | 35.1 | 35.7 | 37.4 |
| 47.3 | 47.8 | 47.6 | 47.7 |
| 51.0 | 52.0 | 51.1 | 51.6 |
| 57.3 | 57.3 | 57.6 | 57.3 |
| 58.8 | 59.4 | 58.9 | 58.9 |
| 62.6 | 62.8 | 62.9 | 62.7 |
| 64.7 | 64.9 | 64.8 | 64.7 |
| 67.4 | 67.4 | 67.4 | 68.9 |
| 70.9 | 71.7 | 71.1 | 71.2 |
| 75.1 | 76.9 | 75.5 | 76.3 |
| 77.1 | 78.5 | 77.4 | 77.5 |
| 82.7 | 82.7 | 82.7 | 82.8 |
| 87.7 | 87.7 | 87.8 | 87.7 |
| 92.1 | 92.1 | 92.2 | 92.1 |
| 94.4 | 94.6 | 94.5 | 94.5 |
| 96.6 | 97.0 | 96.6 | 96.9 |
| 98.9 | 99.0 | 99.0 | 99.4 |
| 101.9 | 101.9 | 101.9 | 101.9 |
| 103.0 | 103.1 | 103.4 | 103.1 |
| 104.3 | 104.3 | 105.0 | 104.6 |
| 113.1 | 113.6 | 113.1 | 113.4 |
| 122.8 | 123.6 | 122.8 | 123.4 |
| 125.9 | 126.1 | 125.9 | 126.0 |
| 129.3 | 134.1 | 129.6 | 131.3 |
| 134.7 | 134.8 | 134.7 | 134.8 |
| 137.1 | 137.5 | 137.1 | 137.3 |
| 138.9 | 139.0 | 138.9 | 139.1 |
| 141.0 | 141.1 | 141.0 | 141.1 |
| 141.8 | 142.1 | 141.8 | 142.1 |
| 143.0 | 144.8 | 143.2 | 144.1 |
| 149.7 | 149.7 | 149.7 | 149.7 |
| 152.5 | 152.6 | 152.5 | 152.5 |
| 160.1 | 160.5 | 160.1 | 160.1 |
| 182.7 | 183.1 | 182.9 | 182.7 |
| 187.6 | 187.7 | 187.7 | 187.8 |
| 192.7 | 193.1 | 193.1 | 193.3 |
| 193.3 | 193.3 | 193.3 | 193.5 |
| 198.8 | 198.8 | 198.8 | 198.9 |
| 200.4 | 201.2 | 201.8 | 202.7 |
| 208.0 | 209.8 | 208.8 | 209.3 |
| 210.5 | 211.6 | 212.0 | 213.5 |
| 214.0 | 214.1 | 214.0 | 214.6 |
| 221.4 | 223.2 | 222.9 | 227.9 |
| 232.3 | 232.5 | 232.3 | 232.3 |
| 237.2 | 238.5 | 237.8 | 237.8 |
| 238.7 | 240.1 | 239.1 | 241.8 |
| 244.0 | 244.8 | 244.1 | 246.2 |
| 248.7 | 249.1 | 248.7 | 249.0 |
| 250.4 | 251.2 | 250.6 | 251.6 |
| 260.8 | 261.0 | 261.1 | 262.4 |
| 273.1 | 273.3 | 273.3 | 273.3 |
| 279.3 | 279.3 | 279.5 | 280.3 |
| 288.1 | 288.1 | 288.5 | 288.3 |
| 289.7 | 289.7 | 289.9 | 290.3 |
| 294.6 | 294.6 | 294.7 | 294.7 |
| 299.1 | 299.6 | 299.5 | 299.3 |
| 300.8 | 301.3 | 301.1 | 301.5 |
| 304.8 | 307.3 | 307.2 | 306.9 |
| 311.8 | 313.4 | 313.6 | 314.0 |
| 315.5 | 317.3 | 317.6 | 316.2 |
| 318.6 | 320.3 | 320.5 | 320.4 |
| 320.7 | 325.1 | 325.0 | 323.7 |
| 325.1 | 328.5 | 328.4 | 325.6 |
| 328.9 | 330.1 | 340.1 | 329.8 |
| 340.3 | 341.9 | 341.9 | 340.3 |
| 342.0 | 343.8 | 344.0 | 342.0 |
| 344.5 | 349.1 | 350.9 | 344.8 |
| 352.5 | 353.2 | 353.3 | 352.6 |
| 354.1 | 356.3 | 357.1 | 354.3 |
| 357.2 | 357.8 | 361.4 | 357.4 |
| 361.5 | 361.7 | 363.7 | 361.8 |
| 364.1 | 364.3 | 365.3 | 364.2 |
| 365.5 | 366.4 | 378.3 | 366.1 |
| 394.7 | 395.0 | 394.9 | 395.5 |
| 398.5 | 400.2 | 400.2 | 398.5 |
| 404.5 | 404.6 | 404.7 | 404.7 |
| 406.0 | 406.2 | 409.1 | 407.6 |
| 411.5 | 411.5 | 415.4 | 412.7 |
| 422.8 | 422.8 | 422.8 | 422.9 |
| 431.7 | 431.7 | 431.8 | 431.7 |
| 432.5 | 433.0 | 433.9 | 432.6 |
| 443.4 | 443.8 | 444.0 | 443.5 |
| 444.9 | 445.8 | 445.7 | 444.9 |
| 451.9 | 452.0 | 452.2 | 452.4 |
| 460.9 | 461.0 | 461.5 | 461.5 |
| 469.5 | 469.5 | 469.5 | 469.5 |
| 472.0 | 473.0 | 473.7 | 473.0 |
| 474.2 | 474.2 | 474.2 | 474.6 |
| 479.8 | 482.8 | 482.8 | 483.1 |
| 483.3 | 486.0 | 486.0 | 486.1 |
| 489.6 | 489.7 | 490.0 | 490.6 |
| 491.7 | 492.5 | 493.3 | 492.2 |
| 493.4 | 493.5 | 494.3 | 495.0 |
| 502.0 | 503.2 | 503.4 | 503.5 |
| 505.2 | 506.0 | 505.7 | 505.8 |
| 506.0 | 508.2 | 512.3 | 508.7 |
| 513.7 | 514.4 | 515.0 | 515.2 |
| 515.7 | 517.3 | 518.0 | 518.5 |
| 518.6 | 520.0 | 521.3 | 522.9 |
| 525.8 | 527.1 | 531.0 | 526.6 |
| 533.4 | 533.5 | 533.4 | 533.5 |
| 534.3 | 536.9 | 534.8 | 539.1 |
| 541.6 | 542.6 | 543.1 | 543.4 |
| 543.6 | 548.2 | 550.1 | 549.9 |
| 550.1 | 551.4 | 551.0 | 550.7 |
| 551.4 | 555.9 | 554.6 | 558.4 |
| 558.8 | 559.7 | 559.8 | 559.3 |
| 559.8 | 568.0 | 562.3 | 570.2 |
| 570.2 | 571.8 | 570.8 | 570.8 |
| 571.8 | 574.4 | 572.1 | 574.4 |
| 575.4 | 582.2 | 578.3 | 580.9 |
| 582.2 | 586.9 | 582.3 | 588.8 |
| 588.8 | 588.8 | 589.0 | 589.1 |
| 589.1 | 593.7 | 589.7 | 593.7 |
| 593.8 | 595.7 | 594.0 | 596.1 |
| 596.4 | 597.9 | 596.4 | 598.3 |
| 599.1 | 603.9 | 599.2 | 601.3 |
| 603.9 | 606.3 | 604.8 | 607.0 |
| 609.0 | 610.0 | 609.1 | 612.7 |
| 614.7 | 619.5 | 614.7 | 618.9 |
| 621.3 | 625.1 | 622.6 | 625.0 |
| 626.0 | 628.7 | 626.2 | 645.0 |
| 712.1 | 719.4 | 723.0 | 718.9 |
| 725.5 | 725.5 | 725.5 | 725.5 |
| 735.9 | 741.7 | 747.3 | 738.8 |
| 751.4 | 751.8 | 752.4 | 751.4 |
| 759.4 | 761.2 | 764.3 | 760.1 |
| 784.8 | 785.5 | 786.0 | 785.3 |
| 791.0 | 801.4 | 820.2 | 793.4 |
| 820.3 | 820.3 | 820.5 | 820.4 |
| 851.5 | 853.6 | 862.1 | 852.2 |

The Lyddane–Sachs–Teller relation checks the bookkeeping: the product of the squared frequencies with the field, over that without it, has to equal ε(0)/ε∞ along q. Along x the product is 2.864, and 10.989/3.837 = 2.864. Along y the product is 2.809, and 11.266/4.011 = 2.809. Along z the product is 3.201, and 12.508/3.908 = 3.201.

Over all directions the highest polar vibration reaches 871 cm⁻¹, against 852 without the field.

#### Error bars

The mean of ε∞ is 3.92 ± 0.01. None of the tests changes it in these digits.

The mean static permittivity is 11.59 ± 0.05. Worked out again, it changes by 0.048 with every frequency raised by 0.18%, as the tests moved the first frozen mode, with its noise added in quadrature; by 0.008 with the Born charges raised by the program's estimate of their error. In quadrature those give 0.048.

The error bars are numerical, and rounded up. They leave out the functional's own error, which is usually the larger, and all effects of temperature.

### Ordering F1-12 (P1)

#### The electrons' response

A steady field polarises the electrons while the nuclei stay where they are. Density-functional perturbation theory gives that response, local fields included, here in r²SCAN in our DFT code, starting from a mesh of 3×4×3 k-points. The cell is the one that was relaxed for the vibrations, in r²SCAN+rVV10, and the axes are its Cartesian ones. The gap in this run is 1.68 eV.

It printed the following, with the sites numbered from 0 in the order Li1, Li2, O1, O2, O3, O4, O5, O6, O7, O8, O9, O10, O11, O12, O13, O14, O15, O16, O17, O18, O19, O20, O21, O22, O23, O24, O25, O26, O27, Rb1, Rb2, Rb3, Ag1, Ag2, Sb1, Sb2, Sb3, Sb4, Sb5, Sb6, Sb7, Sb8, Sb9, Tl1, Tl2.

```
  ε∞ (high-frequency dielectric tensor):
        3.819983    -0.081351    -0.276835
       -0.081351     3.948981     0.146438
       -0.276835     0.146438     3.863263
  Born effective charges Z* (e; rows j = field, columns β = displacement):
    site 0:
         1.09011    0.01334    0.03183
         0.01118    1.12995   -0.07165
         0.01378   -0.07595    1.04006
    site 1:
         0.98949   -0.01607    0.14055
        -0.00401    0.80749   -0.03360
         0.21032   -0.06518    1.01387
    site 2:
        -1.76776    0.35525    0.34358
         0.38861   -1.91232   -0.14010
         0.24181   -0.09401   -2.23530
    site 3:
        -1.76788    0.29958    0.29451
         0.37572   -1.79577   -0.38743
         0.33228   -0.32370   -2.18494
    site 4:
        -1.92774   -1.06981    0.32635
        -1.09133   -2.84967    0.40471
         0.32163    0.40087   -1.43258
    site 5:
        -1.89517    0.49988    0.21357
         0.54489   -2.02646    0.04199
         0.21721   -0.25103   -2.01687
    site 6:
        -1.69135    0.40820    0.08525
         0.71221   -1.99714   -0.22806
         0.23453   -0.25483   -1.92884
    site 7:
        -1.78459   -0.88173    0.09332
        -0.90067   -2.67859    0.38613
        -0.01172    0.36860   -1.86055
    site 8:
        -1.64019    0.35737    0.30985
         0.52833   -2.31186    0.10099
         0.15119   -0.17204   -2.04249
    site 9:
        -1.72320    0.35118    0.31705
         0.52153   -1.85792   -0.09093
         0.20414   -0.19329   -2.01426
    site 10:
        -2.25342   -0.35373    0.27421
        -0.25363   -2.99620    0.60028
         0.69332    0.40353   -1.38298
    site 11:
        -1.64201    0.23832    0.35754
         0.31534   -1.76959   -0.42144
         0.20869   -0.40085   -2.24370
    site 12:
        -1.65732    0.29101    0.28130
         0.38582   -1.97215   -0.14323
         0.07238   -0.25218   -2.29591
    site 13:
        -1.67770   -0.80408    0.43931
        -0.84234   -2.94715    0.51572
         0.47490    0.57365   -1.66600
    site 14:
        -1.94403    0.08763    0.15925
         0.09026   -1.82020   -0.48649
         0.16436   -0.38998   -2.11634
    site 15:
        -1.77830    0.28101    0.26841
         0.20105   -1.82789   -0.25274
         0.20431   -0.33274   -2.31076
    site 16:
        -1.74676   -0.84359    0.48738
        -0.92600   -3.00716    0.46068
         0.53491    0.46339   -1.38310
    site 17:
        -2.06739    0.24435    0.13356
         0.24504   -1.76676   -0.53093
         0.19148   -0.37058   -2.01454
    site 18:
        -2.15947    0.36279    0.23289
         0.21610   -1.64336   -0.28848
         0.34658   -0.37313   -1.94337
    site 19:
        -1.90419   -0.80755    0.25499
        -0.87688   -2.83985    0.51115
         0.26566    0.48558   -1.44791
    site 20:
        -2.18389    0.25653    0.11726
         0.21557   -1.69156   -0.47096
         0.31153   -0.36785   -1.93003
    site 21:
        -2.04098    0.21935    0.15677
         0.13069   -1.61199   -0.41261
         0.29306   -0.42119   -2.00144
    site 22:
        -2.13826   -0.55558    0.14591
        -0.43436   -2.77794    0.57106
         0.25637    0.47781   -1.50431
    site 23:
        -2.25151   -0.02066    0.15425
        -0.25705   -1.70747   -0.47833
         0.36038   -0.31776   -1.92175
    site 24:
        -2.12259    0.11796    0.02449
        -0.12651   -1.70992   -0.53804
         0.13161   -0.40101   -1.88390
    site 25:
        -1.72799   -0.72788    0.31577
        -0.72219   -2.57581    0.32831
         0.14547    0.35011   -1.76847
    site 26:
        -1.67856    0.30313    0.28839
         0.24002   -1.72092   -0.26550
         0.16175   -0.19402   -2.44036
    site 27:
        -1.88614    0.15353    0.27817
         0.19230   -1.77546   -0.42539
         0.18128   -0.35235   -2.30054
    site 28:
        -1.72285   -0.93939    0.43128
        -0.86965   -2.56290    0.27349
         0.34857    0.32866   -1.63812
    site 29:
         1.39797   -0.06726    0.27191
        -0.04978    1.16913   -0.06247
         0.30925   -0.08539    1.37898
    site 30:
         1.43108    0.05193    0.22282
         0.05597    1.34382   -0.13976
         0.19626   -0.10131    1.25481
    site 31:
         1.47590   -0.01263    0.21662
        -0.01800    1.32333   -0.11360
         0.20082   -0.12525    1.38582
    site 32:
         1.61065   -0.06017    0.40535
        -0.04000    1.26121   -0.31152
         0.46547   -0.38560    1.18469
    site 33:
         1.59369    0.03082    0.46809
         0.09184    1.24966   -0.36078
         0.58311   -0.44245    1.21770
    site 34:
         4.42988    0.28416   -1.14805
         0.18423    5.37481    0.45016
        -1.25141    0.26570    4.13813
    site 35:
         3.56476   -0.00190   -1.29992
        -0.51698    5.37164   -0.38755
        -1.10872   -0.14161    4.45749
    site 36:
         3.08994   -0.17922   -1.07454
        -0.53003    5.85316   -0.22395
        -0.62444    0.22769    4.61482
    site 37:
         3.28328    0.34115   -1.21648
        -0.20024    5.39858    0.03048
        -0.94385    0.24194    5.20330
    site 38:
         4.09062    0.19958   -1.43253
        -0.03536    5.22669    0.19710
        -1.20338    0.35361    4.63131
    site 39:
         4.73031    0.44355   -0.93881
         0.77968    5.01926    0.51790
        -1.11756    0.53869    3.97230
    site 40:
         4.66535    0.63311   -0.73437
         1.02190    4.72720    1.06748
        -1.03744    0.83567    4.03436
    site 41:
         4.46251    0.59848   -0.95379
         1.03096    4.33592    0.79449
        -1.34991    0.56299    4.82276
    site 42:
         4.15725    0.30126   -1.02818
         0.71508    5.11819    0.81979
        -1.23229    0.52226    4.64803
    site 43:
         2.23217   -0.05258    0.56900
        -0.16006    1.74514   -0.50001
         0.18570   -0.28287    1.31971
    site 44:
         2.48631   -0.33062    0.71588
        -0.33920    1.69882   -0.30637
         0.66659   -0.23259    1.59122
  Z* charge neutrality: 2.340e-2 e pre-enforcement
  solved inside a basis spanned on kpoints, on 4×4×4 k-points, taken by the longest dipole's decay: ε∞ is read to err by 2.9e-2, Z* by 1.6e-1 e
```

From the change between its meshes, our DFT code puts the error of ε∞ at 0.029 and that of the charges at 0.16 e.

The principal values of the electronic permittivity ε∞ are 3.559, 3.854 and 4.218, with a mean of 3.877. Their square roots, 1.887, 1.963 and 2.054, are the refractive indices well below the gap and above the vibrations.

#### Born charges

A Born charge Z*(αβ) is the dipole along α that appears for each Å that the atom moves along β, which is also the force along β in a field along α. The charges have to sum to zero over the cell. Our DFT code's raw ones missed that by 0.023 e, which it took off itself. The printed tensors come to the following in e, for one atom of each site:

| Site | Atoms | Mean | Principal values of the symmetric part |
| --- | --- | --- | --- |
| Li1 | 1 | 1.087 | 0.99 1.10 1.17 |
| Li2 | 1 | 0.937 | 0.79 0.84 1.18 |
| O1 | 1 | -1.972 | -2.52 -1.97 -1.43 |
| O2 | 1 | -1.916 | -2.63 -1.68 -1.44 |
| O3 | 1 | -2.070 | -3.68 -1.33 -1.20 |
| O4 | 1 | -1.980 | -2.58 -1.94 -1.42 |
| O5 | 1 | -1.872 | -2.56 -1.80 -1.26 |
| O6 | 1 | -2.108 | -3.31 -1.82 -1.19 |
| O7 | 1 | -1.998 | -2.57 -2.06 -1.37 |
| O8 | 1 | -1.865 | -2.42 -1.84 -1.33 |
| O9 | 1 | -2.211 | -3.32 -2.21 -1.10 |
| O10 | 1 | -1.885 | -2.63 -1.61 -1.42 |
| O11 | 1 | -1.975 | -2.51 -1.98 -1.44 |
| O12 | 1 | -2.097 | -3.60 -1.52 -1.17 |
| O13 | 1 | -1.960 | -2.49 -1.88 -1.50 |
| O14 | 1 | -1.972 | -2.58 -1.78 -1.56 |
| O15 | 1 | -2.046 | -3.65 -1.48 -1.01 |
| O16 | 1 | -1.950 | -2.53 -1.91 -1.41 |
| O17 | 1 | -1.915 | -2.56 -1.77 -1.42 |
| O18 | 1 | -2.064 | -3.49 -1.41 -1.29 |
| O19 | 1 | -1.935 | -2.53 -1.90 -1.37 |
| O20 | 1 | -1.885 | -2.46 -1.85 -1.35 |
| O21 | 1 | -2.140 | -3.23 -1.88 -1.32 |
| O22 | 1 | -1.960 | -2.40 -2.15 -1.32 |
| O23 | 1 | -1.905 | -2.29 -2.11 -1.32 |
| O24 | 1 | -2.024 | -3.12 -1.65 -1.31 |
| O25 | 1 | -1.947 | -2.60 -1.81 -1.43 |
| O26 | 1 | -1.987 | -2.62 -1.78 -1.56 |
| O27 | 1 | -1.975 | -3.27 -1.57 -1.08 |
| Rb1 | 1 | 1.315 | 1.10 1.16 1.70 |
| Rb2 | 1 | 1.343 | 1.06 1.40 1.57 |
| Rb3 | 1 | 1.395 | 1.17 1.35 1.67 |
| Ag1 | 1 | 1.352 | 0.76 1.34 1.96 |
| Ag2 | 1 | 1.354 | 0.63 1.42 2.01 |
| Sb1 | 1 | 4.648 | 3.00 5.41 5.54 |
| Sb2 | 1 | 4.465 | 2.68 5.27 5.45 |
| Sb3 | 1 | 4.519 | 2.68 4.97 5.91 |
| Sb4 | 1 | 4.628 | 2.79 5.38 5.72 |
| Sb5 | 1 | 4.650 | 2.99 5.20 5.76 |
| Sb6 | 1 | 4.574 | 2.96 5.19 5.58 |
| Sb7 | 1 | 4.476 | 2.65 5.24 5.53 |
| Sb8 | 1 | 4.540 | 2.76 5.05 5.81 |
| Sb9 | 1 | 4.641 | 2.94 5.29 5.70 |
| Tl1 | 1 | 1.766 | 1.02 1.82 2.45 |
| Tl2 | 1 | 1.925 | 1.20 1.58 3.00 |

The mean Born charges are +1.01 on Li (nominally +1), -1.99 on O (nominally -2), +1.35 on Rb (nominally +1), +1.35 on Ag (nominally +1), +4.57 on Sb (nominally +5) and +1.85 on Tl (nominally +1). A Born charge differs from the ion's own charge because electrons shift along the bonds as their lengths change. The nominal charges are only those assumed for the formula, and needn't be the ions' own.

#### The lattice's part

In a slow field the ions move too, along the modes that were calculated for the vibrations at Γ. A mode with the mass-weighted eigenvector e has the dipole p(α) = Σ Z*(αβ) e(β)/√m, summed over the atoms, and adds 4π(e²/4πε₀) p(α) p(β)/(V ω²) to the permittivity, where e²/4πε₀ = 14.400 eV Å.

For the mode that adds most, at 36 cm⁻¹ (A), |p|² is 0.04283 e²/amu, ω² is 0.00484 eV/Å²/amu and V is 639.93 Å³. So it adds 4π × 14.400 × 0.04283/(639.93 × 0.00484) = 2.500 to the trace, or 0.833 to the mean. All the real modes that carry a dipole follow.

| cm⁻¹ | Symmetry | Dipole p (e/√amu) | Δε xx | yy | zz | yz | xz | xy | Mean |
| --- | --- | --- | --- | --- | --- | --- | --- | --- | --- |
| 36.3 | A | 0.1749 -0.1101 -0.0111 | 1.785 | 0.707 | 0.007 | 0.071 | -0.113 | -1.124 | 0.833 |
| 37.4 | A | -0.0169 0.0474 0.1149 | 0.016 | 0.123 | 0.726 | 0.299 | -0.106 | -0.044 | 0.288 |
| 46.2 | A | 0.1336 0.0128 0.0543 | 0.644 | 0.006 | 0.106 | 0.025 | 0.262 | 0.062 | 0.252 |
| 50.9 | A | 0.0970 -0.0676 0.0768 | 0.280 | 0.136 | 0.175 | -0.154 | 0.221 | -0.195 | 0.197 |
| 54.8 | A | 0.0261 -0.0456 -0.0722 | 0.017 | 0.053 | 0.133 | 0.084 | -0.048 | -0.030 | 0.068 |
| 55.5 | A | 0.0293 -0.0836 -0.0281 | 0.021 | 0.174 | 0.020 | 0.059 | -0.021 | -0.061 | 0.072 |
| 64.0 | A | 0.0148 0.0652 0.0648 | 0.004 | 0.080 | 0.079 | 0.079 | 0.018 | 0.018 | 0.054 |
| 64.5 | A | -0.0614 0.0011 0.0917 | 0.070 | 0.000 | 0.155 | 0.002 | -0.104 | -0.001 | 0.075 |
| 71.8 | A | 0.0591 0.0686 -0.0047 | 0.052 | 0.070 | 0.000 | -0.005 | -0.004 | 0.060 | 0.041 |
| 73.2 | A | 0.0685 -0.0159 -0.0449 | 0.067 | 0.004 | 0.029 | 0.010 | -0.044 | -0.016 | 0.033 |
| 77.1 | A | 0.0369 0.0064 -0.0167 | 0.018 | 0.001 | 0.004 | -0.001 | -0.008 | 0.003 | 0.007 |
| 81.5 | A | 0.0036 -0.0565 -0.0117 | 0.000 | 0.037 | 0.002 | 0.008 | 0.000 | -0.002 | 0.013 |
| 82.5 | A | -0.1033 0.0337 -0.0873 | 0.120 | 0.013 | 0.086 | -0.033 | 0.102 | -0.039 | 0.073 |
| 88.7 | A | 0.0032 0.0255 -0.0124 | 0.000 | 0.006 | 0.002 | -0.003 | 0.000 | 0.001 | 0.003 |
| 92.3 | A | -0.0825 -0.0870 -0.0079 | 0.061 | 0.068 | 0.001 | 0.006 | 0.006 | 0.065 | 0.043 |
| 93.3 | A | 0.0006 0.0506 -0.0019 | 0.000 | 0.023 | 0.000 | -0.001 | 0.000 | 0.000 | 0.008 |
| 100.7 | A | -0.1498 0.0144 -0.1070 | 0.170 | 0.002 | 0.087 | -0.012 | 0.122 | -0.016 | 0.086 |
| 100.9 | A | -0.0012 0.0584 -0.0773 | 0.000 | 0.026 | 0.045 | -0.034 | 0.001 | -0.001 | 0.024 |
| 102.2 | A | -0.1178 -0.1157 -0.0386 | 0.102 | 0.098 | 0.011 | 0.033 | 0.033 | 0.100 | 0.070 |
| 105.8 | A | -0.0991 -0.0302 -0.1049 | 0.067 | 0.006 | 0.076 | 0.022 | 0.071 | 0.021 | 0.050 |
| 106.7 | A | -0.0112 -0.0662 0.1066 | 0.001 | 0.030 | 0.077 | -0.048 | -0.008 | 0.005 | 0.036 |
| 112.0 | A | -0.1775 0.0649 -0.0463 | 0.193 | 0.026 | 0.013 | -0.018 | 0.050 | -0.071 | 0.077 |
| 114.8 | A | 0.0889 -0.0120 0.0516 | 0.046 | 0.001 | 0.016 | -0.004 | 0.027 | -0.006 | 0.021 |
| 123.4 | A | -0.0212 -0.0107 0.0035 | 0.002 | 0.001 | 0.000 | 0.000 | 0.000 | 0.001 | 0.001 |
| 130.5 | A | 0.0642 -0.1490 0.0605 | 0.019 | 0.100 | 0.017 | -0.041 | 0.018 | -0.043 | 0.045 |
| 132.8 | A | -0.2857 0.1177 -0.1690 | 0.356 | 0.060 | 0.125 | -0.087 | 0.210 | -0.147 | 0.180 |
| 136.6 | A | 0.2420 -0.0549 0.2130 | 0.241 | 0.012 | 0.187 | -0.048 | 0.212 | -0.055 | 0.147 |
| 138.0 | A | -0.0974 0.0055 -0.0239 | 0.038 | 0.000 | 0.002 | -0.001 | 0.009 | -0.002 | 0.014 |
| 142.2 | A | 0.1250 -0.0501 0.0942 | 0.059 | 0.010 | 0.034 | -0.018 | 0.045 | -0.024 | 0.034 |
| 143.5 | A | 0.0627 -0.0594 0.0780 | 0.015 | 0.013 | 0.023 | -0.017 | 0.018 | -0.014 | 0.017 |
| 145.9 | A | -0.0671 -0.0277 0.0738 | 0.016 | 0.003 | 0.020 | -0.007 | -0.018 | 0.007 | 0.013 |
| 150.6 | A | 0.0679 -0.0330 -0.0179 | 0.016 | 0.004 | 0.001 | 0.002 | -0.004 | -0.008 | 0.007 |
| 151.9 | A | -0.1499 0.0438 -0.0979 | 0.075 | 0.006 | 0.032 | -0.014 | 0.049 | -0.022 | 0.038 |
| 161.7 | A | 0.1313 -0.0935 -0.0018 | 0.051 | 0.026 | 0.000 | 0.000 | -0.001 | -0.036 | 0.025 |
| 175.3 | A | 0.0580 -0.1013 -0.1645 | 0.008 | 0.026 | 0.068 | 0.042 | -0.024 | -0.015 | 0.034 |
| 184.3 | A | -0.0839 0.1117 0.2137 | 0.016 | 0.028 | 0.103 | 0.054 | -0.041 | -0.021 | 0.049 |
| 188.6 | A | -0.1024 0.0765 0.1445 | 0.023 | 0.013 | 0.045 | 0.024 | -0.032 | -0.017 | 0.027 |
| 191.1 | A | 0.1881 -0.2268 -0.3252 | 0.074 | 0.108 | 0.223 | 0.155 | -0.129 | -0.090 | 0.135 |
| 197.8 | A | 0.0156 -0.0206 0.0616 | 0.000 | 0.001 | 0.007 | -0.002 | 0.002 | -0.001 | 0.003 |
| 200.0 | A | -0.2964 0.3672 0.2843 | 0.169 | 0.259 | 0.155 | 0.201 | -0.162 | -0.209 | 0.195 |
| 210.5 | A | -0.0213 0.0045 0.0086 | 0.001 | 0.000 | 0.000 | 0.000 | 0.000 | 0.000 | 0.000 |
| 214.8 | A | 0.2802 -0.1042 -0.1390 | 0.131 | 0.018 | 0.032 | 0.024 | -0.065 | -0.049 | 0.060 |
| 216.7 | A | -0.0361 -0.0235 -0.2123 | 0.002 | 0.001 | 0.074 | 0.008 | 0.013 | 0.001 | 0.026 |
| 220.8 | A | 0.2757 -0.3851 -0.5614 | 0.120 | 0.234 | 0.497 | 0.341 | -0.244 | -0.167 | 0.284 |
| 233.9 | A | -0.2804 0.1568 0.3102 | 0.110 | 0.035 | 0.135 | 0.068 | -0.122 | -0.062 | 0.093 |
| 235.5 | A | -0.1647 0.0009 -0.0464 | 0.038 | 0.000 | 0.003 | 0.000 | 0.011 | 0.000 | 0.014 |
| 244.2 | A | 0.0796 -0.1353 -0.2956 | 0.008 | 0.024 | 0.113 | 0.052 | -0.030 | -0.014 | 0.048 |
| 247.5 | A | 0.1399 -0.0361 -0.3017 | 0.025 | 0.002 | 0.114 | 0.014 | -0.053 | -0.006 | 0.047 |
| 250.6 | A | -0.1837 0.0983 0.2413 | 0.041 | 0.012 | 0.071 | 0.029 | -0.054 | -0.022 | 0.041 |
| 259.7 | A | 0.1005 0.1808 0.2344 | 0.012 | 0.037 | 0.063 | 0.048 | 0.027 | 0.021 | 0.037 |
| 264.4 | A | -0.3542 0.1516 0.2625 | 0.138 | 0.025 | 0.076 | 0.044 | -0.102 | -0.059 | 0.080 |
| 275.2 | A | -0.0307 -0.0278 -0.0569 | 0.001 | 0.001 | 0.003 | 0.002 | 0.002 | 0.001 | 0.002 |
| 281.0 | A | 0.0729 0.0356 -0.0933 | 0.005 | 0.001 | 0.008 | -0.003 | -0.007 | 0.003 | 0.005 |
| 284.3 | A | 0.0400 0.0941 -0.0522 | 0.002 | 0.008 | 0.003 | -0.005 | -0.002 | 0.004 | 0.004 |
| 286.8 | A | 0.1109 0.9012 0.0943 | 0.012 | 0.759 | 0.008 | 0.079 | 0.010 | 0.093 | 0.260 |
| 294.7 | A | 0.0447 0.0223 -0.1202 | 0.002 | 0.000 | 0.013 | -0.002 | -0.005 | 0.001 | 0.005 |
| 297.3 | A | 0.0395 -0.0356 -0.0239 | 0.001 | 0.001 | 0.000 | 0.001 | -0.001 | -0.001 | 0.001 |
| 299.2 | A | -0.3422 -0.5328 0.2829 | 0.101 | 0.244 | 0.069 | -0.129 | -0.083 | 0.157 | 0.138 |
| 305.5 | A | -0.2670 -0.4332 0.2231 | 0.059 | 0.155 | 0.041 | -0.080 | -0.049 | 0.095 | 0.085 |
| 309.2 | A | -0.8205 -1.2110 0.5222 | 0.541 | 1.179 | 0.219 | -0.509 | -0.345 | 0.799 | 0.647 |
| 314.0 | A | -0.5661 -0.9897 0.3941 | 0.250 | 0.764 | 0.121 | -0.304 | -0.174 | 0.437 | 0.378 |
| 316.2 | A | 0.2601 0.5358 -0.1623 | 0.052 | 0.221 | 0.020 | -0.067 | -0.032 | 0.107 | 0.098 |
| 319.8 | A | -0.1751 0.0125 0.3859 | 0.023 | 0.000 | 0.112 | 0.004 | -0.051 | -0.002 | 0.045 |
| 324.6 | A | -0.0600 -0.1787 -0.0239 | 0.003 | 0.023 | 0.000 | 0.003 | 0.001 | 0.008 | 0.009 |
| 326.7 | A | -0.1039 -0.2129 0.1296 | 0.008 | 0.033 | 0.012 | -0.020 | -0.010 | 0.016 | 0.018 |
| 335.5 | A | -0.1643 0.3516 0.2458 | 0.018 | 0.084 | 0.041 | 0.059 | -0.028 | -0.039 | 0.048 |
| 341.4 | A | 0.0742 0.0084 -0.1071 | 0.004 | 0.000 | 0.008 | -0.001 | -0.005 | 0.000 | 0.004 |
| 344.9 | A | -0.0391 -0.1031 0.0156 | 0.001 | 0.007 | 0.000 | -0.001 | 0.000 | 0.003 | 0.003 |
| 345.8 | A | 0.2175 0.1822 -0.0064 | 0.030 | 0.021 | 0.000 | -0.001 | -0.001 | 0.025 | 0.017 |
| 350.8 | A | -0.0925 -0.1707 -0.1660 | 0.005 | 0.018 | 0.017 | 0.018 | 0.010 | 0.010 | 0.014 |
| 355.0 | A | 0.1910 -0.1483 0.1540 | 0.022 | 0.013 | 0.014 | -0.014 | 0.018 | -0.017 | 0.017 |
| 362.3 | A | -0.3126 0.1179 -0.0789 | 0.057 | 0.008 | 0.004 | -0.005 | 0.014 | -0.022 | 0.023 |
| 366.0 | A | -0.2353 0.2443 0.0754 | 0.032 | 0.034 | 0.003 | 0.011 | -0.010 | -0.033 | 0.023 |
| 369.6 | A | -0.1296 0.0721 -0.1162 | 0.009 | 0.003 | 0.008 | -0.005 | 0.008 | -0.005 | 0.007 |
| 374.6 | A | 0.1514 0.1271 0.0447 | 0.013 | 0.009 | 0.001 | 0.003 | 0.004 | 0.011 | 0.008 |
| 383.2 | A | -0.2290 0.1792 -0.1365 | 0.027 | 0.017 | 0.010 | -0.013 | 0.016 | -0.021 | 0.018 |
| 400.9 | A | 0.1615 -0.0083 -0.0187 | 0.012 | 0.000 | 0.000 | 0.000 | -0.001 | -0.001 | 0.004 |
| 408.2 | A | 0.0015 0.0842 0.0594 | 0.000 | 0.003 | 0.002 | 0.002 | 0.000 | 0.000 | 0.002 |
| 410.9 | A | -0.1850 0.2590 0.1785 | 0.016 | 0.031 | 0.015 | 0.021 | -0.015 | -0.022 | 0.020 |
| 416.2 | A | -0.0718 -0.3660 -0.6052 | 0.002 | 0.059 | 0.163 | 0.098 | 0.019 | 0.012 | 0.075 |
| 422.3 | A | 0.2501 -0.1338 -0.1758 | 0.027 | 0.008 | 0.013 | 0.010 | -0.019 | -0.014 | 0.016 |
| 427.0 | A | 0.0792 0.1468 0.0789 | 0.003 | 0.009 | 0.003 | 0.005 | 0.003 | 0.005 | 0.005 |
| 432.4 | A | 0.5176 -0.4262 -0.1825 | 0.110 | 0.075 | 0.014 | 0.032 | -0.039 | -0.091 | 0.066 |
| 438.9 | A | -0.0972 -0.0228 -0.1997 | 0.004 | 0.000 | 0.016 | 0.002 | 0.008 | 0.001 | 0.007 |
| 444.5 | A | 0.1841 0.0818 0.0219 | 0.013 | 0.003 | 0.000 | 0.001 | 0.002 | 0.006 | 0.005 |
| 456.7 | A | -0.2539 0.4675 0.5272 | 0.024 | 0.081 | 0.102 | 0.091 | -0.049 | -0.044 | 0.069 |
| 457.4 | A | -0.1196 0.2115 0.3442 | 0.005 | 0.016 | 0.044 | 0.027 | -0.015 | -0.009 | 0.022 |
| 461.2 | A | -0.3489 0.5009 0.0202 | 0.044 | 0.091 | 0.000 | 0.004 | -0.003 | -0.063 | 0.045 |
| 462.9 | A | -0.1396 0.1152 0.2041 | 0.007 | 0.005 | 0.015 | 0.008 | -0.010 | -0.006 | 0.009 |
| 472.0 | A | -0.3149 0.0970 0.4801 | 0.034 | 0.003 | 0.080 | 0.016 | -0.052 | -0.011 | 0.039 |
| 477.1 | A | 0.2000 -0.3872 -0.1167 | 0.014 | 0.051 | 0.005 | 0.015 | -0.008 | -0.026 | 0.023 |
| 481.3 | A | 0.2648 -0.2442 -0.3537 | 0.023 | 0.020 | 0.042 | 0.029 | -0.031 | -0.021 | 0.028 |
| 486.9 | A | 0.5995 -0.3080 -0.1386 | 0.117 | 0.031 | 0.006 | 0.014 | -0.027 | -0.060 | 0.051 |
| 494.4 | A | -0.2456 0.0763 -0.0842 | 0.019 | 0.002 | 0.002 | -0.002 | 0.007 | -0.006 | 0.008 |
| 496.4 | A | -0.0869 0.1336 0.1100 | 0.002 | 0.006 | 0.004 | 0.005 | -0.003 | -0.004 | 0.004 |
| 503.9 | A | 0.1196 -0.1216 -0.0499 | 0.004 | 0.004 | 0.001 | 0.002 | -0.002 | -0.004 | 0.003 |
| 508.3 | A | 0.1092 -0.3925 -0.8659 | 0.004 | 0.046 | 0.223 | 0.101 | -0.028 | -0.013 | 0.091 |
| 514.0 | A | 0.5331 -0.3868 -0.7100 | 0.083 | 0.044 | 0.147 | 0.080 | -0.110 | -0.060 | 0.091 |
| 516.7 | A | 0.6011 -0.6341 -0.8249 | 0.104 | 0.116 | 0.196 | 0.151 | -0.143 | -0.110 | 0.139 |
| 522.2 | A | -0.0754 0.0801 0.1371 | 0.002 | 0.002 | 0.005 | 0.003 | -0.003 | -0.002 | 0.003 |
| 528.8 | A | -0.2002 0.2000 0.8347 | 0.011 | 0.011 | 0.192 | 0.046 | -0.046 | -0.011 | 0.071 |
| 535.8 | A | -0.0372 0.3234 0.2245 | 0.000 | 0.028 | 0.014 | 0.019 | -0.002 | -0.003 | 0.014 |
| 537.5 | A | -0.7045 0.0914 -0.9544 | 0.132 | 0.002 | 0.242 | -0.023 | 0.179 | -0.017 | 0.126 |
| 546.6 | A | -0.6030 0.2924 -0.4096 | 0.094 | 0.022 | 0.043 | -0.031 | 0.064 | -0.045 | 0.053 |
| 549.9 | A | -0.1222 0.2906 -0.0162 | 0.004 | 0.021 | 0.000 | -0.001 | 0.001 | -0.009 | 0.008 |
| 557.4 | A | -1.0061 0.3309 -0.0446 | 0.251 | 0.027 | 0.000 | -0.004 | 0.011 | -0.082 | 0.093 |
| 564.7 | A | -0.1641 0.1190 -0.2006 | 0.006 | 0.003 | 0.010 | -0.006 | 0.008 | -0.005 | 0.007 |
| 569.7 | A | -0.1377 -0.0800 -0.1788 | 0.004 | 0.002 | 0.008 | 0.003 | 0.006 | 0.003 | 0.005 |
| 573.1 | A | -0.0273 0.2015 0.5469 | 0.000 | 0.010 | 0.070 | 0.026 | -0.004 | -0.001 | 0.027 |
| 582.5 | A | 0.3160 -0.1700 0.1726 | 0.023 | 0.007 | 0.007 | -0.007 | 0.012 | -0.012 | 0.012 |
| 587.1 | A | 0.1272 0.0047 0.1776 | 0.004 | 0.000 | 0.007 | 0.000 | 0.005 | 0.000 | 0.004 |
| 589.1 | A | -0.0115 0.0540 -0.2183 | 0.000 | 0.001 | 0.011 | -0.003 | 0.001 | 0.000 | 0.004 |
| 592.5 | A | -0.3283 0.2050 -0.0551 | 0.024 | 0.009 | 0.001 | -0.002 | 0.004 | -0.015 | 0.011 |
| 597.8 | A | 0.1607 -0.0172 0.0208 | 0.006 | 0.000 | 0.000 | 0.000 | 0.001 | -0.001 | 0.002 |
| 600.5 | A | -0.2131 -0.0735 -0.1309 | 0.010 | 0.001 | 0.004 | 0.002 | 0.006 | 0.003 | 0.005 |
| 602.6 | A | 0.1332 -0.0130 0.1313 | 0.004 | 0.000 | 0.004 | 0.000 | 0.004 | 0.000 | 0.002 |
| 605.2 | A | -0.2548 0.0600 -0.3443 | 0.014 | 0.001 | 0.025 | -0.004 | 0.018 | -0.003 | 0.013 |
| 608.8 | A | 0.2148 -0.0715 0.2410 | 0.010 | 0.001 | 0.012 | -0.004 | 0.011 | -0.003 | 0.008 |
| 616.4 | A | -0.3083 0.1343 -0.0762 | 0.019 | 0.004 | 0.001 | -0.002 | 0.005 | -0.008 | 0.008 |
| 618.3 | A | -0.1204 0.1020 0.2264 | 0.003 | 0.002 | 0.010 | 0.005 | -0.005 | -0.002 | 0.005 |
| 625.1 | A | -0.1201 -0.0247 -0.4538 | 0.003 | 0.000 | 0.041 | 0.002 | 0.011 | 0.001 | 0.014 |
| 628.9 | A | -0.1039 0.0930 -0.0986 | 0.002 | 0.002 | 0.002 | -0.002 | 0.002 | -0.002 | 0.002 |
| 637.8 | A | 0.0389 -0.1747 0.0858 | 0.000 | 0.006 | 0.001 | -0.003 | 0.001 | -0.001 | 0.002 |
| 694.3 | A | -0.5393 -0.9521 0.3348 | 0.046 | 0.145 | 0.018 | -0.051 | -0.029 | 0.082 | 0.070 |
| 716.7 | A | 0.4469 0.8117 -0.3190 | 0.030 | 0.099 | 0.015 | -0.039 | -0.021 | 0.054 | 0.048 |
| 726.7 | A | 0.2972 0.5509 -0.1411 | 0.013 | 0.044 | 0.003 | -0.011 | -0.006 | 0.024 | 0.020 |
| 748.1 | A | 0.2299 0.4438 -0.1068 | 0.007 | 0.027 | 0.002 | -0.007 | -0.003 | 0.014 | 0.012 |
| 756.8 | A | 0.0767 0.1762 -0.0511 | 0.001 | 0.004 | 0.000 | -0.001 | -0.001 | 0.002 | 0.002 |
| 764.0 | A | 0.5632 0.9522 -0.3147 | 0.042 | 0.119 | 0.013 | -0.039 | -0.023 | 0.071 | 0.058 |
| 788.3 | A | 0.3464 0.6015 -0.1886 | 0.015 | 0.045 | 0.004 | -0.014 | -0.008 | 0.026 | 0.021 |
| 794.9 | A | 0.1647 0.2173 -0.0919 | 0.003 | 0.006 | 0.001 | -0.002 | -0.002 | 0.004 | 0.003 |
| 851.3 | A | 0.3919 0.5226 -0.1305 | 0.016 | 0.029 | 0.002 | -0.007 | -0.005 | 0.022 | 0.016 |

With ε∞, the static permittivity is:

```
12.106  -1.237  -1.338
-1.237  11.681   0.977
-1.338   0.977  10.525
```

Its principal values are 9.71, 10.65 and 13.95, with a mean of 11.44, of which the lattice gives 66%. It is the value at fixed cell shape, harmonic and at 0 K.

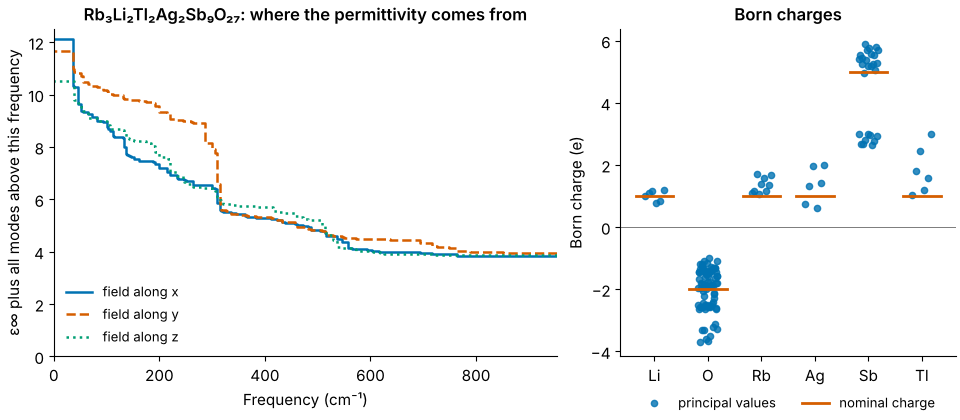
Left: the diagonal entries of the permittivity of ordering F1-12 (P1), as ε∞ plus what each real polar mode adds, summed from the highest mode down, so that they reach the static values at zero frequency. Right: the three principal values of the Born charge of each site, by element.

#### Longitudinal modes

A long longitudinal wave of polarisation carries its own field, which stiffens it. For a wave along the unit vector q, the dynamical matrix gains 4π(e²/4πε₀) (q·p)(q·p)′/(V q·ε∞·q) between any two polar modes. The table has the polar modes' frequencies in cm⁻¹, in order, without that field and for waves along each axis. A row needn't be one mode throughout, since the field mixes them.

| No field | q along x | q along y | q along z |
| --- | --- | --- | --- |
| 36.3 | 37.4 | 37.0 | 36.3 |
| 37.4 | 38.8 | 38.0 | 38.7 |
| 46.2 | 47.6 | 46.2 | 46.4 |
| 50.9 | 52.0 | 51.1 | 51.3 |
| 54.8 | 54.9 | 54.9 | 55.2 |
| 55.5 | 55.7 | 56.1 | 55.7 |
| 64.0 | 64.0 | 64.3 | 64.1 |
| 64.5 | 64.8 | 64.5 | 65.2 |
| 71.8 | 72.0 | 72.1 | 71.8 |
| 73.2 | 73.5 | 73.2 | 73.3 |
| 77.1 | 77.2 | 77.1 | 77.1 |
| 81.5 | 81.5 | 81.6 | 81.5 |
| 82.5 | 83.1 | 82.6 | 82.9 |
| 88.7 | 88.7 | 88.7 | 88.7 |
| 92.3 | 92.6 | 92.6 | 92.3 |
| 93.3 | 93.3 | 93.5 | 93.3 |
| 100.7 | 100.9 | 100.7 | 100.8 |
| 100.9 | 101.2 | 101.0 | 101.3 |
| 102.2 | 102.9 | 102.7 | 102.3 |
| 105.8 | 106.2 | 105.9 | 106.1 |
| 106.7 | 106.7 | 106.9 | 107.4 |
| 112.0 | 113.1 | 112.1 | 112.1 |
| 114.8 | 115.3 | 114.8 | 114.9 |
| 123.4 | 123.5 | 123.4 | 123.4 |
| 130.5 | 130.5 | 131.0 | 130.5 |
| 132.8 | 134.3 | 133.3 | 133.4 |
| 136.6 | 137.8 | 136.7 | 137.9 |
| 138.0 | 139.7 | 138.0 | 138.2 |
| 142.2 | 143.0 | 142.2 | 142.4 |
| 143.5 | 144.0 | 143.6 | 143.8 |
| 145.9 | 146.1 | 145.9 | 146.1 |
| 150.6 | 150.7 | 150.6 | 150.6 |
| 151.9 | 153.0 | 151.9 | 152.1 |
| 161.7 | 162.4 | 161.9 | 161.7 |
| 175.3 | 175.4 | 175.4 | 175.8 |
| 184.3 | 184.5 | 184.5 | 185.0 |
| 188.6 | 188.8 | 188.7 | 188.9 |
| 191.1 | 191.9 | 191.8 | 193.1 |
| 197.8 | 197.8 | 197.8 | 197.8 |
| 200.0 | 201.9 | 202.1 | 201.7 |
| 210.5 | 210.5 | 210.5 | 210.5 |
| 214.8 | 216.1 | 215.0 | 215.0 |
| 216.7 | 216.8 | 216.7 | 217.1 |
| 220.8 | 222.7 | 222.9 | 226.6 |
| 233.9 | 234.9 | 234.3 | 235.4 |
| 235.5 | 236.9 | 235.5 | 236.3 |
| 244.2 | 244.3 | 244.4 | 245.3 |
| 247.5 | 247.8 | 247.5 | 249.1 |
| 250.6 | 251.3 | 250.7 | 253.4 |
| 259.7 | 259.8 | 259.9 | 261.0 |
| 264.4 | 266.7 | 264.5 | 267.0 |
| 275.2 | 275.2 | 275.2 | 275.3 |
| 281.0 | 281.1 | 281.0 | 281.2 |
| 284.3 | 284.3 | 284.3 | 284.3 |
| 286.8 | 287.0 | 290.6 | 287.0 |
| 294.7 | 294.7 | 294.7 | 294.9 |
| 297.3 | 297.4 | 297.4 | 297.4 |
| 299.2 | 300.0 | 300.2 | 300.1 |
| 305.5 | 305.8 | 305.9 | 305.9 |
| 309.2 | 312.2 | 312.0 | 311.6 |
| 314.0 | 315.9 | 315.8 | 315.7 |
| 316.2 | 319.5 | 319.8 | 317.4 |
| 319.8 | 324.5 | 324.5 | 324.6 |
| 324.6 | 326.4 | 326.5 | 325.5 |
| 326.7 | 332.0 | 334.4 | 328.7 |
| 335.5 | 337.5 | 341.4 | 337.8 |
| 341.4 | 341.6 | 344.6 | 341.9 |
| 344.9 | 344.9 | 345.4 | 344.9 |
| 345.8 | 347.4 | 350.3 | 345.8 |
| 350.8 | 351.1 | 354.6 | 351.5 |
| 355.0 | 356.0 | 361.6 | 355.7 |
| 362.3 | 364.0 | 364.2 | 362.5 |
| 366.0 | 368.0 | 369.5 | 366.2 |
| 369.6 | 370.6 | 373.7 | 369.9 |
| 374.6 | 375.4 | 379.9 | 374.6 |
| 383.2 | 384.7 | 388.0 | 383.5 |
| 400.9 | 401.3 | 400.9 | 400.9 |
| 408.2 | 408.2 | 408.3 | 408.3 |
| 410.9 | 411.4 | 412.0 | 411.1 |
| 416.2 | 416.3 | 419.4 | 420.1 |
| 422.3 | 423.0 | 422.9 | 423.2 |
| 427.0 | 427.1 | 427.4 | 427.1 |
| 432.4 | 436.2 | 436.9 | 432.9 |
| 438.9 | 439.1 | 438.9 | 439.3 |
| 444.5 | 445.0 | 444.6 | 444.5 |
| 456.7 | 457.1 | 457.2 | 457.2 |
| 457.4 | 457.7 | 458.7 | 460.1 |
| 461.2 | 462.3 | 462.8 | 461.2 |
| 462.9 | 463.6 | 468.2 | 463.5 |
| 472.0 | 473.1 | 472.3 | 474.2 |
| 477.1 | 477.5 | 479.5 | 477.2 |
| 481.3 | 481.9 | 483.3 | 482.6 |
| 486.9 | 491.0 | 490.2 | 487.1 |
| 494.4 | 495.5 | 494.6 | 494.5 |
| 496.4 | 496.7 | 496.9 | 496.5 |
| 503.9 | 504.1 | 504.1 | 503.9 |
| 508.3 | 508.4 | 509.7 | 510.5 |
| 514.0 | 515.0 | 514.7 | 515.1 |
| 516.7 | 521.7 | 522.1 | 521.8 |
| 522.2 | 522.7 | 526.6 | 523.2 |
| 528.8 | 529.2 | 531.1 | 532.9 |
| 535.8 | 535.8 | 537.3 | 535.9 |
| 537.5 | 541.2 | 540.2 | 545.6 |
| 546.6 | 549.4 | 548.0 | 549.9 |
| 549.9 | 550.4 | 553.2 | 557.3 |
| 557.4 | 564.5 | 562.7 | 563.2 |
| 564.7 | 569.4 | 566.2 | 567.2 |
| 569.7 | 573.1 | 570.0 | 570.2 |
| 573.1 | 578.9 | 575.2 | 581.8 |
| 582.5 | 586.4 | 583.6 | 586.0 |
| 587.1 | 588.8 | 587.1 | 588.3 |
| 589.1 | 589.1 | 589.1 | 592.4 |
| 592.5 | 596.3 | 593.9 | 597.3 |
| 597.8 | 598.9 | 597.8 | 597.9 |
| 600.5 | 601.9 | 600.6 | 601.1 |
| 602.6 | 603.5 | 602.6 | 603.0 |
| 605.2 | 607.6 | 605.3 | 607.8 |
| 608.8 | 612.7 | 609.0 | 614.7 |
| 616.4 | 618.1 | 616.8 | 616.7 |
| 618.3 | 624.0 | 618.6 | 620.5 |
| 625.1 | 627.9 | 625.1 | 628.8 |
| 628.9 | 633.2 | 629.1 | 637.5 |
| 637.8 | 638.0 | 638.3 | 652.2 |
| 694.3 | 699.9 | 701.9 | 698.2 |
| 716.7 | 720.7 | 722.4 | 720.2 |
| 726.7 | 729.8 | 734.5 | 727.7 |
| 748.1 | 749.1 | 750.5 | 748.4 |
| 756.8 | 756.9 | 757.0 | 756.8 |
| 764.0 | 771.4 | 778.9 | 766.7 |
| 788.3 | 791.4 | 794.2 | 789.2 |
| 794.9 | 796.3 | 809.9 | 795.2 |
| 851.3 | 854.4 | 859.5 | 851.6 |

The Lyddane–Sachs–Teller relation checks the bookkeeping: the product of the squared frequencies with the field, over that without it, has to equal ε(0)/ε∞ along q. Along x the product is 3.169, and 12.106/3.820 = 3.169. Along y the product is 2.958, and 11.681/3.949 = 2.958. Along z the product is 2.724, and 10.525/3.863 = 2.724.

Over all directions the highest polar vibration reaches 868 cm⁻¹, against 851 without the field.

#### Error bars

The mean of ε∞ is 3.88 ± 0.03. Worked out again, it changes by 0.029 with ε∞ raised by the program's estimate of its error.

The mean static permittivity is 11.44 ± 0.43. Worked out again, it changes by 0.031 with every frequency raised by 0.11%, as the tests moved the first frozen mode, with its noise added in quadrature; by 0.419 with the Born charges raised by the program's estimate of their error; by 0.029 with ε∞ raised by the program's estimate of its error. In quadrature those give 0.421.

The error bars are numerical, and rounded up. They leave out the functional's own error, which is usually the larger, and all effects of temperature.

Weighted over these orderings, which stand for 100% of the polymorph, the mean of ε∞ is 3.91 ± 0.01, with a spread among them of 0.02, and that of the static permittivity is 11.6 ± 0.2, with a spread among them of 0.1.

```
Our DFT code, r²SCAN, ε∞ and the Born charges: 45 atoms (P1 at rest), 4×4×3 k-points, 500 eV, 12 s on one NVIDIA H100 GPU
Our DFT code, r²SCAN, ε∞ and the Born charges: 45 atoms (P1 at rest), 3×4×3 k-points, 500 eV, 130 s on one NVIDIA GB200 GPU
```

### Limits

The static value is harmonic, at 0 K and fixed cell shape, and leaves out any conduction by ions or electrons. The gap in r²SCAN is 1.69 eV. Such functionals usually make gaps too narrow, which makes ε∞ too high.

## Piezoelectricity, polarisation and second harmonics: polymorph F1 of Rb3Li2Tl2Ag2Sb9O27

Polymorph F1 of Rb3Li2Tl2Ag2Sb9O27 has several orderings, and each that is calculated stands for those nearest to it. At 300 K, ordering F1-1 (P1) stands for 78% and ordering F1-12 (P1) stands for 22% of the polymorph.

### Ordering F1-1 (P1)

#### Strained cells

The point group 1 has no inversion centre, so a strain can polarise the crystal. The relaxed cell was strained in each of the six ways, in both senses, with the atoms held at their fractional places. Each cell gave its polarisation as a Berry phase, its stress and its forces, in r²SCAN+rVV10 in our DFT code, on a mesh of 5×5×4 k-points. Shears are engineering strains, and a positive stress is a tension. The phases are along the cell's three vectors, in cycles, and only their changes mean anything. For each cell our DFT code printed the axis, the mesh, and the electronic, ionic and total phases, and returned the stress in GPa, as xx, yy, zz, yz, xz and xy, and the forces in eV/Å:

```
strain xx +1%
b1 5×5×4 0.63329277 194.74565968 195.37895245
b2 5×5×4 0.61019538 219.95695882 220.56715420
b3 5×5×4 -0.05971306 195.14397426 195.08426120
stress 2.3054 0.9555 0.7264 0.0458 -0.0910 -0.0359
Li1 0.07185 -0.01265 -0.00773
Li2 -0.06717 -0.00421 0.01329
O1 0.17322 -0.02262 0.02900
O2 -0.16389 0.07077 -0.01470
O3 0.06823 0.05889 -0.01138
O4 0.19498 -0.03939 0.01115
O5 -0.18116 0.03700 -0.01222
O6 0.07817 0.05758 -0.00951
O7 0.20316 -0.03544 -0.01006
O8 -0.17235 0.02236 -0.01490
O9 0.02110 0.07039 0.00245
O10 0.22629 -0.02704 0.00292
O11 -0.23446 0.03464 -0.01374
O12 0.03858 0.05646 -0.02757
O13 0.16370 -0.03403 -0.00279
O14 -0.20568 0.02049 -0.01340
O15 -0.03686 -0.06185 0.02824
O16 0.11145 -0.03215 0.01454
O17 -0.16866 0.04484 -0.01796
O18 -0.04291 -0.07647 0.02014
O19 0.13332 -0.07564 0.03096
O20 -0.10261 0.02799 -0.01475
O21 -0.08418 -0.07457 0.01539
O22 0.17124 -0.05061 0.03605
O23 -0.11172 0.03927 -0.00727
O24 -0.01774 -0.04960 -0.01182
O25 0.15583 -0.06068 0.02170
O26 -0.18571 0.05370 -0.03225
O27 -0.00910 0.00363 -0.00888
Rb1 -0.01796 0.00656 0.00768
Rb2 -0.00365 0.00643 0.00970
Rb3 -0.00983 0.00384 -0.01948
Ag1 0.00755 0.00501 0.00772
Ag2 -0.00030 0.00259 0.00714
Sb1 0.00070 -0.02934 -0.01943
Sb2 -0.03223 0.02068 0.02874
Sb3 0.03086 0.00160 -0.01322
Sb4 -0.02284 0.02945 0.03397
Sb5 0.04438 0.04876 0.01956
Sb6 -0.00512 0.01005 0.00886
Sb7 -0.02632 0.02397 -0.00513
Sb8 0.00303 -0.01884 -0.03089
Sb9 0.01359 -0.05644 -0.01018
Tl1 -0.03375 0.01560 -0.02382
Tl2 0.02497 -0.01100 0.00384

strain xx -1%
b1 5×5×4 0.63128004 194.74565968 195.37693972
b2 5×5×4 0.61251192 219.95695882 220.56947075
b3 5×5×4 -0.06157139 195.14397426 195.08240287
stress -2.4997 -1.0535 -0.7779 -0.0535 0.1173 0.0643
Li1 -0.07209 0.01111 0.01323
Li2 0.06847 0.00548 -0.01842
O1 -0.18641 0.03117 -0.02619
O2 0.17625 -0.08152 0.01295
O3 -0.07314 -0.06296 0.01143
O4 -0.21010 0.04900 -0.00883
O5 0.19644 -0.04557 0.01014
O6 -0.08433 -0.06312 0.00622
O7 -0.21912 0.04301 0.01156
O8 0.18658 -0.03038 0.01258
O9 -0.02535 -0.07398 -0.00297
O10 -0.24486 0.03381 -0.00053
O11 0.25149 -0.04298 0.01248
O12 -0.03997 -0.06115 0.02791
O13 -0.17660 0.04213 0.00500
O14 0.21899 -0.02897 0.01276
O15 0.03888 0.06638 -0.02893
O16 -0.11998 0.03872 -0.01495
O17 0.18065 -0.05248 0.01510
O18 0.04511 0.08366 -0.02126
O19 -0.14254 0.08464 -0.03087
O20 0.11080 -0.03398 0.01276
O21 0.08960 0.08053 -0.01628
O22 -0.18306 0.05763 -0.03546
O23 0.12030 -0.04635 0.00491
O24 0.02086 0.05264 0.01343
O25 -0.16552 0.06986 -0.01814
O26 0.20103 -0.06094 0.03141
O27 0.01090 -0.00414 0.01140
Rb1 0.02021 -0.00680 -0.00919
Rb2 0.00424 -0.00720 -0.00870
Rb3 0.00973 -0.00470 0.02127
Ag1 -0.00761 -0.00571 -0.00767
Ag2 -0.00002 -0.00228 -0.00734
Sb1 -0.00409 0.03079 0.01790
Sb2 0.03219 -0.02223 -0.03152
Sb3 -0.03559 -0.00039 0.01672
Sb4 0.02940 -0.03096 -0.03701
Sb5 -0.04262 -0.05242 -0.01995
Sb6 0.00782 -0.01159 -0.00819
Sb7 0.02764 -0.02555 0.00553
Sb8 -0.00616 0.02082 0.03314
Sb9 -0.01824 0.06273 0.00930
Tl1 0.03692 -0.01712 0.02769
Tl2 -0.02708 0.01132 -0.00445

strain yy +1%
b1 5×5×4 0.63180515 194.74565968 195.37746483
b2 5×5×4 0.61166793 219.95695882 220.56862675
b3 5×5×4 -0.05925476 195.14397426 195.08471950
stress 0.9540 2.6377 0.8047 -0.2300 -0.1982 0.3091
Li1 0.03615 -0.03206 0.02689
Li2 -0.03833 0.04465 -0.02617
O1 0.01685 -0.03237 0.00228
O2 -0.05098 0.04456 -0.02436
O3 0.01613 -0.07263 0.05522
O4 0.01022 0.00904 0.00486
O5 -0.01552 0.00352 -0.02078
O6 0.01467 -0.07578 0.04014
O7 0.03795 -0.00114 0.02178
O8 -0.00547 -0.01012 -0.00782
O9 0.02861 0.00314 0.02992
O10 0.03567 0.00822 0.01008
O11 -0.03843 -0.01192 -0.00603
O12 0.00644 -0.04605 0.01676
O13 0.04379 -0.01173 0.02813
O14 -0.04916 0.01350 -0.01131
O15 -0.02916 0.01266 -0.01971
O16 0.03821 -0.05580 0.00776
O17 -0.02957 0.06385 0.00301
O18 0.00208 0.09617 -0.05426
O19 0.05276 -0.10109 0.00034
O20 -0.03247 0.07667 -0.01141
O21 -0.01723 0.06623 -0.04956
O22 0.04152 -0.10011 0.00594
O23 -0.03705 0.07611 0.00514
O24 -0.02678 0.00130 -0.04082
O25 0.02416 -0.08902 -0.00431
O26 -0.03019 0.09035 -0.01460
O27 -0.00632 -0.00491 -0.00887
Rb1 -0.00472 0.01763 0.00031
Rb2 -0.00629 -0.00346 0.00306
Rb3 0.00025 -0.02347 -0.00791
Ag1 0.01214 0.01171 0.01404
Ag2 0.00005 0.00220 0.01201
Sb1 -0.02212 0.01501 -0.00551
Sb2 -0.01824 -0.04035 0.01739
Sb3 -0.02889 0.00645 0.01897
Sb4 0.03618 -0.00741 -0.02965
Sb5 0.06292 0.01467 -0.00427
Sb6 -0.01966 -0.02245 0.01658
Sb7 -0.01288 0.00245 -0.00437
Sb8 -0.00551 0.02836 0.00347
Sb9 0.00182 0.04142 0.02917
Tl1 -0.01954 -0.01222 -0.02580
Tl2 0.02590 0.00420 0.00424

strain yy -1%
b1 5×5×4 0.63281026 194.74565968 195.37846994
b2 5×5×4 0.61095744 219.95695882 220.56791626
b3 5×5×4 -0.06199686 195.14397426 195.08197740
stress -1.0549 -2.8275 -0.8688 0.2761 0.2211 -0.3472
Li1 -0.03309 0.03187 -0.02424
Li2 0.03709 -0.04627 0.02400
O1 -0.01801 0.03366 -0.00205
O2 0.05581 -0.04769 0.02651
O3 -0.01687 0.08293 -0.06269
O4 -0.01179 -0.01100 -0.00615
O5 0.01883 -0.00373 0.02343
O6 -0.01711 0.08353 -0.05103
O7 -0.04225 -0.00050 -0.02509
O8 0.00854 0.01087 0.00874
O9 -0.03428 0.00466 -0.03587
O10 -0.03935 -0.00944 -0.01132
O11 0.04224 0.01289 0.00738
O12 -0.00738 0.05379 -0.02318
O13 -0.04774 0.01329 -0.02860
O14 0.05385 -0.01505 0.01306
O15 0.03248 -0.01462 0.02428
O16 -0.04275 0.05999 -0.00704
O17 0.03224 -0.06849 -0.00490
O18 -0.00137 -0.10738 0.06308
O19 -0.05944 0.10932 -0.00021
O20 0.03648 -0.08245 0.00973
O21 0.01941 -0.07459 0.05735
O22 -0.04528 0.10742 -0.00576
O23 0.04320 -0.08321 -0.00759
O24 0.03062 -0.00801 0.04746
O25 -0.02751 0.09466 0.00590
O26 0.03394 -0.09534 0.01508
O27 0.00809 0.00500 0.01322
Rb1 0.00571 -0.01971 -0.00037
Rb2 0.00680 0.00406 -0.00209
Rb3 -0.00129 0.02545 0.00812
Ag1 -0.01311 -0.01216 -0.01441
Ag2 -0.00034 -0.00099 -0.01278
Sb1 0.02220 -0.01722 0.00411
Sb2 0.01732 0.04408 -0.02134
Sb3 0.02950 -0.00606 -0.01925
Sb4 -0.03849 0.00612 0.03161
Sb5 -0.06733 -0.01497 0.00379
Sb6 0.02193 0.02416 -0.01635
Sb7 0.01310 -0.00234 0.00460
Sb8 0.00440 -0.03034 -0.00236
Sb9 -0.00206 -0.04570 -0.03105
Tl1 0.02053 0.01409 0.02851
Tl2 -0.02747 -0.00461 -0.00424

strain zz +1%
b1 5×5×4 0.63223249 194.74565968 195.37789217
b2 5×5×4 0.61175943 219.95695882 220.56871826
b3 5×5×4 -0.06044448 195.14397426 195.08352978
stress 0.7274 0.7967 2.6040 0.3263 -0.1318 -0.1648
Li1 0.01353 0.00643 0.08481
Li2 -0.01428 0.00738 -0.06236
O1 0.03651 0.00891 0.19569
O2 -0.05247 -0.02410 -0.18789
O3 -0.03208 -0.02853 0.00796
O4 0.04511 0.02756 0.18221
O5 -0.05605 -0.04143 -0.16581
O6 -0.01599 -0.04256 -0.02521
O7 0.06986 0.01473 0.16233
O8 -0.05703 -0.04021 -0.13209
O9 -0.00721 -0.01975 0.02470
O10 0.07168 0.03172 0.12157
O11 -0.07231 -0.02952 -0.15880
O12 -0.00493 -0.02221 0.01988
O13 0.06017 0.02310 0.14279
O14 -0.05862 0.02014 -0.15997
O15 0.01704 0.02546 -0.02147
O16 0.04591 0.01851 0.20711
O17 -0.04324 -0.00708 -0.22575
O18 0.00681 0.02330 -0.02769
O19 0.03611 0.00355 0.22288
O20 -0.02999 0.01950 -0.21070
O21 0.01425 0.04431 -0.04207
O22 0.03463 -0.02372 0.17762
O23 -0.04115 0.00305 -0.19592
O24 0.02632 0.01274 -0.02027
O25 0.04261 -0.02135 0.18827
O26 -0.04403 0.01046 -0.17673
O27 0.00889 0.01173 0.04879
Rb1 0.00966 -0.00862 0.01569
Rb2 0.00303 0.00196 0.00906
Rb3 0.00172 0.00819 0.00038
Ag1 -0.00700 0.00590 0.00447
Ag2 -0.01411 0.00798 0.01399
Sb1 -0.00550 -0.00511 0.02370
Sb2 0.02001 0.01955 -0.03854
Sb3 0.00154 -0.02182 -0.01847
Sb4 0.00346 0.03302 0.02756
Sb5 -0.02783 -0.04204 -0.02000
Sb6 0.01257 -0.00476 -0.02208
Sb7 -0.00198 -0.00239 0.03092
Sb8 -0.01254 0.00353 0.01388
Sb9 -0.00020 -0.00106 0.00501
Tl1 0.00443 -0.00107 -0.00913
Tl2 0.01270 -0.00535 -0.01034

strain zz -1%
b1 5×5×4 0.63239105 194.74565968 195.37805073
b2 5×5×4 0.61096368 219.95695882 220.56792251
b3 5×5×4 -0.06081236 195.14397426 195.08316190
stress -0.7768 -0.8775 -2.8833 -0.3736 0.1168 0.1649
Li1 -0.00941 -0.01006 -0.08908
Li2 0.01251 -0.00578 0.06634
O1 -0.04020 -0.01353 -0.22049
O2 0.05709 0.03047 0.21341
O3 0.03251 0.02960 -0.00690
O4 -0.04895 -0.03437 -0.20488
O5 0.06181 0.04903 0.18668
O6 0.01418 0.04530 0.02641
O7 -0.07434 -0.02098 -0.18731
O8 0.06254 0.04746 0.15023
O9 0.00414 0.02302 -0.02423
O10 -0.07820 -0.03819 -0.14077
O11 0.07865 0.03559 0.18120
O12 0.00341 0.02236 -0.02139
O13 -0.06490 -0.02794 -0.16486
O14 0.06157 -0.01914 0.18604
O15 -0.01585 -0.02520 0.02362
O16 -0.05001 -0.02342 -0.23685
O17 0.04568 0.01174 0.25554
O18 -0.00477 -0.02353 0.02904
O19 -0.03853 -0.00808 -0.25347
O20 0.03270 -0.01676 0.23991
O21 -0.01321 -0.04595 0.04206
O22 -0.03822 0.02087 -0.20220
O23 0.04599 -0.00148 0.22442
O24 -0.02579 -0.01462 0.01989
O25 -0.04779 0.01976 -0.21464
O26 0.05046 -0.00696 0.20172
O27 -0.00937 -0.01433 -0.05294
Rb1 -0.01063 0.00911 -0.01722
Rb2 -0.00299 -0.00217 -0.00862
Rb3 -0.00226 -0.00920 -0.00062
Ag1 0.00675 -0.00568 -0.00525
Ag2 0.01505 -0.00818 -0.01545
Sb1 0.00487 0.00699 -0.03372
Sb2 -0.02306 -0.02008 0.03995
Sb3 -0.00194 0.02304 0.02139
Sb4 -0.00248 -0.03652 -0.02458
Sb5 0.02900 0.04235 0.02648
Sb6 -0.01311 0.00319 0.02653
Sb7 0.00318 0.00331 -0.03569
Sb8 0.01246 -0.00255 -0.01455
Sb9 0.00030 0.00451 -0.00733
Tl1 -0.00362 0.00051 0.01200
Tl2 -0.01521 0.00651 0.01016

strain yz +2%
b1 5×5×4 0.63076495 194.74565968 195.37642463
b2 5×5×4 0.61125091 219.95695882 220.56820973
b3 5×5×4 -0.06095417 195.14397426 195.08302009
stress 0.0590 -0.5475 0.6321 2.1040 -0.2015 -0.6365
Li1 0.01766 0.04244 0.00327
Li2 -0.03477 -0.05158 0.02830
O1 0.05015 0.07023 0.03630
O2 -0.05341 -0.07088 -0.03662
O3 0.04226 0.16077 -0.07104
O4 0.06959 0.06596 0.07897
O5 -0.07085 -0.08606 -0.08537
O6 0.01523 0.10903 -0.10663
O7 0.01418 0.08209 0.03726
O8 -0.05940 -0.09147 -0.09005
O9 -0.00176 0.12001 -0.04625
O10 0.04572 0.05055 0.05903
O11 -0.06338 -0.05555 -0.08163
O12 -0.00263 0.07195 -0.04043
O13 0.04455 0.08033 0.02868
O14 -0.01493 -0.08043 0.00145
O15 -0.00795 -0.06698 0.04454
O16 0.02627 0.05286 0.03554
O17 -0.02263 -0.04932 -0.01757
O18 -0.04952 -0.17635 0.05921
O19 0.03295 0.04794 0.01521
O20 -0.00575 -0.06778 0.01571
O21 -0.03109 -0.15837 0.09422
O22 0.03977 0.05193 -0.03188
O23 -0.02584 -0.02758 0.01951
O24 -0.00162 -0.12365 0.03784
O25 0.03579 0.04986 -0.01400
O26 -0.06367 -0.05474 0.02921
O27 0.01479 0.00865 0.04280
Rb1 0.02267 0.00426 -0.01289
Rb2 -0.00289 0.00027 0.00125
Rb3 0.00438 -0.00595 0.02296
Ag1 -0.01296 0.00754 -0.00159
Ag2 -0.00682 0.02185 0.00790
Sb1 0.01415 -0.06185 -0.03820
Sb2 -0.01897 0.06715 0.05502
Sb3 0.03608 0.04985 -0.03354
Sb4 -0.02045 0.01064 0.09091
Sb5 0.00324 0.03922 -0.06235
Sb6 0.00028 0.02179 -0.00150
Sb7 -0.03333 -0.02389 -0.01529
Sb8 0.01356 -0.03872 -0.01645
Sb9 0.04360 0.03021 -0.03479
Tl1 0.02111 -0.00620 0.03019
Tl2 -0.00339 -0.02003 -0.03724

strain yz -2%
b1 5×5×4 0.63381959 194.74565968 195.37947926
b2 5×5×4 0.61152691 219.95695882 220.56848574
b3 5×5×4 -0.06036875 195.14397426 195.08360551
stress -0.1395 0.4637 -0.7652 -2.1084 0.2193 0.6124
Li1 -0.01415 -0.04439 -0.00458
Li2 0.03375 0.05309 -0.02801
O1 -0.05102 -0.07489 -0.04635
O2 0.05759 0.07549 0.04388
O3 -0.03924 -0.14424 0.06483
O4 -0.07129 -0.07659 -0.09298
O5 0.07417 0.09263 0.09647
O6 -0.01238 -0.09096 0.09766
O7 -0.01653 -0.08661 -0.04711
O8 0.06427 0.09824 0.10163
O9 0.00132 -0.10221 0.03855
O10 -0.04974 -0.05655 -0.06664
O11 0.06735 0.06424 0.09259
O12 0.00447 -0.05838 0.03272
O13 -0.04744 -0.08567 -0.03211
O14 0.01673 0.08222 0.00658
O15 0.00489 0.05600 -0.03816
O16 -0.02994 -0.05943 -0.04125
O17 0.02136 0.05368 0.02419
O18 0.04660 0.15830 -0.05082
O19 -0.03676 -0.04992 -0.01957
O20 0.00889 0.07013 -0.01185
O21 0.02796 0.13887 -0.08530
O22 -0.04214 -0.05384 0.02472
O23 0.03014 0.02946 -0.01622
O24 -0.00085 0.10913 -0.03091
O25 -0.03980 -0.04993 0.01015
O26 0.06896 0.05663 -0.01974
O27 -0.01753 -0.01813 -0.03944
Rb1 -0.02429 -0.00353 0.01159
Rb2 0.00378 -0.00121 0.00010
Rb3 -0.00470 0.00380 -0.02217
Ag1 0.01369 -0.00695 -0.00047
Ag2 0.00835 -0.02092 -0.01064
Sb1 -0.01474 0.06823 0.04471
Sb2 0.01318 -0.06540 -0.05699
Sb3 -0.03722 -0.04934 0.03063
Sb4 0.02193 -0.01766 -0.09843
Sb5 0.00270 -0.03338 0.05588
Sb6 0.00135 -0.02335 -0.00067
Sb7 0.03357 0.02462 0.01846
Sb8 -0.01475 0.03702 0.01770
Sb9 -0.04409 -0.02545 0.03515
Tl1 -0.02071 0.00514 -0.02677
Tl2 0.00226 0.02202 0.03898

strain xz +2%
b1 5×5×4 0.63446262 194.74565968 195.38012230
b2 5×5×4 0.61012487 219.95695882 220.56708370
b3 5×5×4 -0.06210425 195.14397426 195.08187001
stress -0.2326 -0.4603 -0.2738 -0.2241 1.6599 0.1371
Li1 -0.02023 0.02353 0.02804
Li2 0.02959 -0.04092 -0.03844
O1 0.04888 0.02286 0.12781
O2 -0.07222 -0.02756 -0.15395
O3 -0.00369 0.03358 -0.02043
O4 0.02623 0.03538 0.13457
O5 -0.06394 -0.02888 -0.14748
O6 0.00307 0.00575 0.00983
O7 0.02035 0.00252 0.16213
O8 -0.04045 -0.02404 -0.15489
O9 0.05351 -0.00410 0.00590
O10 0.05063 0.02811 0.15842
O11 -0.03419 -0.05220 -0.18014
O12 -0.02485 -0.02077 0.01285
O13 0.06960 0.03357 0.14000
O14 -0.02881 -0.00355 -0.14073
O15 0.02577 0.00155 0.01516
O16 0.08093 0.02101 0.13409
O17 -0.04796 -0.01604 -0.11239
O18 -0.00276 -0.02604 -0.01318
O19 0.08145 0.00707 0.09608
O20 -0.08246 -0.00310 -0.09470
O21 -0.00611 -0.01877 -0.01480
O22 0.08172 0.01565 0.09617
O23 -0.06918 -0.01326 -0.10435
O24 -0.04491 -0.00560 0.03056
O25 0.05630 0.01096 0.10866
O26 -0.09160 -0.03083 -0.11557
O27 -0.00479 0.00870 0.01630
Rb1 0.01557 0.02328 0.02175
Rb2 0.00818 -0.00576 0.01235
Rb3 -0.03306 -0.00096 -0.00028
Ag1 0.00233 0.00130 -0.01131
Ag2 0.00679 -0.00872 -0.02188
Sb1 0.01932 -0.02279 -0.02129
Sb2 0.03089 -0.01059 0.01363
Sb3 -0.06639 0.04561 0.02642
Sb4 0.02767 -0.01121 0.00408
Sb5 0.01780 0.01324 -0.04568
Sb6 0.02946 0.00752 0.00983
Sb7 0.00392 -0.02574 -0.01857
Sb8 -0.03667 -0.00356 0.00694
Sb9 0.00896 0.03585 0.01251
Tl1 -0.02518 0.00441 -0.00208
Tl2 0.00049 0.02353 0.02806

strain xz -2%
b1 5×5×4 0.63023610 194.74565968 195.37589578
b2 5×5×4 0.61262511 219.95695882 220.56958393
b3 5×5×4 -0.05907754 195.14397426 195.08489672
stress 0.1818 0.3774 0.2256 0.1965 -1.6666 -0.1329
Li1 0.02348 -0.02657 -0.02464
Li2 -0.02908 0.04359 0.03680
O1 -0.05858 -0.02066 -0.13499
O2 0.07920 0.02686 0.15977
O3 0.00471 -0.03199 0.02305
O4 -0.03642 -0.03611 -0.13991
O5 0.07258 0.02924 0.15189
O6 -0.00337 -0.00460 -0.01417
O7 -0.02985 -0.00173 -0.16524
O8 0.05213 0.02396 0.15849
O9 -0.05218 0.00682 -0.00659
O10 -0.06455 -0.02807 -0.16178
O11 0.04923 0.05248 0.18437
O12 0.02444 0.02027 -0.01429
O13 -0.07826 -0.03127 -0.14515
O14 0.03841 0.00051 0.14745
O15 -0.02670 -0.00145 -0.01388
O16 -0.08546 -0.01966 -0.14014
O17 0.05312 0.01230 0.11937
O18 0.00135 0.02551 0.01428
O19 -0.08465 -0.00369 -0.10251
O20 0.08539 0.00048 0.10107
O21 0.00417 0.01683 0.01531
O22 -0.08764 -0.01235 -0.10444
O23 0.07572 0.00902 0.11002
O24 0.04165 0.00434 -0.03028
O25 -0.06563 -0.00704 -0.11608
O26 0.10215 0.02870 0.12321
O27 0.00401 -0.01368 -0.01307
Rb1 -0.01612 -0.02453 -0.02151
Rb2 -0.00853 0.00490 -0.01331
Rb3 0.03483 0.00004 0.00086
Ag1 -0.00238 -0.00160 0.01005
Ag2 -0.00596 0.00769 0.02010
Sb1 -0.02032 0.02563 0.01922
Sb2 -0.03392 0.01113 -0.01586
Sb3 0.06254 -0.04284 -0.02185
Sb4 -0.02173 0.00762 -0.00698
Sb5 -0.01570 -0.01335 0.04417
Sb6 -0.02531 -0.00733 -0.00951
Sb7 -0.00350 0.02673 0.02003
Sb8 0.03324 0.00451 -0.00335
Sb9 -0.00958 -0.03382 -0.01467
Tl1 0.02596 -0.00452 0.00281
Tl2 -0.00290 -0.02232 -0.02814

strain xy +2%
b1 5×5×4 0.63139651 194.74565968 195.37705619
b2 5×5×4 0.61015886 219.95695882 220.56711768
b3 5×5×4 -0.06051790 195.14397426 195.08345636
stress -0.1908 0.5503 -0.3681 -0.6195 0.1583 2.3564
Li1 -0.01223 0.05870 0.04123
Li2 -0.00787 -0.07237 -0.04872
O1 -0.12464 0.11990 0.03091
O2 0.16840 -0.19280 0.00833
O3 0.08083 0.08218 0.02694
O4 -0.11757 0.12652 0.01407
O5 0.08815 -0.14211 -0.00399
O6 0.08326 0.07806 -0.00068
O7 -0.12566 0.14498 -0.02978
O8 0.08490 -0.12773 -0.01465
O9 0.13753 0.09816 -0.01377
O10 -0.10410 0.13998 0.00366
O11 0.13244 -0.14885 -0.04012
O12 0.07746 0.04483 -0.01725
O13 -0.14010 0.17960 -0.01797
O14 0.11589 -0.18755 0.01231
O15 -0.10281 -0.08647 -0.00221
O16 -0.13657 0.17777 -0.02921
O17 0.17139 -0.12827 -0.00982
O18 -0.10765 -0.08197 -0.01362
O19 -0.19838 0.18496 -0.00922
O20 0.14685 -0.14516 0.01949
O21 -0.11026 -0.08592 -0.01535
O22 -0.14717 0.17252 0.00306
O23 0.17952 -0.16407 0.02300
O24 -0.10532 -0.05440 0.00211
O25 -0.17121 0.13213 0.01404
O26 0.14455 -0.15118 0.00098
O27 0.00258 -0.00469 -0.00611
Rb1 0.00733 -0.00777 0.01533
Rb2 0.01869 -0.01190 -0.00044
Rb3 -0.00212 0.00694 -0.00731
Ag1 0.02028 0.00394 0.01054
Ag2 0.01598 -0.00591 -0.00339
Sb1 -0.01363 -0.01343 -0.04595
Sb2 0.04859 -0.01131 -0.00039
Sb3 -0.03520 -0.04040 0.06133
Sb4 0.01078 0.08057 0.01375
Sb5 0.05298 0.11785 0.05557
Sb6 -0.02047 -0.04712 0.01682
Sb7 0.03845 -0.03681 -0.01826
Sb8 -0.01003 -0.03070 -0.03618
Sb9 -0.04611 0.02095 -0.02120
Tl1 0.01055 -0.00287 -0.01663
Tl2 0.00170 0.01123 0.04875

strain xy -2%
b1 5×5×4 0.63334470 194.74565968 195.37900438
b2 5×5×4 0.61253394 219.95695882 220.56949276
b3 5×5×4 -0.06077446 195.14397426 195.08319980
stress 0.0099 -0.7621 0.2918 0.6300 -0.1128 -2.3459
Li1 0.00990 -0.05716 -0.03655
Li2 0.01188 0.07085 0.04440
O1 0.11106 -0.10980 -0.02742
O2 -0.15236 0.18313 -0.01003
O3 -0.10259 -0.09605 -0.02681
O4 0.10418 -0.11858 -0.01179
O5 -0.07471 0.13309 0.00230
O6 -0.10446 -0.09323 -0.00335
O7 0.10957 -0.13456 0.03482
O8 -0.07418 0.12014 0.01158
O9 -0.15673 -0.11774 0.01337
O10 0.09136 -0.13326 0.00024
O11 -0.11729 0.14239 0.03666
O12 -0.09535 -0.05937 0.01978
O13 0.12514 -0.17035 0.02189
O14 -0.09610 0.17755 -0.01594
O15 0.11671 0.10107 0.00081
O16 0.11839 -0.16585 0.02882
O17 -0.15201 0.11289 0.00524
O18 0.12714 0.09825 0.01318
O19 0.17733 -0.16584 0.00902
O20 -0.13045 0.12981 -0.02038
O21 0.13074 0.10364 0.01364
O22 0.12916 -0.15710 -0.00220
O23 -0.16155 0.14687 -0.02499
O24 0.12115 0.07111 -0.00054
O25 0.15332 -0.11729 -0.00954
O26 -0.12615 0.13984 -0.00133
O27 0.00506 0.00902 0.00932
Rb1 -0.00748 0.00530 -0.01575
Rb2 -0.01746 0.01202 0.00167
Rb3 0.00396 -0.00486 0.00864
Ag1 -0.02366 -0.00522 -0.01219
Ag2 -0.01676 0.00573 0.00241
Sb1 0.01589 0.01709 0.04108
Sb2 -0.04635 0.01110 -0.00387
Sb3 0.03740 0.03665 -0.06104
Sb4 -0.01493 -0.07794 -0.01132
Sb5 -0.06762 -0.12469 -0.05164
Sb6 0.02562 0.05104 -0.01556
Sb7 -0.03457 0.03442 0.01842
Sb8 0.01109 0.02890 0.03857
Sb9 0.04795 -0.02444 0.01373
Tl1 -0.00684 0.00373 0.02045
Tl2 -0.00444 -0.01232 -0.04784
```

A change of one cycle is a polarisation of one electron's charge times that vector over the volume. For the strain yy the phases change by -0.00101, 0.00071, 0.00274 over 2%. Multiplying by the unstrained vectors, dividing by 638.63 Å³ and by the strain, and taking 1 e/Å² as 16.022 C/m² gives -0.005, 0.017, 0.035 C/m² along x, y and z. Here and below a 3×6 matrix has the polarisation along x, y and z as rows and the strains xx, yy, zz, yz, xz and xy as columns. With the atoms held, and averaged over the symmetry, the piezoelectric tensor e in C/m² is:

```
 0.016  -0.005   0.001  -0.016   0.016  -0.013
-0.016   0.017   0.009  -0.002  -0.018  -0.011
 0.024   0.035   0.005  -0.004  -0.019   0.002
```

Real atoms don't stay put. The strain's forces on them, Λ, shift them by Φ⁻¹Λ, where Φ is the force constants, and the Born charges turn those shifts into a polarisation. The shifts, in Å for a strain of 1, are the following for one atom of each site, along x, y and z:

| Site | xx | yy | zz | yz | xz | xy |
| --- | --- | --- | --- | --- | --- | --- |
| Li1 | 2.18 0.23 0.31 | 1.49 -1.73 1.57 | 0.43 -0.50 1.88 | -0.34 1.24 -0.85 | -0.14 0.13 0.60 | 0.92 1.17 0.55 |
| Li2 | -2.51 0.13 -0.60 | -1.55 2.17 -1.48 | -0.10 0.51 -1.74 | -0.16 -0.99 0.97 | 0.09 -0.55 -0.93 | -0.02 -0.79 -0.52 |
| O1 | 1.50 -0.42 -0.82 | -0.07 -0.51 0.09 | -0.58 -0.23 2.06 | 0.59 0.52 0.17 | -0.25 0.04 0.18 | 0.13 1.23 0.05 |
| O2 | -0.84 1.17 0.12 | 0.01 1.05 -0.24 | 0.41 0.36 -1.51 | 0.17 -0.36 0.03 | -0.41 0.32 -0.73 | 0.30 -1.75 0.02 |
| O3 | 0.62 -0.09 -0.33 | 1.06 -1.15 0.91 | -1.13 0.07 -0.63 | -0.29 0.63 -0.26 | -0.65 0.46 -0.68 | 1.17 -0.41 1.09 |
| O4 | 1.58 -0.51 -0.11 | 0.23 0.12 -0.04 | -0.29 -0.13 1.48 | -0.11 0.44 0.48 | 0.14 -0.10 0.46 | 0.11 1.36 -0.41 |
| O5 | -1.16 -0.14 0.68 | -0.33 -0.92 0.66 | 0.04 -0.06 -1.36 | -0.09 -0.36 -0.72 | 0.04 0.28 -0.43 | -0.23 -2.02 0.28 |
| O6 | 1.40 -0.45 0.54 | 1.90 -1.64 1.62 | 0.01 -0.31 0.35 | -0.99 0.62 -0.99 | 0.03 0.03 0.26 | 1.43 -0.16 0.88 |
| O7 | 1.50 -0.16 -0.21 | 0.84 0.35 0.17 | 0.26 -0.16 1.23 | -0.57 0.57 -0.23 | -0.06 -0.31 0.97 | 0.04 1.75 -0.80 |
| O8 | -1.26 -0.45 0.65 | 0.13 -1.32 0.80 | 0.09 -0.59 -0.97 | -0.70 -0.23 -0.75 | 0.26 -0.03 -0.62 | -0.16 -1.70 0.08 |
| O9 | 0.73 -0.02 0.40 | 2.22 -0.61 1.82 | 0.24 -0.11 0.76 | -1.08 0.51 -0.88 | -0.13 -0.07 0.15 | 1.31 0.23 0.74 |
| O10 | 1.16 0.55 -0.57 | 0.59 1.66 -0.61 | 0.20 0.42 0.87 | 0.06 -0.05 0.05 | -0.15 -0.35 0.96 | 0.06 1.55 -0.47 |
| O11 | -1.60 -0.32 0.24 | -0.41 -1.45 0.40 | 0.01 -0.66 -1.04 | -0.44 0.00 -0.04 | 0.06 -0.21 -0.77 | -0.03 -1.33 -0.10 |
| O12 | 0.50 0.33 -0.11 | 2.57 -0.08 1.60 | 0.50 0.29 1.25 | -0.05 0.05 -0.09 | -0.98 0.30 -0.19 | 1.08 -0.08 0.27 |
| O13 | 1.21 1.36 -1.25 | 0.63 1.38 -0.64 | 0.19 0.89 1.11 | 0.71 0.41 0.35 | 0.10 0.29 0.42 | -0.58 0.95 0.05 |
| O14 | -2.27 -0.10 0.30 | -0.61 0.14 -0.40 | 0.05 0.18 -1.57 | 0.10 -0.73 0.69 | -0.01 -0.14 -0.67 | 0.12 -1.13 -0.34 |
| O15 | 0.82 -0.16 1.02 | -0.35 0.23 -0.39 | 0.70 -0.17 0.01 | 0.98 -0.21 0.93 | 0.58 0.09 0.30 | -2.11 0.21 -1.34 |
| O16 | 1.48 0.82 -0.76 | -0.13 -0.97 -0.38 | -0.32 0.61 1.38 | 0.48 0.94 0.48 | 0.72 0.71 0.10 | -1.20 -0.02 -0.02 |
| O17 | -2.08 -0.26 0.66 | -0.22 0.92 -0.10 | -0.27 -0.47 -1.74 | 0.16 -0.56 0.06 | -0.32 -0.37 -0.28 | 0.63 0.24 -0.49 |
| O18 | 0.13 -0.74 0.66 | -1.32 -0.07 -1.21 | -0.03 -0.28 -0.63 | 0.22 -0.34 0.01 | 0.62 -0.27 0.31 | -1.63 -0.20 -1.69 |
| O19 | 1.36 -0.62 0.23 | -0.83 -2.22 0.02 | -0.33 0.04 1.14 | 0.23 0.74 -0.05 | 0.84 0.37 0.19 | -0.95 -0.35 0.20 |
| O20 | -0.70 -0.32 0.90 | 0.26 1.29 0.05 | -0.08 -0.12 -1.66 | -0.44 -0.83 -0.04 | -0.38 -0.48 -0.07 | 0.93 -0.33 -0.06 |
| O21 | -0.44 -0.44 0.26 | -1.67 0.41 -1.38 | 0.02 -0.16 -0.77 | 0.03 -0.39 0.27 | 0.70 -0.46 0.37 | -1.14 -0.06 -1.16 |
| O22 | 1.45 -0.22 0.45 | -0.90 -2.24 0.33 | -0.14 -0.19 1.51 | 0.48 0.84 -0.46 | 0.39 0.27 0.50 | -0.24 0.33 0.35 |
| O23 | -0.30 -0.34 0.43 | 0.84 1.72 0.09 | 0.25 -0.05 -1.38 | -0.90 -0.81 0.13 | -0.13 -0.54 -0.32 | 1.24 -0.39 -0.15 |
| O24 | -1.29 0.22 -0.73 | -2.32 1.15 -2.41 | 0.25 0.05 -0.59 | 0.38 -0.64 0.65 | 0.20 -0.29 0.17 | -0.56 0.02 -0.88 |
| O25 | 0.38 -0.53 -0.32 | -0.66 -1.74 0.24 | -0.17 -0.14 1.84 | 0.57 0.50 -0.36 | -0.22 0.38 0.37 | -0.17 0.33 0.17 |
| O26 | -1.32 0.27 -0.40 | 1.04 2.53 -0.35 | 0.62 0.33 -1.46 | -0.72 -0.98 0.48 | -0.50 -0.43 -0.77 | 0.87 -0.43 -0.36 |
| O27 | -2.08 1.17 -1.11 | -1.48 1.13 -1.53 | -0.59 0.52 -0.25 | 0.71 -0.11 0.91 | -0.69 0.33 -0.57 | 0.35 -0.45 -0.49 |
| Rb1 | -1.21 0.76 0.73 | -0.65 1.65 0.62 | 0.48 -0.18 0.56 | 0.35 -0.37 -0.51 | 0.12 0.58 0.32 | -0.02 -0.06 0.94 |
| Rb2 | 0.36 -0.33 -0.09 | -0.11 -0.76 -0.24 | 0.33 -0.84 -0.82 | -0.41 0.18 0.21 | 0.57 -0.37 -0.57 | -0.18 0.38 0.60 |
| Rb3 | 0.26 -0.72 -0.71 | 0.41 -1.09 0.48 | 0.21 -0.01 -0.44 | 0.52 -0.15 0.13 | -0.56 0.12 0.02 | -0.99 0.71 1.03 |
| Ag1 | 0.29 0.69 0.01 | -0.15 0.85 0.08 | -1.03 0.71 0.48 | 0.32 -0.02 -0.16 | -0.30 0.27 0.34 | 0.08 0.64 0.50 |
| Ag2 | -0.20 0.41 0.26 | -0.34 0.44 0.62 | -1.03 0.85 1.28 | -0.47 0.22 0.21 | 0.17 -0.02 -0.33 | 0.18 -0.06 0.14 |
| Sb1 | 0.39 -0.11 0.14 | -0.12 -0.26 0.15 | -0.19 0.06 0.05 | 0.29 0.05 0.07 | -0.04 0.27 -0.24 | -0.01 -0.32 -0.07 |
| Sb2 | 0.15 -0.35 0.47 | 0.10 -0.68 0.64 | -0.08 -0.22 -0.01 | -0.45 0.20 -0.40 | 0.27 -0.13 0.29 | -0.05 -0.16 -0.23 |
| Sb3 | -0.10 -0.22 0.20 | 0.28 -0.17 0.21 | 0.31 -0.22 -0.07 | -0.55 0.16 -0.31 | 0.00 -0.22 0.18 | -0.09 0.03 -0.18 |
| Sb4 | -0.41 0.40 -0.37 | 0.14 0.71 -0.50 | 0.10 0.19 -0.04 | 0.22 -0.24 0.44 | -0.04 -0.18 -0.04 | 0.09 0.15 -0.21 |
| Sb5 | -0.24 0.51 -0.30 | -0.01 0.47 -0.56 | -0.09 0.22 -0.13 | 0.54 -0.02 0.49 | 0.07 0.24 -0.26 | -0.34 -0.05 -0.16 |
| Sb6 | -0.05 -0.16 0.34 | -0.48 -0.47 0.03 | -0.50 -0.06 -0.27 | 0.10 0.15 -0.03 | 0.17 -0.03 0.02 | -0.30 -0.25 -0.11 |
| Sb7 | 0.42 -0.42 0.63 | -0.21 -0.37 0.07 | -0.07 -0.04 -0.08 | -0.33 0.01 -0.17 | 0.29 -0.18 0.13 | 0.33 -0.17 0.12 |
| Sb8 | 0.01 -0.13 -0.12 | 0.16 0.23 0.12 | 0.24 0.02 0.16 | -0.24 -0.21 -0.10 | -0.10 -0.07 -0.02 | 0.44 0.03 -0.06 |
| Sb9 | -0.18 0.23 -0.76 | 0.36 0.67 -0.12 | 0.22 0.08 0.31 | 0.29 -0.03 0.13 | -0.45 0.14 -0.31 | 0.33 -0.10 -0.04 |
| Tl1 | -0.64 -0.30 -1.54 | -0.98 -0.86 -0.89 | 0.02 -0.56 -1.26 | 0.29 0.02 0.19 | 0.04 -0.25 -0.45 | -0.88 0.70 1.28 |
| Tl2 | 0.99 -0.26 0.57 | 0.65 0.05 0.09 | 0.86 0.09 0.72 | 0.53 -0.38 -1.15 | 0.04 0.38 1.65 | -0.25 0.76 1.03 |

They add this to e, in C/m²:

```
-0.041  -0.056   0.016   0.029   0.054   0.028
 0.047   0.032  -0.010   0.030  -0.005   0.086
-0.045   0.044   0.023  -0.029   0.016   0.216
```

So the whole tensor is:

```
-0.026  -0.061   0.017   0.013   0.070   0.014
 0.032   0.050  -0.001   0.027  -0.023   0.074
-0.022   0.079   0.028  -0.033  -0.004   0.218
```

Its largest entry has a size of 0.22 ± 0.01 C/m². Worked out again, it changes by 0.003 with every frequency raised by 0.18%, as the tests moved the first frozen mode, with its noise added in quadrature.

The same shifts lower the elastic constants by ΛᵀΦ⁻¹Λ/V, from a mean of 262.6 GPa for C₁₁, C₂₂ and C₃₃ with the atoms held to 150.7. At zero field, in GPa, they are:

```
112.2   71.6   77.1   -6.3  -16.8   20.7
 71.6  202.0   71.7   -1.9  -15.1   32.4
 77.1   71.7  138.0   29.9  -53.8  -24.6
 -6.3   -1.9   29.9   80.0  -19.0  -38.5
-16.8  -15.1  -53.8  -19.0   60.1    6.9
 20.7   32.4  -24.6  -38.5    6.9   58.4
```

The response to a stress is d = e C⁻¹, in pC/N:

```
-1.95  -1.12   3.48   1.10   3.41   3.35
-0.27  -0.21   0.41   1.41   0.01   2.59
-4.69  -1.47   6.17   2.55   3.43  10.09
```

Over all directions, the largest longitudinal coefficient, the charge on two faces for a force across them, is 7.9 ± 0.5 pC/N, along (0.33, 0.26, 0.91). Worked out again, it changes by 0.48 with every frequency raised by 0.18%, as the tests moved the first frozen mode, with its noise added in quadrature. The strained cells' mesh, cutoff and step weren't tested, and aren't in these error bars. In Kelvin's form, which doubles the shear constants, the lowest eigenvalue of the elastic constants is 14.1 GPa.

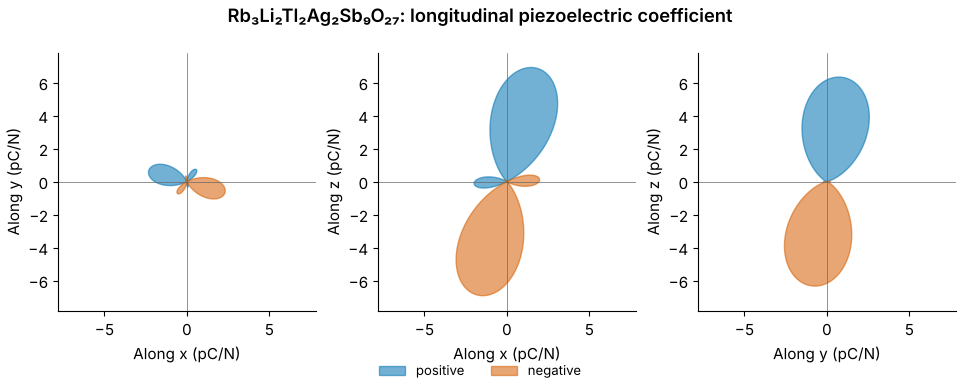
The longitudinal piezoelectric coefficient of ordering F1-1 (P1) in the three Cartesian planes. The distance from the centre is its size along that direction, and the colour its sign. A plane that looks empty has almost none.

#### Polarisation

The point group 1 is polar. A polarisation has a meaning only against a non-polar reference, and the nearest centrosymmetric arrangement that was found in this cell needs an atom to move by 2.08 Å, so none is given.

#### Second harmonics

Third-order perturbation theory in r²SCAN gives the electrons' static second-order susceptibility, half of which is the second-harmonic tensor. In pm/V, with the harmonic's polarisation as rows and the pump's pairs xx, yy, zz, yz, xz and xy as columns, it returned the susceptibility:

```
 1.8631   2.3134   1.0931   0.5392  -1.0620  -1.4616
-1.4616  -4.6768  -2.5724   0.7279   0.5392   2.3134
-1.0620   0.7279  -3.4722  -2.5724   1.0931   0.5392
```

Halved and averaged over the symmetry, that is:

```
 0.932   1.157   0.547   0.270  -0.531  -0.731
-0.731  -2.338  -1.286   0.364   0.270   1.157
-0.531   0.364  -1.736  -1.286   0.547   0.270
```

The largest static second-harmonic coefficient is d₂₂ = -2.3384 ± 0.0015 pm/V, and the root mean square for a powder is 2.12. That error bar is the program's own estimate, and leaves out the cutoff and the relaxation's tolerance, which can matter more. These are the limits at long wavelength. The indices' dispersion, which decides whether the phases can be matched, isn't included.

### Ordering F1-12 (P1)

#### Strained cells

The point group 1 has no inversion centre, so a strain can polarise the crystal. The relaxed cell was strained in each of the six ways, in both senses, with the atoms held at their fractional places. Each cell gave its polarisation as a Berry phase, its stress and its forces, in r²SCAN+rVV10 in our DFT code, on a mesh of 4×5×4 k-points. Shears are engineering strains, and a positive stress is a tension. The phases are along the cell's three vectors, in cycles, and only their changes mean anything. For each cell our DFT code printed the axis, the mesh, and the electronic, ionic and total phases, and returned the stress in GPa, as xx, yy, zz, yz, xz and xy, and the forces in eV/Å:

```
strain xx +1%
b1 4×5×4 -0.45109231 187.20531694 186.75422463
b2 4×5×4 0.10571249 193.23379931 193.33951180
b3 4×5×4 0.78767098 200.14054896 200.92821994
stress 2.2938 0.9563 0.7552 0.0524 -0.1083 -0.0711
Li1 0.05738 -0.01212 0.00330
Li2 -0.04846 0.00650 0.02766
O1 0.11243 0.00224 0.02672
O2 -0.14384 0.06959 -0.03805
O3 -0.00397 -0.01992 0.00174
O4 0.17052 -0.04204 0.02617
O5 -0.15108 0.03743 -0.01854
O6 0.01631 0.01993 -0.00738
O7 0.23094 -0.01320 0.00070
O8 -0.19812 0.02058 -0.00094
O9 0.04291 0.05903 -0.00472
O10 0.23603 -0.03796 0.01319
O11 -0.23773 0.01920 -0.00517
O12 0.07695 0.08331 -0.01763
O13 0.17334 -0.02114 0.02046
O14 -0.21231 0.03157 0.00647
O15 0.03049 0.07054 -0.00228
O16 0.16930 -0.05358 0.02736
O17 -0.19600 0.04375 -0.04979
O18 -0.03145 -0.03838 0.01344
O19 0.13447 -0.06285 0.03090
O20 -0.13859 0.04012 -0.03394
O21 -0.06068 -0.07030 0.03300
O22 0.14164 -0.08477 0.02826
O23 -0.15677 0.06369 -0.02403
O24 -0.02234 -0.06444 -0.00768
O25 0.14001 -0.03821 0.00598
O26 -0.15051 0.06226 -0.03021
O27 -0.05940 -0.04709 0.00716
Rb1 0.01642 -0.02344 -0.00804
Rb2 -0.01655 0.01020 0.01200
Rb3 0.01778 -0.01090 -0.00982
Ag1 -0.03151 -0.00448 -0.02249
Ag2 -0.00286 -0.00395 -0.02056
Sb1 0.02947 -0.03388 -0.00162
Sb2 -0.02727 -0.01216 -0.02621
Sb3 -0.00170 0.01681 -0.02180
Sb4 -0.00898 -0.00540 0.01846
Sb5 0.04723 -0.03630 -0.00583
Sb6 -0.01913 0.03950 0.02968
Sb7 0.00567 0.02567 -0.02072
Sb8 -0.01931 0.01360 0.02291
Sb9 0.03122 -0.02356 -0.00320
Tl1 0.10181 0.00613 0.02700
Tl2 -0.04373 0.01839 -0.00193

strain xx -1%
b1 4×5×4 -0.44764697 187.20531694 186.75766997
b2 4×5×4 0.10551253 193.23379931 193.33931184
b3 4×5×4 0.78739949 200.14054896 200.92794845
stress -2.4702 -1.0391 -0.7942 -0.0624 0.1358 0.1065
Li1 -0.06445 0.01300 -0.00292
Li2 0.05210 -0.00859 -0.03024
O1 -0.11856 -0.00105 -0.02175
O2 0.15245 -0.07825 0.03610
O3 0.00692 0.02328 -0.00257
O4 -0.18829 0.05046 -0.02389
O5 0.16678 -0.04567 0.01743
O6 -0.02011 -0.02282 0.00478
O7 -0.24918 0.02055 0.00299
O8 0.21137 -0.02637 0.00048
O9 -0.04532 -0.06622 0.00467
O10 -0.24884 0.04578 -0.00956
O11 0.25192 -0.02503 -0.00076
O12 -0.07846 -0.08846 0.01922
O13 -0.18312 0.02657 -0.02064
O14 0.22901 -0.03945 -0.01135
O15 -0.02898 -0.07899 0.00128
O16 -0.18363 0.06304 -0.02521
O17 0.21213 -0.05397 0.04871
O18 0.03140 0.04366 -0.01305
O19 -0.14388 0.07199 -0.02868
O20 0.14860 -0.04727 0.03157
O21 0.06151 0.07560 -0.03260
O22 -0.14834 0.09222 -0.02489
O23 0.16299 -0.06886 0.02215
O24 0.02239 0.07212 0.00712
O25 -0.14746 0.04238 -0.00373
O26 0.15790 -0.06828 0.02857
O27 0.06321 0.05154 -0.00994
Rb1 -0.01709 0.02642 0.00825
Rb2 0.01875 -0.01103 -0.01305
Rb3 -0.02065 0.01217 0.00978
Ag1 0.03122 0.00524 0.02167
Ag2 0.00310 0.00611 0.02123
Sb1 -0.03327 0.04015 0.00127
Sb2 0.03235 0.00863 0.02888
Sb3 0.00246 -0.01601 0.02502
Sb4 0.01221 0.00078 -0.02149
Sb5 -0.05804 0.04413 0.00961
Sb6 0.02200 -0.04772 -0.03226
Sb7 -0.00096 -0.02715 0.02145
Sb8 0.02609 -0.01470 -0.02609
Sb9 -0.03813 0.02616 0.00336
Tl1 -0.10899 -0.00683 -0.02167
Tl2 0.04686 -0.01921 0.00075

strain yy +1%
b1 4×5×4 -0.45071666 187.20531694 186.75460028
b2 4×5×4 0.10732710 193.23379931 193.34112642
b3 4×5×4 0.78632711 200.14054896 200.92687607
stress 0.9565 2.5708 0.8030 -0.1759 -0.1867 0.2599
Li1 0.03593 -0.01966 0.02541
Li2 -0.03924 0.03254 -0.02251
O1 0.03024 -0.07498 0.01923
O2 -0.05109 0.08707 -0.00196
O3 -0.00758 0.00716 -0.01482
O4 0.03061 -0.02072 -0.00345
O5 -0.04206 0.00902 -0.03926
O6 0.02610 -0.02334 0.03112
O7 0.02927 0.02592 0.00293
O8 -0.04557 -0.00384 -0.03485
O9 0.02844 -0.01291 0.03367
O10 0.04110 0.00319 0.01405
O11 -0.03019 -0.01281 -0.01141
O12 0.02132 -0.06212 0.04035
O13 0.01741 -0.00552 0.03347
O14 -0.02811 -0.00340 -0.01460
O15 0.00784 -0.07806 0.04633
O16 0.02883 -0.01521 0.02465
O17 -0.02544 -0.00337 -0.00575
O18 0.00510 0.07271 -0.01924
O19 0.05091 -0.07795 0.01739
O20 -0.03100 0.10011 -0.01580
O21 -0.01501 0.04744 -0.02169
O22 0.03051 -0.10148 0.00587
O23 -0.03388 0.09461 0.00386
O24 -0.02435 0.02641 -0.04345
O25 0.03499 -0.07320 -0.00289
O26 -0.04816 0.10283 -0.00441
O27 -0.02015 0.04430 -0.04242
Rb1 0.00500 0.02040 0.00419
Rb2 -0.00143 0.02573 0.01230
Rb3 0.00580 -0.01862 -0.00178
Ag1 -0.02295 -0.00645 -0.01355
Ag2 0.00174 -0.01140 -0.02618
Sb1 0.03759 0.06457 -0.03951
Sb2 -0.03412 -0.03314 0.00137
Sb3 -0.03075 0.01299 0.02940
Sb4 0.02021 -0.04128 0.00215
Sb5 0.00248 0.04574 -0.00910
Sb6 -0.01422 -0.07275 0.04057
Sb7 -0.01652 -0.02511 -0.04033
Sb8 -0.00738 0.00601 0.00244
Sb9 0.02631 0.01596 -0.00965
Tl1 0.07441 -0.04723 0.05515
Tl2 -0.02297 -0.00018 -0.00730

strain yy -1%
b1 4×5×4 -0.44802478 187.20531694 186.75729216
b2 4×5×4 0.10384505 193.23379931 193.33764436
b3 4×5×4 0.78879402 200.14054896 200.92934298
stress -1.0387 -2.7395 -0.8526 0.2154 0.2091 -0.2908
Li1 -0.03988 0.02059 -0.02702
Li2 0.04207 -0.03672 0.02413
O1 -0.02806 0.07728 -0.01529
O2 0.05556 -0.09331 -0.00045
O3 0.01113 -0.00540 0.01505
O4 -0.03386 0.02138 0.00398
O5 0.04589 -0.01043 0.03922
O6 -0.03054 0.02669 -0.04007
O7 -0.03160 -0.02943 -0.00160
O8 0.04802 0.00565 0.03871
O9 -0.03287 0.01872 -0.04014
O10 -0.04163 -0.00321 -0.01404
O11 0.02875 0.01453 0.00969
O12 -0.02203 0.07032 -0.04693
O13 -0.01780 0.00330 -0.03779
O14 0.03105 0.00562 0.01415
O15 -0.00423 0.08873 -0.05411
O16 -0.03078 0.01770 -0.02522
O17 0.02607 0.00438 0.00571
O18 -0.00837 -0.08185 0.02565
O19 -0.05527 0.08377 -0.01575
O20 0.03441 -0.10751 0.01551
O21 0.01533 -0.05634 0.03079
O22 -0.03381 0.10570 -0.00214
O23 0.03485 -0.09770 -0.00536
O24 0.02502 -0.03174 0.04938
O25 -0.03747 0.07711 0.00457
O26 0.04996 -0.10851 0.00331
O27 0.02161 -0.04788 0.04566
Rb1 -0.00446 -0.02189 -0.00335
Rb2 0.00255 -0.02841 -0.01262
Rb3 -0.00756 0.02143 0.00020
Ag1 0.02099 0.00713 0.01192
Ag2 -0.00181 0.01262 0.02684
Sb1 -0.04383 -0.07294 0.04432
Sb2 0.04143 0.03644 -0.00355
Sb3 0.03324 -0.01074 -0.02941
Sb4 -0.01841 0.03997 -0.00328
Sb5 -0.00878 -0.04799 0.01659
Sb6 0.01511 0.07874 -0.04608
Sb7 0.02183 0.02998 0.04063
Sb8 0.01359 -0.00874 -0.00513
Sb9 -0.03271 -0.01907 0.01105
Tl1 -0.07613 0.05150 -0.05392
Tl2 0.02337 0.00052 0.00619

strain zz +1%
b1 4×5×4 -0.44870916 187.20531694 186.75660778
b2 4×5×4 0.10537927 193.23379931 193.33917858
b3 4×5×4 0.78690481 200.14054896 200.92745377
stress 0.7571 0.7956 2.6558 0.3180 -0.1316 -0.1766
Li1 -0.00037 0.00881 0.04799
Li2 -0.00959 -0.00598 -0.07671
O1 0.03864 -0.00555 0.21720
O2 -0.03388 -0.01465 -0.22780
O3 0.00900 0.00245 0.01288
O4 0.03259 0.01779 0.24339
O5 -0.05118 -0.04216 -0.20158
O6 -0.02453 -0.01621 -0.02912
O7 0.07525 0.02103 0.11672
O8 -0.06785 -0.03799 -0.13188
O9 -0.01803 -0.01470 0.03084
O10 0.07965 0.03953 0.12562
O11 -0.07858 -0.02859 -0.11096
O12 -0.00811 -0.04733 0.00344
O13 0.06026 0.01619 0.13874
O14 -0.07041 -0.01940 -0.17231
O15 0.00216 -0.02623 0.02954
O16 0.04906 0.05528 0.20731
O17 -0.02263 -0.00663 -0.20708
O18 -0.00298 0.02054 -0.00626
O19 0.04086 0.00469 0.22839
O20 -0.03217 0.01585 -0.23916
O21 0.01520 0.03428 -0.02593
O22 0.03578 -0.03297 0.16848
O23 -0.04235 0.02338 -0.19861
O24 0.01358 0.02215 -0.02948
O25 0.04285 -0.00681 0.18017
O26 -0.04171 0.01938 -0.19212
O27 0.03079 0.03835 0.04251
Rb1 -0.01633 0.00961 -0.00336
Rb2 0.00054 -0.01536 0.00831
Rb3 -0.00794 0.01172 -0.00511
Ag1 -0.01506 -0.00834 -0.01752
Ag2 0.00313 -0.00418 -0.02177
Sb1 0.00113 0.00814 0.02622
Sb2 -0.01479 0.02619 -0.01820
Sb3 -0.00942 -0.03701 -0.01292
Sb4 0.00732 0.03350 0.02913
Sb5 -0.00399 -0.02601 0.02075
Sb6 0.01069 -0.02166 -0.08058
Sb7 -0.03117 -0.00333 0.02614
Sb8 0.02467 0.00684 0.00715
Sb9 0.00264 0.00827 0.01777
Tl1 0.04095 -0.02282 0.07265
Tl2 -0.01370 -0.00005 0.00710

strain zz -1%
b1 4×5×4 -0.45009040 187.20531694 186.75522654
b2 4×5×4 0.10581826 193.23379931 193.33961757
b3 4×5×4 0.78821472 200.14054896 200.92876369
stress -0.7924 -0.8606 -2.9268 -0.3690 0.1212 0.1827
Li1 -0.00145 -0.00992 -0.05428
Li2 0.01132 0.00510 0.08541
O1 -0.03626 -0.00237 -0.24066
O2 0.03354 0.02109 0.25591
O3 -0.00663 -0.00010 -0.01495
O4 -0.03397 -0.02528 -0.27009
O5 0.05319 0.04860 0.22626
O6 0.02563 0.01695 0.03156
O7 -0.08020 -0.02623 -0.13453
O8 0.07171 0.04540 0.15271
O9 0.01656 0.01457 -0.03160
O10 -0.08319 -0.04613 -0.14348
O11 0.08095 0.03504 0.12545
O12 0.00855 0.05114 0.00012
O13 -0.06197 -0.02341 -0.16161
O14 0.07401 0.02654 0.19500
O15 -0.00084 0.02460 -0.03095
O16 -0.05024 -0.06409 -0.23030
O17 0.02270 0.01208 0.23011
O18 0.00221 -0.01934 0.00624
O19 -0.04266 -0.00902 -0.25640
O20 0.03456 -0.01236 0.26856
O21 -0.01701 -0.03624 0.02741
O22 -0.03968 0.03027 -0.19234
O23 0.04534 -0.01964 0.22674
O24 -0.01546 -0.02090 0.02787
O25 -0.04507 0.00271 -0.20754
O26 0.04323 -0.01447 0.21804
O27 -0.03201 -0.03969 -0.05141
Rb1 0.01700 -0.00939 0.00408
Rb2 -0.00014 0.01630 -0.00828
Rb3 0.00796 -0.01169 0.00359
Ag1 0.01368 0.00827 0.01907
Ag2 -0.00287 0.00631 0.02470
Sb1 -0.00290 -0.00495 -0.03092
Sb2 0.02250 -0.03008 0.01070
Sb3 0.01055 0.04151 0.01423
Sb4 -0.00611 -0.04018 -0.02659
Sb5 -0.00395 0.03091 -0.01445
Sb6 -0.01239 0.01772 0.09000
Sb7 0.03777 0.00313 -0.03138
Sb8 -0.02027 -0.00870 -0.00955
Sb9 -0.00899 -0.00858 -0.01832
Tl1 -0.04346 0.02504 -0.07527
Tl2 0.01474 -0.00053 -0.00886

strain yz +2%
b1 4×5×4 -0.44883060 187.20531694 186.75648634
b2 4×5×4 0.10488878 193.23379931 193.33868809
b3 4×5×4 0.78766511 200.14054896 200.92821408
stress 0.0853 -0.4232 0.6248 2.0452 -0.2383 -0.5808
Li1 -0.01631 0.04120 -0.00030
Li2 -0.04258 -0.03210 0.00079
O1 0.01703 0.09065 0.00393
O2 -0.04448 -0.04828 -0.04260
O3 -0.01850 -0.03411 0.01231
O4 -0.00424 0.07189 0.05147
O5 -0.02847 -0.10814 -0.04912
O6 0.03850 0.08232 -0.03270
O7 0.03643 0.04409 0.04755
O8 -0.03684 -0.10131 -0.04846
O9 0.01128 0.10847 -0.04537
O10 0.07099 0.06045 0.09384
O11 -0.04457 -0.05314 -0.06106
O12 0.01378 0.11717 -0.10859
O13 0.05041 0.10931 0.05408
O14 -0.01378 -0.07904 -0.05718
O15 0.00880 0.16634 -0.05276
O16 0.05724 0.08890 0.10936
O17 -0.04529 -0.08247 -0.04745
O18 -0.01603 -0.10816 0.03953
O19 0.02741 0.05878 0.01851
O20 -0.00526 -0.09252 0.00036
O21 -0.01064 -0.12338 0.06727
O22 0.04527 0.01843 -0.05157
O23 -0.03582 -0.03082 0.04462
O24 -0.00555 -0.15630 0.04511
O25 0.02403 0.02538 -0.01943
O26 -0.03398 -0.04290 0.01920
O27 -0.02380 -0.09125 0.08239
Rb1 -0.00186 -0.00597 0.02091
Rb2 0.02098 0.01285 -0.04046
Rb3 -0.01906 -0.00383 0.02394
Ag1 0.00896 0.01545 0.00273
Ag2 0.01323 0.00052 0.00448
Sb1 0.02280 -0.10908 -0.00894
Sb2 0.00038 -0.01570 0.01883
Sb3 0.00554 0.00589 -0.08211
Sb4 -0.01211 0.00463 0.06532
Sb5 0.02820 -0.00277 -0.04205
Sb6 0.00463 0.12854 -0.04418
Sb7 -0.02266 -0.02870 0.00302
Sb8 -0.02004 0.03363 0.03730
Sb9 0.02026 -0.01292 0.03430
Tl1 -0.03985 0.07583 -0.07269
Tl2 0.01559 0.00213 0.00590

strain yz -2%
b1 4×5×4 -0.44993434 187.20531694 186.75538260
b2 4×5×4 0.10637588 193.23379931 193.34017520
b3 4×5×4 0.78732247 200.14054896 200.92787143
stress -0.1443 0.3585 -0.7465 -2.0517 0.2579 0.5645
Li1 0.01392 -0.04160 -0.00391
Li2 0.04444 0.03034 0.00367
O1 -0.01362 -0.09937 -0.00607
O2 0.04554 0.05245 0.04467
O3 0.02040 0.03320 -0.01250
O4 0.00490 -0.07892 -0.06186
O5 0.02959 0.11397 0.05479
O6 -0.03565 -0.06780 0.02434
O7 -0.03823 -0.05380 -0.05461
O8 0.03924 0.10683 0.05775
O9 -0.01060 -0.09438 0.03698
O10 -0.07238 -0.06693 -0.10140
O11 0.04488 0.05955 0.06634
O12 -0.00888 -0.09551 0.10114
O13 -0.05062 -0.11566 -0.06481
O14 0.01545 0.08570 0.06565
O15 -0.00220 -0.15040 0.04396
O16 -0.05636 -0.09642 -0.11531
O17 0.04459 0.08984 0.05983
O18 0.00925 0.09186 -0.03192
O19 -0.03071 -0.06056 -0.02229
O20 0.00803 0.09401 0.00515
O21 0.00626 0.10313 -0.05516
O22 -0.04936 -0.02010 0.04665
O23 0.03797 0.03260 -0.03835
O24 0.00036 0.14235 -0.03827
O25 -0.02456 -0.03115 0.01705
O26 0.03432 0.04592 -0.01306
O27 0.01929 0.07836 -0.08129
Rb1 0.00309 0.00812 -0.02225
Rb2 -0.02138 -0.00940 0.03858
Rb3 0.01980 0.00258 -0.02379
Ag1 -0.01206 -0.01474 -0.00399
Ag2 -0.01566 0.00399 -0.00262
Sb1 -0.02796 0.11168 0.01719
Sb2 0.00289 0.01576 -0.01083
Sb3 -0.00445 0.00034 0.08463
Sb4 0.01357 -0.01405 -0.06732
Sb5 -0.03208 0.00416 0.04470
Sb6 -0.00191 -0.13131 0.03214
Sb7 0.02639 0.03056 -0.00293
Sb8 0.02549 -0.03442 -0.04083
Sb9 -0.02538 0.01281 -0.03508
Tl1 0.04033 -0.07052 0.07292
Tl2 -0.01595 -0.00306 -0.00774

strain xz +2%
b1 4×5×4 -0.44956908 187.20531694 186.75574786
b2 4×5×4 0.10548415 193.23379931 193.33928346
b3 4×5×4 0.78851695 200.14054896 200.92906591
stress -0.2594 -0.4267 -0.2742 -0.2623 1.6978 0.1570
Li1 0.01381 0.00010 0.01513
Li2 0.06666 -0.05075 -0.01115
O1 0.09474 0.00902 0.09305
O2 -0.10715 -0.00352 -0.08664
O3 0.00175 -0.01139 0.01736
O4 0.05618 0.00767 0.08952
O5 -0.10522 -0.01758 -0.12747
O6 -0.00823 0.02687 -0.04580
O7 0.01520 0.02564 0.14954
O8 -0.05196 -0.04346 -0.16743
O9 0.01532 0.00210 -0.00362
O10 0.03722 0.05397 0.18631
O11 -0.02674 -0.03334 -0.17912
O12 -0.01073 0.00217 0.02504
O13 0.05442 0.00737 0.15452
O14 -0.01198 -0.00330 -0.16405
O15 0.03181 0.00319 0.02266
O16 0.10469 0.02408 0.14485
O17 -0.09862 -0.03075 -0.07917
O18 -0.00532 -0.00514 -0.01609
O19 0.09752 -0.00184 0.11700
O20 -0.07136 0.01429 -0.10205
O21 0.00893 0.01080 -0.01398
O22 0.05193 0.01484 0.09752
O23 -0.05539 -0.01212 -0.12861
O24 -0.05289 -0.00254 0.00762
O25 0.06592 0.00582 0.10285
O26 -0.07670 -0.01293 -0.11735
O27 0.00957 -0.01161 0.02676
Rb1 -0.01037 -0.00435 -0.04066
Rb2 0.00885 0.02482 0.00606
Rb3 -0.01059 -0.02117 -0.01736
Ag1 -0.02553 -0.00565 -0.02427
Ag2 -0.02340 0.01590 0.00836
Sb1 0.02137 -0.01695 -0.00668
Sb2 -0.01159 0.01122 -0.01956
Sb3 -0.01385 -0.01016 0.01568
Sb4 0.04677 -0.01634 -0.00021
Sb5 -0.01921 0.04216 -0.00533
Sb6 0.02147 0.04379 -0.01118
Sb7 -0.02463 -0.02934 -0.02455
Sb8 0.01128 -0.00869 0.03410
Sb9 -0.02521 0.00215 0.02156
Tl1 0.03195 0.00628 0.06735
Tl2 -0.02070 -0.00131 -0.01055

strain xz -2%
b1 4×5×4 -0.44918119 187.20531694 186.75613575
b2 4×5×4 0.10562209 193.23379931 193.33942140
b3 4×5×4 0.78656369 200.14054896 200.92711265
stress 0.2269 0.3640 0.2332 0.2338 -1.7045 -0.1484
Li1 -0.01505 -0.00128 -0.01592
Li2 -0.06674 0.05080 0.01009
O1 -0.09354 -0.00942 -0.09689
O2 0.10930 0.00152 0.08963
O3 -0.00147 0.01263 -0.02035
O4 -0.06174 -0.00320 -0.09606
O5 0.10977 0.01423 0.13050
O6 0.01201 -0.02516 0.04851
O7 -0.02850 -0.02487 -0.15084
O8 0.06315 0.04478 0.17404
O9 -0.01458 -0.00263 0.00263
O10 -0.05070 -0.05415 -0.18827
O11 0.03926 0.03410 0.17784
O12 0.01494 0.00110 -0.02544
O13 -0.06156 -0.00908 -0.16118
O14 0.02098 0.00293 0.16470
O15 -0.02821 -0.00583 -0.02178
O16 -0.10784 -0.02200 -0.14766
O17 0.10373 0.02749 0.08758
O18 0.00066 0.00715 0.01249
O19 -0.10018 0.00389 -0.12044
O20 0.07509 -0.01751 0.10843
O21 -0.01289 -0.01185 0.01430
O22 -0.06003 -0.01338 -0.10376
O23 0.06148 0.01029 0.13711
O24 0.04727 0.00510 -0.00806
O25 -0.07052 -0.00352 -0.10972
O26 0.08068 0.01145 0.12442
O27 -0.01047 0.01050 -0.02869
Rb1 0.01260 0.00565 0.04372
Rb2 -0.01000 -0.02585 -0.00510
Rb3 0.01133 0.02273 0.01579
Ag1 0.02382 0.00565 0.02546
Ag2 0.02371 -0.01206 -0.00303
Sb1 -0.02695 0.01593 0.00812
Sb2 0.01268 -0.01156 0.02304
Sb3 0.01150 0.01415 -0.01063
Sb4 -0.04062 0.00780 -0.00590
Sb5 0.01513 -0.03813 0.00703
Sb6 -0.02045 -0.04414 0.00901
Sb7 0.03088 0.03274 0.02671
Sb8 -0.00806 0.00692 -0.03819
Sb9 0.01883 -0.00417 -0.02318
Tl1 -0.02897 -0.01062 -0.06943
Tl2 0.02024 0.00086 0.00934

strain xy +2%
b1 4×5×4 -0.44897496 187.20531694 186.75634199
b2 4×5×4 0.10490928 193.23379931 193.33870859
b3 4×5×4 0.78629368 200.14054896 200.92684264
stress -0.2636 0.4566 -0.3904 -0.5691 0.1746 2.3205
Li1 -0.00396 0.05369 0.01954
Li2 0.00620 -0.05893 -0.06245
O1 -0.09663 0.11517 -0.00716
O2 0.17764 -0.18204 0.01713
O3 -0.02808 -0.04917 -0.01147
O4 -0.17715 0.11009 -0.00917
O5 0.12882 -0.16079 0.03235
O6 0.03609 0.06669 0.01255
O7 -0.11172 0.12869 0.00430
O8 0.10664 -0.15251 -0.01639
O9 0.10059 0.09334 -0.00406
O10 -0.12399 0.15599 0.04860
O11 0.08703 -0.11314 -0.01078
O12 0.11898 0.09858 0.01169
O13 -0.06773 0.14728 -0.00884
O14 0.13097 -0.13962 0.02280
O15 0.14544 0.01697 -0.00605
O16 -0.09818 0.14730 -0.01742
O17 0.15575 -0.13464 -0.02333
O18 -0.05575 -0.00779 0.00835
O19 -0.14624 0.18419 -0.02961
O20 0.11983 -0.14717 0.00008
O21 -0.10282 -0.08988 0.01407
O22 -0.19529 0.15400 -0.00134
O23 0.15953 -0.15079 -0.00722
O24 -0.13877 -0.07021 0.01474
O25 -0.16754 0.14650 -0.00654
O26 0.16224 -0.18521 0.01660
O27 -0.06819 -0.08092 -0.01001
Rb1 -0.05095 0.01121 -0.00244
Rb2 0.02834 -0.01110 0.03289
Rb3 -0.01876 0.00727 -0.01918
Ag1 -0.02219 -0.00049 -0.01799
Ag2 -0.01770 0.00984 -0.00855
Sb1 -0.03577 0.12214 -0.04167
Sb2 0.04974 -0.06741 -0.02033
Sb3 0.02696 -0.07521 0.00018
Sb4 0.01356 0.01830 -0.03839
Sb5 -0.14214 0.02672 0.03787
Sb6 -0.00377 -0.06728 0.09300
Sb7 0.02024 -0.04594 0.00415
Sb8 0.04436 0.05360 -0.00503
Sb9 -0.03212 0.07735 -0.02425
Tl1 0.07358 0.04800 0.03863
Tl2 0.01288 -0.00266 -0.01986

strain xy -2%
b1 4×5×4 -0.44973596 187.20531694 186.75558098
b2 4×5×4 0.10628349 193.23379931 193.34008281
b3 4×5×4 0.78870683 200.14054896 200.92925579
stress 0.0916 -0.6449 0.3286 0.5768 -0.1315 -2.3047
Li1 -0.00424 -0.05118 -0.02054
Li2 0.00080 0.05303 0.06180
O1 0.08858 -0.10794 0.01149
O2 -0.15637 0.16566 -0.01872
O3 0.03466 0.05490 0.01089
O4 0.15860 -0.09785 0.01338
O5 -0.11266 0.14911 -0.03460
O6 -0.05271 -0.08052 -0.01597
O7 0.09761 -0.12161 0.00146
O8 -0.09500 0.14667 0.01379
O9 -0.11735 -0.11380 0.00632
O10 0.11413 -0.14904 -0.04356
O11 -0.08045 0.10845 0.00350
O12 -0.13759 -0.11590 -0.00920
O13 0.05911 -0.14133 0.00962
O14 -0.11484 0.13159 -0.03085
O15 -0.16118 -0.03844 0.00484
O16 0.08543 -0.13645 0.02008
O17 -0.13761 0.12400 0.02195
O18 0.07484 0.02211 -0.00741
O19 0.12708 -0.17024 0.03056
O20 -0.10288 0.13385 -0.00084
O21 0.12082 0.10697 -0.01667
O22 0.17913 -0.13907 0.00539
O23 -0.14423 0.13989 0.00453
O24 0.15148 0.09363 -0.01555
O25 0.15242 -0.13319 0.00946
O26 -0.14692 0.17123 -0.01837
O27 0.08539 0.09533 0.00892
Rb1 0.04752 -0.01096 0.00220
Rb2 -0.02938 0.00681 -0.03335
Rb3 0.01822 -0.00286 0.01803
Ag1 0.02049 0.00089 0.01830
Ag2 0.01696 -0.00733 0.01029
Sb1 0.03376 -0.12646 0.04375
Sb2 -0.03795 0.06265 0.01932
Sb3 -0.02279 0.07476 0.00139
Sb4 -0.01567 -0.01905 0.03904
Sb5 0.13176 -0.01506 -0.03488
Sb6 -0.00524 0.06902 -0.09612
Sb7 -0.01293 0.04938 0.00224
Sb8 -0.03847 -0.05930 -0.00055
Sb9 0.02063 -0.07871 0.02311
Tl1 -0.08232 -0.04625 -0.03767
Tl2 -0.01067 0.00261 0.01917
```

A change of one cycle is a polarisation of one electron's charge times that vector over the volume. For the strain xx the phases change by -0.00345, 0.00020, 0.00027 over 2%. Multiplying by the unstrained vectors, dividing by 639.93 Å³ and by the strain, and taking 1 e/Å² as 16.022 C/m² gives -0.035, 0.003, 0.003 C/m² along x, y and z. Here and below a 3×6 matrix has the polarisation along x, y and z as rows and the strains xx, yy, zz, yz, xz and xy as columns. With the atoms held, and averaged over the symmetry, the piezoelectric tensor e in C/m² is:

```
-0.035  -0.020   0.012   0.004  -0.001   0.001
 0.003   0.025  -0.009  -0.007   0.003  -0.011
 0.003  -0.031  -0.016   0.002   0.012  -0.015
```

Real atoms don't stay put. The strain's forces on them, Λ, shift them by Φ⁻¹Λ, where Φ is the force constants, and the Born charges turn those shifts into a polarisation. The shifts, in Å for a strain of 1, are the following for one atom of each site, along x, y and z:

| Site | xx | yy | zz | yz | xz | xy |
| --- | --- | --- | --- | --- | --- | --- |
| Li1 | 3.21 -0.29 0.91 | 3.03 -1.98 2.74 | 0.73 -0.26 3.07 | -0.65 1.64 -0.45 | 0.05 0.24 0.30 | 1.03 0.98 0.66 |
| Li2 | -1.07 -0.52 1.30 | -1.08 0.95 -0.61 | 0.58 0.53 -0.48 | -0.55 -0.87 0.14 | 0.83 -0.67 -0.13 | -0.41 -0.89 -0.54 |
| O1 | 1.44 0.40 -0.28 | 0.00 -1.95 0.41 | 0.27 0.41 2.39 | 0.31 1.26 -0.13 | 0.21 0.47 0.07 | -0.48 0.43 0.17 |
| O2 | -0.27 0.87 0.05 | 1.60 2.58 0.12 | 0.87 -0.36 -0.88 | -0.54 -0.71 -0.12 | -0.89 -0.43 -0.29 | 1.02 0.27 -0.28 |
| O3 | 0.47 -0.34 0.15 | -0.37 0.45 -1.01 | 0.87 -0.11 1.02 | -0.20 -0.07 -0.05 | 0.37 -0.06 0.39 | -0.56 -0.02 -0.96 |
| O4 | 0.92 -0.28 -0.12 | 0.02 0.42 0.16 | -0.79 0.10 1.83 | -0.04 0.05 -0.01 | 0.23 0.01 0.11 | -0.38 0.62 0.01 |
| O5 | -1.46 -0.77 0.35 | 0.29 0.40 -0.26 | 0.45 -0.48 -2.08 | -0.56 -1.04 -0.18 | -0.51 -0.21 -0.31 | 0.53 -0.77 -0.19 |
| O6 | 0.07 -0.36 -0.04 | 1.10 -0.86 0.87 | -1.10 0.05 -0.78 | -0.37 0.11 -0.37 | 0.03 0.10 -0.06 | 0.32 -0.26 0.40 |
| O7 | 1.23 0.17 -0.79 | -0.13 0.50 -0.22 | -0.44 0.31 0.38 | 0.02 0.24 -0.03 | -0.04 -0.09 0.73 | 0.06 0.90 -0.18 |
| O8 | -1.93 -0.73 0.63 | -1.07 -1.13 0.36 | -0.69 -0.18 -1.80 | -0.08 -0.58 -0.42 | 0.20 0.14 -0.92 | -0.06 -1.84 0.39 |
| O9 | 0.48 0.32 -0.16 | 1.18 -0.54 1.27 | -0.32 0.24 0.18 | -0.37 0.37 -0.36 | -0.21 0.16 -0.09 | 1.21 -0.02 0.88 |
| O10 | 1.67 0.22 -0.79 | 0.54 0.91 -0.39 | 0.27 0.52 0.58 | 0.22 0.05 0.34 | 0.01 -0.10 0.84 | 0.13 1.39 -0.14 |
| O11 | -1.57 -0.25 0.97 | -0.39 -1.03 0.96 | -0.25 -0.21 -0.44 | -0.02 -0.21 -0.25 | 0.22 0.15 -0.86 | 0.14 -1.52 0.43 |
| O12 | 1.61 0.46 0.39 | 2.62 -0.91 1.84 | 0.67 0.03 1.15 | -0.51 0.58 -0.42 | -0.71 0.28 -0.06 | 1.42 0.32 0.96 |
| O13 | 2.30 0.62 -0.46 | 0.99 1.21 -0.06 | 0.40 -0.14 1.93 | 0.23 0.58 0.42 | -0.19 -0.16 0.76 | 0.33 2.00 -0.23 |
| O14 | -0.99 -0.11 1.09 | -0.22 -1.17 0.88 | 0.40 -0.07 -0.53 | 0.16 -0.28 -0.13 | 0.21 0.23 -0.80 | 0.12 -1.39 0.41 |
| O15 | 1.53 0.15 0.84 | 2.97 -0.75 2.19 | 0.35 0.04 1.48 | -0.94 0.99 -0.19 | -0.26 0.16 -0.14 | 1.50 0.07 0.96 |
| O16 | 1.65 0.24 0.12 | 0.09 0.66 0.16 | -0.42 0.21 1.95 | 0.80 0.93 0.12 | 0.65 0.21 0.18 | -0.26 1.10 0.11 |
| O17 | -0.98 -0.33 0.39 | -0.27 -1.19 0.24 | 1.13 0.28 -2.08 | -0.11 -0.33 -0.04 | -0.26 -0.14 -0.14 | -0.16 -1.39 0.10 |
| O18 | -0.77 -0.33 0.01 | -2.58 1.59 0.02 | -0.09 -0.23 -1.36 | 1.24 -1.05 0.02 | 1.13 -0.52 0.20 | -1.32 0.18 -0.08 |
| O19 | 0.37 -0.35 -0.16 | -0.93 -1.30 -0.20 | -1.27 0.04 0.85 | 0.49 0.60 0.09 | 0.75 0.37 0.38 | -0.65 0.47 0.05 |
| O20 | -1.58 -0.03 0.09 | 0.07 2.49 -0.55 | 0.04 0.04 -2.84 | -0.47 -1.39 0.26 | -0.06 -0.46 -0.29 | 0.00 -0.74 -0.06 |
| O21 | -1.40 -0.21 -0.26 | -2.09 0.55 -1.15 | -0.80 0.04 -1.36 | 0.40 -0.61 0.27 | 0.57 -0.16 -0.07 | -1.21 -0.40 -0.53 |
| O22 | 0.58 -0.04 -0.43 | -1.13 -1.61 -0.36 | -0.50 -0.02 0.60 | 0.42 0.51 -0.13 | 0.38 0.32 0.36 | -0.66 0.28 0.20 |
| O23 | -1.68 0.29 0.07 | 0.08 1.93 -0.35 | -0.53 0.15 -1.86 | -0.45 -0.74 0.37 | -0.08 -0.30 -0.45 | 0.50 -0.37 -0.18 |
| O24 | -0.52 0.02 0.03 | -1.84 0.47 -1.43 | 0.34 0.09 -0.08 | 0.46 -0.46 0.48 | 0.45 -0.22 0.12 | -0.94 -0.04 -0.87 |
| O25 | 1.33 0.50 -0.77 | -0.60 -1.70 -0.36 | 0.73 0.35 1.20 | 0.38 0.62 0.04 | 0.09 0.49 0.32 | -0.83 0.44 0.24 |
| O26 | -1.21 0.45 0.25 | 0.50 2.20 0.00 | 0.24 -0.01 -0.75 | -0.40 -0.64 0.16 | -0.47 -0.45 -0.44 | 0.85 -0.17 -0.27 |
| O27 | -0.28 0.48 0.53 | -2.12 1.54 -1.21 | 1.70 -0.26 1.11 | 0.41 -0.20 0.38 | 0.17 -0.18 0.07 | -1.18 0.47 -0.85 |
| Rb1 | 1.57 -1.23 -1.61 | 2.10 -0.22 -1.29 | 0.21 0.97 0.29 | -0.59 0.03 0.71 | -0.62 -0.18 -0.01 | 0.11 -0.38 -0.40 |
| Rb2 | -1.66 1.06 0.96 | -1.11 1.62 0.54 | -0.83 -0.41 1.18 | 0.51 -0.06 -0.89 | 0.33 0.22 -0.05 | 0.59 -0.33 -0.03 |
| Rb3 | 1.17 -0.21 -0.68 | 0.49 -0.98 -0.63 | -0.52 0.79 0.09 | -0.35 0.09 0.45 | -0.19 -0.43 -0.33 | -0.31 0.45 -0.35 |
| Ag1 | -3.07 -1.16 -0.52 | -0.72 -1.40 -1.04 | -0.95 -1.27 -1.55 | -0.05 0.09 0.00 | -1.18 -0.02 -0.04 | -0.93 -0.37 -0.32 |
| Ag2 | 0.19 -0.23 -0.46 | 0.84 -0.96 -1.56 | 1.19 -0.38 -1.88 | 0.50 -0.20 0.22 | -0.75 0.36 0.58 | -0.55 0.17 0.30 |
| Sb1 | 0.51 0.11 0.04 | 0.93 0.56 0.15 | 0.43 -0.06 0.48 | -0.11 -0.16 -0.11 | -0.17 0.14 -0.18 | 0.27 0.23 -0.05 |
| Sb2 | -0.68 -0.33 -0.14 | -0.53 -0.08 0.03 | -0.59 0.02 -0.72 | -0.11 -0.27 -0.24 | 0.11 -0.09 -0.01 | -0.13 -0.37 -0.11 |
| Sb3 | -0.27 0.08 -0.15 | -0.36 -0.08 0.10 | -0.37 0.09 -0.44 | -0.07 -0.10 -0.14 | 0.10 0.09 -0.08 | 0.07 -0.37 0.13 |
| Sb4 | 0.52 0.13 0.02 | 0.30 -0.17 0.49 | 0.33 0.13 0.51 | 0.21 -0.01 0.10 | 0.11 -0.07 0.01 | 0.21 0.09 0.04 |
| Sb5 | 0.71 -0.10 0.44 | 0.64 0.15 0.28 | 0.72 -0.20 0.72 | 0.15 0.28 -0.01 | -0.18 0.06 -0.11 | -0.08 0.26 0.04 |
| Sb6 | -0.47 0.02 0.01 | -0.59 0.24 -0.25 | -0.27 0.00 -0.63 | 0.22 -0.02 0.10 | 0.31 0.00 0.14 | -0.33 -0.16 0.05 |
| Sb7 | -0.88 -0.08 -0.02 | -0.87 -0.04 -0.39 | -0.96 0.09 -1.10 | 0.00 -0.25 0.21 | 0.19 -0.01 -0.09 | -0.29 -0.33 0.02 |
| Sb8 | -0.27 0.26 -0.28 | -0.51 0.03 -0.32 | 0.00 0.13 -0.27 | 0.00 0.01 0.19 | 0.06 -0.02 -0.03 | 0.12 0.09 0.07 |
| Sb9 | 0.64 0.45 -0.08 | 0.60 0.28 0.11 | 0.90 0.10 0.72 | -0.01 0.08 -0.01 | -0.35 0.08 -0.10 | 0.12 0.40 -0.05 |
| Tl1 | 1.63 0.74 -0.67 | -0.27 -1.51 0.42 | -0.43 -0.46 0.84 | 0.23 1.24 -0.77 | 0.14 0.29 1.11 | 0.70 0.83 -0.20 |
| Tl2 | -2.78 0.23 -0.77 | -1.18 -0.17 -0.68 | -1.67 -0.63 -0.68 | 0.19 -0.14 0.36 | -0.79 0.39 -0.57 | 0.35 -0.29 0.24 |

They add this to e, in C/m²:

```
-0.168   0.032  -0.112  -0.015  -0.173   0.040
-0.022  -0.192  -0.053   0.069   0.027   0.008
-0.185  -0.102  -0.036  -0.009  -0.036  -0.018
```

So the whole tensor is:

```
-0.203   0.012  -0.101  -0.011  -0.174   0.041
-0.019  -0.166  -0.062   0.062   0.030  -0.003
-0.182  -0.133  -0.053  -0.007  -0.024  -0.033
```

Its largest entry has a size of 0.20 ± 0.01 C/m². Worked out again, it changes by 0.001 with every frequency raised by 0.11%, as the tests moved the first frozen mode, with its noise added in quadrature; by 0.005 with the Born charges raised by the program's estimate of their error. In quadrature those give 0.005.

The same shifts lower the elastic constants by ΛᵀΦ⁻¹Λ/V, from a mean of 260.9 GPa for C₁₁, C₂₂ and C₃₃ with the atoms held to 138.6. At zero field, in GPa, they are:

```
100.5   64.7   74.2   -3.9  -22.9   12.5
 64.7  185.9   69.0    4.1  -16.1   27.1
 74.2   69.0  129.3   27.1  -52.3  -25.2
 -3.9    4.1   27.1   75.0  -21.2  -39.2
-22.9  -16.1  -52.3  -21.2   61.2    8.5
 12.5   27.1  -25.2  -39.2    8.5   59.6
```

The response to a stress is d = e C⁻¹, in pC/N:

```
-2.71   1.33  -1.98  -1.39  -5.64  -0.30
 0.66  -1.42   0.21   2.07   1.01   1.75
-2.79  -0.33   1.30  -0.69  -0.69   0.37
```

Over all directions, the largest longitudinal coefficient, the charge on two faces for a force across them, is 5.3 ± 0.2 pC/N, along (-0.87, 0.01, -0.49). Worked out again, it changes by 0.06 with every frequency raised by 0.11%, as the tests moved the first frozen mode, with its noise added in quadrature; by 0.14 with the Born charges raised by the program's estimate of their error. In quadrature those give 0.15. The strained cells' mesh, cutoff and step weren't tested, and aren't in these error bars. In Kelvin's form, which doubles the shear constants, the lowest eigenvalue of the elastic constants is 16.9 GPa.

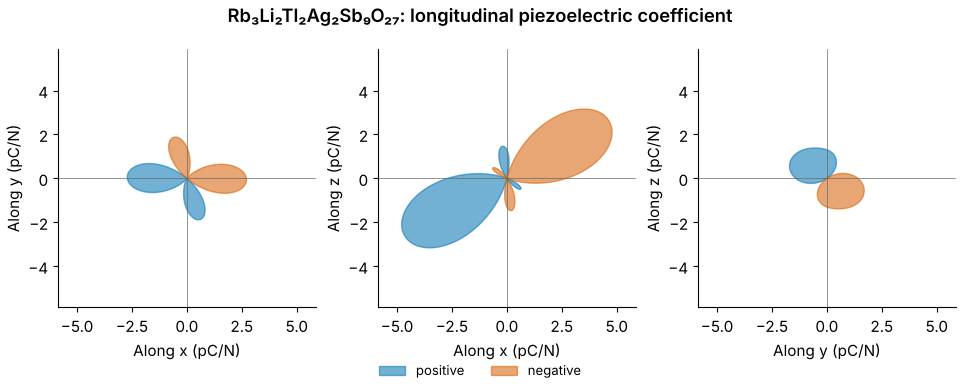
The longitudinal piezoelectric coefficient of ordering F1-12 (P1) in the three Cartesian planes. The distance from the centre is its size along that direction, and the colour its sign. A plane that looks empty has almost none.

#### Polarisation

The point group 1 is polar. A polarisation has a meaning only against a non-polar reference, and the nearest centrosymmetric arrangement that was found in this cell needs an atom to move by 2.64 Å, so none is given.

#### Second harmonics

Third-order perturbation theory in r²SCAN gives the electrons' static second-order susceptibility, half of which is the second-harmonic tensor. In pm/V, with the harmonic's polarisation as rows and the pump's pairs xx, yy, zz, yz, xz and xy as columns, it returned the susceptibility:

```
 0.3769  -0.3307  -0.8720   0.8260  -1.5065   0.1127
 0.1127   0.5073   2.0621  -1.5018   0.8260  -0.3307
-1.5065  -1.5018   1.6026   2.0621  -0.8720   0.8260
```

Halved and averaged over the symmetry, that is:

```
 0.188  -0.165  -0.436   0.413  -0.753   0.056
 0.056   0.254   1.031  -0.751   0.413  -0.165
-0.753  -0.751   0.801   1.031  -0.436   0.413
```

The largest static second-harmonic coefficient is d₂₃ = 1.03 ± 0.05 pm/V, and the root mean square for a powder is 1.11. That error bar is the program's own estimate, and leaves out the cutoff and the relaxation's tolerance, which can matter more. These are the limits at long wavelength. The indices' dispersion, which decides whether the phases can be matched, isn't included.

These values belong to single orderings and aren't averaged. A disordered crystal that holds each ordering and its inverse equally has no net piezoelectricity, polarisation or second harmonic.

The error bars are numerical, and rounded up. They leave out the functional's own error, which is usually the larger, and all effects of temperature.

These are this log's own runs. The modes and the unstrained crystal's tensors are from those of the earlier logs, whose wall times name their builds.

```
Our DFT code, r²SCAN+rVV10, the stress and forces of a strained cell: 45 atoms (P1 at rest), 5×5×4 k-points, 500 eV, 33 s (median of 12 runs) on one NVIDIA H100 GPU
Our DFT code, r²SCAN+rVV10, the stress and forces of a strained cell: 45 atoms (P1 at rest), 4×5×4 k-points, 500 eV, 22 s (median of 12 runs) on one NVIDIA GB200 GPU
```

### Limits

All values are at 0 K, for a single domain.

## Infrared spectrum and reflectivity: polymorph F1 of Rb3Li2Tl2Ag2Sb9O27

Polymorph F1 of Rb3Li2Tl2Ag2Sb9O27 has several orderings, and each that is calculated stands for those nearest to it. At 300 K, ordering F1-1 (P1) stands for 78% and ordering F1-12 (P1) stands for 22% of the polymorph.

### Ordering F1-1 (P1)

#### The lines

A vibration absorbs infrared light if it moves charge. Its dipole p is the sum over the atoms of the Born charge times the mass-weighted eigenvector over the root of the mass. The modes are from r²SCAN+rVV10 and the Born charges from r²SCAN, both in our DFT code. A line's strength, averaged over directions, is 974.88 |p|² in km/mol of cells, with p in e/√amu. For the strongest, at 480 cm⁻¹ (A), that is 974.88 × 2.11242 = 2059.4 km/mol, and the cell holds one formula unit.

| cm⁻¹ | µm | Symmetry | Strength (km/mol per formula unit) | Share of all (%) | Share along x, y, z (%) | Kinetic energy and motion |
| --- | --- | --- | --- | --- | --- | --- |
| 34.8 | 287.5 | A | 0.612 | 0.0 | 62 10 27 | Tl 66%, Ag 20% |
| 34.9 | 286.4 | A | 36.2 | 0.1 | 4 22 74 | Tl 49%, Sb 21% |
| 47.3 | 211.4 | A | 19.1 | 0.1 | 46 24 30 | Tl 83% |
| 51.0 | 196.0 | A | 21.1 | 0.1 | 64 4 31 | Tl 79% |
| 57.3 | 174.6 | A | 6.19 | 0.0 | 1 99 0 | Rb 37%, Tl 31%, Sb 16% |
| 58.8 | 170.1 | A | 13.7 | 0.0 | 73 10 18 | Tl 71% |
| 62.6 | 159.8 | A | 10.3 | 0.0 | 30 47 23 | Tl 43%, Rb 34% |
| 64.7 | 154.5 | A | 4.29 | 0.0 | 67 33 0 | Ag 54%, Tl 24%, Rb 17% |
| 67.4 | 148.4 | A | 29.5 | 0.1 | 1 0 99 | Rb 39%, Tl 31%, Sb 15% |
| 70.9 | 141.0 | A | 27.5 | 0.1 | 75 12 13 | Rb 38%, Ag 24%, Tl 16% |
| 75.1 | 133.1 | A | 69.6 | 0.2 | 61 10 28 | Ag 66%, Rb 15% |
| 77.1 | 129.6 | A | 10.2 | 0.0 | 30 47 23 | Ag 56%, Sb 18% |
| 82.7 | 120.9 | A | 0.986 | 0.0 | 9 14 76 | Ag 58%, Rb 21% |
| 87.7 | 114.0 | A | 1.85 | 0.0 | 7 93 0 | Rb 36%, Ag 27%, Sb 20% |
| 92.1 | 108.6 | A | 2.04 | 0.0 | 22 74 4 | Rb 59%, Sb 17% |
| 94.4 | 105.9 | A | 12.0 | 0.0 | 54 28 18 | Rb 68% |
| 96.6 | 103.6 | A | 21.5 | 0.1 | 44 10 47 | Rb 54%, Ag 26% |
| 98.9 | 101.1 | A | 13.4 | 0.0 | 9 23 68 | Sb 35%, Rb 29%, O 17% |
| 101.9 | 98.1 | A | 1.05 | 0.0 | 44 3 53 | Ag 83% |
| 103.0 | 97.1 | A | 15.6 | 0.1 | 9 88 4 | Sb 34%, Rb 34%, Ag 16% |
| 104.3 | 95.9 | A | 19.0 | 0.1 | 0 66 33 | Rb 62%, Sb 22% |
| 113.1 | 88.4 | A | 28.9 | 0.1 | 65 4 31 | Rb 67%, Sb 21% |
| 122.8 | 81.4 | A | 67.6 | 0.2 | 63 1 36 | Sb 42%, Rb 34%, O 17% |
| 125.9 | 79.4 | A | 17.2 | 0.1 | 72 0 28 | Sb 44%, Rb 34%, O 17% |
| 129.3 | 77.4 | A | 204 | 0.7 | 63 6 31 | Sb 39%, Rb 35% |
| 134.7 | 74.2 | A | 2.32 | 0.0 | 11 0 89 | Sb 63%, O 26% |
| 137.1 | 72.9 | A | 13.5 | 0.0 | 50 9 41 | Sb 67%, O 19% |
| 138.9 | 72.0 | A | 11.2 | 0.0 | 20 5 75 | Sb 65%, O 20% |
| 141.0 | 70.9 | A | 10.9 | 0.0 | 43 3 54 | Sb 71%, O 16% |
| 141.8 | 70.5 | A | 19.8 | 0.1 | 48 1 51 | Sb 72%, O 18% |
| 143.0 | 69.9 | A | 54.7 | 0.2 | 39 18 43 | Sb 66%, Rb 16% |
| 149.7 | 66.8 | A | 1.70 | 0.0 | 21 76 2 | Sb 53%, O 31% |
| 152.5 | 65.6 | A | 2.89 | 0.0 | 93 5 2 | Sb 80%, O 15% |
| 160.1 | 62.5 | A | 13.0 | 0.0 | 81 15 4 | Sb 53%, O 31% |
| 182.7 | 54.7 | A | 40.4 | 0.1 | 48 42 10 | Sb 49%, O 48% |
| 187.6 | 53.3 | A | 31.3 | 0.1 | 8 30 61 | Sb 51%, O 44% |
| 192.7 | 51.9 | A | 127 | 0.4 | 18 27 55 | Sb 50%, O 46% |
| 193.3 | 51.7 | A | 0.789 | 0.0 | 39 53 8 | Sb 59%, O 39% |
| 198.8 | 50.3 | A | 20.3 | 0.1 | 15 28 57 | Sb 57%, O 42% |
| 200.4 | 49.9 | A | 350 | 1.2 | 14 30 56 | O 71%, Sb 27% |
| 208.0 | 48.1 | A | 360 | 1.3 | 33 22 45 | O 70%, Sb 29% |
| 210.5 | 47.5 | A | 185 | 0.6 | 8 34 58 | O 69%, Sb 28% |
| 214.0 | 46.7 | A | 8.94 | 0.0 | 34 1 66 | O 51%, Sb 46% |
| 221.4 | 45.2 | A | 397 | 1.4 | 19 23 58 | O 67%, Sb 28% |
| 232.3 | 43.1 | A | 21.0 | 0.1 | 64 25 12 | O 69%, Sb 29% |
| 237.2 | 42.2 | A | 237 | 0.8 | 49 22 30 | O 76%, Sb 22% |
| 238.7 | 41.9 | A | 107 | 0.4 | 9 14 76 | O 56%, Sb 39% |
| 244.0 | 41.0 | A | 68.1 | 0.2 | 35 13 52 | O 81% |
| 248.7 | 40.2 | A | 26.1 | 0.1 | 73 2 25 | O 73%, Sb 23% |
| 250.4 | 39.9 | A | 54.5 | 0.2 | 40 23 38 | O 80%, Sb 19% |
| 260.8 | 38.3 | A | 86.7 | 0.3 | 9 32 59 | O 70%, Sb 24% |
| 273.1 | 36.6 | A | 61.8 | 0.2 | 21 60 20 | O 68%, Sb 29% |
| 279.3 | 35.8 | A | 76.8 | 0.3 | 1 38 61 | O 48%, Sb 44% |
| 288.1 | 34.7 | A | 93.5 | 0.3 | 0 88 12 | O 47%, Sb 47% |
| 289.7 | 34.5 | A | 55.6 | 0.2 | 1 42 57 | O 62%, Sb 34% |
| 294.6 | 33.9 | A | 19.3 | 0.1 | 3 75 23 | O 65%, Sb 30% |
| 299.1 | 33.4 | A | 303 | 1.1 | 37 53 10 | O 74%, Sb 25% |
| 300.8 | 33.2 | A | 232 | 0.8 | 27 47 25 | O 69%, Sb 29% |
| 304.8 | 32.8 | A | 1276 | 4.5 | 24 65 11 | O 50%, Sb 49% |
| 311.8 | 32.1 | A | 1291 | 4.5 | 18 70 11 | O 82% |
| 315.5 | 31.7 | A | 1084 | 3.8 | 20 77 3 | O 74%, Sb 23% |
| 318.6 | 31.4 | A | 785 | 2.7 | 22 64 14 | O 74%, Sb 18% |
| 320.7 | 31.2 | A | 157 | 0.5 | 33 59 8 | O 75%, Sb 19% |
| 325.1 | 30.8 | A | 31.6 | 0.1 | 3 81 16 | O 87% |
| 328.9 | 30.4 | A | 107 | 0.4 | 3 81 16 | O 51%, Sb 36% |
| 340.3 | 29.4 | A | 226 | 0.8 | 92 8 0 | O 77%, Sb 22% |
| 342.0 | 29.2 | A | 14.0 | 0.0 | 61 39 0 | O 65%, Sb 34% |
| 344.5 | 29.0 | A | 82.4 | 0.3 | 44 43 13 | O 75%, Sb 21% |
| 352.5 | 28.4 | A | 68.4 | 0.2 | 35 61 4 | O 82% |
| 354.1 | 28.2 | A | 119 | 0.4 | 21 71 8 | O 76%, Sb 20% |
| 357.2 | 28.0 | A | 18.2 | 0.1 | 21 13 66 | O 79%, Sb 17% |
| 361.5 | 27.7 | A | 21.0 | 0.1 | 16 16 69 | O 74% |
| 364.1 | 27.5 | A | 22.9 | 0.1 | 26 48 26 | O 47%, Li 30%, Sb 22% |
| 365.5 | 27.4 | A | 55.2 | 0.2 | 32 17 51 | O 88% |
| 394.7 | 25.3 | A | 101 | 0.4 | 20 7 73 | O 70%, Li 17% |
| 398.5 | 25.1 | A | 156 | 0.5 | 51 48 1 | O 78% |
| 404.5 | 24.7 | A | 44.0 | 0.2 | 5 30 66 | O 90% |
| 406.0 | 24.6 | A | 267 | 0.9 | 3 46 51 | O 90% |
| 411.5 | 24.3 | A | 128 | 0.4 | 0 45 55 | O 91% |
| 422.8 | 23.7 | A | 8.40 | 0.0 | 12 2 86 | O 88% |
| 431.7 | 23.2 | A | 11.8 | 0.0 | 19 55 26 | O 89%; stretches Sb–O |
| 432.5 | 23.1 | A | 92.7 | 0.3 | 37 61 2 | O 92%; stretches Sb–O |
| 443.4 | 22.6 | A | 110 | 0.4 | 50 45 5 | O 95%; stretches Sb–O |
| 444.9 | 22.5 | A | 95.1 | 0.3 | 61 27 12 | O 73%, Sb 18% |
| 451.9 | 22.1 | A | 87.9 | 0.3 | 9 16 75 | O 84%; stretches Sb–O |
| 460.9 | 21.7 | A | 173 | 0.6 | 7 29 64 | O 79%, Sb 17% |
| 469.5 | 21.3 | A | 13.6 | 0.0 | 0 34 66 | O 89%; stretches Sb–O |
| 472.0 | 21.2 | A | 734 | 2.6 | 23 32 45 | O 89%; stretches Sb–O |
| 474.2 | 21.1 | A | 78.3 | 0.3 | 2 1 97 | O 87%; stretches Sb–O |
| 479.8 | 20.8 | A | 2059 | 7.2 | 28 21 51 | O 89%; stretches Sb–O |
| 483.3 | 20.7 | A | 131 | 0.5 | 37 35 27 | O 73%, Li 22%; stretches Sb–O |
| 489.6 | 20.4 | A | 199 | 0.7 | 4 20 76 | O 82%; stretches Sb–O |
| 491.7 | 20.3 | A | 253 | 0.9 | 25 52 23 | O 84%; stretches Sb–O |
| 493.4 | 20.3 | A | 138 | 0.5 | 1 4 95 | O 91%; stretches Sb–O |
| 502.0 | 19.9 | A | 978 | 3.4 | 26 28 46 | O 91%; stretches Sb–O |
| 505.2 | 19.8 | A | 750 | 2.6 | 32 31 37 | O 90%; stretches Sb–O |
| 506.0 | 19.8 | A | 238 | 0.8 | 1 54 45 | O 81%; stretches Sb–O |
| 513.7 | 19.5 | A | 767 | 2.7 | 17 6 76 | O 75%, Li 18%; stretches Sb–O |
| 515.7 | 19.4 | A | 419 | 1.5 | 35 11 54 | O 81%, Li 16%; stretches Sb–O |
| 518.6 | 19.3 | A | 98.7 | 0.3 | 71 20 10 | O 84%; stretches Sb–O |
| 525.8 | 19.0 | A | 341 | 1.2 | 45 38 17 | O 69%, Li 27% |
| 533.4 | 18.7 | A | 150 | 0.5 | 54 0 46 | O 86%; stretches Sb–O |
| 534.3 | 18.7 | A | 1343 | 4.7 | 30 1 69 | O 84%; stretches Sb–O |
| 541.6 | 18.5 | A | 1229 | 4.3 | 37 18 45 | O 77%; stretches Sb–O |
| 543.6 | 18.4 | A | 603 | 2.1 | 70 15 16 | O 70%, Li 22%; stretches Sb–O and Li–O |
| 550.1 | 18.2 | A | 291 | 1.0 | 96 0 4 | O 82%; stretches Sb–O |
| 551.4 | 18.1 | A | 134 | 0.5 | 8 6 86 | O 83%; stretches Sb–O |
| 558.8 | 17.9 | A | 341 | 1.2 | 83 12 5 | O 94%; stretches Sb–O |
| 559.8 | 17.9 | A | 115 | 0.4 | 37 1 61 | O 83%; stretches Sb–O |
| 570.2 | 17.5 | A | 162 | 0.6 | 87 13 0 | O 86%; stretches Sb–O |
| 571.8 | 17.5 | A | 55.4 | 0.2 | 9 13 78 | O 88%; stretches Sb–O |
| 575.4 | 17.4 | A | 208 | 0.7 | 40 28 32 | O 90%; stretches Sb–O |
| 582.2 | 17.2 | A | 74.2 | 0.3 | 2 2 96 | O 83%; stretches Sb–O |
| 588.8 | 17.0 | A | 19.9 | 0.1 | 20 78 1 | O 88%; stretches Sb–O |
| 589.1 | 17.0 | A | 71.0 | 0.2 | 89 9 3 | O 91%; stretches Sb–O |
| 593.8 | 16.8 | A | 10.4 | 0.0 | 37 35 29 | O 94%; stretches Sb–O |
| 596.4 | 16.8 | A | 16.4 | 0.1 | 72 0 27 | O 90%; stretches Sb–O |
| 599.1 | 16.7 | A | 43.8 | 0.2 | 68 4 27 | O 85%; stretches Sb–O |
| 603.9 | 16.6 | A | 81.1 | 0.3 | 0 38 62 | O 91%; stretches Sb–O |
| 609.0 | 16.4 | A | 64.0 | 0.2 | 16 2 81 | O 90%; stretches Sb–O |
| 614.7 | 16.3 | A | 130 | 0.5 | 59 0 41 | O 89%; stretches Sb–O |
| 621.3 | 16.1 | A | 148 | 0.5 | 16 41 42 | O 50%, Li 46%; stretches Li–O and Sb–O |
| 626.0 | 16.0 | A | 44.6 | 0.2 | 11 17 72 | O 95%; stretches Sb–O |
| 712.1 | 14.0 | A | 2012 | 7.0 | 21 68 12 | O 94%; stretches Sb–O |
| 725.5 | 13.8 | A | 1.23 | 0.0 | 0 17 83 | O 96%; stretches Sb–O |
| 735.9 | 13.6 | A | 1057 | 3.7 | 22 70 8 | O 95%; stretches Sb–O |
| 751.4 | 13.3 | A | 45.6 | 0.2 | 28 72 0 | O 96%; stretches Sb–O |
| 759.4 | 13.2 | A | 324 | 1.1 | 23 69 8 | O 98%; stretches Sb–O |
| 784.8 | 12.7 | A | 355 | 1.2 | 21 71 8 | O 96%; stretches Sb–O |
| 791.0 | 12.6 | A | 1462 | 5.1 | 26 68 6 | O 96%; stretches Sb–O |
| 820.3 | 12.2 | A | 3.12 | 0.0 | 1 1 98 | O 97%; stretches Sb–O |
| 851.5 | 11.7 | A | 430 | 1.5 | 22 70 8 | O 97%; stretches Sb–O |

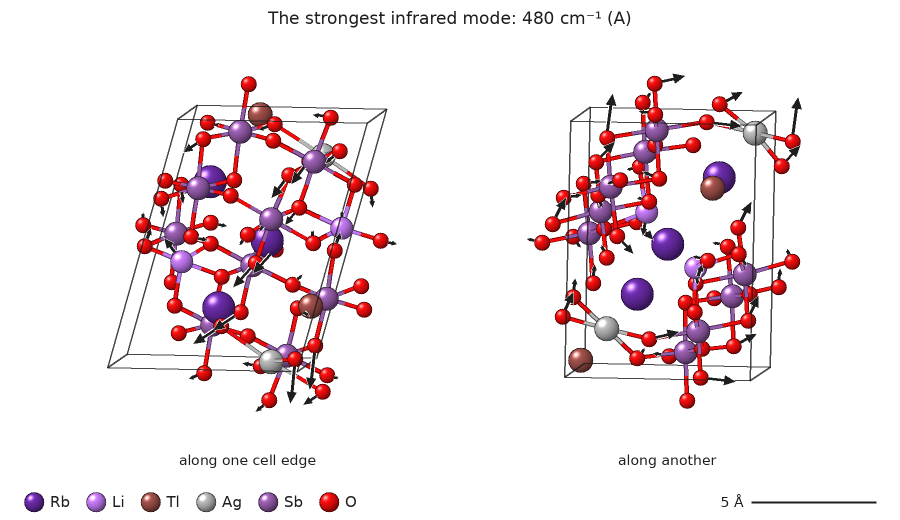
The strongest infrared mode of ordering F1-1 (P1), at 480 cm⁻¹ (A). Its kinetic energy and motion: O 89%; stretches Sb–O. The arrows give the atoms' displacements, much enlarged and seen along two edges of the cell. Those under 15% of the largest are left out.

#### The spectrum

A line's oscillator tensor is S(αβ) = 4π(e²/4πε₀) p(α) p(β)/V, with e²/4πε₀ = 14.400 eV Å and V = 638.63 Å³, times 521.47² to put it in cm⁻². With ε∞, from the permittivity's run, in the last row:

| cm⁻¹ | S xx | yy | zz | yz | xz | xy |
| --- | --- | --- | --- | --- | --- | --- |
| 34.8 | 30 | 5 | 13 | -8 | 20 | -12 |
| 34.9 | 116 | 620 | 2121 | 1147 | -496 | -268 |
| 47.3 | 696 | 359 | 456 | -404 | 563 | -500 |
| 51.0 | 1076 | 70 | 522 | -192 | 750 | -275 |
| 57.3 | 7 | 482 | 0 | 5 | -1 | -58 |
| 58.8 | 787 | 106 | 192 | 143 | 388 | 289 |
| 62.6 | 248 | 385 | 185 | 267 | 214 | 309 |
| 64.7 | 228 | 111 | 1 | 11 | -15 | -159 |
| 67.4 | 26 | 1 | 2303 | -56 | -245 | 6 |
| 70.9 | 1631 | 267 | 273 | -270 | 668 | -660 |
| 75.1 | 3374 | 561 | 1567 | -938 | 2300 | -1376 |
| 77.1 | 244 | 381 | 183 | -264 | -212 | 305 |
| 82.7 | 7 | 11 | 60 | -26 | -21 | 9 |
| 87.7 | 10 | 136 | 0 | -2 | 0 | 37 |
| 92.1 | 36 | 119 | 6 | 26 | 15 | 66 |
| 94.4 | 511 | 266 | 172 | -214 | -297 | 369 |
| 96.6 | 744 | 163 | 796 | -360 | 769 | -348 |
| 98.9 | 96 | 243 | 723 | -419 | 264 | -153 |
| 101.9 | 37 | 2 | 44 | -10 | -40 | 9 |
| 103.0 | 106 | 1081 | 47 | -225 | -70 | 338 |
| 104.3 | 6 | 993 | 499 | -704 | 56 | -79 |
| 113.1 | 1481 | 91 | 714 | 255 | 1028 | 368 |
| 122.8 | 3384 | 38 | 1922 | -271 | 2550 | -360 |
| 125.9 | 975 | 4 | 381 | -40 | 609 | -63 |
| 129.3 | 10221 | 934 | 4986 | -2158 | 7139 | -3090 |
| 134.7 | 20 | 0 | 163 | 2 | -57 | -1 |
| 137.1 | 529 | 98 | 441 | 208 | 483 | 228 |
| 138.9 | 176 | 46 | 661 | 174 | 341 | 90 |
| 141.0 | 373 | 23 | 463 | -103 | 415 | -93 |
| 141.8 | 753 | 15 | 794 | -108 | 773 | -105 |
| 143.0 | 1705 | 779 | 1837 | -1196 | 1770 | -1153 |
| 149.7 | 29 | 103 | 3 | -18 | -10 | 54 |
| 152.5 | 212 | 12 | 5 | 8 | 31 | 51 |
| 160.1 | 829 | 155 | 42 | 81 | -187 | -359 |
| 182.7 | 1519 | 1348 | 327 | 664 | -705 | -1431 |
| 187.6 | 203 | 754 | 1517 | 1070 | -554 | -391 |
| 192.7 | 1779 | 2679 | 5549 | 3855 | -3142 | -2183 |
| 193.3 | 24 | 33 | 5 | 13 | 11 | 28 |
| 198.8 | 238 | 454 | 914 | 644 | -466 | -328 |
| 200.4 | 3911 | 8329 | 15458 | 11347 | -7775 | -5707 |
| 208.0 | 9506 | 6244 | 12672 | 8895 | -10975 | -7704 |
| 210.5 | 1182 | 4991 | 8455 | 6496 | -3161 | -2428 |
| 214.0 | 238 | 4 | 463 | -45 | -332 | 33 |
| 221.4 | 5996 | 7129 | 18240 | 11403 | -10458 | -6538 |
| 232.3 | 1057 | 409 | 192 | 280 | -450 | -658 |
| 237.2 | 9107 | 4067 | 5535 | 4745 | -7100 | -6086 |
| 238.7 | 796 | 1206 | 6421 | 2783 | -2260 | -979 |
| 244.0 | 1908 | 677 | 2796 | 1376 | -2309 | -1136 |
| 248.7 | 1512 | 44 | 507 | 149 | 876 | 257 |
| 250.4 | 1703 | 974 | 1633 | 1261 | -1667 | -1287 |
| 260.8 | 607 | 2203 | 4041 | 2983 | -1566 | -1157 |
| 273.1 | 1007 | 2906 | 968 | 1677 | -987 | -1711 |
| 279.3 | 45 | 2295 | 3726 | 2924 | -410 | -322 |
| 288.1 | 5 | 6471 | 917 | 2436 | -65 | -174 |
| 289.7 | 62 | 1825 | 2509 | -2140 | -395 | 337 |
| 294.6 | 46 | 1137 | 343 | 625 | -125 | -228 |
| 299.1 | 8852 | 12615 | 2463 | -5575 | -4670 | 10567 |
| 300.8 | 4994 | 8708 | 4667 | -6375 | -4828 | 6595 |
| 304.8 | 23918 | 65802 | 11116 | -27046 | -16306 | 39672 |
| 311.8 | 18458 | 71915 | 11670 | -28970 | -14677 | 36433 |
| 315.5 | 17341 | 66074 | 2283 | -12281 | -6292 | 33850 |
| 318.6 | 13622 | 39677 | 8781 | -18665 | -10937 | 23248 |
| 320.7 | 4109 | 7270 | 992 | -2685 | -2018 | 5466 |
| 325.1 | 69 | 2020 | 405 | 904 | 167 | 374 |
| 328.9 | 285 | 6841 | 1328 | -3013 | -615 | 1397 |
| 340.3 | 16500 | 1347 | 19 | -161 | -565 | 4714 |
| 342.0 | 676 | 430 | 0 | -3 | -3 | 539 |
| 344.5 | 2851 | 2817 | 846 | -1544 | 1553 | -2834 |
| 352.5 | 1874 | 3301 | 232 | -876 | 660 | -2487 |
| 354.1 | 1964 | 6712 | 762 | -2262 | -1224 | 3631 |
| 357.2 | 305 | 181 | 952 | -415 | -539 | 235 |
| 361.5 | 265 | 259 | 1140 | 544 | 549 | 262 |
| 364.1 | 463 | 869 | 477 | -643 | -470 | 634 |
| 365.5 | 1387 | 752 | 2220 | -1292 | 1754 | -1021 |
| 394.7 | 1629 | 549 | 5815 | 1786 | 3078 | 945 |
| 398.5 | 6300 | 5977 | 77 | -678 | 696 | -6137 |
| 404.5 | 158 | 1041 | 2280 | 1541 | 600 | 405 |
| 406.0 | 649 | 9800 | 10664 | 10223 | -2631 | -2522 |
| 411.5 | 3 | 4577 | 5511 | 5022 | 118 | 107 |
| 422.8 | 78 | 13 | 572 | 87 | 212 | 32 |
| 431.7 | 176 | 514 | 242 | -353 | -206 | 301 |
| 432.5 | 2733 | 4465 | 128 | 757 | -593 | -3494 |
| 443.4 | 4372 | 3885 | 411 | -1264 | -1340 | 4121 |
| 444.9 | 4586 | 2042 | 889 | -1347 | 2020 | -3060 |
| 451.9 | 607 | 1143 | 5196 | 2437 | -1776 | -833 |
| 460.9 | 937 | 3944 | 8824 | 5899 | -2875 | -1922 |
| 469.5 | 4 | 365 | 707 | 508 | -52 | -37 |
| 472.0 | 13572 | 18446 | 26030 | 21912 | -18795 | -15822 |
| 474.2 | 123 | 41 | 6021 | -496 | 862 | -71 |
| 479.8 | 45261 | 34275 | 83225 | 53409 | -61374 | -39387 |
| 483.3 | 3851 | 3649 | 2823 | 3209 | -3297 | -3749 |
| 489.6 | 645 | 3164 | 11899 | 6135 | -2770 | -1429 |
| 491.7 | 4981 | 10448 | 4604 | 6936 | -4789 | -7214 |
| 493.4 | 141 | 386 | 10352 | 1999 | 1208 | 233 |
| 502.0 | 20215 | 21571 | 35521 | 27681 | -26796 | -20882 |
| 505.2 | 18945 | 18267 | 22076 | 20081 | -20451 | -18603 |
| 506.0 | 190 | 10111 | 8527 | 9286 | 1274 | 1387 |
| 513.7 | 10390 | 3888 | 46353 | 13425 | -21946 | -6356 |
| 515.7 | 11486 | 3670 | 17952 | 8117 | 14360 | 6492 |
| 518.6 | 5518 | 1544 | 743 | 1071 | -2024 | -2919 |
| 525.8 | 12003 | 10234 | 4714 | 6946 | -7522 | -11083 |
| 533.4 | 6340 | 5 | 5474 | 166 | -5891 | -179 |
| 534.3 | 31756 | 1242 | 73166 | 9533 | 48203 | 6281 |
| 541.6 | 35675 | 17609 | 43833 | -27782 | 39544 | -25064 |
| 543.6 | 33204 | 6952 | 7501 | -7221 | 15781 | -15193 |
| 550.1 | 21989 | 40 | 960 | -195 | 4594 | -935 |
| 551.4 | 814 | 663 | 9110 | 2458 | 2723 | 735 |
| 558.8 | 22282 | 3324 | 1326 | -2099 | 5435 | -8607 |
| 559.8 | 3401 | 116 | 5582 | -806 | 4357 | -629 |
| 570.2 | 11134 | 1629 | 2 | 62 | -163 | -4259 |
| 571.8 | 381 | 580 | 3416 | 1407 | 1141 | 470 |
| 575.4 | 6559 | 4572 | 5275 | -4911 | 5882 | -5476 |
| 582.2 | 108 | 124 | 5636 | -837 | 780 | -116 |
| 588.8 | 321 | 1234 | 18 | 147 | 75 | 629 |
| 589.1 | 4975 | 482 | 151 | -270 | 867 | -1548 |
| 593.8 | 300 | 285 | 236 | 260 | -266 | -292 |
| 596.4 | 935 | 6 | 353 | -45 | -574 | 73 |
| 599.1 | 2364 | 153 | 944 | 380 | 1494 | 601 |
| 603.9 | 6 | 2418 | 3983 | 3103 | -154 | -120 |
| 609.0 | 832 | 114 | 4114 | 685 | -1850 | -308 |
| 614.7 | 6011 | 18 | 4221 | -278 | 5037 | -332 |
| 621.3 | 1887 | 4837 | 4946 | 4891 | -3055 | -3021 |
| 626.0 | 404 | 599 | 2519 | 1228 | -1009 | -492 |
| 712.1 | 32751 | 107739 | 18519 | -44667 | -24627 | 59402 |
| 725.5 | 0 | 17 | 81 | -37 | 5 | -2 |
| 735.9 | 18694 | 58455 | 6423 | -19377 | -10958 | 33057 |
| 751.4 | 1019 | 2581 | 1 | -38 | -24 | 1622 |
| 759.4 | 5901 | 17642 | 2090 | -6073 | -3512 | 10203 |
| 784.8 | 5976 | 19890 | 2217 | -6641 | -3640 | 10902 |
| 791.0 | 30275 | 78298 | 7015 | -23436 | -14573 | 48688 |
| 820.3 | 2 | 3 | 241 | -27 | 24 | -3 |
| 851.5 | 7609 | 23715 | 2638 | -7909 | -4480 | 13433 |
| ε∞ | 3.837 | 4.011 | 3.908 | 0.083 | -0.190 | 0.040 |

Each line is a damped oscillator, which adds S/(ω₀² − ω² − iγω) to ε∞. A harmonic calculation gives no γ, so for drawing and tabulating the curves it is set to 3 cm⁻¹ plus 2% of ω₀, which is a setting and not a result. The peaks' heights rest on that, and their areas don't. With the complex index N = √ε, the reflectivity at normal incidence is |(N − 1)/(N + 1)|² and the absorption coefficient is 4πω Im N, with ω in cm⁻¹. Where a line is strong enough for its longitudinal frequency to lie well above it compared with the damping, the real part of the permittivity along its polarisation is negative over much of the range between the two, so light of that polarisation is strongly reflected there (a reststrahlen band), with a peak reflectivity that depends on the assumed damping. The permittivity has off-diagonal entries, which mix the polarisations, so these curves from its diagonal are approximate.

| cm⁻¹ | ε xx (real, imaginary) | ε yy (real, imaginary) | ε zz (real, imaginary) | Reflectivity along x, y, z (%) | Mean absorption (cm⁻¹) |
| --- | --- | --- | --- | --- | --- |
| 10 | 11.07, 0.04 | 11.34, 0.03 | 12.71, 0.09 | 28.9 29.4 31.6 | 0.973 |
| 20 | 11.36, 0.10 | 11.64, 0.11 | 13.56, 0.29 | 29.4 29.9 32.8 | 5.80 |
| 30 | 12.13, 0.32 | 12.85, 0.68 | 17.31, 2.19 | 30.7 31.8 37.7 | 50.8 |
| 40 | 12.79, 0.71 | 10.24, 0.79 | 7.38, 2.26 | 31.7 27.5 22.7 | 106 |
| 50 | 12.46, 5.94 | 10.52, 1.30 | 10.14, 3.41 | 34.3 28.2 28.9 | 324 |
| 60 | 10.12, 3.74 | 10.27, 1.94 | 11.54, 1.96 | 29.1 28.0 30.1 | 293 |
| 70 | 13.82, 6.71 | 10.79, 1.46 | 7.48, 5.02 | 36.3 28.7 27.1 | 578 |
| 80 | 4.22, 2.61 | 9.19, 1.00 | 6.63, 1.59 | 16.3 25.6 20.3 | 362 |
| 90 | 8.79, 1.10 | 10.75, 0.86 | 9.68, 0.84 | 24.8 28.5 26.5 | 170 |
| 100 | 8.46, 1.52 | 11.26, 2.15 | 8.72, 2.54 | 24.3 29.8 25.6 | 421 |
| 110 | 11.60, 1.90 | 8.90, 0.82 | 10.25, 1.29 | 30.2 24.9 27.7 | 284 |
| 120 | 14.10, 4.48 | 10.21, 0.41 | 12.35, 2.56 | 35.0 27.4 31.7 | 511 |
| 130 | 2.66, 14.77 | 10.24, 1.47 | 7.33, 7.59 | 45.8 27.7 31.8 | 2169 |
| 140 | 4.68, 3.86 | 10.92, 0.90 | 8.35, 4.07 | 20.8 28.8 26.8 | 970 |
| 150 | 4.77, 1.22 | 10.79, 0.53 | 7.34, 0.99 | 14.7 28.5 21.5 | 339 |
| 160 | 6.32, 1.34 | 11.63, 0.49 | 9.34, 0.60 | 19.2 29.9 25.8 | 291 |
| 170 | 7.45, 0.55 | 12.61, 0.49 | 11.03, 0.68 | 21.6 31.4 28.9 | 193 |
| 180 | 9.13, 1.33 | 14.28, 1.43 | 13.52, 1.46 | 25.6 34.0 32.9 | 457 |
| 190 | 9.79, 2.01 | 15.18, 3.05 | 16.48, 5.52 | 27.2 35.6 38.1 | 1098 |
| 200 | 10.21, 4.72 | 14.23, 8.06 | 13.75, 14.92 | 30.3 37.9 44.1 | 2982 |
| 210 | 5.27, 6.68 | 9.53, 7.96 | 4.34, 14.87 | 28.9 33.9 44.7 | 4254 |
| 220 | 7.37, 4.53 | 10.80, 5.32 | 6.03, 12.22 | 26.1 31.7 40.0 | 3260 |
| 230 | 7.77, 2.78 | 10.72, 2.23 | 2.98, 3.99 | 24.1 29.0 20.0 | 1763 |
| 240 | 4.61, 4.95 | 10.65, 3.18 | 1.86, 6.91 | 23.9 29.5 31.5 | 3166 |
| 250 | 5.11, 2.76 | 12.72, 1.88 | 2.76, 2.92 | 18.6 31.9 15.4 | 1725 |
| 260 | 6.56, 1.19 | 15.01, 2.38 | 4.58, 2.82 | 19.7 35.1 17.7 | 1275 |
| 270 | 8.20, 1.10 | 17.84, 2.83 | 5.60, 1.54 | 23.5 38.5 17.5 | 959 |
| 280 | 9.75, 1.24 | 20.96, 4.52 | 6.33, 2.65 | 26.8 41.8 21.0 | 1414 |
| 290 | 12.99, 2.57 | 26.26, 9.17 | 7.43, 2.93 | 32.6 47.0 23.6 | 2144 |
| 300 | 14.92, 11.02 | 34.99, 26.01 | 8.75, 5.84 | 41.0 56.1 30.0 | 5481 |
| 310 | 7.70, 14.16 | 17.78, 46.69 | 5.28, 7.12 | 42.5 62.8 29.9 | 9611 |
| 320 | -3.19, 11.49 | -25.95, 35.39 | 1.28, 5.26 | 51.1 76.5 27.3 | 13531 |
| 330 | 0.59, 3.55 | -17.11, 9.75 | 2.58, 1.74 | 22.8 80.2 9.9 | 8341 |
| 340 | 2.11, 6.73 | -8.47, 4.55 | 4.31, 0.93 | 30.6 75.1 12.9 | 6838 |
| 350 | 0.60, 2.88 | -4.47, 4.15 | 5.37, 0.98 | 19.4 59.5 16.2 | 5266 |
| 360 | 1.69, 1.60 | -4.00, 2.66 | 5.88, 1.40 | 8.0 64.2 18.1 | 4448 |
| 370 | 2.67, 0.96 | -1.76, 1.41 | 5.87, 1.00 | 7.2 53.1 17.7 | 2960 |
| 380 | 3.92, 0.67 | 0.36, 1.04 | 7.07, 0.77 | 11.2 10.2 20.7 | 1463 |
| 390 | 5.09, 1.07 | 2.30, 1.41 | 8.40, 1.57 | 15.5 7.8 24.2 | 1554 |
| 400 | 4.41, 2.00 | 2.87, 3.21 | 8.44, 2.76 | 15.2 16.7 25.3 | 2982 |
| 410 | 4.83, 0.85 | 1.23, 3.28 | 6.45, 3.57 | 14.5 18.8 22.9 | 3330 |
| 420 | 5.91, 0.72 | 2.13, 1.41 | 7.04, 1.50 | 17.6 7.5 21.1 | 1566 |
| 430 | 6.92, 1.27 | 3.67, 1.78 | 8.66, 1.21 | 20.7 12.7 24.6 | 1619 |
| 440 | 7.52, 2.01 | 4.22, 1.97 | 10.47, 1.60 | 22.7 14.6 28.2 | 1987 |
| 450 | 7.14, 1.96 | 4.71, 1.95 | 12.37, 3.00 | 21.8 15.9 31.9 | 2311 |
| 460 | 9.04, 2.14 | 6.42, 2.70 | 14.32, 5.16 | 25.9 21.2 35.7 | 2981 |
| 470 | 11.05, 5.28 | 7.72, 5.74 | 16.83, 10.85 | 32.0 28.7 42.0 | 5930 |
| 480 | 6.90, 10.07 | 4.00, 8.80 | 8.18, 19.03 | 36.2 34.2 48.1 | 11694 |
| 490 | 5.27, 5.41 | 2.76, 6.09 | 4.86, 11.66 | 25.6 27.8 39.5 | 9114 |
| 500 | 7.45, 7.21 | 3.39, 7.66 | 6.97, 13.40 | 31.1 31.8 41.6 | 10059 |
| 510 | 5.01, 7.33 | -1.39, 6.14 | 2.56, 14.57 | 30.4 39.9 45.7 | 12442 |
| 520 | 4.90, 6.97 | -0.27, 3.62 | -1.34, 10.75 | 29.5 28.2 46.2 | 11347 |
| 530 | 6.66, 9.09 | 0.43, 3.03 | 3.02, 12.76 | 34.4 21.1 42.6 | 10901 |
| 540 | 2.93, 13.45 | 0.99, 4.04 | -5.69, 14.53 | 43.8 23.3 57.7 | 15492 |
| 550 | -3.40, 10.10 | -0.44, 2.32 | -7.92, 7.10 | 50.7 26.3 66.6 | 15858 |
| 560 | -3.93, 6.75 | 0.51, 1.48 | -5.69, 3.84 | 52.0 11.4 67.4 | 13260 |
| 570 | -3.11, 4.29 | 1.24, 1.30 | -3.61, 2.66 | 50.2 6.3 61.2 | 10957 |
| 580 | -2.55, 2.51 | 1.33, 1.05 | -2.89, 2.31 | 52.3 4.5 57.4 | 9701 |
| 590 | -1.39, 1.88 | 1.84, 0.79 | -2.04, 1.47 | 41.6 4.0 56.6 | 7805 |
| 600 | -0.73, 1.38 | 2.31, 0.71 | -0.98, 1.50 | 33.1 5.3 37.2 | 6234 |
| 610 | 0.00, 1.25 | 2.61, 0.67 | -0.81, 1.74 | 17.5 6.3 32.4 | 5537 |
| 620 | -0.01, 1.10 | 2.89, 0.87 | -0.86, 1.56 | 17.4 7.8 34.4 | 5576 |
| 630 | 0.40, 0.59 | 2.92, 0.58 | -0.81, 0.90 | 6.9 7.3 42.2 | 4134 |
| 640 | 0.93, 0.38 | 3.40, 0.40 | -0.21, 0.47 | 0.9 9.0 32.3 | 2426 |
| 650 | 1.38, 0.31 | 3.88, 0.39 | 0.29, 0.33 | 1.0 10.8 8.8 | 1370 |
| 660 | 1.77, 0.29 | 4.39, 0.45 | 0.69, 0.27 | 2.3 12.7 1.4 | 1037 |
| 670 | 2.14, 0.30 | 4.98, 0.58 | 1.05, 0.25 | 3.8 14.7 0.4 | 996 |
| 680 | 2.54, 0.36 | 5.76, 0.85 | 1.39, 0.27 | 5.5 17.3 1.0 | 1150 |
| 690 | 3.02, 0.54 | 6.87, 1.48 | 1.75, 0.35 | 7.7 20.7 2.3 | 1642 |
| 700 | 3.63, 1.11 | 8.46, 3.39 | 2.17, 0.66 | 10.9 26.1 4.6 | 3174 |
| 710 | 3.27, 2.81 | 6.87, 8.96 | 2.01, 1.59 | 15.4 34.2 8.2 | 8133 |
| 720 | 1.68, 1.93 | 1.29, 6.08 | 1.13, 1.05 | 10.0 30.1 4.7 | 8106 |
| 730 | 2.20, 1.68 | 2.70, 5.14 | 1.45, 0.74 | 8.9 24.5 2.9 | 6350 |
| 740 | 1.50, 1.66 | 0.29, 5.01 | 1.35, 0.66 | 8.4 29.8 2.3 | 7498 |
| 750 | 1.80, 1.00 | 1.02, 2.90 | 1.57, 0.39 | 4.8 17.5 1.8 | 4799 |
| 760 | 2.04, 0.99 | 1.59, 2.84 | 1.74, 0.38 | 5.4 15.5 2.3 | 4430 |
| 770 | 2.38, 0.85 | 2.43, 2.37 | 1.91, 0.31 | 5.9 12.6 2.8 | 3468 |
| 780 | 2.87, 1.41 | 3.66, 3.90 | 2.12, 0.44 | 9.3 19.9 3.9 | 4820 |
| 790 | 1.93, 2.48 | 0.96, 6.63 | 1.94, 0.68 | 13.1 32.6 3.9 | 8968 |
| 800 | 0.87, 1.29 | -1.84, 3.41 | 1.77, 0.37 | 7.5 41.4 2.4 | 8093 |
| 810 | 1.27, 0.56 | -0.82, 1.47 | 1.94, 0.19 | 1.8 34.2 2.8 | 4849 |
| 820 | 1.64, 0.33 | 0.13, 0.87 | 2.09, 0.14 | 1.9 13.9 3.4 | 2722 |
| 830 | 1.92, 0.27 | 0.84, 0.72 | 2.21, 0.12 | 2.8 3.3 3.8 | 1745 |
| 840 | 2.15, 0.33 | 1.42, 0.94 | 2.32, 0.14 | 3.8 3.9 4.3 | 1872 |
| 850 | 2.13, 0.54 | 1.24, 1.61 | 2.34, 0.21 | 4.2 8.5 4.5 | 3144 |
| 860 | 1.97, 0.34 | 0.60, 1.00 | 2.32, 0.14 | 3.1 7.1 4.3 | 2522 |
| 870 | 2.09, 0.17 | 0.91, 0.47 | 2.39, 0.08 | 3.4 1.5 4.6 | 1188 |
| 880 | 2.22, 0.11 | 1.23, 0.29 | 2.47, 0.06 | 3.9 0.7 4.9 | 676 |
| 890 | 2.33, 0.08 | 1.47, 0.20 | 2.53, 0.05 | 4.3 1.1 5.2 | 464 |
| 900 | 2.41, 0.07 | 1.66, 0.16 | 2.59, 0.04 | 4.7 1.7 5.4 | 353 |
| 910 | 2.49, 0.06 | 1.81, 0.13 | 2.64, 0.03 | 5.0 2.2 5.7 | 286 |
| 920 | 2.55, 0.05 | 1.94, 0.11 | 2.68, 0.03 | 5.3 2.7 5.8 | 240 |
| 930 | 2.60, 0.04 | 2.05, 0.09 | 2.72, 0.03 | 5.5 3.2 6.0 | 208 |
| 940 | 2.65, 0.04 | 2.15, 0.08 | 2.76, 0.03 | 5.7 3.6 6.2 | 183 |
| 950 | 2.70, 0.03 | 2.24, 0.07 | 2.80, 0.02 | 5.9 4.0 6.3 | 163 |
| 960 | 2.74, 0.03 | 2.32, 0.06 | 2.83, 0.02 | 6.1 4.3 6.5 | 147 |
| 970 | 2.78, 0.03 | 2.39, 0.06 | 2.87, 0.02 | 6.3 4.6 6.6 | 134 |
| 980 | 2.82, 0.03 | 2.46, 0.05 | 2.90, 0.02 | 6.4 4.9 6.8 | 123 |
| 990 | 2.85, 0.02 | 2.52, 0.05 | 2.93, 0.02 | 6.6 5.1 6.9 | 114 |
| 1000 | 2.88, 0.02 | 2.57, 0.04 | 2.95, 0.02 | 6.7 5.4 7.0 | 106 |
| 1010 | 2.91, 0.02 | 2.62, 0.04 | 2.98, 0.02 | 6.8 5.6 7.1 | 98.9 |

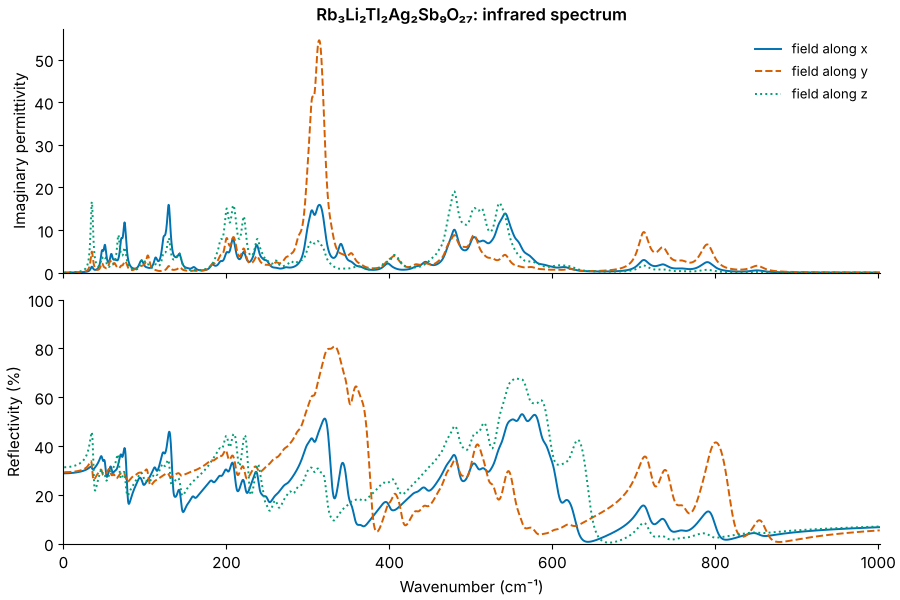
The imaginary permittivity (top) and the reflectivity at normal incidence (bottom) of ordering F1-1 (P1), for light polarised along each Cartesian axis. Each line has an assumed width of 3 cm⁻¹ plus 2% of its frequency.

Without damping, the widest bands of negative permittivity are 576–587 cm⁻¹ along x; 791–820 cm⁻¹ along y; 626–645 cm⁻¹ along z.

#### Error bars

The whole strength is 28602 ± 30 km/mol per formula unit. Worked out again, it changes by 29.5 with the Born charges raised by the program's estimate of their error.

The error bars are numerical, and rounded up. They leave out the functional's own error, which is usually the larger, and all effects of temperature.

### Ordering F1-12 (P1)

#### The lines

A vibration absorbs infrared light if it moves charge. Its dipole p is the sum over the atoms of the Born charge times the mass-weighted eigenvector over the root of the mass. The modes are from r²SCAN+rVV10 and the Born charges from r²SCAN, both in our DFT code. A line's strength, averaged over directions, is 974.88 |p|² in km/mol of cells, with p in e/√amu. For the strongest, at 309 cm⁻¹ (A), that is 974.88 × 2.41235 = 2351.8 km/mol, and the cell holds one formula unit.

| cm⁻¹ | µm | Symmetry | Strength (km/mol per formula unit) | Share of all (%) | Share along x, y, z (%) | Kinetic energy and motion |
| --- | --- | --- | --- | --- | --- | --- |
| 36.3 | 275.5 | A | 41.8 | 0.1 | 71 28 0 | Tl 69% |
| 37.4 | 267.3 | A | 15.3 | 0.1 | 2 14 84 | Tl 50%, Ag 37% |
| 46.2 | 216.6 | A | 20.4 | 0.1 | 85 1 14 | Tl 63%, Ag 16% |
| 50.9 | 196.6 | A | 19.4 | 0.1 | 47 23 30 | Tl 74%, Ag 16% |
| 54.8 | 182.5 | A | 7.77 | 0.0 | 9 26 65 | Rb 42%, Ag 27%, Sb 17% |
| 55.5 | 180.0 | A | 8.43 | 0.0 | 10 81 9 | Tl 48% |
| 64.0 | 156.2 | A | 8.45 | 0.0 | 3 49 48 | Ag 58%, Rb 21% |
| 64.5 | 155.0 | A | 11.9 | 0.0 | 31 0 69 | Tl 38%, Rb 30%, Ag 19% |
| 71.8 | 139.2 | A | 8.01 | 0.0 | 43 57 0 | Ag 39%, Rb 26% |
| 73.2 | 136.6 | A | 6.79 | 0.0 | 67 4 29 | Tl 43%, Rb 23%, Ag 18% |
| 77.1 | 129.7 | A | 1.64 | 0.0 | 81 2 17 | Rb 35%, Ag 25%, Sb 16% |
| 81.5 | 122.7 | A | 3.26 | 0.0 | 0 95 4 | Rb 35%, Sb 23%, Ag 21% |
| 82.5 | 121.2 | A | 18.9 | 0.1 | 55 6 39 | Ag 69%, Rb 20% |
| 88.7 | 112.7 | A | 0.794 | 0.0 | 1 80 19 | Rb 64%, Sb 16% |
| 92.3 | 108.3 | A | 14.1 | 0.1 | 47 52 0 | Rb 71% |
| 93.3 | 107.1 | A | 2.50 | 0.0 | 0 100 0 | Rb 42%, Ag 35% |
| 100.7 | 99.3 | A | 33.3 | 0.1 | 66 1 34 | Ag 53% |
| 100.9 | 99.1 | A | 9.14 | 0.0 | 0 36 64 | Rb 70% |
| 102.2 | 97.8 | A | 28.0 | 0.1 | 48 47 5 | Rb 52%, Sb 27% |
| 105.8 | 94.5 | A | 21.2 | 0.1 | 45 4 51 | Ag 38%, Rb 28%, Tl 17% |
| 106.7 | 93.7 | A | 15.5 | 0.1 | 1 28 72 | Sb 41%, Rb 24%, O 16% |
| 112.0 | 89.3 | A | 36.9 | 0.1 | 83 11 6 | Sb 40%, Tl 18%, O 17% |
| 114.8 | 87.1 | A | 10.4 | 0.0 | 74 1 25 | Rb 56%, Sb 22% |
| 123.4 | 81.0 | A | 0.561 | 0.0 | 78 20 2 | Sb 55%, Rb 28% |
| 130.5 | 76.6 | A | 29.2 | 0.1 | 14 74 12 | Sb 58%, O 19%, Rb 18% |
| 132.8 | 75.3 | A | 121 | 0.4 | 66 11 23 | Sb 45%, Rb 24%, O 22% |
| 136.6 | 73.2 | A | 104 | 0.4 | 55 3 42 | Sb 61%, Rb 16% |
| 138.0 | 72.5 | A | 9.83 | 0.0 | 94 0 6 | Sb 66%, O 20% |
| 142.2 | 70.3 | A | 26.3 | 0.1 | 58 9 33 | Sb 64%, O 21% |
| 143.5 | 69.7 | A | 13.2 | 0.0 | 29 26 45 | Sb 72%, O 16% |
| 145.9 | 68.6 | A | 10.5 | 0.0 | 42 7 51 | Sb 71%, O 20% |
| 150.6 | 66.4 | A | 5.86 | 0.0 | 77 18 5 | Sb 64%, O 20% |
| 151.9 | 65.9 | A | 33.1 | 0.1 | 66 6 28 | Sb 61%, O 26% |
| 161.7 | 61.8 | A | 25.3 | 0.1 | 66 34 0 | Sb 53%, O 36% |
| 175.3 | 57.1 | A | 39.7 | 0.1 | 8 25 67 | O 61%, Sb 35% |
| 184.3 | 54.2 | A | 63.5 | 0.2 | 11 19 70 | Sb 51%, O 45% |
| 188.6 | 53.0 | A | 36.3 | 0.1 | 28 16 56 | Sb 56%, O 40% |
| 191.1 | 52.3 | A | 188 | 0.7 | 18 27 55 | O 53%, Sb 44% |
| 197.8 | 50.6 | A | 4.35 | 0.0 | 5 9 85 | Sb 64%, O 33% |
| 200.0 | 50.0 | A | 296 | 1.1 | 29 44 27 | O 48%, Sb 47% |
| 210.5 | 47.5 | A | 0.535 | 0.0 | 83 4 14 | Sb 52%, O 43% |
| 214.8 | 46.5 | A | 106 | 0.4 | 72 10 18 | O 56%, Sb 40% |
| 216.7 | 46.1 | A | 45.8 | 0.2 | 3 1 96 | O 65%, Sb 31% |
| 220.8 | 45.3 | A | 526 | 1.9 | 14 27 58 | O 82%, Sb 16% |
| 233.9 | 42.7 | A | 194 | 0.7 | 39 12 48 | O 74%, Sb 23% |
| 235.5 | 42.5 | A | 28.5 | 0.1 | 93 0 7 | Sb 51%, O 44% |
| 244.2 | 41.0 | A | 109 | 0.4 | 6 16 78 | O 67%, Sb 32% |
| 247.5 | 40.4 | A | 109 | 0.4 | 17 1 81 | O 76%, Sb 17% |
| 250.6 | 39.9 | A | 99.1 | 0.4 | 33 10 57 | O 75%, Sb 20% |
| 259.7 | 38.5 | A | 95.3 | 0.3 | 10 33 56 | O 63%, Sb 32% |
| 264.4 | 37.8 | A | 212 | 0.8 | 58 11 32 | O 72%, Sb 21% |
| 275.2 | 36.3 | A | 4.83 | 0.0 | 19 16 65 | O 62%, Sb 35% |
| 281.0 | 35.6 | A | 14.9 | 0.1 | 35 8 57 | Sb 39%, Li 32%, O 28% |
| 284.3 | 35.2 | A | 12.9 | 0.0 | 12 67 21 | O 71%, Sb 27% |
| 286.8 | 34.9 | A | 812 | 2.9 | 1 97 1 | O 67%, Sb 24% |
| 294.7 | 33.9 | A | 16.5 | 0.1 | 12 3 85 | O 63%, Sb 23% |
| 297.3 | 33.6 | A | 3.31 | 0.0 | 46 37 17 | O 72%, Sb 26% |
| 299.2 | 33.4 | A | 469 | 1.7 | 24 59 17 | O 65%, Sb 32% |
| 305.5 | 32.7 | A | 301 | 1.1 | 23 61 16 | O 84% |
| 309.2 | 32.3 | A | 2352 | 8.4 | 28 61 11 | O 72%, Sb 25% |
| 314.0 | 31.8 | A | 1419 | 5.1 | 22 67 11 | O 79%, Sb 16% |
| 316.2 | 31.6 | A | 372 | 1.3 | 18 75 7 | O 87% |
| 319.8 | 31.3 | A | 175 | 0.6 | 17 0 83 | O 73%, Sb 17% |
| 324.6 | 30.8 | A | 35.2 | 0.1 | 10 88 2 | Sb 43%, O 40%, Li 17% |
| 326.7 | 30.6 | A | 71.1 | 0.3 | 15 62 23 | O 56%, Sb 38% |
| 335.5 | 29.8 | A | 206 | 0.7 | 13 59 29 | O 73%, Sb 17% |
| 341.4 | 29.3 | A | 16.6 | 0.1 | 32 0 67 | O 72%, Sb 24% |
| 344.9 | 29.0 | A | 12.1 | 0.0 | 12 86 2 | O 78%, Sb 19% |
| 345.8 | 28.9 | A | 78.5 | 0.3 | 59 41 0 | O 86% |
| 350.8 | 28.5 | A | 63.6 | 0.2 | 13 45 42 | O 55%, Sb 26%, Li 19% |
| 355.0 | 28.2 | A | 80.1 | 0.3 | 44 27 29 | O 64%, Sb 21% |
| 362.3 | 27.6 | A | 115 | 0.4 | 83 12 5 | O 61%, Li 25% |
| 366.0 | 27.3 | A | 118 | 0.4 | 46 49 5 | O 68%, Li 17% |
| 369.6 | 27.1 | A | 34.6 | 0.1 | 47 15 38 | O 81% |
| 374.6 | 26.7 | A | 40.0 | 0.1 | 56 39 5 | O 88% |
| 383.2 | 26.1 | A | 101 | 0.4 | 51 31 18 | O 58%, Li 33% |
| 400.9 | 24.9 | A | 25.8 | 0.1 | 98 0 1 | O 82% |
| 408.2 | 24.5 | A | 10.4 | 0.0 | 0 67 33 | O 90% |
| 410.9 | 24.3 | A | 130 | 0.5 | 26 50 24 | O 92% |
| 416.2 | 24.0 | A | 493 | 1.8 | 1 27 72 | O 81% |
| 422.3 | 23.7 | A | 109 | 0.4 | 56 16 28 | O 92%; stretches Sb–O |
| 427.0 | 23.4 | A | 33.2 | 0.1 | 18 63 18 | O 78% |
| 432.4 | 23.1 | A | 471 | 1.7 | 55 38 7 | O 90% |
| 438.9 | 22.8 | A | 48.6 | 0.2 | 19 1 80 | O 88% |
| 444.5 | 22.5 | A | 40.0 | 0.1 | 83 16 1 | O 93%; stretches Sb–O |
| 456.7 | 21.9 | A | 547 | 2.0 | 11 39 50 | O 83%; stretches Sb–O |
| 457.4 | 21.9 | A | 173 | 0.6 | 8 25 67 | O 81% |
| 461.2 | 21.7 | A | 364 | 1.3 | 33 67 0 | O 89%; stretches Sb–O |
| 462.9 | 21.6 | A | 72.6 | 0.3 | 26 18 56 | O 83%; stretches Sb–O |
| 472.0 | 21.2 | A | 331 | 1.2 | 29 3 68 | O 91%; stretches Sb–O |
| 477.1 | 21.0 | A | 198 | 0.7 | 20 74 7 | O 88%; stretches Sb–O |
| 481.3 | 20.8 | A | 249 | 0.9 | 28 23 49 | O 93%; stretches Sb–O |
| 486.9 | 20.5 | A | 462 | 1.6 | 76 20 4 | O 59%, Li 37%; stretches Li–O and Sb–O |
| 494.4 | 20.2 | A | 71.4 | 0.3 | 82 8 10 | O 92%; stretches Sb–O |
| 496.4 | 20.1 | A | 36.6 | 0.1 | 20 48 32 | O 93%; stretches Sb–O |
| 503.9 | 19.8 | A | 30.8 | 0.1 | 45 47 8 | O 92%; stretches Sb–O |
| 508.3 | 19.7 | A | 893 | 3.2 | 1 17 82 | O 92%; stretches Sb–O |
| 514.0 | 19.5 | A | 914 | 3.3 | 30 16 54 | O 86%; stretches Sb–O |
| 516.7 | 19.4 | A | 1408 | 5.0 | 25 28 47 | O 92%; stretches Sb–O |
| 522.2 | 19.2 | A | 30.1 | 0.1 | 18 21 61 | O 90%; stretches Sb–O |
| 528.8 | 18.9 | A | 757 | 2.7 | 5 5 90 | O 92%; stretches Sb–O |
| 535.8 | 18.7 | A | 152 | 0.5 | 1 67 32 | O 87%; stretches Sb–O |
| 537.5 | 18.6 | A | 1380 | 4.9 | 35 1 64 | O 87%; stretches Sb–O |
| 546.6 | 18.3 | A | 601 | 2.1 | 59 14 27 | O 89%; stretches Sb–O |
| 549.9 | 18.2 | A | 97.2 | 0.3 | 15 85 0 | O 83%; stretches Sb–O |
| 557.4 | 17.9 | A | 1096 | 3.9 | 90 10 0 | O 90%; stretches Sb–O |
| 564.7 | 17.7 | A | 79.3 | 0.3 | 33 17 49 | O 92%; stretches Sb–O |
| 569.7 | 17.6 | A | 55.9 | 0.2 | 33 11 56 | O 94%; stretches Sb–O |
| 573.1 | 17.4 | A | 332 | 1.2 | 0 12 88 | O 86%; stretches Sb–O |
| 582.5 | 17.2 | A | 155 | 0.6 | 63 18 19 | O 94%; stretches Sb–O |
| 587.1 | 17.0 | A | 46.5 | 0.2 | 34 0 66 | O 83%; stretches Sb–O |
| 589.1 | 17.0 | A | 49.4 | 0.2 | 0 6 94 | O 75%, Li 22%; stretches Sb–O |
| 592.5 | 16.9 | A | 149 | 0.5 | 71 28 2 | O 83%; stretches Sb–O |
| 597.8 | 16.7 | A | 25.9 | 0.1 | 97 1 2 | O 94%; stretches Sb–O |
| 600.5 | 16.7 | A | 66.2 | 0.2 | 67 8 25 | O 82%; stretches Sb–O |
| 602.6 | 16.6 | A | 34.3 | 0.1 | 50 0 49 | O 87%; stretches Sb–O |
| 605.2 | 16.5 | A | 182 | 0.7 | 35 2 63 | O 86%; stretches Sb–O |
| 608.8 | 16.4 | A | 107 | 0.4 | 42 5 53 | O 91%; stretches Sb–O |
| 616.4 | 16.2 | A | 116 | 0.4 | 80 15 5 | O 90%; stretches Sb–O |
| 618.3 | 16.2 | A | 74.3 | 0.3 | 19 14 67 | O 85%; stretches Sb–O |
| 625.1 | 16.0 | A | 215 | 0.8 | 7 0 93 | O 81%; stretches Sb–O |
| 628.9 | 15.9 | A | 28.4 | 0.1 | 37 30 33 | O 66%, Li 31%; stretches Sb–O and Li–O |
| 637.8 | 15.7 | A | 38.4 | 0.1 | 4 77 19 | O 87%; stretches Sb–O |
| 694.3 | 14.4 | A | 1277 | 4.6 | 22 69 9 | O 95%; stretches Sb–O |
| 716.7 | 14.0 | A | 936 | 3.3 | 21 69 11 | O 95%; stretches Sb–O |
| 726.7 | 13.8 | A | 401 | 1.4 | 21 74 5 | O 96%; stretches Sb–O |
| 748.1 | 13.4 | A | 255 | 0.9 | 20 75 4 | O 96%; stretches Sb–O |
| 756.8 | 13.2 | A | 38.5 | 0.1 | 15 79 7 | O 97%; stretches Sb–O |
| 764.0 | 13.1 | A | 1290 | 4.6 | 24 69 7 | O 95%; stretches Sb–O |
| 788.3 | 12.7 | A | 504 | 1.8 | 23 70 7 | O 97%; stretches Sb–O |
| 794.9 | 12.6 | A | 80.7 | 0.3 | 33 57 10 | O 97%; stretches Sb–O |
| 851.3 | 11.7 | A | 433 | 1.5 | 35 62 4 | O 97%; stretches Sb–O |

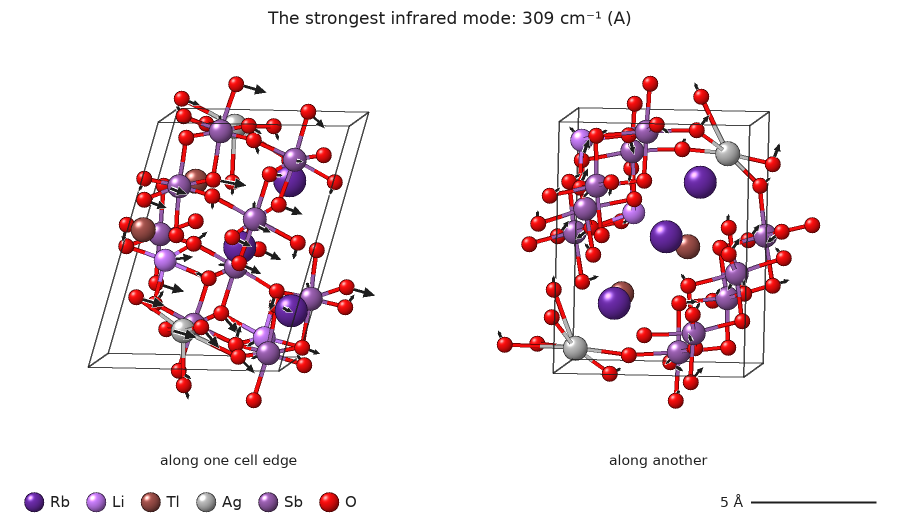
The strongest infrared mode of ordering F1-12 (P1), at 309 cm⁻¹ (A). Its kinetic energy and motion: O 72%, Sb 25%. The arrows give the atoms' displacements, much enlarged and seen along two edges of the cell. Those under 15% of the largest are left out.

#### The spectrum

A line's oscillator tensor is S(αβ) = 4π(e²/4πε₀) p(α) p(β)/V, with e²/4πε₀ = 14.400 eV Å and V = 639.93 Å³, times 521.47² to put it in cm⁻². With ε∞, from the permittivity's run, in the last row:

| cm⁻¹ | S xx | yy | zz | yz | xz | xy |
| --- | --- | --- | --- | --- | --- | --- |
| 36.3 | 2352 | 932 | 9 | 94 | -149 | -1481 |
| 37.4 | 22 | 173 | 1016 | 419 | -149 | -61 |
| 46.2 | 1373 | 13 | 227 | 53 | 558 | 132 |
| 50.9 | 723 | 352 | 454 | -400 | 573 | -504 |
| 54.8 | 52 | 160 | 401 | 253 | -145 | -92 |
| 55.5 | 66 | 538 | 61 | 181 | -63 | -189 |
| 64.0 | 17 | 327 | 322 | 325 | 74 | 74 |
| 64.5 | 290 | 0 | 647 | 8 | -433 | -5 |
| 71.8 | 269 | 361 | 2 | -25 | -21 | 312 |
| 73.2 | 361 | 20 | 155 | 55 | -237 | -84 |
| 77.1 | 105 | 3 | 21 | -8 | -47 | 18 |
| 81.5 | 1 | 246 | 11 | 51 | -3 | -16 |
| 82.5 | 820 | 87 | 586 | -226 | 693 | -268 |
| 88.7 | 1 | 50 | 12 | -24 | -3 | 6 |
| 92.3 | 523 | 582 | 5 | 53 | 50 | 552 |
| 93.3 | 0 | 197 | 0 | -7 | 0 | 2 |
| 100.7 | 1726 | 16 | 881 | -119 | 1233 | -166 |
| 100.9 | 0 | 262 | 459 | -347 | 7 | -5 |
| 102.2 | 1066 | 1029 | 115 | 343 | 350 | 1047 |
| 105.8 | 756 | 70 | 846 | 244 | 800 | 230 |
| 106.7 | 10 | 337 | 874 | -543 | -92 | 57 |
| 112.0 | 2422 | 324 | 164 | -231 | 631 | -885 |
| 114.8 | 608 | 11 | 205 | -48 | 353 | -82 |
| 123.4 | 35 | 9 | 1 | -3 | -6 | 17 |
| 130.5 | 317 | 1708 | 281 | -693 | 298 | -736 |
| 132.8 | 6277 | 1065 | 2197 | -1530 | 3714 | -2585 |
| 136.6 | 4502 | 232 | 3488 | -900 | 3963 | -1022 |
| 138.0 | 729 | 2 | 44 | -10 | 179 | -41 |
| 142.2 | 1201 | 193 | 682 | -363 | 905 | -481 |
| 143.5 | 303 | 271 | 468 | -356 | 376 | -286 |
| 145.9 | 346 | 59 | 419 | -157 | -381 | 143 |
| 150.6 | 354 | 84 | 25 | 45 | -93 | -172 |
| 151.9 | 1728 | 147 | 737 | -329 | 1128 | -505 |
| 161.7 | 1325 | 672 | 0 | 13 | -18 | -944 |
| 175.3 | 259 | 789 | 2081 | 1282 | -734 | -452 |
| 184.3 | 542 | 960 | 3510 | 1835 | -1379 | -721 |
| 188.6 | 807 | 450 | 1604 | 850 | -1138 | -603 |
| 191.1 | 2721 | 3956 | 8130 | 5671 | -4704 | -3281 |
| 197.8 | 19 | 33 | 292 | -98 | 74 | -25 |
| 200.0 | 6757 | 10369 | 6214 | 8027 | -6480 | -8370 |
| 210.5 | 35 | 2 | 6 | 3 | -14 | -7 |
| 214.8 | 6037 | 835 | 1485 | 1113 | -2995 | -2245 |
| 216.7 | 100 | 43 | 3466 | 384 | 589 | 65 |
| 220.8 | 5846 | 11403 | 24237 | 16624 | -11903 | -8164 |
| 233.9 | 6046 | 1890 | 7397 | 3739 | -6688 | -3380 |
| 235.5 | 2086 | 0 | 165 | -3 | 587 | -12 |
| 244.2 | 487 | 1408 | 6719 | 3076 | -1809 | -828 |
| 247.5 | 1505 | 100 | 6998 | 837 | -3245 | -388 |
| 250.6 | 2596 | 743 | 4477 | 1824 | -3409 | -1389 |
| 259.7 | 777 | 2513 | 4225 | 3259 | 1812 | 1397 |
| 264.4 | 9645 | 1767 | 5298 | 3059 | -7148 | -4128 |
| 275.2 | 72 | 59 | 249 | 122 | 134 | 66 |
| 281.0 | 409 | 98 | 669 | -256 | -523 | 200 |
| 284.3 | 123 | 681 | 210 | -378 | -161 | 290 |
| 286.8 | 946 | 62453 | 684 | 6534 | 804 | 7688 |
| 294.7 | 153 | 38 | 1112 | -206 | -413 | 76 |
| 297.3 | 120 | 97 | 44 | 65 | -73 | -108 |
| 299.2 | 9005 | 21832 | 6154 | -11591 | -7444 | 14021 |
| 305.5 | 5484 | 14430 | 3829 | -7433 | -4582 | 8895 |
| 309.2 | 51764 | 112758 | 20972 | -48629 | -32948 | 76399 |
| 314.0 | 24641 | 75313 | 11941 | -29989 | -17154 | 43079 |
| 316.2 | 5200 | 22078 | 2026 | -6687 | -3245 | 10715 |
| 319.8 | 2357 | 12 | 11453 | 370 | -5196 | -168 |
| 324.6 | 277 | 2455 | 44 | 328 | 110 | 825 |
| 326.7 | 830 | 3484 | 1291 | -2121 | -1035 | 1701 |
| 335.5 | 2075 | 9507 | 4647 | 6646 | -3105 | -4441 |
| 341.4 | 423 | 5 | 882 | -69 | -611 | 48 |
| 344.9 | 117 | 817 | 19 | -124 | -47 | 310 |
| 345.8 | 3638 | 2551 | 3 | -90 | -107 | 3047 |
| 350.8 | 658 | 2240 | 2120 | 2179 | 1181 | 1214 |
| 355.0 | 2805 | 1691 | 1824 | -1756 | 2262 | -2178 |
| 362.3 | 7513 | 1069 | 479 | -716 | 1896 | -2834 |
| 366.0 | 4259 | 4590 | 437 | 1416 | -1364 | -4422 |
| 369.6 | 1291 | 400 | 1037 | -644 | 1157 | -718 |
| 374.6 | 1762 | 1243 | 154 | 437 | 520 | 1480 |
| 383.2 | 4031 | 2469 | 1433 | -1881 | 2404 | -3155 |
| 400.9 | 2006 | 5 | 27 | 12 | -232 | -104 |
| 408.2 | 0 | 545 | 272 | 385 | 7 | 10 |
| 410.9 | 2631 | 5158 | 2450 | 3555 | -2539 | -3684 |
| 416.2 | 397 | 10300 | 28165 | 17033 | 3342 | 2021 |
| 422.3 | 4810 | 1377 | 2376 | 1809 | -3380 | -2574 |
| 427.0 | 482 | 1656 | 478 | 890 | 480 | 893 |
| 432.4 | 20604 | 13966 | 2562 | 5982 | -7266 | -16963 |
| 438.9 | 726 | 40 | 3066 | 350 | 1492 | 171 |
| 444.5 | 2607 | 514 | 37 | 138 | 310 | 1158 |
| 456.7 | 4957 | 16804 | 21369 | 18950 | -10292 | -9127 |
| 457.4 | 1101 | 3440 | 9108 | 5597 | -3166 | -1946 |
| 461.2 | 9362 | 19293 | 32 | 780 | -543 | -13439 |
| 462.9 | 1499 | 1021 | 3204 | 1809 | -2192 | -1237 |
| 472.0 | 7623 | 723 | 17723 | 3580 | -11623 | -2348 |
| 477.1 | 3076 | 11528 | 1047 | 3474 | -1795 | -5955 |
| 481.3 | 5392 | 4587 | 9622 | 6644 | -7203 | -4973 |
| 486.9 | 27637 | 7294 | 1477 | 3282 | -6389 | -14198 |
| 494.4 | 4640 | 447 | 545 | -494 | 1590 | -1441 |
| 496.4 | 581 | 1372 | 930 | 1130 | -735 | -893 |
| 503.9 | 1100 | 1138 | 191 | 466 | -458 | -1118 |
| 508.3 | 916 | 11844 | 57650 | 26131 | -7268 | -3294 |
| 514.0 | 21850 | 11504 | 38757 | 21115 | -29100 | -15854 |
| 516.7 | 27783 | 30916 | 52318 | 40218 | -38125 | -29308 |
| 522.2 | 437 | 494 | 1446 | 845 | -795 | -464 |
| 528.8 | 3083 | 3074 | 53569 | 12833 | -12851 | -3079 |
| 535.8 | 106 | 8041 | 3877 | 5583 | -642 | -925 |
| 537.5 | 38169 | 642 | 70047 | -6706 | 51707 | -4950 |
| 546.6 | 27959 | 6574 | 12899 | -9209 | 18991 | -13557 |
| 549.9 | 1148 | 6495 | 20 | -361 | 152 | -2731 |
| 557.4 | 77842 | 8420 | 153 | -1135 | 3452 | -25601 |
| 564.7 | 2071 | 1088 | 3095 | -1835 | 2532 | -1501 |
| 569.7 | 1459 | 492 | 2459 | 1099 | 1894 | 847 |
| 573.1 | 57 | 3121 | 22995 | 8471 | -1150 | -424 |
| 582.5 | 7677 | 2222 | 2290 | -2256 | 4193 | -4130 |
| 587.1 | 1245 | 2 | 2424 | 65 | 1737 | 46 |
| 589.1 | 10 | 224 | 3665 | -906 | 193 | -48 |
| 592.5 | 8285 | 3232 | 233 | -868 | 1391 | -5174 |
| 597.8 | 1986 | 23 | 33 | -28 | 257 | -213 |
| 600.5 | 3491 | 416 | 1318 | 740 | 2145 | 1205 |
| 602.6 | 1365 | 13 | 1326 | -131 | 1345 | -133 |
| 605.2 | 4994 | 277 | 9117 | -1588 | 6748 | -1176 |
| 608.8 | 3548 | 394 | 4465 | -1326 | 3980 | -1182 |
| 616.4 | 7308 | 1387 | 446 | -787 | 1806 | -3184 |
| 618.3 | 1115 | 800 | 3941 | 1776 | -2096 | -945 |
| 625.1 | 1109 | 47 | 15837 | 861 | 4190 | 228 |
| 628.9 | 830 | 665 | 747 | -705 | 787 | -743 |
| 637.8 | 116 | 2346 | 565 | -1152 | 257 | -523 |
| 694.3 | 22365 | 69710 | 8618 | -24511 | -13883 | 39485 |
| 716.7 | 15357 | 50658 | 7824 | -19908 | -10961 | 27892 |
| 726.7 | 6794 | 23336 | 1530 | -5976 | -3225 | 12591 |
| 748.1 | 4065 | 15143 | 877 | -3645 | -1889 | 7845 |
| 756.8 | 452 | 2388 | 201 | -693 | -301 | 1039 |
| 764.0 | 24392 | 69723 | 7614 | -23041 | -13628 | 41239 |
| 788.3 | 9225 | 27821 | 2734 | -8721 | -5022 | 16020 |
| 794.9 | 2086 | 3631 | 650 | -1536 | -1164 | 2752 |
| 851.3 | 11810 | 21004 | 1309 | -5243 | -3931 | 15750 |
| ε∞ | 3.820 | 3.949 | 3.863 | 0.146 | -0.277 | -0.081 |

Each line is a damped oscillator, which adds S/(ω₀² − ω² − iγω) to ε∞. A harmonic calculation gives no γ, so for drawing and tabulating the curves it is set to 3 cm⁻¹ plus 2% of ω₀, which is a setting and not a result. The peaks' heights rest on that, and their areas don't. With the complex index N = √ε, the reflectivity at normal incidence is |(N − 1)/(N + 1)|² and the absorption coefficient is 4πω Im N, with ω in cm⁻¹. Where a line is strong enough for its longitudinal frequency to lie well above it compared with the damping, the real part of the permittivity along its polarisation is negative over much of the range between the two, so light of that polarisation is strongly reflected there (a reststrahlen band), with a peak reflectivity that depends on the assumed damping. The permittivity has off-diagonal entries, which mix the polarisations, so these curves from its diagonal are approximate.

| cm⁻¹ | ε xx (real, imaginary) | ε yy (real, imaginary) | ε zz (real, imaginary) | Reflectivity along x, y, z (%) | Mean absorption (cm⁻¹) |
| --- | --- | --- | --- | --- | --- |
| 10 | 12.32, 0.09 | 11.78, 0.04 | 10.62, 0.04 | 31.0 30.1 28.1 | 1.06 |
| 20 | 13.16, 0.28 | 12.15, 0.13 | 10.97, 0.12 | 32.3 30.7 28.7 | 6.32 |
| 30 | 16.43, 1.60 | 13.57, 0.70 | 12.16, 0.53 | 36.7 32.9 30.8 | 46.2 |
| 40 | 6.33, 4.38 | 8.46, 1.94 | 7.61, 2.74 | 24.3 24.6 23.7 | 276 |
| 50 | 6.70, 5.08 | 11.77, 2.13 | 10.30, 2.76 | 26.2 30.6 28.6 | 347 |
| 60 | 8.00, 0.87 | 9.70, 1.01 | 9.51, 1.25 | 23.0 26.6 26.3 | 130 |
| 70 | 9.65, 1.40 | 10.57, 1.07 | 8.36, 0.84 | 26.6 28.2 23.8 | 157 |
| 80 | 9.99, 1.61 | 10.87, 0.90 | 9.79, 1.05 | 27.4 28.7 26.8 | 186 |
| 90 | 10.47, 1.38 | 11.53, 1.26 | 9.70, 0.54 | 28.1 29.9 26.5 | 183 |
| 100 | 12.00, 5.21 | 11.55, 2.08 | 11.27, 3.26 | 33.1 30.2 30.5 | 637 |
| 110 | 10.09, 4.04 | 10.01, 1.07 | 7.99, 1.72 | 29.4 27.2 23.5 | 505 |
| 120 | 8.89, 1.53 | 11.01, 0.52 | 9.75, 0.70 | 25.2 28.8 26.6 | 224 |
| 130 | 14.34, 6.11 | 11.95, 3.27 | 12.48, 2.88 | 36.4 31.5 32.0 | 906 |
| 140 | 3.07, 5.69 | 10.25, 1.02 | 7.17, 3.43 | 26.2 27.6 23.9 | 1223 |
| 150 | 5.75, 2.93 | 11.01, 0.68 | 8.31, 1.52 | 20.3 28.9 24.0 | 602 |
| 160 | 6.42, 1.76 | 11.98, 0.91 | 9.55, 0.68 | 19.9 30.5 26.2 | 392 |
| 170 | 7.17, 0.73 | 12.71, 0.74 | 11.71, 1.21 | 21.0 31.6 30.2 | 296 |
| 180 | 8.82, 0.98 | 13.85, 1.33 | 12.86, 2.83 | 24.8 33.4 32.5 | 554 |
| 190 | 9.69, 3.44 | 14.93, 4.45 | 11.59, 8.51 | 28.2 35.9 36.2 | 1827 |
| 200 | 8.10, 5.75 | 11.85, 8.42 | 8.51, 6.49 | 29.1 36.3 30.7 | 2650 |
| 210 | 9.27, 2.75 | 12.07, 2.22 | 12.04, 3.55 | 26.8 31.1 31.8 | 1118 |
| 220 | 6.97, 5.47 | 12.98, 7.64 | 9.81, 16.63 | 27.3 36.4 45.4 | 3843 |
| 230 | 8.10, 3.19 | 11.19, 2.23 | 5.20, 5.16 | 25.2 29.7 24.9 | 1844 |
| 240 | 5.97, 2.51 | 13.19, 1.75 | 6.57, 4.92 | 19.9 32.5 25.7 | 1657 |
| 250 | 7.39, 2.96 | 15.16, 2.01 | 2.79, 7.05 | 23.6 35.2 30.6 | 2449 |
| 260 | 9.17, 3.32 | 17.74, 3.25 | 4.24, 4.55 | 27.2 38.5 22.4 | 2089 |
| 270 | 6.49, 2.38 | 21.31, 3.42 | 3.73, 2.02 | 20.9 41.8 13.5 | 1510 |
| 280 | 9.47, 1.69 | 30.67, 9.89 | 6.30, 1.53 | 26.4 49.5 19.4 | 1708 |
| 290 | 12.49, 2.81 | 14.19, 21.86 | 8.42, 2.06 | 32.0 50.2 24.6 | 3867 |
| 300 | 15.93, 9.06 | 26.13, 23.82 | 9.92, 5.46 | 40.0 53.3 30.8 | 5127 |
| 310 | 5.75, 25.15 | 7.10, 61.30 | 6.34, 11.91 | 54.3 68.5 39.4 | 13352 |
| 320 | -6.44, 8.53 | -28.26, 22.58 | 0.02, 7.62 | 60.1 80.7 37.6 | 14143 |
| 330 | -0.99, 2.84 | -14.33, 7.88 | 1.64, 2.71 | 33.2 79.2 14.7 | 8578 |
| 340 | 1.77, 2.23 | -9.40, 4.83 | 2.52, 2.00 | 11.7 76.7 10.9 | 6382 |
| 350 | 2.91, 2.39 | -5.62, 3.38 | 3.91, 1.64 | 13.2 69.3 13.0 | 5172 |
| 360 | 3.83, 3.39 | -3.06, 2.46 | 4.29, 1.14 | 18.2 57.8 13.1 | 4437 |
| 370 | 2.28, 2.61 | -2.10, 2.19 | 5.09, 1.00 | 13.7 49.4 15.4 | 4015 |
| 380 | 3.33, 1.77 | -0.43, 1.57 | 5.99, 0.88 | 11.8 25.9 18.0 | 2649 |
| 390 | 3.76, 1.11 | 0.74, 1.11 | 6.77, 0.83 | 11.3 6.8 20.0 | 1614 |
| 400 | 4.95, 1.25 | 2.54, 1.21 | 8.26, 1.24 | 15.3 7.6 23.7 | 1443 |
| 410 | 5.76, 1.57 | 3.86, 2.97 | 10.01, 3.86 | 18.0 16.8 29.1 | 2807 |
| 420 | 6.69, 2.33 | 2.47, 3.26 | 4.81, 5.39 | 21.3 16.8 25.3 | 4295 |
| 430 | 6.61, 4.59 | 3.33, 3.82 | 6.10, 2.46 | 25.1 19.4 20.2 | 4088 |
| 440 | 4.32, 2.80 | 2.77, 2.40 | 7.52, 2.35 | 17.1 13.1 23.1 | 3201 |
| 450 | 5.96, 2.25 | 5.34, 3.34 | 9.92, 3.65 | 19.5 20.4 28.8 | 3234 |
| 460 | 6.20, 3.95 | 2.48, 7.19 | 6.74, 6.38 | 23.2 31.4 29.0 | 6720 |
| 470 | 6.40, 3.61 | 1.59, 3.60 | 7.59, 5.37 | 22.8 19.5 27.8 | 5304 |
| 480 | 6.95, 4.86 | 1.77, 4.07 | 7.26, 4.72 | 26.1 21.4 26.2 | 5760 |
| 490 | 4.02, 5.73 | 1.85, 2.88 | 9.44, 3.87 | 26.0 15.3 28.2 | 5595 |
| 500 | 5.34, 3.46 | 3.76, 2.82 | 14.12, 7.00 | 20.7 16.2 36.9 | 4833 |
| 510 | 7.81, 6.02 | 4.15, 5.96 | 11.39, 18.08 | 29.2 26.7 46.9 | 9597 |
| 520 | 3.14, 6.94 | -0.82, 5.83 | 0.57, 16.03 | 30.0 36.8 49.4 | 13302 |
| 530 | 5.70, 5.62 | 0.26, 2.99 | -0.21, 15.60 | 26.5 22.1 49.9 | 11226 |
| 540 | 4.31, 8.87 | 0.79, 2.66 | -7.34, 13.26 | 34.2 17.1 60.7 | 13604 |
| 550 | 2.95, 9.73 | 0.79, 2.88 | -6.71, 5.61 | 37.1 18.4 65.7 | 13192 |
| 560 | -3.86, 10.65 | 0.41, 2.09 | -3.17, 3.26 | 52.3 16.3 53.9 | 13247 |
| 570 | -3.48, 3.91 | 1.02, 1.33 | -1.63, 4.33 | 53.8 7.1 39.4 | 10570 |
| 580 | -1.11, 2.79 | 1.46, 1.05 | -2.55, 3.12 | 34.6 4.6 49.1 | 8895 |
| 590 | -0.41, 2.75 | 1.85, 0.95 | -1.57, 2.29 | 26.9 4.7 41.7 | 7604 |
| 600 | -0.28, 2.61 | 2.11, 0.69 | -0.47, 2.26 | 25.2 4.5 26.6 | 6583 |
| 610 | -0.37, 2.21 | 2.59, 0.60 | -0.76, 2.42 | 25.3 6.1 30.4 | 6675 |
| 620 | -0.42, 1.62 | 2.88, 0.62 | -0.42, 2.40 | 25.6 7.3 26.3 | 6235 |
| 630 | 0.08, 0.87 | 3.28, 0.59 | -1.34, 1.86 | 15.2 8.7 40.8 | 5638 |
| 640 | 0.71, 0.52 | 3.57, 0.63 | -0.73, 0.81 | 2.6 9.9 42.3 | 3788 |
| 650 | 1.27, 0.40 | 4.05, 0.54 | -0.06, 0.47 | 1.1 11.5 23.8 | 2259 |
| 660 | 1.76, 0.38 | 4.71, 0.65 | 0.46, 0.36 | 2.4 13.9 4.6 | 1495 |
| 670 | 2.25, 0.46 | 5.58, 0.99 | 0.90, 0.33 | 4.4 16.9 0.8 | 1498 |
| 680 | 2.82, 0.75 | 6.80, 2.00 | 1.31, 0.42 | 7.3 21.1 1.2 | 2228 |
| 690 | 3.08, 1.83 | 7.16, 5.44 | 1.58, 0.82 | 11.3 27.5 3.5 | 5130 |
| 700 | 1.82, 1.77 | 2.87, 5.32 | 1.24, 0.79 | 9.0 25.0 2.9 | 6444 |
| 710 | 2.28, 1.48 | 3.98, 4.57 | 1.53, 0.72 | 8.1 22.3 2.9 | 5268 |
| 720 | 1.75, 1.80 | 1.87, 5.70 | 1.29, 0.83 | 9.2 27.6 3.2 | 7236 |
| 730 | 1.56, 1.21 | 0.83, 3.81 | 1.34, 0.47 | 5.6 22.9 1.5 | 5790 |
| 740 | 2.04, 0.87 | 2.08, 2.67 | 1.62, 0.33 | 4.9 14.0 1.8 | 3823 |
| 750 | 2.40, 1.12 | 2.83, 3.47 | 1.85, 0.39 | 6.9 17.8 2.8 | 4402 |
| 760 | 2.42, 1.85 | 2.63, 5.38 | 1.94, 0.62 | 10.1 25.5 3.7 | 6612 |
| 770 | 1.28, 1.55 | -0.75, 4.41 | 1.65, 0.52 | 8.0 33.4 2.5 | 7813 |
| 780 | 1.58, 0.96 | 0.03, 2.69 | 1.81, 0.33 | 4.2 22.6 2.5 | 5366 |
| 790 | 1.51, 1.02 | -0.34, 2.81 | 1.85, 0.34 | 4.4 26.4 2.7 | 5887 |
| 800 | 1.47, 0.56 | -0.48, 1.44 | 1.89, 0.20 | 2.1 27.2 2.6 | 4349 |
| 810 | 1.75, 0.31 | 0.22, 0.76 | 2.02, 0.12 | 2.2 11.5 3.1 | 2345 |
| 820 | 2.00, 0.23 | 0.81, 0.54 | 2.14, 0.09 | 3.1 2.2 3.6 | 1367 |
| 830 | 2.23, 0.25 | 1.30, 0.52 | 2.24, 0.08 | 4.1 1.6 4.0 | 1159 |
| 840 | 2.44, 0.40 | 1.72, 0.77 | 2.33, 0.09 | 5.1 3.6 4.4 | 1564 |
| 850 | 2.28, 0.76 | 1.48, 1.39 | 2.37, 0.12 | 5.3 6.7 4.6 | 2896 |
| 860 | 1.94, 0.46 | 0.91, 0.84 | 2.39, 0.09 | 3.3 3.8 4.6 | 2145 |
| 870 | 2.08, 0.21 | 1.17, 0.39 | 2.45, 0.06 | 3.4 0.9 4.9 | 985 |
| 880 | 2.22, 0.12 | 1.43, 0.24 | 2.51, 0.04 | 3.9 1.0 5.1 | 568 |
| 890 | 2.33, 0.09 | 1.63, 0.17 | 2.57, 0.04 | 4.4 1.6 5.4 | 394 |
| 900 | 2.42, 0.07 | 1.79, 0.13 | 2.62, 0.03 | 4.7 2.2 5.6 | 303 |
| 910 | 2.49, 0.06 | 1.92, 0.11 | 2.66, 0.03 | 5.0 2.7 5.8 | 247 |
| 920 | 2.55, 0.05 | 2.04, 0.09 | 2.70, 0.03 | 5.3 3.1 5.9 | 209 |
| 930 | 2.61, 0.04 | 2.13, 0.08 | 2.74, 0.03 | 5.5 3.5 6.1 | 182 |
| 940 | 2.66, 0.04 | 2.22, 0.07 | 2.78, 0.02 | 5.7 3.9 6.2 | 162 |
| 950 | 2.70, 0.03 | 2.30, 0.06 | 2.81, 0.02 | 5.9 4.2 6.4 | 145 |
| 960 | 2.74, 0.03 | 2.37, 0.05 | 2.84, 0.02 | 6.1 4.5 6.5 | 132 |
| 970 | 2.78, 0.03 | 2.43, 0.05 | 2.87, 0.02 | 6.3 4.8 6.7 | 121 |
| 980 | 2.82, 0.03 | 2.49, 0.04 | 2.90, 0.02 | 6.4 5.0 6.8 | 111 |
| 990 | 2.85, 0.02 | 2.54, 0.04 | 2.93, 0.02 | 6.6 5.2 6.9 | 103 |
| 1000 | 2.88, 0.02 | 2.59, 0.04 | 2.96, 0.02 | 6.7 5.5 7.0 | 96.4 |
| 1010 | 2.91, 0.02 | 2.64, 0.03 | 2.98, 0.02 | 6.8 5.7 7.1 | 90.3 |

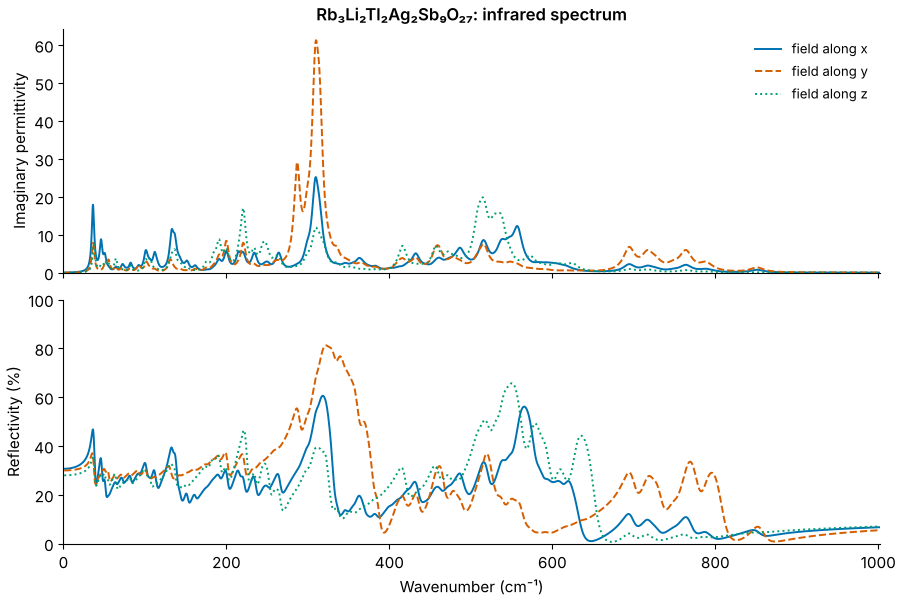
The imaginary permittivity (top) and the reflectivity at normal incidence (bottom) of ordering F1-12 (P1), for light polarised along each Cartesian axis. Each line has an assumed width of 3 cm⁻¹ plus 2% of its frequency.

Without damping, the widest bands of negative permittivity are 558–579 cm⁻¹ along x; 314–334 cm⁻¹ along y; 547–563 cm⁻¹ along z.

#### Error bars

The whole strength is 27990 ± 1552 km/mol per formula unit. Worked out again, it changes by 1551.2 with the Born charges raised by the program's estimate of their error.

The error bars are numerical, and rounded up. They leave out the functional's own error, which is usually the larger, and all effects of temperature.

### The polymorph's average

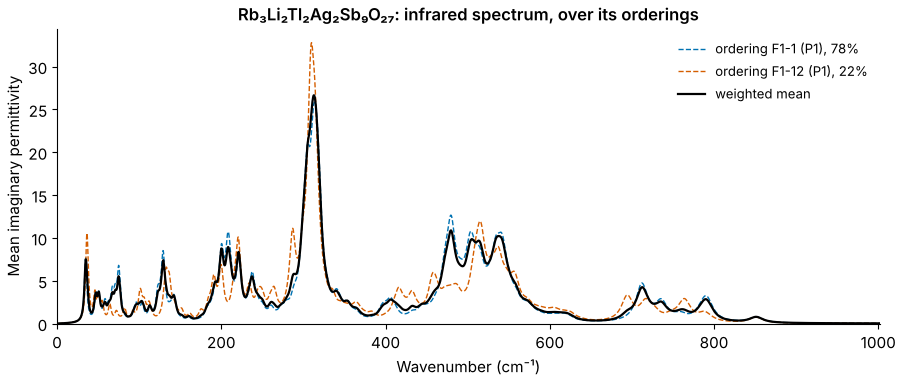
The infrared spectrum of each ordering that was calculated, with the share of the polymorph that it stands for at 300 K, and their mean, weighted by those shares alone. Real disorder would also widen the lines.

### Limits

Widths are assumed. Overtones, combinations, free carriers and the shifts that a powder's grains cause are left out.

## Raman spectrum: polymorph F1 of Rb3Li2Tl2Ag2Sb9O27

Polymorph F1 of Rb3Li2Tl2Ag2Sb9O27 has several orderings, and each that is calculated stands for those nearest to it. At 300 K, ordering F1-1 (P1) stands for 78% and ordering F1-12 (P1) stands for 22% of the polymorph.

### Ordering F1-1 (P1)

#### The Raman tensors

A vibration scatters light if it changes the polarisability. The modes are from r²SCAN+rVV10. Third-order perturbation theory in r²SCAN, in our DFT code, gives how a shift of each atom changes the cell's polarisability. It also gives an estimate of its own error.

It returned these slopes of the polarisability in Å², for a shift of each atom along each axis, and 0.218 Å² as its estimate of any one's error. They were then made to sum to zero over the atoms, and averaged over the symmetry.

| Atom | Shift | xx | yy | zz | yz | xz | xy |
| --- | --- | --- | --- | --- | --- | --- | --- |
| Li1 | x | -2.6576 | -1.4539 | -2.7117 | -0.0640 | -0.3862 | 0.5617 |
| Li1 | y | 0.7009 | 0.7238 | 0.1651 | -0.1418 | 0.4584 | -0.3167 |
| Li1 | z | -1.7611 | -1.6697 | -3.4944 | -0.7861 | -0.0132 | 0.3125 |
| Li2 | x | 2.7766 | 2.0071 | 2.5403 | 0.3876 | 0.0600 | -0.7709 |
| Li2 | y | -1.2234 | -0.8146 | -1.1220 | 0.0371 | 0.4936 | 0.4395 |
| Li2 | z | 1.4397 | 0.9294 | 1.9114 | -0.0025 | 0.6890 | -0.0190 |
| O1 | x | -8.1303 | -9.2743 | -3.8533 | 0.0527 | 0.1468 | -0.1629 |
| O1 | y | -0.3184 | 5.8268 | 1.2456 | -2.9237 | 0.7464 | -3.2281 |
| O1 | z | -6.7049 | -6.6262 | -4.1288 | 0.4724 | 0.3785 | 0.0410 |
| O2 | x | 16.2179 | 4.8306 | 4.4568 | 1.2281 | 0.7709 | 0.9339 |
| O2 | y | 0.6720 | -0.8856 | -1.4242 | -0.3498 | 0.4083 | -0.4914 |
| O2 | z | 6.4127 | 4.5325 | 2.6839 | -0.6680 | -0.4591 | -0.6106 |
| O3 | x | -3.0112 | -1.5201 | -0.8734 | -0.1825 | 0.4010 | -0.2219 |
| O3 | y | 0.6437 | 3.2421 | 0.5433 | -0.8862 | -0.0683 | -1.1981 |
| O3 | z | -0.2403 | -1.1810 | -1.3571 | 0.4154 | -0.0228 | -0.4704 |
| O4 | x | -14.7393 | -7.6000 | -5.4312 | 0.5435 | 0.0748 | -1.7881 |
| O4 | y | -4.7461 | -0.8926 | -0.0891 | -0.6867 | -0.0972 | -1.1989 |
| O4 | z | -6.0530 | -4.4886 | -2.0240 | 0.5525 | 0.5966 | 0.1375 |
| O5 | x | 11.0247 | 6.0520 | 3.6340 | 2.8152 | 0.2922 | 1.9814 |
| O5 | y | 2.3256 | -0.4612 | 0.2807 | 0.9676 | 0.6921 | 1.5179 |
| O5 | z | 6.2331 | 4.2988 | 4.3519 | 1.2812 | 0.1247 | 1.7286 |
| O6 | x | -2.4927 | -2.0818 | -0.4836 | -0.8151 | 0.4356 | -1.0563 |
| O6 | y | 1.4760 | 1.3954 | 0.6502 | -1.2032 | -1.0020 | -0.9519 |
| O6 | z | 0.7406 | -0.2902 | -0.9568 | 0.7010 | 0.1877 | 0.1277 |
| O7 | x | -3.7425 | -4.3163 | -5.8054 | -0.4497 | -0.0240 | -0.2962 |
| O7 | y | -1.0172 | 1.1037 | 1.3992 | -0.6697 | -0.3322 | -0.2378 |
| O7 | z | -3.7947 | -2.6326 | -2.9483 | 0.1026 | 0.2700 | -0.5658 |
| O8 | x | 9.5757 | 10.0761 | 7.5547 | -0.7026 | 0.4622 | 3.0486 |
| O8 | y | 1.1732 | -1.9701 | -1.0089 | 1.9118 | -0.0777 | 1.2537 |
| O8 | z | 3.3004 | 6.9429 | 7.6919 | -2.7744 | 0.3386 | 0.2109 |
| O9 | x | -1.7720 | -0.9926 | -3.2427 | -0.0354 | -0.1031 | -0.9013 |
| O9 | y | -1.1196 | 0.2900 | -1.4599 | -0.8503 | 0.1638 | -0.5748 |
| O9 | z | -1.0850 | -1.2951 | -4.5177 | -0.5973 | -1.4265 | 0.2154 |
| O10 | x | -4.3994 | -6.2609 | -7.2655 | 0.5186 | 0.4174 | -0.1236 |
| O10 | y | 0.8333 | 2.7022 | 2.6689 | -1.7832 | 0.6387 | -0.9729 |
| O10 | z | -1.7185 | -4.2644 | -5.6032 | 2.2826 | -0.3467 | 1.2769 |
| O11 | x | 4.8214 | 4.3004 | 6.1374 | 0.2128 | -1.0861 | 0.3863 |
| O11 | y | 0.8866 | 0.0357 | -0.2849 | 0.9111 | 0.1557 | 0.5335 |
| O11 | z | 1.8823 | 2.8692 | 2.7535 | 0.5254 | 0.0737 | -0.1102 |
| O12 | x | -2.7996 | -0.3824 | -0.5705 | 0.2413 | -0.5110 | 0.9532 |
| O12 | y | -0.3137 | 1.3840 | 1.5758 | -0.0532 | 0.5656 | -0.3353 |
| O12 | z | -0.6942 | -1.8282 | -1.6067 | 0.2236 | -0.5596 | -0.4795 |
| O13 | x | -5.1418 | -6.4599 | -4.8334 | -1.1165 | 0.2902 | -0.2016 |
| O13 | y | 0.5215 | 3.3057 | 1.4570 | -2.0801 | -0.9077 | -1.6698 |
| O13 | z | -1.5464 | -6.6854 | -7.4108 | 0.3921 | 0.0570 | 0.9760 |
| O14 | x | 4.4372 | 5.4629 | 5.7864 | -0.2016 | -0.4819 | -0.2660 |
| O14 | y | 0.3781 | -2.0932 | -1.8344 | 0.5248 | 0.1413 | 0.4962 |
| O14 | z | 3.3617 | 2.6571 | 1.1725 | 0.0661 | -0.4817 | -0.1404 |
| O15 | x | 1.8193 | 1.9573 | 0.6150 | 0.4046 | -0.5073 | 1.0145 |
| O15 | y | 0.8152 | 0.4947 | -0.1161 | 1.1590 | 0.0934 | 1.3362 |
| O15 | z | -0.0310 | 0.8368 | 0.6014 | 0.0535 | -0.0951 | 0.2101 |
| O16 | x | -12.8926 | -6.0578 | -2.4635 | 0.0089 | -0.4562 | -0.9769 |
| O16 | y | 3.5874 | 4.1592 | 2.1789 | -1.7431 | -0.1121 | -0.6882 |
| O16 | z | -7.6074 | -10.0624 | -4.3503 | 1.2520 | -0.0990 | 0.8903 |
| O17 | x | 4.2077 | 7.9348 | 4.4735 | -1.5153 | 0.1574 | -1.7442 |
| O17 | y | -3.4445 | -7.1059 | -4.0366 | 2.6617 | -0.8349 | 3.7715 |
| O17 | z | 7.2620 | 8.8182 | 3.4643 | -1.6908 | 0.4370 | -1.7973 |
| O18 | x | 4.9675 | 2.7825 | 1.2615 | -0.0250 | 0.8392 | -1.6999 |
| O18 | y | -1.6261 | -2.5663 | -2.1331 | 0.9793 | -0.0034 | 1.0559 |
| O18 | z | 3.3312 | 3.6598 | 2.6255 | -0.7110 | -0.4150 | -0.1371 |
| O19 | x | -3.6265 | -2.7386 | -3.3665 | -0.4931 | 0.2713 | -0.3766 |
| O19 | y | 1.1323 | 2.6237 | 3.9043 | -0.0750 | -0.2177 | -0.2179 |
| O19 | z | -4.6047 | -3.8500 | -3.4919 | 0.4023 | 0.1711 | 0.2773 |
| O20 | x | 6.0740 | 6.0215 | 3.4695 | 0.3991 | 0.3081 | 2.2506 |
| O20 | y | -0.5782 | -3.7817 | -2.7437 | 2.1252 | 1.3128 | 1.8607 |
| O20 | z | 4.6289 | 8.6598 | 7.6094 | -1.2467 | -0.1031 | 0.5315 |
| O21 | x | 2.6000 | 2.6667 | 2.3003 | 0.5455 | 0.0797 | 0.5312 |
| O21 | y | 0.5345 | -1.0034 | -1.4082 | 1.2015 | 0.5195 | 0.1801 |
| O21 | z | 1.4672 | 2.8154 | 5.3463 | 0.3094 | 0.6551 | 0.6011 |
| O22 | x | -2.8090 | -3.8990 | -5.6461 | -0.1636 | 0.5664 | -0.2339 |
| O22 | y | 0.5345 | 2.0723 | 3.6402 | -0.4457 | -0.4841 | -0.8924 |
| O22 | z | -3.6998 | -4.5599 | -3.8912 | -0.6926 | -0.3596 | -0.4099 |
| O23 | x | 5.6901 | 6.0354 | 5.8455 | -0.8761 | -0.0556 | 1.0668 |
| O23 | y | -4.4444 | -6.6804 | -6.7107 | 2.4914 | -0.2395 | -0.1645 |
| O23 | z | 4.1657 | 7.0522 | 8.0747 | -2.3596 | 0.1991 | -0.3504 |
| O24 | x | 1.5985 | 0.3332 | 0.7811 | 0.4198 | -0.8588 | 1.2286 |
| O24 | y | 0.7528 | -1.3997 | 1.3231 | 0.6965 | 0.0510 | 0.7885 |
| O24 | z | -0.1969 | 2.0003 | 2.0043 | -0.6707 | -0.1250 | 0.0448 |
| O25 | x | -7.8827 | -4.8849 | -4.6326 | -1.7611 | -0.8044 | -2.5000 |
| O25 | y | -0.3716 | 1.8171 | 1.7460 | -0.6914 | -1.1978 | -0.7434 |
| O25 | z | -4.8205 | -4.5988 | -7.5272 | -0.0529 | 0.2264 | -1.2944 |
| O26 | x | 3.8721 | 3.6313 | 4.6016 | 0.7150 | -0.9711 | 0.4173 |
| O26 | y | -1.2485 | -2.4246 | -3.4459 | 0.0891 | 0.0759 | 0.6124 |
| O26 | z | 2.9094 | 2.3443 | 1.2607 | 0.3563 | -0.0644 | -0.3872 |
| O27 | x | 0.3349 | -0.5356 | -0.1178 | 0.4831 | 0.1008 | 0.4185 |
| O27 | y | -0.0783 | -1.0253 | -0.3821 | 1.0091 | 0.1095 | 1.0696 |
| O27 | z | -0.9480 | 0.2312 | -0.0538 | -0.6254 | -0.2072 | 0.5493 |
| Rb1 | x | 0.1280 | -0.0064 | 0.4867 | 0.0583 | -0.0570 | 0.2372 |
| Rb1 | y | 0.1502 | -0.0898 | 0.1275 | -0.1236 | -0.0837 | -0.0612 |
| Rb1 | z | 0.5159 | 0.0857 | 0.2591 | -0.1735 | 0.5219 | 0.1779 |
| Rb2 | x | 0.7045 | 0.1365 | 0.2235 | -0.2804 | 0.2568 | -0.0122 |
| Rb2 | y | 0.2858 | -0.2209 | 0.0805 | 0.0150 | -0.2945 | 0.0605 |
| Rb2 | z | -0.8792 | -0.5258 | -0.9454 | 0.2873 | -0.3422 | -0.1221 |
| Rb3 | x | -0.4343 | 0.2599 | 0.0832 | -0.0508 | -0.3540 | 0.2557 |
| Rb3 | y | 0.3178 | 0.2002 | -0.0234 | -0.3466 | 0.1483 | 0.2184 |
| Rb3 | z | 0.9017 | 1.1146 | 1.0522 | -0.1361 | 0.3216 | 0.1331 |
| Ag1 | x | -1.5763 | -2.2240 | -2.0021 | -0.5066 | -0.5653 | -0.7109 |
| Ag1 | y | 0.3186 | -1.2569 | 1.6169 | -0.2233 | -1.2162 | 0.0631 |
| Ag1 | z | -0.3155 | -0.9325 | -0.4596 | 0.6277 | -0.4257 | -1.0232 |
| Ag2 | x | 1.0940 | -1.6577 | -1.6751 | -1.0472 | 0.3837 | -0.4798 |
| Ag2 | y | 2.0346 | 0.2521 | 2.6767 | 0.0399 | -0.5575 | -0.2636 |
| Ag2 | z | -0.1824 | 0.6387 | -0.3607 | 1.7070 | -1.4122 | -1.0806 |
| Sb1 | x | 1.9494 | 2.2666 | 1.7822 | -2.4154 | 0.1730 | -0.0068 |
| Sb1 | y | 1.4817 | -1.4372 | 0.9646 | 0.8568 | 0.1386 | 1.2032 |
| Sb1 | z | 0.1613 | -0.7575 | -0.3839 | -0.0245 | -0.1904 | 1.2474 |
| Sb2 | x | 4.2377 | -0.0717 | -1.5593 | 0.5326 | -0.4986 | -0.7624 |
| Sb2 | y | 0.0185 | 3.6356 | 2.8291 | -1.0282 | 0.9874 | -0.6361 |
| Sb2 | z | -6.3406 | -2.7397 | -0.8070 | -1.7854 | -0.7596 | -0.6861 |
| Sb3 | x | -1.1425 | 1.2332 | 0.6116 | -0.2434 | 0.4059 | -0.4056 |
| Sb3 | y | -1.2535 | 0.5050 | -0.8927 | -0.4812 | -1.2767 | -0.2004 |
| Sb3 | z | -2.1716 | -3.7128 | -1.0372 | 0.4891 | -0.3692 | -1.9100 |
| Sb4 | x | -1.7656 | 0.9793 | 1.4265 | -0.7224 | 0.9005 | -0.2099 |
| Sb4 | y | -1.9524 | 0.0755 | -1.5610 | -0.8752 | -1.0770 | 0.2271 |
| Sb4 | z | 1.9668 | 2.7346 | 1.4167 | -0.0132 | 1.1010 | -1.0337 |
| Sb5 | x | -3.3640 | -2.0764 | -1.5891 | 1.2093 | -0.1561 | -0.5550 |
| Sb5 | y | 0.7888 | 2.1572 | 0.0715 | -1.3658 | 0.2318 | -1.5610 |
| Sb5 | z | 3.8885 | 4.9905 | 1.1076 | -1.0206 | 1.1483 | -1.7300 |
| Sb6 | x | 3.0538 | -0.5511 | -2.2097 | 0.4945 | -0.2560 | 0.4313 |
| Sb6 | y | -3.6985 | -2.6396 | -1.2697 | 1.2407 | -1.5738 | 1.8361 |
| Sb6 | z | -4.7714 | -4.0625 | 0.2302 | 0.9886 | -0.1600 | 0.8958 |
| Sb7 | x | -1.0192 | -2.2057 | -2.9894 | 1.5872 | -1.1191 | -0.3934 |
| Sb7 | y | 0.7849 | -0.6518 | -0.9503 | -0.7382 | -0.0158 | 0.5217 |
| Sb7 | z | -1.6007 | -3.2917 | -0.9416 | 1.2843 | 0.2657 | 0.1382 |
| Sb8 | x | 0.1478 | -1.2998 | 2.9312 | -0.0194 | 0.9129 | -0.0068 |
| Sb8 | y | 0.5701 | -0.5311 | 0.7794 | 0.7543 | 1.4738 | -0.5260 |
| Sb8 | z | 3.7212 | -0.3959 | -1.2704 | 1.5843 | -0.1181 | 1.6647 |
| Sb9 | x | -2.1414 | -0.3628 | 1.2696 | -0.6840 | 0.4634 | 0.0497 |
| Sb9 | y | 2.9788 | 0.5380 | 1.5322 | -0.6751 | 0.8574 | -1.8590 |
| Sb9 | z | 5.2508 | 3.5594 | 0.4204 | 0.1291 | -0.2501 | 0.4637 |
| Tl1 | x | 0.0483 | 0.1118 | -0.3494 | -0.4720 | 0.2084 | 0.8321 |
| Tl1 | y | 0.6016 | -0.9227 | 0.0973 | 0.6578 | -0.2268 | 0.3327 |
| Tl1 | z | -0.4710 | 0.7666 | -0.2236 | -0.4246 | -0.1345 | 0.4829 |
| Tl2 | x | -3.8404 | -0.1656 | 1.3994 | 1.9856 | -0.1269 | 0.2646 |
| Tl2 | y | 0.1354 | 2.3142 | -0.6572 | 0.1105 | 1.4331 | -0.3891 |
| Tl2 | z | -1.3023 | -2.0869 | 3.7538 | -0.0297 | 1.1772 | 1.0232 |

Summing over the atoms with a mode's eigenvector, over the roots of the masses, gives its Raman tensor, in Å²/√amu. A degenerate mode has one for each partner.

| cm⁻¹ | Symmetry | xx | yy | zz | yz | xz | xy |
| --- | --- | --- | --- | --- | --- | --- | --- |
| 34.8 | A | -0.044 | 0.017 | -0.208 | -0.022 | -0.018 | 0.012 |
| 34.9 | A | 0.127 | 0.106 | -0.020 | -0.036 | -0.012 | -0.009 |
| 47.3 | A | 0.222 | 0.167 | -0.281 | -0.088 | -0.005 | -0.053 |
| 51.0 | A | 0.055 | -0.035 | 0.108 | -0.067 | 0.015 | 0.082 |
| 57.3 | A | 0.042 | 0.085 | -0.014 | -0.117 | 0.043 | 0.051 |
| 58.8 | A | -0.016 | -0.220 | -0.067 | -0.003 | -0.026 | -0.026 |
| 62.6 | A | 0.187 | 0.060 | 0.056 | -0.042 | -0.127 | -0.003 |
| 64.7 | A | 0.090 | 0.063 | 0.132 | 0.149 | -0.145 | -0.066 |
| 67.4 | A | 0.028 | 0.081 | -0.017 | -0.013 | 0.018 | 0.043 |
| 70.9 | A | -0.048 | 0.115 | 0.005 | 0.136 | -0.038 | 0.007 |
| 75.1 | A | -0.126 | -0.153 | -0.016 | 0.022 | 0.006 | -0.084 |
| 77.1 | A | 0.044 | -0.148 | 0.013 | -0.016 | -0.085 | 0.038 |
| 82.7 | A | -0.221 | -0.014 | -0.054 | -0.006 | -0.023 | -0.013 |
| 87.7 | A | 0.036 | -0.066 | -0.015 | -0.055 | -0.050 | 0.022 |
| 92.1 | A | 0.112 | -0.134 | -0.006 | 0.015 | 0.020 | 0.033 |
| 94.4 | A | -0.013 | -0.038 | -0.135 | -0.009 | -0.063 | -0.025 |
| 96.6 | A | 0.009 | -0.077 | -0.016 | -0.050 | -0.030 | 0.032 |
| 98.9 | A | -0.169 | 0.212 | 0.168 | -0.094 | -0.031 | -0.033 |
| 101.9 | A | 0.000 | 0.021 | -0.013 | -0.015 | 0.012 | 0.035 |
| 103.0 | A | 0.011 | -0.117 | 0.055 | 0.068 | 0.042 | 0.049 |
| 104.3 | A | -0.250 | -0.059 | -0.077 | 0.008 | 0.071 | -0.010 |
| 113.1 | A | -0.184 | -0.032 | 0.088 | -0.172 | -0.016 | -0.112 |
| 122.8 | A | 0.126 | 0.139 | -0.014 | 0.163 | -0.021 | 0.165 |
| 125.9 | A | 0.416 | 0.274 | 0.204 | 0.096 | 0.027 | 0.085 |
| 129.3 | A | -0.026 | -0.131 | -0.058 | -0.016 | -0.013 | -0.022 |
| 134.7 | A | 0.225 | 0.058 | 0.022 | 0.071 | 0.005 | 0.050 |
| 137.1 | A | -0.132 | -0.210 | 0.010 | -0.095 | 0.024 | 0.004 |
| 138.9 | A | -0.201 | -0.242 | 0.015 | 0.029 | -0.005 | 0.105 |
| 141.0 | A | -0.109 | 0.082 | 0.140 | -0.035 | 0.011 | -0.092 |
| 141.8 | A | 0.051 | -0.016 | 0.071 | 0.085 | 0.048 | 0.038 |
| 143.0 | A | -0.091 | -0.052 | -0.224 | -0.021 | 0.004 | -0.054 |
| 149.7 | A | 0.349 | -0.290 | -0.406 | 0.123 | -0.055 | 0.249 |
| 152.5 | A | 0.118 | 0.098 | 0.086 | 0.116 | 0.033 | 0.104 |
| 160.1 | A | 0.151 | 0.315 | 0.003 | -0.091 | -0.055 | -0.126 |
| 182.7 | A | -0.057 | -0.051 | -0.068 | 0.049 | -0.074 | -0.079 |
| 187.6 | A | 0.080 | 0.171 | 0.423 | 0.053 | -0.132 | 0.003 |
| 192.7 | A | -0.578 | -0.436 | -0.331 | -0.129 | 0.113 | 0.079 |
| 193.3 | A | -0.760 | -0.440 | -0.225 | 0.023 | -0.031 | 0.140 |
| 198.8 | A | 0.634 | 0.490 | 0.727 | 0.045 | 0.028 | 0.072 |
| 200.4 | A | 0.894 | 0.643 | 0.952 | -0.010 | 0.078 | 0.148 |
| 208.0 | A | 0.806 | 0.705 | 0.690 | -0.012 | 0.090 | 0.186 |
| 210.5 | A | -0.133 | -0.060 | 0.033 | 0.128 | -0.117 | 0.004 |
| 214.0 | A | -0.358 | -0.436 | 0.110 | 0.213 | 0.073 | 0.042 |
| 221.4 | A | 0.197 | 0.419 | 0.456 | -0.097 | 0.061 | -0.041 |
| 232.3 | A | -0.189 | 0.038 | -0.308 | -0.130 | 0.111 | -0.088 |
| 237.2 | A | -0.525 | -0.274 | -0.232 | 0.003 | 0.028 | 0.143 |
| 238.7 | A | -0.303 | -0.129 | -0.198 | 0.002 | -0.070 | -0.012 |
| 244.0 | A | -0.304 | 0.021 | 0.430 | -0.021 | -0.045 | -0.176 |
| 248.7 | A | -0.530 | -0.301 | -0.168 | 0.062 | -0.036 | 0.140 |
| 250.4 | A | -0.121 | -0.203 | 0.191 | 0.352 | 0.145 | 0.037 |
| 260.8 | A | -0.714 | -0.289 | 0.243 | 0.009 | 0.071 | 0.047 |
| 273.1 | A | -0.028 | 0.096 | 0.677 | -0.201 | 0.062 | -0.133 |
| 279.3 | A | 0.255 | 0.351 | -0.100 | -0.025 | 0.053 | -0.378 |
| 288.1 | A | 0.181 | 0.080 | -0.081 | 0.151 | 0.062 | 0.393 |
| 289.7 | A | -0.067 | 0.110 | 0.207 | -0.339 | 0.002 | -0.255 |
| 294.6 | A | 1.011 | -0.359 | -0.777 | 0.571 | 0.009 | 0.442 |
| 299.1 | A | 0.332 | 0.098 | -0.023 | -0.011 | 0.179 | 0.010 |
| 300.8 | A | -0.486 | 0.087 | 0.172 | -0.219 | -0.216 | 0.029 |
| 304.8 | A | -0.172 | 0.426 | 0.311 | -0.389 | 0.001 | -0.279 |
| 311.8 | A | -0.963 | 0.436 | 0.473 | -0.696 | 0.045 | -0.628 |
| 315.5 | A | -0.852 | 0.153 | 0.158 | -0.253 | -0.090 | -0.313 |
| 318.6 | A | -0.902 | 0.478 | 0.268 | -0.473 | 0.108 | -0.545 |
| 320.7 | A | 0.878 | -0.627 | -0.334 | 0.677 | 0.179 | 0.622 |
| 325.1 | A | -0.331 | -0.041 | -0.165 | -0.409 | -0.178 | -0.645 |
| 328.9 | A | -0.498 | 0.580 | -0.064 | -0.412 | -0.217 | -0.376 |
| 340.3 | A | 0.293 | 0.036 | 0.061 | -0.137 | 0.077 | -0.095 |
| 342.0 | A | 0.007 | 0.336 | -0.091 | -0.399 | -0.162 | -0.423 |
| 344.5 | A | 0.531 | -0.245 | 0.051 | 0.262 | 0.149 | 0.095 |
| 352.5 | A | 0.181 | 0.083 | -0.105 | -0.121 | 0.024 | -0.027 |
| 354.1 | A | -0.516 | -0.253 | 0.040 | 0.262 | -0.007 | 0.162 |
| 357.2 | A | 0.209 | 0.034 | 0.009 | 0.058 | -0.223 | -0.078 |
| 361.5 | A | -0.668 | -0.344 | -0.250 | 0.227 | -0.012 | 0.307 |
| 364.1 | A | -0.301 | -0.418 | 0.106 | 0.011 | 0.059 | -0.035 |
| 365.5 | A | 0.557 | 0.045 | -0.425 | 0.113 | -0.111 | -0.004 |
| 394.7 | A | 0.631 | 0.543 | 1.197 | 0.072 | 0.192 | 0.101 |
| 398.5 | A | 1.119 | 1.305 | 1.398 | -0.129 | 0.182 | -0.077 |
| 404.5 | A | -1.554 | -1.280 | -1.252 | 0.104 | -0.220 | 0.064 |
| 406.0 | A | -0.007 | 0.076 | -0.180 | -0.074 | 0.110 | -0.204 |
| 411.5 | A | 0.291 | -0.373 | -0.504 | -0.133 | 0.301 | -0.279 |
| 422.8 | A | 0.262 | 0.208 | -0.211 | -0.134 | -0.032 | -0.122 |
| 431.7 | A | 0.298 | 0.384 | 0.259 | 0.169 | -0.143 | 0.047 |
| 432.5 | A | 0.585 | 0.200 | 0.019 | 0.068 | 0.260 | -0.240 |
| 443.4 | A | 0.163 | -0.208 | -0.175 | -0.066 | -0.119 | 0.151 |
| 444.9 | A | -0.736 | -0.016 | -0.455 | 0.031 | 0.101 | 0.139 |
| 451.9 | A | -0.341 | 0.479 | 0.474 | -0.079 | -0.036 | -0.232 |
| 460.9 | A | 0.122 | -0.240 | 0.172 | 0.112 | 0.079 | 0.176 |
| 469.5 | A | -0.081 | -0.148 | -0.155 | -0.286 | 0.050 | 0.163 |
| 472.0 | A | -0.563 | -0.154 | -0.264 | 0.103 | 0.025 | -0.426 |
| 474.2 | A | -0.602 | -0.482 | -0.056 | 0.240 | 0.049 | -0.030 |
| 479.8 | A | 0.023 | 0.351 | -0.066 | 0.353 | -0.167 | 0.038 |
| 483.3 | A | -0.352 | -0.833 | -0.670 | 0.157 | -0.057 | 0.355 |
| 489.6 | A | -0.934 | 0.405 | -0.030 | -0.189 | 0.006 | -0.175 |
| 491.7 | A | 0.016 | -0.594 | -0.680 | 0.282 | -0.171 | 0.263 |
| 493.4 | A | -0.468 | -0.872 | -0.538 | 0.114 | 0.058 | -0.298 |
| 502.0 | A | -0.746 | -0.209 | -0.204 | -0.001 | 0.037 | -0.103 |
| 505.2 | A | 0.272 | 0.589 | 0.653 | 0.262 | -0.051 | 0.032 |
| 506.0 | A | -0.584 | -0.056 | -0.496 | 0.159 | 0.053 | -0.153 |
| 513.7 | A | -0.192 | 0.032 | -0.318 | -0.304 | 0.120 | 0.011 |
| 515.7 | A | -0.065 | -0.229 | -0.428 | -0.049 | -0.070 | 0.134 |
| 518.6 | A | 0.595 | 0.104 | 0.303 | 0.086 | 0.084 | -0.191 |
| 525.8 | A | -1.067 | -0.529 | -1.198 | -0.049 | -0.047 | 0.564 |
| 533.4 | A | 0.082 | -0.371 | 0.312 | 0.250 | 0.114 | -0.202 |
| 534.3 | A | 0.847 | 0.403 | 0.481 | -0.144 | 0.109 | -0.084 |
| 541.6 | A | 1.171 | 0.040 | 0.070 | 0.408 | 0.125 | 0.262 |
| 543.6 | A | -0.105 | 0.363 | 0.332 | -0.444 | -0.186 | -0.081 |
| 550.1 | A | 1.393 | 0.055 | -0.037 | 0.468 | 0.082 | 0.660 |
| 551.4 | A | -0.318 | -0.192 | -0.665 | -0.295 | -0.040 | -0.134 |
| 558.8 | A | 0.110 | -0.024 | -0.064 | 0.199 | -0.106 | -0.164 |
| 559.8 | A | -1.381 | -2.572 | -2.013 | 0.347 | -0.135 | 0.185 |
| 570.2 | A | 0.324 | 0.178 | 0.396 | 0.036 | 0.304 | 0.127 |
| 571.8 | A | 0.479 | 1.355 | 1.534 | -0.192 | -0.040 | 0.117 |
| 575.4 | A | 0.394 | 0.415 | -0.274 | -0.633 | 0.099 | -0.362 |
| 582.2 | A | 1.435 | -0.415 | -0.823 | 0.404 | -0.136 | 0.541 |
| 588.8 | A | -0.549 | -1.216 | 0.040 | 0.368 | 0.029 | 0.617 |
| 589.1 | A | -1.550 | -1.078 | -1.267 | 0.084 | -0.196 | -0.019 |
| 593.8 | A | 0.662 | -0.061 | 0.632 | 0.478 | -0.171 | 0.375 |
| 596.4 | A | -2.252 | -0.974 | 0.690 | -0.315 | -0.006 | 0.383 |
| 599.1 | A | 0.731 | 0.724 | 0.267 | -0.303 | 0.038 | 0.059 |
| 603.9 | A | -3.416 | -2.715 | -1.831 | 0.221 | -0.062 | -0.126 |
| 609.0 | A | -6.201 | -6.295 | -4.789 | 0.463 | -0.099 | -0.268 |
| 614.7 | A | -1.263 | -1.160 | -0.702 | -0.004 | -0.012 | -0.221 |
| 621.3 | A | -1.511 | -0.897 | 0.157 | 0.160 | -0.329 | -0.103 |
| 626.0 | A | -4.900 | -5.061 | -4.844 | 0.301 | 0.325 | -0.249 |
| 712.1 | A | 0.507 | 0.043 | -0.597 | 0.026 | 0.086 | -0.108 |
| 725.5 | A | 0.244 | -0.124 | 0.005 | -0.173 | -0.156 | -0.166 |
| 735.9 | A | -0.106 | -0.334 | 0.063 | -0.145 | -0.124 | -0.114 |
| 751.4 | A | -0.473 | -0.038 | -0.874 | -0.034 | 0.173 | -0.390 |
| 759.4 | A | 0.196 | -0.020 | 0.077 | 0.356 | 0.061 | 0.178 |
| 784.8 | A | -0.250 | 0.568 | -0.039 | -0.534 | -0.114 | -0.548 |
| 791.0 | A | -0.174 | 0.461 | 0.335 | 0.086 | 0.042 | 0.107 |
| 820.3 | A | -0.671 | 0.551 | 0.457 | -0.283 | 0.148 | -0.258 |
| 851.5 | A | 0.011 | -0.377 | -0.166 | -0.187 | -0.020 | -0.261 |

#### The lines of a powder

A powder sees only a tensor's mean a and its anisotropy γ, summed in squares over any partners. The activity, here for each primitive cell, is 45a² + 7γ², and the depolarisation ratio is 3γ²/(45a² + 4γ²), which is 0.75 unless the mode keeps the whole symmetry. For the strongest line, at 609 cm⁻¹ (A), a² = 33.1972 and γ² = 3.0232 Å⁴/amu, so 45a² + 7γ² = 1515.04. A line's area is the activity times (ν₀ − ν)⁴ (n + 1)/ν, where ν₀ is the laser's 18,797 cm⁻¹ and n is the mode's occupation, here 0.057 at 300 K. These modes include polar ones. Light that is sent straight back makes a wave along its own path, whose field mixes those modes and moves some of their scattering to other frequencies. So the waves were found for 300 directions, and each one's scattering was shared among the modes that it is made of, with a weight of 1/(1 + (Δ/15 cm⁻¹)⁴) for its distance Δ from each. That usually lowers a polar line's activity, and mixing can raise it. The depolarisation ratios are those of the plain tensors. For this line the activity that is seen becomes 1049.21. As the share of the light that is sent straight back, this line's is 182 × 10⁻⁹ per cm and steradian.

| cm⁻¹ | Symmetry | a² | γ² | Activity (Å⁴/amu) | Activity seen | Depolarisation | Area (strongest = 100) | Kinetic energy and motion |
| --- | --- | --- | --- | --- | --- | --- | --- | --- |
| 34.8 | A | 0.0061 | 0.0435 | 0.580 | 0.582 | 0.29 | 6.8 | Tl 66%, Ag 20% |
| 34.9 | A | 0.0050 | 0.0237 | 0.393 | 0.325 | 0.22 | 3.7 | Tl 49%, Sb 21% |
| 47.3 | A | 0.0013 | 0.260 | 1.88 | 1.80 | 0.71 | 11.6 | Tl 83% |
| 51.0 | A | 0.0018 | 0.0499 | 0.431 | 0.550 | 0.53 | 3.1 | Tl 79% |
| 57.3 | A | 0.0014 | 0.0621 | 0.498 | 0.504 | 0.60 | 2.3 | Rb 37%, Tl 31%, Sb 16% |
| 58.8 | A | 0.0102 | 0.0379 | 0.722 | 0.820 | 0.19 | 3.5 | Tl 71% |
| 62.6 | A | 0.0101 | 0.0706 | 0.950 | 0.870 | 0.29 | 3.3 | Tl 43%, Rb 34% |
| 64.7 | A | 0.0090 | 0.146 | 1.43 | 1.41 | 0.44 | 5.1 | Ag 54%, Tl 24%, Rb 17% |
| 67.4 | A | 0.0009 | 0.0141 | 0.141 | 0.137 | 0.43 | 0.5 | Rb 39%, Tl 31%, Sb 15% |
| 70.9 | A | 0.0006 | 0.0811 | 0.594 | 0.618 | 0.69 | 1.9 | Rb 38%, Ag 24%, Tl 16% |
| 75.1 | A | 0.0097 | 0.0387 | 0.705 | 0.527 | 0.20 | 1.4 | Ag 66%, Rb 15% |
| 77.1 | A | 0.0009 | 0.0588 | 0.453 | 0.447 | 0.64 | 1.2 | Ag 56%, Sb 18% |
| 82.7 | A | 0.0093 | 0.0385 | 0.690 | 0.701 | 0.20 | 1.6 | Ag 58%, Rb 21% |
| 87.7 | A | 0.0002 | 0.0258 | 0.191 | 0.191 | 0.68 | 0.4 | Rb 36%, Ag 27%, Sb 20% |
| 92.1 | A | 0.0001 | 0.0505 | 0.358 | 0.356 | 0.74 | 0.7 | Rb 59%, Sb 17% |
| 94.4 | A | 0.0039 | 0.0264 | 0.358 | 0.353 | 0.28 | 0.6 | Rb 68% |
| 96.6 | A | 0.0008 | 0.0190 | 0.168 | 0.260 | 0.51 | 0.4 | Rb 54%, Ag 26% |
| 98.9 | A | 0.0050 | 0.163 | 1.37 | 1.30 | 0.56 | 2.1 | Sb 35%, Rb 29%, O 17% |
| 101.9 | A | 0 | 0.0057 | 0.0400 | 0.0415 | 0.74 | 0.1 | Ag 83% |
| 103.0 | A | 0.0003 | 0.0500 | 0.364 | 0.442 | 0.70 | 0.7 | Sb 34%, Rb 34%, Ag 16% |
| 104.3 | A | 0.0165 | 0.0491 | 1.09 | 0.935 | 0.16 | 1.4 | Rb 62%, Sb 22% |
| 113.1 | A | 0.0018 | 0.183 | 1.36 | 1.37 | 0.67 | 1.8 | Rb 67%, Sb 21% |
| 122.8 | A | 0.0070 | 0.184 | 1.61 | 2.05 | 0.53 | 2.3 | Sb 42%, Rb 34%, O 17% |
| 125.9 | A | 0.0887 | 0.0869 | 4.60 | 3.91 | 0.06 | 4.2 | Sb 44%, Rb 34%, O 17% |
| 129.3 | A | 0.0052 | 0.0114 | 0.313 | 0.398 | 0.12 | 0.4 | Sb 39%, Rb 35% |
| 134.7 | A | 0.0103 | 0.0582 | 0.872 | 0.809 | 0.25 | 0.8 | Sb 63%, O 26% |
| 137.1 | A | 0.0122 | 0.0660 | 1.01 | 0.780 | 0.24 | 0.7 | Sb 67%, O 19% |
| 138.9 | A | 0.0203 | 0.0929 | 1.56 | 1.63 | 0.22 | 1.5 | Sb 65%, O 20% |
| 141.0 | A | 0.0014 | 0.0803 | 0.626 | 0.651 | 0.63 | 0.6 | Sb 71%, O 16% |
| 141.8 | A | 0.0012 | 0.0392 | 0.331 | 0.525 | 0.55 | 0.5 | Sb 72%, O 18% |
| 143.0 | A | 0.0150 | 0.0344 | 0.916 | 0.845 | 0.13 | 0.7 | Sb 66%, Rb 16% |
| 149.7 | A | 0.0134 | 0.737 | 5.76 | 5.75 | 0.62 | 4.6 | Sb 53%, O 31% |
| 152.5 | A | 0.0102 | 0.0769 | 0.995 | 1.06 | 0.30 | 0.8 | Sb 80%, O 15% |
| 160.1 | A | 0.0244 | 0.155 | 2.18 | 2.06 | 0.27 | 1.5 | Sb 53%, O 31% |
| 182.7 | A | 0.0035 | 0.0425 | 0.453 | 0.409 | 0.39 | 0.2 | Sb 49%, O 48% |
| 187.6 | A | 0.0506 | 0.155 | 3.36 | 3.93 | 0.16 | 2.1 | Sb 51%, O 44% |
| 192.7 | A | 0.201 | 0.153 | 10.1 | 9.40 | 0.05 | 4.9 | Sb 50%, O 46% |
| 193.3 | A | 0.226 | 0.280 | 12.1 | 11.2 | 0.07 | 5.8 | Sb 59%, O 39% |
| 198.8 | A | 0.381 | 0.0669 | 17.6 | 21.6 | 0.01 | 10.6 | Sb 57%, O 42% |
| 200.4 | A | 0.688 | 0.165 | 32.1 | 34.8 | 0.02 | 16.9 | O 71%, Sb 27% |
| 208.0 | A | 0.538 | 0.141 | 25.2 | 14.8 | 0.02 | 6.8 | O 70%, Sb 29% |
| 210.5 | A | 0.0029 | 0.111 | 0.905 | 5.35 | 0.58 | 2.4 | O 69%, Sb 28% |
| 214.0 | A | 0.0519 | 0.419 | 5.27 | 5.46 | 0.31 | 2.4 | O 51%, Sb 46% |
| 221.4 | A | 0.128 | 0.104 | 6.47 | 6.79 | 0.05 | 2.8 | O 67%, Sb 28% |
| 232.3 | A | 0.0235 | 0.204 | 2.48 | 2.33 | 0.33 | 0.9 | O 69%, Sb 29% |
| 237.2 | A | 0.118 | 0.139 | 6.29 | 4.67 | 0.07 | 1.7 | O 76%, Sb 22% |
| 238.7 | A | 0.0442 | 0.0380 | 2.25 | 2.53 | 0.05 | 0.9 | O 56%, Sb 39% |
| 244.0 | A | 0.0024 | 0.507 | 3.66 | 3.67 | 0.71 | 1.3 | O 81% |
| 248.7 | A | 0.111 | 0.174 | 6.22 | 6.16 | 0.09 | 2.1 | O 73%, Sb 23% |
| 250.4 | A | 0.0020 | 0.569 | 4.07 | 3.66 | 0.72 | 1.2 | O 80%, Sb 19% |
| 260.8 | A | 0.0641 | 0.712 | 7.87 | 7.57 | 0.37 | 2.4 | O 70%, Sb 24% |
| 273.1 | A | 0.0616 | 0.611 | 7.05 | 6.25 | 0.35 | 1.9 | O 68%, Sb 29% |
| 279.3 | A | 0.0285 | 0.609 | 5.54 | 5.25 | 0.49 | 1.5 | O 48%, Sb 44% |
| 288.1 | A | 0.0036 | 0.595 | 4.33 | 4.25 | 0.70 | 1.2 | O 47%, Sb 47% |
| 289.7 | A | 0.0070 | 0.598 | 4.50 | 4.55 | 0.66 | 1.2 | O 62%, Sb 34% |
| 294.6 | A | 0.0017 | 4.19 | 29.4 | 30.2 | 0.75 | 8.0 | O 65%, Sb 30% |
| 299.1 | A | 0.0185 | 0.194 | 2.19 | 2.25 | 0.36 | 0.6 | O 74%, Sb 25% |
| 300.8 | A | 0.0058 | 0.671 | 4.95 | 5.77 | 0.68 | 1.5 | O 69%, Sb 29% |
| 304.8 | A | 0.0354 | 0.990 | 8.52 | 17.4 | 0.53 | 4.4 | O 50%, Sb 49% |
| 311.8 | A | 0.0003 | 4.65 | 32.6 | 15.6 | 0.75 | 3.8 | O 82% |
| 315.5 | A | 0.0325 | 1.52 | 12.1 | 15.9 | 0.60 | 3.8 | O 74%, Sb 23% |
| 318.6 | A | 0.0027 | 3.26 | 22.9 | 25.1 | 0.74 | 5.9 | O 74%, Sb 18% |
| 320.7 | A | 0.0008 | 4.54 | 31.8 | 30.5 | 0.75 | 7.1 | O 75%, Sb 19% |
| 325.1 | A | 0.0321 | 1.91 | 14.8 | 15.2 | 0.63 | 3.5 | O 87% |
| 328.9 | A | 0 | 1.96 | 13.7 | 13.1 | 0.75 | 2.9 | O 51%, Sb 36% |
| 340.3 | A | 0.0169 | 0.162 | 1.89 | 2.63 | 0.34 | 0.6 | O 77%, Sb 22% |
| 342.0 | A | 0.0070 | 1.24 | 9.01 | 8.87 | 0.71 | 1.9 | O 65%, Sb 34% |
| 344.5 | A | 0.0127 | 0.759 | 5.88 | 4.91 | 0.63 | 1.0 | O 75%, Sb 21% |
| 352.5 | A | 0.0028 | 0.111 | 0.902 | 2.71 | 0.58 | 0.5 | O 82% |
| 354.1 | A | 0.0590 | 0.517 | 6.27 | 5.01 | 0.33 | 1.0 | O 76%, Sb 20% |
| 357.2 | A | 0.0071 | 0.213 | 1.81 | 1.96 | 0.55 | 0.4 | O 79%, Sb 17% |
| 361.5 | A | 0.177 | 0.582 | 12.0 | 11.4 | 0.17 | 2.2 | O 74% |
| 364.1 | A | 0.0417 | 0.241 | 3.57 | 3.64 | 0.25 | 0.7 | O 47%, Li 30%, Sb 22% |
| 365.5 | A | 0.0035 | 0.799 | 5.75 | 5.05 | 0.72 | 1.0 | O 88% |
| 394.7 | A | 0.625 | 0.535 | 31.9 | 37.6 | 0.05 | 6.5 | O 70%, Li 17% |
| 398.5 | A | 1.62 | 0.229 | 74.6 | 63.7 | 0.01 | 10.8 | O 78% |
| 404.5 | A | 1.86 | 0.274 | 85.4 | 76.0 | 0.01 | 12.6 | O 90% |
| 406.0 | A | 0.0014 | 0.228 | 1.66 | 12.7 | 0.70 | 2.1 | O 90% |
| 411.5 | A | 0.0381 | 1.10 | 9.44 | 9.27 | 0.54 | 1.5 | O 91% |
| 422.8 | A | 0.0074 | 0.303 | 2.46 | 2.39 | 0.59 | 0.4 | O 88% |
| 431.7 | A | 0.0982 | 0.167 | 5.59 | 5.38 | 0.10 | 0.8 | O 89%; stretches Sb–O |
| 432.5 | A | 0.0719 | 0.640 | 7.72 | 7.00 | 0.33 | 1.1 | O 92%; stretches Sb–O |
| 443.4 | A | 0.0054 | 0.251 | 2.00 | 2.87 | 0.60 | 0.4 | O 95%; stretches Sb–O |
| 444.9 | A | 0.162 | 0.487 | 10.7 | 9.58 | 0.16 | 1.4 | O 73%, Sb 18% |
| 451.9 | A | 0.0417 | 0.854 | 7.85 | 7.80 | 0.48 | 1.1 | O 84%; stretches Sb–O |
| 460.9 | A | 0.0003 | 0.300 | 2.12 | 1.82 | 0.74 | 0.3 | O 79%, Sb 17% |
| 469.5 | A | 0.0163 | 0.337 | 3.09 | 3.12 | 0.49 | 0.4 | O 89%; stretches Sb–O |
| 472.0 | A | 0.107 | 0.712 | 9.80 | 9.54 | 0.28 | 1.3 | O 89%; stretches Sb–O |
| 474.2 | A | 0.144 | 0.430 | 9.50 | 8.75 | 0.16 | 1.2 | O 87%; stretches Sb–O |
| 479.8 | A | 0.0105 | 0.607 | 4.72 | 9.89 | 0.63 | 1.3 | O 89%; stretches Sb–O |
| 483.3 | A | 0.383 | 0.641 | 21.7 | 18.0 | 0.10 | 2.3 | O 73%, Li 22%; stretches Sb–O |
| 489.6 | A | 0.0346 | 1.60 | 12.7 | 13.4 | 0.60 | 1.7 | O 82%; stretches Sb–O |
| 491.7 | A | 0.176 | 0.966 | 14.7 | 13.2 | 0.25 | 1.7 | O 84%; stretches Sb–O |
| 493.4 | A | 0.391 | 0.455 | 20.8 | 16.4 | 0.07 | 2.1 | O 91%; stretches Sb–O |
| 502.0 | A | 0.149 | 0.326 | 9.00 | 13.8 | 0.12 | 1.7 | O 91%; stretches Sb–O |
| 505.2 | A | 0.255 | 0.342 | 13.8 | 11.8 | 0.08 | 1.4 | O 90%; stretches Sb–O |
| 506.0 | A | 0.144 | 0.394 | 9.22 | 7.27 | 0.15 | 0.9 | O 81%; stretches Sb–O |
| 513.7 | A | 0.0253 | 0.415 | 4.05 | 5.79 | 0.44 | 0.7 | O 75%, Li 18%; stretches Sb–O |
| 515.7 | A | 0.0580 | 0.175 | 3.83 | 5.75 | 0.16 | 0.7 | O 81%, Li 16%; stretches Sb–O |
| 518.6 | A | 0.112 | 0.336 | 7.38 | 9.01 | 0.16 | 1.1 | O 84%; stretches Sb–O |
| 525.8 | A | 0.867 | 1.34 | 48.4 | 37.7 | 0.09 | 4.4 | O 69%, Li 27% |
| 533.4 | A | 0.0001 | 0.711 | 4.98 | 6.74 | 0.75 | 0.8 | O 86%; stretches Sb–O |
| 534.3 | A | 0.333 | 0.288 | 17.0 | 8.78 | 0.05 | 1.0 | O 84%; stretches Sb–O |
| 541.6 | A | 0.182 | 2.00 | 22.2 | 14.4 | 0.37 | 1.6 | O 77%; stretches Sb–O |
| 543.6 | A | 0.0387 | 0.920 | 8.18 | 13.1 | 0.51 | 1.4 | O 70%, Li 22%; stretches Sb–O and Li–O |
| 550.1 | A | 0.221 | 3.90 | 37.3 | 39.1 | 0.46 | 4.3 | O 82%; stretches Sb–O |
| 551.4 | A | 0.154 | 0.501 | 10.4 | 19.4 | 0.17 | 2.1 | O 83%; stretches Sb–O |
| 558.8 | A | 0.0001 | 0.258 | 1.81 | 38.4 | 0.75 | 4.1 | O 94%; stretches Sb–O |
| 559.8 | A | 3.96 | 1.58 | 189 | 153 | 0.03 | 16.3 | O 83%; stretches Sb–O |
| 570.2 | A | 0.0896 | 0.367 | 6.60 | 17.5 | 0.20 | 1.8 | O 86%; stretches Sb–O |
| 571.8 | A | 1.26 | 1.11 | 64.5 | 52.8 | 0.05 | 5.5 | O 88%; stretches Sb–O |
| 575.4 | A | 0.0319 | 2.09 | 16.0 | 17.0 | 0.64 | 1.7 | O 90%; stretches Sb–O |
| 582.2 | A | 0.0043 | 5.77 | 40.6 | 39.4 | 0.74 | 4.0 | O 83%; stretches Sb–O |
| 588.8 | A | 0.331 | 2.74 | 34.0 | 40.6 | 0.32 | 4.0 | O 88%; stretches Sb–O |
| 589.1 | A | 1.69 | 0.307 | 78.0 | 61.7 | 0.01 | 6.1 | O 91%; stretches Sb–O |
| 593.8 | A | 0.169 | 1.70 | 19.5 | 29.2 | 0.35 | 2.9 | O 94%; stretches Sb–O |
| 596.4 | A | 0.715 | 7.27 | 83.1 | 97.0 | 0.36 | 9.5 | O 90%; stretches Sb–O |
| 599.1 | A | 0.329 | 0.502 | 18.3 | 61.9 | 0.09 | 6.0 | O 85%; stretches Sb–O |
| 603.9 | A | 7.04 | 2.10 | 332 | 309 | 0.02 | 29.8 | O 91%; stretches Sb–O |
| 609.0 | A | 33.2 | 3.02 | 1515 | 1049 | 0.01 | 100.0 | O 90%; stretches Sb–O |
| 614.7 | A | 1.09 | 0.414 | 51.7 | 314 | 0.02 | 29.5 | O 89%; stretches Sb–O |
| 621.3 | A | 0.563 | 2.57 | 43.3 | 227 | 0.22 | 21.1 | O 50%, Li 46%; stretches Li–O and Sb–O |
| 626.0 | A | 24.4 | 0.811 | 1101 | 909 | 0.00 | 83.6 | O 95%; stretches Sb–O |
| 712.1 | A | 0.0002 | 0.981 | 6.88 | 4.56 | 0.75 | 0.4 | O 94%; stretches Sb–O |
| 725.5 | A | 0.0018 | 0.349 | 2.52 | 2.41 | 0.71 | 0.2 | O 96%; stretches Sb–O |
| 735.9 | A | 0.0158 | 0.268 | 2.59 | 3.58 | 0.45 | 0.3 | O 95%; stretches Sb–O |
| 751.4 | A | 0.213 | 1.07 | 17.1 | 18.0 | 0.23 | 1.3 | O 96%; stretches Sb–O |
| 759.4 | A | 0.0071 | 0.521 | 3.97 | 3.26 | 0.65 | 0.2 | O 98%; stretches Sb–O |
| 784.8 | A | 0.0087 | 2.34 | 16.8 | 14.7 | 0.72 | 1.0 | O 96%; stretches Sb–O |
| 791.0 | A | 0.0430 | 0.400 | 4.74 | 3.45 | 0.34 | 0.2 | O 96%; stretches Sb–O |
| 820.3 | A | 0.0126 | 1.89 | 13.8 | 13.6 | 0.70 | 0.9 | O 97%; stretches Sb–O |
| 851.5 | A | 0.0314 | 0.423 | 4.38 | 4.32 | 0.41 | 0.3 | O 97%; stretches Sb–O |

The Raman tensors are static ones, which hold for a laser well below the crystal's electronic transitions. On its k-mesh, r²SCAN+rVV10 gives 1.66 eV for both the gap and the smallest direct gap. The r²SCAN run for the field gives a gap of 1.69 eV on its own mesh. The laser's 2.33 eV is above every gap calculated here, so the crystal is likely to absorb the light and scatter it resonantly.

These gaps are only a guide to where absorption starts, since semilocal functionals tend to make gaps too small, a k-mesh can miss the band edges, and excitons are left out. The modes' frequencies and symmetries don't depend on the laser, but the strengths are those of scattering far from resonance, and a spectrum measured with this laser may have different ones.

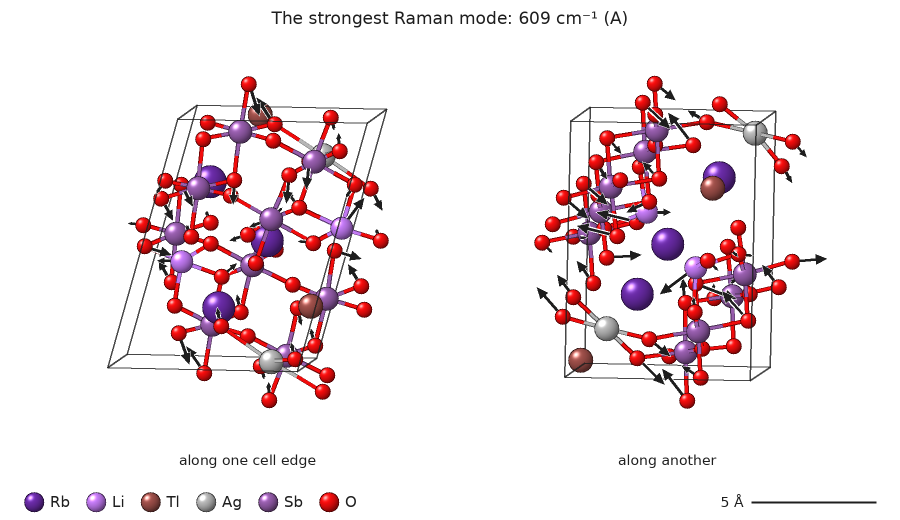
The strongest Raman mode of ordering F1-1 (P1), at 609 cm⁻¹ (A). Its kinetic energy and motion: O 90%; stretches Sb–O. The arrows give the atoms' displacements, much enlarged and seen along two edges of the cell. Those under 15% of the largest are left out.

With each line a Lorentzian of 6 cm⁻¹, an assumed width, the spectrum's peaks are as follows, in % of the tallest.

| cm⁻¹ | Height |
| --- | --- |
| 35 | 9.7 |
| 48 | 12.0 |
| 59 | 7.8 |
| 64 | 8.6 |
| 75 | 3.6 |
| 82 | 2.6 |
| 99 | 3.3 |
| 103 | 2.9 |
| 113 | 2.4 |
| 126 | 5.3 |
| 139 | 3.5 |
| 150 | 5.0 |
| 160 | 2.1 |
| 194 | 14.0 |
| 200 | 24.4 |
| 208 | 10.7 |
| 221 | 3.9 |
| 238 | 3.2 |
| 249 | 3.6 |
| 261 | 2.8 |
| 273 | 2.5 |
| 279 | 2.4 |
| 295 | 8.4 |
| 305 | 6.3 |
| 320 | 12.6 |
| 342 | 3.3 |
| 354 | 2.3 |
| 362 | 3.3 |
| 398 | 13.7 |
| 404 | 14.6 |
| 422 | 1.3 |
| 432 | 2.1 |
| 445 | 2.1 |
| 452 | 1.6 |
| 461 | 0.9 |
| 473 | 2.7 |
| 483 | 3.5 |
| 492 | 4.6 |
| 505 | 3.5 |
| 518 | 2.7 |
| 526 | 4.8 |
| 534 | 3.2 |
| 544 | 4.5 |
| 551 | 8.1 |
| 560 | 18.8 |
| 572 | 9.4 |
| 590 | 15.7 |
| 609 | 100.0 |
| 626 | 80.4 |
| 712 | 0.6 |
| 726 | 0.4 |
| 736 | 0.5 |
| 752 | 1.3 |
| 785 | 1.0 |
| 820 | 0.8 |
| 852 | 0.3 |

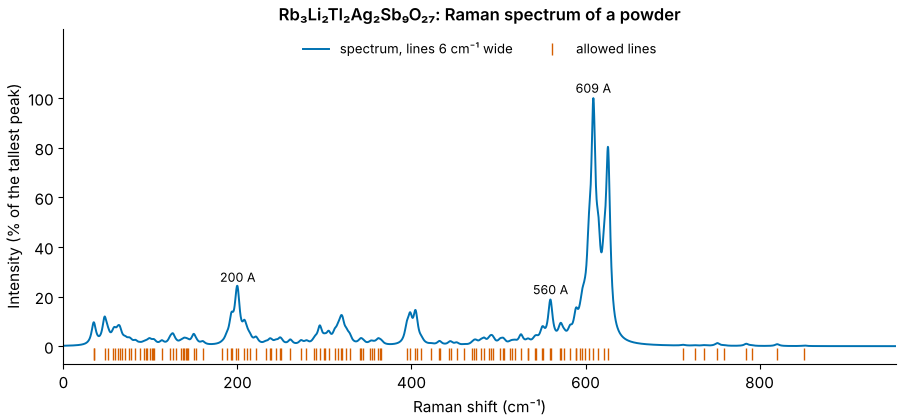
The Stokes Raman spectrum of a powder of ordering F1-1 (P1), for a laser at 532 nm and 300 K, with resonance left out, with an assumed width of 6 cm⁻¹. The ticks mark every real line that symmetry allows.

#### Error bars

The program's estimate of 0.218 Å² is 1% of the largest slope, 16.2 Å². An area goes as a slope's square, so the strongest lines' areas are within about 3%, and weak lines' less well.

The error bars are numerical, and rounded up. They leave out the functional's own error, which is usually the larger, and all effects of temperature.

### Ordering F1-12 (P1)

#### The Raman tensors

A vibration scatters light if it changes the polarisability. The modes are from r²SCAN+rVV10. Third-order perturbation theory in r²SCAN, in our DFT code, gives how a shift of each atom changes the cell's polarisability. It bounds its own error by the change between its k-meshes and by a sum rule.

It returned these slopes of the polarisability in Å², for a shift of each atom along each axis, and 0.479 Å² as its estimate of any one's error. They were then made to sum to zero over the atoms, and averaged over the symmetry.

| Atom | Shift | xx | yy | zz | yz | xz | xy |
| --- | --- | --- | --- | --- | --- | --- | --- |
| Li1 | x | -0.9248 | -1.6148 | -1.4868 | 0.4574 | -0.0687 | 0.1802 |
| Li1 | y | 0.9030 | 0.3974 | -0.2005 | 0.3220 | 0.2673 | 0.3484 |
| Li1 | z | -1.0261 | -1.3819 | -1.3535 | 0.0531 | -0.2327 | -0.3616 |
| Li2 | x | -1.0452 | -0.1142 | 0.5167 | -0.0926 | -0.3012 | 0.7619 |
| Li2 | y | 0.6686 | 0.3540 | 0.3832 | 0.0920 | -0.5663 | -1.0321 |
| Li2 | z | 0.6897 | 0.9880 | 0.9117 | 0.9251 | -1.0277 | -0.2633 |
| O1 | x | -3.3249 | -3.8542 | -3.2882 | 0.5021 | 1.3025 | 0.5605 |
| O1 | y | 0.4997 | 1.9199 | 1.8397 | -1.6223 | -1.0821 | -1.2089 |
| O1 | z | -2.4148 | -5.9132 | -7.1872 | 1.3659 | 0.3991 | 0.0481 |
| O2 | x | 4.4851 | 3.0169 | 3.6325 | 1.0890 | -0.1201 | 0.2881 |
| O2 | y | -1.0155 | -1.4287 | -2.5626 | 0.2368 | 0.2668 | 0.1580 |
| O2 | z | 4.0945 | 5.4259 | 4.8454 | 0.0936 | -0.5609 | -0.9454 |
| O3 | x | 2.0526 | 1.5950 | 0.5357 | 0.3595 | 0.0851 | 0.2873 |
| O3 | y | 0.7581 | 0.7027 | -0.0986 | 0.7170 | 0.4113 | 0.2662 |
| O3 | z | -0.1059 | 0.1636 | 0.1929 | -0.2757 | -0.3752 | 0.3545 |
| O4 | x | -0.9929 | -4.4485 | -3.1221 | 1.3153 | 0.1646 | 0.8898 |
| O4 | y | -1.3787 | 1.8894 | 1.2453 | -2.5628 | 0.4605 | -1.8686 |
| O4 | z | -5.1500 | -6.8065 | -4.5463 | 1.4254 | -0.1152 | 0.2810 |
| O5 | x | 5.7221 | 4.7031 | 2.7475 | 0.9095 | 0.1597 | -0.2787 |
| O5 | y | -2.2975 | -2.6685 | -0.8304 | 1.2062 | 0.0652 | 0.7530 |
| O5 | z | 3.3661 | 7.6051 | 5.4254 | -0.8885 | -0.4707 | -1.8415 |
| O6 | x | -0.3015 | 0.2277 | -1.5949 | -0.1569 | -0.1681 | -0.2840 |
| O6 | y | 0.0676 | 1.1789 | 0.2207 | -0.3319 | 0.2998 | 0.2208 |
| O6 | z | 0.3012 | -0.2701 | -2.2563 | -0.4416 | 0.1027 | 0.6695 |
| O7 | x | -4.0149 | -8.0141 | -5.7994 | 0.2894 | 1.1669 | 1.3397 |
| O7 | y | -1.0196 | 2.8365 | 1.6274 | -1.0204 | -0.3483 | -1.6743 |
| O7 | z | -1.3574 | -3.8142 | -0.6611 | 0.2844 | 0.7147 | 1.1259 |
| O8 | x | 4.3320 | 4.7270 | 3.9315 | -0.6869 | -0.9774 | -0.6326 |
| O8 | y | 0.6434 | -1.2649 | -0.8768 | 0.9586 | 0.6737 | 0.8118 |
| O8 | z | 0.9317 | 4.7114 | 3.3376 | -1.4529 | 0.2293 | -1.3311 |
| O9 | x | -3.4689 | -1.8312 | -1.2820 | -1.4547 | 1.3114 | 1.2422 |
| O9 | y | -0.2880 | -0.2565 | -0.5702 | -0.3200 | -0.9444 | -1.2697 |
| O9 | z | -0.5628 | -2.1202 | -1.4966 | 0.4173 | 0.9349 | 0.0930 |
| O10 | x | -5.5587 | -5.3409 | -5.5361 | -0.6967 | 1.2923 | -0.1692 |
| O10 | y | 0.1112 | 0.7083 | 0.6036 | -0.5241 | -0.3714 | -0.9800 |
| O10 | z | -0.3874 | -2.1867 | -1.6731 | -0.1179 | -0.3942 | 0.4280 |
| O11 | x | 3.4302 | 6.6192 | 6.1224 | -0.6197 | -0.6741 | -0.8371 |
| O11 | y | 1.3009 | -1.6543 | -1.2724 | 1.7385 | -0.6254 | 0.8486 |
| O11 | z | 1.5107 | 2.7316 | 2.9093 | -1.0259 | 0.1130 | -0.9503 |
| O12 | x | -2.8908 | -2.8434 | -0.1014 | -0.7525 | 0.1508 | -0.4790 |
| O12 | y | -1.2362 | -0.2582 | 1.8454 | -2.0080 | -0.8918 | -1.5065 |
| O12 | z | -0.2399 | -2.4132 | -1.9325 | 0.8228 | 0.5102 | -1.2014 |
| O13 | x | -9.3988 | -6.9361 | -4.6537 | -1.2582 | -0.4846 | -2.4823 |
| O13 | y | -1.3429 | 0.7784 | -0.2859 | -0.1617 | -0.6266 | -0.9848 |
| O13 | z | -3.9082 | -4.1153 | -4.6952 | -0.3288 | 0.1434 | -0.9308 |
| O14 | x | 4.4945 | 5.0627 | 5.6884 | 0.2981 | -0.0323 | -0.5847 |
| O14 | y | -0.5313 | -2.1073 | -2.1216 | 0.9344 | -0.4127 | 1.0506 |
| O14 | z | 4.6375 | 2.5045 | 4.2804 | -0.9014 | 0.1624 | -0.1574 |
| O15 | x | -1.8618 | -2.0757 | -0.3003 | -0.3285 | 0.5791 | -1.1565 |
| O15 | y | -0.7171 | 2.3839 | 1.0242 | -1.4911 | -0.6071 | -0.9905 |
| O15 | z | -0.7739 | -2.7645 | -2.2878 | 0.4490 | 0.5396 | -0.1351 |
| O16 | x | -6.1299 | -3.0817 | -1.7864 | -2.5600 | -0.4671 | -2.3177 |
| O16 | y | -1.5409 | 0.0101 | 0.0001 | -0.7268 | -0.5637 | -0.7440 |
| O16 | z | -4.6499 | -4.6427 | -5.4774 | -0.7516 | -0.0670 | -0.6807 |
| O17 | x | 10.4204 | 5.1919 | 4.9415 | -0.4319 | -1.1892 | 0.8186 |
| O17 | y | 2.3519 | -0.6211 | -0.2999 | 1.0803 | -0.2886 | 1.3750 |
| O17 | z | 6.0919 | 4.2888 | 4.7142 | 0.5021 | -1.3446 | 0.2109 |
| O18 | x | 1.9371 | 0.7069 | -0.2314 | 0.4171 | -0.2813 | -0.6699 |
| O18 | y | -1.0009 | -1.5301 | -0.3391 | 0.7417 | 0.4317 | 0.2361 |
| O18 | z | 0.1095 | 0.5135 | 0.8911 | -0.3264 | -0.4341 | 0.6915 |
| O19 | x | -6.4024 | -2.4170 | -2.2877 | -1.3513 | -0.6802 | -1.3250 |
| O19 | y | 1.3101 | 1.6180 | 1.4622 | 0.0802 | -0.7021 | -0.6472 |
| O19 | z | -5.0323 | -4.0837 | -3.9972 | -0.3679 | 0.5264 | -0.4059 |
| O20 | x | 4.9345 | 3.0273 | 2.4061 | 0.9511 | -0.0530 | 0.6719 |
| O20 | y | -0.6426 | -1.7768 | -2.4039 | 0.6297 | 0.2185 | 0.8967 |
| O20 | z | 5.5492 | 3.5128 | 4.7633 | 0.5696 | -0.6342 | 1.0631 |
| O21 | x | 2.0348 | 0.2485 | -0.3752 | -0.1961 | 0.5991 | -0.4248 |
| O21 | y | -0.1058 | -1.1418 | 0.1080 | 0.8413 | -0.3763 | 1.0334 |
| O21 | z | -0.4245 | 0.7836 | 1.1891 | -0.5103 | 0.7474 | 0.5384 |
| O22 | x | -6.4320 | -3.9681 | -3.6656 | -1.2847 | 1.8252 | -0.9849 |
| O22 | y | 1.8298 | 3.1062 | 3.4361 | -0.0366 | -0.2764 | -0.1702 |
| O22 | z | -3.2891 | -2.3781 | -0.8929 | -0.2278 | 0.9587 | -0.0895 |
| O23 | x | 5.5982 | 3.1462 | 2.0781 | 1.4015 | 0.3362 | 2.1999 |
| O23 | y | -1.2390 | -3.3294 | -1.8113 | 0.1251 | 0.4484 | 0.7776 |
| O23 | z | 4.0263 | 2.4150 | 2.2388 | 0.2586 | 0.1575 | 0.8334 |
| O24 | x | 0.7075 | -0.5814 | 1.4624 | -0.6386 | 1.1113 | 1.5017 |
| O24 | y | 1.4268 | -1.3624 | 0.1580 | 0.6695 | -0.3364 | 0.7865 |
| O24 | z | -0.1201 | 0.8944 | 3.1921 | -0.2233 | 1.3347 | 0.2193 |
| O25 | x | -6.3966 | -5.8140 | -5.9848 | 0.7982 | 0.8715 | -0.8060 |
| O25 | y | 4.0161 | 5.6987 | 5.9312 | -1.9829 | -0.2352 | 0.3422 |
| O25 | z | -2.2648 | -4.4690 | -6.1722 | 2.0522 | 0.3269 | 0.1155 |
| O26 | x | 5.6206 | 3.6297 | 5.4757 | 0.3753 | 0.5026 | 0.2016 |
| O26 | y | -1.4638 | -1.8625 | -2.7553 | 0.1369 | 1.1258 | 0.9464 |
| O26 | z | 4.1112 | 4.5606 | 3.9940 | 0.4976 | 0.5134 | -0.3246 |
| O27 | x | 2.9483 | 2.1735 | 0.8217 | 0.5647 | -0.0241 | 0.9691 |
| O27 | y | -0.8260 | -0.5866 | -1.2870 | 1.1558 | 1.0886 | 1.2127 |
| O27 | z | 0.3048 | 0.6040 | 1.2560 | -0.3015 | -0.2404 | -0.5855 |
| Rb1 | x | 0.2240 | -0.1411 | -0.4721 | -0.2677 | -0.1212 | -0.4093 |
| Rb1 | y | -0.6420 | -0.4584 | 0.2393 | 0.0829 | -0.2294 | 0.0227 |
| Rb1 | z | 0.1383 | 0.1633 | 0.4951 | 0.3142 | -0.1098 | -0.0752 |
| Rb2 | x | 0.2006 | -0.1805 | 0.1084 | 0.3724 | -0.0568 | 0.2347 |
| Rb2 | y | 0.2060 | -0.0997 | -0.4123 | 0.1659 | 0.1900 | -0.1052 |
| Rb2 | z | -0.3954 | -0.5897 | -0.1524 | -0.2399 | 0.1125 | -0.1692 |
| Rb3 | x | -0.4580 | -0.2508 | -0.3537 | -0.0258 | 0.1457 | -0.0620 |
| Rb3 | y | 0.1122 | -0.2001 | 0.1053 | 0.3456 | 0.2021 | 0.3933 |
| Rb3 | z | -0.2829 | 0.0226 | -0.4812 | 0.2169 | -0.3903 | 0.0051 |
| Ag1 | x | 3.1777 | 3.1599 | 3.0148 | 1.3649 | -0.8675 | -0.1674 |
| Ag1 | y | -1.3222 | -0.0752 | -1.4492 | -0.4656 | 2.0545 | 0.6279 |
| Ag1 | z | -0.2581 | 0.0520 | 0.6313 | -1.2133 | 1.9616 | 1.9963 |
| Ag2 | x | -0.0707 | 1.9686 | 2.5103 | 0.7108 | 0.4225 | 0.2010 |
| Ag2 | y | -1.0501 | 1.3582 | -1.7036 | -0.3299 | 0.9147 | -0.2474 |
| Ag2 | z | 1.3364 | 0.9972 | 1.0238 | -1.0541 | 0.5275 | 1.7341 |
| Sb1 | x | -4.0778 | -1.7122 | 0.3441 | -1.4299 | -1.8594 | 0.9602 |
| Sb1 | y | 0.2783 | 0.9289 | 0.5231 | -0.0356 | 1.1864 | 0.1191 |
| Sb1 | z | 2.5518 | 1.5642 | -0.5660 | -0.9535 | 0.2755 | 0.2501 |
| Sb2 | x | 0.8124 | 2.6343 | 2.3656 | -1.5721 | -0.3306 | -0.3360 |
| Sb2 | y | 1.6049 | 0.9874 | -1.5073 | 0.1619 | -2.2084 | -0.1563 |
| Sb2 | z | 1.2099 | 0.4204 | 1.0233 | 0.3245 | -1.0386 | -1.0865 |
| Sb3 | x | 1.3568 | 1.6809 | 0.0509 | 0.1769 | -0.0924 | -0.1042 |
| Sb3 | y | -1.5623 | -2.7150 | -1.4236 | 0.5011 | 1.8652 | 2.0223 |
| Sb3 | z | -0.8904 | -1.7876 | -0.5436 | 1.1153 | -1.1782 | 0.4195 |
| Sb4 | x | 0.5796 | -1.9614 | -2.0934 | 1.0392 | -0.4552 | 0.6385 |
| Sb4 | y | 1.2574 | -1.3501 | 1.1077 | 1.1660 | 2.6415 | 1.1647 |
| Sb4 | z | 1.3214 | 1.9352 | -0.3798 | 0.4321 | 0.4555 | 2.9441 |
| Sb5 | x | -2.4910 | -1.1705 | -2.8737 | 0.8216 | 0.5775 | 0.6878 |
| Sb5 | y | 1.6912 | -2.8093 | -0.7221 | 0.2798 | -0.9252 | -0.9953 |
| Sb5 | z | -0.4682 | 1.4626 | -0.5196 | 1.0958 | 0.5312 | 1.1908 |
| Sb6 | x | -2.6344 | -0.0269 | -1.5073 | 1.6051 | 0.6462 | 0.4610 |
| Sb6 | y | -0.1540 | 0.1923 | -0.7684 | -0.7062 | -0.4456 | -0.3310 |
| Sb6 | z | -0.9113 | -0.7782 | -0.6339 | 0.5708 | 0.9307 | -1.6748 |
| Sb7 | x | 1.5971 | 0.5557 | 3.0241 | 0.3835 | 0.4389 | 0.5415 |
| Sb7 | y | -2.1626 | 0.2357 | 1.6992 | -0.3095 | 0.6636 | 1.4290 |
| Sb7 | z | 0.5816 | 0.6918 | -1.2563 | 0.5804 | -1.2648 | -0.5155 |
| Sb8 | x | 2.8248 | 3.0072 | -1.2397 | 0.4286 | -1.7423 | -1.3928 |
| Sb8 | y | 1.7536 | 2.2148 | 0.3977 | 0.1392 | -1.9776 | -3.4656 |
| Sb8 | z | -3.1058 | 0.2464 | 2.7796 | -2.3763 | 0.1049 | -0.6721 |
| Sb9 | x | 0.0833 | 2.1133 | 0.7006 | -1.9483 | -0.0038 | 0.4451 |
| Sb9 | y | -1.6015 | 0.4952 | 0.0944 | 0.3927 | 0.1733 | 0.0983 |
| Sb9 | z | -3.3509 | 0.1122 | 0.5335 | -1.7882 | -0.9427 | 0.2737 |
| Tl1 | x | -3.2596 | -3.8345 | -2.6110 | -0.1854 | -0.6615 | 1.6139 |
| Tl1 | y | 5.5333 | 0.3671 | 1.8375 | 1.3289 | -3.0834 | -1.7016 |
| Tl1 | z | 0.7104 | 2.3536 | -2.2670 | 2.5198 | -4.2850 | -3.8781 |
| Tl2 | x | 2.5613 | 3.0175 | 0.1678 | 1.3072 | -1.9770 | -1.7922 |
| Tl2 | y | -3.1834 | -0.8055 | -0.1872 | -1.5945 | 2.4753 | 2.1378 |
| Tl2 | z | -2.2042 | -1.2093 | 0.8012 | -1.1200 | 1.7925 | 2.7896 |

Summing over the atoms with a mode's eigenvector, over the roots of the masses, gives its Raman tensor, in Å²/√amu. A degenerate mode has one for each partner.

| cm⁻¹ | Symmetry | xx | yy | zz | yz | xz | xy |
| --- | --- | --- | --- | --- | --- | --- | --- |
| 36.3 | A | -0.209 | -0.161 | -0.020 | -0.024 | 0.093 | 0.060 |
| 37.4 | A | -0.222 | -0.088 | -0.128 | -0.205 | 0.199 | 0.209 |
| 46.2 | A | 0.299 | 0.362 | 0.188 | 0.180 | -0.243 | -0.171 |
| 50.9 | A | 0.284 | 0.151 | 0.158 | 0.176 | -0.199 | -0.088 |
| 54.8 | A | 0.006 | 0.098 | 0.035 | -0.096 | 0.114 | 0.118 |
| 55.5 | A | -0.187 | 0.030 | -0.016 | 0.056 | -0.051 | -0.188 |
| 64.0 | A | 0.068 | 0.223 | 0.058 | 0.008 | 0.130 | 0.095 |
| 64.5 | A | 0.204 | 0.234 | -0.008 | 0.014 | -0.160 | -0.113 |
| 71.8 | A | 0.007 | 0.188 | 0.129 | -0.002 | 0.120 | 0.060 |
| 73.2 | A | 0.188 | 0.118 | -0.077 | 0.128 | -0.195 | -0.245 |
| 77.1 | A | 0.084 | 0.012 | -0.210 | 0.034 | -0.012 | -0.114 |
| 81.5 | A | 0.294 | -0.035 | 0.115 | 0.050 | -0.142 | -0.008 |
| 82.5 | A | -0.015 | -0.078 | -0.083 | 0.025 | -0.071 | -0.098 |
| 88.7 | A | -0.054 | -0.037 | 0.039 | -0.005 | 0.082 | 0.012 |
| 92.3 | A | 0.050 | -0.049 | 0.013 | -0.030 | -0.029 | -0.070 |
| 93.3 | A | -0.048 | -0.179 | 0.077 | -0.037 | -0.023 | -0.001 |
| 100.7 | A | -0.376 | -0.320 | -0.305 | -0.013 | 0.089 | -0.052 |
| 100.9 | A | -0.141 | -0.136 | -0.206 | 0.013 | -0.056 | -0.123 |
| 102.2 | A | -0.036 | -0.028 | -0.049 | -0.017 | -0.090 | -0.123 |
| 105.8 | A | -0.304 | -0.228 | -0.188 | 0.010 | -0.086 | -0.064 |
| 106.7 | A | -0.021 | 0.042 | 0.064 | -0.015 | 0.112 | 0.139 |
| 112.0 | A | -0.126 | -0.049 | 0.027 | -0.102 | 0.093 | -0.120 |
| 114.8 | A | -0.007 | 0.082 | 0.074 | -0.066 | 0.103 | 0.006 |
| 123.4 | A | 0.101 | 0.093 | 0.065 | 0.087 | 0.046 | 0.112 |
| 130.5 | A | -0.326 | -0.255 | -0.063 | -0.091 | 0.044 | -0.031 |
| 132.8 | A | 0.307 | 0.099 | 0.204 | -0.033 | 0.015 | -0.118 |
| 136.6 | A | -0.126 | -0.047 | -0.090 | 0.020 | -0.143 | -0.066 |
| 138.0 | A | -0.042 | 0.284 | 0.087 | -0.158 | 0.033 | -0.089 |
| 142.2 | A | -0.073 | 0.082 | 0.111 | -0.005 | -0.089 | -0.117 |
| 143.5 | A | -0.006 | 0.045 | 0.079 | -0.071 | -0.026 | -0.028 |
| 145.9 | A | 0.165 | 0.130 | 0.091 | 0.031 | -0.014 | 0.147 |
| 150.6 | A | -0.457 | -0.367 | -0.340 | 0.023 | -0.048 | -0.137 |
| 151.9 | A | 0.191 | 0.050 | -0.011 | 0.003 | 0.061 | 0.219 |
| 161.7 | A | -0.144 | -0.340 | -0.126 | 0.265 | 0.101 | 0.116 |
| 175.3 | A | -0.781 | -0.470 | -0.139 | 0.029 | 0.078 | -0.122 |
| 184.3 | A | 0.544 | 0.442 | 0.360 | 0.087 | -0.159 | 0.076 |
| 188.6 | A | -0.267 | -0.044 | -0.047 | -0.053 | 0.056 | -0.034 |
| 191.1 | A | 0.118 | 0.198 | 0.279 | -0.070 | -0.081 | 0.064 |
| 197.8 | A | -0.050 | 0.071 | 0.194 | -0.110 | 0.000 | 0.120 |
| 200.0 | A | 0.438 | 0.442 | 0.031 | -0.082 | -0.080 | -0.018 |
| 210.5 | A | 0.422 | 0.497 | 0.240 | -0.141 | -0.117 | -0.036 |
| 214.8 | A | -0.027 | 0.301 | 0.583 | 0.039 | 0.017 | 0.129 |
| 216.7 | A | 0.040 | 0.172 | 0.498 | 0.037 | -0.059 | 0.145 |
| 220.8 | A | 0.036 | -0.041 | -0.106 | 0.047 | 0.081 | -0.034 |
| 233.9 | A | -0.151 | -0.035 | 0.030 | 0.037 | 0.106 | -0.030 |
| 235.5 | A | 0.059 | 0.065 | 0.077 | -0.098 | 0.066 | -0.003 |
| 244.2 | A | -0.006 | 0.063 | 0.375 | -0.103 | 0.169 | 0.107 |
| 247.5 | A | 0.125 | 0.102 | 0.003 | 0.112 | 0.021 | 0.240 |
| 250.6 | A | 0.104 | 0.236 | 0.287 | -0.030 | 0.119 | -0.145 |
| 259.7 | A | -0.018 | -0.376 | -0.493 | 0.073 | -0.019 | -0.136 |
| 264.4 | A | 0.280 | -0.092 | 0.139 | 0.013 | 0.165 | 0.137 |
| 275.2 | A | 0.077 | 0.295 | 0.326 | -0.112 | 0.203 | 0.233 |
| 281.0 | A | -0.288 | 0.041 | 0.061 | -0.209 | 0.033 | -0.091 |
| 284.3 | A | -0.381 | 0.333 | 0.324 | -0.297 | -0.153 | -0.246 |
| 286.8 | A | -0.201 | 0.206 | 0.209 | -0.150 | -0.008 | 0.108 |
| 294.7 | A | 0.270 | -0.297 | -0.276 | 0.129 | 0.065 | 0.320 |
| 297.3 | A | -0.047 | 0.171 | -0.055 | -0.161 | -0.142 | -0.079 |
| 299.2 | A | 0.323 | 0.009 | -0.403 | 0.212 | -0.168 | 0.342 |
| 305.5 | A | 0.930 | -0.449 | -0.340 | 0.831 | 0.186 | 0.758 |
| 309.2 | A | -0.040 | 0.035 | 0.196 | -0.066 | -0.214 | -0.109 |
| 314.0 | A | -0.662 | 0.020 | 0.075 | -0.285 | 0.242 | 0.007 |
| 316.2 | A | 0.160 | -0.347 | -0.088 | 0.406 | 0.125 | 0.472 |
| 319.8 | A | -1.200 | -0.165 | 0.259 | -0.376 | 0.028 | -0.224 |
| 324.6 | A | 0.483 | -0.207 | -0.220 | 0.305 | -0.103 | 0.016 |
| 326.7 | A | -0.340 | 0.165 | 0.206 | -0.120 | -0.037 | -0.199 |
| 335.5 | A | 0.260 | -0.440 | -0.110 | 0.295 | 0.343 | 0.574 |
| 341.4 | A | 0.121 | -0.261 | 0.079 | 0.178 | -0.082 | 0.131 |
| 344.9 | A | 0.358 | 0.283 | 0.524 | -0.164 | 0.020 | 0.245 |
| 345.8 | A | -0.042 | 0.007 | -0.037 | 0.147 | -0.170 | 0.227 |
| 350.8 | A | 0.259 | 0.629 | 0.159 | -0.025 | -0.124 | -0.071 |
| 355.0 | A | -0.116 | -0.451 | -0.127 | 0.291 | -0.109 | 0.055 |
| 362.3 | A | -0.154 | -0.045 | -0.468 | 0.093 | 0.040 | -0.062 |
| 366.0 | A | -0.040 | 0.119 | 0.260 | -0.024 | -0.059 | -0.332 |
| 369.6 | A | -0.348 | -0.673 | -0.454 | -0.046 | 0.107 | 0.278 |
| 374.6 | A | 0.245 | -0.176 | -0.067 | 0.192 | -0.204 | -0.289 |
| 383.2 | A | 0.787 | 0.873 | 0.919 | -0.018 | 0.089 | 0.040 |
| 400.9 | A | -0.001 | 0.007 | -0.280 | -0.095 | 0.122 | -0.087 |
| 408.2 | A | -0.253 | -0.163 | -0.221 | 0.276 | -0.115 | -0.095 |
| 410.9 | A | 0.248 | 0.504 | 0.321 | -0.032 | -0.027 | -0.004 |
| 416.2 | A | 0.427 | 0.414 | 0.352 | -0.102 | 0.353 | 0.161 |
| 422.3 | A | -0.053 | -0.014 | -0.070 | -0.019 | -0.314 | -0.205 |
| 427.0 | A | 0.076 | 0.325 | 0.518 | -0.095 | -0.062 | 0.191 |
| 432.4 | A | 0.402 | 0.480 | 0.395 | 0.009 | -0.222 | -0.130 |
| 438.9 | A | -0.085 | 0.064 | 0.118 | -0.085 | -0.027 | 0.182 |
| 444.5 | A | 0.272 | 0.296 | 0.017 | 0.024 | -0.180 | 0.084 |
| 456.7 | A | 0.153 | 0.291 | 0.106 | 0.119 | -0.237 | 0.176 |
| 457.4 | A | -0.022 | 0.137 | 0.170 | -0.020 | 0.150 | 0.175 |
| 461.2 | A | -0.236 | -0.602 | 0.065 | -0.018 | 0.121 | 0.048 |
| 462.9 | A | -0.109 | -0.335 | -0.144 | -0.065 | 0.137 | -0.164 |
| 472.0 | A | -0.473 | 0.117 | -0.231 | 0.128 | -0.139 | -0.304 |
| 477.1 | A | -0.566 | -0.130 | -0.022 | -0.128 | 0.039 | -0.066 |
| 481.3 | A | -0.092 | -0.096 | -0.117 | 0.130 | -0.162 | -0.082 |
| 486.9 | A | 0.083 | 0.151 | -0.253 | 0.197 | -0.210 | -0.018 |
| 494.4 | A | 0.433 | -0.137 | 0.223 | 0.030 | -0.066 | -0.096 |
| 496.4 | A | 0.310 | 0.623 | 0.431 | 0.136 | -0.057 | -0.207 |
| 503.9 | A | -0.051 | 0.168 | 0.443 | -0.065 | 0.006 | 0.213 |
| 508.3 | A | 0.180 | 0.692 | 0.506 | -0.212 | 0.084 | -0.183 |
| 514.0 | A | 1.033 | -0.136 | -0.055 | 0.501 | 0.028 | 0.571 |
| 516.7 | A | -0.556 | -0.280 | 0.029 | 0.052 | 0.043 | -0.059 |
| 522.2 | A | 0.268 | 0.150 | -0.191 | -0.128 | 0.039 | -0.203 |
| 528.8 | A | 0.524 | -0.041 | -0.039 | 0.165 | -0.120 | 0.332 |
| 535.8 | A | -0.359 | -0.290 | -0.380 | 0.491 | 0.394 | 0.270 |
| 537.5 | A | 0.221 | -0.571 | -0.458 | 0.134 | 0.031 | -0.208 |
| 546.6 | A | 0.682 | -0.459 | -0.644 | 0.627 | 0.132 | 0.318 |
| 549.9 | A | 0.290 | 0.353 | -0.326 | 0.142 | 0.311 | 0.103 |
| 557.4 | A | -0.405 | -0.075 | 0.322 | -0.351 | -0.092 | -0.227 |
| 564.7 | A | -0.941 | -0.986 | -0.694 | 0.436 | 0.168 | -0.175 |
| 569.7 | A | -0.564 | -0.234 | -0.194 | -0.309 | 0.054 | 0.022 |
| 573.1 | A | -1.046 | -0.851 | -0.024 | 0.122 | 0.388 | 0.136 |
| 582.5 | A | -0.384 | -0.709 | -0.569 | 0.098 | -0.087 | 0.099 |
| 587.1 | A | 1.030 | 0.648 | 0.244 | 0.403 | -0.281 | 0.167 |
| 589.1 | A | -1.064 | -0.961 | -1.199 | 0.119 | 0.283 | -0.180 |
| 592.5 | A | -0.252 | -1.142 | -1.190 | 0.148 | 0.267 | 0.148 |
| 597.8 | A | -2.001 | -0.542 | -1.275 | -0.127 | -0.097 | -0.568 |
| 600.5 | A | -2.415 | -2.857 | -2.203 | -0.075 | 0.222 | -0.155 |
| 602.6 | A | -1.178 | -1.368 | -1.376 | -0.093 | 0.017 | -0.265 |
| 605.2 | A | -1.448 | -1.780 | -1.635 | 0.033 | 0.206 | 0.122 |
| 608.8 | A | -0.745 | -1.684 | -1.340 | 0.529 | -0.157 | 0.524 |
| 616.4 | A | 2.482 | 2.289 | 2.382 | -0.007 | -0.048 | -0.072 |
| 618.3 | A | 1.444 | 1.472 | 1.488 | -0.120 | -0.154 | -0.142 |
| 625.1 | A | 1.149 | 1.027 | 1.559 | -0.039 | -0.088 | -0.065 |
| 628.9 | A | 0.899 | 1.267 | 1.224 | 0.297 | -0.424 | -0.357 |
| 637.8 | A | 4.501 | 4.382 | 3.928 | -0.012 | -0.381 | 0.058 |
| 694.3 | A | -0.835 | -0.519 | -0.573 | -0.254 | -0.050 | -0.069 |
| 716.7 | A | 0.324 | 0.426 | -0.355 | 0.309 | 0.253 | 0.104 |
| 726.7 | A | -0.200 | 0.140 | 0.216 | -0.210 | 0.111 | 0.000 |
| 748.1 | A | -0.202 | 0.172 | 0.159 | -0.072 | -0.050 | -0.173 |
| 756.8 | A | 0.685 | -0.368 | 0.013 | 0.170 | -0.112 | 0.365 |
| 764.0 | A | 0.156 | -0.564 | -0.387 | 0.173 | -0.148 | 0.037 |
| 788.3 | A | -0.410 | 0.255 | 0.009 | -0.267 | -0.066 | 0.064 |
| 794.9 | A | -0.323 | 0.242 | 0.428 | -0.612 | -0.285 | -0.591 |
| 851.3 | A | -0.575 | -0.530 | -0.054 | -0.177 | -0.141 | -0.090 |

#### The lines of a powder

A powder sees only a tensor's mean a and its anisotropy γ, summed in squares over any partners. The activity, here for each primitive cell, is 45a² + 7γ², and the depolarisation ratio is 3γ²/(45a² + 4γ²), which is 0.75 unless the mode keeps the whole symmetry. For the strongest line, at 638 cm⁻¹ (A), a² = 18.2362 and γ² = 0.7202 Å⁴/amu, so 45a² + 7γ² = 825.67. A line's area is the activity times (ν₀ − ν)⁴ (n + 1)/ν, where ν₀ is the laser's 18,797 cm⁻¹ and n is the mode's occupation, here 0.049 at 300 K. These modes include polar ones. Light that is sent straight back makes a wave along its own path, whose field mixes those modes and moves some of their scattering to other frequencies. So the waves were found for 300 directions, and each one's scattering was shared among the modes that it is made of, with a weight of 1/(1 + (Δ/15 cm⁻¹)⁴) for its distance Δ from each. That usually lowers a polar line's activity, and mixing can raise it. The depolarisation ratios are those of the plain tensors. For this line the activity that is seen becomes 757.67. As the share of the light that is sent straight back, this line's is 124 × 10⁻⁹ per cm and steradian.

| cm⁻¹ | Symmetry | a² | γ² | Activity (Å⁴/amu) | Activity seen | Depolarisation | Area (strongest = 100) | Kinetic energy and motion |
| --- | --- | --- | --- | --- | --- | --- | --- | --- |
| 36.3 | A | 0.0169 | 0.0672 | 1.23 | 2.04 | 0.20 | 32.2 | Tl 69% |
| 37.4 | A | 0.0213 | 0.390 | 3.69 | 3.87 | 0.46 | 57.5 | Tl 50%, Ag 37% |
| 46.2 | A | 0.0801 | 0.385 | 6.30 | 4.63 | 0.22 | 46.1 | Tl 63%, Ag 16% |
| 50.9 | A | 0.0391 | 0.252 | 3.52 | 3.70 | 0.27 | 30.7 | Tl 74%, Ag 16% |
| 54.8 | A | 0.0021 | 0.115 | 0.900 | 1.27 | 0.62 | 9.1 | Rb 42%, Ag 27%, Sb 17% |
| 55.5 | A | 0.0033 | 0.163 | 1.29 | 1.11 | 0.61 | 7.8 | Tl 48% |
| 64.0 | A | 0.0135 | 0.104 | 1.33 | 1.36 | 0.31 | 7.3 | Ag 58%, Rb 21% |
| 64.5 | A | 0.0206 | 0.168 | 2.10 | 2.08 | 0.31 | 11.0 | Tl 38%, Rb 30%, Ag 19% |
| 71.8 | A | 0.0116 | 0.0794 | 1.08 | 1.15 | 0.28 | 5.0 | Ag 39%, Rb 26% |
| 73.2 | A | 0.0058 | 0.400 | 3.06 | 2.94 | 0.64 | 12.3 | Tl 43%, Rb 23%, Ag 18% |
| 77.1 | A | 0.0014 | 0.113 | 0.857 | 0.879 | 0.66 | 3.3 | Rb 35%, Ag 25%, Sb 16% |
| 81.5 | A | 0.0155 | 0.150 | 1.75 | 1.71 | 0.35 | 5.9 | Rb 35%, Sb 23%, Ag 21% |
| 82.5 | A | 0.0035 | 0.0500 | 0.506 | 0.493 | 0.42 | 1.7 | Ag 69%, Rb 20% |
| 88.7 | A | 0.0003 | 0.0280 | 0.209 | 0.209 | 0.67 | 0.6 | Rb 64%, Sb 16% |
| 92.3 | A | 0 | 0.0276 | 0.194 | 0.211 | 0.74 | 0.6 | Rb 71% |
| 93.3 | A | 0.0025 | 0.0549 | 0.498 | 0.502 | 0.50 | 1.3 | Rb 42%, Ag 35% |
| 100.7 | A | 0.111 | 0.0364 | 5.26 | 3.86 | 0.02 | 9.0 | Ag 53% |
| 100.9 | A | 0.0260 | 0.0598 | 1.59 | 2.14 | 0.13 | 5.0 | Rb 70% |
| 102.2 | A | 0.0014 | 0.0708 | 0.558 | 1.01 | 0.61 | 2.3 | Rb 52%, Sb 27% |
| 105.8 | A | 0.0576 | 0.0450 | 2.91 | 2.95 | 0.05 | 6.3 | Ag 38%, Rb 28%, Tl 17% |
| 106.7 | A | 0.0008 | 0.102 | 0.752 | 1.32 | 0.69 | 2.8 | Sb 41%, Rb 24%, O 16% |
| 112.0 | A | 0.0024 | 0.118 | 0.936 | 1.32 | 0.61 | 2.5 | Sb 40%, Tl 18%, O 17% |
| 114.8 | A | 0.0025 | 0.0524 | 0.477 | 0.714 | 0.49 | 1.3 | Rb 56%, Sb 22% |
| 123.4 | A | 0.0075 | 0.0682 | 0.815 | 0.807 | 0.34 | 1.3 | Sb 55%, Rb 28% |
| 130.5 | A | 0.0462 | 0.0891 | 2.70 | 2.13 | 0.11 | 3.1 | Sb 58%, O 19%, Rb 18% |
| 132.8 | A | 0.0413 | 0.0784 | 2.41 | 2.11 | 0.11 | 3.0 | Sb 45%, Rb 24%, O 22% |
| 136.6 | A | 0.0077 | 0.0804 | 0.908 | 1.25 | 0.36 | 1.7 | Sb 61%, Rb 16% |
| 138.0 | A | 0.0120 | 0.182 | 1.82 | 1.62 | 0.43 | 2.2 | Sb 66%, O 20% |
| 142.2 | A | 0.0016 | 0.0941 | 0.731 | 0.646 | 0.63 | 0.8 | Sb 64%, O 21% |
| 143.5 | A | 0.0015 | 0.0251 | 0.245 | 0.361 | 0.44 | 0.5 | Sb 72%, O 16% |
| 145.9 | A | 0.0165 | 0.0724 | 1.25 | 1.11 | 0.21 | 1.3 | Sb 71%, O 20% |
| 150.6 | A | 0.150 | 0.0764 | 7.30 | 6.80 | 0.03 | 7.8 | Sb 64%, O 20% |
| 151.9 | A | 0.0059 | 0.188 | 1.58 | 1.81 | 0.55 | 2.1 | Sb 61%, O 26% |
| 161.7 | A | 0.0413 | 0.324 | 4.13 | 4.12 | 0.31 | 4.2 | Sb 53%, O 36% |
| 175.3 | A | 0.215 | 0.374 | 12.3 | 11.8 | 0.10 | 10.5 | O 61%, Sb 35% |
| 184.3 | A | 0.201 | 0.142 | 10.0 | 11.1 | 0.04 | 9.1 | Sb 51%, O 45% |
| 188.6 | A | 0.0143 | 0.0700 | 1.13 | 0.861 | 0.23 | 0.7 | Sb 56%, O 40% |
| 191.1 | A | 0.0394 | 0.0659 | 2.24 | 2.13 | 0.10 | 1.6 | O 53%, Sb 44% |
| 197.8 | A | 0.0051 | 0.124 | 1.10 | 1.14 | 0.51 | 0.8 | Sb 64%, O 33% |
| 200.0 | A | 0.0923 | 0.207 | 5.60 | 5.79 | 0.12 | 4.1 | O 48%, Sb 47% |
| 210.5 | A | 0.149 | 0.157 | 7.82 | 7.97 | 0.06 | 5.2 | Sb 52%, O 43% |
| 214.8 | A | 0.0815 | 0.335 | 6.01 | 5.62 | 0.20 | 3.6 | O 56%, Sb 40% |
| 216.7 | A | 0.0560 | 0.244 | 4.23 | 4.03 | 0.21 | 2.5 | O 65%, Sb 31% |
| 220.8 | A | 0.0014 | 0.0449 | 0.375 | 0.812 | 0.56 | 0.5 | O 82%, Sb 16% |
| 233.9 | A | 0.0027 | 0.0656 | 0.582 | 0.526 | 0.51 | 0.3 | O 74%, Sb 23% |
| 235.5 | A | 0.0045 | 0.0424 | 0.498 | 0.422 | 0.34 | 0.2 | Sb 51%, O 44% |
| 244.2 | A | 0.0208 | 0.276 | 2.86 | 2.81 | 0.41 | 1.5 | O 67%, Sb 32% |
| 247.5 | A | 0.0059 | 0.225 | 1.84 | 1.88 | 0.58 | 1.0 | O 76%, Sb 17% |
| 250.6 | A | 0.0437 | 0.135 | 2.91 | 2.74 | 0.16 | 1.4 | O 75%, Sb 20% |
| 259.7 | A | 0.0872 | 0.256 | 5.72 | 5.66 | 0.16 | 2.7 | O 63%, Sb 32% |
| 264.4 | A | 0.0119 | 0.244 | 2.24 | 2.28 | 0.48 | 1.0 | O 72%, Sb 21% |
| 275.2 | A | 0.0540 | 0.380 | 5.09 | 5.22 | 0.29 | 2.2 | O 62%, Sb 35% |
| 281.0 | A | 0.0039 | 0.275 | 2.10 | 2.10 | 0.65 | 0.9 | Sb 39%, Li 32%, O 28% |
| 284.3 | A | 0.0084 | 1.02 | 7.51 | 7.36 | 0.69 | 3.0 | O 71%, Sb 27% |
| 286.8 | A | 0.0051 | 0.270 | 2.12 | 1.83 | 0.62 | 0.7 | O 67%, Sb 24% |
| 294.7 | A | 0.0102 | 0.680 | 5.22 | 5.45 | 0.64 | 2.1 | O 63%, Sb 23% |
| 297.3 | A | 0.0005 | 0.207 | 1.47 | 1.37 | 0.73 | 0.5 | O 72%, Sb 26% |
| 299.2 | A | 0.0005 | 0.968 | 6.80 | 5.55 | 0.75 | 2.1 | O 65%, Sb 32% |
| 305.5 | A | 0.0022 | 5.66 | 39.7 | 41.2 | 0.75 | 15.1 | O 84% |
| 309.2 | A | 0.0041 | 0.229 | 1.79 | 6.27 | 0.63 | 2.3 | O 72%, Sb 25% |
| 314.0 | A | 0.0357 | 0.925 | 8.08 | 6.69 | 0.52 | 2.4 | O 79%, Sb 16% |
| 316.2 | A | 0.0084 | 1.40 | 10.2 | 9.37 | 0.70 | 3.3 | O 87% |
| 319.8 | A | 0.136 | 2.27 | 22.0 | 17.1 | 0.45 | 5.9 | O 73%, Sb 17% |
| 324.6 | A | 0.0003 | 0.796 | 5.59 | 6.40 | 0.75 | 2.1 | Sb 43%, O 40%, Li 17% |
| 326.7 | A | 0.0001 | 0.444 | 3.11 | 3.96 | 0.75 | 1.3 | O 56%, Sb 38% |
| 335.5 | A | 0.0094 | 1.97 | 14.2 | 11.5 | 0.71 | 3.7 | O 73%, Sb 17% |
| 341.4 | A | 0.0004 | 0.299 | 2.11 | 2.44 | 0.74 | 0.8 | O 72%, Sb 24% |
| 344.9 | A | 0.151 | 0.308 | 8.94 | 8.05 | 0.12 | 2.5 | O 78%, Sb 19% |
| 345.8 | A | 0.0006 | 0.309 | 2.19 | 2.71 | 0.73 | 0.8 | O 86% |
| 350.8 | A | 0.122 | 0.246 | 7.21 | 6.24 | 0.11 | 1.9 | O 55%, Sb 26%, Li 19% |
| 355.0 | A | 0.0535 | 0.407 | 5.26 | 5.84 | 0.30 | 1.7 | O 64%, Sb 21% |
| 362.3 | A | 0.0496 | 0.187 | 3.54 | 3.80 | 0.19 | 1.1 | O 61%, Li 25% |
| 366.0 | A | 0.0128 | 0.411 | 3.46 | 4.11 | 0.56 | 1.2 | O 68%, Li 17% |
| 369.6 | A | 0.242 | 0.354 | 13.4 | 12.1 | 0.09 | 3.4 | O 81% |
| 374.6 | A | 0 | 0.628 | 4.40 | 5.08 | 0.75 | 1.4 | O 88% |
| 383.2 | A | 0.739 | 0.0433 | 33.5 | 30.1 | 0.00 | 7.9 | O 58%, Li 33% |
| 400.9 | A | 0.0083 | 0.175 | 1.60 | 1.77 | 0.49 | 0.4 | O 82% |
| 408.2 | A | 0.0452 | 0.301 | 4.14 | 4.07 | 0.28 | 1.0 | O 90% |
| 410.9 | A | 0.128 | 0.0573 | 6.16 | 8.00 | 0.03 | 1.9 | O 92% |
| 416.2 | A | 0.158 | 0.488 | 10.5 | 9.25 | 0.16 | 2.2 | O 81% |
| 422.3 | A | 0.0021 | 0.425 | 3.07 | 3.45 | 0.71 | 0.8 | O 92%; stretches Sb–O |
| 427.0 | A | 0.0937 | 0.295 | 6.28 | 5.86 | 0.16 | 1.3 | O 78% |
| 432.4 | A | 0.181 | 0.206 | 9.60 | 7.37 | 0.07 | 1.6 | O 90% |
| 438.9 | A | 0.0010 | 0.156 | 1.14 | 1.52 | 0.70 | 0.3 | O 88% |
| 444.5 | A | 0.0379 | 0.192 | 3.05 | 3.01 | 0.23 | 0.6 | O 93%; stretches Sb–O |
| 456.7 | A | 0.0336 | 0.332 | 3.84 | 3.64 | 0.35 | 0.7 | O 83%; stretches Sb–O |
| 457.4 | A | 0.0091 | 0.193 | 1.76 | 2.86 | 0.49 | 0.6 | O 81% |
| 461.2 | A | 0.0663 | 0.386 | 5.69 | 5.07 | 0.26 | 1.0 | O 89%; stretches Sb–O |
| 462.9 | A | 0.0384 | 0.193 | 3.08 | 2.61 | 0.23 | 0.5 | O 83%; stretches Sb–O |
| 472.0 | A | 0.0383 | 0.649 | 6.26 | 6.53 | 0.45 | 1.3 | O 91%; stretches Sb–O |
| 477.1 | A | 0.0572 | 0.315 | 4.78 | 3.90 | 0.25 | 0.8 | O 88%; stretches Sb–O |
| 481.3 | A | 0.0104 | 0.150 | 1.52 | 1.44 | 0.42 | 0.3 | O 93%; stretches Sb–O |
| 486.9 | A | 0 | 0.390 | 2.73 | 2.39 | 0.75 | 0.5 | O 59%, Li 37%; stretches Li–O and Sb–O |
| 494.4 | A | 0.0300 | 0.293 | 3.40 | 3.58 | 0.35 | 0.7 | O 92%; stretches Sb–O |
| 496.4 | A | 0.207 | 0.269 | 11.2 | 12.2 | 0.08 | 2.2 | O 93%; stretches Sb–O |
| 503.9 | A | 0.0348 | 0.333 | 3.90 | 3.27 | 0.34 | 0.6 | O 92%; stretches Sb–O |
| 508.3 | A | 0.211 | 0.459 | 12.7 | 13.2 | 0.12 | 2.3 | O 92%; stretches Sb–O |
| 514.0 | A | 0.0789 | 3.01 | 24.6 | 19.2 | 0.58 | 3.4 | O 86%; stretches Sb–O |
| 516.7 | A | 0.0723 | 0.282 | 5.22 | 10.5 | 0.19 | 1.8 | O 92%; stretches Sb–O |
| 522.2 | A | 0.0057 | 0.348 | 2.69 | 2.75 | 0.63 | 0.5 | O 90%; stretches Sb–O |
| 528.8 | A | 0.0220 | 0.773 | 6.40 | 6.82 | 0.57 | 1.2 | O 92%; stretches Sb–O |
| 535.8 | A | 0.118 | 1.41 | 15.2 | 14.0 | 0.39 | 2.3 | O 87%; stretches Sb–O |
| 537.5 | A | 0.0726 | 0.738 | 8.43 | 6.52 | 0.36 | 1.1 | O 87%; stretches Sb–O |
| 546.6 | A | 0.0197 | 3.08 | 22.5 | 14.4 | 0.70 | 2.3 | O 89%; stretches Sb–O |
| 549.9 | A | 0.0112 | 0.806 | 6.14 | 8.46 | 0.65 | 1.4 | O 83%; stretches Sb–O |
| 557.4 | A | 0.0028 | 0.949 | 6.77 | 10.8 | 0.73 | 1.7 | O 90%; stretches Sb–O |
| 564.7 | A | 0.763 | 0.820 | 40.1 | 31.6 | 0.07 | 4.9 | O 92%; stretches Sb–O |
| 569.7 | A | 0.110 | 0.420 | 7.87 | 13.8 | 0.19 | 2.1 | O 94%; stretches Sb–O |
| 573.1 | A | 0.410 | 1.43 | 28.5 | 20.9 | 0.18 | 3.2 | O 86%; stretches Sb–O |
| 582.5 | A | 0.307 | 0.161 | 14.9 | 22.4 | 0.03 | 3.3 | O 94%; stretches Sb–O |
| 587.1 | A | 0.410 | 1.27 | 27.4 | 35.6 | 0.16 | 5.2 | O 83%; stretches Sb–O |
| 589.1 | A | 1.15 | 0.422 | 54.9 | 39.7 | 0.02 | 5.8 | O 75%, Li 22%; stretches Sb–O |
| 592.5 | A | 0.742 | 1.18 | 41.7 | 38.2 | 0.09 | 5.5 | O 83%; stretches Sb–O |
| 597.8 | A | 1.62 | 2.64 | 91.4 | 103 | 0.09 | 14.8 | O 94%; stretches Sb–O |
| 600.5 | A | 6.21 | 0.570 | 283 | 223 | 0.01 | 31.8 | O 82%; stretches Sb–O |
| 602.6 | A | 1.71 | 0.275 | 78.9 | 92.6 | 0.01 | 13.2 | O 87%; stretches Sb–O |
| 605.2 | A | 2.63 | 0.259 | 120 | 128 | 0.01 | 18.1 | O 86%; stretches Sb–O |
| 608.8 | A | 1.58 | 2.42 | 88.0 | 138 | 0.09 | 19.4 | O 91%; stretches Sb–O |
| 616.4 | A | 5.69 | 0.0507 | 256 | 178 | 0.00 | 24.6 | O 90%; stretches Sb–O |
| 618.3 | A | 2.16 | 0.176 | 98.2 | 106 | 0.01 | 14.6 | O 85%; stretches Sb–O |
| 625.1 | A | 1.55 | 0.273 | 71.7 | 86.1 | 0.01 | 11.7 | O 81%; stretches Sb–O |
| 628.9 | A | 1.28 | 1.31 | 66.6 | 73.4 | 0.06 | 9.9 | O 66%, Li 31%; stretches Sb–O and Li–O |
| 637.8 | A | 18.2 | 0.720 | 826 | 758 | 0.00 | 100.0 | O 87%; stretches Sb–O |
| 694.3 | A | 0.413 | 0.302 | 20.7 | 13.1 | 0.05 | 1.6 | O 95%; stretches Sb–O |
| 716.7 | A | 0.0174 | 1.05 | 8.14 | 8.35 | 0.63 | 0.9 | O 95%; stretches Sb–O |
| 726.7 | A | 0.0027 | 0.316 | 2.34 | 4.92 | 0.68 | 0.5 | O 96%; stretches Sb–O |
| 748.1 | A | 0.0019 | 0.248 | 1.82 | 3.07 | 0.69 | 0.3 | O 96%; stretches Sb–O |
| 756.8 | A | 0.0121 | 1.38 | 10.2 | 9.46 | 0.68 | 1.0 | O 97%; stretches Sb–O |
| 764.0 | A | 0.0700 | 0.582 | 7.22 | 6.20 | 0.32 | 0.6 | O 95%; stretches Sb–O |
| 788.3 | A | 0.0024 | 0.579 | 4.16 | 5.12 | 0.72 | 0.5 | O 97%; stretches Sb–O |
| 794.9 | A | 0.0133 | 2.88 | 20.7 | 16.6 | 0.71 | 1.7 | O 97%; stretches Sb–O |
| 851.3 | A | 0.149 | 0.429 | 9.71 | 8.44 | 0.15 | 0.8 | O 97%; stretches Sb–O |

The Raman tensors are static ones, which hold for a laser well below the crystal's electronic transitions. On its k-mesh, r²SCAN+rVV10 gives 1.65 eV for both the gap and the smallest direct gap. The r²SCAN run for the field gives a gap of 1.68 eV on its own mesh. The laser's 2.33 eV is above every gap calculated here, so the crystal is likely to absorb the light and scatter it resonantly.

These gaps are only a guide to where absorption starts, since semilocal functionals tend to make gaps too small, a k-mesh can miss the band edges, and excitons are left out. The modes' frequencies and symmetries don't depend on the laser, but the strengths are those of scattering far from resonance, and a spectrum measured with this laser may have different ones.

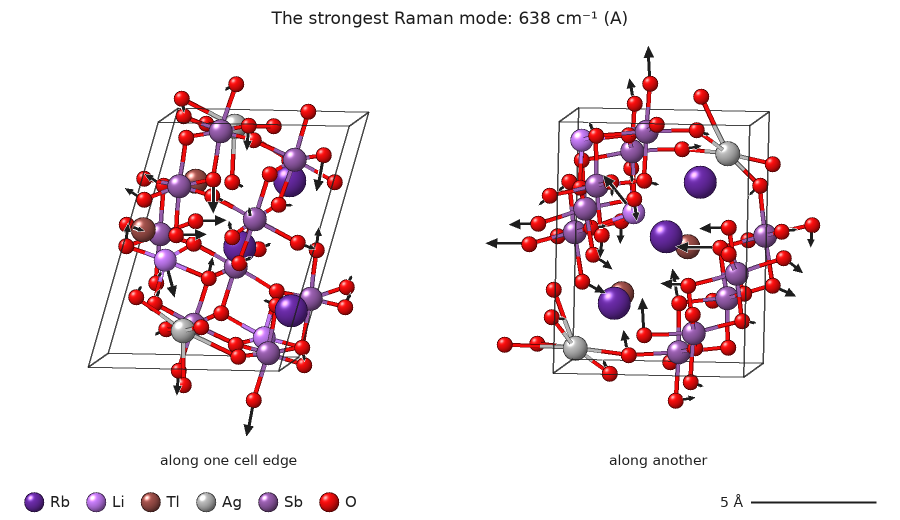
The strongest Raman mode of ordering F1-12 (P1), at 638 cm⁻¹ (A). Its kinetic energy and motion: O 87%; stretches Sb–O. The arrows give the atoms' displacements, much enlarged and seen along two edges of the cell. Those under 15% of the largest are left out.

With each line a Lorentzian of 6 cm⁻¹, an assumed width, the spectrum's peaks are as follows, in % of the tallest.

| cm⁻¹ | Height |
| --- | --- |
| 37 | 90.7 |
| 46 | 64.4 |
| 50 | 54.3 |
| 64 | 25.4 |
| 73 | 22.5 |
| 81 | 12.6 |
| 101 | 19.4 |
| 124 | 3.8 |
| 132 | 7.4 |
| 137 | 6.7 |
| 151 | 11.1 |
| 162 | 6.0 |
| 175 | 11.9 |
| 184 | 11.0 |
| 200 | 6.1 |
| 211 | 7.6 |
| 215 | 7.6 |
| 235 | 1.3 |
| 248 | 2.8 |
| 249 | 2.8 |
| 260 | 3.6 |
| 276 | 3.4 |
| 284 | 4.9 |
| 306 | 17.2 |
| 316 | 9.2 |
| 319 | 9.6 |
| 336 | 5.1 |
| 345 | 4.9 |
| 351 | 3.9 |
| 370 | 5.0 |
| 383 | 8.4 |
| 402 | 1.3 |
| 411 | 3.4 |
| 416 | 3.3 |
| 422 | 2.1 |
| 427 | 2.4 |
| 432 | 2.4 |
| 444 | 1.2 |
| 458 | 2.2 |
| 461 | 2.3 |
| 472 | 2.0 |
| 476 | 1.7 |
| 488 | 1.3 |
| 496 | 3.4 |
| 509 | 4.0 |
| 514 | 5.4 |
| 529 | 2.5 |
| 536 | 4.2 |
| 547 | 4.2 |
| 558 | 4.0 |
| 565 | 7.4 |
| 573 | 7.0 |
| 601 | 58.6 |
| 617 | 44.3 |
| 626 | 27.0 |
| 629 | 27.6 |
| 638 | 100.0 |
| 694 | 2.0 |
| 717 | 1.3 |
| 726 | 0.9 |
| 748 | 0.6 |
| 757 | 1.3 |
| 764 | 1.0 |
| 795 | 1.8 |
| 851 | 0.8 |

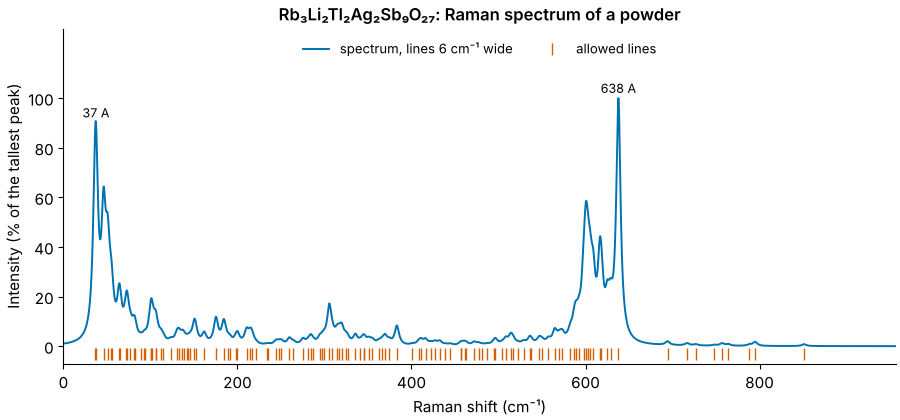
The Stokes Raman spectrum of a powder of ordering F1-12 (P1), for a laser at 532 nm and 300 K, with resonance left out, with an assumed width of 6 cm⁻¹. The ticks mark every real line that symmetry allows.

#### Error bars

The program's estimate of 0.479 Å² is 5% of the largest slope, 10.4 Å². An area goes as a slope's square, so the strongest lines' areas are within about 10%, and weak lines' less well.

The error bars are numerical, and rounded up. They leave out the functional's own error, which is usually the larger, and all effects of temperature.

### The polymorph's average

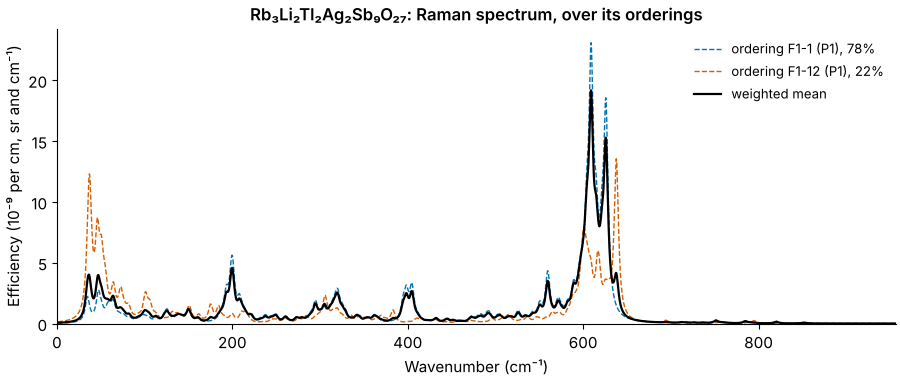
The Raman spectrum of each ordering that was calculated, with the share of the polymorph that it stands for at 300 K, and their mean, weighted by those shares alone. Real disorder would also widen the lines.

```
Our DFT code, r²SCAN, the Raman tensors by third-order perturbation theory: 45 atoms (P1 at rest), 3×3×3 k-points, 500 eV, 40 s on one NVIDIA H100 GPU
Our DFT code, r²SCAN, the Raman tensors by third-order perturbation theory: 45 atoms (P1 at rest), 3×3×3 k-points, 500 eV, 6.0 min on one NVIDIA GB200 GPU
```

### Limits

The polarisability is the static one. Widths are assumed, and overtones and longitudinal lines are left out.
